# Simulated properties of Nb2V6SnO21, polymorph S2389 (part 2 of 4)

The nominal charges in Nb2V6SnO21 are Nb +5, V +5, Sn +2 and O -2. A structure search gave the polymorphs and their orderings their names. “The learned potential” is the interatomic potential of that search. Our DFT code, like VASP, is a plane-wave DFT code. These logs supplement a report on the compound, whose other calculations supply the inputs that aren't derived here.

S2389, an ordered state, as relaxed in r²SCAN+rVV10 with no U, in fractional coordinates:
P1; a 9.354, b 9.659, c 10.504, α 87.0, β 67.6, γ 68.3
Nb 0.492 0.668 0.164
Nb 0.520 0.999 0.497
Nb 0.109 0.140 0.813
Nb 0.881 0.198 0.522
V 0.390 0.050 0.228
V 0.883 0.544 0.852
V 0.614 0.285 0.098
V 0.116 0.798 0.484
V 0.392 0.382 0.565
V 0.896 0.859 0.178
V 0.614 0.619 0.439
V 0.489 0.336 0.838
V 0.997 0.835 0.833
V 0.382 0.718 0.888
V 0.611 0.953 0.782
V 0.116 0.469 0.148
Sn 0.001 0.167 0.165
Sn 0.004 0.501 0.500
O 0.497 0.875 0.143
O 0.005 0.955 0.201
O 0.504 0.461 0.189
O 0.002 0.377 0.129
O 0.200 0.119 0.222
O 0.692 0.599 0.993
O 0.806 0.216 0.103
O 0.310 0.741 0.345
O 0.349 0.707 0.065
O 0.864 0.900 0.035
O 0.648 0.629 0.270
O 0.151 0.430 0.295
O 0.499 0.833 0.830
O 0.006 0.990 0.498
O 0.509 0.206 0.474
O 0.007 0.295 0.546
O 0.508 0.794 0.524
O 0.002 0.709 0.459
O 0.212 0.451 0.542
O 0.703 0.919 0.320
O 0.797 0.544 0.457
O 0.314 0.076 0.664
O 0.361 0.038 0.396
O 0.843 0.241 0.363
O 0.656 0.965 0.603
O 0.138 0.762 0.632
O 0.503 0.166 0.163
O 0.990 0.351 0.837
O 0.488 0.544 0.811
O 0.995 0.634 0.870
O 0.498 0.125 0.860
O 0.992 0.037 0.792
O 0.198 0.788 0.868
O 0.680 0.260 0.666
O 0.793 0.886 0.803
O 0.300 0.415 0.011
O 0.348 0.368 0.734
O 0.853 0.582 0.703
O 0.639 0.302 0.934
O 0.155 0.091 0.966
O 0.499 0.504 0.507
O 0.004 0.665 0.164
Nb has 4 or 6 O at 1.81–2.07 Å, not counting any longer bonds; V has 4 or 6 O at 1.65–2.01 Å, not counting any longer bonds; Sn has 6 O at 2.01–2.05 Å.
By those neighbours, the Nb polyhedra share corners with one another and form isolated groups; the V polyhedra share corners with one another and form sheets; no two Sn share an anion. All the bonds between cations and anions together form a three-dimensional network.

A calculation below may use another cell or other axes, or relax the structure again.

## The vibrations under pressure: polymorph S2389 of Nb2V6SnO21

The modes are from r²SCAN+rVV10 with a Hubbard U of 5.39 eV on V, in our DFT code. The log of the vibrations tells of the spins and the U.

Pressure shortens bonds and usually raises their frequencies, and a mode that falls instead may point to a coming distortion. The elastic constants and the atoms' shifts under strain, from strained cells, gave the cell and the atoms for a small pressure of each sign. Each of those cells then had its force constants calculated as the relaxed one had, by displacements of 0.015 Å in r²SCAN+rVV10 with a Hubbard U of 5.39 eV on V, in our DFT code.

### The squeezed cell

Its vectors, as rows in Å, are:

```
 9.4051   0.0100  -0.0245
 3.5660   8.9789   0.0569
 4.0230  -0.9110   9.6016
```

It returned this stress in GPa, positive in tension:

```
-0.9043  -0.0022  -0.0029
-0.0022  -0.8929  -0.0126
-0.0029  -0.0126  -0.8947
```

So its pressure is +0.8972 GPa from the relaxed cell's 0.0001, at a volume -1.20% from it. The largest force left on an atom is 16.4 meV/Å. Its displaced cells returned these forces in eV/Å, with the shifts in Å:

```
at rest
O1 -0.00034 0.00140 0.00366
O2 -0.00641 -0.00042 -0.00498
O3 0.00093 -0.00275 -0.00430
O4 0.00678 0.00080 0.00566
O5 0.00040 -0.00135 -0.00045
O6 0.00175 -0.00139 -0.00143
O7 -0.00214 -0.00029 0.00127
O8 -0.00267 0.00173 0.00484
O9 0.00286 0.00102 0.00014
O10 0.00566 -0.00339 0.00823
O11 0.00025 -0.00104 0.00324
O12 -0.00412 0.00279 0.00108
O13 0.00074 -0.00076 0.00036
O14 -0.00188 0.00782 -0.00260
O15 -0.00033 0.00180 0.00380
O16 -0.00094 0.00493 -0.00693
O17 0.00107 -0.00006 -0.00397
O18 0.00436 -0.00329 0.00572
O19 -0.00035 0.00245 -0.00164
O20 0.00056 -0.00116 -0.00185
O21 -0.00059 0.00048 0.00180
O22 -0.00325 0.00052 0.00474
O23 0.00122 0.00024 -0.00110
O24 0.00358 -0.00393 -0.00156
O25 -0.00437 -0.00076 -0.00224
O26 -0.00340 0.00252 -0.00675
O27 0.00163 0.00119 -0.00129
O28 0.00206 -0.00763 0.00189
O29 0.00047 0.00401 0.00443
O30 -0.00499 0.00250 -0.00308
O31 -0.00080 -0.00258 -0.00262
O32 0.00170 -0.00323 0.00274
O33 -0.00070 0.00097 -0.00247
O34 0.00490 -0.00063 -0.00659
O35 0.00315 -0.00239 0.00275
O36 -0.00286 0.00142 0.00394
O37 0.00160 0.00074 -0.00268
O38 0.00213 -0.00271 -0.00470
O39 -0.00122 -0.00025 0.00285
O40 -0.00389 0.00430 0.00179
O41 -0.00153 -0.00087 0.00052
O42 -0.00055 -0.00128 0.00132
V1 0.00023 -0.00369 -0.00256
V2 0.00372 0.00164 0.00347
V3 -0.00151 0.00754 0.00354
V4 0.00078 -0.00308 -0.00312
V5 0.00138 -0.00630 -0.00303
V6 0.00144 0.00307 -0.00074
V7 0.00084 0.00292 0.00192
V8 0.00077 0.00110 -0.00124
V9 -0.00129 -0.00250 -0.00187
V10 0.00000 -0.00449 -0.00558
V11 -0.00298 0.00500 0.00387
V12 -0.00405 -0.00214 -0.00278
Nb1 -0.00514 0.00076 0.00053
Nb2 0.00367 -0.00269 -0.00016
Nb3 -0.00408 0.00930 -0.00990
Nb4 0.00423 -0.00958 0.01258
Sn1 0.00088 0.00080 -0.00142
Sn2 0.00066 0.00087 0.00297

O1 moved by 0.01500 0.00002 -0.00004
O1 -0.08063 -0.02303 0.02290
O2 -0.00412 0.00055 -0.00491
O3 0.00767 0.01990 -0.00290
O4 0.00706 0.00143 0.00546
O5 -0.01620 -0.01365 -0.01093
O6 -0.00463 -0.00307 0.00179
O7 -0.00304 0.00087 0.00107
O8 0.00649 0.00750 -0.01423
O9 0.01907 0.01112 0.01521
O10 0.01051 -0.00364 0.00875
O11 -0.00128 -0.00909 0.00833
O12 -0.00372 0.00301 0.00158
O13 -0.00299 -0.00404 0.00265
O14 -0.00123 0.00348 -0.00301
O15 0.00018 0.00403 0.00458
O16 -0.00146 0.00496 -0.00667
O17 0.00113 -0.00065 -0.00258
O18 0.00670 -0.00200 0.00577
O19 -0.00123 0.00334 -0.00191
O20 0.00379 -0.00079 0.00146
O21 0.00073 -0.00003 0.00221
O22 -0.00438 0.00110 0.00755
O23 0.00219 0.00453 0.00686
O24 0.00366 -0.00392 -0.00005
O25 -0.00242 -0.00148 0.00054
O26 -0.00412 0.00254 -0.01020
O27 0.00528 0.01629 0.00178
O28 0.00186 -0.00634 0.00210
O29 0.00062 0.00661 0.00647
O30 -0.00502 0.00264 -0.00347
O31 -0.00076 -0.00216 -0.00316
O32 0.00113 -0.00445 0.00259
O33 0.00199 -0.00050 -0.00213
O34 0.00497 -0.00046 -0.00634
O35 0.00334 -0.00229 0.00116
O36 -0.00161 0.00193 0.00291
O37 0.00185 0.00097 -0.00227
O38 0.00223 -0.00261 -0.00428
O39 -0.00073 0.00038 0.00310
O40 -0.00406 0.00399 0.00072
O41 -0.00267 -0.00142 0.00112
O42 0.00076 -0.00478 0.00081
V1 0.05147 -0.03221 -0.01685
V2 0.00499 0.00136 0.00268
V3 -0.00612 -0.00586 0.00149
V4 -0.00577 0.00087 0.00567
V5 0.00218 -0.00796 -0.00381
V6 -0.00707 0.00572 -0.00195
V7 0.00110 0.00431 -0.00175
V8 -0.00028 -0.00091 -0.00127
V9 -0.00365 -0.00095 0.00115
V10 -0.00180 -0.00163 -0.01805
V11 0.00072 0.00675 0.00343
V12 -0.00629 -0.00110 -0.00186
Nb1 0.02056 0.02461 -0.00261
Nb2 -0.00066 -0.00404 -0.00938
Nb3 -0.00277 0.00917 -0.01099
Nb4 0.00399 -0.00757 0.01152
Sn1 0.00281 -0.00062 -0.00030
Sn2 -0.00032 -0.00072 0.00246

O1 moved by -0.01500 -0.00002 0.00004
O1 0.07917 0.02876 -0.01415
O2 -0.00837 -0.00113 -0.00507
O3 -0.00588 -0.02516 -0.00566
O4 0.00651 0.00013 0.00580
O5 0.01716 0.01120 0.01016
O6 0.00819 0.00030 -0.00487
O7 -0.00121 -0.00136 0.00147
O8 -0.01157 -0.00424 0.02364
O9 -0.01412 -0.00931 -0.01585
O10 0.00115 -0.00303 0.00959
O11 0.00175 0.00696 -0.00184
O12 -0.00447 0.00253 0.00067
O13 0.00449 0.00256 -0.00194
O14 -0.00264 0.01280 -0.00210
O15 -0.00087 -0.00067 0.00298
O16 -0.00042 0.00490 -0.00713
O17 0.00101 0.00062 -0.00526
O18 0.00171 -0.00482 0.00569
O19 0.00048 0.00145 -0.00139
O20 -0.00295 -0.00138 -0.00453
O21 -0.00195 0.00099 0.00144
O22 -0.00215 -0.00005 0.00209
O23 0.00004 -0.00398 -0.00930
O24 0.00348 -0.00393 -0.00316
O25 -0.00604 -0.00012 -0.00447
O26 -0.00287 0.00248 -0.00518
O27 -0.00238 -0.01398 -0.00420
O28 0.00225 -0.00885 0.00168
O29 0.00006 0.00135 0.00249
O30 -0.00484 0.00292 -0.00276
O31 -0.00057 -0.00281 -0.00216
O32 0.00212 -0.00256 0.00291
O33 -0.00502 0.00287 -0.00308
O34 0.00473 -0.00086 -0.00678
O35 0.00425 -0.00288 0.00450
O36 -0.00410 0.00092 0.00492
O37 0.00113 0.00073 -0.00352
O38 0.00200 -0.00275 -0.00487
O39 -0.00142 -0.00107 0.00304
O40 -0.00368 0.00454 0.00264
O41 -0.00027 -0.00029 -0.00011
O42 -0.00175 0.00161 0.00175
V1 -0.05027 0.02213 0.01024
V2 0.00242 0.00167 0.00425
V3 0.00315 0.02086 0.00520
V4 0.00788 -0.00751 -0.01095
V5 0.00055 -0.00442 -0.00191
V6 0.00931 0.00090 -0.00054
V7 0.00051 0.00144 0.00551
V8 0.00181 0.00300 -0.00119
V9 0.00141 -0.00408 -0.00472
V10 0.00254 -0.00765 0.00735
V11 -0.00725 0.00331 0.00402
V12 -0.00193 -0.00285 -0.00358
Nb1 -0.02992 -0.02327 0.00437
Nb2 0.00809 -0.00135 0.00838
Nb3 -0.00553 0.00963 -0.00882
Nb4 0.00462 -0.01189 0.01346
Sn1 -0.00130 0.00209 -0.00231
Sn2 0.00180 0.00262 0.00322

O1 moved by 0.00554 0.01394 0.00009
O1 -0.05086 -0.38807 -0.12445
O2 -0.01092 -0.00586 -0.00579
O3 0.01653 0.09173 0.00296
O4 0.00717 0.00846 0.00439
O5 -0.07126 0.02259 -0.00559
O6 -0.02087 0.02824 0.03947
O7 -0.00197 0.00282 0.00109
O8 0.02445 0.00127 -0.04251
O9 0.04243 0.00677 0.03621
O10 0.00646 -0.00470 0.00373
O11 -0.02236 0.01802 -0.03116
O12 -0.00395 0.00783 0.00311
O13 -0.00907 -0.01157 0.00530
O14 -0.00107 -0.00760 -0.00269
O15 0.00412 0.01243 0.00926
O16 -0.00214 0.00863 -0.00428
O17 0.00032 -0.02132 -0.00593
O18 0.00912 -0.00067 0.00620
O19 -0.00223 0.00546 -0.00149
O20 0.00757 -0.00544 -0.00393
O21 -0.00488 0.00289 0.00148
O22 -0.00511 0.00142 0.01504
O23 0.04042 -0.02341 0.06994
O24 0.00117 -0.00260 0.00678
O25 0.00331 -0.00446 0.00752
O26 -0.00473 0.00220 -0.01137
O27 0.06579 0.06782 -0.02619
O28 -0.00053 0.00865 0.00451
O29 0.00165 0.01104 0.00845
O30 -0.01041 -0.00103 -0.00357
O31 0.00001 -0.00489 -0.00846
O32 -0.00015 -0.00686 0.00276
O33 0.00566 -0.00324 -0.00159
O34 0.00408 0.00064 -0.00472
O35 0.00666 -0.00545 0.00269
O36 0.00002 0.00427 0.00071
O37 0.00164 0.00221 -0.00245
O38 0.00375 -0.00271 0.00184
O39 -0.00023 0.00418 0.00032
O40 -0.00817 0.00470 -0.00755
O41 0.00424 0.00582 -0.00294
O42 0.00024 -0.00363 0.00070
V1 0.00302 0.22494 0.09594
V2 0.02183 -0.00865 -0.01826
V3 -0.03307 -0.05457 -0.00058
V4 -0.01427 0.01236 0.01605
V5 -0.00061 -0.01946 -0.00543
V6 -0.00062 0.01021 0.00570
V7 0.00659 0.00744 0.02928
V8 -0.00052 -0.00614 0.00059
V9 -0.00430 0.00536 0.00134
V10 -0.00540 0.00438 -0.03496
V11 -0.00039 0.01867 0.00181
V12 -0.00810 -0.01038 0.00025
Nb1 0.00379 -0.00294 0.00806
Nb2 -0.03720 0.01370 -0.03094
Nb3 0.00330 0.00188 -0.01238
Nb4 0.00607 -0.00553 0.00261
Sn1 0.03164 -0.00920 0.00633
Sn2 0.00233 -0.00864 -0.00319

O1 moved by -0.00554 -0.01394 -0.00009
O1 0.05584 0.38511 0.11893
O2 -0.00172 0.00512 -0.00419
O3 -0.01511 -0.09888 -0.01150
O4 0.00646 -0.00686 0.00688
O5 0.07141 -0.02557 0.00435
O6 0.02509 -0.03166 -0.04365
O7 -0.00208 -0.00345 0.00149
O8 -0.03001 0.00248 0.05278
O9 -0.03823 -0.00447 -0.03746
O10 0.00484 -0.00199 0.01415
O11 0.02327 -0.02010 0.03798
O12 -0.00426 -0.00232 -0.00089
O13 0.01087 0.01032 -0.00452
O14 -0.00280 0.02383 -0.00245
O15 -0.00481 -0.00914 -0.00174
O16 0.00024 0.00119 -0.00956
O17 0.00183 0.02139 -0.00193
O18 -0.00070 -0.00611 0.00525
O19 0.00150 -0.00068 -0.00182
O20 -0.00675 0.00316 0.00045
O21 0.00367 -0.00193 0.00216
O22 -0.00133 -0.00041 -0.00554
O23 -0.03769 0.02309 -0.07163
O24 0.00596 -0.00526 -0.01000
O25 -0.01172 0.00284 -0.01142
O26 -0.00217 0.00285 -0.00349
O27 -0.06292 -0.06546 0.02395
O28 0.00469 -0.02409 -0.00077
O29 -0.00099 -0.00314 0.00046
O30 0.00058 0.00648 -0.00260
O31 -0.00135 -0.00016 0.00328
O32 0.00350 0.00011 0.00270
O33 -0.00853 0.00561 -0.00358
O34 0.00560 -0.00199 -0.00842
O35 0.00073 0.00034 0.00308
O36 -0.00577 -0.00143 0.00716
O37 0.00136 -0.00051 -0.00335
O38 0.00043 -0.00262 -0.01119
O39 -0.00206 -0.00487 0.00565
O40 0.00051 0.00378 0.01101
O41 -0.00720 -0.00755 0.00397
O42 -0.00131 0.00079 0.00190
V1 -0.00332 -0.21350 -0.08974
V2 -0.01467 0.01175 0.02556
V3 0.03020 0.07020 0.00754
V4 0.01644 -0.01903 -0.02174
V5 0.00335 0.00714 -0.00027
V6 0.00334 -0.00382 -0.00783
V7 -0.00499 -0.00180 -0.02562
V8 0.00216 0.00833 -0.00302
V9 0.00211 -0.01054 -0.00506
V10 0.00593 -0.01391 0.02467
V11 -0.00619 -0.00861 0.00519
V12 -0.00009 0.00629 -0.00577
Nb1 -0.01711 -0.00601 -0.00511
Nb2 0.04433 -0.01893 0.03031
Nb3 -0.01178 0.01700 -0.00743
Nb4 0.00256 -0.01386 0.02244
Sn1 -0.03025 0.01086 -0.00902
Sn2 -0.00088 0.01055 0.00901

O1 moved by 0.00577 -0.00131 0.01378
O1 -0.01163 -0.10081 -0.13173
O2 -0.00741 -0.00184 -0.00574
O3 0.00385 0.00785 -0.00047
O4 0.00709 0.00238 0.00499
O5 -0.02265 -0.00281 -0.01132
O6 -0.00419 0.01227 0.00657
O7 -0.00148 0.00001 0.00083
O8 -0.00943 -0.00464 0.00777
O9 0.01506 0.01075 0.00715
O10 0.00452 -0.00322 0.00530
O11 0.00227 -0.01089 0.00664
O12 -0.00434 0.00372 0.00035
O13 0.00293 -0.00065 0.00496
O14 -0.00246 0.00768 -0.00213
O15 0.00111 0.00403 0.00529
O16 -0.00111 0.00580 -0.00604
O17 0.00239 -0.00113 -0.00205
O18 0.00365 -0.00359 0.00616
O19 -0.00100 0.00284 -0.00130
O20 0.00446 -0.00201 -0.00209
O21 0.00079 0.00001 0.00247
O22 -0.00439 0.00108 0.00927
O23 0.00898 0.01462 0.02093
O24 0.00329 -0.00385 0.00016
O25 0.00013 -0.00251 0.00470
O26 -0.00324 0.00215 -0.00485
O27 0.01810 0.01305 -0.01279
O28 0.00131 -0.00309 0.00275
O29 0.00082 0.00778 0.00655
O30 -0.00625 0.00230 -0.00313
O31 -0.00099 -0.00550 0.00000
O32 0.00105 -0.00461 0.00312
O33 0.00302 -0.00079 -0.00180
O34 0.00386 -0.00037 -0.00478
O35 0.00137 -0.00298 0.00534
O36 -0.00157 0.00194 0.00226
O37 0.00219 0.00052 -0.00095
O38 0.00279 -0.00257 -0.00118
O39 -0.00183 0.00067 0.00067
O40 -0.00385 0.00368 -0.00011
O41 -0.00230 -0.00153 0.00134
O42 -0.00012 -0.00168 0.00078
V1 0.01710 0.10867 0.10414
V2 0.00891 -0.00261 -0.00403
V3 -0.00685 -0.00174 0.00645
V4 0.00301 -0.00272 -0.00616
V5 0.00173 -0.00753 -0.00571
V6 0.00000 0.00422 0.00437
V7 -0.00052 0.00473 -0.00220
V8 0.00068 0.00042 -0.00133
V9 -0.00037 -0.00107 -0.00277
V10 -0.00606 -0.00598 -0.01456
V11 -0.00248 0.00968 -0.00993
V12 -0.00548 -0.00396 -0.00029
Nb1 -0.01298 -0.04303 0.02169
Nb2 -0.01140 -0.00066 -0.01274
Nb3 -0.00247 0.00795 -0.01238
Nb4 0.00534 -0.00972 0.00912
Sn1 0.00641 -0.00045 0.00221
Sn2 0.00062 -0.00026 0.00024

O1 moved by -0.00577 0.00131 -0.01378
O1 0.01179 0.10025 0.13983
O2 -0.00523 0.00115 -0.00424
O3 -0.00191 -0.01285 -0.00811
O4 0.00648 -0.00078 0.00628
O5 0.02331 0.00003 0.01040
O6 0.00778 -0.01511 -0.00954
O7 -0.00280 -0.00051 0.00171
O8 0.00432 0.00798 0.00143
O9 -0.00965 -0.00882 -0.00715
O10 0.00699 -0.00346 0.01245
O11 -0.00176 0.00866 -0.00022
O12 -0.00386 0.00185 0.00187
O13 -0.00160 -0.00095 -0.00434
O14 -0.00136 0.00833 -0.00302
O15 -0.00176 -0.00053 0.00230
O16 -0.00078 0.00407 -0.00776
O17 -0.00027 0.00100 -0.00585
O18 0.00489 -0.00314 0.00530
O19 0.00024 0.00200 -0.00200
O20 -0.00352 -0.00024 -0.00124
O21 -0.00200 0.00095 0.00116
O22 -0.00219 -0.00001 0.00042
O23 -0.00649 -0.01364 -0.02256
O24 0.00385 -0.00400 -0.00333
O25 -0.00870 0.00095 -0.00885
O26 -0.00376 0.00283 -0.01000
O27 -0.01486 -0.01072 0.01021
O28 0.00280 -0.01210 0.00103
O29 -0.00006 0.00017 0.00237
O30 -0.00353 0.00322 -0.00305
O31 -0.00041 0.00057 -0.00533
O32 0.00210 -0.00242 0.00238
O33 -0.00537 0.00296 -0.00329
O34 0.00587 -0.00094 -0.00836
O35 0.00568 -0.00203 0.00019
O36 -0.00414 0.00093 0.00559
O37 0.00085 0.00110 -0.00471
O38 0.00147 -0.00284 -0.00800
O39 -0.00038 -0.00128 0.00534
O40 -0.00394 0.00491 0.00348
O41 -0.00067 -0.00017 -0.00033
O42 -0.00091 -0.00130 0.00180
V1 -0.01729 -0.11381 -0.11001
V2 -0.00160 0.00569 0.01089
V3 0.00381 0.01660 0.00030
V4 -0.00119 -0.00371 0.00072
V5 0.00102 -0.00498 -0.00012
V6 0.00253 0.00228 -0.00650
V7 0.00216 0.00106 0.00606
V8 0.00083 0.00167 -0.00114
V9 -0.00196 -0.00387 -0.00088
V10 0.00650 -0.00304 0.00351
V11 -0.00377 0.00028 0.01768
V12 -0.00270 -0.00013 -0.00518
Nb1 0.00282 0.04537 -0.02057
Nb2 0.01863 -0.00466 0.01187
Nb3 -0.00561 0.01080 -0.00742
Nb4 0.00321 -0.00962 0.01590
Sn1 -0.00474 0.00193 -0.00487
Sn2 0.00081 0.00207 0.00551

O2 moved by 0.01500 0.00002 -0.00004
O1 0.00167 -0.00451 0.00090
O2 -0.36807 -0.18971 -0.04665
O3 0.00108 -0.00332 -0.00414
O4 0.01577 0.01035 0.00550
O5 0.03991 0.00354 0.00225
O6 0.00495 -0.00246 -0.00530
O7 -0.00996 -0.00173 0.00027
O8 0.00103 -0.00143 0.00318
O9 0.00463 -0.00390 -0.00570
O10 0.02473 -0.01190 0.05826
O11 0.00393 -0.00110 0.00452
O12 -0.00595 0.00586 -0.00510
O13 0.00274 0.00043 -0.00112
O14 0.00022 0.00531 0.00393
O15 -0.00059 -0.00403 0.00238
O16 0.00302 0.00880 -0.00657
O17 0.00373 0.00429 -0.00513
O18 -0.00063 -0.00778 0.00577
O19 0.00102 0.00153 -0.00162
O20 0.03587 -0.01187 -0.04945
O21 -0.00133 0.00257 0.00093
O22 0.00389 -0.00316 -0.00468
O23 0.00963 -0.00284 0.00670
O24 0.00566 0.00479 0.01695
O25 -0.00629 -0.00063 -0.00526
O26 -0.00317 0.00167 -0.00806
O27 0.00660 0.00351 -0.00327
O28 0.00165 -0.00217 0.00287
O29 -0.00008 0.00410 0.00463
O30 0.00000 0.00905 -0.00134
O31 -0.00036 -0.00475 -0.00416
O32 -0.00457 -0.01152 0.00540
O33 -0.01107 0.00240 -0.00374
O34 0.00063 0.00056 -0.00095
O35 0.01064 -0.00462 0.00521
O36 -0.00617 0.00381 0.00808
O37 0.00100 0.00096 -0.00295
O38 0.00253 -0.00227 -0.00238
O39 -0.00229 0.00009 0.00124
O40 -0.00667 0.01602 -0.02918
O41 -0.00128 -0.00028 0.00059
O42 -0.01700 0.05670 0.00589
V1 -0.02527 0.00570 -0.00541
V2 -0.00259 -0.00386 0.00233
V3 -0.00166 0.00845 0.00563
V4 0.00112 0.00717 -0.00845
V5 0.00151 -0.00368 -0.00210
V6 0.30624 0.15267 0.03497
V7 -0.00113 -0.00232 0.00108
V8 0.00416 -0.00041 -0.00516
V9 0.00367 -0.00504 -0.01844
V10 0.00453 -0.00407 0.00153
V11 -0.00801 0.00697 0.00649
V12 -0.00457 -0.03142 -0.00494
Nb1 -0.01391 0.00836 0.00448
Nb2 -0.01524 0.01104 0.02893
Nb3 0.00429 0.00821 0.00352
Nb4 0.00005 -0.01172 -0.00263
Sn1 0.00495 -0.01633 0.00387
Sn2 0.00078 -0.00009 0.00565

O2 moved by -0.01500 -0.00002 0.00004
O1 -0.00242 0.00723 0.00633
O2 0.37618 0.20305 0.04078
O3 0.00078 -0.00212 -0.00446
O4 -0.00236 -0.00891 0.00577
O5 -0.03876 -0.00604 -0.00312
O6 -0.00139 -0.00035 0.00226
O7 0.00611 0.00093 0.00236
O8 -0.00616 0.00480 0.00612
O9 0.00083 0.00598 0.00561
O10 -0.01361 0.00556 -0.04174
O11 -0.00348 -0.00101 0.00192
O12 -0.00223 -0.00033 0.00742
O13 -0.00133 -0.00199 0.00186
O14 -0.00412 0.01083 -0.00905
O15 -0.00006 0.00756 0.00521
O16 -0.00496 0.00101 -0.00723
O17 -0.00161 -0.00446 -0.00271
O18 0.00913 0.00109 0.00565
O19 -0.00180 0.00331 -0.00168
O20 -0.03559 0.00986 0.04708
O21 0.00015 -0.00164 0.00273
O22 -0.01054 0.00428 0.01449
O23 -0.00722 0.00333 -0.00887
O24 0.00129 -0.01273 -0.02030
O25 -0.00219 -0.00094 0.00121
O26 -0.00382 0.00335 -0.00696
O27 -0.00332 -0.00103 0.00067
O28 0.00247 -0.01308 0.00091
O29 0.00083 0.00387 0.00432
O30 -0.00982 -0.00353 -0.00494
O31 -0.00104 -0.00019 -0.00114
O32 0.00780 0.00451 0.00010
O33 0.00866 -0.00020 -0.00128
O34 0.00914 -0.00189 -0.01225
O35 -0.00361 -0.00040 0.00031
O36 0.00052 -0.00097 -0.00030
O37 0.00204 0.00069 -0.00274
O38 0.00172 -0.00312 -0.00682
O39 0.00011 -0.00074 0.00483
O40 -0.00115 -0.00759 0.03273
O41 -0.00170 -0.00145 0.00043
O42 0.01661 -0.06076 -0.00336
V1 0.02582 -0.01308 0.00038
V2 0.00994 0.00698 0.00458
V3 -0.00173 0.00655 0.00120
V4 0.00093 -0.01376 0.00306
V5 0.00124 -0.00880 -0.00372
V6 -0.32485 -0.16112 -0.04084
V7 0.00276 0.00820 0.00271
V8 -0.00270 0.00252 0.00275
V9 -0.00607 0.00017 0.01520
V10 -0.00401 -0.00504 -0.01257
V11 0.00179 0.00301 0.00105
V12 -0.00358 0.02768 -0.00047
Nb1 0.00383 -0.00677 -0.00285
Nb2 0.02264 -0.01660 -0.03022
Nb3 -0.01249 0.01060 -0.02353
Nb4 0.00865 -0.00763 0.02785
Sn1 -0.00292 0.01941 -0.00674
Sn2 0.00066 0.00193 0.00004

O2 moved by 0.00554 0.01394 0.00009
O1 0.00111 -0.00667 0.00016
O2 -0.31900 -0.33568 -0.01590
O3 0.00146 0.00442 -0.00230
O4 0.01903 0.01444 0.00534
O5 0.04094 -0.00061 0.00237
O6 0.00407 -0.00160 -0.00457
O7 -0.03331 0.01951 -0.00805
O8 -0.00142 0.00044 0.00323
O9 -0.00133 0.00094 -0.00348
O10 0.01916 -0.02546 0.06969
O11 0.00317 -0.00028 0.00366
O12 -0.00600 0.00684 -0.00590
O13 0.00108 -0.00117 -0.00031
O14 0.00054 -0.00338 -0.00039
O15 -0.00103 -0.00423 0.00294
O16 0.00531 0.01064 -0.00641
O17 0.00349 0.00391 -0.00484
O18 -0.00173 -0.00527 0.00292
O19 0.00028 0.00241 -0.00180
O20 0.03205 -0.02283 -0.05671
O21 -0.00107 0.00382 0.00084
O22 0.00548 -0.00409 -0.00706
O23 0.01013 -0.00343 0.00738
O24 0.01367 0.01284 0.03765
O25 -0.00600 -0.00115 -0.00526
O26 -0.00357 0.00168 -0.00921
O27 0.00143 -0.00141 -0.00100
O28 0.00162 0.00085 0.00304
O29 0.00010 0.00693 0.00577
O30 0.00151 0.01049 -0.00117
O31 -0.00053 -0.00646 -0.00483
O32 -0.00662 -0.01488 0.00549
O33 -0.01244 0.00287 -0.00165
O34 -0.00119 0.00106 0.00136
O35 0.01180 -0.00518 0.00546
O36 -0.00702 0.00481 0.00917
O37 0.00088 0.00114 -0.00276
O38 0.00273 -0.00178 -0.00238
O39 -0.00482 0.00140 -0.00293
O40 -0.00482 0.01702 -0.04205
O41 -0.00117 0.00058 0.00067
O42 -0.00208 0.06328 0.00767
V1 -0.02203 0.01033 -0.00615
V2 -0.00363 -0.00679 0.00156
V3 0.01467 0.00219 0.00511
V4 0.00567 0.00806 -0.00076
V5 0.00235 -0.00501 -0.00275
V6 0.23569 0.18703 0.02148
V7 -0.00083 -0.00383 0.00174
V8 0.00668 -0.00226 -0.00564
V9 0.00256 -0.00443 -0.02103
V10 0.00735 -0.00604 -0.00358
V11 -0.00800 0.00955 0.00655
V12 -0.00514 -0.04071 -0.00617
Nb1 -0.00710 0.00127 0.00498
Nb2 -0.01702 0.01341 0.03035
Nb3 0.00742 0.00784 0.00976
Nb4 -0.00697 -0.00320 -0.01199
Sn1 0.02287 0.08972 -0.01379
Sn2 -0.00042 -0.00388 0.00649

O2 moved by -0.00554 -0.01394 -0.00009
O1 -0.00184 0.00936 0.00708
O2 0.32068 0.32872 0.01163
O3 0.00042 -0.00978 -0.00628
O4 -0.00560 -0.01305 0.00595
O5 -0.03959 -0.00207 -0.00321
O6 -0.00048 -0.00121 0.00151
O7 0.02877 -0.01998 0.01048
O8 -0.00373 0.00297 0.00606
O9 0.00679 0.00121 0.00353
O10 -0.00760 0.01942 -0.05325
O11 -0.00269 -0.00180 0.00279
O12 -0.00220 -0.00130 0.00818
O13 0.00032 -0.00040 0.00106
O14 -0.00440 0.01928 -0.00483
O15 0.00037 0.00776 0.00466
O16 -0.00716 -0.00076 -0.00739
O17 -0.00134 -0.00401 -0.00305
O18 0.01024 -0.00141 0.00849
O19 -0.00101 0.00245 -0.00148
O20 -0.03109 0.02091 0.05385
O21 -0.00014 -0.00286 0.00280
O22 -0.01208 0.00517 0.01677
O23 -0.00767 0.00389 -0.00951
O24 -0.00656 -0.02037 -0.04021
O25 -0.00259 -0.00040 0.00106
O26 -0.00344 0.00331 -0.00573
O27 0.00181 0.00381 -0.00158
O28 0.00250 -0.01602 0.00074
O29 0.00077 0.00113 0.00318
O30 -0.01119 -0.00484 -0.00509
O31 -0.00100 0.00138 -0.00048
O32 0.00971 0.00769 0.00004
O33 0.01024 -0.00073 -0.00335
O34 0.01093 -0.00234 -0.01448
O35 -0.00495 0.00019 0.00005
O36 0.00137 -0.00197 -0.00140
O37 0.00221 0.00043 -0.00274
O38 0.00155 -0.00363 -0.00679
O39 0.00250 -0.00197 0.00873
O40 -0.00291 -0.00852 0.04499
O41 -0.00184 -0.00230 0.00036
O42 0.00078 -0.06696 -0.00520
V1 0.02251 -0.01761 0.00106
V2 0.01081 0.00984 0.00531
V3 -0.01779 0.01276 0.00188
V4 -0.00366 -0.01459 -0.00455
V5 0.00040 -0.00749 -0.00321
V6 -0.25128 -0.18879 -0.02591
V7 0.00248 0.00963 0.00206
V8 -0.00515 0.00439 0.00320
V9 -0.00494 -0.00034 0.01769
V10 -0.00694 -0.00310 -0.00762
V11 0.00187 0.00048 0.00111
V12 -0.00307 0.03682 0.00075
Nb1 -0.00302 0.00025 -0.00340
Nb2 0.02432 -0.01882 -0.03117
Nb3 -0.01541 0.01094 -0.02952
Nb4 0.01546 -0.01600 0.03696
Sn1 -0.01729 -0.07438 0.00822
Sn2 0.00182 0.00565 -0.00078

O2 moved by 0.00577 -0.00131 0.01378
O1 0.00045 -0.00111 0.00198
O2 -0.17129 -0.04724 -0.09638
O3 0.00080 -0.00444 -0.00505
O4 0.00991 0.00390 0.00510
O5 0.01592 0.00113 -0.00171
O6 0.00311 -0.00201 -0.00342
O7 0.00135 -0.00633 0.00090
O8 0.00104 -0.00093 0.00151
O9 0.00109 0.00100 -0.00343
O10 0.02940 0.00602 0.02219
O11 0.00115 -0.00102 0.00265
O12 -0.00519 0.00395 -0.00286
O13 0.00008 -0.00115 0.00050
O14 0.00253 0.00635 0.00552
O15 -0.00091 -0.00023 0.00353
O16 0.00259 0.00767 -0.00636
O17 0.00188 0.00148 -0.00388
O18 0.00298 -0.00765 0.00753
O19 0.00072 0.00168 -0.00145
O20 0.00121 -0.01196 -0.02279
O21 -0.00141 0.00184 0.00145
O22 -0.00317 0.00038 0.00553
O23 0.00364 -0.00026 0.00127
O24 0.00743 0.00691 0.01056
O25 -0.00525 -0.00102 -0.00155
O26 -0.00225 0.00174 -0.00331
O27 0.00506 0.00353 -0.00294
O28 0.00238 -0.00882 0.00209
O29 0.00024 0.00542 0.00508
O30 -0.00310 0.00488 -0.00213
O31 -0.00098 -0.00330 -0.00273
O32 0.00263 -0.00379 0.00498
O33 -0.00559 0.00338 -0.00052
O34 0.00164 0.00055 -0.00173
O35 0.00598 -0.00322 0.00424
O36 -0.00410 0.00259 0.00563
O37 0.00142 0.00066 -0.00180
O38 0.00255 -0.00285 -0.00191
O39 -0.00112 -0.00033 0.00325
O40 -0.00698 -0.00235 0.00927
O41 -0.00157 -0.00060 0.00068
O42 -0.00842 0.02383 0.00199
V1 -0.01027 -0.00092 -0.00176
V2 0.00071 0.00143 0.00212
V3 -0.00513 0.00905 0.00497
V4 -0.00502 0.00676 -0.00961
V5 0.00161 -0.00528 -0.00364
V6 0.15142 0.06779 0.06609
V7 0.00070 0.00058 0.00198
V8 0.00192 -0.00021 -0.00469
V9 -0.00178 -0.00561 -0.01175
V10 0.00533 -0.00722 -0.00409
V11 -0.00385 0.00643 0.00260
V12 -0.00362 -0.01424 -0.00226
Nb1 -0.00730 0.00488 0.00662
Nb2 0.00026 0.00012 0.00363
Nb3 -0.00603 0.01142 -0.01479
Nb4 -0.00046 -0.01316 0.00002
Sn1 -0.00716 -0.04128 0.01940
Sn2 0.00082 0.00123 0.00367

O2 moved by -0.00577 0.00131 -0.01378
O1 -0.00116 0.00388 0.00526
O2 0.16172 0.04939 0.08429
O3 0.00106 -0.00093 -0.00354
O4 0.00365 -0.00233 0.00616
O5 -0.01510 -0.00380 0.00074
O6 0.00047 -0.00079 0.00035
O7 -0.00552 0.00581 0.00166
O8 -0.00608 0.00427 0.00770
O9 0.00435 0.00114 0.00329
O10 -0.01865 -0.01307 -0.00443
O11 -0.00066 -0.00107 0.00380
O12 -0.00301 0.00161 0.00508
O13 0.00136 -0.00038 0.00023
O14 -0.00624 0.00979 -0.01038
O15 0.00023 0.00364 0.00405
O16 -0.00447 0.00220 -0.00745
O17 0.00028 -0.00155 -0.00398
O18 0.00547 0.00084 0.00395
O19 -0.00146 0.00312 -0.00184
O20 -0.00022 0.00985 0.01951
O21 0.00019 -0.00088 0.00220
O22 -0.00340 0.00068 0.00415
O23 -0.00119 0.00074 -0.00344
O24 -0.00033 -0.01460 -0.01377
O25 -0.00328 -0.00055 -0.00251
O26 -0.00474 0.00324 -0.01171
O27 -0.00188 -0.00117 0.00038
O28 0.00174 -0.00639 0.00169
O29 0.00049 0.00256 0.00387
O30 -0.00670 0.00067 -0.00407
O31 -0.00040 -0.00167 -0.00258
O32 0.00056 -0.00324 0.00053
O33 0.00305 -0.00115 -0.00462
O34 0.00806 -0.00187 -0.01138
O35 0.00120 -0.00184 0.00137
O36 -0.00160 0.00029 0.00220
O37 0.00160 0.00101 -0.00393
O38 0.00170 -0.00254 -0.00724
O39 -0.00107 -0.00032 0.00281
O40 -0.00067 0.01102 -0.00601
O41 -0.00138 -0.00110 0.00034
O42 0.00746 -0.02683 0.00058
V1 0.01082 -0.00644 -0.00331
V2 0.00661 0.00164 0.00477
V3 0.00198 0.00594 0.00184
V4 0.00693 -0.01315 0.00413
V5 0.00114 -0.00715 -0.00215
V6 -0.15167 -0.06355 -0.06680
V7 0.00091 0.00520 0.00181
V8 -0.00039 0.00229 0.00222
V9 -0.00051 0.00066 0.00817
V10 -0.00480 -0.00192 -0.00691
V11 -0.00246 0.00359 0.00492
V12 -0.00457 0.01017 -0.00319
Nb1 -0.00288 -0.00335 -0.00488
Nb2 0.00700 -0.00545 -0.00449
Nb3 -0.00213 0.00737 -0.00506
Nb4 0.00906 -0.00632 0.02497
Sn1 0.00893 0.04219 -0.02139
Sn2 0.00063 0.00063 0.00205

O3 moved by 0.01500 0.00002 -0.00004
O1 0.00642 0.01565 0.00529
O2 -0.00625 0.00009 -0.00513
O3 -0.07290 -0.03131 0.01125
O4 0.00932 0.00192 0.00576
O5 -0.00006 -0.00038 -0.00054
O6 0.01105 0.00504 -0.01969
O7 -0.01693 -0.01181 -0.00941
O8 -0.00766 0.00009 0.00765
O9 -0.00156 -0.00859 0.00365
O10 0.00604 -0.00326 0.00899
O11 0.01693 0.00838 0.02038
O12 0.00047 0.00265 -0.00036
O13 -0.00010 -0.00109 0.00082
O14 -0.00201 0.00865 -0.00250
O15 -0.00041 0.00240 0.00321
O16 -0.00104 0.00444 -0.00740
O17 0.00167 0.00489 -0.00214
O18 0.00421 -0.00374 0.00512
O19 -0.00143 0.00290 -0.00347
O20 0.00160 -0.00076 -0.00304
O21 0.00349 -0.00131 0.00207
O22 -0.00330 0.00087 0.00495
O23 0.00088 0.00116 -0.00210
O24 0.00352 -0.00430 -0.00269
O25 -0.00380 -0.00063 -0.00145
O26 -0.00349 0.00264 -0.00689
O27 0.00533 0.01478 0.00147
O28 0.00259 -0.01227 0.00136
O29 0.00038 0.00327 0.00534
O30 -0.00261 0.00388 -0.00294
O31 -0.00047 -0.00079 -0.00181
O32 0.00111 -0.00314 0.00285
O33 0.00011 0.00066 -0.00222
O34 0.00453 -0.00047 -0.00517
O35 0.00251 -0.00164 0.00260
O36 0.00177 0.00088 0.00489
O37 0.00221 0.00059 -0.00159
O38 0.00157 -0.00263 -0.00701
O39 -0.00051 0.00425 0.00986
O40 -0.00372 0.00429 0.00351
O41 -0.00549 -0.00430 0.00279
O42 0.00068 -0.00467 0.00089
V1 -0.00390 -0.01530 -0.00253
V2 -0.00277 0.00548 0.01164
V3 0.04384 -0.01370 -0.00604
V4 0.00193 -0.00305 -0.00305
V5 0.00557 -0.00466 -0.00300
V6 -0.00052 0.00423 -0.00012
V7 -0.00081 0.00515 -0.01208
V8 -0.00236 -0.00032 -0.00642
V9 -0.00195 -0.00389 -0.00211
V10 0.00032 -0.00327 -0.00783
V11 -0.00226 0.00340 0.00274
V12 -0.01244 0.00017 -0.00225
Nb1 0.01784 0.03081 -0.00484
Nb2 0.00246 -0.00649 0.00080
Nb3 -0.00419 0.01151 -0.01098
Nb4 0.00483 -0.00955 0.01212
Sn1 0.00224 -0.00039 -0.00047
Sn2 -0.00246 0.00257 0.00731

O3 moved by -0.01500 -0.00002 0.00004
O1 -0.00714 -0.01317 0.00194
O2 -0.00637 -0.00077 -0.00485
O3 0.07562 0.02392 -0.02144
O4 0.00421 -0.00035 0.00550
O5 0.00091 -0.00233 -0.00037
O6 -0.00743 -0.00774 0.01642
O7 0.01261 0.01099 0.01177
O8 0.00257 0.00325 0.00165
O9 0.00712 0.01075 -0.00375
O10 0.00549 -0.00340 0.00866
O11 -0.01607 -0.01017 -0.01363
O12 -0.00879 0.00288 0.00259
O13 0.00156 -0.00043 -0.00009
O14 -0.00181 0.00739 -0.00264
O15 -0.00025 0.00106 0.00437
O16 -0.00084 0.00541 -0.00641
O17 0.00048 -0.00491 -0.00571
O18 0.00433 -0.00298 0.00634
O19 0.00069 0.00193 0.00019
O20 -0.00067 -0.00147 -0.00032
O21 -0.00466 0.00226 0.00157
O22 -0.00328 0.00020 0.00472
O23 0.00153 -0.00066 -0.00014
O24 0.00363 -0.00356 -0.00048
O25 -0.00478 -0.00092 -0.00272
O26 -0.00351 0.00233 -0.00783
O27 -0.00201 -0.01249 -0.00411
O28 0.00153 -0.00298 0.00241
O29 0.00040 0.00468 0.00357
O30 -0.00714 0.00166 -0.00322
O31 -0.00095 -0.00420 -0.00345
O32 0.00203 -0.00389 0.00263
O33 -0.00235 0.00150 -0.00286
O34 0.00519 -0.00086 -0.00793
O35 0.00442 -0.00336 0.00297
O36 -0.00750 0.00198 0.00287
O37 0.00087 0.00098 -0.00398
O38 0.00269 -0.00278 -0.00219
O39 -0.00160 -0.00489 -0.00377
O40 -0.00406 0.00429 -0.00011
O41 0.00246 0.00254 -0.00174
O42 -0.00173 0.00177 0.00170
V1 0.00438 0.00801 -0.00244
V2 0.01001 -0.00237 -0.00471
V3 -0.04735 0.03139 0.01455
V4 -0.00009 -0.00342 -0.00253
V5 -0.00281 -0.00778 -0.00289
V6 0.00305 0.00220 -0.00197
V7 0.00247 0.00068 0.01575
V8 0.00378 0.00245 0.00394
V9 -0.00038 -0.00106 -0.00156
V10 0.00005 -0.00578 -0.00320
V11 -0.00395 0.00658 0.00484
V12 0.00434 -0.00428 -0.00317
Nb1 -0.02892 -0.02980 0.00652
Nb2 0.00488 0.00105 -0.00159
Nb3 -0.00386 0.00726 -0.00882
Nb4 0.00372 -0.00979 0.01288
Sn1 -0.00054 0.00192 -0.00216
Sn2 0.00387 -0.00074 -0.00159

O3 moved by 0.00554 0.01394 0.00009
O1 0.02325 0.09431 0.01420
O2 -0.00691 0.00713 -0.00584
O3 -0.05435 -0.38521 -0.09470
O4 0.00251 -0.00390 0.00528
O5 -0.00009 0.00178 -0.00091
O6 0.03367 -0.00416 -0.05172
O7 -0.07124 0.02629 -0.00297
O8 -0.02377 0.03077 0.04906
O9 -0.03142 0.02379 -0.04444
O10 0.00552 0.00137 0.01065
O11 0.03517 0.00387 0.03760
O12 -0.00265 0.00096 -0.00467
O13 0.00840 0.00737 -0.00429
O14 -0.00519 0.02508 -0.00013
O15 0.00042 0.00283 -0.00146
O16 -0.00276 0.00194 -0.00726
O17 0.00363 0.01176 -0.00098
O18 -0.00135 -0.00743 0.00494
O19 0.00073 -0.00015 -0.00294
O20 0.00298 0.00105 -0.00565
O21 0.00649 -0.00384 0.00237
O22 -0.00446 0.00228 0.00668
O23 0.00205 0.00450 -0.00445
O24 -0.00110 -0.00327 -0.01196
O25 -0.00431 0.00073 -0.00201
O26 -0.00202 0.00233 -0.00120
O27 0.06690 0.06874 -0.02663
O28 0.00214 -0.02439 0.00166
O29 -0.00058 -0.01246 0.00040
O30 -0.00008 0.00543 -0.00282
O31 0.00208 0.00883 0.00250
O32 -0.00003 0.00100 0.00545
O33 -0.00552 0.00416 -0.00309
O34 0.00361 0.00033 0.00139
O35 0.00065 0.00064 0.00264
O36 0.00425 -0.00297 0.00194
O37 0.00466 -0.00035 0.00141
O38 0.00063 -0.00336 -0.00888
O39 0.02722 -0.02141 0.06457
O40 -0.00656 0.00600 0.01066
O41 -0.01049 -0.01106 0.00385
O42 -0.00007 -0.00416 0.00090
V1 -0.03117 -0.06860 -0.00462
V2 -0.01169 0.01800 0.02400
V3 0.00108 0.17027 0.07818
V4 0.02009 -0.01449 -0.02474
V5 0.00535 0.00446 -0.00146
V6 -0.00081 -0.00469 0.00145
V7 -0.00397 0.00996 -0.02626
V8 -0.02413 0.00751 -0.01912
V9 0.00072 -0.01131 -0.00640
V10 0.00616 -0.00323 0.02677
V11 -0.00563 -0.00967 0.00130
V12 -0.00632 0.00527 0.00306
Nb1 0.00573 0.05900 -0.00069
Nb2 0.00096 -0.01538 0.00446
Nb3 -0.00042 0.01336 -0.02125
Nb4 0.01190 -0.01770 0.01129
Sn1 0.03252 -0.01031 0.00654
Sn2 -0.00241 0.01042 0.00832

O3 moved by -0.00554 -0.01394 -0.00009
O1 -0.02347 -0.09016 -0.00699
O2 -0.00571 -0.00781 -0.00415
O3 0.05132 0.37910 0.09845
O4 0.01114 0.00558 0.00596
O5 0.00072 -0.00437 -0.00006
O6 -0.02953 0.00092 0.04770
O7 0.06786 -0.02667 0.00576
O8 0.01816 -0.02691 -0.03876
O9 0.03603 -0.02169 0.04355
O10 0.00608 -0.00801 0.00750
O11 -0.03405 -0.00607 -0.03069
O12 -0.00535 0.00457 0.00695
O13 -0.00687 -0.00882 0.00497
O14 0.00128 -0.00871 -0.00496
O15 -0.00108 0.00068 0.00896
O16 0.00090 0.00795 -0.00653
O17 -0.00146 -0.01182 -0.00687
O18 0.00969 0.00053 0.00650
O19 -0.00153 0.00498 -0.00049
O20 -0.00211 -0.00325 0.00243
O21 -0.00767 0.00477 0.00127
O22 -0.00216 -0.00119 0.00310
O23 0.00054 -0.00404 0.00247
O24 0.00817 -0.00453 0.00872
O25 -0.00419 -0.00228 -0.00200
O26 -0.00501 0.00261 -0.01392
O27 -0.06373 -0.06667 0.02389
O28 0.00199 0.00911 0.00212
O29 0.00121 0.01994 0.00847
O30 -0.00945 0.00046 -0.00340
O31 -0.00338 -0.01334 -0.00773
O32 0.00301 -0.00838 0.00015
O33 0.00316 -0.00201 -0.00197
O34 0.00612 -0.00166 -0.01462
O35 0.00623 -0.00560 0.00287
O36 -0.00991 0.00588 0.00608
O37 -0.00186 0.00216 -0.00745
O38 0.00363 -0.00206 -0.00025
O39 -0.02973 0.02157 -0.05917
O40 -0.00122 0.00260 -0.00740
O41 0.00739 0.00925 -0.00294
O42 -0.00091 0.00091 0.00166
V1 0.03167 0.06088 -0.00065
V2 0.01861 -0.01491 -0.01698
V3 -0.00366 -0.17089 -0.08100
V4 -0.01780 0.00789 0.01910
V5 -0.00247 -0.01702 -0.00380
V6 0.00325 0.01136 -0.00377
V7 0.00570 -0.00398 0.02989
V8 0.02590 -0.00552 0.01663
V9 -0.00293 0.00637 0.00270
V10 -0.00574 -0.00561 -0.03732
V11 -0.00055 0.01932 0.00616
V12 -0.00217 -0.00916 -0.00861
Nb1 -0.01244 -0.04300 0.00041
Nb2 0.00620 0.00990 -0.00554
Nb3 -0.00753 0.00548 0.00150
Nb4 -0.00327 -0.00185 0.01372
Sn1 -0.03080 0.01165 -0.00907
Sn2 0.00380 -0.00846 -0.00253

O3 moved by 0.00577 -0.00131 0.01378
O1 0.00151 0.00513 0.00723
O2 -0.00601 0.00111 -0.00562
O3 -0.01100 -0.07675 -0.14663
O4 0.00599 -0.00037 0.00497
O5 0.00150 -0.00137 -0.00081
O6 -0.00500 -0.00701 0.00257
O7 -0.02440 -0.00055 -0.00974
O8 -0.00711 0.01448 0.01081
O9 0.00311 -0.01033 0.00168
O10 0.00541 -0.00241 0.00801
O11 0.01346 0.00765 0.01270
O12 -0.00579 0.00277 -0.00281
O13 0.00027 -0.00122 0.00106
O14 -0.00263 0.01196 -0.00192
O15 -0.00102 -0.00309 0.00538
O16 -0.00122 0.00410 -0.00656
O17 0.00184 0.00590 -0.00189
O18 0.00309 -0.00375 0.00570
O19 -0.00209 0.00191 0.00077
O20 0.00188 -0.00102 -0.00410
O21 0.00386 -0.00150 0.00259
O22 -0.00506 0.00120 0.00731
O23 -0.00059 0.00139 -0.00474
O24 0.00372 -0.00469 -0.00364
O25 -0.00316 -0.00117 0.00015
O26 -0.00303 0.00267 -0.00432
O27 0.01666 0.01258 -0.01228
O28 0.00119 -0.00762 0.00256
O29 0.00124 0.00307 0.00591
O30 -0.00576 0.00252 -0.00268
O31 0.00000 -0.00067 -0.00131
O32 0.00107 -0.00271 0.00362
O33 0.00018 0.00074 -0.00194
O34 0.00447 -0.00040 -0.00340
O35 0.00273 -0.00215 0.00312
O36 0.00167 0.00032 0.00254
O37 0.00360 -0.00029 0.00177
O38 0.00248 -0.00305 -0.00190
O39 0.00309 0.01442 0.02123
O40 -0.00422 0.00441 0.00365
O41 -0.00072 -0.00152 0.00501
O42 -0.00013 -0.00184 0.00075
V1 -0.00480 -0.01097 0.00253
V2 0.00639 0.00197 -0.00065
V3 0.01683 0.11098 0.11456
V4 0.00571 -0.00720 -0.00929
V5 0.00218 -0.00024 -0.01420
V6 -0.00008 0.00151 0.00176
V7 -0.00476 0.00117 -0.00900
V8 -0.00825 0.00133 -0.00853
V9 -0.00112 -0.00338 -0.00392
V10 -0.00105 -0.00280 -0.00869
V11 -0.00291 0.00395 0.00070
V12 -0.00552 -0.00115 0.00320
Nb1 -0.01282 -0.05507 0.02611
Nb2 0.00440 -0.00338 -0.00008
Nb3 -0.00197 0.00904 -0.01406
Nb4 0.00517 -0.01069 0.01065
Sn1 0.00613 -0.00029 0.00234
Sn2 0.00143 0.00236 0.00181

O3 moved by -0.00577 0.00131 -0.01378
O1 -0.00234 -0.00280 -0.00001
O2 -0.00659 -0.00180 -0.00436
O3 0.01190 0.07532 0.13753
O4 0.00757 0.00196 0.00630
O5 -0.00064 -0.00136 -0.00011
O6 0.00855 0.00424 -0.00548
O7 0.02035 0.00010 0.01231
O8 0.00200 -0.01106 -0.00162
O9 0.00239 0.01261 -0.00168
O10 0.00613 -0.00428 0.00981
O11 -0.01288 -0.00960 -0.00632
O12 -0.00241 0.00278 0.00500
O13 0.00117 -0.00034 -0.00031
O14 -0.00120 0.00409 -0.00322
O15 0.00034 0.00652 0.00225
O16 -0.00064 0.00578 -0.00725
O17 0.00031 -0.00595 -0.00597
O18 0.00542 -0.00299 0.00576
O19 0.00134 0.00293 -0.00401
O20 -0.00098 -0.00121 0.00077
O21 -0.00504 0.00244 0.00105
O22 -0.00150 -0.00014 0.00235
O23 0.00300 -0.00091 0.00251
O24 0.00346 -0.00317 0.00050
O25 -0.00540 -0.00041 -0.00426
O26 -0.00396 0.00233 -0.01058
O27 -0.01358 -0.01024 0.00979
O28 0.00292 -0.00753 0.00123
O29 -0.00040 0.00501 0.00305
O30 -0.00406 0.00297 -0.00349
O31 -0.00149 -0.00446 -0.00399
O32 0.00213 -0.00427 0.00185
O33 -0.00266 0.00149 -0.00319
O34 0.00527 -0.00092 -0.00971
O35 0.00446 -0.00294 0.00252
O36 -0.00737 0.00256 0.00525
O37 -0.00049 0.00186 -0.00725
O38 0.00178 -0.00234 -0.00725
O39 -0.00541 -0.01551 -0.01589
O40 -0.00355 0.00415 -0.00028
O41 -0.00219 -0.00016 -0.00386
O42 -0.00090 -0.00114 0.00183
V1 0.00532 0.00380 -0.00749
V2 0.00100 0.00104 0.00745
V3 -0.01922 -0.09885 -0.10755
V4 -0.00382 0.00072 0.00382
V5 0.00056 -0.01219 0.00809
V6 0.00255 0.00500 -0.00393
V7 0.00639 0.00459 0.01284
V8 0.00981 0.00080 0.00607
V9 -0.00121 -0.00157 0.00028
V10 0.00154 -0.00637 -0.00240
V11 -0.00343 0.00620 0.00687
V12 -0.00268 -0.00294 -0.00864
Nb1 0.00279 0.05583 -0.02376
Nb2 0.00294 -0.00200 -0.00075
Nb3 -0.00617 0.00970 -0.00574
Nb4 0.00335 -0.00865 0.01433
Sn1 -0.00454 0.00182 -0.00499
Sn2 0.00000 -0.00053 0.00392

O4 moved by 0.01500 0.00002 -0.00004
O1 -0.00006 0.00169 0.00385
O2 0.00295 0.00950 -0.00448
O3 0.00350 -0.00825 -0.00673
O4 -0.37654 -0.20323 -0.03349
O5 -0.00855 -0.00266 -0.00132
O6 0.00526 -0.00438 -0.00243
O7 0.03707 0.00378 0.00472
O8 -0.00034 0.00096 0.00220
O9 0.00774 0.00141 0.00170
O10 0.00362 -0.00026 0.00257
O11 0.00176 -0.00511 -0.00265
O12 0.01241 -0.00421 0.05131
O13 0.00129 0.00019 0.00029
O14 -0.00273 0.01391 -0.00158
O15 -0.00021 -0.00041 0.00305
O16 -0.00750 -0.00190 -0.00325
O17 0.00047 -0.00146 -0.00416
O18 0.00895 0.00218 0.00890
O19 0.00346 0.00125 0.00127
O20 -0.00416 0.00176 0.00564
O21 -0.00721 0.00113 0.00198
O22 -0.00804 0.00224 0.01135
O23 0.00019 0.00031 -0.00231
O24 0.00131 0.00814 -0.03270
O25 -0.00475 -0.00043 -0.00207
O26 -0.00305 0.00275 -0.00604
O27 0.00627 0.00245 -0.00289
O28 0.00447 -0.01199 0.00845
O29 0.00153 0.00604 0.00339
O30 -0.00887 -0.00055 -0.00285
O31 -0.00036 -0.00446 -0.00358
O32 0.00549 0.00050 0.00311
O33 -0.00112 0.00315 -0.00343
O34 0.01027 -0.00317 -0.01481
O35 0.00390 -0.00265 0.00269
O36 0.03412 -0.00427 -0.03897
O37 -0.00080 0.00111 -0.00717
O38 0.00277 -0.00377 -0.00109
O39 0.00702 -0.00381 0.01078
O40 -0.00111 0.01296 0.02112
O41 0.00141 0.00103 -0.00125
O42 -0.01734 0.05826 0.00792
V1 0.00051 -0.00207 -0.00105
V2 0.00261 0.01334 -0.00438
V3 -0.02837 0.01795 -0.00052
V4 -0.00446 -0.00825 -0.00424
V5 -0.00263 -0.00504 0.00064
V6 0.00151 -0.02813 -0.00442
V7 0.00266 0.00416 0.00996
V8 -0.01240 0.00867 0.01929
V9 -0.00135 -0.00425 0.00089
V10 -0.00266 -0.00983 -0.00487
V11 -0.00311 0.00548 0.00445
V12 0.32078 0.15616 0.03197
Nb1 -0.01470 0.00684 0.00297
Nb2 0.00916 -0.00409 -0.00824
Nb3 -0.00889 0.00777 -0.02531
Nb4 0.01409 -0.01202 0.02592
Sn1 0.00616 -0.01322 0.00193
Sn2 0.00659 -0.00320 -0.02201

O4 moved by -0.01500 -0.00002 0.00004
O1 -0.00063 0.00117 0.00342
O2 -0.01541 -0.01002 -0.00550
O3 -0.00159 0.00291 -0.00186
O4 0.36905 0.19120 0.04102
O5 0.00895 0.00027 0.00030
O6 -0.00164 0.00158 -0.00066
O7 -0.04163 -0.00450 -0.00224
O8 -0.00473 0.00242 0.00707
O9 -0.00217 0.00072 -0.00177
O10 0.00786 -0.00641 0.01520
O11 -0.00123 0.00304 0.00909
O12 -0.02037 0.00947 -0.04792
O13 0.00018 -0.00169 0.00043
O14 -0.00110 0.00221 -0.00354
O15 -0.00046 0.00386 0.00453
O16 0.00556 0.01168 -0.01052
O17 0.00168 0.00136 -0.00370
O18 -0.00039 -0.00885 0.00260
O19 -0.00411 0.00357 -0.00451
O20 0.00501 -0.00396 -0.00886
O21 0.00595 -0.00018 0.00162
O22 0.00143 -0.00116 -0.00163
O23 0.00220 0.00017 0.00007
O24 0.00589 -0.01586 0.02937
O25 -0.00382 -0.00114 -0.00205
O26 -0.00390 0.00226 -0.00884
O27 -0.00321 -0.00024 0.00039
O28 -0.00030 -0.00325 -0.00469
O29 -0.00072 0.00207 0.00555
O30 -0.00091 0.00601 -0.00333
O31 -0.00110 -0.00067 -0.00174
O32 -0.00223 -0.00744 0.00242
O33 -0.00138 -0.00091 -0.00169
O34 -0.00048 0.00186 0.00157
O35 0.00326 -0.00240 0.00291
O36 -0.03899 0.00693 0.04568
O37 0.00382 0.00046 0.00155
O38 0.00150 -0.00163 -0.00804
O39 -0.00923 0.00321 -0.00486
O40 -0.00646 -0.00430 -0.01756
O41 -0.00436 -0.00273 0.00226
O42 0.01570 -0.06033 -0.00527
V1 0.00035 -0.00530 -0.00402
V2 0.00457 -0.01020 0.01121
V3 0.02528 -0.00287 0.00737
V4 0.00631 0.00171 -0.00128
V5 0.00531 -0.00742 -0.00652
V6 0.00092 0.03433 0.00220
V7 -0.00109 0.00166 -0.00610
V8 0.01382 -0.00642 -0.02137
V9 -0.00097 -0.00073 -0.00451
V10 0.00312 0.00056 -0.00612
V11 -0.00322 0.00460 0.00313
V12 -0.30765 -0.14545 -0.03391
Nb1 0.00434 -0.00543 -0.00133
Nb2 -0.00177 -0.00131 0.00732
Nb3 0.00059 0.01099 0.00528
Nb4 -0.00544 -0.00738 -0.00070
Sn1 -0.00491 0.01296 -0.00430
Sn2 -0.00504 0.00496 0.02742

O4 moved by 0.00554 0.01394 0.00009
O1 0.00038 0.00889 0.00579
O2 0.00592 0.01341 -0.00445
O3 0.00292 -0.00993 -0.00727
O4 -0.32067 -0.32960 -0.00673
O5 -0.03171 0.01920 -0.00945
O6 0.00195 -0.00205 -0.00129
O7 0.03714 -0.00011 0.00490
O8 -0.00132 0.00198 0.00327
O9 0.00730 0.00210 0.00165
O10 0.00328 0.00042 0.00028
O11 -0.00212 -0.00148 0.00134
O12 0.00679 -0.01492 0.05827
O13 0.00170 0.00117 0.00028
O14 -0.00271 0.01591 -0.00154
O15 -0.00043 -0.00152 0.00253
O16 -0.00922 -0.00447 -0.00343
O17 0.00074 0.00227 -0.00305
O18 0.01037 0.00331 0.00902
O19 0.00389 0.00102 0.00137
O20 -0.00524 0.00284 0.00704
O21 -0.00752 0.00136 0.00388
O22 -0.00994 0.00300 0.01348
O23 -0.00292 0.00162 -0.00688
O24 0.00333 0.00898 -0.04372
O25 -0.00533 -0.00002 -0.00257
O26 -0.00280 0.00316 -0.00465
O27 0.00104 -0.00264 -0.00054
O28 0.00432 -0.02067 0.00367
O29 0.00177 0.00692 0.00365
O30 -0.01078 0.00124 -0.00584
O31 -0.00106 -0.00474 -0.00284
O32 0.00793 0.00323 0.00309
O33 -0.00017 0.00423 -0.00343
O34 0.01147 -0.00395 -0.01682
O35 0.00255 -0.00173 0.00259
O36 0.03112 -0.01846 -0.05035
O37 -0.00028 0.00045 -0.00712
O38 0.00236 -0.00379 -0.00258
O39 0.00716 -0.00433 0.01119
O40 0.00720 0.02022 0.04137
O41 -0.00040 -0.00077 -0.00031
O42 -0.00226 0.06640 0.00955
V1 0.01708 -0.00819 -0.00134
V2 0.00844 0.01390 0.00328
V3 -0.02470 0.02247 -0.00137
V4 -0.00543 -0.01028 -0.00546
V5 -0.00235 -0.00289 0.00057
V6 0.00159 -0.03796 -0.00507
V7 0.00468 0.00253 0.00365
V8 -0.01419 0.01123 0.02147
V9 -0.00255 -0.00750 0.00150
V10 -0.00290 -0.01186 -0.00498
V11 -0.00221 0.00415 0.00403
V12 0.24396 0.17832 0.02828
Nb1 -0.00958 0.00026 0.00128
Nb2 0.01317 -0.00762 -0.00834
Nb3 -0.01587 0.01638 -0.03422
Nb4 0.01659 -0.01250 0.03192
Sn1 0.02368 0.08391 -0.01499
Sn2 0.00488 -0.00253 -0.02358

O4 moved by -0.00554 -0.01394 -0.00009
O1 -0.00107 -0.00613 0.00151
O2 -0.01868 -0.01412 -0.00553
O3 -0.00104 0.00452 -0.00128
O4 0.32082 0.33864 0.01233
O5 0.03278 -0.02197 0.00865
O6 0.00153 -0.00073 -0.00146
O7 -0.04191 -0.00050 -0.00243
O8 -0.00405 0.00151 0.00648
O9 -0.00159 -0.00004 -0.00137
O10 0.00800 -0.00720 0.01583
O11 0.00269 -0.00065 0.00507
O12 -0.01514 0.02005 -0.05521
O13 -0.00022 -0.00268 0.00043
O14 -0.00103 -0.00039 -0.00368
O15 -0.00022 0.00510 0.00505
O16 0.00730 0.01429 -0.01042
O17 0.00139 -0.00247 -0.00490
O18 -0.00160 -0.00983 0.00243
O19 -0.00454 0.00387 -0.00465
O20 0.00639 -0.00519 -0.01079
O21 0.00628 -0.00039 -0.00033
O22 0.00355 -0.00200 -0.00415
O23 0.00536 -0.00117 0.00469
O24 0.00376 -0.01674 0.04095
O25 -0.00338 -0.00154 -0.00187
O26 -0.00395 0.00192 -0.00855
O27 0.00216 0.00497 -0.00202
O28 -0.00016 0.00557 0.00019
O29 -0.00085 0.00118 0.00519
O30 0.00060 0.00334 -0.00023
O31 -0.00051 -0.00050 -0.00239
O32 -0.00433 -0.00930 0.00228
O33 -0.00129 -0.00221 -0.00161
O34 -0.00169 0.00267 0.00363
O35 0.00389 -0.00311 0.00304
O36 -0.03663 0.02081 0.05728
O37 0.00344 0.00105 0.00168
O38 0.00188 -0.00160 -0.00690
O39 -0.00959 0.00383 -0.00546
O40 -0.01493 -0.01198 -0.03826
O41 -0.00258 -0.00092 0.00132
O42 0.00140 -0.06826 -0.00679
V1 -0.01652 0.00086 -0.00379
V2 -0.00086 -0.01049 0.00353
V3 0.02168 -0.00741 0.00837
V4 0.00694 0.00420 -0.00096
V5 0.00505 -0.00974 -0.00658
V6 0.00138 0.04388 0.00376
V7 -0.00305 0.00334 0.00035
V8 0.01571 -0.00898 -0.02380
V9 -0.00010 0.00249 -0.00521
V10 0.00294 0.00282 -0.00614
V11 -0.00384 0.00595 0.00367
V12 -0.23450 -0.17498 -0.03116
Nb1 -0.00075 0.00123 -0.00031
Nb2 -0.00592 0.00235 0.00809
Nb3 0.00743 0.00201 0.01437
Nb4 -0.00806 -0.00665 -0.00668
Sn1 -0.02629 -0.09672 0.01522
Sn2 -0.00349 0.00416 0.02947

O4 moved by 0.00577 -0.00131 0.01378
O1 -0.00044 -0.00035 0.00284
O2 -0.00371 0.00224 -0.00535
O3 0.00192 -0.00477 -0.00579
O4 -0.15522 -0.04714 -0.07899
O5 0.00429 -0.00815 -0.00069
O6 0.00577 -0.00404 -0.00470
O7 0.01277 0.00196 0.00040
O8 -0.00157 0.00112 0.00295
O9 0.00417 0.00110 -0.00013
O10 0.00473 -0.00230 0.00534
O11 -0.00093 -0.00113 0.00009
O12 0.01737 0.01095 0.01581
O13 0.00078 -0.00044 0.00047
O14 -0.00152 0.00657 -0.00243
O15 -0.00073 0.00099 0.00397
O16 -0.00016 0.00427 -0.00411
O17 0.00102 0.00115 -0.00337
O18 0.00604 -0.00115 0.00720
O19 0.00150 0.00190 -0.00004
O20 -0.00100 0.00001 0.00086
O21 -0.00471 0.00271 0.00407
O22 -0.00709 0.00215 0.01059
O23 0.00162 -0.00001 -0.00035
O24 -0.00002 -0.01050 0.00525
O25 -0.00445 -0.00083 -0.00124
O26 -0.00303 0.00230 -0.00499
O27 0.00496 0.00322 -0.00280
O28 0.00644 -0.00917 0.01010
O29 0.00087 0.00533 0.00453
O30 -0.00549 -0.00094 -0.00105
O31 -0.00108 -0.00346 -0.00279
O32 0.00512 -0.00079 0.00337
O33 -0.00147 0.00239 -0.00282
O34 0.00501 -0.00079 -0.00639
O35 0.00394 -0.00288 0.00294
O36 -0.00197 -0.01057 -0.02074
O37 0.00040 0.00059 -0.00240
O38 0.00341 -0.00357 -0.00004
O39 0.00143 -0.00102 0.00537
O40 0.00038 0.01483 0.01387
O41 -0.00186 -0.00102 0.00061
O42 -0.00763 0.02039 0.00216
V1 -0.00382 -0.00165 -0.00134
V2 -0.00281 0.01152 -0.00349
V3 -0.01228 0.01034 0.00355
V4 -0.00187 -0.00310 -0.00416
V5 0.00093 -0.00516 -0.00395
V6 0.00214 -0.00763 -0.00074
V7 0.00503 0.00051 0.00358
V8 -0.00169 0.00234 0.00254
V9 -0.00118 -0.00252 -0.00135
V10 -0.00024 -0.00712 -0.00543
V11 -0.00296 0.00559 0.00321
V12 0.14490 0.07010 0.06323
Nb1 -0.00824 0.00452 0.00605
Nb2 0.00564 -0.00428 -0.00591
Nb3 -0.00899 0.00553 -0.02277
Nb4 0.00265 -0.00724 0.00808
Sn1 -0.00786 -0.04038 0.01797
Sn2 0.00075 -0.00252 -0.01062

O4 moved by -0.00577 0.00131 -0.01378
O1 -0.00026 0.00315 0.00443
O2 -0.00893 -0.00293 -0.00462
O3 -0.00005 -0.00066 -0.00281
O4 0.16601 0.04599 0.09244
O5 -0.00352 0.00545 -0.00024
O6 -0.00222 0.00126 0.00167
O7 -0.01705 -0.00253 0.00215
O8 -0.00357 0.00227 0.00640
O9 0.00140 0.00098 0.00017
O10 0.00678 -0.00440 0.01226
O11 0.00144 -0.00098 0.00635
O12 -0.02491 -0.00509 -0.01340
O13 0.00068 -0.00109 0.00026
O14 -0.00230 0.00944 -0.00271
O15 0.00006 0.00252 0.00362
O16 -0.00172 0.00557 -0.00971
O17 0.00113 -0.00125 -0.00452
O18 0.00251 -0.00556 0.00427
O19 -0.00221 0.00293 -0.00324
O20 0.00195 -0.00225 -0.00426
O21 0.00349 -0.00175 -0.00043
O22 0.00052 -0.00109 -0.00094
O23 0.00080 0.00049 -0.00185
O24 0.00706 0.00253 -0.00829
O25 -0.00418 -0.00071 -0.00300
O26 -0.00396 0.00269 -0.00967
O27 -0.00177 -0.00086 0.00024
O28 -0.00246 -0.00604 -0.00660
O29 -0.00005 0.00267 0.00439
O30 -0.00423 0.00652 -0.00516
O31 -0.00040 -0.00159 -0.00249
O32 -0.00198 -0.00624 0.00216
O33 -0.00066 -0.00027 -0.00222
O34 0.00473 -0.00051 -0.00674
O35 0.00290 -0.00208 0.00260
O36 -0.00382 0.01326 0.02849
O37 0.00271 0.00098 -0.00312
O38 0.00086 -0.00183 -0.00918
O39 -0.00376 0.00045 0.00048
O40 -0.00814 -0.00640 -0.01046
O41 -0.00114 -0.00071 0.00041
O42 0.00654 -0.02340 0.00042
V1 0.00442 -0.00574 -0.00374
V2 0.01008 -0.00856 0.01042
V3 0.00923 0.00469 0.00341
V4 0.00369 -0.00335 -0.00146
V5 0.00179 -0.00734 -0.00198
V6 0.00041 0.01412 -0.00131
V7 -0.00339 0.00531 0.00027
V8 0.00325 -0.00022 -0.00504
V9 -0.00118 -0.00243 -0.00233
V10 0.00056 -0.00194 -0.00565
V11 -0.00321 0.00441 0.00444
V12 -0.15055 -0.07189 -0.07018
Nb1 -0.00203 -0.00299 -0.00456
Nb2 0.00171 -0.00112 0.00518
Nb3 0.00095 0.01331 0.00300
Nb4 0.00588 -0.01209 0.01697
Sn1 0.00942 0.04255 -0.02127
Sn2 0.00068 0.00433 0.01633

O5 moved by 0.01500 0.00002 -0.00004
O1 -0.01740 -0.06916 -0.02137
O2 0.03281 0.02706 -0.00193
O3 0.00045 -0.00287 -0.00291
O4 -0.00180 -0.03027 0.01052
O5 -0.55706 0.18965 -0.05435
O6 0.00785 -0.00680 -0.01093
O7 0.02133 -0.00743 0.00377
O8 -0.01109 0.00295 0.01550
O9 -0.00623 0.00134 -0.00762
O10 0.01068 -0.00639 0.01619
O11 0.00456 -0.00534 0.00931
O12 -0.00884 0.00415 -0.00503
O13 -0.00083 -0.00093 0.00016
O14 -0.00371 0.02300 -0.00534
O15 0.00413 0.00789 0.00740
O16 -0.00734 0.00020 -0.00948
O17 0.00244 -0.00593 -0.00363
O18 0.00341 -0.00357 0.00493
O19 -0.00365 0.00348 -0.00182
O20 0.01445 -0.00711 -0.01529
O21 0.00524 -0.00400 0.00160
O22 -0.00893 0.00427 0.02064
O23 0.03124 -0.01389 0.06751
O24 0.01891 -0.00996 -0.03873
O25 0.00189 -0.00200 0.00389
O26 -0.00415 0.00329 -0.00830
O27 0.05518 0.04884 -0.02548
O28 0.00384 -0.01563 0.00055
O29 -0.00025 0.00285 0.00381
O30 -0.00335 0.00287 -0.00242
O31 -0.00148 -0.00092 -0.00385
O32 0.00525 -0.00021 0.00273
O33 -0.00545 0.00384 -0.00236
O34 0.01072 -0.00256 -0.01626
O35 0.00715 -0.00315 0.00243
O36 -0.00989 0.00318 0.01103
O37 0.00230 0.00043 -0.00093
O38 0.00185 -0.00333 -0.00621
O39 -0.00446 0.00262 -0.00531
O40 0.01335 0.00067 0.03939
O41 -0.00162 -0.00261 0.00099
O42 -0.00054 -0.00380 0.00073
V1 0.39719 -0.14517 0.00681
V2 -0.00293 0.00716 0.00906
V3 -0.03493 -0.01075 0.01767
V4 0.01011 -0.01377 -0.00667
V5 0.00075 -0.00966 -0.00747
V6 -0.02590 0.00149 -0.00107
V7 -0.00442 0.01169 -0.00075
V8 0.00422 -0.00011 0.00227
V9 -0.00288 -0.00495 -0.00316
V10 0.00636 -0.00693 -0.00103
V11 -0.00416 0.00445 0.00383
V12 0.01960 0.01021 -0.00154
Nb1 0.00998 0.03493 -0.00439
Nb2 -0.03588 0.00506 -0.02350
Nb3 -0.00980 0.01374 -0.02951
Nb4 0.01161 -0.01634 0.04847
Sn1 0.05747 -0.01163 0.01059
Sn2 0.00269 0.00588 0.00690

O5 moved by -0.01500 -0.00002 0.00004
O1 0.01593 0.07077 0.02795
O2 -0.04585 -0.02833 -0.00803
O3 0.00140 -0.00245 -0.00563
O4 0.01560 0.03217 0.00069
O5 0.54209 -0.18182 0.05571
O6 -0.00442 0.00402 0.00807
O7 -0.02527 0.00683 -0.00116
O8 0.00581 0.00054 -0.00598
O9 0.01152 0.00084 0.00732
O10 0.00070 -0.00039 0.00120
O11 -0.00406 0.00324 -0.00282
O12 0.00065 0.00111 0.00726
O13 0.00231 -0.00056 0.00057
O14 -0.00009 -0.00702 0.00012
O15 -0.00476 -0.00440 0.00019
O16 0.00547 0.00964 -0.00446
O17 -0.00028 0.00576 -0.00424
O18 0.00512 -0.00315 0.00652
O19 0.00286 0.00137 -0.00151
O20 -0.01340 0.00481 0.01180
O21 -0.00638 0.00492 0.00203
O22 0.00253 -0.00325 -0.01107
O23 -0.02869 0.01424 -0.06826
O24 -0.01207 0.00235 0.03610
O25 -0.01023 0.00034 -0.00772
O26 -0.00266 0.00184 -0.00623
O27 -0.05138 -0.04594 0.02264
O28 0.00028 0.00043 0.00323
O29 0.00093 0.00521 0.00515
O30 -0.00692 0.00200 -0.00379
O31 0.00012 -0.00412 -0.00136
O32 -0.00160 -0.00601 0.00265
O33 0.00261 -0.00147 -0.00289
O34 -0.00102 0.00124 0.00313
O35 0.00048 -0.00201 0.00335
O36 0.00416 -0.00039 -0.00313
O37 0.00076 0.00125 -0.00478
O38 0.00233 -0.00198 -0.00320
O39 0.00217 -0.00324 0.01126
O40 -0.02091 0.00773 -0.03611
O41 -0.00134 0.00091 0.00003
O42 -0.00044 0.00068 0.00186
V1 -0.36713 0.12425 -0.01093
V2 0.01078 -0.00397 -0.00202
V3 0.03172 0.02556 -0.01076
V4 -0.00816 0.00730 0.00097
V5 0.00201 -0.00285 0.00167
V6 0.02838 0.00504 -0.00081
V7 0.00601 -0.00585 0.00454
V8 -0.00261 0.00220 -0.00476
V9 0.00042 -0.00020 -0.00039
V10 -0.00566 -0.00239 -0.00978
V11 -0.00242 0.00570 0.00346
V12 -0.02798 -0.01385 -0.00412
Nb1 -0.01975 -0.03330 0.00574
Nb2 0.04249 -0.01022 0.02248
Nb3 0.00110 0.00490 0.00951
Nb4 -0.00322 -0.00295 -0.02331
Sn1 -0.06874 0.01690 -0.01702
Sn2 -0.00126 -0.00397 -0.00093

O5 moved by 0.00554 0.01394 0.00009
O1 -0.01797 0.00420 0.00060
O2 0.01247 0.00876 -0.00335
O3 0.00166 -0.00011 -0.00394
O4 0.00206 0.01045 0.00314
O5 -0.02908 -0.05339 -0.00902
O6 0.00133 -0.00095 -0.00086
O7 -0.00038 -0.00080 0.00128
O8 -0.00280 0.00341 0.00450
O9 0.00290 0.00163 0.00064
O10 0.00644 -0.00386 0.01081
O11 -0.00062 -0.00015 0.00224
O12 -0.00331 0.01596 0.00422
O13 0.00019 -0.00104 0.00079
O14 -0.00078 0.00833 -0.00532
O15 -0.00038 0.00074 0.00368
O16 -0.00249 0.00407 -0.00538
O17 0.00110 0.00032 -0.00382
O18 0.00589 -0.00123 0.00619
O19 0.00060 0.00242 -0.00109
O20 0.00201 -0.00184 -0.00396
O21 -0.00210 0.00114 0.00212
O22 -0.00371 0.00051 0.00576
O23 -0.00100 -0.00182 0.00043
O24 0.00201 -0.00658 -0.00194
O25 -0.00458 -0.00082 -0.00255
O26 -0.00368 0.00280 -0.00822
O27 0.01138 -0.00638 0.00041
O28 0.00210 -0.00861 0.00154
O29 0.00067 0.00528 0.00467
O30 -0.00496 0.00330 -0.00332
O31 -0.00063 -0.00428 -0.00396
O32 0.00193 -0.00342 0.00277
O33 -0.00185 0.00160 -0.00250
O34 0.00532 -0.00096 -0.00730
O35 0.00460 -0.00281 0.00292
O36 -0.00068 0.00250 0.00053
O37 0.00145 0.00074 -0.00314
O38 0.00222 -0.00261 -0.00424
O39 -0.00083 -0.00029 0.00244
O40 -0.00156 0.00140 0.00666
O41 -0.00122 -0.00053 0.00038
O42 -0.00197 0.00895 0.00213
V1 0.01427 0.03876 -0.00269
V2 0.00406 0.00133 0.00349
V3 -0.00574 0.00406 0.00460
V4 -0.00066 -0.00656 -0.00047
V5 0.00051 -0.00602 -0.00279
V6 -0.00536 -0.00403 -0.00274
V7 0.00186 0.00188 0.00247
V8 -0.00039 0.00141 0.00167
V9 -0.00144 -0.00308 -0.00216
V10 0.00030 -0.00642 -0.00693
V11 -0.00329 0.00681 0.00441
V12 -0.00499 -0.01658 0.00106
Nb1 -0.00484 -0.00604 -0.00041
Nb2 0.00256 -0.00146 0.00015
Nb3 -0.00462 0.01074 -0.01127
Nb4 0.00575 -0.00522 0.01392
Sn1 0.01938 0.00603 0.00254
Sn2 0.00091 -0.00164 -0.00177

O5 moved by -0.00554 -0.01394 -0.00009
O1 0.01760 -0.00137 0.00668
O2 -0.02560 -0.00971 -0.00664
O3 0.00019 -0.00538 -0.00465
O4 0.01130 -0.00868 0.00810
O5 0.03207 0.04892 0.00814
O6 0.00217 -0.00182 -0.00203
O7 -0.00392 0.00025 0.00126
O8 -0.00242 0.00000 0.00501
O9 0.00275 0.00045 -0.00049
O10 0.00493 -0.00287 0.00611
O11 0.00111 -0.00193 0.00423
O12 -0.00483 -0.01003 -0.00189
O13 0.00128 -0.00048 -0.00007
O14 -0.00302 0.00747 0.00020
O15 -0.00029 0.00281 0.00391
O16 0.00061 0.00578 -0.00846
O17 0.00104 -0.00040 -0.00409
O18 0.00276 -0.00541 0.00528
O19 -0.00130 0.00245 -0.00219
O20 -0.00104 -0.00042 0.00048
O21 0.00088 -0.00018 0.00150
O22 -0.00278 0.00052 0.00371
O23 0.00334 0.00236 -0.00292
O24 0.00515 -0.00128 -0.00124
O25 -0.00411 -0.00071 -0.00179
O26 -0.00316 0.00225 -0.00579
O27 -0.00809 0.00850 -0.00292
O28 0.00201 -0.00663 0.00223
O29 0.00021 0.00277 0.00421
O30 -0.00502 0.00183 -0.00287
O31 -0.00090 -0.00088 -0.00130
O32 0.00146 -0.00314 0.00269
O33 -0.00006 0.00049 -0.00251
O34 0.00445 -0.00031 -0.00586
O35 0.00213 -0.00210 0.00262
O36 -0.00497 0.00035 0.00726
O37 0.00170 0.00075 -0.00227
O38 0.00203 -0.00279 -0.00510
O39 -0.00156 -0.00024 0.00332
O40 -0.00621 0.00719 -0.00316
O41 -0.00181 -0.00122 0.00066
O42 0.00090 -0.01165 0.00048
V1 -0.01727 -0.04452 -0.00253
V2 0.00342 0.00188 0.00344
V3 0.00279 0.01104 0.00241
V4 0.00234 0.00029 -0.00551
V5 0.00223 -0.00652 -0.00322
V6 0.00818 0.01030 0.00098
V7 -0.00018 0.00392 0.00135
V8 0.00191 0.00079 -0.00411
V9 -0.00104 -0.00194 -0.00151
V10 -0.00008 -0.00266 -0.00415
V11 -0.00286 0.00326 0.00326
V12 -0.00314 0.01225 -0.00653
Nb1 -0.00541 0.00751 0.00169
Nb2 0.00491 -0.00398 -0.00061
Nb3 -0.00362 0.00793 -0.00850
Nb4 0.00279 -0.01405 0.01119
Sn1 -0.01643 -0.00444 -0.00505
Sn2 0.00045 0.00342 0.00760

O5 moved by 0.00577 -0.00131 0.01378
O1 -0.01550 -0.02931 -0.01338
O2 0.01094 0.01223 -0.00594
O3 0.00059 -0.00337 -0.00411
O4 0.00284 -0.02174 0.00717
O5 -0.27750 0.09367 -0.07820
O6 0.00519 -0.00423 -0.00683
O7 0.00947 -0.00396 0.00212
O8 -0.00546 0.00087 0.00784
O9 -0.00194 0.00140 -0.00438
O10 0.00793 -0.00459 0.01187
O11 0.00195 -0.00264 0.00482
O12 -0.00712 0.00638 -0.00672
O13 0.00054 0.00004 0.00045
O14 -0.00419 0.00901 -0.00038
O15 0.00149 0.00444 0.00584
O16 -0.00289 0.00544 -0.00503
O17 0.00194 -0.00278 -0.00340
O18 0.00269 -0.00451 0.00520
O19 -0.00132 0.00276 -0.00159
O20 0.00799 -0.00425 -0.00848
O21 0.00159 -0.00086 0.00155
O22 -0.00821 0.00320 0.01550
O23 0.03745 -0.01416 0.02646
O24 0.00150 -0.00315 -0.01432
O25 -0.00011 -0.00204 0.00345
O26 -0.00331 0.00244 -0.00601
O27 0.02293 0.02922 -0.01633
O28 0.00352 -0.01452 0.00116
O29 0.00003 0.00408 0.00464
O30 -0.00391 0.00306 -0.00258
O31 -0.00239 -0.00034 0.00039
O32 0.00549 -0.00077 0.00356
O33 -0.00285 0.00277 -0.00219
O34 0.00525 -0.00079 -0.00725
O35 0.00388 -0.00233 0.00279
O36 -0.00652 0.00106 0.00788
O37 0.00184 0.00043 -0.00088
O38 0.00240 -0.00296 -0.00356
O39 -0.00283 0.00096 -0.00044
O40 0.01534 0.00074 0.03388
O41 -0.00164 -0.00145 0.00083
O42 -0.00044 -0.00454 0.00055
V1 0.16783 -0.06826 0.04693
V2 -0.00064 0.00580 0.00518
V3 -0.01657 0.00014 0.01023
V4 0.00494 -0.00250 -0.00518
V5 0.00127 -0.00760 -0.00606
V6 -0.01146 0.00354 0.00026
V7 -0.00133 0.00622 0.00136
V8 0.00372 0.00067 -0.00289
V9 -0.00199 -0.00457 -0.00337
V10 0.00273 -0.00737 -0.00376
V11 -0.00215 0.00211 -0.00031
V12 0.01168 0.00914 0.00268
Nb1 0.00088 0.01637 0.00210
Nb2 -0.01686 0.00142 -0.01621
Nb3 -0.01087 0.01385 -0.02648
Nb4 0.01321 -0.01383 0.01396
Sn1 0.04796 -0.01087 0.02088
Sn2 0.00100 0.00088 0.00475

O5 moved by -0.00577 0.00131 -0.01378
O1 0.01457 0.03199 0.02056
O2 -0.02361 -0.01305 -0.00397
O3 0.00128 -0.00195 -0.00445
O4 0.01075 0.02365 0.00409
O5 0.27931 -0.09578 0.07952
O6 -0.00167 0.00146 0.00388
O7 -0.01368 0.00345 0.00045
O8 0.00033 0.00254 0.00148
O9 0.00740 0.00073 0.00426
O10 0.00355 -0.00213 0.00589
O11 -0.00147 0.00057 0.00161
O12 -0.00107 -0.00089 0.00899
O13 0.00091 -0.00158 0.00028
O14 0.00034 0.00703 -0.00477
O15 -0.00216 -0.00103 0.00171
O16 0.00099 0.00442 -0.00877
O17 0.00021 0.00267 -0.00447
O18 0.00583 -0.00222 0.00625
O19 0.00055 0.00206 -0.00173
O20 -0.00706 0.00200 0.00512
O21 -0.00279 0.00182 0.00209
O22 0.00175 -0.00219 -0.00600
O23 -0.03421 0.01426 -0.02860
O24 0.00563 -0.00469 0.01117
O25 -0.00835 0.00043 -0.00747
O26 -0.00363 0.00261 -0.00885
O27 -0.01992 -0.02684 0.01383
O28 0.00058 -0.00058 0.00264
O29 0.00066 0.00388 0.00431
O30 -0.00601 0.00230 -0.00363
O31 0.00107 -0.00463 -0.00571
O32 -0.00223 -0.00608 0.00192
O33 0.00032 -0.00054 -0.00296
O34 0.00446 -0.00053 -0.00591
O35 0.00338 -0.00275 0.00287
O36 0.00082 0.00182 -0.00004
O37 0.00116 0.00128 -0.00492
O38 0.00182 -0.00240 -0.00568
O39 0.00064 -0.00163 0.00656
O40 -0.02350 0.00781 -0.03120
O41 -0.00130 -0.00024 0.00018
O42 -0.00058 0.00156 0.00204
V1 -0.16394 0.05959 -0.05369
V2 0.00813 -0.00276 0.00173
V3 0.01361 0.01488 -0.00351
V4 -0.00303 -0.00400 -0.00033
V5 0.00147 -0.00486 0.00035
V6 0.01395 0.00296 -0.00239
V7 0.00296 -0.00044 0.00246
V8 -0.00221 0.00140 0.00045
V9 -0.00036 -0.00042 -0.00025
V10 -0.00222 -0.00173 -0.00718
V11 -0.00423 0.00795 0.00779
V12 -0.02000 -0.01324 -0.00825
Nb1 -0.01103 -0.01499 -0.00052
Nb2 0.02407 -0.00672 0.01540
Nb3 0.00265 0.00483 0.00682
Nb4 -0.00461 -0.00553 0.01115
Sn1 -0.05075 0.01351 -0.02360
Sn2 0.00044 0.00096 0.00103

O6 moved by 0.01500 0.00002 -0.00004
O1 -0.00679 -0.02098 -0.00245
O2 -0.00324 0.00078 -0.00466
O3 0.01026 0.02768 -0.01270
O4 0.01015 -0.00036 0.00840
O5 0.00662 -0.00428 0.00032
O6 -0.21637 0.05124 0.20622
O7 -0.01186 0.00327 0.00196
O8 0.02438 -0.01256 -0.04592
O9 0.04418 -0.01621 0.00955
O10 0.00783 -0.00197 0.01502
O11 -0.01096 0.00181 -0.00291
O12 -0.00278 0.00264 0.00125
O13 -0.00632 -0.00961 0.00642
O14 -0.00065 0.00211 -0.00408
O15 -0.00040 0.00039 0.00182
O16 -0.00598 -0.00052 -0.01049
O17 -0.00001 -0.00138 -0.00474
O18 0.01189 0.00321 0.00314
O19 0.00536 0.00098 -0.00438
O20 -0.00064 -0.00090 -0.00152
O21 -0.00745 0.00266 -0.00149
O22 0.00236 -0.00247 -0.00359
O23 -0.00318 0.00086 -0.00771
O24 0.00304 -0.00398 -0.00337
O25 -0.00485 -0.00054 -0.00306
O26 -0.00562 0.00479 -0.01914
O27 0.00317 0.00302 -0.00183
O28 0.00735 -0.06213 -0.00478
O29 0.00292 0.00718 0.00791
O30 0.03629 0.02608 -0.01487
O31 -0.00035 -0.00070 -0.00139
O32 -0.00393 -0.00789 0.00231
O33 0.01246 -0.00330 -0.00003
O34 0.00415 -0.00018 -0.00499
O35 -0.00444 0.00392 0.00128
O36 0.00099 0.00106 0.00268
O37 0.00417 0.00054 -0.00373
O38 -0.02489 0.00888 -0.04382
O39 0.00200 0.00150 0.00775
O40 -0.00158 0.00148 0.00931
O41 0.00067 0.00183 -0.00126
O42 0.00142 -0.00129 0.00254
V1 -0.00183 0.00590 0.00551
V2 0.13921 -0.02512 -0.10538
V3 0.00283 -0.01021 -0.00698
V4 -0.01324 -0.00220 0.01731
V5 -0.00382 -0.00633 0.00194
V6 -0.00371 0.00164 -0.00596
V7 0.00691 -0.00082 0.00979
V8 -0.00537 -0.00107 -0.00450
V9 -0.00987 -0.01776 0.00281
V10 -0.01487 0.00729 -0.03220
V11 0.00810 0.00325 0.00068
V12 -0.01258 -0.00131 -0.00516
Nb1 0.02065 0.00204 0.00356
Nb2 0.00675 -0.00034 0.00759
Nb3 -0.00794 0.03772 -0.00510
Nb4 0.00900 -0.00516 0.01557
Sn1 0.00185 0.00223 -0.00548
Sn2 -0.00144 0.00359 0.02708

O6 moved by -0.01500 -0.00002 0.00004
O1 0.00621 0.02355 0.00955
O2 -0.00948 -0.00153 -0.00531
O3 -0.00836 -0.03344 0.00420
O4 0.00336 0.00194 0.00290
O5 -0.00575 0.00156 -0.00122
O6 0.21761 -0.05310 -0.20448
O7 0.00756 -0.00380 0.00056
O8 -0.02975 0.01599 0.05545
O9 -0.03943 0.01868 -0.00926
O10 0.00363 -0.00472 0.00222
O11 0.01136 -0.00388 0.00901
O12 -0.00546 0.00292 0.00092
O13 0.00786 0.00813 -0.00570
O14 -0.00315 0.01380 -0.00108
O15 -0.00027 0.00316 0.00577
O16 0.00411 0.01036 -0.00337
O17 0.00214 0.00121 -0.00320
O18 -0.00328 -0.00988 0.00830
O19 -0.00601 0.00387 0.00109
O20 0.00161 -0.00137 -0.00196
O21 0.00611 -0.00166 0.00507
O22 -0.00886 0.00351 0.01312
O23 0.00559 -0.00038 0.00548
O24 0.00411 -0.00387 0.00020
O25 -0.00383 -0.00099 -0.00128
O26 -0.00132 0.00022 0.00484
O27 0.00003 -0.00067 -0.00073
O28 -0.00325 0.04651 0.00858
O29 -0.00203 0.00079 0.00095
O30 -0.04521 -0.02042 0.00815
O31 -0.00122 -0.00443 -0.00386
O32 0.00712 0.00106 0.00317
O33 -0.01436 0.00539 -0.00502
O34 0.00561 -0.00111 -0.00814
O35 0.01105 -0.00885 0.00430
O36 -0.00669 0.00178 0.00519
O37 -0.00102 0.00095 -0.00168
O38 0.02864 -0.01400 0.03416
O39 -0.00435 -0.00199 -0.00204
O40 -0.00619 0.00710 -0.00580
O41 -0.00364 -0.00351 0.00226
O42 -0.00251 -0.00151 0.00008
V1 0.00232 -0.01315 -0.01055
V2 -0.12804 0.02632 0.10508
V3 -0.00592 0.02519 0.01417
V4 0.01492 -0.00415 -0.02308
V5 0.00650 -0.00622 -0.00793
V6 0.00643 0.00470 0.00408
V7 -0.00516 0.00658 -0.00575
V8 0.00688 0.00328 0.00200
V9 0.00745 0.01255 -0.00649
V10 0.01501 -0.01636 0.02132
V11 -0.01421 0.00679 0.00698
V12 0.00449 -0.00283 -0.00036
Nb1 -0.03163 0.00045 0.00080
Nb2 0.00065 -0.00503 -0.00813
Nb3 -0.00017 -0.01892 -0.01466
Nb4 -0.00049 -0.01414 0.00951
Sn1 -0.00013 -0.00071 0.00272
Sn2 0.00283 -0.00175 -0.02108

O6 moved by 0.00554 0.01394 0.00009
O1 -0.00432 0.02410 0.01908
O2 -0.00620 0.00022 -0.00509
O3 0.01004 0.00339 -0.01579
O4 0.00527 0.00083 0.00519
O5 -0.00244 0.00005 -0.00067
O6 -0.02805 -0.05627 0.00199
O7 -0.00442 0.00212 0.00050
O8 -0.00161 0.00463 0.00482
O9 0.00282 -0.00374 -0.00055
O10 0.00650 -0.00320 0.00881
O11 0.00018 -0.00412 0.00673
O12 -0.00404 0.00292 0.00050
O13 -0.00251 -0.00089 -0.00030
O14 -0.00210 0.00831 -0.00237
O15 -0.00007 0.00286 0.00380
O16 -0.00114 0.00467 -0.00670
O17 0.00109 -0.00034 -0.00401
O18 0.00410 -0.00358 0.00568
O19 -0.00030 0.00242 -0.00189
O20 0.00095 -0.00105 -0.00196
O21 0.00012 -0.00004 0.00186
O22 -0.00411 0.00115 0.00612
O23 0.00266 0.00013 0.00115
O24 0.00317 -0.00372 -0.00191
O25 -0.00482 -0.00045 -0.00307
O26 -0.00338 0.00250 -0.00715
O27 0.00963 0.00864 -0.00495
O28 -0.00579 -0.01053 0.01184
O29 0.00163 0.00194 0.00421
O30 -0.00038 -0.00519 -0.01709
O31 -0.00054 -0.00048 -0.00202
O32 0.00214 -0.00264 0.00306
O33 -0.00032 0.00082 -0.00232
O34 0.00489 -0.00027 -0.00578
O35 0.00296 0.00014 0.00103
O36 -0.00225 0.00134 0.00368
O37 0.00182 0.00061 -0.00217
O38 0.00250 -0.00403 -0.00587
O39 0.00355 0.00474 0.00203
O40 -0.00451 0.00468 0.00167
O41 -0.00214 -0.00150 0.00064
O42 -0.00015 -0.00280 0.00108
V1 -0.00292 -0.01509 -0.00554
V2 0.02866 0.03771 -0.00130
V3 -0.00712 -0.00542 0.00701
V4 0.00164 -0.00247 -0.00352
V5 0.00171 -0.00651 -0.00304
V6 -0.00043 0.00307 -0.00132
V7 0.00056 0.00412 0.00150
V8 -0.00237 0.00038 -0.00309
V9 -0.00396 -0.00359 -0.00134
V10 0.00145 0.00008 -0.00614
V11 -0.00036 0.00144 0.00547
V12 -0.00378 -0.00092 -0.00193
Nb1 -0.00323 0.01660 0.00739
Nb2 0.00286 -0.00355 -0.00127
Nb3 -0.00286 0.00606 -0.01158
Nb4 0.00469 -0.01032 0.01176
Sn1 0.00456 -0.00139 -0.00008
Sn2 0.00047 0.00141 0.00323

O6 moved by -0.00554 -0.01394 -0.00009
O1 0.00349 -0.02095 -0.01144
O2 -0.00660 -0.00108 -0.00487
O3 -0.00837 -0.00886 0.00754
O4 0.00831 0.00080 0.00612
O5 0.00320 -0.00274 -0.00022
O6 0.03260 0.05366 -0.00589
O7 0.00016 -0.00274 0.00206
O8 -0.00353 -0.00130 0.00444
O9 0.00297 0.00578 0.00081
O10 0.00485 -0.00358 0.00771
O11 0.00027 0.00203 -0.00031
O12 -0.00419 0.00266 0.00170
O13 0.00393 -0.00064 0.00101
O14 -0.00165 0.00728 -0.00284
O15 -0.00058 0.00074 0.00380
O16 -0.00075 0.00520 -0.00717
O17 0.00104 0.00018 -0.00392
O18 0.00463 -0.00299 0.00578
O19 -0.00043 0.00249 -0.00140
O20 0.00017 -0.00128 -0.00173
O21 -0.00131 0.00101 0.00176
O22 -0.00233 -0.00013 0.00330
O23 -0.00021 0.00031 -0.00330
O24 0.00400 -0.00415 -0.00121
O25 -0.00388 -0.00110 -0.00135
O26 -0.00344 0.00255 -0.00646
O27 -0.00639 -0.00627 0.00238
O28 0.01010 -0.00482 -0.00826
O29 -0.00074 0.00613 0.00465
O30 -0.00955 0.00988 0.01072
O31 -0.00102 -0.00469 -0.00322
O32 0.00131 -0.00373 0.00236
O33 -0.00128 0.00120 -0.00269
O34 0.00490 -0.00101 -0.00741
O35 0.00355 -0.00495 0.00450
O36 -0.00347 0.00152 0.00420
O37 0.00135 0.00089 -0.00326
O38 0.00189 -0.00144 -0.00342
O39 -0.00611 -0.00541 0.00371
O40 -0.00325 0.00389 0.00193
O41 -0.00089 -0.00022 0.00040
O42 -0.00094 0.00021 0.00156
V1 0.00341 0.00774 0.00040
V2 -0.02337 -0.03378 0.01103
V3 0.00414 0.02056 -0.00006
V4 -0.00013 -0.00367 -0.00258
V5 0.00104 -0.00611 -0.00297
V6 0.00326 0.00311 -0.00020
V7 0.00113 0.00170 0.00237
V8 0.00395 0.00179 0.00065
V9 0.00137 -0.00138 -0.00236
V10 -0.00134 -0.00911 -0.00503
V11 -0.00566 0.00862 0.00225
V12 -0.00436 -0.00338 -0.00363
Nb1 -0.00604 -0.01568 -0.00786
Nb2 0.00441 -0.00177 0.00092
Nb3 -0.00545 0.01260 -0.00819
Nb4 0.00378 -0.00883 0.01340
Sn1 -0.00283 0.00300 -0.00278
Sn2 0.00087 0.00027 0.00264

O6 moved by 0.00577 -0.00131 0.01378
O1 0.00048 0.02994 0.01030
O2 -0.00847 -0.00157 -0.00561
O3 -0.01279 -0.03339 0.00028
O4 0.00765 0.00072 0.00410
O5 -0.00550 0.00139 -0.00125
O6 0.10138 -0.04323 -0.23006
O7 0.00429 -0.00332 0.00043
O8 -0.02576 0.01546 0.05609
O9 -0.01449 0.00699 -0.02522
O10 0.00390 -0.00449 -0.00049
O11 0.01738 -0.00456 0.04702
O12 -0.00481 0.00293 0.00074
O13 0.00596 -0.00190 -0.00026
O14 -0.00315 0.01325 -0.00102
O15 -0.00015 0.00302 0.00562
O16 0.00362 0.00954 -0.00316
O17 0.00314 0.00749 -0.00053
O18 -0.00236 -0.00924 0.00872
O19 -0.00696 0.00430 0.00118
O20 0.00248 -0.00085 -0.00235
O21 0.01198 -0.00408 0.00568
O22 -0.00865 0.00351 0.01377
O23 0.00546 -0.00009 0.00499
O24 0.00426 -0.00466 0.00091
O25 -0.00188 -0.00168 0.00224
O26 -0.00146 0.00066 0.00701
O27 0.00271 0.00172 -0.00235
O28 -0.00349 0.04116 0.00456
O29 0.00388 0.00180 0.00318
O30 -0.03705 -0.02795 -0.01577
O31 -0.00109 -0.00579 -0.00437
O32 0.00636 0.00045 0.00337
O33 -0.00648 0.00232 -0.00364
O34 0.00503 -0.00071 -0.00629
O35 0.00796 -0.00819 0.00445
O36 -0.00385 0.00150 0.00227
O37 0.00030 0.00052 0.00022
O38 0.00443 -0.00475 0.04031
O39 -0.00254 0.00382 -0.00673
O40 -0.00589 0.00604 -0.00552
O41 -0.00835 -0.00779 0.00474
O42 -0.00113 0.00055 0.00003
V1 0.00073 -0.01554 -0.00973
V2 -0.02951 0.01765 0.10938
V3 -0.00311 0.02267 0.02079
V4 0.01609 -0.00470 -0.02465
V5 0.00829 -0.00399 -0.00981
V6 0.00345 0.00165 0.00551
V7 -0.00898 0.00926 -0.01959
V8 0.00277 0.00086 0.00112
V9 0.00449 0.01084 -0.00695
V10 -0.00229 -0.00556 0.01111
V11 -0.00848 0.01256 0.00301
V12 -0.00259 -0.00439 0.00114
Nb1 -0.01563 0.00322 0.03687
Nb2 -0.00243 -0.00832 -0.00975
Nb3 0.00027 -0.01489 -0.01483
Nb4 0.00030 -0.01300 0.00756
Sn1 0.00097 0.00188 0.00294
Sn2 -0.00069 -0.00103 -0.02168

O6 moved by -0.00577 0.00131 -0.01378
O1 -0.00116 -0.02704 -0.00312
O2 -0.00432 0.00072 -0.00437
O3 0.01446 0.02756 -0.00892
O4 0.00589 0.00090 0.00719
O5 0.00631 -0.00409 0.00035
O6 -0.09866 0.04028 0.22597
O7 -0.00856 0.00276 0.00210
O8 0.02040 -0.01194 -0.04604
O9 0.02026 -0.00500 0.02519
O10 0.00746 -0.00227 0.01709
O11 -0.01660 0.00248 -0.03972
O12 -0.00344 0.00265 0.00138
O13 -0.00449 0.00040 0.00097
O14 -0.00062 0.00249 -0.00416
O15 -0.00050 0.00054 0.00196
O16 -0.00551 0.00027 -0.01070
O17 -0.00098 -0.00751 -0.00736
O18 0.01104 0.00267 0.00271
O19 0.00632 0.00056 -0.00448
O20 -0.00136 -0.00148 -0.00135
O21 -0.01310 0.00502 -0.00208
O22 0.00220 -0.00248 -0.00432
O23 -0.00303 0.00056 -0.00721
O24 0.00289 -0.00320 -0.00408
O25 -0.00678 0.00012 -0.00658
O26 -0.00535 0.00439 -0.02057
O27 0.00052 0.00065 -0.00023
O28 0.00753 -0.05642 -0.00066
O29 -0.00301 0.00633 0.00569
O30 0.02713 0.03316 0.00990
O31 -0.00045 0.00053 -0.00088
O32 -0.00285 -0.00674 0.00207
O33 0.00475 -0.00025 -0.00143
O34 0.00473 -0.00054 -0.00684
O35 -0.00131 0.00327 0.00122
O36 -0.00186 0.00133 0.00560
O37 0.00288 0.00092 -0.00555
O38 0.00012 -0.00071 -0.05031
O39 0.00016 -0.00423 0.01240
O40 -0.00187 0.00253 0.00912
O41 0.00524 0.00600 -0.00368
O42 0.00004 -0.00316 0.00259
V1 -0.00026 0.00818 0.00464
V2 0.04005 -0.01556 -0.10487
V3 0.00003 -0.00758 -0.01357
V4 -0.01442 -0.00153 0.01837
V5 -0.00555 -0.00853 0.00373
V6 -0.00063 0.00454 -0.00700
V7 0.01062 -0.00341 0.02332
V8 -0.00125 0.00132 -0.00364
V9 -0.00705 -0.01593 0.00323
V10 0.00240 -0.00354 -0.02232
V11 0.00234 -0.00240 0.00461
V12 -0.00549 0.00012 -0.00662
Nb1 0.00264 -0.00034 -0.03263
Nb2 0.00967 0.00292 0.00938
Nb3 -0.00862 0.03341 -0.00504
Nb4 0.00822 -0.00619 0.01757
Sn1 0.00078 -0.00030 -0.00574
Sn2 0.00202 0.00282 0.02770

O7 moved by 0.01500 0.00002 -0.00004
O1 -0.00127 0.00178 0.00476
O2 -0.01447 -0.03076 -0.00071
O3 -0.01347 -0.07098 -0.02866
O4 0.04630 0.02795 0.00795
O5 0.02354 -0.00867 0.00164
O6 -0.00793 -0.00009 0.00972
O7 -0.53874 0.17931 -0.05847
O8 0.00287 -0.00333 -0.00495
O9 0.00887 -0.00405 0.00764
O10 0.00094 -0.00142 0.00157
O11 -0.00703 -0.00062 -0.00352
O12 0.00034 0.00058 0.00775
O13 0.00063 -0.00247 0.00107
O14 0.00011 -0.00043 -0.00400
O15 -0.00125 0.00335 0.00242
O16 0.00192 0.00738 -0.00663
O17 0.00022 -0.00165 -0.00450
O18 0.00604 -0.00288 0.00642
O19 0.00145 0.00237 -0.00222
O20 -0.00589 0.00119 0.00534
O21 -0.00395 0.00307 0.00212
O22 0.00321 -0.00231 -0.00635
O23 -0.00402 0.00320 -0.01141
O24 0.01958 -0.00719 0.03612
O25 -0.00305 -0.00147 -0.00013
O26 -0.00358 0.00203 -0.00754
O27 0.05591 0.04848 -0.02585
O28 0.00031 0.00791 -0.00091
O29 0.00093 -0.00219 0.00427
O30 -0.00620 0.00221 -0.00362
O31 0.00276 0.00358 0.00079
O32 -0.00552 -0.00863 0.00033
O33 0.00591 -0.00351 -0.00241
O34 -0.00040 0.00271 0.00643
O35 -0.00089 -0.00121 0.00266
O36 0.01050 -0.00344 -0.00844
O37 0.00369 0.00115 -0.00131
O38 0.00140 -0.00196 -0.00494
O39 0.02100 -0.01451 0.06754
O40 0.01269 -0.00267 -0.03822
O41 -0.00206 -0.00014 0.00006
O42 -0.00047 -0.00382 0.00120
V1 -0.03361 -0.02161 0.01309
V2 0.01351 -0.00853 -0.00157
V3 0.35763 -0.12083 0.01406
V4 -0.00607 0.00269 0.00195
V5 0.00184 -0.00741 -0.00116
V6 0.02406 0.01424 0.00151
V7 0.00542 0.00028 0.00606
V8 -0.02539 0.00497 -0.01692
V9 0.00057 0.00159 0.00078
V10 -0.00672 0.00490 -0.00922
V11 -0.00259 0.00139 -0.00114
V12 -0.03156 -0.00445 -0.00157
Nb1 0.00741 0.03655 -0.00543
Nb2 0.00825 -0.00356 0.00558
Nb3 0.00450 0.00300 0.02852
Nb4 -0.00026 -0.00472 -0.00611
Sn1 0.07289 -0.01437 0.01761
Sn2 -0.00074 -0.00197 0.00102

O7 moved by -0.01500 -0.00002 0.00004
O1 0.00058 0.00095 0.00245
O2 0.00171 0.02981 -0.00920
O3 0.01602 0.06665 0.02070
O4 -0.03231 -0.02584 0.00329
O5 -0.02303 0.00605 -0.00262
O6 0.01159 -0.00277 -0.01287
O7 0.54961 -0.19035 0.05873
O8 -0.00800 0.00674 0.01427
O9 -0.00347 0.00620 -0.00785
O10 0.01055 -0.00498 0.01628
O11 0.00757 -0.00147 0.00999
O12 -0.00852 0.00497 -0.00541
O13 0.00084 0.00095 -0.00035
O14 -0.00396 0.01653 -0.00114
O15 0.00060 -0.00001 0.00507
O16 -0.00381 0.00248 -0.00716
O17 0.00195 0.00159 -0.00335
O18 0.00245 -0.00386 0.00505
O19 -0.00223 0.00245 -0.00107
O20 0.00687 -0.00339 -0.00874
O21 0.00273 -0.00211 0.00152
O22 -0.00976 0.00337 0.01602
O23 0.00655 -0.00276 0.00938
O24 -0.01262 -0.00058 -0.03906
O25 -0.00546 -0.00011 -0.00391
O26 -0.00338 0.00298 -0.00740
O27 -0.05343 -0.04675 0.02363
O28 0.00379 -0.02313 0.00474
O29 -0.00023 0.01004 0.00468
O30 -0.00357 0.00339 -0.00261
O31 -0.00413 -0.00842 -0.00611
O32 0.00864 0.00157 0.00533
O33 -0.00841 0.00573 -0.00270
O34 0.01017 -0.00407 -0.01974
O35 0.00803 -0.00383 0.00294
O36 -0.01627 0.00634 0.01634
O37 -0.00082 0.00063 -0.00463
O38 0.00286 -0.00342 -0.00420
O39 -0.02314 0.01390 -0.06295
O40 -0.02013 0.01096 0.04098
O41 -0.00087 -0.00155 0.00093
O42 -0.00059 0.00107 0.00140
V1 0.03435 0.01449 -0.01830
V2 -0.00625 0.01164 0.00844
V3 -0.38957 0.14945 -0.00824
V4 0.00804 -0.00920 -0.00746
V5 0.00093 -0.00498 -0.00443
V6 -0.02147 -0.00819 -0.00352
V7 -0.00381 0.00549 -0.00227
V8 0.02731 -0.00295 0.01472
V9 -0.00288 -0.00663 -0.00450
V10 0.00723 -0.01399 -0.00167
V11 -0.00371 0.00857 0.00864
V12 0.02334 0.00027 -0.00398
Nb1 -0.01771 -0.03530 0.00722
Nb2 -0.00113 -0.00178 -0.00644
Nb3 -0.01237 0.01578 -0.04842
Nb4 0.00885 -0.01465 0.03124
Sn1 -0.05828 0.01223 -0.01629
Sn2 0.00222 0.00379 0.00463

O7 moved by 0.00554 0.01394 0.00009
O1 0.00032 0.00424 0.00410
O2 -0.01047 0.00860 -0.00706
O3 -0.01532 0.00258 -0.00643
O4 0.02534 0.00950 0.00702
O5 0.00240 -0.00198 -0.00047
O6 0.00139 0.00027 -0.00163
O7 -0.03263 -0.05063 -0.00786
O8 -0.00281 0.00222 0.00528
O9 0.00129 0.00233 -0.00189
O10 0.00574 0.00976 0.01118
O11 0.00054 -0.00050 0.00422
O12 -0.00344 0.00244 0.00302
O13 0.00122 -0.00020 0.00010
O14 -0.00191 0.00735 -0.00286
O15 -0.00033 -0.00023 0.00255
O16 -0.00072 0.00487 -0.00683
O17 0.00159 0.00179 -0.00377
O18 0.00412 -0.00293 0.00558
O19 0.00028 0.00209 -0.00157
O20 0.00319 -0.00095 -0.00650
O21 -0.00089 0.00089 0.00192
O22 -0.00240 0.00007 0.00356
O23 0.00160 0.00019 -0.00158
O24 0.00571 -0.00693 0.00365
O25 -0.00452 -0.00070 -0.00252
O26 -0.00347 0.00262 -0.00782
O27 0.01222 -0.00542 0.00001
O28 0.00335 -0.00736 -0.00132
O29 0.00023 0.00444 0.00468
O30 -0.00358 0.00460 -0.00297
O31 -0.00053 -0.00302 -0.00278
O32 0.00000 -0.00425 0.00433
O33 -0.00341 0.00196 -0.00256
O34 0.00422 -0.00070 -0.00557
O35 0.00502 -0.00263 0.00332
O36 -0.00121 0.00086 0.00172
O37 0.00141 0.00107 -0.00366
O38 0.00186 -0.00232 -0.00526
O39 -0.00382 -0.00203 0.00509
O40 -0.00565 0.00133 0.00134
O41 -0.00191 -0.00112 0.00092
O42 -0.00187 0.00872 0.00214
V1 -0.00433 -0.00755 -0.00129
V2 0.00235 -0.00198 0.00568
V3 0.01201 0.04643 0.00107
V4 0.00157 -0.00365 -0.00238
V5 0.00141 -0.00433 -0.00207
V6 0.00042 -0.01076 0.00331
V7 0.00062 0.00101 -0.00006
V8 -0.00049 0.00120 -0.00055
V9 -0.00093 -0.00485 -0.00506
V10 0.00164 -0.00600 -0.00443
V11 -0.00427 0.00492 0.00385
V12 -0.01075 -0.00900 -0.00405
Nb1 -0.00438 -0.00715 0.00036
Nb2 0.00155 -0.00214 0.00446
Nb3 -0.00281 0.01475 -0.00801
Nb4 0.00406 -0.00845 0.01090
Sn1 0.01967 0.00630 0.00315
Sn2 0.00049 0.00032 0.00232

O7 moved by -0.00554 -0.01394 -0.00009
O1 -0.00104 -0.00148 0.00310
O2 -0.00185 -0.00936 -0.00288
O3 0.01690 -0.00788 -0.00213
O4 -0.01138 -0.00775 0.00425
O5 -0.00156 -0.00073 -0.00047
O6 0.00214 -0.00305 -0.00143
O7 0.02626 0.05200 0.01036
O8 -0.00218 0.00112 0.00382
O9 0.00406 -0.00017 0.00153
O10 0.00577 -0.01682 0.00718
O11 -0.00008 -0.00159 0.00220
O12 -0.00474 0.00309 -0.00071
O13 0.00023 -0.00133 0.00064
O14 -0.00198 0.00893 -0.00224
O15 -0.00035 0.00359 0.00503
O16 -0.00118 0.00499 -0.00695
O17 0.00057 -0.00187 -0.00405
O18 0.00428 -0.00389 0.00589
O19 -0.00104 0.00269 -0.00173
O20 -0.00244 -0.00125 0.00346
O21 -0.00034 0.00007 0.00174
O22 -0.00414 0.00097 0.00614
O23 0.00084 0.00029 -0.00060
O24 0.00141 -0.00094 -0.00682
O25 -0.00387 -0.00092 -0.00130
O26 -0.00354 0.00240 -0.00776
O27 -0.00916 0.00800 -0.00261
O28 0.00078 -0.00780 0.00505
O29 0.00043 0.00352 0.00433
O30 -0.00627 0.00102 -0.00327
O31 -0.00076 -0.00191 -0.00257
O32 0.00323 -0.00282 0.00116
O33 0.00028 0.00043 -0.00268
O34 0.00545 -0.00063 -0.00751
O35 0.00270 -0.00259 0.00238
O36 -0.00442 0.00200 0.00602
O37 0.00156 0.00068 -0.00217
O38 0.00236 -0.00303 -0.00387
O39 0.00175 0.00124 0.00137
O40 -0.00210 0.00719 0.00204
O41 -0.00102 -0.00058 0.00009
O42 0.00088 -0.01191 0.00043
V1 0.00481 0.00022 -0.00371
V2 0.00509 0.00494 0.00125
V3 -0.01163 -0.03318 0.00577
V4 0.00053 -0.00298 -0.00276
V5 0.00132 -0.00806 -0.00363
V6 0.00181 0.01755 -0.00586
V7 0.00099 0.00475 0.00382
V8 0.00190 0.00087 -0.00195
V9 -0.00129 -0.00016 0.00153
V10 -0.00085 -0.00324 -0.00641
V11 -0.00230 0.00518 0.00352
V12 0.00240 0.00503 -0.00136
Nb1 -0.00568 0.00865 0.00152
Nb2 0.00567 -0.00322 -0.00566
Nb3 -0.00551 0.00411 -0.01184
Nb4 0.00459 -0.01102 0.01401
Sn1 -0.01929 -0.00491 -0.00598
Sn2 0.00101 0.00157 0.00330

O7 moved by 0.00577 -0.00131 0.01378
O1 -0.00098 0.00116 0.00369
O2 -0.01023 -0.02283 -0.00384
O3 -0.01340 -0.03243 -0.02140
O4 0.02478 0.01371 0.00446
O5 0.01225 -0.00526 0.00024
O6 -0.00159 -0.00203 0.00196
O7 -0.28220 0.09450 -0.08149
O8 0.00038 -0.00099 -0.00067
O9 0.00525 -0.00091 0.00232
O10 0.00260 -0.00028 0.00083
O11 -0.00369 -0.00056 -0.00071
O12 -0.00217 0.00191 0.00347
O13 0.00061 -0.00135 0.00080
O14 -0.00014 0.00058 -0.00340
O15 -0.00218 0.00205 0.00601
O16 0.00289 0.00766 -0.00593
O17 0.00048 -0.00041 -0.00367
O18 0.00505 -0.00334 0.00630
O19 -0.00016 0.00271 -0.00168
O20 -0.00354 -0.00078 0.00354
O21 -0.00201 0.00221 0.00219
O22 -0.00361 0.00035 0.00487
O23 -0.00149 0.00158 -0.00562
O24 0.02279 -0.00720 0.03208
O25 -0.00351 -0.00147 0.00024
O26 -0.00319 0.00224 -0.00583
O27 0.02429 0.02963 -0.01700
O28 -0.00042 -0.00711 0.00441
O29 0.00076 0.00108 0.00464
O30 -0.00662 0.00161 -0.00350
O31 0.00074 0.00060 -0.00065
O32 -0.00108 -0.00285 0.00540
O33 0.00194 -0.00044 -0.00261
O34 0.00034 0.00175 0.00257
O35 0.00175 -0.00192 0.00291
O36 0.00465 -0.00129 -0.00278
O37 0.00293 0.00072 -0.00033
O38 0.00240 -0.00273 -0.00258
O39 0.03185 -0.01446 0.02838
O40 -0.00646 0.00526 -0.01200
O41 -0.00172 0.00005 0.00060
O42 -0.00041 -0.00446 0.00087
V1 -0.01562 -0.01124 0.00517
V2 0.00793 0.00281 0.00067
V3 0.15932 -0.05774 0.05802
V4 -0.00333 0.00145 -0.00144
V5 0.00293 -0.00826 -0.00519
V6 0.01702 0.01409 0.00429
V7 0.00292 0.00009 0.00360
V8 -0.01324 0.00278 -0.01225
V9 -0.00096 -0.00279 -0.00053
V10 -0.00282 -0.00081 -0.00654
V11 -0.00282 0.00340 0.00013
V12 -0.01736 -0.00231 -0.00069
Nb1 0.00020 0.01712 0.00145
Nb2 0.00881 -0.00219 -0.00370
Nb3 0.00720 0.00515 -0.00965
Nb4 -0.00215 -0.00483 -0.00408
Sn1 0.05438 -0.01140 0.02290
Sn2 -0.00032 -0.00158 0.00079

O7 moved by -0.00577 0.00131 -0.01378
O1 0.00027 0.00158 0.00353
O2 -0.00229 0.02193 -0.00615
O3 0.01549 0.02715 0.01286
O4 -0.01116 -0.01199 0.00672
O5 -0.01145 0.00257 -0.00120
O6 0.00528 -0.00082 -0.00520
O7 0.27691 -0.09575 0.08177
O8 -0.00534 0.00430 0.00972
O9 0.00022 0.00301 -0.00249
O10 0.00901 -0.00628 0.01758
O11 0.00416 -0.00153 0.00711
O12 -0.00602 0.00364 -0.00122
O13 0.00083 -0.00018 -0.00006
O14 -0.00370 0.01558 -0.00171
O15 0.00148 0.00134 0.00160
O16 -0.00469 0.00226 -0.00783
O17 0.00167 0.00034 -0.00417
O18 0.00336 -0.00350 0.00517
O19 -0.00061 0.00211 -0.00160
O20 0.00432 -0.00140 -0.00664
O21 0.00079 -0.00124 0.00147
O22 -0.00307 0.00075 0.00498
O23 0.00393 -0.00110 0.00344
O24 -0.01524 -0.00063 -0.03450
O25 -0.00501 -0.00010 -0.00424
O26 -0.00390 0.00272 -0.00971
O27 -0.02098 -0.02732 0.01442
O28 0.00454 -0.00804 -0.00063
O29 -0.00004 0.00683 0.00434
O30 -0.00293 0.00438 -0.00277
O31 -0.00211 -0.00547 -0.00466
O32 0.00401 -0.00470 0.00021
O33 -0.00455 0.00265 -0.00250
O34 0.00933 -0.00305 -0.01562
O35 0.00542 -0.00315 0.00265
O36 -0.01036 0.00416 0.01062
O37 0.00002 0.00098 -0.00543
O38 0.00189 -0.00268 -0.00640
O39 -0.03490 0.01417 -0.02235
O40 -0.00135 0.00331 0.01518
O41 -0.00123 -0.00174 0.00041
O42 -0.00059 0.00130 0.00167
V1 0.01608 0.00386 -0.01018
V2 -0.00090 0.00017 0.00613
V3 -0.16583 0.07419 -0.04966
V4 0.00534 -0.00803 -0.00370
V5 -0.00015 -0.00418 -0.00059
V6 -0.01457 -0.00741 -0.00669
V7 -0.00131 0.00566 0.00020
V8 0.01478 -0.00070 0.00978
V9 -0.00123 -0.00211 -0.00312
V10 0.00334 -0.00827 -0.00446
V11 -0.00347 0.00654 0.00738
V12 0.00913 -0.00167 -0.00473
Nb1 -0.01044 -0.01547 0.00051
Nb2 -0.00142 -0.00322 0.00254
Nb3 -0.01508 0.01372 -0.01019
Nb4 0.01063 -0.01457 0.02883
Sn1 -0.04810 0.01170 -0.02523
Sn2 0.00180 0.00344 0.00481

O8 moved by 0.01500 0.00002 -0.00004
O1 0.00854 0.02726 -0.00537
O2 -0.00271 -0.00051 -0.00249
O3 -0.00411 -0.02304 -0.00906
O4 0.00887 0.00143 0.00580
O5 -0.00806 0.00173 0.00009
O6 0.02889 -0.01089 -0.03893
O7 0.00344 -0.00269 0.00191
O8 -0.20477 0.05295 0.19468
O9 -0.01246 0.00557 -0.00778
O10 0.00756 -0.00359 0.01381
O11 0.03850 -0.01782 0.01217
O12 -0.00201 0.00459 0.00695
O13 0.00243 0.00136 -0.00117
O14 0.00391 -0.04089 -0.00739
O15 0.00068 0.00420 0.00525
O16 -0.00523 0.00098 -0.00708
O17 0.00544 0.00680 -0.00006
O18 0.04020 0.01698 -0.00362
O19 -0.00770 0.00905 -0.00311
O20 0.00278 -0.00114 -0.00144
O21 0.01345 -0.00377 0.00456
O22 -0.00448 0.00161 0.00754
O23 0.00567 0.00199 0.00423
O24 0.00574 -0.00664 0.00578
O25 0.00052 -0.00140 0.00036
O26 -0.03270 0.01576 -0.04829
O27 0.00288 0.00274 -0.00183
O28 0.00300 -0.01215 0.00048
O29 -0.00037 0.00409 0.00416
O30 0.00183 0.01003 -0.00534
O31 -0.00053 -0.00375 -0.00464
O32 -0.00370 -0.01028 0.00054
O33 -0.01224 0.00414 -0.00580
O34 0.00957 -0.00322 -0.01261
O35 0.01223 -0.00496 0.00098
O36 -0.00395 0.00153 0.00424
O37 0.00168 0.00075 -0.00270
O38 0.00102 0.00004 -0.01441
O39 -0.00381 0.00002 -0.00206
O40 -0.00448 0.00423 -0.00082
O41 -0.00839 -0.01047 0.00674
O42 0.00111 -0.00235 0.00231
V1 0.00428 -0.01986 -0.01164
V2 -0.00721 0.00143 0.02094
V3 -0.00342 0.01557 0.01044
V4 0.14579 -0.03386 -0.11004
V5 0.01085 -0.00699 -0.00684
V6 -0.00717 0.00499 -0.00627
V7 -0.01507 0.01440 -0.02651
V8 0.00227 0.00268 0.00331
V9 -0.00081 -0.00021 0.01622
V10 0.00826 -0.00953 0.00310
V11 -0.01007 0.00579 0.00690
V12 -0.00767 -0.00265 -0.00674
Nb1 0.00633 0.00144 0.00661
Nb2 -0.00682 -0.00822 -0.00692
Nb3 0.00107 0.01384 -0.00689
Nb4 -0.00058 0.01508 0.01551
Sn1 0.00139 0.00172 -0.00470
Sn2 -0.00966 -0.01590 0.00698

O8 moved by -0.01500 -0.00002 0.00004
O1 -0.00933 -0.02438 0.01247
O2 -0.00976 -0.00008 -0.00752
O3 0.00591 0.01802 0.00066
O4 0.00472 0.00016 0.00545
O5 0.00891 -0.00447 -0.00102
O6 -0.02537 0.00818 0.03618
O7 -0.00770 0.00223 0.00064
O8 0.20334 -0.05115 -0.19196
O9 0.01789 -0.00341 0.00778
O10 0.00403 -0.00310 0.00472
O11 -0.03731 0.01538 -0.00593
O12 -0.00617 0.00096 -0.00474
O13 -0.00104 -0.00294 0.00194
O14 -0.00781 0.05764 0.00226
O15 -0.00136 -0.00086 0.00231
O16 0.00336 0.00890 -0.00671
O17 -0.00319 -0.00679 -0.00772
O18 -0.03258 -0.02404 0.01553
O19 0.00696 -0.00427 -0.00022
O20 -0.00197 -0.00105 -0.00172
O21 -0.01466 0.00470 -0.00088
O22 -0.00204 -0.00057 0.00212
O23 -0.00327 -0.00152 -0.00642
O24 0.00137 -0.00119 -0.00904
O25 -0.00891 -0.00022 -0.00414
O26 0.02633 -0.01112 0.03328
O27 0.00028 -0.00039 -0.00072
O28 0.00111 -0.00302 0.00331
O29 0.00104 0.00394 0.00488
O30 -0.01176 -0.00448 -0.00089
O31 -0.00078 -0.00119 -0.00071
O32 0.00700 0.00330 0.00497
O33 0.00911 -0.00175 0.00058
O34 0.00005 0.00188 -0.00043
O35 -0.00443 -0.00029 0.00477
O36 -0.00173 0.00137 0.00356
O37 0.00129 0.00103 -0.00317
O38 0.00320 -0.00540 0.00538
O39 0.00170 -0.00076 0.00827
O40 -0.00325 0.00427 0.00417
O41 0.00542 0.00872 -0.00573
O42 -0.00208 -0.00084 0.00024
V1 -0.00367 0.01267 0.00656
V2 0.01479 0.00157 -0.01415
V3 0.00036 -0.00081 -0.00380
V4 -0.14800 0.02943 0.11225
V5 -0.00810 -0.00540 0.00120
V6 0.00938 0.00168 0.00381
V7 0.01667 -0.00861 0.03012
V8 -0.00076 -0.00067 -0.00580
V9 -0.00139 -0.00488 -0.02006
V10 -0.00751 0.00033 -0.01412
V11 0.00351 0.00437 0.00043
V12 -0.00063 -0.00134 0.00135
Nb1 -0.01636 -0.00061 -0.00666
Nb2 0.01402 0.00285 0.00583
Nb3 -0.00947 0.00495 -0.01297
Nb4 0.00927 -0.03468 0.00940
Sn1 0.00017 -0.00025 0.00217
Sn2 0.01114 0.01797 -0.00133

O8 moved by 0.00554 0.01394 0.00009
O1 0.00839 0.00797 -0.00863
O2 -0.00801 -0.00064 -0.00556
O3 -0.00234 0.01911 0.01017
O4 0.00691 0.00154 0.00549
O5 -0.00156 0.00107 -0.00140
O6 -0.00197 0.00338 0.00565
O7 -0.00485 0.00121 0.00100
O8 -0.02920 -0.05409 0.00011
O9 0.00454 -0.00269 0.00582
O10 0.00564 -0.00329 0.00737
O11 -0.00092 -0.00530 0.00215
O12 -0.00328 0.00305 0.00117
O13 -0.00041 -0.00198 0.00081
O14 -0.01034 0.00680 0.00758
O15 0.00041 0.00499 0.00457
O16 -0.00009 0.00603 -0.00661
O17 0.00297 -0.00188 -0.00390
O18 0.00751 -0.01168 -0.00614
O19 -0.00108 0.00495 -0.00327
O20 0.00142 -0.00133 -0.00239
O21 -0.00043 0.00035 0.00194
O22 -0.00339 0.00099 0.00595
O23 0.00760 0.00519 -0.00087
O24 0.00292 -0.00345 -0.00205
O25 -0.00344 -0.00097 -0.00099
O26 -0.00209 0.00023 -0.00673
O27 0.00939 0.00857 -0.00486
O28 0.00173 -0.00610 0.00230
O29 0.00049 0.00398 0.00448
O30 -0.00599 0.00138 -0.00321
O31 -0.00063 -0.00199 -0.00270
O32 0.00189 -0.00299 0.00311
O33 0.00046 0.00025 -0.00223
O34 0.00399 0.00017 -0.00519
O35 0.00317 -0.00251 0.00271
O36 -0.00236 0.00159 0.00377
O37 0.00129 0.00111 -0.00339
O38 0.00249 -0.00285 -0.00381
O39 -0.00006 -0.00010 0.00478
O40 -0.00427 0.00447 0.00160
O41 -0.00407 -0.00055 -0.00017
O42 -0.00014 -0.00276 0.00105
V1 -0.00587 -0.01711 0.00101
V2 0.00619 0.00223 0.00139
V3 -0.00476 -0.00446 0.00040
V4 0.02998 0.03030 -0.01854
V5 0.00383 -0.01025 -0.00171
V6 0.00179 0.00452 0.00056
V7 0.00211 0.00756 0.00210
V8 0.00021 0.00029 -0.00216
V9 -0.00155 -0.00185 -0.00220
V10 -0.00093 -0.00289 -0.00753
V11 -0.00240 0.00549 0.00342
V12 -0.00578 -0.00240 -0.00296
Nb1 -0.00686 0.01928 0.01699
Nb2 -0.00237 -0.00442 -0.00321
Nb3 -0.00377 0.00787 -0.01129
Nb4 0.00537 -0.01416 0.01094
Sn1 0.00453 -0.00137 0.00016
Sn2 -0.00200 0.00015 0.00316

O8 moved by -0.00554 -0.01394 -0.00009
O1 -0.00890 -0.00515 0.01562
O2 -0.00483 -0.00024 -0.00440
O3 0.00432 -0.02498 -0.01908
O4 0.00664 0.00008 0.00582
O5 0.00232 -0.00373 0.00049
O6 0.00522 -0.00608 -0.00813
O7 0.00060 -0.00181 0.00154
O8 0.02240 0.05709 0.01061
O9 0.00124 0.00475 -0.00547
O10 0.00568 -0.00349 0.00898
O11 0.00130 0.00325 0.00431
O12 -0.00496 0.00254 0.00101
O13 0.00187 0.00045 -0.00009
O14 0.00640 0.00891 -0.01261
O15 -0.00105 -0.00137 0.00303
O16 -0.00177 0.00385 -0.00725
O17 -0.00083 0.00172 -0.00402
O18 0.00117 0.00533 0.01775
O19 0.00036 -0.00007 0.00001
O20 -0.00027 -0.00101 -0.00134
O21 -0.00074 0.00062 0.00166
O22 -0.00310 0.00005 0.00352
O23 -0.00498 -0.00456 -0.00129
O24 0.00424 -0.00441 -0.00107
O25 -0.00528 -0.00056 -0.00347
O26 -0.00485 0.00491 -0.00683
O27 -0.00614 -0.00618 0.00229
O28 0.00238 -0.00908 0.00148
O29 0.00046 0.00409 0.00438
O30 -0.00404 0.00355 -0.00296
O31 -0.00098 -0.00322 -0.00255
O32 0.00154 -0.00342 0.00234
O33 -0.00185 0.00171 -0.00273
O34 0.00580 -0.00142 -0.00798
O35 0.00315 -0.00229 0.00281
O36 -0.00337 0.00126 0.00412
O37 0.00192 0.00036 -0.00193
O38 0.00179 -0.00256 -0.00559
O39 -0.00241 -0.00038 0.00086
O40 -0.00351 0.00412 0.00198
O41 0.00105 -0.00119 0.00122
O42 -0.00097 0.00022 0.00159
V1 0.00628 0.00965 -0.00605
V2 0.00135 0.00103 0.00548
V3 0.00173 0.01957 0.00673
V4 -0.02623 -0.03698 0.00969
V5 -0.00111 -0.00237 -0.00440
V6 0.00112 0.00162 -0.00199
V7 -0.00044 -0.00172 0.00181
V8 0.00135 0.00190 -0.00032
V9 -0.00104 -0.00310 -0.00148
V10 0.00091 -0.00609 -0.00367
V11 -0.00356 0.00457 0.00433
V12 -0.00231 -0.00192 -0.00260
Nb1 -0.00392 -0.01696 -0.01446
Nb2 0.00963 -0.00093 0.00286
Nb3 -0.00441 0.01069 -0.00853
Nb4 0.00309 -0.00506 0.01420
Sn1 -0.00276 0.00297 -0.00299
Sn2 0.00333 0.00147 0.00278

O8 moved by 0.00577 -0.00131 0.01378
O1 -0.01456 -0.02843 0.00782
O2 -0.00587 -0.00122 -0.00673
O3 0.00170 0.02877 0.00158
O4 0.00560 0.00025 0.00496
O5 0.00692 -0.00437 -0.00127
O6 -0.03291 0.01236 0.05420
O7 -0.00855 0.00273 0.00042
O8 0.09141 -0.04428 -0.23869
O9 0.02551 -0.00436 0.04749
O10 0.00442 -0.00309 0.00398
O11 -0.01000 0.00217 -0.01752
O12 -0.00583 0.00124 -0.00743
O13 -0.00550 -0.00730 0.00453
O14 -0.00878 0.05729 -0.00086
O15 -0.00099 -0.00143 0.00183
O16 0.00335 0.00840 -0.00633
O17 0.00572 -0.00025 -0.00420
O18 -0.02625 -0.03094 -0.00579
O19 0.00397 -0.00372 -0.00020
O20 0.00143 -0.00168 -0.00633
O21 -0.00673 0.00140 0.00116
O22 -0.00351 0.00055 0.00517
O23 -0.00131 0.00453 -0.01201
O24 0.00146 -0.00213 -0.01004
O25 -0.00633 -0.00056 -0.00066
O26 -0.00366 0.00056 0.04606
O27 0.00316 0.00235 -0.00246
O28 0.00050 -0.00025 0.00401
O29 0.00195 0.00823 0.00801
O30 -0.01300 -0.00571 -0.00075
O31 -0.00079 -0.00167 -0.00055
O32 0.00694 0.00309 0.00556
O33 0.01514 -0.00448 0.00180
O34 0.00028 0.00186 0.00087
O35 -0.00519 -0.00029 0.00536
O36 -0.00060 0.00191 0.00320
O37 0.00264 0.00011 0.00074
O38 0.00388 -0.00529 0.00853
O39 0.00207 -0.00032 0.00854
O40 -0.00310 0.00359 0.00523
O41 0.00303 -0.00293 0.00030
O42 -0.00062 0.00063 -0.00016
V1 -0.00163 0.01103 0.01534
V2 0.02014 0.00028 -0.01927
V3 -0.00122 -0.00615 -0.00444
V4 -0.02973 0.00582 0.09090
V5 -0.00228 0.00098 -0.00333
V6 0.00243 0.00056 0.00698
V7 -0.00501 0.00372 0.01522
V8 -0.00316 -0.00227 -0.00826
V9 -0.00397 -0.00378 -0.02321
V10 -0.01318 0.00474 -0.02961
V11 0.00551 0.00731 -0.00299
V12 -0.00359 -0.00400 0.00321
Nb1 -0.00856 0.00927 0.05132
Nb2 0.00659 -0.00439 0.00538
Nb3 -0.00817 0.00406 -0.01672
Nb4 0.00943 -0.03320 0.00911
Sn1 0.00126 0.00199 0.00327
Sn2 0.00813 0.01673 -0.00223

O8 moved by -0.00577 0.00131 -0.01378
O1 0.01402 0.03152 -0.00052
O2 -0.00665 0.00058 -0.00322
O3 0.00012 -0.03438 -0.01003
O4 0.00796 0.00135 0.00632
O5 -0.00614 0.00166 0.00037
O6 0.03678 -0.01529 -0.05796
O7 0.00431 -0.00326 0.00212
O8 -0.09645 0.04860 0.25108
O9 -0.02056 0.00656 -0.04872
O10 0.00713 -0.00362 0.01419
O11 0.01029 -0.00416 0.02405
O12 -0.00236 0.00431 0.00968
O13 0.00705 0.00586 -0.00384
O14 0.00502 -0.04119 -0.00438
O15 0.00032 0.00493 0.00577
O16 -0.00523 0.00146 -0.00749
O17 -0.00355 0.00013 -0.00366
O18 0.03470 0.02400 0.01692
O19 -0.00470 0.00858 -0.00312
O20 -0.00057 -0.00053 0.00310
O21 0.00546 -0.00042 0.00246
O22 -0.00299 0.00049 0.00441
O23 0.00370 -0.00413 0.00989
O24 0.00570 -0.00572 0.00691
O25 -0.00221 -0.00102 -0.00344
O26 -0.00373 0.00461 -0.06053
O27 0.00001 -0.00001 -0.00008
O28 0.00363 -0.01503 -0.00025
O29 -0.00116 -0.00025 0.00092
O30 0.00321 0.01128 -0.00552
O31 -0.00067 -0.00343 -0.00479
O32 -0.00372 -0.01006 -0.00003
O33 -0.01808 0.00684 -0.00696
O34 0.00945 -0.00315 -0.01401
O35 0.01260 -0.00482 0.00027
O36 -0.00512 0.00093 0.00464
O37 0.00043 0.00150 -0.00634
O38 0.00034 -0.00005 -0.01784
O39 -0.00438 -0.00030 -0.00266
O40 -0.00467 0.00496 -0.00185
O41 -0.00600 0.00120 0.00072
O42 -0.00040 -0.00368 0.00275
V1 0.00225 -0.01835 -0.02060
V2 -0.01291 0.00281 0.02633
V3 -0.00178 0.02118 0.01140
V4 0.02896 -0.01128 -0.09373
V5 0.00504 -0.01352 -0.00252
V6 -0.00009 0.00601 -0.00938
V7 0.00672 0.00207 -0.01126
V8 0.00473 0.00444 0.00583
V9 0.00171 -0.00132 0.01946
V10 0.01393 -0.01408 0.01890
V11 -0.01198 0.00277 0.01060
V12 -0.00460 -0.00005 -0.00872
Nb1 0.00173 -0.00977 -0.05435
Nb2 0.00073 -0.00098 -0.00623
Nb3 -0.00006 0.01474 -0.00302
Nb4 -0.00089 0.01393 0.01589
Sn1 0.00036 -0.00050 -0.00597
Sn2 -0.00674 -0.01496 0.00804

O9 moved by 0.01500 0.00002 -0.00004
O1 0.01637 0.03852 0.01377
O2 -0.00445 -0.00551 -0.00810
O3 -0.00357 -0.03749 -0.00544
O4 0.01180 0.00359 0.00536
O5 -0.00849 0.00231 -0.00144
O6 0.04400 -0.01803 -0.03987
O7 0.00399 -0.00426 0.00101
O8 -0.01791 0.00936 0.03700
O9 -0.23417 0.04591 -0.11408
O10 0.00784 -0.00423 0.00339
O11 0.03875 -0.01015 0.04106
O12 -0.00553 0.00443 -0.00491
O13 -0.03325 -0.02389 0.00399
O14 -0.00301 0.01175 -0.00162
O15 0.00024 0.00139 0.00481
O16 -0.00160 0.00374 -0.00704
O17 0.00307 0.00770 0.00081
O18 0.00238 -0.00415 0.00507
O19 0.00090 0.00152 -0.00130
O20 0.00547 -0.00215 -0.00671
O21 0.00549 -0.00254 0.00381
O22 -0.00359 0.00023 0.00748
O23 0.00592 -0.00042 0.00581
O24 0.00385 -0.00472 -0.00091
O25 -0.00078 -0.00246 0.00484
O26 -0.00022 0.00144 0.00541
O27 0.00320 0.00286 -0.00256
O28 0.00373 -0.01700 0.00024
O29 0.00035 0.03623 0.02009
O30 0.00539 0.00983 -0.00338
O31 -0.00129 -0.00520 -0.00447
O32 0.00044 -0.00761 0.00347
O33 0.03075 -0.01478 0.01871
O34 0.00202 0.00133 -0.00186
O35 -0.00363 0.00080 0.00187
O36 0.00456 0.00826 -0.00109
O37 0.00505 -0.00025 0.00362
O38 -0.00086 -0.00128 -0.01056
O39 -0.00739 0.00296 -0.00672
O40 -0.00284 0.00100 0.00173
O41 -0.00712 -0.00715 0.00603
O42 0.00611 -0.00039 -0.00171
V1 0.00420 -0.02278 -0.01365
V2 -0.01443 0.00515 0.02715
V3 -0.00173 0.02118 0.01935
V4 0.00943 -0.00563 -0.01991
V5 0.00161 -0.00260 -0.01103
V6 -0.00768 0.00676 0.00913
V7 -0.00372 0.00677 -0.02713
V8 0.00004 -0.01199 -0.00277
V9 -0.01706 -0.00244 -0.00740
V10 0.03318 -0.00515 -0.03130
V11 0.01295 0.01577 -0.00202
V12 -0.01460 -0.01006 0.00737
Nb1 0.12992 -0.02968 0.07693
Nb2 -0.00690 -0.00390 -0.00563
Nb3 -0.00384 0.02009 -0.01113
Nb4 0.00724 -0.01065 0.00829
Sn1 0.00132 0.00417 0.00122
Sn2 -0.00189 0.00351 0.00692

O9 moved by -0.01500 -0.00002 0.00004
O1 -0.01679 -0.03497 -0.00634
O2 -0.00827 0.00472 -0.00187
O3 0.00516 0.03157 -0.00324
O4 0.00180 -0.00198 0.00593
O5 0.00916 -0.00497 0.00051
O6 -0.03948 0.01480 0.03589
O7 -0.00817 0.00365 0.00152
O8 0.01227 -0.00576 -0.02707
O9 0.22883 -0.04061 0.10558
O10 0.00362 -0.00250 0.01347
O11 -0.03737 0.00790 -0.03399
O12 -0.00270 0.00115 0.00706
O13 0.03437 0.02200 -0.00289
O14 -0.00078 0.00410 -0.00353
O15 -0.00090 0.00212 0.00279
O16 -0.00028 0.00610 -0.00680
O17 -0.00090 -0.00768 -0.00864
O18 0.00626 -0.00248 0.00638
O19 -0.00164 0.00336 -0.00199
O20 -0.00439 -0.00014 0.00313
O21 -0.00658 0.00345 -0.00016
O22 -0.00299 0.00085 0.00219
O23 -0.00343 0.00088 -0.00791
O24 0.00330 -0.00315 -0.00225
O25 -0.00786 0.00090 -0.00908
O26 -0.00666 0.00355 -0.01926
O27 0.00003 -0.00048 -0.00002
O28 0.00041 0.00162 0.00351
O29 0.00065 -0.02828 -0.01101
O30 -0.01496 -0.00428 -0.00282
O31 -0.00026 0.00022 -0.00078
O32 0.00266 0.00061 0.00209
O33 -0.03181 0.01668 -0.02408
O34 0.00775 -0.00260 -0.01130
O35 0.00968 -0.00553 0.00360
O36 -0.01024 -0.00542 0.00891
O37 -0.00195 0.00181 -0.00910
O38 0.00509 -0.00413 0.00120
O39 0.00504 -0.00350 0.01248
O40 -0.00493 0.00756 0.00171
O41 0.00402 0.00534 -0.00492
O42 -0.00729 -0.00228 0.00435
V1 -0.00361 0.01522 0.00841
V2 0.02134 -0.00195 -0.01988
V3 -0.00134 -0.00600 -0.01220
V4 -0.00771 -0.00070 0.01373
V5 0.00119 -0.00990 0.00501
V6 0.01038 -0.00053 -0.01075
V7 0.00530 -0.00090 0.03055
V8 0.00146 0.01402 0.00026
V9 0.01453 -0.00251 0.00361
V10 -0.03408 -0.00344 0.02035
V11 -0.01847 -0.00567 0.00956
V12 0.00638 0.00583 -0.01281
Nb1 -0.12975 0.02794 -0.06713
Nb2 0.01413 -0.00152 0.00496
Nb3 -0.00410 -0.00126 -0.00866
Nb4 0.00127 -0.00859 0.01676
Sn1 0.00037 -0.00253 -0.00391
Sn2 0.00322 -0.00171 -0.00105

O9 moved by 0.00554 0.01394 0.00009
O1 0.01557 0.01707 0.01352
O2 -0.01016 -0.00048 -0.00413
O3 -0.00958 0.01056 -0.00997
O4 0.00892 0.00276 0.00552
O5 -0.00269 0.00050 -0.00055
O6 0.00107 -0.00589 -0.00282
O7 -0.00455 0.00140 0.00147
O8 -0.00391 -0.00086 0.00885
O9 -0.04246 -0.05528 0.01350
O10 0.00617 -0.00347 0.00946
O11 0.00511 0.00087 0.00660
O12 -0.00415 0.00367 -0.00137
O13 -0.00102 0.00071 -0.01262
O14 -0.00210 0.00869 -0.00231
O15 -0.00003 0.00301 0.00389
O16 -0.00085 0.00525 -0.00701
O17 0.00108 -0.00076 -0.00392
O18 0.00355 -0.00419 0.00531
O19 -0.00067 0.00251 -0.00194
O20 0.00138 -0.00137 -0.00242
O21 0.00045 -0.00012 0.00179
O22 -0.00340 0.00070 0.00520
O23 0.00259 0.00002 0.00160
O24 0.00327 -0.00358 -0.00187
O25 -0.00439 -0.00043 -0.00289
O26 -0.00343 0.00246 -0.00725
O27 0.00670 0.00649 -0.00364
O28 0.00193 -0.00714 0.00203
O29 0.00321 -0.00704 0.01669
O30 -0.00460 0.00265 -0.00273
O31 -0.00072 -0.00093 -0.00255
O32 0.00125 -0.00377 0.00285
O33 -0.00193 -0.00090 -0.00292
O34 0.00458 -0.00029 -0.00569
O35 0.00491 -0.00290 0.00273
O36 0.00385 0.00788 0.00319
O37 0.00203 0.00079 -0.00174
O38 0.00211 -0.00294 -0.00463
O39 -0.00114 0.00034 0.00364
O40 -0.00496 0.00562 0.00117
O41 -0.00245 -0.00189 0.00102
O42 0.00306 -0.00638 -0.00002
V1 -0.00064 -0.01628 -0.00832
V2 0.00318 0.00185 0.00344
V3 -0.00194 -0.00262 0.00072
V4 0.00272 -0.00292 -0.00375
V5 0.00185 -0.00650 -0.00353
V6 0.00133 0.00887 0.00018
V7 0.00047 0.00517 -0.00037
V8 0.00023 -0.00243 -0.00534
V9 -0.00190 -0.00178 -0.00246
V10 0.00419 0.04092 -0.03734
V11 -0.00618 0.00220 0.00575
V12 -0.01205 -0.00325 0.00283
Nb1 0.02706 0.01007 0.01844
Nb2 0.00213 -0.00303 -0.00081
Nb3 -0.00290 0.00871 -0.00980
Nb4 0.00467 -0.01053 0.01188
Sn1 0.00398 -0.00319 -0.00125
Sn2 0.00020 0.00139 0.00471

O9 moved by -0.00554 -0.01394 -0.00009
O1 -0.01588 -0.01406 -0.00607
O2 -0.00250 -0.00021 -0.00583
O3 0.01162 -0.01611 0.00151
O4 0.00460 -0.00118 0.00575
O5 0.00347 -0.00320 -0.00037
O6 0.00236 0.00315 -0.00014
O7 0.00032 -0.00194 0.00105
O8 -0.00121 0.00420 0.00038
O9 0.04919 0.05860 -0.01479
O10 0.00538 -0.00322 0.00826
O11 -0.00489 -0.00285 -0.00044
O12 -0.00407 0.00188 0.00362
O13 0.00249 -0.00225 0.01307
O14 -0.00172 0.00733 -0.00283
O15 -0.00064 0.00049 0.00372
O16 -0.00102 0.00463 -0.00679
O17 0.00105 0.00059 -0.00397
O18 0.00498 -0.00255 0.00616
O19 -0.00006 0.00233 -0.00134
O20 -0.00047 -0.00087 -0.00089
O21 -0.00170 0.00110 0.00183
O22 -0.00316 0.00036 0.00446
O23 -0.00012 0.00043 -0.00372
O24 0.00388 -0.00426 -0.00126
O25 -0.00418 -0.00113 -0.00126
O26 -0.00356 0.00252 -0.00756
O27 -0.00349 -0.00412 0.00107
O28 0.00218 -0.00802 0.00175
O29 -0.00238 0.01511 -0.00797
O30 -0.00519 0.00285 -0.00345
O31 -0.00073 -0.00415 -0.00275
O32 0.00192 -0.00325 0.00264
O33 -0.00026 0.00300 -0.00221
O34 0.00515 -0.00103 -0.00743
O35 0.00217 -0.00215 0.00288
O36 -0.00973 -0.00521 0.00460
O37 0.00103 0.00080 -0.00385
O38 0.00216 -0.00246 -0.00454
O39 -0.00115 -0.00089 0.00223
O40 -0.00284 0.00296 0.00217
O41 -0.00049 0.00022 0.00000
O42 -0.00415 0.00348 0.00261
V1 0.00119 0.00887 0.00317
V2 0.00416 0.00120 0.00339
V3 -0.00112 0.01761 0.00625
V4 -0.00086 -0.00353 -0.00180
V5 0.00086 -0.00602 -0.00236
V6 0.00121 -0.00240 -0.00230
V7 0.00118 0.00062 0.00434
V8 0.00131 0.00455 0.00294
V9 -0.00049 -0.00314 -0.00120
V10 -0.00353 -0.05092 0.02887
V11 -0.00010 0.00788 0.00186
V12 0.00399 -0.00084 -0.00836
Nb1 -0.03894 -0.00880 -0.01778
Nb2 0.00516 -0.00232 -0.00006
Nb3 -0.00519 0.01004 -0.00996
Nb4 0.00387 -0.00882 0.01311
Sn1 -0.00230 0.00468 -0.00142
Sn2 0.00125 0.00042 0.00100

O9 moved by 0.00577 -0.00131 0.01378
O1 0.01935 0.04625 0.01099
O2 -0.01024 -0.00395 -0.00787
O3 0.00336 -0.06361 -0.00832
O4 0.01044 0.00262 0.00481
O5 -0.00984 0.00336 -0.00191
O6 0.02764 -0.01165 -0.04650
O7 0.00775 -0.00667 0.00008
O8 -0.01588 0.01328 0.07018
O9 -0.19601 0.08056 -0.36415
O10 0.00705 -0.00401 -0.00726
O11 0.04844 -0.01383 0.05669
O12 -0.00700 0.00366 -0.00469
O13 -0.05908 -0.05171 0.02497
O14 -0.00396 0.01610 -0.00013
O15 0.00050 0.00100 0.00596
O16 -0.00132 0.00391 -0.00611
O17 0.00422 0.01113 0.00396
O18 0.00053 -0.00562 0.00669
O19 0.00222 0.00051 -0.00002
O20 0.00468 -0.00126 -0.00406
O21 0.00674 -0.00329 0.00544
O22 -0.00403 -0.00007 0.01012
O23 0.00886 -0.00091 0.00961
O24 0.00443 -0.00487 0.00154
O25 0.00291 -0.00481 0.01317
O26 0.00307 -0.00026 0.01974
O27 0.00227 0.00164 -0.00251
O28 0.00367 -0.01584 0.00017
O29 0.00410 0.06455 0.03585
O30 0.00658 0.01043 -0.00314
O31 -0.00135 -0.00960 -0.00660
O32 0.00016 -0.01014 0.00386
O33 0.07215 -0.03070 0.01024
O34 -0.00038 0.00286 0.00165
O35 -0.01072 0.00260 0.00184
O36 0.00412 0.00458 -0.00712
O37 0.00696 -0.00057 0.00706
O38 -0.00096 -0.00130 -0.00723
O39 -0.01073 0.00538 -0.01485
O40 -0.00285 -0.00041 -0.00188
O41 -0.00883 -0.00955 0.00897
O42 0.00024 0.00198 -0.00129
V1 0.00365 -0.02694 -0.01702
V2 -0.01316 0.00314 0.02339
V3 -0.00215 0.03334 0.03287
V4 0.01677 -0.00807 -0.04248
V5 0.00043 -0.00083 -0.01641
V6 0.00134 0.00202 0.01540
V7 -0.00561 0.00759 -0.03832
V8 -0.00263 -0.01977 0.00186
V9 -0.02718 0.00005 -0.01142
V10 0.04289 -0.04036 0.19476
V11 0.02954 0.03101 -0.01002
V12 -0.00813 -0.00545 0.01008
Nb1 0.05280 -0.01269 0.05699
Nb2 -0.01332 -0.00425 -0.01485
Nb3 -0.00283 0.02348 -0.01054
Nb4 0.00883 -0.01299 0.00311
Sn1 0.00064 0.00414 0.00332
Sn2 -0.00116 0.00482 0.00134

O9 moved by -0.00577 0.00131 -0.01378
O1 -0.02026 -0.04348 -0.00407
O2 -0.00218 0.00318 -0.00218
O3 -0.00170 0.05800 -0.00042
O4 0.00323 -0.00097 0.00644
O5 0.01065 -0.00609 0.00096
O6 -0.02478 0.00905 0.04344
O7 -0.01186 0.00610 0.00247
O8 0.01069 -0.00971 -0.05998
O9 0.19388 -0.07995 0.38042
O10 0.00443 -0.00272 0.02519
O11 -0.04761 0.01167 -0.04986
O12 -0.00118 0.00192 0.00687
O13 0.06166 0.05101 -0.02424
O14 0.00011 0.00003 -0.00502
O15 -0.00120 0.00230 0.00157
O16 -0.00055 0.00597 -0.00770
O17 -0.00205 -0.01114 -0.01185
O18 0.00789 -0.00118 0.00472
O19 -0.00314 0.00438 -0.00331
O20 -0.00370 -0.00102 0.00058
O21 -0.00786 0.00423 -0.00183
O22 -0.00256 0.00116 -0.00045
O23 -0.00649 0.00139 -0.01191
O24 0.00268 -0.00299 -0.00487
O25 -0.01148 0.00326 -0.01734
O26 -0.01004 0.00529 -0.03454
O27 0.00078 0.00060 0.00001
O28 0.00043 0.00074 0.00365
O29 -0.00345 -0.05893 -0.02772
O30 -0.01644 -0.00489 -0.00307
O31 0.00000 0.00511 0.00146
O32 0.00299 0.00314 0.00166
O33 -0.07640 0.03372 -0.01556
O34 0.01021 -0.00425 -0.01502
O35 0.01764 -0.00761 0.00374
O36 -0.00981 -0.00149 0.01524
O37 -0.00421 0.00232 -0.01307
O38 0.00528 -0.00411 -0.00178
O39 0.00879 -0.00610 0.02118
O40 -0.00486 0.00894 0.00537
O41 0.00588 0.00786 -0.00802
O42 -0.00112 -0.00497 0.00383
V1 -0.00300 0.01987 0.01211
V2 0.02063 -0.00013 -0.01696
V3 -0.00095 -0.01842 -0.02624
V4 -0.01467 0.00156 0.03696
V5 0.00248 -0.01163 0.01091
V6 0.00085 0.00461 -0.01756
V7 0.00715 -0.00186 0.04230
V8 0.00436 0.02217 -0.00462
V9 0.02552 -0.00511 0.00782
V10 -0.04678 0.03616 -0.22797
V11 -0.03593 -0.02144 0.01751
V12 -0.00036 0.00119 -0.01551
Nb1 -0.05015 0.01114 -0.04909
Nb2 0.02066 -0.00109 0.01415
Nb3 -0.00535 -0.00489 -0.00936
Nb4 -0.00029 -0.00639 0.02209
Sn1 0.00090 -0.00251 -0.00591
Sn2 0.00263 -0.00299 0.00441

O10 moved by 0.01500 0.00002 -0.00004
O1 0.00421 0.00037 0.00024
O2 0.01271 0.00596 0.01421
O3 0.00127 -0.00314 -0.00491
O4 0.00458 -0.00083 0.00522
O5 0.00535 -0.00256 -0.00038
O6 0.00379 -0.00132 -0.00416
O7 -0.00684 0.00160 0.00001
O8 -0.00098 0.00108 0.00269
O9 0.00499 0.00050 0.00071
O10 -0.16352 0.07774 -0.16755
O11 -0.00058 -0.00042 0.00102
O12 -0.00318 0.00148 0.00354
O13 0.00428 0.00189 -0.00051
O14 -0.00142 0.00807 -0.00136
O15 -0.00043 0.00344 0.00455
O16 -0.00034 0.00529 -0.00627
O17 0.00040 -0.00128 -0.00345
O18 0.00490 -0.00343 0.00693
O19 -0.00043 0.00244 -0.00125
O20 -0.02888 0.01294 0.01258
O21 -0.00128 0.00059 0.00244
O22 -0.00563 0.00161 0.00786
O23 -0.00153 0.00136 -0.00317
O24 0.00435 -0.00307 0.00079
O25 -0.00118 -0.00194 0.00391
O26 -0.00554 0.00166 -0.00716
O27 0.00422 -0.00171 -0.00391
O28 0.00165 -0.00455 0.00224
O29 0.00086 0.00413 0.00474
O30 -0.00219 0.01102 0.00053
O31 -0.00047 -0.00545 -0.00315
O32 -0.00339 -0.00761 0.00293
O33 0.00352 -0.00211 -0.01224
O34 0.00437 -0.00075 -0.00537
O35 0.01702 -0.00576 0.01395
O36 -0.00058 -0.00005 0.00102
O37 0.00173 0.00054 -0.00201
O38 0.00283 -0.00259 -0.00164
O39 -0.00065 -0.00124 0.00269
O40 -0.00429 0.00577 -0.00276
O41 -0.00151 -0.00083 0.00047
O42 -0.00022 -0.02775 -0.00078
V1 -0.00548 -0.00046 0.00433
V2 -0.00148 -0.00363 0.00158
V3 0.00083 0.01299 0.00543
V4 -0.00113 -0.00236 -0.00406
V5 0.00149 -0.00685 -0.00389
V6 0.15663 -0.06685 0.17741
V7 0.00215 0.00345 0.00334
V8 -0.00044 0.00321 -0.00090
V9 0.01850 -0.00641 -0.03100
V10 -0.00488 -0.00458 -0.00566
V11 -0.01414 0.00936 -0.00060
V12 -0.00554 0.00921 -0.00080
Nb1 -0.01035 -0.00071 0.00514
Nb2 0.00883 -0.00709 -0.01374
Nb3 0.00075 0.00826 -0.00860
Nb4 0.00318 -0.01007 0.00918
Sn1 -0.00179 -0.00917 0.00070
Sn2 0.00087 0.00063 -0.00106

O10 moved by -0.01500 -0.00002 0.00004
O1 -0.00500 0.00241 0.00712
O2 -0.02523 -0.00693 -0.02353
O3 0.00058 -0.00237 -0.00368
O4 0.00897 0.00244 0.00608
O5 -0.00459 -0.00013 -0.00052
O6 -0.00026 -0.00148 0.00127
O7 0.00259 -0.00225 0.00252
O8 -0.00434 0.00238 0.00697
O9 0.00069 0.00155 -0.00047
O10 0.17526 -0.08248 0.17760
O11 0.00108 -0.00167 0.00547
O12 -0.00505 0.00410 -0.00137
O13 -0.00284 -0.00343 0.00123
O14 -0.00234 0.00761 -0.00382
O15 -0.00023 0.00015 0.00305
O16 -0.00153 0.00456 -0.00759
O17 0.00174 0.00116 -0.00448
O18 0.00381 -0.00317 0.00453
O19 -0.00028 0.00245 -0.00203
O20 0.02972 -0.01505 -0.01627
O21 0.00009 0.00037 0.00117
O22 -0.00089 -0.00056 0.00166
O23 0.00398 -0.00089 0.00100
O24 0.00281 -0.00479 -0.00394
O25 -0.00756 0.00042 -0.00838
O26 -0.00129 0.00339 -0.00640
O27 -0.00099 0.00418 0.00137
O28 0.00247 -0.01072 0.00153
O29 0.00003 0.00393 0.00413
O30 -0.00770 -0.00593 -0.00670
O31 -0.00108 0.00030 -0.00209
O32 0.00671 0.00108 0.00257
O33 -0.00497 0.00404 0.00710
O34 0.00541 -0.00051 -0.00781
O35 -0.01072 0.00096 -0.00860
O36 -0.00512 0.00289 0.00686
O37 0.00145 0.00094 -0.00339
O38 0.00144 -0.00282 -0.00774
O39 -0.00177 0.00075 0.00306
O40 -0.00351 0.00281 0.00633
O41 -0.00153 -0.00091 0.00057
O42 -0.00093 0.02512 0.00336
V1 0.00599 -0.00696 -0.00950
V2 0.00886 0.00691 0.00537
V3 -0.00397 0.00208 0.00160
V4 0.00270 -0.00382 -0.00217
V5 0.00126 -0.00573 -0.00213
V6 -0.15370 0.07090 -0.17330
V7 -0.00048 0.00239 0.00049
V8 0.00198 -0.00105 -0.00157
V9 -0.02141 0.00155 0.02776
V10 0.00499 -0.00443 -0.00548
V11 0.00820 0.00062 0.00836
V12 -0.00256 -0.01350 -0.00474
Nb1 0.00012 0.00230 -0.00404
Nb2 -0.00149 0.00171 0.01337
Nb3 -0.00888 0.01039 -0.01123
Nb4 0.00529 -0.00912 0.01595
Sn1 0.00358 0.01076 -0.00347
Sn2 0.00046 0.00111 0.00698

O10 moved by 0.00554 0.01394 0.00009
O1 0.00103 -0.00028 0.00245
O2 -0.00712 -0.01719 0.01328
O3 0.00115 0.00186 -0.00319
O4 0.00875 0.00285 0.00558
O5 -0.00052 -0.00121 -0.00050
O6 0.00375 -0.00166 -0.00411
O7 -0.00219 0.01327 0.00439
O8 -0.00225 0.00169 0.00441
O9 0.00273 0.00104 -0.00016
O10 0.01707 -0.09101 0.05222
O11 0.00096 -0.00056 0.00249
O12 -0.00473 0.00392 -0.00043
O13 0.00090 -0.00080 0.00030
O14 -0.00198 0.00789 -0.00248
O15 -0.00027 0.00201 0.00417
O16 -0.00049 0.00574 -0.00703
O17 0.00095 -0.00071 -0.00412
O18 0.00340 -0.00409 0.00562
O19 -0.00083 0.00259 -0.00159
O20 0.00229 -0.00456 -0.00506
O21 -0.00032 0.00053 0.00178
O22 -0.00207 -0.00001 0.00339
O23 0.00186 -0.00028 -0.00054
O24 0.00393 -0.00388 -0.00117
O25 -0.00422 -0.00077 -0.00243
O26 -0.00528 0.00113 -0.00723
O27 -0.00323 -0.00007 0.00150
O28 0.00177 -0.00288 0.00226
O29 0.00045 0.00430 0.00466
O30 0.00016 0.01252 0.00496
O31 -0.00091 -0.00322 -0.00326
O32 0.00480 -0.00203 -0.00456
O33 -0.00280 -0.00081 -0.00376
O34 0.00465 -0.00056 -0.00674
O35 0.00552 -0.00459 0.00429
O36 -0.00421 0.00210 0.00518
O37 0.00139 0.00093 -0.00271
O38 0.00264 -0.00278 -0.00307
O39 -0.00249 0.00108 0.00097
O40 -0.00278 0.00431 0.00187
O41 -0.00113 -0.00050 0.00040
O42 -0.00987 0.00789 -0.01154
V1 0.00308 0.00007 -0.00350
V2 -0.00256 -0.00335 0.00264
V3 0.00698 -0.00091 0.00181
V4 0.00160 -0.00273 -0.00245
V5 0.00151 -0.00688 -0.00337
V6 -0.00851 0.07827 -0.06751
V7 0.00036 0.00280 0.00287
V8 0.00264 0.00021 -0.00098
V9 0.00529 0.01582 0.01619
V10 0.00038 -0.00440 -0.00589
V11 -0.00382 0.00613 0.00446
V12 -0.00289 -0.01018 -0.00364
Nb1 -0.00826 -0.00172 0.00317
Nb2 0.00228 -0.00112 0.00169
Nb3 -0.00878 0.00529 -0.00786
Nb4 0.00410 -0.01028 0.01267
Sn1 -0.00479 -0.00070 -0.00377
Sn2 0.00090 0.00047 0.00301

O10 moved by -0.00554 -0.01394 -0.00009
O1 -0.00173 0.00310 0.00486
O2 -0.00563 0.01604 -0.02310
O3 0.00070 -0.00720 -0.00535
O4 0.00484 -0.00123 0.00573
O5 0.00129 -0.00150 -0.00040
O6 -0.00039 -0.00106 0.00143
O7 -0.00200 -0.01347 -0.00170
O8 -0.00311 0.00180 0.00530
O9 0.00282 0.00108 0.00023
O10 -0.00512 0.08172 -0.03354
O11 -0.00046 -0.00152 0.00401
O12 -0.00349 0.00165 0.00266
O13 0.00058 -0.00071 0.00041
O14 -0.00180 0.00776 -0.00273
O15 -0.00038 0.00144 0.00338
O16 -0.00145 0.00409 -0.00685
O17 0.00121 0.00063 -0.00379
O18 0.00530 -0.00247 0.00583
O19 0.00011 0.00229 -0.00172
O20 -0.00088 0.00208 0.00100
O21 -0.00089 0.00045 0.00183
O22 -0.00424 0.00097 0.00589
O23 0.00063 0.00073 -0.00163
O24 0.00321 -0.00401 -0.00201
O25 -0.00440 -0.00080 -0.00188
O26 -0.00143 0.00399 -0.00629
O27 0.00635 0.00238 -0.00401
O28 0.00234 -0.01239 0.00152
O29 0.00035 0.00377 0.00423
O30 -0.01048 -0.00815 -0.01134
O31 -0.00054 -0.00195 -0.00201
O32 -0.00107 -0.00392 0.00980
O33 0.00085 0.00294 -0.00127
O34 0.00509 -0.00072 -0.00645
O35 0.00134 -0.00032 0.00138
O36 -0.00150 0.00074 0.00270
O37 0.00174 0.00066 -0.00289
O38 0.00156 -0.00257 -0.00645
O39 0.00014 -0.00164 0.00493
O40 -0.00491 0.00422 0.00184
O41 -0.00187 -0.00121 0.00063
O42 0.00906 -0.01062 0.01450
V1 -0.00256 -0.00738 -0.00166
V2 0.01043 0.00667 0.00436
V3 -0.00990 0.01588 0.00502
V4 0.00005 -0.00346 -0.00380
V5 0.00122 -0.00565 -0.00248
V6 0.01006 -0.06967 0.06317
V7 0.00130 0.00297 0.00094
V8 -0.00108 0.00193 -0.00147
V9 -0.00795 -0.02063 -0.01929
V10 -0.00010 -0.00473 -0.00509
V11 -0.00241 0.00399 0.00315
V12 -0.00529 0.00596 -0.00194
Nb1 -0.00181 0.00307 -0.00213
Nb2 0.00476 -0.00405 -0.00183
Nb3 0.00009 0.01325 -0.01198
Nb4 0.00448 -0.00890 0.01254
Sn1 0.00650 0.00241 0.00087
Sn2 0.00046 0.00125 0.00295

O10 moved by 0.00577 -0.00131 0.01378
O1 0.00069 -0.00434 -0.00216
O2 0.04793 0.04704 0.00012
O3 0.00170 -0.00153 -0.00588
O4 -0.00083 -0.00528 0.00365
O5 0.00948 -0.00257 -0.00103
O6 0.00827 -0.00324 -0.01392
O7 -0.01037 0.00411 -0.00448
O8 0.00249 -0.00096 -0.00366
O9 -0.00104 0.00280 -0.01383
O10 -0.23618 0.15530 -0.49855
O11 -0.00361 -0.00110 -0.00016
O12 -0.00181 -0.00098 0.00884
O13 0.00129 -0.00072 0.00075
O14 -0.00131 0.01180 0.00149
O15 -0.00045 0.00828 0.00770
O16 0.00117 0.00563 -0.00362
O17 -0.00132 -0.00364 -0.00025
O18 0.00449 -0.00497 0.00953
O19 -0.00055 0.00193 0.00000
O20 -0.04548 0.01962 0.07645
O21 -0.00129 -0.00002 0.00452
O22 -0.01441 0.00523 0.02295
O23 -0.00431 0.00265 -0.00240
O24 0.00628 -0.00164 0.00785
O25 0.00740 -0.00483 0.02223
O26 -0.00520 0.00410 -0.01547
O27 0.00523 0.00195 -0.00569
O28 0.00153 -0.00195 0.00224
O29 0.00116 0.01500 0.00929
O30 0.01165 0.03869 -0.00184
O31 -0.00003 -0.01356 -0.00749
O32 -0.02150 -0.03724 0.01623
O33 -0.05104 0.01651 -0.00784
O34 0.00281 -0.00074 -0.00129
O35 0.05625 -0.01656 0.02134
O36 0.00510 -0.00202 -0.00786
O37 0.00290 -0.00009 0.00165
O38 0.00420 -0.00200 0.00793
O39 -0.00157 -0.00069 -0.00175
O40 -0.00694 0.00614 -0.01819
O41 -0.00234 -0.00191 0.00160
O42 0.00741 -0.08513 -0.01478
V1 -0.00441 0.00011 0.00885
V2 -0.01544 -0.01298 0.00038
V3 0.00048 0.00943 0.01158
V4 -0.00147 -0.00411 -0.00017
V5 0.00128 -0.00780 -0.00918
V6 0.22162 -0.14864 0.41739
V7 0.00416 0.00652 0.00039
V8 -0.00247 0.00323 0.00205
V9 0.00754 -0.00078 0.02460
V10 0.02164 -0.02073 0.00148
V11 -0.03289 0.02322 -0.00863
V12 -0.00987 0.03435 0.00677
Nb1 -0.00458 0.00302 0.02167
Nb2 0.01903 -0.01878 -0.06023
Nb3 0.02056 0.01785 -0.00767
Nb4 0.00017 -0.01076 -0.00258
Sn1 -0.00498 -0.02325 0.01162
Sn2 0.00175 0.00105 -0.01253

O10 moved by -0.00577 0.00131 -0.01378
O1 -0.00125 0.00707 0.00924
O2 -0.05910 -0.04636 -0.01019
O3 0.00019 -0.00403 -0.00285
O4 0.01418 0.00674 0.00751
O5 -0.00850 -0.00012 0.00005
O6 -0.00433 0.00023 0.01024
O7 0.00610 -0.00487 0.00687
O8 -0.00669 0.00397 0.01150
O9 0.00631 -0.00069 0.01324
O10 0.22846 -0.14575 0.49044
O11 0.00415 -0.00100 0.00645
O12 -0.00645 0.00646 -0.00672
O13 -0.00008 -0.00098 0.00008
O14 -0.00270 0.00569 -0.00628
O15 -0.00023 -0.00481 -0.00006
O16 -0.00287 0.00428 -0.01003
O17 0.00350 0.00356 -0.00756
O18 0.00327 -0.00244 0.00191
O19 -0.00011 0.00268 -0.00323
O20 0.04518 -0.02129 -0.07827
O21 0.00005 0.00093 -0.00082
O22 0.00746 -0.00393 -0.01261
O23 0.00666 -0.00210 0.00014
O24 0.00088 -0.00611 -0.01096
O25 -0.01584 0.00332 -0.02596
O26 -0.00239 0.00084 -0.00455
O27 -0.00187 0.00043 0.00305
O28 0.00259 -0.01314 0.00158
O29 -0.00030 -0.00672 -0.00003
O30 -0.02012 -0.03088 -0.00523
O31 -0.00150 0.00857 0.00203
O32 0.02378 0.02778 -0.01047
O33 0.04622 -0.01385 0.00282
O34 0.00680 -0.00059 -0.01155
O35 -0.04846 0.01093 -0.01615
O36 -0.01063 0.00487 0.01542
O37 0.00025 0.00165 -0.00710
O38 0.00019 -0.00344 -0.01613
O39 -0.00071 0.00011 0.00767
O40 -0.00099 0.00238 0.02077
O41 -0.00058 0.00012 -0.00059
O42 -0.00851 0.08030 0.01644
V1 0.00468 -0.00744 -0.01362
V2 0.02162 0.01559 0.00590
V3 -0.00375 0.00573 -0.00462
V4 0.00445 -0.00360 -0.00275
V5 0.00133 -0.00437 0.00319
V6 -0.20078 0.14075 -0.38709
V7 -0.00264 -0.00068 0.00343
V8 0.00389 -0.00120 -0.00452
V9 -0.00863 -0.00422 -0.03057
V10 -0.02007 0.01116 -0.01260
V11 0.02652 -0.01319 0.01612
V12 0.00176 -0.03797 -0.01178
Nb1 -0.00605 -0.00116 -0.01847
Nb2 -0.01132 0.01304 0.05826
Nb3 -0.02788 0.00122 -0.01199
Nb4 0.00827 -0.00913 0.02694
Sn1 0.00665 0.02440 -0.01365
Sn2 -0.00006 0.00124 0.01775

O11 moved by 0.01500 0.00002 -0.00004
O1 -0.00181 -0.02223 0.00415
O2 -0.00253 0.00142 -0.00540
O3 0.01719 0.02751 0.00591
O4 0.00831 -0.00237 0.00340
O5 0.00468 -0.00396 -0.00067
O6 -0.00913 0.00273 0.02159
O7 -0.00929 0.00298 0.00039
O8 0.03480 -0.01410 -0.02339
O9 0.04008 -0.00874 0.03454
O10 0.00500 -0.00223 0.00585
O11 -0.15496 0.02703 -0.08101
O12 -0.00206 0.00235 -0.00180
O13 -0.00381 -0.00560 0.00440
O14 -0.00025 0.00025 -0.00387
O15 -0.00048 0.00269 0.00222
O16 -0.00134 0.00122 -0.00604
O17 0.00263 0.03849 0.00648
O18 0.01265 0.00257 0.00563
O19 -0.00568 0.00512 -0.00257
O20 0.00487 0.00421 -0.00507
O21 0.02409 -0.01244 0.02592
O22 -0.00741 0.00367 0.01077
O23 -0.00520 0.00313 -0.01017
O24 0.00417 -0.00658 -0.00254
O25 0.00011 -0.00120 0.00438
O26 -0.00633 0.00428 -0.01297
O27 0.00360 0.00344 -0.00267
O28 0.00092 -0.00368 0.00302
O29 0.00126 0.00908 0.00904
O30 -0.00655 0.00224 -0.00332
O31 -0.00020 -0.00278 -0.00178
O32 0.00038 -0.00511 0.00304
O33 0.00230 -0.00116 -0.00077
O34 0.00546 -0.00145 -0.00508
O35 0.00512 -0.00346 0.00327
O36 0.00097 0.00117 0.00102
O37 0.00363 -0.00052 0.00274
O38 0.00519 -0.00311 0.00370
O39 0.00142 -0.00056 0.00770
O40 -0.00371 0.00359 0.00258
O41 -0.03344 -0.02288 0.00141
O42 0.00521 -0.00121 -0.00143
V1 0.00015 0.00567 0.01002
V2 0.01088 -0.00095 -0.00888
V3 0.00142 -0.00860 -0.00519
V4 -0.01249 -0.00044 0.01676
V5 0.01280 0.00160 -0.00871
V6 -0.00721 -0.00251 0.00630
V7 0.05749 -0.00846 0.01187
V8 -0.00492 0.00048 -0.00520
V9 -0.00257 -0.00053 0.00004
V10 -0.00246 -0.00174 -0.02858
V11 -0.00313 0.00856 -0.00337
V12 -0.01119 0.00081 0.00434
Nb1 0.02890 -0.00429 0.01107
Nb2 0.00210 -0.02450 0.00010
Nb3 -0.00010 0.00845 -0.01522
Nb4 0.00356 -0.00073 0.01226
Sn1 0.00169 0.00270 0.00127
Sn2 -0.01481 0.00067 -0.00144

O11 moved by -0.01500 -0.00002 0.00004
O1 0.00125 0.02547 0.00314
O2 -0.01014 -0.00211 -0.00457
O3 -0.01576 -0.03379 -0.01474
O4 0.00525 0.00397 0.00788
O5 -0.00393 0.00130 -0.00024
O6 0.01302 -0.00565 -0.02509
O7 0.00522 -0.00356 0.00218
O8 -0.04102 0.01803 0.03366
O9 -0.03576 0.01110 -0.03543
O10 0.00652 -0.00450 0.01202
O11 0.16168 -0.03054 0.09221
O12 -0.00619 0.00321 0.00414
O13 0.00537 0.00420 -0.00377
O14 -0.00362 0.01601 -0.00124
O15 -0.00018 0.00077 0.00540
O16 -0.00054 0.00870 -0.00779
O17 -0.00062 -0.03938 -0.01469
O18 -0.00433 -0.00945 0.00584
O19 0.00506 -0.00036 -0.00071
O20 -0.00407 -0.00642 0.00192
O21 -0.02592 0.01348 -0.02179
O22 0.00095 -0.00268 -0.00125
O23 0.00779 -0.00276 0.00821
O24 0.00295 -0.00120 -0.00063
O25 -0.00874 -0.00038 -0.00859
O26 -0.00054 0.00068 -0.00178
O27 -0.00049 -0.00116 0.00016
O28 0.00322 -0.01160 0.00074
O29 -0.00056 -0.00123 -0.00020
O30 -0.00326 0.00324 -0.00289
O31 -0.00118 -0.00219 -0.00355
O32 0.00289 -0.00180 0.00246
O33 -0.00488 0.00343 -0.00438
O34 0.00423 0.00015 -0.00810
O35 0.00201 -0.00157 0.00231
O36 -0.00674 0.00169 0.00687
O37 -0.00065 0.00224 -0.00860
O38 -0.00100 -0.00226 -0.01305
O39 -0.00369 -0.00008 -0.00177
O40 -0.00405 0.00498 0.00078
O41 0.03096 0.02157 -0.00073
O42 -0.00617 -0.00179 0.00401
V1 0.00037 -0.01313 -0.01538
V2 -0.00366 0.00408 0.01604
V3 -0.00457 0.02390 0.01218
V4 0.01467 -0.00608 -0.02273
V5 -0.01041 -0.01434 0.00308
V6 0.00980 0.00901 -0.00862
V7 -0.05576 0.01440 -0.00875
V8 0.00659 0.00162 0.00286
V9 0.00028 -0.00450 -0.00370
V10 0.00303 -0.00746 0.01819
V11 -0.00320 0.00138 0.01105
V12 0.00309 -0.00483 -0.00995
Nb1 -0.04318 0.00711 -0.01315
Nb2 0.00529 0.01966 -0.00102
Nb3 -0.00818 0.01032 -0.00445
Nb4 0.00505 -0.01883 0.01277
Sn1 -0.00008 -0.00125 -0.00398
Sn2 0.01655 0.00119 0.00727

O11 moved by 0.00554 0.01394 0.00009
O1 -0.00844 0.01444 -0.00093
O2 -0.00484 0.00116 -0.00505
O3 0.01556 0.01025 0.00471
O4 0.00354 0.00070 0.00639
O5 -0.00197 0.00014 -0.00027
O6 0.00037 -0.00391 0.00229
O7 -0.00441 0.00137 0.00128
O8 -0.00373 -0.00256 0.00356
O9 0.00862 0.00254 0.00427
O10 0.00612 -0.00265 0.00803
O11 -0.03193 -0.06046 0.03080
O12 -0.00389 0.00265 0.00127
O13 -0.00034 -0.00186 0.00092
O14 -0.00210 0.00888 -0.00244
O15 0.00034 0.00568 0.00422
O16 -0.00124 0.00486 -0.00686
O17 0.00490 -0.01018 0.01034
O18 0.00448 -0.00363 0.00606
O19 0.00027 0.00221 -0.00174
O20 0.00378 0.00548 0.00144
O21 -0.00220 -0.00135 0.00203
O22 -0.00438 0.00153 0.00678
O23 0.00155 0.00060 0.00021
O24 0.00246 -0.00229 -0.00236
O25 -0.00312 -0.00092 -0.00037
O26 -0.00356 0.00220 -0.00810
O27 0.00599 0.00581 -0.00329
O28 0.00189 -0.00681 0.00214
O29 0.00021 0.00332 0.00444
O30 -0.00532 0.00245 -0.00340
O31 -0.00041 -0.00154 -0.00262
O32 0.00131 -0.00372 0.00282
O33 -0.00060 0.00058 -0.00242
O34 0.00487 -0.00050 -0.00647
O35 0.00373 -0.00261 0.00260
O36 -0.00210 0.00124 0.00340
O37 0.00155 0.00164 -0.00386
O38 0.00213 -0.00276 -0.00426
O39 -0.00027 -0.00039 0.00499
O40 -0.00413 0.00453 0.00156
O41 -0.00333 0.00078 -0.01365
O42 0.00304 -0.00518 -0.00006
V1 0.00001 -0.01307 -0.00536
V2 0.00503 0.00170 0.00244
V3 -0.00267 -0.00291 -0.00129
V4 0.00078 -0.00320 -0.00244
V5 -0.00232 -0.01104 -0.00133
V6 -0.00556 0.00104 0.00210
V7 0.00751 0.05489 -0.03888
V8 0.00003 0.00056 -0.00138
V9 -0.00148 -0.00207 -0.00086
V10 0.00021 -0.00208 -0.00805
V11 -0.00298 0.00504 0.00296
V12 -0.00399 0.00267 -0.00153
Nb1 0.01196 0.00920 0.00929
Nb2 0.00271 -0.00909 -0.00676
Nb3 -0.00310 0.00851 -0.01102
Nb4 0.00533 -0.01071 0.01307
Sn1 0.00371 -0.00281 -0.00154
Sn2 0.00044 0.00166 0.00222

O11 moved by -0.00554 -0.01394 -0.00009
O1 0.00760 -0.01150 0.00807
O2 -0.00776 -0.00185 -0.00494
O3 -0.01410 -0.01585 -0.01347
O4 0.01008 0.00090 0.00486
O5 0.00275 -0.00283 -0.00065
O6 0.00322 0.00114 -0.00528
O7 0.00022 -0.00190 0.00126
O8 -0.00126 0.00589 0.00571
O9 -0.00297 -0.00052 -0.00418
O10 0.00539 -0.00407 0.00973
O11 0.03221 0.05703 -0.02171
O12 -0.00432 0.00291 0.00103
O13 0.00178 0.00032 -0.00019
O14 -0.00173 0.00714 -0.00270
O15 -0.00101 -0.00222 0.00337
O16 -0.00064 0.00503 -0.00695
O17 -0.00281 0.00998 -0.01799
O18 0.00402 -0.00311 0.00540
O19 -0.00104 0.00263 -0.00156
O20 -0.00279 -0.00754 -0.00464
O21 0.00066 0.00244 0.00161
O22 -0.00219 -0.00047 0.00289
O23 0.00091 -0.00017 -0.00233
O24 0.00470 -0.00557 -0.00078
O25 -0.00542 -0.00066 -0.00370
O26 -0.00339 0.00283 -0.00677
O27 -0.00283 -0.00348 0.00076
O28 0.00222 -0.00836 0.00164
O29 0.00052 0.00466 0.00452
O30 -0.00451 0.00305 -0.00284
O31 -0.00097 -0.00344 -0.00269
O32 0.00191 -0.00327 0.00271
O33 -0.00177 0.00159 -0.00267
O34 0.00485 -0.00080 -0.00669
O35 0.00335 -0.00242 0.00297
O36 -0.00361 0.00162 0.00445
O37 0.00148 0.00003 -0.00185
O38 0.00210 -0.00262 -0.00496
O39 -0.00196 -0.00024 0.00100
O40 -0.00364 0.00404 0.00180
O41 0.00041 -0.00244 0.01499
O42 -0.00402 0.00217 0.00263
V1 0.00054 0.00572 0.00022
V2 0.00232 0.00136 0.00448
V3 -0.00042 0.01794 0.00817
V4 0.00110 -0.00324 -0.00304
V5 0.00507 -0.00145 -0.00447
V6 0.00797 0.00542 -0.00423
V7 -0.00618 -0.04800 0.03909
V8 0.00152 0.00150 -0.00105
V9 -0.00087 -0.00289 -0.00276
V10 0.00023 -0.00700 -0.00300
V11 -0.00329 0.00499 0.00458
V12 -0.00424 -0.00673 -0.00398
Nb1 -0.02125 -0.00752 -0.00725
Nb2 0.00461 0.00380 0.00581
Nb3 -0.00504 0.01024 -0.00876
Nb4 0.00321 -0.00867 0.01192
Sn1 -0.00209 0.00433 -0.00110
Sn2 0.00113 0.00013 0.00353

O11 moved by 0.00577 -0.00131 0.01378
O1 0.00452 -0.04558 0.00236
O2 -0.00365 0.00022 -0.00626
O3 0.02200 0.03625 0.00485
O4 0.00226 -0.00018 0.00382
O5 0.00796 -0.00575 -0.00159
O6 -0.00796 0.00582 0.05341
O7 -0.01108 0.00442 -0.00008
O8 0.02205 -0.00894 -0.03184
O9 0.05235 -0.01365 0.05162
O10 0.00339 -0.00286 0.00548
O11 -0.14442 0.08000 -0.46433
O12 -0.00180 0.00249 -0.01160
O13 -0.00528 -0.00781 0.00709
O14 -0.00010 0.00017 -0.00414
O15 -0.00103 -0.00113 -0.00044
O16 -0.00133 -0.00224 -0.00514
O17 0.00930 0.08539 0.02270
O18 0.01511 0.00467 0.00554
O19 -0.01246 0.00712 -0.00305
O20 0.00723 -0.00177 -0.01736
O21 0.07350 -0.03048 0.01543
O22 -0.01080 0.00628 0.01532
O23 -0.01048 0.00636 -0.02088
O24 0.00382 -0.00788 -0.00729
O25 0.00350 -0.00079 0.00889
O26 -0.00666 0.00461 -0.00996
O27 0.00367 0.00337 -0.00310
O28 -0.00032 0.00186 0.00500
O29 0.00222 0.01220 0.01276
O30 -0.00886 0.00018 -0.00169
O31 -0.00013 -0.00288 -0.00046
O32 0.00037 -0.00516 0.00398
O33 0.00373 -0.00206 0.00076
O34 0.00626 -0.00236 -0.00337
O35 0.00616 -0.00442 0.00444
O36 0.00028 0.00198 0.00316
O37 0.00582 -0.00323 0.01085
O38 0.00891 -0.00446 0.01554
O39 0.00337 -0.00076 0.01091
O40 -0.00321 0.00352 0.00535
O41 -0.06321 -0.05479 0.02441
O42 -0.00090 -0.00101 -0.00095
V1 -0.00042 0.01656 0.02413
V2 0.01875 -0.00381 -0.03033
V3 0.00078 -0.01446 -0.00876
V4 -0.01288 -0.00190 0.01551
V5 0.02955 0.01831 -0.01720
V6 -0.00140 0.00523 0.01142
V7 0.08628 -0.06751 0.37181
V8 -0.00935 0.00045 -0.01203
V9 -0.00210 0.00103 -0.00433
V10 -0.00439 -0.00119 -0.04033
V11 -0.00413 0.01079 -0.00986
V12 -0.00194 -0.00336 0.01004
Nb1 -0.04785 0.01302 -0.01310
Nb2 -0.00392 -0.04393 0.01277
Nb3 0.00262 0.00565 -0.02209
Nb4 0.00398 0.00384 0.01414
Sn1 0.00158 0.00145 0.00373
Sn2 -0.02927 0.00313 -0.00566

O11 moved by -0.00577 0.00131 -0.01378
O1 -0.00515 0.04906 0.00500
O2 -0.00901 -0.00094 -0.00372
O3 -0.02028 -0.04216 -0.01329
O4 0.01115 0.00187 0.00752
O5 -0.00727 0.00311 0.00068
O6 0.01170 -0.00880 -0.05775
O7 0.00702 -0.00496 0.00266
O8 -0.02660 0.01218 0.04135
O9 -0.04770 0.01599 -0.05267
O10 0.00816 -0.00388 0.01259
O11 0.14425 -0.07691 0.44000
O12 -0.00641 0.00309 0.01371
O13 0.00684 0.00639 -0.00641
O14 -0.00375 0.01590 -0.00101
O15 0.00037 0.00455 0.00798
O16 -0.00060 0.01199 -0.00866
O17 -0.00716 -0.08417 -0.03038
O18 -0.00655 -0.01135 0.00588
O19 0.01167 -0.00229 -0.00028
O20 -0.00640 -0.00072 0.01386
O21 -0.07345 0.03089 -0.01174
O22 0.00428 -0.00522 -0.00569
O23 0.01298 -0.00599 0.01881
O24 0.00325 0.00011 0.00399
O25 -0.01197 -0.00080 -0.01290
O26 -0.00036 0.00043 -0.00517
O27 -0.00052 -0.00105 0.00057
O28 0.00445 -0.01718 -0.00123
O29 -0.00157 -0.00438 -0.00383
O30 -0.00088 0.00541 -0.00451
O31 -0.00121 -0.00200 -0.00486
O32 0.00287 -0.00180 0.00154
O33 -0.00651 0.00438 -0.00594
O34 0.00344 0.00100 -0.00980
O35 0.00118 -0.00067 0.00122
O36 -0.00609 0.00092 0.00480
O37 -0.00281 0.00500 -0.01668
O38 -0.00468 -0.00088 -0.02482
O39 -0.00554 0.00004 -0.00476
O40 -0.00453 0.00503 -0.00192
O41 0.05958 0.05261 -0.02363
O42 -0.00028 -0.00204 0.00360
V1 0.00095 -0.02392 -0.02946
V2 -0.01168 0.00691 0.03744
V3 -0.00400 0.02954 0.01553
V4 0.01473 -0.00460 -0.02071
V5 -0.02682 -0.03077 0.01151
V6 0.00407 0.00158 -0.01381
V7 -0.07891 0.06683 -0.33353
V8 0.01092 0.00163 0.00956
V9 -0.00019 -0.00608 0.00071
V10 0.00507 -0.00800 0.02965
V11 -0.00231 -0.00085 0.01734
V12 -0.00592 -0.00079 -0.01556
Nb1 0.03282 -0.01042 0.01225
Nb2 0.01096 0.03851 -0.01332
Nb3 -0.01088 0.01316 0.00227
Nb4 0.00471 -0.02317 0.01100
Sn1 0.00008 -0.00008 -0.00642
Sn2 0.03049 -0.00125 0.01146

O12 moved by 0.01500 0.00002 -0.00004
O1 0.00001 0.00139 0.00320
O2 -0.00809 -0.00157 -0.00551
O3 0.00562 -0.00301 -0.00813
O4 0.02294 0.00588 0.02198
O5 -0.00434 0.00140 -0.00148
O6 0.00314 -0.00184 -0.00293
O7 0.00231 -0.00131 0.00140
O8 -0.00043 0.00177 0.00182
O9 0.00131 0.00160 -0.00264
O10 0.00673 -0.00439 0.01129
O11 0.00231 -0.00165 0.00482
O12 -0.14843 0.06728 -0.11953
O13 0.00046 -0.00088 0.00039
O14 -0.00249 0.01228 -0.00215
O15 -0.00046 -0.00344 0.00305
O16 -0.00518 0.00310 -0.00734
O17 0.00125 -0.00187 -0.00429
O18 0.00740 0.00766 0.01032
O19 0.01808 -0.00212 0.01284
O20 0.00273 -0.00279 -0.00534
O21 0.01065 -0.00552 -0.00623
O22 -0.00380 0.00026 0.00586
O23 0.00184 -0.00101 -0.00124
O24 0.00369 -0.00205 -0.00560
O25 -0.00391 -0.00122 -0.00094
O26 -0.00279 0.00261 -0.00494
O27 0.00367 -0.00165 -0.00412
O28 0.00251 -0.00846 0.00289
O29 -0.00034 0.00209 0.00454
O30 -0.00389 0.00306 -0.00212
O31 -0.00055 -0.00041 -0.00183
O32 0.00207 -0.00331 0.00320
O33 -0.00142 0.00104 -0.00198
O34 0.00403 -0.00014 -0.00493
O35 0.00311 -0.00224 0.00301
O36 -0.03197 0.01287 0.01657
O37 0.00331 -0.00026 0.00275
O38 0.00231 -0.00297 -0.00229
O39 -0.00323 0.00063 0.00163
O40 -0.00302 0.00497 0.00407
O41 0.00356 0.00331 -0.00138
O42 0.00017 -0.02301 0.00029
V1 0.00360 0.00108 -0.00038
V2 0.00124 0.00289 0.00085
V3 -0.00590 0.01004 0.01011
V4 -0.00515 -0.00901 -0.00464
V5 -0.01177 -0.00073 -0.00660
V6 -0.00035 0.01323 0.00101
V7 -0.00806 0.00454 0.00173
V8 0.00325 -0.00154 -0.01079
V9 -0.00120 -0.00296 -0.00463
V10 0.00171 -0.00303 -0.00404
V11 -0.00253 0.00394 0.00243
V12 0.12564 -0.05492 0.12684
Nb1 -0.00998 -0.00170 0.00537
Nb2 0.00254 0.00305 -0.00015
Nb3 -0.00497 0.00960 -0.01288
Nb4 0.00724 -0.01304 0.01478
Sn1 -0.00235 -0.00859 -0.00002
Sn2 0.01617 -0.00893 -0.03798

O12 moved by -0.01500 -0.00002 0.00004
O1 -0.00071 0.00140 0.00407
O2 -0.00457 0.00086 -0.00447
O3 -0.00364 -0.00235 -0.00051
O4 -0.00961 -0.00418 -0.01124
O5 0.00512 -0.00403 0.00058
O6 0.00042 -0.00095 -0.00010
O7 -0.00653 0.00076 0.00113
O8 -0.00473 0.00164 0.00758
O9 0.00422 0.00050 0.00262
O10 0.00473 -0.00235 0.00622
O11 -0.00181 -0.00043 0.00162
O12 0.13965 -0.06310 0.12712
O13 0.00100 -0.00065 0.00033
O14 -0.00133 0.00372 -0.00299
O15 -0.00021 0.00689 0.00454
O16 0.00332 0.00674 -0.00648
O17 0.00090 0.00178 -0.00359
O18 0.00104 -0.01444 0.00108
O19 -0.01871 0.00695 -0.01594
O20 -0.00177 0.00053 0.00192
O21 -0.01199 0.00657 0.01003
O22 -0.00275 0.00080 0.00377
O23 0.00060 0.00148 -0.00095
O24 0.00347 -0.00581 0.00243
O25 -0.00466 -0.00034 -0.00323
O26 -0.00413 0.00242 -0.00965
O27 -0.00048 0.00392 0.00154
O28 0.00160 -0.00675 0.00088
O29 0.00111 0.00588 0.00438
O30 -0.00596 0.00235 -0.00410
O31 -0.00087 -0.00460 -0.00346
O32 0.00119 -0.00356 0.00231
O33 -0.00081 0.00110 -0.00303
O34 0.00573 -0.00116 -0.00825
O35 0.00383 -0.00273 0.00250
O36 0.02656 -0.01020 -0.00872
O37 -0.00024 0.00185 -0.00832
O38 0.00194 -0.00243 -0.00698
O39 0.00096 -0.00122 0.00428
O40 -0.00476 0.00360 -0.00065
O41 -0.00653 -0.00502 0.00240
O42 -0.00115 0.02009 0.00234
V1 -0.00298 -0.00843 -0.00470
V2 0.00610 0.00021 0.00608
V3 0.00283 0.00500 -0.00319
V4 0.00707 0.00260 -0.00103
V5 0.01450 -0.01176 0.00070
V6 0.00291 -0.00676 -0.00303
V7 0.00967 0.00126 0.00209
V8 -0.00171 0.00364 0.00837
V9 -0.00117 -0.00203 0.00098
V10 -0.00134 -0.00603 -0.00697
V11 -0.00371 0.00607 0.00515
V12 -0.13409 0.05246 -0.13681
Nb1 -0.00024 0.00313 -0.00385
Nb2 0.00475 -0.00839 -0.00061
Nb3 -0.00317 0.00914 -0.00691
Nb4 0.00127 -0.00629 0.01028
Sn1 0.00398 0.01012 -0.00271
Sn2 -0.01413 0.01053 0.04315

O12 moved by 0.00554 0.01394 0.00009
O1 0.00003 0.00638 0.00482
O2 -0.00426 0.00199 -0.00495
O3 0.00251 -0.00468 -0.00585
O4 0.00685 -0.01195 0.02105
O5 -0.00003 0.01194 0.00334
O6 0.00210 -0.00137 -0.00169
O7 -0.00250 -0.00021 0.00135
O8 -0.00019 0.00135 0.00146
O9 0.00380 0.00152 -0.00056
O10 0.00478 -0.00215 0.00582
O11 0.00061 -0.00123 0.00362
O12 0.00247 -0.07893 0.01238
O13 0.00122 -0.00027 0.00022
O14 -0.00246 0.01514 -0.00187
O15 -0.00060 0.00098 0.00325
O16 0.00560 0.01102 -0.01711
O17 0.00104 0.00004 -0.00399
O18 0.01318 0.01297 0.01595
O19 0.00231 -0.00066 0.00119
O20 -0.00129 -0.00011 0.00026
O21 -0.00012 -0.00274 0.00151
O22 -0.00365 0.00073 0.00454
O23 -0.00087 0.00199 -0.00347
O24 0.00520 -0.00351 -0.00074
O25 -0.00487 -0.00040 -0.00240
O26 -0.00248 0.00231 -0.00384
O27 -0.00330 -0.00016 0.00177
O28 0.00203 -0.00858 0.00174
O29 0.00032 0.00306 0.00403
O30 -0.00583 0.00160 -0.00308
O31 -0.00064 -0.00159 -0.00201
O32 0.00222 -0.00181 0.00241
O33 0.00037 0.00087 -0.00244
O34 0.00655 -0.00115 -0.00845
O35 0.00188 -0.00188 0.00281
O36 -0.00139 -0.00146 0.00122
O37 0.00169 0.00062 -0.00287
O38 0.00187 -0.00305 -0.00474
O39 -0.00052 -0.00090 0.00352
O40 -0.00346 0.00441 0.00239
O41 -0.00080 -0.00048 0.00019
O42 -0.00982 0.01088 -0.01023
V1 0.00925 -0.01327 -0.00471
V2 0.00435 0.00300 0.00347
V3 0.00103 0.01189 0.00269
V4 -0.00930 -0.01000 -0.00515
V5 -0.00029 -0.00469 -0.00239
V6 0.00311 -0.00657 -0.00133
V7 -0.00031 0.00335 0.00155
V8 -0.00065 0.00246 0.00060
V9 -0.00137 -0.00328 -0.00204
V10 -0.00089 -0.00429 -0.00451
V11 -0.00238 0.00362 0.00333
V12 -0.00767 0.05383 -0.04998
Nb1 -0.00953 -0.00175 0.00329
Nb2 0.00733 -0.00419 -0.00005
Nb3 -0.00409 0.00864 -0.00937
Nb4 -0.00342 -0.01676 0.01408
Sn1 -0.00490 -0.00163 -0.00433
Sn2 0.00016 0.01914 0.03436

O12 moved by -0.00554 -0.01394 -0.00009
O1 -0.00071 -0.00362 0.00247
O2 -0.00856 -0.00285 -0.00503
O3 -0.00065 -0.00080 -0.00274
O4 0.00676 0.01383 -0.00986
O5 0.00074 -0.01497 -0.00438
O6 0.00138 -0.00140 -0.00113
O7 -0.00175 -0.00037 0.00120
O8 -0.00514 0.00210 0.00820
O9 0.00185 0.00054 0.00077
O10 0.00655 -0.00459 0.01054
O11 -0.00009 -0.00087 0.00287
O12 -0.01113 0.08664 -0.01163
O13 0.00025 -0.00124 0.00049
O14 -0.00131 0.00053 -0.00333
O15 -0.00005 0.00258 0.00434
O16 -0.00752 -0.00121 0.00341
O17 0.00109 -0.00018 -0.00393
O18 -0.00437 -0.01915 -0.00426
O19 -0.00302 0.00552 -0.00449
O20 0.00243 -0.00222 -0.00398
O21 -0.00101 0.00368 0.00205
O22 -0.00281 0.00029 0.00490
O23 0.00333 -0.00154 0.00130
O24 0.00193 -0.00436 -0.00246
O25 -0.00382 -0.00114 -0.00201
O26 -0.00431 0.00273 -0.00953
O27 0.00659 0.00254 -0.00439
O28 0.00208 -0.00667 0.00205
O29 0.00053 0.00491 0.00482
O30 -0.00424 0.00325 -0.00304
O31 -0.00088 -0.00348 -0.00320
O32 0.00126 -0.00448 0.00299
O33 -0.00180 0.00111 -0.00257
O34 0.00320 -0.00012 -0.00470
O35 0.00448 -0.00292 0.00278
O36 -0.00459 0.00442 0.00696
O37 0.00146 0.00091 -0.00259
O38 0.00238 -0.00236 -0.00471
O39 -0.00189 0.00037 0.00230
O40 -0.00429 0.00418 0.00125
O41 -0.00222 -0.00124 0.00083
O42 0.00851 -0.01328 0.01263
V1 -0.00887 0.00598 -0.00036
V2 0.00321 0.00032 0.00349
V3 -0.00408 0.00316 0.00432
V4 0.01079 0.00383 -0.00115
V5 0.00304 -0.00790 -0.00359
V6 -0.00022 0.01265 -0.00009
V7 0.00193 0.00249 0.00229
V8 0.00226 -0.00034 -0.00322
V9 -0.00123 -0.00174 -0.00171
V10 0.00093 -0.00464 -0.00657
V11 -0.00361 0.00635 0.00434
V12 0.00050 -0.05994 0.04651
Nb1 -0.00070 0.00328 -0.00218
Nb2 -0.00008 -0.00113 -0.00029
Nb3 -0.00424 0.00992 -0.01050
Nb4 0.01199 -0.00241 0.01107
Sn1 0.00663 0.00312 0.00154
Sn2 0.00112 -0.01809 -0.02910

O12 moved by 0.00577 -0.00131 0.01378
O1 0.00018 0.00277 0.00262
O2 -0.01314 -0.00587 -0.00717
O3 0.00132 -0.00785 -0.00953
O4 0.05864 0.04174 0.01035
O5 -0.00720 0.00394 -0.00617
O6 0.00233 -0.00218 -0.00228
O7 0.00573 -0.00128 0.00110
O8 0.00326 -0.00016 -0.00691
O9 -0.00331 0.00094 -0.00430
O10 0.00838 -0.00643 0.01568
O11 -0.00171 -0.00001 -0.00746
O12 -0.17202 0.09115 -0.47997
O13 -0.00063 -0.00161 0.00136
O14 -0.00222 0.01220 -0.00279
O15 -0.00109 -0.01020 0.00069
O16 -0.02638 -0.02419 0.01192
O17 0.00272 0.00703 -0.00232
O18 0.02372 0.03257 0.01518
O19 0.04344 -0.00810 0.02274
O20 0.00893 -0.00564 -0.01608
O21 -0.03207 0.01240 0.00201
O22 -0.00440 0.00026 0.00783
O23 0.00106 -0.00089 -0.00562
O24 0.00035 -0.00074 -0.02088
O25 -0.00324 -0.00159 0.00165
O26 -0.00134 0.00245 0.00270
O27 0.00435 0.00250 -0.00550
O28 0.00354 -0.01019 0.00546
O29 -0.00206 -0.00077 0.00651
O30 -0.00058 0.00365 0.00041
O31 -0.00052 0.00443 0.00110
O32 0.00366 -0.00304 0.00541
O33 0.00013 0.00012 -0.00024
O34 -0.00224 0.00230 0.00459
O35 0.00095 -0.00126 0.00394
O36 -0.04192 0.01452 0.06553
O37 0.00618 -0.00183 0.01365
O38 0.00415 -0.00307 0.00741
O39 -0.00537 0.00142 0.00323
O40 -0.00085 0.00607 0.01168
O41 0.00110 0.00117 -0.00041
O42 0.00876 -0.07203 -0.01178
V1 0.00268 -0.00247 0.00614
V2 -0.00428 0.00491 -0.00890
V3 -0.00340 0.00994 0.01274
V4 -0.02039 -0.01293 -0.00510
V5 -0.02179 0.00992 -0.01195
V6 -0.00446 0.03650 0.00793
V7 0.00935 -0.00768 0.01093
V8 0.01073 -0.00936 -0.03644
V9 -0.00171 -0.00390 -0.01211
V10 0.00407 0.00107 -0.00652
V11 -0.00052 0.00131 -0.00262
V12 0.15005 -0.10770 0.30896
Nb1 -0.00136 0.00202 0.01571
Nb2 -0.00050 0.00367 0.00603
Nb3 -0.00949 0.01156 -0.02334
Nb4 0.03191 -0.00405 0.01988
Sn1 -0.00589 -0.02252 0.00974
Sn2 -0.00555 0.01504 0.07361

O12 moved by -0.00577 0.00131 -0.01378
O1 -0.00087 0.00010 0.00471
O2 0.00042 0.00506 -0.00278
O3 0.00044 0.00250 0.00106
O4 -0.04621 -0.04110 0.00104
O5 0.00809 -0.00642 0.00539
O6 0.00102 -0.00053 -0.00038
O7 -0.01016 0.00073 0.00146
O8 -0.00864 0.00363 0.01663
O9 0.00896 0.00114 0.00453
O10 0.00292 -0.00033 0.00073
O11 0.00223 -0.00208 0.01405
O12 0.17991 -0.09989 0.49846
O13 0.00212 0.00010 -0.00064
O14 -0.00154 0.00336 -0.00243
O15 0.00041 0.01362 0.00684
O16 0.02435 0.03380 -0.02565
O17 -0.00059 -0.00725 -0.00562
O18 -0.01518 -0.03908 -0.00393
O19 -0.04366 0.01296 -0.02566
O20 -0.00785 0.00332 0.01246
O21 0.03130 -0.01162 0.00134
O22 -0.00197 0.00071 0.00149
O23 0.00133 0.00138 0.00336
O24 0.00683 -0.00712 0.01781
O25 -0.00540 0.00001 -0.00598
O26 -0.00546 0.00264 -0.01626
O27 -0.00131 -0.00014 0.00305
O28 0.00054 -0.00502 -0.00171
O29 0.00292 0.00883 0.00234
O30 -0.00969 0.00104 -0.00654
O31 -0.00095 -0.00960 -0.00635
O32 -0.00007 -0.00306 -0.00008
O33 -0.00188 0.00198 -0.00487
O34 0.01208 -0.00364 -0.01790
O35 0.00575 -0.00365 0.00173
O36 0.03741 -0.01206 -0.05916
O37 -0.00313 0.00342 -0.01936
O38 0.00005 -0.00233 -0.01712
O39 0.00321 -0.00206 0.00279
O40 -0.00690 0.00244 -0.00811
O41 -0.00396 -0.00273 0.00137
O42 -0.00979 0.07052 0.01500
V1 -0.00201 -0.00512 -0.01126
V2 0.01219 -0.00166 0.01598
V3 0.00054 0.00509 -0.00612
V4 0.02220 0.00687 -0.00108
V5 0.02451 -0.02253 0.00621
V6 0.00733 -0.03058 -0.00943
V7 -0.00803 0.01360 -0.00718
V8 -0.00947 0.01171 0.03450
V9 -0.00089 -0.00119 0.00847
V10 -0.00394 -0.01019 -0.00455
V11 -0.00566 0.00880 0.01024
V12 -0.17279 0.11508 -0.34140
Nb1 -0.00875 -0.00060 -0.01480
Nb2 0.00779 -0.00885 -0.00637
Nb3 0.00101 0.00702 0.00356
Nb4 -0.02353 -0.01521 0.00542
Sn1 0.00753 0.02441 -0.01277
Sn2 0.00488 -0.01024 -0.05648

O13 moved by 0.01500 0.00002 -0.00004
O1 -0.00410 -0.00793 0.00667
O2 -0.00411 -0.00061 -0.00661
O3 0.00010 0.00598 -0.00361
O4 0.00734 0.00158 0.00551
O5 -0.00114 -0.00132 -0.00001
O6 -0.00528 -0.00208 0.00692
O7 -0.00220 0.00035 0.00124
O8 -0.00068 -0.00023 -0.00336
O9 -0.03111 0.01314 -0.05051
O10 0.00942 -0.00455 0.00889
O11 -0.00435 -0.00031 -0.00140
O12 -0.00435 0.00340 -0.00018
O13 -0.32372 -0.24004 0.11132
O14 0.00000 0.00573 -0.00424
O15 -0.00129 0.01037 0.00439
O16 -0.00075 0.00554 -0.00699
O17 -0.00280 -0.00901 -0.00053
O18 0.00635 -0.00347 0.00439
O19 -0.00078 0.00314 -0.00184
O20 0.00273 -0.00356 -0.01028
O21 -0.00209 0.00052 0.00223
O22 -0.00996 0.00013 0.01164
O23 -0.00365 0.00095 -0.00569
O24 0.00338 -0.00329 -0.00296
O25 -0.03465 0.01093 -0.05411
O26 -0.00010 0.00140 -0.00717
O27 0.00486 0.00414 -0.00089
O28 0.00174 -0.00872 0.00216
O29 -0.00546 0.05318 0.02855
O30 -0.00036 0.00019 -0.00249
O31 -0.00997 0.04650 0.02292
O32 0.00741 -0.00589 0.00350
O33 0.05818 -0.01422 -0.00158
O34 0.00706 0.00495 -0.00725
O35 0.06396 -0.01663 0.00418
O36 -0.00087 0.00597 0.00318
O37 0.00232 0.00440 -0.00255
O38 0.00395 -0.00907 -0.00355
O39 0.00011 0.00292 0.00404
O40 -0.00330 -0.00239 0.00220
O41 0.00190 0.00236 0.00099
O42 0.00120 -0.00313 -0.00030
V1 0.00081 -0.00182 -0.00275
V2 0.00490 0.01020 -0.00373
V3 -0.00419 -0.00076 0.00044
V4 -0.00587 0.00027 0.00354
V5 -0.00098 -0.01480 -0.00550
V6 -0.00621 0.00669 0.00664
V7 0.00145 0.00444 0.00180
V8 -0.00820 -0.03796 0.00004
V9 -0.05154 0.00900 -0.00932
V10 0.13765 0.07788 -0.04940
V11 0.13969 0.10041 -0.03682
V12 -0.00643 -0.00467 -0.00098
Nb1 0.03177 -0.00260 0.01678
Nb2 0.03940 -0.00529 0.01744
Nb3 -0.00284 0.01836 -0.01593
Nb4 0.00120 -0.01325 0.01467
Sn1 0.00223 0.00119 0.00100
Sn2 0.00221 0.00137 0.00526

O13 moved by -0.01500 -0.00002 0.00004
O1 0.00337 0.01067 0.00044
O2 -0.00837 0.00003 -0.00338
O3 0.00179 -0.01128 -0.00498
O4 0.00618 -0.00003 0.00574
O5 0.00198 -0.00140 -0.00094
O6 0.00886 -0.00067 -0.01013
O7 -0.00200 -0.00085 0.00128
O8 -0.00430 0.00357 0.01245
O9 0.03706 -0.01087 0.05072
O10 0.00216 -0.00213 0.00956
O11 0.00487 -0.00178 0.00787
O12 -0.00385 0.00214 0.00244
O13 0.32545 0.23828 -0.11131
O14 -0.00386 0.01050 -0.00088
O15 0.00060 -0.00698 0.00320
O16 -0.00108 0.00436 -0.00679
O17 0.00498 0.00894 -0.00719
O18 0.00204 -0.00337 0.00708
O19 0.00000 0.00167 -0.00145
O20 -0.00195 0.00138 0.00717
O21 0.00087 0.00045 0.00144
O22 0.00340 0.00086 -0.00183
O23 0.00606 -0.00048 0.00350
O24 0.00375 -0.00454 -0.00023
O25 0.02570 -0.01265 0.04970
O26 -0.00693 0.00359 -0.00836
O27 -0.00174 -0.00183 -0.00163
O28 0.00237 -0.00645 0.00162
O29 0.00656 -0.04600 -0.02022
O30 -0.00947 0.00545 -0.00378
O31 0.00814 -0.05074 -0.02762
O32 -0.00420 -0.00122 0.00207
O33 -0.06224 0.01652 -0.00346
O34 0.00268 -0.00628 -0.00593
O35 -0.05536 0.01155 0.00133
O36 -0.00486 -0.00309 0.00471
O37 0.00066 -0.00270 -0.00321
O38 0.00023 0.00375 -0.00556
O39 -0.00228 -0.00361 0.00203
O40 -0.00438 0.01087 0.00108
O41 -0.00481 -0.00403 0.00000
O42 -0.00221 -0.00001 0.00287
V1 -0.00023 -0.00538 -0.00226
V2 0.00257 -0.00725 0.01064
V3 0.00111 0.01568 0.00633
V4 0.00793 -0.00685 -0.00866
V5 0.00374 0.00237 -0.00025
V6 0.00853 -0.00007 -0.00921
V7 0.00011 0.00121 0.00193
V8 0.00973 0.04005 -0.00249
V9 0.04934 -0.01395 0.00573
V10 -0.14570 -0.09552 0.04306
V11 -0.13768 -0.08167 0.04044
V12 -0.00172 0.00070 -0.00450
Nb1 -0.04215 0.00403 -0.01479
Nb2 -0.03193 -0.00001 -0.01868
Nb3 -0.00548 0.00050 -0.00387
Nb4 0.00732 -0.00621 0.01033
Sn1 -0.00066 0.00030 -0.00350
Sn2 -0.00070 0.00048 0.00032

O13 moved by 0.00554 0.01394 0.00009
O1 -0.00479 -0.01178 0.00518
O2 -0.00427 -0.00119 -0.00654
O3 0.00032 0.00881 -0.00355
O4 0.00787 0.00264 0.00568
O5 -0.00032 -0.00156 0.00057
O6 -0.00902 0.00151 0.00406
O7 -0.00368 0.00117 0.00145
O8 0.00020 -0.00100 -0.00610
O9 -0.03112 0.01574 -0.06041
O10 0.00963 -0.00480 0.00846
O11 -0.00597 -0.00001 -0.00363
O12 -0.00428 0.00353 -0.00007
O13 -0.34053 -0.33542 0.13147
O14 0.00045 0.00459 -0.00463
O15 -0.00110 0.01287 0.00437
O16 -0.00043 0.00662 -0.00682
O17 -0.00347 -0.01282 -0.00200
O18 0.00618 -0.00394 0.00452
O19 -0.00211 0.00394 -0.00176
O20 0.00362 -0.00446 -0.01297
O21 -0.00127 0.00034 0.00287
O22 -0.01327 0.00368 0.00889
O23 -0.00529 0.00120 -0.00789
O24 0.00344 -0.00314 -0.00300
O25 -0.03426 0.01339 -0.06418
O26 0.00010 0.00115 -0.00753
O27 0.00537 0.00467 -0.00085
O28 0.00058 -0.00169 0.00300
O29 0.00612 0.06355 0.02386
O30 -0.00197 -0.00211 -0.00249
O31 0.00159 0.05880 0.01939
O32 0.00645 -0.00768 0.00352
O33 0.06405 -0.03321 0.00532
O34 0.00779 0.00607 -0.00769
O35 0.07198 -0.03692 0.01096
O36 -0.00029 0.00693 0.00285
O37 0.00256 0.00548 -0.00273
O38 -0.00070 -0.00508 -0.00274
O39 0.00061 0.00382 0.00424
O40 -0.00773 0.00177 0.00363
O41 0.00254 0.00306 0.00095
O42 0.00156 -0.00402 -0.00061
V1 0.00017 0.00023 -0.00151
V2 0.01249 0.00517 -0.00360
V3 -0.00419 -0.00354 -0.00018
V4 -0.00665 0.00169 0.00527
V5 -0.00095 -0.01757 -0.00569
V6 -0.00699 0.00806 0.00851
V7 0.00068 0.00633 0.00292
V8 -0.00957 -0.04621 -0.00013
V9 -0.05771 0.01205 -0.00977
V10 0.12366 0.12477 -0.05154
V11 0.13892 0.15829 -0.04368
V12 -0.00744 -0.00521 -0.00066
Nb1 0.03615 -0.00259 0.02624
Nb2 0.04345 -0.00480 0.02676
Nb3 0.00476 0.01262 -0.01633
Nb4 0.00005 -0.01399 0.01517
Sn1 0.00299 0.00011 -0.00157
Sn2 0.00302 0.00012 0.00274

O13 moved by -0.00554 -0.01394 -0.00009
O1 0.00405 0.01450 0.00183
O2 -0.00821 0.00058 -0.00346
O3 0.00157 -0.01397 -0.00500
O4 0.00570 -0.00108 0.00556
O5 0.00116 -0.00118 -0.00152
O6 0.01253 -0.00418 -0.00721
O7 -0.00045 -0.00168 0.00110
O8 -0.00522 0.00436 0.01526
O9 0.03698 -0.01346 0.06077
O10 0.00193 -0.00191 0.00985
O11 0.00651 -0.00207 0.01012
O12 -0.00390 0.00202 0.00240
O13 0.34114 0.33253 -0.13125
O14 -0.00432 0.01157 -0.00051
O15 0.00040 -0.00960 0.00318
O16 -0.00144 0.00329 -0.00696
O17 0.00566 0.01277 -0.00562
O18 0.00221 -0.00288 0.00696
O19 0.00127 0.00087 -0.00155
O20 -0.00280 0.00224 0.00979
O21 0.00003 0.00066 0.00081
O22 0.00676 -0.00275 0.00086
O23 0.00768 -0.00074 0.00568
O24 0.00367 -0.00470 -0.00025
O25 0.02537 -0.01511 0.05955
O26 -0.00707 0.00388 -0.00783
O27 -0.00232 -0.00243 -0.00163
O28 0.00352 -0.01346 0.00079
O29 -0.00577 -0.05699 -0.01529
O30 -0.00812 0.00738 -0.00372
O31 -0.00273 -0.06225 -0.02421
O32 -0.00299 0.00099 0.00192
O33 -0.06828 0.03669 -0.01092
O34 0.00196 -0.00746 -0.00559
O35 -0.06294 0.03060 -0.00489
O36 -0.00551 -0.00399 0.00513
O37 0.00028 -0.00365 -0.00335
O38 0.00475 -0.00011 -0.00648
O39 -0.00260 -0.00458 0.00214
O40 0.00017 0.00658 -0.00026
O41 -0.00537 -0.00465 -0.00001
O42 -0.00257 0.00094 0.00319
V1 0.00047 -0.00731 -0.00345
V2 -0.00463 -0.00221 0.01064
V3 0.00107 0.01845 0.00667
V4 0.00873 -0.00823 -0.01050
V5 0.00373 0.00514 0.00023
V6 0.00928 -0.00147 -0.01096
V7 0.00083 -0.00078 0.00076
V8 0.01109 0.04819 -0.00231
V9 0.05540 -0.01708 0.00620
V10 -0.13628 -0.14475 0.04697
V11 -0.13131 -0.13611 0.04528
V12 -0.00073 0.00119 -0.00491
Nb1 -0.04652 0.00385 -0.02422
Nb2 -0.03595 -0.00032 -0.02800
Nb3 -0.01347 0.00623 -0.00360
Nb4 0.00851 -0.00545 0.00993
Sn1 -0.00147 0.00142 -0.00090
Sn2 -0.00145 0.00168 0.00282

O13 moved by 0.00577 -0.00131 0.01378
O1 0.00064 0.00275 0.00901
O2 -0.00712 -0.00066 -0.00481
O3 0.00106 -0.00500 -0.00402
O4 0.00685 0.00093 0.00574
O5 -0.00039 -0.00082 -0.00014
O6 0.00537 -0.00482 -0.00154
O7 -0.00138 -0.00072 0.00136
O8 -0.00365 0.00219 0.00752
O9 -0.00508 -0.00959 0.00674
O10 0.00598 -0.00352 0.00851
O11 0.00267 -0.00182 0.00704
O12 -0.00418 0.00284 0.00161
O13 -0.00127 0.02046 -0.05500
O14 -0.00215 0.00815 -0.00245
O15 -0.00026 -0.00046 0.00406
O16 -0.00084 0.00502 -0.00689
O17 0.00206 0.00136 0.00213
O18 0.00371 -0.00348 0.00587
O19 0.00046 0.00198 -0.00151
O20 -0.00051 -0.00062 0.00081
O21 -0.00148 0.00110 0.00205
O22 0.00001 -0.00299 0.00487
O23 0.00361 -0.00055 0.00252
O24 0.00346 -0.00386 -0.00104
O25 -0.01271 -0.01111 0.00276
O26 -0.00306 0.00243 -0.00636
O27 0.00227 0.00170 -0.00133
O28 0.00240 -0.00929 0.00140
O29 0.00528 0.00502 -0.00182
O30 -0.00452 0.00279 -0.00325
O31 0.00346 -0.00068 -0.00797
O32 0.00224 -0.00275 0.00256
O33 -0.00055 0.00899 -0.00796
O34 0.00468 -0.00085 -0.00703
O35 0.00327 0.00560 -0.00226
O36 -0.00310 0.00130 0.00372
O37 0.00120 0.00076 -0.00342
O38 0.00068 -0.00137 -0.00711
O39 -0.00160 -0.00025 0.00228
O40 -0.00521 0.00576 -0.00030
O41 -0.00072 -0.00020 0.00039
O42 -0.00080 -0.00091 0.00145
V1 -0.00099 -0.00724 -0.00774
V2 0.00105 0.00349 0.00849
V3 -0.00206 0.00851 0.00426
V4 0.00183 -0.00323 -0.00476
V5 0.00073 -0.00540 -0.00222
V6 0.00258 0.00289 -0.00230
V7 -0.00042 -0.00102 -0.00342
V8 0.00177 0.00069 -0.00108
V9 -0.00110 -0.00264 -0.00140
V10 0.00263 -0.01670 0.02892
V11 0.00747 -0.00154 0.03468
V12 -0.00373 -0.00222 -0.00322
Nb1 -0.01054 0.00515 -0.00773
Nb2 -0.00071 0.00170 -0.00868
Nb3 -0.00697 0.01153 -0.00522
Nb4 0.00473 -0.00961 0.01221
Sn1 0.00157 0.00035 -0.00179
Sn2 0.00141 0.00047 0.00282

O13 moved by -0.00577 0.00131 -0.01378
O1 -0.00129 0.00007 -0.00160
O2 -0.00572 -0.00021 -0.00516
O3 0.00080 -0.00054 -0.00457
O4 0.00671 0.00068 0.00557
O5 0.00116 -0.00187 -0.00075
O6 -0.00180 0.00197 -0.00133
O7 -0.00290 0.00012 0.00118
O8 -0.00172 0.00128 0.00222
O9 0.01060 0.01138 -0.00621
O10 0.00534 -0.00324 0.00777
O11 -0.00217 -0.00027 -0.00056
O12 -0.00405 0.00274 0.00055
O13 0.00284 -0.02184 0.05601
O14 -0.00159 0.00746 -0.00275
O15 -0.00040 0.00409 0.00354
O16 -0.00104 0.00482 -0.00698
O17 0.00004 -0.00149 -0.01020
O18 0.00505 -0.00307 0.00558
O19 -0.00118 0.00293 -0.00177
O20 0.00167 -0.00172 -0.00457
O21 0.00031 -0.00015 0.00156
O22 -0.00655 0.00410 0.00461
O23 -0.00118 0.00102 -0.00472
O24 0.00370 -0.00401 -0.00209
O25 0.00416 0.00983 -0.00744
O26 -0.00374 0.00260 -0.00696
O27 0.00100 0.00069 -0.00126
O28 0.00171 -0.00597 0.00237
O29 -0.00441 0.00304 0.01080
O30 -0.00541 0.00223 -0.00290
O31 -0.00497 -0.00450 0.00261
O32 0.00111 -0.00373 0.00291
O33 -0.00061 -0.00720 0.00315
O34 0.00511 -0.00041 -0.00614
O35 0.00280 -0.01021 0.00763
O36 -0.00261 0.00153 0.00416
O37 0.00200 0.00073 -0.00196
O38 0.00358 -0.00404 -0.00229
O39 -0.00084 -0.00026 0.00343
O40 -0.00257 0.00283 0.00388
O41 -0.00234 -0.00156 0.00066
O42 -0.00031 -0.00161 0.00119
V1 0.00145 -0.00019 0.00260
V2 0.00632 -0.00020 -0.00151
V3 -0.00098 0.00660 0.00282
V4 -0.00031 -0.00292 -0.00159
V5 0.00204 -0.00721 -0.00384
V6 0.00035 0.00322 0.00092
V7 0.00211 0.00690 0.00729
V8 -0.00023 0.00149 -0.00139
V9 -0.00148 -0.00234 -0.00236
V10 -0.00066 0.00969 -0.04132
V11 -0.01552 0.00946 -0.02600
V12 -0.00437 -0.00208 -0.00233
Nb1 0.00023 -0.00360 0.00875
Nb2 0.00807 -0.00711 0.00841
Nb3 -0.00113 0.00708 -0.01462
Nb4 0.00373 -0.00955 0.01295
Sn1 0.00020 0.00126 -0.00105
Sn2 -0.00010 0.00126 0.00312

O14 moved by 0.01500 0.00002 -0.00004
O1 0.00036 0.00203 0.00279
O2 -0.00402 0.00150 -0.00105
O3 0.00082 -0.00610 -0.00535
O4 0.00600 0.00018 0.00632
O5 -0.00138 0.00061 -0.00198
O6 0.00313 -0.00216 -0.00365
O7 -0.00011 -0.00103 0.00225
O8 0.00332 -0.00972 -0.00647
O9 0.00158 0.00134 -0.00187
O10 0.00632 -0.00359 0.01005
O11 0.00197 -0.00190 0.00441
O12 -0.00465 0.00237 0.00093
O13 0.00267 0.00105 -0.00059
O14 -0.06186 0.10280 0.00247
O15 0.00099 0.00137 0.00365
O16 -0.01892 0.00583 -0.00808
O17 0.00250 0.00042 -0.00398
O18 -0.01284 0.00489 0.00492
O19 -0.00046 0.00075 -0.00164
O20 0.00186 -0.00117 -0.00209
O21 -0.00039 -0.00117 0.00191
O22 -0.00127 0.00024 0.00352
O23 0.00678 0.00162 -0.00346
O24 0.00471 -0.01192 0.00819
O25 0.00378 0.00074 -0.00454
O26 -0.00330 -0.00856 0.00183
O27 0.00345 0.00288 -0.00221
O28 0.00197 -0.00785 0.00148
O29 0.00044 0.00239 0.00373
O30 -0.00533 0.00226 -0.00258
O31 -0.00043 -0.00239 -0.00330
O32 0.00336 -0.00204 0.00691
O33 0.00128 0.00041 -0.00160
O34 0.00978 -0.00713 -0.01306
O35 0.00114 -0.00080 0.00133
O36 -0.00264 0.00118 0.00322
O37 0.00262 0.00013 -0.00224
O38 0.00158 -0.00326 -0.00521
O39 -0.00205 -0.00008 0.00121
O40 -0.00362 0.00422 0.00279
O41 -0.00155 -0.00248 0.00079
O42 -0.00077 -0.00057 0.00120
V1 -0.00149 -0.00675 0.00158
V2 0.00365 0.00225 0.00468
V3 -0.00321 0.00864 0.00539
V4 0.04486 -0.04385 -0.00329
V5 -0.00046 -0.00336 -0.00356
V6 -0.00184 0.00067 -0.00264
V7 -0.00111 0.00534 0.00072
V8 -0.00093 0.00302 0.00332
V9 0.00160 -0.00328 -0.00715
V10 -0.00175 -0.00411 -0.00390
V11 -0.00452 0.00211 0.00851
V12 -0.00322 -0.00205 -0.00223
Nb1 -0.00919 0.00549 0.01058
Nb2 -0.00744 -0.00251 -0.00245
Nb3 -0.00698 0.00697 -0.01063
Nb4 0.03825 -0.04610 0.00702
Sn1 0.00406 -0.00003 -0.00848
Sn2 0.00293 0.01024 0.00160

O14 moved by -0.01500 -0.00002 0.00004
O1 -0.00108 0.00070 0.00444
O2 -0.00849 -0.00210 -0.00896
O3 0.00105 0.00070 -0.00326
O4 0.00753 0.00139 0.00493
O5 0.00218 -0.00329 0.00105
O6 0.00054 -0.00068 0.00045
O7 -0.00414 0.00051 0.00026
O8 -0.00842 0.01288 0.01567
O9 0.00393 0.00075 0.00177
O10 0.00530 -0.00306 0.00826
O11 -0.00149 -0.00020 0.00202
O12 -0.00356 0.00317 0.00128
O13 -0.00125 -0.00261 0.00133
O14 0.05823 -0.08681 -0.00748
O15 -0.00166 0.00216 0.00397
O16 0.01709 0.00411 -0.00569
O17 -0.00035 -0.00053 -0.00388
O18 0.02124 -0.01182 0.00651
O19 -0.00028 0.00407 -0.00164
O20 -0.00104 -0.00102 -0.00108
O21 -0.00081 0.00213 0.00174
O22 -0.00540 0.00087 0.00630
O23 -0.00427 -0.00111 0.00123
O24 0.00251 0.00420 -0.01126
O25 -0.01248 -0.00232 0.00054
O26 -0.00389 0.01335 -0.01735
O27 -0.00024 -0.00049 -0.00036
O28 0.00215 -0.00731 0.00230
O29 0.00035 0.00562 0.00523
O30 -0.00423 0.00366 -0.00366
O31 -0.00102 -0.00263 -0.00201
O32 -0.00043 -0.00542 -0.00130
O33 -0.00390 0.00182 -0.00350
O34 0.00006 0.00594 -0.00016
O35 0.00609 -0.00430 0.00421
O36 -0.00304 0.00169 0.00458
O37 0.00044 0.00145 -0.00329
O38 0.00272 -0.00215 -0.00384
O39 -0.00022 -0.00050 0.00465
O40 -0.00418 0.00437 0.00045
O41 -0.00144 0.00075 0.00024
O42 -0.00025 -0.00257 0.00136
V1 0.00204 -0.00060 -0.00659
V2 0.00338 0.00071 0.00217
V3 0.00016 0.00630 0.00157
V4 -0.04368 0.03970 -0.00168
V5 0.00321 -0.00913 -0.00239
V6 0.00420 0.00596 0.00022
V7 0.00274 0.00048 0.00308
V8 0.00246 -0.00089 -0.00576
V9 -0.00382 -0.00161 0.00356
V10 0.00229 -0.00502 -0.00715
V11 -0.00181 0.00794 -0.00096
V12 -0.00496 -0.00195 -0.00317
Nb1 -0.00106 -0.00389 -0.00880
Nb2 0.01485 -0.00295 0.00142
Nb3 -0.00088 0.01188 -0.00913
Nb4 -0.02904 0.02460 0.01762
Sn1 -0.00242 0.00148 0.00589
Sn2 -0.00148 -0.00837 0.00405

O14 moved by 0.00554 0.01394 0.00009
O1 -0.00453 -0.01243 0.00334
O2 -0.00803 -0.01001 -0.00475
O3 0.00162 0.01274 0.00050
O4 0.01170 0.00665 0.00267
O5 0.01360 -0.00584 -0.00649
O6 -0.00314 0.00089 0.00566
O7 -0.00912 0.00188 -0.00238
O8 -0.04577 0.01441 0.07071
O9 0.00596 0.00019 0.00600
O10 0.00625 -0.00350 0.01235
O11 -0.00665 0.00228 -0.00092
O12 -0.00049 0.00840 0.00442
O13 -0.00089 -0.00280 0.00112
O14 0.06424 -0.52093 -0.05154
O15 -0.00321 0.00152 0.00478
O16 0.04843 0.04397 -0.00242
O17 -0.00134 -0.00171 -0.00325
O18 0.05102 0.04214 0.01202
O19 -0.00381 0.01370 -0.00332
O20 0.00054 -0.00257 0.00007
O21 -0.00205 0.01037 0.00044
O22 -0.00188 -0.00154 0.00558
O23 0.00363 -0.00234 -0.00221
O24 -0.01574 0.01030 -0.05958
O25 -0.00253 -0.00524 -0.00066
O26 -0.02518 0.01749 -0.07505
O27 0.00190 0.00141 -0.00161
O28 0.00205 0.00072 0.00472
O29 0.00066 0.01414 0.00868
O30 0.00022 0.00998 -0.00579
O31 -0.00248 -0.01211 -0.00369
O32 0.00306 -0.01672 0.00981
O33 -0.01357 0.00323 -0.00637
O34 -0.04314 0.00737 0.05520
O35 0.01774 -0.00917 0.00137
O36 -0.00475 0.00381 0.00793
O37 -0.00400 0.00426 -0.00624
O38 0.00535 0.00317 -0.00301
O39 0.00132 -0.00020 0.00926
O40 -0.00402 0.00360 -0.00034
O41 -0.00330 0.00496 0.00033
O42 0.00040 -0.00049 0.00289
V1 -0.00713 0.01000 0.00322
V2 0.00025 -0.00867 -0.00054
V3 0.00156 -0.00135 -0.00305
V4 -0.01552 0.22378 0.01179
V5 0.01186 -0.01851 0.00106
V6 0.00019 0.00901 -0.00596
V7 0.00877 -0.00638 0.00594
V8 0.01272 -0.01045 -0.02470
V9 -0.00242 0.00806 0.02388
V10 0.00622 -0.01077 -0.01105
V11 -0.00925 0.02031 0.00448
V12 -0.00889 -0.00742 -0.00654
Nb1 0.01593 -0.01319 -0.03990
Nb2 0.00117 0.00597 -0.00245
Nb3 -0.00762 0.01194 -0.01486
Nb4 -0.01572 0.20316 0.02702
Sn1 -0.00263 0.00735 0.02898
Sn2 -0.01957 -0.05882 0.01245

O14 moved by -0.00554 -0.01394 -0.00009
O1 0.00385 0.01536 0.00391
O2 -0.00425 0.00943 -0.00500
O3 0.00024 -0.01816 -0.00911
O4 0.00183 -0.00509 0.00858
O5 -0.01284 0.00306 0.00563
O6 0.00673 -0.00369 -0.00875
O7 0.00484 -0.00241 0.00488
O8 0.04133 -0.01077 -0.06243
O9 -0.00057 0.00198 -0.00625
O10 0.00534 -0.00319 0.00603
O11 0.00714 -0.00436 0.00733
O12 -0.00776 -0.00288 -0.00238
O13 0.00243 0.00136 -0.00042
O14 -0.06877 0.54031 0.04556
O15 0.00252 0.00176 0.00277
O16 -0.04967 -0.03366 -0.01130
O17 0.00352 0.00179 -0.00456
O18 -0.04357 -0.04981 -0.00072
O19 0.00326 -0.00897 0.00006
O20 0.00032 0.00038 -0.00325
O21 0.00067 -0.00937 0.00318
O22 -0.00469 0.00259 0.00410
O23 -0.00130 0.00277 0.00016
O24 0.02252 -0.01819 0.05555
O25 -0.00574 0.00368 -0.00343
O26 0.01873 -0.01237 0.06132
O27 0.00119 0.00085 -0.00090
O28 0.00209 -0.01609 -0.00096
O29 0.00017 -0.00602 0.00034
O30 -0.01004 -0.00434 -0.00047
O31 0.00099 0.00690 -0.00169
O32 -0.00011 0.00962 -0.00452
O33 0.01065 -0.00087 0.00123
O34 0.05196 -0.00877 -0.06712
O35 -0.01014 0.00406 0.00421
O36 -0.00094 -0.00095 -0.00010
O37 0.00706 -0.00264 0.00069
O38 -0.00109 -0.00853 -0.00595
O39 -0.00359 -0.00046 -0.00332
O40 -0.00377 0.00494 0.00363
O41 0.00034 -0.00667 0.00068
O42 -0.00144 -0.00242 -0.00032
V1 0.00783 -0.01731 -0.00851
V2 0.00706 0.01178 0.00734
V3 -0.00455 0.01639 0.00995
V4 0.02232 -0.25077 -0.01949
V5 -0.00919 0.00622 -0.00691
V6 0.00193 -0.00264 0.00346
V7 -0.00710 0.01201 -0.00218
V8 -0.01112 0.01252 0.02203
V9 0.00031 -0.01339 -0.02783
V10 -0.00557 0.00140 0.00010
V11 0.00261 -0.01013 0.00323
V12 0.00077 0.00332 0.00119
Nb1 -0.02617 0.01462 0.04187
Nb2 0.00601 -0.01134 0.00141
Nb3 -0.00040 0.00708 -0.00484
Nb4 0.02058 -0.20516 0.00065
Sn1 0.00417 -0.00561 -0.03161
Sn2 0.02108 0.06084 -0.00677

O14 moved by 0.00577 -0.00131 0.01378
O1 -0.00009 0.00300 0.00394
O2 0.00059 0.00100 0.00206
O3 0.00091 -0.00322 -0.00434
O4 0.00688 0.00073 0.00605
O5 -0.00407 -0.00188 0.00251
O6 0.00135 -0.00115 -0.00070
O7 -0.00193 -0.00058 0.00177
O8 -0.00060 0.00754 -0.00120
O9 0.00293 0.00110 0.00088
O10 0.00697 -0.00382 0.01157
O11 0.00038 -0.00113 0.00312
O12 -0.00432 0.00267 0.00045
O13 0.00015 -0.00124 0.00056
O14 -0.02882 0.04802 -0.04589
O15 0.00003 0.00155 0.00325
O16 -0.00533 0.00728 -0.00803
O17 0.00140 -0.00024 -0.00445
O18 -0.00165 0.00217 0.00388
O19 -0.00040 0.00181 -0.00191
O20 0.00217 -0.00184 -0.00421
O21 -0.00082 -0.00002 0.00149
O22 -0.00112 -0.00038 0.00192
O23 0.00086 0.00078 -0.00351
O24 0.00321 -0.01586 -0.00847
O25 -0.00434 -0.00002 -0.00477
O26 -0.00215 -0.01785 -0.01373
O27 0.00071 0.00039 -0.00088
O28 0.00171 -0.00557 0.00227
O29 0.00051 0.00376 0.00439
O30 -0.00503 0.00221 -0.00267
O31 -0.00081 -0.00183 -0.00238
O32 0.00992 -0.00245 0.01243
O33 0.00008 0.00045 -0.00197
O34 0.00806 0.00296 -0.01186
O35 0.00015 -0.00244 0.00428
O36 -0.00300 0.00143 0.00424
O37 0.00196 0.00059 -0.00262
O38 0.00202 -0.00286 -0.00514
O39 -0.00139 -0.00016 0.00327
O40 -0.00284 0.00379 0.00516
O41 -0.00127 -0.00109 0.00025
O42 -0.00077 0.00073 0.00163
V1 0.00517 -0.00534 -0.00209
V2 0.00424 0.00091 0.00284
V3 -0.00125 0.00831 0.00285
V4 0.01938 -0.02406 0.03343
V5 0.00055 -0.00535 -0.00258
V6 -0.00541 -0.00031 -0.00321
V7 0.00031 0.00365 0.00253
V8 0.00052 0.00126 -0.00093
V9 -0.00133 0.00018 -0.00672
V10 -0.00026 -0.00378 -0.00649
V11 0.00078 0.00365 0.00461
V12 -0.00369 -0.00297 -0.00302
Nb1 -0.00546 0.00003 0.00074
Nb2 0.00157 -0.00211 0.00459
Nb3 -0.01136 0.00576 -0.01218
Nb4 0.01307 -0.01493 0.03682
Sn1 0.00011 0.00411 -0.00750
Sn2 0.00087 0.00269 0.00368

O14 moved by -0.00577 0.00131 -0.01378
O1 -0.00062 -0.00026 0.00331
O2 -0.01334 -0.00169 -0.01221
O3 0.00096 -0.00215 -0.00424
O4 0.00668 0.00087 0.00522
O5 0.00494 -0.00080 -0.00348
O6 0.00225 -0.00167 -0.00237
O7 -0.00234 0.00007 0.00076
O8 -0.00456 -0.00420 0.01067
O9 0.00263 0.00098 -0.00089
O10 0.00456 -0.00285 0.00617
O11 0.00011 -0.00097 0.00332
O12 -0.00389 0.00289 0.00179
O13 0.00129 -0.00029 0.00017
O14 0.02505 -0.03213 0.04105
O15 -0.00069 0.00196 0.00435
O16 0.00335 0.00258 -0.00580
O17 0.00074 0.00013 -0.00343
O18 0.01029 -0.00892 0.00764
O19 -0.00036 0.00303 -0.00138
O20 -0.00128 -0.00038 0.00091
O21 -0.00037 0.00098 0.00215
O22 -0.00546 0.00144 0.00774
O23 0.00157 -0.00031 0.00134
O24 0.00392 0.00823 0.00541
O25 -0.00422 -0.00153 0.00061
O26 -0.00478 0.02233 -0.00114
O27 0.00249 0.00198 -0.00168
O28 0.00240 -0.00958 0.00151
O29 0.00028 0.00422 0.00453
O30 -0.00468 0.00339 -0.00351
O31 -0.00063 -0.00318 -0.00291
O32 -0.00665 -0.00465 -0.00668
O33 -0.00236 0.00170 -0.00312
O34 0.00175 -0.00423 -0.00141
O35 0.00679 -0.00258 0.00131
O36 -0.00269 0.00145 0.00358
O37 0.00111 0.00099 -0.00296
O38 0.00225 -0.00255 -0.00405
O39 -0.00089 -0.00041 0.00262
O40 -0.00494 0.00480 -0.00179
O41 -0.00172 -0.00063 0.00077
O42 -0.00026 -0.00374 0.00095
V1 -0.00469 -0.00198 -0.00299
V2 0.00299 0.00213 0.00405
V3 -0.00179 0.00665 0.00407
V4 -0.01814 0.02092 -0.03900
V5 0.00220 -0.00714 -0.00332
V6 0.00799 0.00685 0.00107
V7 0.00133 0.00216 0.00128
V8 0.00101 0.00087 -0.00149
V9 -0.00098 -0.00508 0.00306
V10 0.00064 -0.00529 -0.00455
V11 -0.00699 0.00635 0.00300
V12 -0.00449 -0.00110 -0.00245
Nb1 -0.00476 0.00151 0.00078
Nb2 0.00576 -0.00330 -0.00545
Nb3 0.00328 0.01297 -0.00759
Nb4 -0.00412 -0.00731 -0.01224
Sn1 0.00156 -0.00266 0.00486
Sn2 0.00055 -0.00088 0.00206

O15 moved by 0.01500 0.00002 -0.00004
O1 0.00019 0.00595 0.00542
O2 -0.00669 -0.00110 -0.00557
O3 0.00084 -0.00187 -0.00491
O4 0.00694 0.00066 0.00516
O5 0.00483 -0.00316 -0.00049
O6 0.00166 -0.00108 -0.00114
O7 -0.00307 0.00009 -0.00031
O8 -0.00168 0.00213 0.00378
O9 0.00340 0.00114 0.00080
O10 0.00556 -0.00329 0.00804
O11 0.00012 -0.00024 0.00266
O12 -0.00424 0.00255 0.00030
O13 -0.00019 -0.00118 0.00078
O14 -0.00054 0.00416 -0.00312
O15 -0.08068 -0.01668 0.02904
O16 0.00184 0.00595 -0.00661
O17 0.00771 0.01316 -0.00278
O18 0.00448 -0.00293 0.00566
O19 -0.01198 -0.00972 -0.01254
O20 -0.00446 -0.00263 0.00136
O21 -0.00132 0.00163 0.00165
O22 0.00723 0.00751 -0.01459
O23 0.01682 0.00842 0.01460
O24 0.01106 -0.00367 -0.00390
O25 -0.00891 -0.01094 0.00218
O26 -0.00306 0.00251 -0.00598
O27 -0.00202 -0.00189 0.00097
O28 0.00245 -0.01155 0.00158
O29 0.00068 0.00569 0.00511
O30 -0.00559 0.00217 -0.00299
O31 -0.00096 -0.00318 -0.00168
O32 0.00446 -0.00167 0.00301
O33 -0.00144 0.00175 -0.00277
O34 0.01072 -0.00093 -0.00365
O35 0.00427 -0.00287 0.00314
O36 -0.00311 0.00161 0.00499
O37 0.00171 0.00388 0.00166
O38 0.00236 -0.00274 -0.00346
O39 -0.00059 -0.00048 0.00426
O40 -0.00462 0.00440 -0.00045
O41 -0.00048 0.01066 0.00422
O42 -0.00068 -0.00049 0.00142
V1 -0.00199 -0.00136 -0.01575
V2 0.00374 0.00347 0.00275
V3 0.00243 0.00901 0.00333
V4 -0.00106 -0.00169 -0.00268
V5 0.04718 -0.03841 -0.01896
V6 0.00267 0.00317 -0.00071
V7 -0.00239 -0.00774 0.00166
V8 -0.00081 -0.00065 -0.00643
V9 -0.00201 -0.00361 -0.00201
V10 0.00073 -0.00593 -0.00649
V11 -0.00260 0.00624 0.00123
V12 -0.00379 -0.00237 -0.00312
Nb1 -0.00642 -0.00296 0.00129
Nb2 0.02973 0.03177 -0.00601
Nb3 -0.01077 0.01363 -0.00196
Nb4 -0.00681 -0.00683 0.01231
Sn1 -0.00237 0.00266 0.00348
Sn2 0.00153 -0.00014 0.00320

O15 moved by -0.01500 -0.00002 0.00004
O1 -0.00087 -0.00323 0.00187
O2 -0.00616 0.00021 -0.00440
O3 0.00101 -0.00362 -0.00366
O4 0.00664 0.00098 0.00615
O5 -0.00406 0.00047 -0.00040
O6 0.00181 -0.00169 -0.00167
O7 -0.00122 -0.00068 0.00284
O8 -0.00369 0.00134 0.00596
O9 0.00230 0.00091 -0.00052
O10 0.00577 -0.00348 0.00824
O11 0.00041 -0.00185 0.00388
O12 -0.00399 0.00303 0.00187
O13 0.00166 -0.00034 -0.00006
O14 -0.00320 0.01139 -0.00209
O15 0.07886 0.02222 -0.02001
O16 -0.00370 0.00392 -0.00727
O17 -0.00555 -0.01300 -0.00513
O18 0.00426 -0.00364 0.00579
O19 0.01136 0.01494 0.00942
O20 0.00559 0.00033 -0.00510
O21 0.00009 -0.00065 0.00195
O22 -0.01373 -0.00662 0.02425
O23 -0.01472 -0.00823 -0.01706
O24 -0.00371 -0.00415 0.00071
O25 0.00014 0.00936 -0.00658
O26 -0.00373 0.00253 -0.00733
O27 0.00531 0.00430 -0.00357
O28 0.00167 -0.00367 0.00220
O29 0.00023 0.00234 0.00371
O30 -0.00447 0.00266 -0.00314
O31 -0.00063 -0.00198 -0.00354
O32 -0.00098 -0.00461 0.00239
O33 0.00007 0.00022 -0.00223
O34 -0.00087 -0.00032 -0.00941
O35 0.00204 -0.00193 0.00243
O36 -0.00260 0.00124 0.00288
O37 0.00137 -0.00234 -0.00726
O38 0.00190 -0.00266 -0.00602
O39 -0.00186 -0.00001 0.00145
O40 -0.00314 0.00419 0.00408
O41 -0.00267 -0.01233 -0.00312
O42 -0.00042 -0.00204 0.00123
V1 0.00243 -0.00604 0.01075
V2 0.00381 -0.00017 0.00423
V3 -0.00545 0.00604 0.00374
V4 0.00261 -0.00440 -0.00367
V5 -0.04378 0.02326 0.01143
V6 0.00026 0.00295 -0.00067
V7 0.00411 0.01351 0.00209
V8 0.00247 0.00282 0.00396
V9 -0.00061 -0.00140 -0.00172
V10 -0.00073 -0.00304 -0.00463
V11 -0.00337 0.00377 0.00650
V12 -0.00434 -0.00195 -0.00244
Nb1 -0.00383 0.00451 -0.00032
Nb2 -0.02160 -0.03675 0.00565
Nb3 0.00248 0.00490 -0.01789
Nb4 0.01517 -0.01231 0.01282
Sn1 0.00414 -0.00105 -0.00631
Sn2 -0.00025 0.00184 0.00276

O15 moved by 0.00554 0.01394 0.00009
O1 0.00204 0.01304 0.00663
O2 -0.01164 -0.00431 -0.00530
O3 0.00149 -0.00163 -0.00953
O4 0.00486 -0.00184 0.00526
O5 0.00781 -0.00532 -0.00041
O6 0.00057 0.00023 0.00040
O7 -0.00092 -0.00267 0.00020
O8 0.00025 0.00409 0.00012
O9 0.00253 0.00253 -0.00027
O10 0.00735 -0.00362 0.01529
O11 0.00109 0.00290 -0.00002
O12 -0.00894 0.00382 -0.00911
O13 0.00844 0.00714 -0.00437
O14 -0.00180 0.00693 -0.00280
O15 -0.04470 -0.37095 -0.08763
O16 -0.00532 -0.00033 -0.00638
O17 0.02557 0.08960 0.00495
O18 0.00335 0.00428 0.00480
O19 -0.06839 0.02983 -0.01010
O20 -0.02009 0.02875 0.04154
O21 -0.00075 0.00361 0.00131
O22 0.02950 -0.00410 -0.04390
O23 0.03510 0.00428 0.03112
O24 0.00610 -0.00618 -0.00757
O25 -0.03606 0.02122 -0.04774
O26 -0.00393 0.00756 -0.00592
O27 -0.00694 -0.00852 0.00211
O28 0.00124 -0.02019 0.00230
O29 0.00351 0.01450 0.00927
O30 -0.00579 0.00655 -0.00128
O31 -0.00115 -0.01865 -0.00671
O32 0.00599 -0.00154 0.00377
O33 -0.00391 0.00396 -0.00262
O34 0.01368 -0.00597 -0.00720
O35 -0.00089 0.00022 0.00193
O36 -0.00382 0.00256 0.01066
O37 0.02284 -0.02196 0.06010
O38 0.00037 -0.00125 0.00361
O39 0.00211 -0.00174 0.00719
O40 -0.00573 0.00359 -0.00207
O41 0.06230 0.06640 -0.02332
O42 -0.00358 0.01555 0.00343
V1 -0.00528 0.00313 -0.02947
V2 0.00529 0.00369 -0.00506
V3 0.00232 0.01813 0.00449
V4 -0.00118 -0.01353 0.00029
V5 -0.00220 0.16247 0.07538
V6 0.01925 -0.00893 -0.02368
V7 -0.03005 -0.06135 0.00095
V8 -0.02298 0.00788 -0.01929
V9 0.00120 -0.01006 -0.00647
V10 -0.00275 -0.01836 -0.00745
V11 0.00074 0.00666 0.03603
V12 0.00302 -0.01096 -0.00262
Nb1 -0.00780 -0.01171 0.00606
Nb2 0.01015 0.04354 0.00255
Nb3 -0.01569 0.02754 0.00766
Nb4 0.00138 -0.00119 0.01803
Sn1 -0.00214 0.01012 0.00331
Sn2 0.03300 -0.00943 0.00761

O15 moved by -0.00554 -0.01394 -0.00009
O1 -0.00277 -0.01030 0.00061
O2 -0.00085 0.00374 -0.00465
O3 0.00035 -0.00384 0.00103
O4 0.00868 0.00339 0.00603
O5 -0.00703 0.00265 -0.00050
O6 0.00295 -0.00302 -0.00340
O7 -0.00330 0.00213 0.00245
O8 -0.00541 -0.00071 0.00923
O9 0.00292 -0.00041 0.00013
O10 0.00414 -0.00305 0.00226
O11 -0.00074 -0.00497 0.00629
O12 0.00079 0.00170 0.01140
O13 -0.00705 -0.00873 0.00515
O14 -0.00207 0.00925 -0.00233
O15 0.04969 0.37610 0.08360
O16 0.00336 0.01009 -0.00744
O17 -0.02392 -0.09106 -0.01276
O18 0.00523 -0.01096 0.00666
O19 0.06684 -0.02510 0.00649
O20 0.02161 -0.03157 -0.04605
O21 -0.00029 -0.00276 0.00237
O22 -0.03648 0.00560 0.05427
O23 -0.03328 -0.00370 -0.03376
O24 0.00078 -0.00166 0.00440
O25 0.02837 -0.02278 0.04446
O26 -0.00305 -0.00259 -0.00882
O27 0.01028 0.01097 -0.00455
O28 0.00287 0.00505 0.00148
O29 -0.00284 -0.00686 -0.00043
O30 -0.00407 -0.00117 -0.00490
O31 -0.00019 0.01407 0.00153
O32 -0.00278 -0.00534 0.00166
O33 0.00158 -0.00178 -0.00252
O34 -0.00407 0.00460 -0.00616
O35 0.00800 -0.00528 0.00373
O36 -0.00191 0.00033 -0.00274
O37 -0.01954 0.02281 -0.06509
O38 0.00387 -0.00413 -0.01283
O39 -0.00416 0.00105 -0.00099
O40 -0.00201 0.00497 0.00553
O41 -0.06531 -0.06782 0.02455
O42 0.00260 -0.01869 -0.00087
V1 0.00570 -0.01065 0.02460
V2 0.00215 -0.00061 0.01198
V3 -0.00548 -0.00302 0.00190
V4 0.00306 0.00701 -0.00591
V5 0.00389 -0.16037 -0.07216
V6 -0.01709 0.01546 0.02197
V7 0.03173 0.06753 0.00303
V8 0.02430 -0.00574 0.01690
V9 -0.00359 0.00511 0.00287
V10 0.00319 0.00947 -0.00344
V11 -0.00703 0.00320 -0.02894
V12 -0.01127 0.00702 -0.00291
Nb1 -0.00219 0.01328 -0.00445
Nb2 -0.00655 -0.06339 -0.00147
Nb3 0.00757 -0.00887 -0.02757
Nb4 0.00757 -0.01830 0.00713
Sn1 0.00388 -0.00870 -0.00613
Sn2 -0.03165 0.01137 -0.00190

O15 moved by 0.00577 -0.00131 0.01378
O1 0.00039 0.00736 0.00578
O2 -0.00733 -0.00067 -0.00494
O3 0.00033 -0.00739 -0.00276
O4 0.00634 0.00001 0.00585
O5 0.00488 -0.00318 0.00006
O6 0.00004 -0.00072 0.00115
O7 -0.00383 -0.00066 0.00334
O8 -0.00117 0.00193 0.00231
O9 0.00402 0.00064 0.00219
O10 0.00619 -0.00321 0.01122
O11 -0.00134 -0.00006 -0.00020
O12 -0.00442 0.00235 -0.00109
O13 0.00018 -0.00130 0.00105
O14 -0.00148 0.00748 -0.00317
O15 -0.00657 -0.06556 -0.13119
O16 -0.00182 0.00366 -0.00741
O17 0.00341 0.00529 -0.00047
O18 0.00453 -0.00177 0.00516
O19 -0.02192 0.00073 -0.01464
O20 -0.00342 0.01076 0.00333
O21 0.00025 0.00057 0.00148
O22 -0.01082 -0.00549 0.00853
O23 0.01380 0.00796 0.00781
O24 0.00146 -0.00398 -0.00584
O25 -0.00419 -0.01340 -0.00017
O26 -0.00376 0.00343 -0.00763
O27 0.00307 0.00070 0.00347
O28 0.00120 -0.00724 0.00254
O29 0.00121 0.00589 0.00568
O30 -0.00539 0.00321 -0.00247
O31 -0.00004 -0.00351 -0.00111
O32 0.00080 -0.00363 0.00312
O33 -0.00163 0.00138 -0.00220
O34 0.01103 -0.00184 -0.00664
O35 0.00451 -0.00282 0.00340
O36 -0.00324 0.00177 0.00661
O37 0.00337 0.01344 0.01454
O38 0.00202 -0.00263 -0.00291
O39 0.00108 -0.00134 0.00717
O40 -0.00361 0.00391 0.00428
O41 0.01340 0.01100 -0.00953
O42 -0.00120 0.00246 0.00187
V1 -0.00576 -0.00551 -0.01287
V2 0.00533 0.00109 0.00006
V3 -0.00067 0.01344 -0.00760
V4 -0.00060 -0.00511 -0.00034
V5 0.01462 0.09249 0.10310
V6 0.00557 -0.00082 -0.00699
V7 -0.00405 -0.00483 0.00674
V8 -0.00733 0.00104 -0.00902
V9 -0.00119 -0.00318 -0.00384
V10 0.00028 -0.00554 -0.00853
V11 -0.00406 0.00676 0.00053
V12 -0.00286 -0.00346 -0.00391
Nb1 -0.00465 -0.00007 0.00081
Nb2 -0.00395 -0.05524 0.02595
Nb3 -0.00085 0.00974 -0.01392
Nb4 0.00199 -0.00824 0.01944
Sn1 0.00161 0.00231 -0.00260
Sn2 0.00626 -0.00035 0.00545

O15 moved by -0.00577 0.00131 -0.01378
O1 -0.00108 -0.00461 0.00149
O2 -0.00540 -0.00011 -0.00504
O3 0.00154 0.00202 -0.00586
O4 0.00721 0.00159 0.00545
O5 -0.00410 0.00049 -0.00096
O6 0.00350 -0.00206 -0.00409
O7 -0.00041 0.00010 -0.00085
O8 -0.00406 0.00150 0.00721
O9 0.00158 0.00145 -0.00210
O10 0.00524 -0.00351 0.00586
O11 0.00187 -0.00203 0.00672
O12 -0.00383 0.00323 0.00327
O13 0.00130 -0.00020 -0.00034
O14 -0.00231 0.00836 -0.00200
O15 0.00692 0.06560 0.13943
O16 -0.00007 0.00619 -0.00643
O17 -0.00113 -0.00498 -0.00742
O18 0.00409 -0.00488 0.00630
O19 0.02097 0.00408 0.01132
O20 0.00444 -0.01306 -0.00676
O21 -0.00149 0.00042 0.00214
O22 0.00434 0.00650 0.00086
O23 -0.01143 -0.00762 -0.00993
O24 0.00568 -0.00387 0.00271
O25 -0.00444 0.01166 -0.00418
O26 -0.00313 0.00160 -0.00648
O27 0.00004 0.00161 -0.00616
O28 0.00292 -0.00803 0.00122
O29 -0.00035 0.00217 0.00320
O30 -0.00455 0.00197 -0.00368
O31 -0.00147 -0.00164 -0.00416
O32 0.00255 -0.00299 0.00232
O33 -0.00033 0.00074 -0.00286
O34 -0.00122 0.00054 -0.00646
O35 0.00224 -0.00211 0.00218
O36 -0.00246 0.00110 0.00124
O37 -0.00029 -0.01147 -0.01959
O38 0.00223 -0.00276 -0.00640
O39 -0.00346 0.00082 -0.00141
O40 -0.00417 0.00466 -0.00082
O41 -0.01631 -0.01270 0.01050
O42 0.00013 -0.00519 0.00074
V1 0.00628 -0.00178 0.00773
V2 0.00210 0.00212 0.00688
V3 -0.00236 0.00153 0.01475
V4 0.00234 -0.00122 -0.00558
V5 -0.01256 -0.10270 -0.10925
V6 -0.00285 0.00712 0.00516
V7 0.00570 0.01048 -0.00303
V8 0.00886 0.00113 0.00654
V9 -0.00127 -0.00183 0.00015
V10 -0.00002 -0.00357 -0.00253
V11 -0.00209 0.00329 0.00719
V12 -0.00527 -0.00075 -0.00158
Nb1 -0.00561 0.00156 0.00049
Nb2 0.01110 0.05072 -0.02723
Nb3 -0.00743 0.00898 -0.00578
Nb4 0.00654 -0.01101 0.00566
Sn1 0.00009 -0.00074 -0.00015
Sn2 -0.00482 0.00210 0.00040

O16 moved by 0.01500 0.00002 -0.00004
O1 -0.00087 0.00033 0.00357
O2 -0.00244 0.00464 -0.00233
O3 0.00085 -0.00466 -0.00478
O4 0.00028 -0.00547 0.00861
O5 -0.00597 -0.00049 0.00020
O6 -0.00327 0.00034 0.00582
O7 0.00071 -0.00119 0.00409
O8 -0.00693 0.00430 0.01153
O9 0.00213 0.00139 -0.00003
O10 0.00626 -0.00312 0.01026
O11 -0.00013 -0.00123 0.00300
O12 -0.00846 0.01168 -0.02379
O13 0.00090 -0.00029 0.00045
O14 -0.01966 0.06724 0.00589
O15 0.00243 -0.00405 0.00113
O16 -0.33268 -0.17579 -0.04208
O17 0.00125 -0.00122 -0.00416
O18 0.01225 0.00468 0.00603
O19 0.04273 0.00808 0.00062
O20 0.00251 -0.00212 -0.00409
O21 -0.00430 -0.00613 0.00265
O22 0.00214 -0.00457 0.00393
O23 0.00216 -0.00305 -0.00668
O24 0.01602 -0.01416 0.04663
O25 0.00042 -0.00057 -0.00038
O26 -0.00529 0.00549 -0.01376
O27 0.00406 0.00279 -0.00286
O28 0.00375 -0.00727 0.01085
O29 0.00085 0.00186 0.00337
O30 -0.00080 0.00675 -0.00277
O31 0.00044 -0.00085 -0.00367
O32 -0.00363 -0.00690 0.00260
O33 -0.00081 0.00090 -0.00267
O34 0.03912 -0.01141 -0.04890
O35 0.00344 -0.00075 0.00201
O36 0.00135 -0.00047 -0.00272
O37 0.00864 -0.00209 0.00510
O38 0.00342 0.00442 0.01182
O39 -0.00324 0.00004 -0.00120
O40 -0.00315 0.00323 0.00575
O41 0.00521 0.00234 -0.00176
O42 -0.00104 0.00310 0.00200
V1 0.00267 -0.00291 0.00454
V2 0.00080 -0.00211 -0.00947
V3 -0.00438 0.00832 0.00691
V4 0.00195 -0.03275 -0.00561
V5 -0.02715 0.00398 -0.00891
V6 -0.00348 -0.00082 -0.00237
V7 -0.00347 0.00497 0.00362
V8 -0.01222 0.00821 0.01657
V9 -0.00154 -0.00441 0.00088
V10 0.00038 -0.00358 -0.00467
V11 -0.00562 0.00059 0.00421
V12 0.00442 -0.00433 0.00833
Nb1 -0.00004 -0.00043 -0.00789
Nb2 -0.00563 0.00481 0.00319
Nb3 -0.00603 0.02507 -0.02580
Nb4 0.28110 0.12677 0.04530
Sn1 0.00716 -0.00305 -0.02369
Sn2 0.01044 -0.00405 0.00560

O16 moved by -0.01500 -0.00002 0.00004
O1 0.00017 0.00244 0.00366
O2 -0.01020 -0.00538 -0.00769
O3 0.00102 -0.00065 -0.00380
O4 0.01337 0.00716 0.00263
O5 0.00682 -0.00219 -0.00108
O6 0.00689 -0.00316 -0.00893
O7 -0.00501 0.00069 -0.00160
O8 0.00190 -0.00095 -0.00236
O9 0.00334 0.00073 -0.00011
O10 0.00524 -0.00359 0.00760
O11 0.00065 -0.00087 0.00349
O12 0.00024 -0.00628 0.02631
O13 0.00054 -0.00126 0.00029
O14 0.01636 -0.05216 -0.01116
O15 -0.00314 0.00742 0.00644
O16 0.34893 0.19738 0.03197
O17 0.00089 0.00105 -0.00372
O18 -0.00389 -0.01157 0.00544
O19 -0.04310 -0.00301 -0.00394
O20 -0.00163 -0.00011 0.00080
O21 0.00348 0.00686 0.00108
O22 -0.00871 0.00559 0.00575
O23 0.00024 0.00352 0.00452
O24 -0.00907 0.00663 -0.05082
O25 -0.00898 -0.00104 -0.00367
O26 -0.00162 -0.00049 -0.00109
O27 -0.00093 -0.00047 0.00033
O28 0.00029 -0.00787 -0.00705
O29 -0.00011 0.00618 0.00560
O30 -0.00910 -0.00132 -0.00347
O31 -0.00183 -0.00422 -0.00164
O32 0.00687 0.00006 0.00283
O33 -0.00179 0.00134 -0.00246
O34 -0.03003 0.01034 0.03661
O35 0.00385 -0.00435 0.00362
O36 -0.00710 0.00334 0.01067
O37 -0.00565 0.00375 -0.01077
O38 0.00064 -0.00990 -0.02122
O39 0.00106 -0.00065 0.00723
O40 -0.00461 0.00533 -0.00240
O41 -0.00805 -0.00390 0.00272
O42 0.00002 -0.00617 0.00057
V1 -0.00208 -0.00443 -0.00966
V2 0.00671 0.00519 0.01662
V3 0.00138 0.00662 -0.00009
V4 0.00000 0.02657 0.00017
V5 0.02990 -0.01652 0.00315
V6 0.00599 0.00741 0.00020
V7 0.00481 0.00085 0.00016
V8 0.01385 -0.00623 -0.01932
V9 -0.00079 -0.00060 -0.00454
V10 0.00016 -0.00557 -0.00629
V11 -0.00074 0.00958 0.00328
V12 -0.01276 0.00031 -0.01401
Nb1 -0.01022 0.00194 0.00963
Nb2 0.01302 -0.01006 -0.00410
Nb3 -0.00196 -0.00638 0.00608
Nb4 -0.29096 -0.15864 -0.02369
Sn1 -0.00565 0.00459 0.02132
Sn2 -0.00888 0.00711 -0.00009

O16 moved by 0.00554 0.01394 0.00009
O1 -0.00051 0.00475 0.00485
O2 -0.00132 0.00569 -0.00233
O3 0.00045 -0.00628 -0.00540
O4 -0.00190 -0.00837 0.00808
O5 -0.00633 -0.00015 0.00225
O6 -0.00522 0.00097 0.00832
O7 0.00118 -0.00159 0.00400
O8 -0.00792 0.00521 0.01261
O9 0.00147 0.00191 -0.00046
O10 0.00623 -0.00260 0.00959
O11 -0.00338 0.00022 -0.00246
O12 -0.00749 0.01296 -0.03605
O13 0.00135 0.00086 0.00040
O14 -0.00786 0.06820 0.00622
O15 0.00163 -0.00597 0.00059
O16 -0.29443 -0.33794 -0.00580
O17 0.00190 0.00761 -0.00188
O18 0.01493 0.00753 0.00607
O19 0.04320 0.00284 0.00139
O20 0.00157 -0.00086 -0.00306
O21 -0.03204 0.02021 -0.00777
O22 -0.00402 0.00014 0.00508
O23 -0.00162 0.00042 -0.00216
O24 0.01432 -0.02190 0.05393
O25 -0.00058 0.00037 -0.00086
O26 -0.00507 0.00615 -0.01331
O27 0.00213 0.00087 -0.00180
O28 0.00400 -0.02063 0.00406
O29 0.00035 0.00216 0.00416
O30 0.00156 0.00856 -0.00241
O31 0.00030 -0.00034 -0.00327
O32 -0.00471 -0.00082 -0.00318
O33 -0.00181 0.00205 -0.00289
O34 0.03929 -0.02137 -0.05864
O35 0.00356 0.00050 0.00206
O36 0.00239 -0.00105 -0.00491
O37 0.00871 -0.00286 0.00582
O38 0.01238 0.01277 0.03602
O39 -0.00280 -0.00058 -0.00127
O40 -0.00392 0.00319 0.00306
O41 -0.00112 -0.00376 0.00107
O42 -0.00114 0.00615 0.00208
V1 0.00456 -0.00482 -0.00256
V2 -0.00699 0.00988 -0.02134
V3 -0.00404 0.01094 0.00699
V4 0.00102 -0.03907 -0.00717
V5 -0.02207 0.00952 -0.01012
V6 -0.00384 -0.00380 -0.00255
V7 0.01514 -0.00279 0.00450
V8 -0.01383 0.01003 0.01854
V9 -0.00306 -0.00933 0.00131
V10 0.00120 -0.00551 -0.00508
V11 -0.00520 -0.00147 0.00437
V12 0.00780 -0.00585 0.01485
Nb1 0.00433 -0.00408 -0.00779
Nb2 0.00104 -0.00363 0.00009
Nb3 0.00444 0.02309 -0.00729
Nb4 0.21526 0.14846 0.04242
Sn1 0.00561 -0.00152 -0.02448
Sn2 0.03095 0.12475 -0.02650

O16 moved by -0.00554 -0.01394 -0.00009
O1 -0.00018 -0.00192 0.00242
O2 -0.01131 -0.00640 -0.00766
O3 0.00141 0.00088 -0.00319
O4 0.01548 0.00999 0.00317
O5 0.00718 -0.00254 -0.00312
O6 0.00878 -0.00377 -0.01134
O7 -0.00548 0.00107 -0.00149
O8 0.00284 -0.00183 -0.00336
O9 0.00405 0.00020 0.00040
O10 0.00528 -0.00409 0.00814
O11 0.00388 -0.00231 0.00890
O12 -0.00070 -0.00753 0.03801
O13 0.00011 -0.00239 0.00033
O14 0.00387 -0.05260 -0.01146
O15 -0.00233 0.00938 0.00698
O16 0.30367 0.33818 -0.00106
O17 0.00026 -0.00767 -0.00599
O18 -0.00650 -0.01446 0.00542
O19 -0.04338 0.00202 -0.00466
O20 -0.00068 -0.00136 -0.00025
O21 0.03062 -0.01929 0.01135
O22 -0.00261 0.00097 0.00458
O23 0.00401 0.00010 0.00005
O24 -0.00721 0.01444 -0.05798
O25 -0.00801 -0.00193 -0.00329
O26 -0.00188 -0.00116 -0.00144
O27 0.00101 0.00146 -0.00073
O28 0.00006 0.00523 -0.00040
O29 0.00045 0.00591 0.00479
O30 -0.01135 -0.00306 -0.00380
O31 -0.00175 -0.00478 -0.00204
O32 0.00792 -0.00609 0.00868
O33 -0.00058 0.00015 -0.00223
O34 -0.02979 0.02048 0.04628
O35 0.00352 -0.00553 0.00355
O36 -0.00808 0.00390 0.01276
O37 -0.00564 0.00443 -0.01137
O38 -0.00814 -0.01784 -0.04462
O39 0.00054 0.00000 0.00718
O40 -0.00386 0.00538 0.00028
O41 -0.00181 0.00209 -0.00006
O42 0.00011 -0.00908 0.00050
V1 -0.00399 -0.00255 -0.00264
V2 0.01428 -0.00660 0.02822
V3 0.00105 0.00406 -0.00007
V4 0.00083 0.03274 0.00162
V5 0.02481 -0.02198 0.00424
V6 0.00637 0.01028 0.00041
V7 -0.01364 0.00857 -0.00070
V8 0.01537 -0.00795 -0.02111
V9 0.00070 0.00431 -0.00497
V10 -0.00076 -0.00364 -0.00594
V11 -0.00108 0.01155 0.00322
V12 -0.01602 0.00177 -0.02036
Nb1 -0.01456 0.00557 0.00940
Nb2 0.00640 -0.00178 -0.00096
Nb3 -0.01238 -0.00447 -0.01220
Nb4 -0.22150 -0.17402 -0.02001
Sn1 -0.00402 0.00309 0.02194
Sn2 -0.02564 -0.10758 0.02770

O16 moved by 0.00577 -0.00131 0.01378
O1 -0.00037 0.00313 0.00449
O2 -0.00488 0.00152 -0.00362
O3 0.00051 -0.00335 -0.00388
O4 0.00819 0.00116 0.00826
O5 -0.00392 0.00129 0.00259
O6 -0.00304 0.00063 0.00605
O7 -0.00098 -0.00056 0.00307
O8 -0.00412 0.00287 0.00759
O9 0.00249 0.00103 0.00083
O10 0.00652 -0.00369 0.01219
O11 0.00121 -0.00155 0.00507
O12 -0.00591 -0.00449 0.01204
O13 0.00063 -0.00062 0.00050
O14 -0.01004 0.03223 0.00000
O15 0.00095 0.00043 0.00241
O16 -0.14872 -0.02872 -0.09199
O17 0.00090 -0.00302 -0.00511
O18 0.00634 -0.00135 0.00523
O19 0.01249 0.00495 -0.00391
O20 0.00137 -0.00187 -0.00334
O21 0.00704 -0.01009 0.00267
O22 0.00327 -0.00421 0.00071
O23 -0.00018 0.00042 -0.00395
O24 0.01604 0.00012 0.01117
O25 -0.00290 -0.00082 -0.00236
O26 -0.00458 0.00346 -0.01212
O27 0.00074 0.00070 -0.00092
O28 0.00710 -0.00241 0.01512
O29 0.00001 0.00262 0.00410
O30 -0.00056 0.00619 -0.00258
O31 -0.00011 -0.00089 -0.00258
O32 0.00041 -0.01056 0.00678
O33 -0.00053 0.00041 -0.00234
O34 0.01216 -0.01324 -0.03247
O35 0.00266 -0.00126 0.00246
O36 -0.00322 0.00142 0.00505
O37 0.00409 0.00037 -0.00086
O38 0.00516 0.00669 0.00482
O39 -0.00245 -0.00044 0.00323
O40 -0.00212 0.00335 0.00756
O41 0.00258 0.00178 -0.00118
O42 0.00007 -0.00466 0.00138
V1 0.00518 -0.00644 -0.00172
V2 0.00092 -0.00627 -0.00767
V3 -0.00111 0.00850 0.00224
V4 0.00264 -0.01448 -0.00195
V5 -0.00940 -0.00457 -0.00333
V6 -0.00155 0.00463 -0.00294
V7 -0.00580 0.00609 0.00250
V8 -0.00188 0.00231 0.00275
V9 -0.00074 -0.00186 -0.00111
V10 0.00033 -0.00344 -0.00590
V11 -0.00336 0.00227 0.00386
V12 -0.00750 0.00118 -0.00935
Nb1 -0.00312 -0.00124 -0.00672
Nb2 0.00006 0.00189 0.00657
Nb3 -0.01713 0.02505 -0.02665
Nb4 0.14458 0.06102 0.07119
Sn1 0.00076 -0.00312 -0.01414
Sn2 -0.00718 -0.05050 0.03025

O16 moved by -0.00577 0.00131 -0.01378
O1 -0.00035 -0.00038 0.00273
O2 -0.00765 -0.00216 -0.00636
O3 0.00136 -0.00192 -0.00468
O4 0.00540 0.00046 0.00300
O5 0.00478 -0.00401 -0.00353
O6 0.00654 -0.00340 -0.00903
O7 -0.00326 0.00007 -0.00052
O8 -0.00094 0.00050 0.00163
O9 0.00288 0.00113 -0.00113
O10 0.00503 -0.00301 0.00604
O11 -0.00071 -0.00055 0.00140
O12 -0.00218 0.01017 -0.00991
O13 0.00082 -0.00091 0.00023
O14 0.00618 -0.01594 -0.00513
O15 -0.00163 0.00296 0.00517
O16 0.14932 0.04078 0.07590
O17 0.00126 0.00290 -0.00274
O18 0.00209 -0.00546 0.00623
O19 -0.01333 -0.00014 0.00056
O20 -0.00052 -0.00035 0.00013
O21 -0.00821 0.01106 0.00102
O22 -0.00969 0.00518 0.00886
O23 0.00262 0.00007 0.00181
O24 -0.00919 -0.00816 -0.01435
O25 -0.00552 -0.00080 -0.00152
O26 -0.00240 0.00158 -0.00319
O27 0.00238 0.00162 -0.00162
O28 -0.00284 -0.01258 -0.01093
O29 0.00065 0.00540 0.00488
O30 -0.00936 -0.00073 -0.00364
O31 -0.00119 -0.00412 -0.00277
O32 0.00287 0.00360 -0.00128
O33 -0.00251 0.00195 -0.00288
O34 -0.00245 0.01206 0.01944
O35 0.00503 -0.00394 0.00324
O36 -0.00246 0.00145 0.00275
O37 -0.00109 0.00135 -0.00496
O38 -0.00100 -0.01194 -0.01413
O39 0.00027 -0.00023 0.00287
O40 -0.00559 0.00515 -0.00413
O41 -0.00550 -0.00346 0.00218
O42 -0.00107 0.00155 0.00119
V1 -0.00465 -0.00085 -0.00337
V2 0.00667 0.00915 0.01470
V3 -0.00191 0.00641 0.00449
V4 -0.00055 0.00787 -0.00335
V5 0.01216 -0.00790 -0.00238
V6 0.00387 0.00199 0.00056
V7 0.00732 -0.00027 0.00127
V8 0.00339 -0.00024 -0.00514
V9 -0.00153 -0.00317 -0.00245
V10 0.00043 -0.00581 -0.00495
V11 -0.00322 0.00788 0.00356
V12 -0.00077 -0.00522 0.00391
Nb1 -0.00695 0.00267 0.00844
Nb2 0.00709 -0.00718 -0.00754
Nb3 0.00861 -0.00605 0.00661
Nb4 -0.13863 -0.08284 -0.04489
Sn1 0.00084 0.00460 0.01154
Sn2 0.00899 0.05215 -0.02382

O17 moved by 0.01500 0.00002 -0.00004
O1 -0.00028 0.00051 0.00498
O2 -0.00371 0.00114 -0.00508
O3 0.00154 -0.00020 -0.00346
O4 0.00618 0.00070 0.00584
O5 0.00176 -0.00186 -0.00013
O6 0.00065 -0.00094 0.00135
O7 -0.00301 0.00062 0.00108
O8 0.00165 0.00202 0.00803
O9 0.00481 0.00024 0.00258
O10 0.00501 -0.00322 0.00596
O11 0.00200 0.00230 0.01200
O12 -0.00394 0.00268 0.00284
O13 -0.00320 -0.00418 0.00277
O14 -0.00047 0.00469 -0.00313
O15 0.00634 0.02583 0.00576
O16 -0.00076 0.00576 -0.00712
O17 -0.07914 -0.02835 0.01327
O18 0.00654 -0.00254 0.00590
O19 -0.00136 0.00365 -0.00187
O20 0.01058 0.00482 -0.02241
O21 -0.01766 -0.01194 -0.00908
O22 -0.00963 -0.00091 0.00815
O23 -0.00057 -0.00805 0.00395
O24 0.00403 -0.00356 -0.00111
O25 0.01176 0.00941 0.01389
O26 0.00051 0.00237 -0.00768
O27 0.00043 0.00064 -0.00072
O28 0.00184 -0.00628 0.00209
O29 0.00035 0.00430 0.00371
O30 -0.00549 0.00181 -0.00329
O31 -0.00060 0.00015 -0.00070
O32 0.00162 -0.00357 0.00221
O33 -0.00123 0.00126 -0.00407
O34 0.00626 0.00028 -0.00745
O35 0.00687 -0.00406 0.00339
O36 -0.00277 0.00154 0.00418
O37 0.00178 0.00150 -0.00275
O38 0.00187 -0.00296 -0.00560
O39 -0.00070 -0.00021 0.00363
O40 -0.00383 0.00437 0.00195
O41 0.00316 0.01532 0.00327
O42 0.00018 -0.00640 0.00085
V1 0.00047 -0.00215 -0.00583
V2 0.00512 0.00135 0.00243
V3 -0.00082 0.00562 0.00243
V4 -0.00763 -0.00103 -0.00318
V5 -0.00316 -0.02053 -0.00506
V6 -0.00562 0.00802 0.00821
V7 0.05012 -0.02140 -0.00916
V8 -0.00022 -0.00095 -0.00141
V9 -0.00384 -0.00101 0.00121
V10 0.00378 -0.00259 -0.00557
V11 -0.00436 0.00789 -0.00909
V12 -0.00441 0.00051 -0.00373
Nb1 -0.00978 -0.00036 -0.00860
Nb2 0.02929 0.01936 -0.00546
Nb3 -0.00271 0.00913 -0.01045
Nb4 0.00153 -0.00924 0.01354
Sn1 -0.00020 -0.00094 -0.00168
Sn2 0.00311 -0.00033 0.00344

O17 moved by -0.01500 -0.00002 0.00004
O1 -0.00040 0.00220 0.00227
O2 -0.00888 -0.00180 -0.00491
O3 0.00035 -0.00511 -0.00510
O4 0.00738 0.00090 0.00544
O5 -0.00094 -0.00084 -0.00079
O6 0.00291 -0.00185 -0.00435
O7 -0.00124 -0.00113 0.00146
O8 -0.00677 0.00133 0.00114
O9 0.00069 0.00187 -0.00268
O10 0.00653 -0.00346 0.01184
O11 -0.00130 -0.00447 -0.00525
O12 -0.00427 0.00287 -0.00057
O13 0.00460 0.00261 -0.00202
O14 -0.00338 0.01142 -0.00200
O15 -0.00691 -0.02237 0.00181
O16 -0.00112 0.00414 -0.00670
O17 0.08193 0.02507 -0.02262
O18 0.00192 -0.00424 0.00556
O19 0.00063 0.00118 -0.00143
O20 -0.00959 -0.00696 0.01878
O21 0.01631 0.01266 0.01258
O22 0.00310 0.00194 0.00150
O23 0.00303 0.00856 -0.00617
O24 0.00311 -0.00427 -0.00206
O25 -0.01988 -0.01065 -0.01760
O26 -0.00758 0.00261 -0.00722
O27 0.00275 0.00171 -0.00183
O28 0.00227 -0.00889 0.00169
O29 0.00038 0.00368 0.00520
O30 -0.00438 0.00362 -0.00288
O31 -0.00077 -0.00511 -0.00456
O32 0.00163 -0.00334 0.00325
O33 -0.00133 0.00099 -0.00107
O34 0.00346 -0.00160 -0.00568
O35 0.00042 -0.00105 0.00226
O36 -0.00292 0.00134 0.00365
O37 0.00125 0.00014 -0.00296
O38 0.00236 -0.00241 -0.00363
O39 -0.00153 -0.00039 0.00236
O40 -0.00393 0.00419 0.00146
O41 -0.00586 -0.01699 -0.00239
O42 -0.00121 0.00335 0.00173
V1 0.00005 -0.00514 0.00078
V2 0.00230 0.00172 0.00448
V3 -0.00222 0.00931 0.00439
V4 0.00964 -0.00544 -0.00226
V5 0.00582 0.00794 -0.00069
V6 0.00804 -0.00145 -0.01032
V7 -0.04909 0.02997 0.01449
V8 0.00176 0.00301 -0.00104
V9 0.00151 -0.00397 -0.00486
V10 -0.00325 -0.00651 -0.00541
V11 -0.00199 0.00224 0.01643
V12 -0.00379 -0.00455 -0.00175
Nb1 -0.00061 0.00191 0.01015
Nb2 -0.02275 -0.02444 0.00465
Nb3 -0.00551 0.00959 -0.00938
Nb4 0.00702 -0.01020 0.01148
Sn1 0.00184 0.00241 -0.00098
Sn2 -0.00156 0.00217 0.00232

O17 moved by 0.00554 0.01394 0.00009
O1 -0.00089 -0.02012 0.00132
O2 -0.00136 0.00248 -0.00494
O3 0.00574 0.00818 0.00107
O4 0.00523 0.00367 0.00777
O5 -0.00454 0.00097 -0.00057
O6 0.00010 -0.00105 0.00782
O7 -0.00399 0.00248 0.00169
O8 0.00528 -0.00241 0.00294
O9 0.01076 -0.00284 0.00899
O10 0.00424 -0.00354 0.00402
O11 0.03715 -0.02429 0.07444
O12 -0.00574 0.00348 0.00974
O13 -0.00918 -0.01167 0.00527
O14 -0.00088 0.00460 -0.00336
O15 0.01443 0.09710 0.01280
O16 -0.00195 0.01332 -0.00879
O17 -0.05608 -0.38631 -0.11478
O18 0.00003 -0.00830 0.00540
O19 -0.00044 0.00575 -0.00169
O20 0.02887 -0.00387 -0.05133
O21 -0.07031 0.02745 -0.00593
O22 -0.02581 0.03204 0.04257
O23 -0.02351 0.02061 -0.03678
O24 0.00412 0.00186 0.00111
O25 0.03421 0.00584 0.03527
O26 -0.00259 0.00113 -0.01183
O27 0.00762 0.00792 -0.00501
O28 -0.00002 0.00684 0.00378
O29 0.00096 0.00147 -0.00089
O30 -0.00732 -0.00075 -0.00323
O31 0.00027 0.00453 0.00126
O32 -0.00323 -0.00658 0.00168
O33 0.00180 -0.00173 -0.00270
O34 0.00810 0.00345 -0.00961
O35 0.01044 -0.00665 0.00411
O36 -0.00389 0.00242 0.00617
O37 0.00251 0.00543 -0.00585
O38 -0.00197 -0.00248 -0.01366
O39 -0.00079 0.00097 0.00343
O40 -0.00228 0.00419 0.00723
O41 0.06329 0.06672 -0.02513
O42 0.00028 -0.01691 0.00108
V1 0.00646 0.00061 0.02532
V2 0.01094 -0.00450 0.00242
V3 -0.00403 -0.00573 0.00112
V4 -0.00181 0.00416 0.00360
V5 -0.02895 -0.06956 -0.00744
V6 -0.01333 0.01955 0.01938
V7 0.00545 0.21894 0.09240
V8 -0.00042 -0.00600 0.00004
V9 -0.00459 0.00496 0.00154
V10 0.00306 0.00864 -0.00770
V11 -0.00699 0.01359 -0.02593
V12 -0.00302 0.00376 -0.01121
Nb1 -0.04514 0.01755 -0.02953
Nb2 0.01618 -0.00158 0.00308
Nb3 0.01277 -0.00212 -0.02934
Nb4 -0.00016 -0.02132 0.01603
Sn1 0.00282 -0.00850 -0.00679
Sn2 0.03209 -0.00784 0.00813

O17 moved by -0.00554 -0.01394 -0.00009
O1 0.00019 0.02273 0.00593
O2 -0.01118 -0.00314 -0.00504
O3 -0.00384 -0.01344 -0.00959
O4 0.00833 -0.00204 0.00351
O5 0.00534 -0.00367 -0.00034
O6 0.00340 -0.00172 -0.01073
O7 -0.00028 -0.00298 0.00085
O8 -0.01030 0.00584 0.00657
O9 -0.00534 0.00499 -0.00917
O10 0.00722 -0.00318 0.01361
O11 -0.03694 0.02299 -0.06851
O12 -0.00247 0.00208 -0.00748
O13 0.01029 0.00987 -0.00461
O14 -0.00290 0.01126 -0.00181
O15 -0.01466 -0.09183 -0.00521
O16 0.00002 -0.00345 -0.00503
O17 0.05260 0.39317 0.12012
O18 0.00853 0.00164 0.00606
O19 -0.00048 -0.00079 -0.00165
O20 -0.02746 0.00118 0.04693
O21 0.06974 -0.02621 0.00989
O22 0.01862 -0.03031 -0.03190
O23 0.02548 -0.02013 0.03421
O24 0.00303 -0.00966 -0.00426
O25 -0.04157 -0.00752 -0.03827
O26 -0.00416 0.00388 -0.00295
O27 -0.00442 -0.00554 0.00244
O28 0.00409 -0.02183 0.00003
O29 -0.00020 0.00660 0.00970
O30 -0.00258 0.00611 -0.00300
O31 -0.00165 -0.00947 -0.00651
O32 0.00642 -0.00035 0.00377
O33 -0.00424 0.00395 -0.00255
O34 0.00168 -0.00471 -0.00357
O35 -0.00312 0.00152 0.00155
O36 -0.00182 0.00046 0.00169
O37 0.00062 -0.00375 0.00030
O38 0.00616 -0.00285 0.00438
O39 -0.00143 -0.00158 0.00257
O40 -0.00543 0.00433 -0.00372
O41 -0.06598 -0.06845 0.02585
O42 -0.00129 0.01380 0.00151
V1 -0.00592 -0.00780 -0.03025
V2 -0.00342 0.00747 0.00450
V3 0.00099 0.02058 0.00571
V4 0.00340 -0.01049 -0.00924
V5 0.03153 0.05637 0.00142
V6 0.01562 -0.01288 -0.02125
V7 -0.00308 -0.23258 -0.10004
V8 0.00186 0.00797 -0.00251
V9 0.00209 -0.00986 -0.00506
V10 -0.00246 -0.01775 -0.00284
V11 0.00078 -0.00317 0.03286
V12 -0.00519 -0.00782 0.00569
Nb1 0.03506 -0.01614 0.03081
Nb2 -0.00562 0.00609 -0.00538
Nb3 -0.02072 0.02083 0.00923
Nb4 0.00867 0.00196 0.00905
Sn1 -0.00118 0.00994 0.00406
Sn2 -0.03043 0.00950 -0.00233

O17 moved by 0.00577 -0.00131 0.01378
O1 0.00097 0.00057 0.00557
O2 -0.00690 -0.00052 -0.00452
O3 0.00238 -0.00045 -0.00288
O4 0.00646 0.00151 0.00629
O5 0.00171 -0.00178 0.00010
O6 0.00069 -0.00101 0.00267
O7 -0.00284 0.00017 0.00167
O8 0.00188 0.00094 0.00456
O9 0.00728 -0.00069 0.00624
O10 0.00598 -0.00371 0.01101
O11 0.00719 0.01234 0.02331
O12 -0.00422 0.00277 0.00282
O13 0.00314 -0.00062 0.00591
O14 -0.00144 0.00744 -0.00316
O15 0.00213 0.01110 0.00760
O16 -0.00097 0.00661 -0.00772
O17 -0.01177 -0.09463 -0.13961
O18 0.00336 -0.00467 0.00514
O19 0.00019 0.00273 -0.00201
O20 -0.00630 -0.00756 0.00106
O21 -0.02265 -0.00138 -0.01026
O22 -0.00877 0.01360 0.01128
O23 0.00358 -0.01038 0.00288
O24 0.00343 -0.00299 -0.00217
O25 0.00746 0.00904 0.00490
O26 -0.00460 0.00257 -0.01071
O27 0.00076 0.00047 -0.00044
O28 0.00152 -0.00399 0.00251
O29 -0.00003 0.00131 0.00674
O30 -0.00559 0.00170 -0.00292
O31 -0.00048 0.00132 -0.00057
O32 0.00048 -0.00356 0.00253
O33 -0.00327 0.00081 -0.00042
O34 0.00614 0.00024 -0.00806
O35 0.00772 -0.00430 0.00361
O36 -0.00390 0.00176 0.00574
O37 0.00102 0.00188 -0.00519
O38 0.00209 -0.00327 -0.00618
O39 -0.00034 -0.00062 0.00472
O40 -0.00327 0.00439 0.00478
O41 0.01458 0.01083 -0.01084
O42 -0.00106 -0.00182 0.00168
V1 -0.00112 -0.00201 -0.00685
V2 0.00528 0.00060 0.00134
V3 -0.00121 0.00626 0.00079
V4 -0.00059 -0.00205 0.00260
V5 -0.00370 -0.01547 0.00011
V6 0.00317 0.00371 -0.00420
V7 0.01965 0.11309 0.11010
V8 0.00076 0.00023 -0.00157
V9 -0.00064 -0.00125 -0.00247
V10 0.00136 0.00000 -0.01834
V11 -0.00893 0.00311 -0.00525
V12 -0.00312 -0.00194 -0.00556
Nb1 -0.01916 0.00256 -0.01117
Nb2 -0.00545 -0.04754 0.02223
Nb3 0.00052 0.00484 -0.01642
Nb4 0.00272 -0.01214 0.01522
Sn1 0.00078 -0.00025 -0.00379
Sn2 0.00597 0.00006 0.00557

O17 moved by -0.00577 0.00131 -0.01378
O1 -0.00163 0.00224 0.00173
O2 -0.00582 -0.00024 -0.00545
O3 -0.00053 -0.00506 -0.00572
O4 0.00709 0.00009 0.00500
O5 -0.00089 -0.00093 -0.00101
O6 0.00286 -0.00179 -0.00564
O7 -0.00144 -0.00074 0.00086
O8 -0.00711 0.00247 0.00489
O9 -0.00166 0.00277 -0.00612
O10 0.00549 -0.00302 0.00626
O11 -0.00672 -0.01492 -0.01732
O12 -0.00400 0.00278 -0.00064
O13 -0.00155 -0.00085 -0.00505
O14 -0.00235 0.00843 -0.00200
O15 -0.00286 -0.00788 0.00000
O16 -0.00089 0.00325 -0.00612
O17 0.01304 0.09769 0.13069
O18 0.00525 -0.00201 0.00631
O19 -0.00086 0.00212 -0.00127
O20 0.00731 0.00532 -0.00444
O21 0.02161 0.00241 0.01387
O22 0.00226 -0.01253 -0.00181
O23 -0.00118 0.01102 -0.00505
O24 0.00373 -0.00487 -0.00097
O25 -0.01601 -0.01042 -0.00925
O26 -0.00230 0.00245 -0.00359
O27 0.00246 0.00189 -0.00213
O28 0.00260 -0.01124 0.00127
O29 0.00093 0.00671 0.00219
O30 -0.00429 0.00357 -0.00326
O31 -0.00108 -0.00646 -0.00469
O32 0.00282 -0.00317 0.00295
O33 0.00120 0.00132 -0.00462
O34 0.00363 -0.00153 -0.00509
O35 -0.00087 -0.00067 0.00198
O36 -0.00181 0.00110 0.00211
O37 0.00211 -0.00037 -0.00024
O38 0.00219 -0.00214 -0.00310
O39 -0.00206 0.00009 0.00101
O40 -0.00452 0.00419 -0.00131
O41 -0.01766 -0.01254 0.01191
O42 -0.00002 -0.00093 0.00093
V1 0.00158 -0.00534 0.00171
V2 0.00207 0.00258 0.00558
V3 -0.00181 0.00881 0.00626
V4 0.00233 -0.00427 -0.00843
V5 0.00641 0.00302 -0.00605
V6 -0.00044 0.00258 0.00223
V7 -0.01730 -0.10937 -0.10548
V8 0.00080 0.00196 -0.00090
V9 -0.00179 -0.00374 -0.00122
V10 -0.00106 -0.00907 0.00709
V11 0.00273 0.00693 0.01296
V12 -0.00501 -0.00226 0.00006
Nb1 0.00897 -0.00107 0.01253
Nb2 0.01273 0.04136 -0.02226
Nb3 -0.00870 0.01385 -0.00334
Nb4 0.00577 -0.00713 0.00985
Sn1 0.00092 0.00181 0.00103
Sn2 -0.00462 0.00175 0.00028

O18 moved by 0.01500 0.00002 -0.00004
O1 0.00222 0.00580 0.00237
O2 -0.01111 -0.00486 -0.00486
O3 0.00078 -0.00867 -0.00604
O4 0.01160 0.00538 0.00608
O5 -0.00044 0.00075 -0.00152
O6 0.00939 -0.00461 -0.01235
O7 -0.00040 -0.00110 0.00132
O8 0.03409 -0.00912 -0.04526
O9 0.00071 0.00120 -0.00336
O10 0.00626 -0.00463 0.00920
O11 0.00889 -0.00415 0.01117
O12 -0.00069 0.01081 0.02174
O13 0.00299 0.00062 -0.00119
O14 -0.01930 0.06613 0.00346
O15 -0.00022 0.00081 0.00385
O16 0.00708 0.01327 -0.00725
O17 0.00332 -0.00560 -0.00649
O18 -0.38625 -0.19981 -0.04837
O19 -0.00805 -0.00089 -0.00220
O20 0.00464 -0.00490 -0.00341
O21 0.03883 0.00448 0.00428
O22 -0.00029 -0.00058 0.00159
O23 0.00495 0.00021 0.00019
O24 0.00187 -0.00090 -0.00794
O25 -0.00310 -0.00501 -0.00735
O26 0.01195 -0.00723 0.04566
O27 0.00178 0.00175 -0.00120
O28 0.00160 -0.00253 0.00265
O29 0.00037 0.00130 0.00313
O30 -0.01216 -0.00526 -0.00074
O31 -0.00107 -0.00202 -0.00238
O32 0.00644 0.00291 0.00518
O33 0.00661 -0.00095 0.00053
O34 0.00081 0.00135 -0.00188
O35 -0.00517 -0.00091 0.00214
O36 -0.00727 0.00279 0.01054
O37 0.00067 0.00105 -0.00440
O38 -0.00185 0.00705 -0.03738
O39 -0.00177 -0.00011 0.00294
O40 -0.00338 0.00477 0.00396
O41 0.00405 0.00155 -0.00160
O42 0.00175 -0.00443 0.00788
V1 -0.00162 -0.00892 -0.00343
V2 0.01280 0.00048 0.01900
V3 -0.00146 0.01017 0.00447
V4 0.33734 0.15357 0.04320
V5 -0.00004 -0.00500 -0.00043
V6 0.00104 0.01445 -0.00821
V7 -0.02573 0.01313 -0.00280
V8 0.00444 -0.00047 -0.00583
V9 0.00227 -0.00553 -0.02063
V10 -0.00474 -0.00213 -0.00308
V11 0.00052 0.00500 0.01018
V12 -0.00946 -0.00259 -0.01812
Nb1 -0.02472 0.01361 0.03264
Nb2 -0.00500 0.00528 0.00367
Nb3 -0.00998 0.00387 -0.01166
Nb4 0.00566 -0.03839 0.00897
Sn1 0.00047 -0.00115 0.00123
Sn2 0.00708 -0.01108 0.00816

O18 moved by -0.01500 -0.00002 0.00004
O1 -0.00290 -0.00297 0.00484
O2 -0.00146 0.00414 -0.00509
O3 0.00107 0.00323 -0.00255
O4 0.00204 -0.00373 0.00519
O5 0.00123 -0.00342 0.00058
O6 -0.00568 0.00175 0.00909
O7 -0.00381 0.00058 0.00121
O8 -0.03850 0.01225 0.05349
O9 0.00469 0.00092 0.00317
O10 0.00530 -0.00209 0.00899
O11 -0.00835 0.00203 -0.00472
O12 -0.00731 -0.00515 -0.01929
O13 -0.00150 -0.00213 0.00191
O14 0.01474 -0.04898 -0.00852
O15 -0.00044 0.00274 0.00377
O16 -0.00881 -0.00326 -0.00656
O17 -0.00112 0.00555 -0.00136
O18 0.37252 0.17979 0.05494
O19 0.00684 0.00602 -0.00121
O20 -0.00375 0.00270 0.00014
O21 -0.04036 -0.00372 -0.00065
O22 -0.00626 0.00166 0.00809
O23 -0.00247 0.00028 -0.00235
O24 0.00525 -0.00692 0.00468
O25 -0.00540 0.00345 0.00330
O26 -0.01867 0.01185 -0.05939
O27 0.00140 0.00062 -0.00135
O28 0.00252 -0.01261 0.00113
O29 0.00037 0.00664 0.00584
O30 0.00235 0.01088 -0.00553
O31 -0.00033 -0.00296 -0.00295
O32 -0.00326 -0.01001 0.00046
O33 -0.00912 0.00314 -0.00559
O34 0.00884 -0.00262 -0.01118
O35 0.01234 -0.00416 0.00341
O36 0.00151 0.00007 -0.00263
O37 0.00232 0.00061 -0.00137
O38 0.00616 -0.01228 0.02794
O39 -0.00046 -0.00052 0.00306
O40 -0.00438 0.00380 -0.00061
O41 -0.00714 -0.00340 0.00268
O42 -0.00270 0.00131 -0.00532
V1 0.00214 0.00150 -0.00163
V2 -0.00546 0.00251 -0.01185
V3 -0.00159 0.00480 0.00237
V4 -0.31267 -0.14578 -0.04421
V5 0.00313 -0.00750 -0.00534
V6 0.00124 -0.00777 0.00581
V7 0.02732 -0.00725 0.00654
V8 -0.00283 0.00254 0.00334
V9 -0.00444 0.00049 0.01661
V10 0.00520 -0.00697 -0.00789
V11 -0.00687 0.00504 -0.00260
V12 0.00110 -0.00145 0.01242
Nb1 0.01438 -0.01191 -0.03045
Nb2 0.01216 -0.01076 -0.00461
Nb3 0.00183 0.01485 -0.00814
Nb4 0.00290 0.01867 0.01595
Sn1 0.00115 0.00262 -0.00380
Sn2 -0.00598 0.01129 -0.00215

O18 moved by 0.00554 0.01394 0.00009
O1 0.00197 0.00528 0.00269
O2 -0.01220 -0.00236 -0.00762
O3 0.00045 -0.00877 -0.00547
O4 0.01377 0.00700 0.00636
O5 -0.00010 0.00163 -0.00162
O6 0.01055 -0.00517 -0.01416
O7 -0.00111 -0.00032 0.00119
O8 0.02968 -0.01823 -0.05099
O9 0.00122 0.00069 -0.00319
O10 0.00574 -0.00460 0.00726
O11 0.00909 -0.00461 0.01167
O12 0.00756 0.01735 0.04140
O13 0.00159 -0.00069 -0.00049
O14 -0.00024 0.07242 0.00603
O15 0.00003 0.00890 0.00589
O16 0.00949 0.01602 -0.00745
O17 0.00263 -0.00742 -0.00710
O18 -0.31835 -0.33443 -0.00883
O19 -0.03309 0.02363 -0.01149
O20 0.00171 -0.00251 -0.00341
O21 0.03822 0.00061 0.00453
O22 -0.00107 0.00045 0.00219
O23 0.00422 0.00091 -0.00045
O24 0.00179 -0.00001 -0.00865
O25 -0.00799 -0.00089 -0.00550
O26 0.00641 -0.01780 0.05529
O27 0.00199 0.00254 -0.00118
O28 0.00166 -0.00056 0.00267
O29 0.00014 -0.00022 0.00252
O30 -0.01400 -0.00808 -0.00082
O31 -0.00111 0.00054 -0.00126
O32 0.00782 0.00444 0.00523
O33 0.00809 -0.00148 0.00072
O34 -0.00037 0.00235 -0.00069
O35 -0.00642 -0.00044 0.00363
O36 -0.00863 0.00298 0.01266
O37 -0.00120 0.00230 -0.00878
O38 -0.00039 0.00691 -0.04827
O39 -0.00202 0.00012 0.00294
O40 -0.00318 0.00530 0.00397
O41 -0.00166 -0.00386 0.00087
O42 0.00173 -0.01338 0.00346
V1 -0.00154 -0.01004 -0.00291
V2 0.01554 0.00033 0.02423
V3 -0.00079 0.00895 0.00397
V4 0.24484 0.16831 0.02578
V5 0.01637 -0.01158 0.00073
V6 0.00620 0.01490 0.00082
V7 -0.02105 0.01749 -0.00365
V8 0.00707 -0.00218 -0.00612
V9 0.00070 -0.00520 -0.02244
V10 -0.00486 0.00019 -0.00311
V11 0.00302 0.00323 0.00547
V12 -0.01617 0.00690 -0.02718
Nb1 -0.02593 0.01540 0.03269
Nb2 0.00145 -0.00232 0.00364
Nb3 -0.01111 0.00115 -0.01217
Nb4 0.00549 -0.04651 0.00751
Sn1 -0.00070 -0.00488 0.00191
Sn2 0.02707 0.09932 -0.01486

O18 moved by -0.00554 -0.01394 -0.00009
O1 -0.00267 -0.00250 0.00457
O2 -0.00041 0.00160 -0.00232
O3 0.00141 0.00341 -0.00310
O4 -0.00021 -0.00541 0.00491
O5 0.00092 -0.00434 0.00070
O6 -0.00700 0.00238 0.01114
O7 -0.00313 -0.00021 0.00135
O8 -0.03483 0.02137 0.05988
O9 0.00425 0.00143 0.00311
O10 0.00577 -0.00212 0.01051
O11 -0.00862 0.00254 -0.00526
O12 -0.01577 -0.01210 -0.03978
O13 -0.00010 -0.00080 0.00120
O14 -0.00324 -0.05557 -0.01100
O15 -0.00071 -0.00550 0.00168
O16 -0.01128 -0.00596 -0.00641
O17 -0.00044 0.00739 -0.00075
O18 0.31431 0.33682 0.01362
O19 0.03266 -0.01885 0.00825
O20 -0.00072 0.00023 0.00006
O21 -0.03995 0.00033 -0.00094
O22 -0.00543 0.00059 0.00740
O23 -0.00176 -0.00045 -0.00172
O24 0.00533 -0.00784 0.00541
O25 -0.00047 -0.00073 0.00135
O26 -0.01344 0.02231 -0.06879
O27 0.00119 -0.00019 -0.00137
O28 0.00246 -0.01467 0.00110
O29 0.00064 0.00822 0.00644
O30 0.00412 0.01352 -0.00541
O31 -0.00033 -0.00560 -0.00406
O32 -0.00457 -0.01133 0.00031
O33 -0.01046 0.00367 -0.00581
O34 0.01006 -0.00364 -0.01239
O35 0.01350 -0.00459 0.00195
O36 0.00294 -0.00013 -0.00483
O37 0.00426 -0.00067 0.00314
O38 0.00460 -0.01215 0.03937
O39 -0.00023 -0.00075 0.00305
O40 -0.00458 0.00325 -0.00056
O41 -0.00134 0.00213 0.00016
O42 -0.00272 0.01060 -0.00079
V1 0.00205 0.00272 -0.00216
V2 -0.00812 0.00276 -0.01729
V3 -0.00225 0.00602 0.00288
V4 -0.22644 -0.16865 -0.02897
V5 -0.01353 -0.00086 -0.00655
V6 -0.00383 -0.00838 -0.00312
V7 0.02271 -0.01176 0.00747
V8 -0.00554 0.00429 0.00365
V9 -0.00300 0.00010 0.01853
V10 0.00526 -0.00933 -0.00790
V11 -0.00934 0.00685 0.00218
V12 0.00799 -0.01116 0.02172
Nb1 0.01581 -0.01394 -0.03113
Nb2 0.00567 -0.00298 -0.00444
Nb3 0.00288 0.01760 -0.00763
Nb4 0.00313 0.02699 0.01748
Sn1 0.00236 0.00645 -0.00456
Sn2 -0.02981 -0.11240 0.02449

O18 moved by 0.00577 -0.00131 0.01378
O1 0.00053 0.00329 0.00364
O2 -0.00764 -0.00475 -0.00320
O3 0.00037 -0.00516 -0.00478
O4 0.01098 0.00421 0.00619
O5 -0.00063 -0.00001 -0.00096
O6 0.00186 -0.00155 -0.00090
O7 -0.00086 -0.00100 0.00155
O8 0.00087 -0.00931 -0.01949
O9 0.00147 0.00093 0.00011
O10 0.00717 -0.00426 0.01282
O11 0.00293 -0.00165 0.00566
O12 0.00047 0.01292 0.01450
O13 0.00034 -0.00092 0.00039
O14 -0.01001 0.03292 -0.00177
O15 -0.00039 -0.00022 0.00300
O16 0.00173 0.00761 -0.00756
O17 0.00202 -0.00207 -0.00538
O18 -0.17480 -0.04462 -0.09112
O19 0.00354 -0.00487 -0.00185
O20 0.00459 -0.00428 -0.00503
O21 0.01371 0.00254 0.00054
O22 -0.00191 -0.00016 0.00301
O23 0.00225 0.00026 -0.00151
O24 0.00265 -0.00281 -0.00554
O25 -0.00578 -0.00090 -0.00516
O26 0.01906 0.01090 0.00684
O27 0.00153 0.00144 -0.00116
O28 0.00243 -0.00964 0.00203
O29 0.00011 0.00297 0.00436
O30 -0.00391 0.00269 -0.00086
O31 -0.00091 -0.00107 -0.00195
O32 0.00318 -0.00130 0.00388
O33 0.00173 0.00030 -0.00084
O34 0.00327 0.00029 -0.00448
O35 -0.00084 -0.00054 0.00392
O36 -0.00616 0.00275 0.00932
O37 0.00164 0.00061 -0.00228
O38 -0.00090 -0.00939 0.00480
O39 -0.00137 -0.00033 0.00372
O40 -0.00340 0.00416 0.00446
O41 0.00203 0.00132 -0.00108
O42 0.00384 -0.00247 0.00937
V1 0.00017 -0.00619 -0.00264
V2 0.00169 0.00386 -0.00168
V3 -0.00135 0.00871 0.00318
V4 0.16573 0.06548 0.06906
V5 -0.00255 -0.00431 -0.00196
V6 -0.00520 0.01357 -0.00886
V7 -0.00978 0.00563 0.00189
V8 0.00211 -0.00029 -0.00518
V9 -0.00162 -0.00601 -0.01219
V10 -0.00070 -0.00297 -0.00659
V11 0.00120 0.00262 0.00509
V12 -0.00907 -0.00443 -0.01458
Nb1 -0.00879 0.00367 0.00642
Nb2 0.00098 0.00174 0.00565
Nb3 -0.00689 0.00954 -0.01141
Nb4 0.00551 -0.02129 0.01236
Sn1 0.00068 0.00039 -0.00066
Sn2 -0.00892 -0.04855 0.02491

O18 moved by -0.00577 0.00131 -0.01378
O1 -0.00124 -0.00055 0.00360
O2 -0.00488 0.00419 -0.00681
O3 0.00151 -0.00020 -0.00382
O4 0.00254 -0.00265 0.00506
O5 0.00144 -0.00268 0.00003
O6 0.00185 -0.00130 -0.00235
O7 -0.00337 0.00049 0.00097
O8 -0.00595 0.01250 0.02856
O9 0.00406 0.00115 -0.00017
O10 0.00447 -0.00234 0.00540
O11 -0.00244 -0.00044 0.00078
O12 -0.00864 -0.00751 -0.01222
O13 0.00111 -0.00061 0.00034
O14 0.00607 -0.01667 -0.00334
O15 -0.00029 0.00372 0.00461
O16 -0.00356 0.00229 -0.00622
O17 0.00013 0.00197 -0.00248
O18 0.17940 0.03481 0.10478
O19 -0.00440 0.00973 -0.00148
O20 -0.00383 0.00214 0.00190
O21 -0.01487 -0.00162 0.00315
O22 -0.00477 0.00127 0.00683
O23 0.00019 0.00023 -0.00065
O24 0.00449 -0.00503 0.00240
O25 -0.00277 -0.00065 0.00103
O26 -0.02542 -0.00566 -0.02193
O27 0.00165 0.00093 -0.00139
O28 0.00169 -0.00553 0.00174
O29 0.00064 0.00494 0.00456
O30 -0.00558 0.00329 -0.00534
O31 -0.00049 -0.00384 -0.00333
O32 -0.00030 -0.00624 0.00168
O33 -0.00413 0.00186 -0.00421
O34 0.00644 -0.00165 -0.00862
O35 0.00781 -0.00449 0.00157
O36 0.00048 0.00014 -0.00154
O37 0.00137 0.00100 -0.00338
O38 0.00508 0.00385 -0.01372
O39 -0.00085 -0.00026 0.00223
O40 -0.00441 0.00445 -0.00124
O41 -0.00503 -0.00307 0.00211
O42 -0.00499 -0.00071 -0.00708
V1 0.00036 -0.00114 -0.00242
V2 0.00529 -0.00090 0.00857
V3 -0.00171 0.00623 0.00369
V4 -0.16006 -0.06942 -0.07572
V5 0.00541 -0.00818 -0.00388
V6 0.00767 -0.00706 0.00651
V7 0.01137 0.00023 0.00190
V8 -0.00057 0.00239 0.00275
V9 -0.00057 0.00113 0.00848
V10 0.00109 -0.00606 -0.00447
V11 -0.00740 0.00732 0.00255
V12 0.00086 0.00049 0.00911
Nb1 -0.00152 -0.00209 -0.00464
Nb2 0.00641 -0.00722 -0.00675
Nb3 -0.00092 0.00929 -0.00832
Nb4 0.00300 0.00184 0.01255
Sn1 0.00094 0.00106 -0.00191
Sn2 0.01012 0.05088 -0.02002

O19 moved by 0.01500 0.00002 -0.00004
O1 -0.00119 -0.00026 0.00318
O2 -0.00494 -0.00027 -0.00440
O3 -0.00015 -0.00104 -0.00550
O4 0.01058 0.00382 0.00637
O5 -0.00283 0.00095 0.00013
O6 0.00738 -0.00350 -0.01121
O7 -0.00030 -0.00031 0.00074
O8 -0.00998 0.00378 0.01280
O9 0.00404 0.00022 0.00231
O10 0.00560 -0.00385 0.00816
O11 -0.00516 0.00189 -0.00741
O12 0.01438 -0.00198 0.04004
O13 0.00037 -0.00242 0.00124
O14 -0.00195 0.00404 -0.00295
O15 -0.01227 -0.06659 -0.02139
O16 0.04166 0.03414 -0.00799
O17 0.00006 0.00036 -0.00291
O18 -0.00299 -0.03555 0.01001
O19 -0.57365 0.20026 -0.08774
O20 0.00627 -0.00671 -0.01191
O21 0.02244 -0.00721 0.00434
O22 -0.01289 0.00172 0.01394
O23 -0.00631 0.00099 -0.00764
O24 0.00814 -0.00632 0.00429
O25 0.00137 -0.00572 0.00557
O26 -0.00802 0.00332 -0.01446
O27 0.00075 0.00186 -0.00165
O28 -0.00025 0.00417 0.00024
O29 0.00335 0.01003 0.00811
O30 -0.01132 -0.00200 -0.00482
O31 -0.00012 -0.00838 -0.00263
O32 0.00032 -0.00351 0.00143
O33 -0.00572 0.00243 -0.00286
O34 0.01933 -0.00584 -0.01760
O35 0.01048 -0.00661 0.00315
O36 -0.00838 0.00462 0.01739
O37 0.01227 -0.01178 0.06454
O38 0.01111 -0.00727 -0.04073
O39 0.00103 -0.00012 0.00480
O40 -0.00445 0.00470 0.00211
O41 0.05607 0.04589 -0.02248
O42 0.00148 -0.01079 0.00028
V1 0.00493 -0.00636 0.00099
V2 0.01303 -0.00457 0.03229
V3 -0.00105 0.00639 0.00481
V4 0.02556 0.01128 -0.00048
V5 0.39943 -0.15736 0.04521
V6 -0.00551 0.00991 0.00401
V7 -0.03226 -0.01536 0.01847
V8 -0.02381 0.00461 -0.01869
V9 0.00028 0.00141 0.00134
V10 0.00131 -0.00833 -0.01090
V11 -0.00954 0.01346 -0.00024
V12 -0.00989 0.00472 -0.02357
Nb1 0.00022 -0.00039 0.00516
Nb2 0.01630 0.03302 -0.00483
Nb3 0.00693 0.00109 -0.01265
Nb4 -0.02475 -0.01028 0.01300
Sn1 -0.00076 -0.00254 -0.00301
Sn2 0.07398 -0.01189 0.01219

O19 moved by -0.01500 -0.00002 0.00004
O1 0.00048 0.00302 0.00411
O2 -0.00781 -0.00056 -0.00557
O3 0.00197 -0.00434 -0.00297
O4 0.00299 -0.00222 0.00493
O5 0.00366 -0.00366 -0.00102
O6 -0.00398 0.00075 0.00845
O7 -0.00397 -0.00025 0.00180
O8 0.00459 -0.00038 -0.00306
O9 0.00154 0.00188 -0.00221
O10 0.00574 -0.00292 0.00854
O11 0.00557 -0.00395 0.01376
O12 -0.02254 0.00748 -0.03821
O13 0.00110 0.00090 -0.00052
O14 -0.00179 0.01146 -0.00226
O15 0.01104 0.06928 0.02835
O16 -0.04405 -0.02493 -0.00576
O17 0.00207 -0.00043 -0.00497
O18 0.01184 0.02932 0.00135
O19 0.56007 -0.18466 0.08193
O20 -0.00515 0.00437 0.00822
O21 -0.02334 0.00811 -0.00068
O22 0.00642 -0.00066 -0.00448
O23 0.00871 -0.00051 0.00542
O24 -0.00101 -0.00155 -0.00752
O25 -0.00994 0.00413 -0.00979
O26 0.00126 0.00144 0.00072
O27 0.00245 0.00050 -0.00090
O28 0.00436 -0.01941 0.00351
O29 -0.00252 -0.00204 0.00078
O30 0.00123 0.00688 -0.00138
O31 -0.00134 0.00330 -0.00262
O32 0.00321 -0.00278 0.00395
O33 0.00377 -0.00032 -0.00220
O34 -0.00954 0.00453 0.00438
O35 -0.00365 0.00166 0.00246
O36 0.00265 -0.00175 -0.00941
O37 -0.00951 0.01335 -0.06869
O38 -0.00704 0.00208 0.03180
O39 -0.00326 -0.00049 0.00121
O40 -0.00330 0.00384 0.00148
O41 -0.05831 -0.04705 0.02324
O42 -0.00255 0.00819 0.00237
V1 -0.00445 -0.00098 -0.00609
V2 -0.00548 0.00784 -0.02529
V3 -0.00198 0.00859 0.00197
V4 -0.02405 -0.01700 -0.00583
V5 -0.36847 0.13054 -0.04643
V6 0.00824 -0.00370 -0.00560
V7 0.03377 0.02099 -0.01451
V8 0.02502 -0.00242 0.01603
V9 -0.00282 -0.00644 -0.00493
V10 -0.00104 -0.00074 -0.00012
V11 0.00332 -0.00337 0.00779
V12 0.00173 -0.00897 0.01794
Nb1 -0.01019 0.00184 -0.00411
Nb2 -0.00898 -0.03816 0.00431
Nb3 -0.01536 0.01749 -0.00715
Nb4 0.03331 -0.00881 0.01223
Sn1 0.00247 0.00415 0.00022
Sn2 -0.08714 0.01756 -0.00895

O19 moved by 0.00554 0.01394 0.00009
O1 0.00022 0.00350 0.00375
O2 -0.00646 0.00013 -0.00517
O3 0.00097 -0.00478 -0.00570
O4 0.00715 0.00090 0.00572
O5 0.00021 -0.00088 -0.00034
O6 0.00263 -0.00173 -0.00279
O7 -0.00149 -0.00053 0.00135
O8 0.00111 0.00252 -0.00152
O9 0.00224 0.00124 -0.00096
O10 0.00582 -0.00333 0.00932
O11 0.00085 -0.00120 0.00288
O12 -0.00139 -0.00035 0.00668
O13 0.00128 -0.00010 0.00004
O14 -0.00353 0.01884 -0.00153
O15 -0.01603 0.00859 0.00070
O16 0.01981 0.01412 -0.00705
O17 0.00183 0.00289 -0.00343
O18 -0.00199 0.00710 0.00343
O19 -0.03024 -0.05162 -0.00683
O20 -0.00008 -0.00037 -0.00062
O21 0.00139 -0.00034 0.00194
O22 -0.00352 0.00262 0.00423
O23 0.00169 0.00087 0.00009
O24 0.00405 -0.00437 0.00024
O25 -0.00566 0.00056 -0.00388
O26 -0.00309 0.01701 -0.00367
O27 0.00104 0.00087 -0.00074
O28 0.00288 -0.00958 0.00009
O29 0.00036 0.00314 0.00431
O30 -0.00606 0.00221 -0.00234
O31 -0.00080 -0.00192 -0.00248
O32 0.00273 -0.00170 0.00290
O33 -0.00017 0.00107 -0.00206
O34 0.00617 -0.00125 -0.00835
O35 0.00190 -0.00179 0.00285
O36 -0.00349 0.00146 0.00477
O37 -0.00289 -0.00086 -0.00297
O38 0.00052 -0.00447 -0.00409
O39 -0.00142 -0.00020 0.00225
O40 -0.00400 0.00455 0.00117
O41 0.01063 -0.00892 0.00293
O42 -0.00049 -0.00271 0.00091
V1 -0.00003 -0.00582 -0.00481
V2 0.00427 0.00518 0.00391
V3 -0.00121 0.00954 0.00419
V4 -0.00016 -0.02112 0.00251
V5 0.00690 0.03804 -0.00698
V6 0.00190 0.00313 -0.00106
V7 -0.00374 -0.00086 0.00295
V8 0.00049 0.00113 -0.00037
V9 -0.00087 -0.00442 -0.00560
V10 -0.00060 -0.00451 -0.00505
V11 -0.00202 0.00351 0.00484
V12 -0.00452 -0.00061 -0.00429
Nb1 -0.00754 0.00122 0.00679
Nb2 0.00413 -0.01142 -0.00112
Nb3 -0.00596 0.00683 -0.00622
Nb4 -0.00192 -0.01655 0.01036
Sn1 0.00050 0.00000 -0.00190
Sn2 0.02573 0.00556 0.00584

O19 moved by -0.00554 -0.01394 -0.00009
O1 -0.00093 -0.00074 0.00347
O2 -0.00611 -0.00079 -0.00482
O3 0.00090 -0.00056 -0.00288
O4 0.00643 0.00069 0.00554
O5 0.00062 -0.00182 -0.00060
O6 0.00095 -0.00107 -0.00028
O7 -0.00276 0.00003 0.00119
O8 -0.00610 0.00087 0.01062
O9 0.00318 0.00090 0.00074
O10 0.00571 -0.00336 0.00877
O11 -0.00035 -0.00090 0.00359
O12 -0.00681 0.00593 -0.00447
O13 0.00016 -0.00143 0.00069
O14 -0.00033 -0.00266 -0.00361
O15 0.01566 -0.00510 0.00691
O16 -0.02215 -0.00443 -0.00673
O17 0.00033 -0.00299 -0.00442
O18 0.01020 -0.01370 0.00797
O19 0.03156 0.05441 0.00397
O20 0.00093 -0.00183 -0.00260
O21 -0.00263 0.00131 0.00171
O22 -0.00298 -0.00159 0.00541
O23 0.00078 -0.00039 -0.00224
O24 0.00308 -0.00346 -0.00346
O25 -0.00283 -0.00215 -0.00010
O26 -0.00380 -0.01158 -0.01128
O27 0.00213 0.00147 -0.00181
O28 0.00124 -0.00559 0.00372
O29 0.00033 0.00485 0.00464
O30 -0.00378 0.00331 -0.00386
O31 -0.00055 -0.00307 -0.00284
O32 0.00051 -0.00529 0.00260
O33 -0.00260 0.00121 -0.00309
O34 0.00347 -0.00003 -0.00471
O35 0.00551 -0.00333 0.00278
O36 -0.00220 0.00140 0.00302
O37 0.00587 0.00260 -0.00303
O38 0.00372 -0.00090 -0.00511
O39 -0.00080 -0.00042 0.00376
O40 -0.00375 0.00400 0.00219
O41 -0.01353 0.00695 -0.00184
O42 -0.00053 -0.00036 0.00166
V1 0.00056 -0.00148 -0.00024
V2 0.00313 -0.00217 0.00303
V3 -0.00183 0.00540 0.00263
V4 0.00219 0.01433 -0.00779
V5 -0.00749 -0.04876 0.00064
V6 0.00050 0.00345 -0.00126
V7 0.00546 0.00671 0.00078
V8 0.00116 0.00093 -0.00201
V9 -0.00140 -0.00058 0.00194
V10 0.00123 -0.00466 -0.00586
V11 -0.00441 0.00657 0.00264
V12 -0.00371 -0.00342 -0.00112
Nb1 -0.00266 0.00030 -0.00499
Nb2 0.00307 0.00600 0.00016
Nb3 -0.00231 0.01195 -0.01362
Nb4 0.01061 -0.00288 0.01460
Sn1 0.00113 0.00148 -0.00069
Sn2 -0.02299 -0.00357 0.00002

O19 moved by 0.00577 -0.00131 0.01378
O1 -0.00099 0.00076 0.00391
O2 -0.00574 -0.00056 -0.00455
O3 -0.00118 -0.00238 -0.00166
O4 0.01096 0.00396 0.00661
O5 -0.00107 0.00016 -0.00004
O6 0.00156 -0.00153 -0.00150
O7 -0.00195 0.00002 0.00125
O8 -0.00737 0.00143 0.01063
O9 0.00370 0.00024 0.00257
O10 0.00600 -0.00367 0.00970
O11 -0.00292 0.00045 -0.00217
O12 0.01646 -0.00149 0.03509
O13 0.00036 -0.00155 0.00096
O14 -0.00177 0.00361 -0.00325
O15 -0.01399 -0.03161 -0.01559
O16 0.01718 0.01860 -0.01024
O17 0.00037 -0.00011 -0.00384
O18 0.00135 -0.02735 0.00686
O19 -0.31518 0.11558 -0.09582
O20 0.00393 -0.00442 -0.00792
O21 0.01140 -0.00357 0.00293
O22 -0.00746 -0.00033 0.00847
O23 -0.00319 0.00089 -0.00534
O24 0.00566 -0.00486 0.00008
O25 -0.00185 -0.00292 0.00054
O26 -0.00646 0.00569 -0.01529
O27 0.00137 0.00223 -0.00122
O28 -0.00008 -0.00474 0.00322
O29 0.00202 0.00771 0.00678
O30 -0.00754 0.00232 -0.00232
O31 -0.00035 -0.00602 -0.00236
O32 0.00009 -0.00411 0.00204
O33 -0.00334 0.00178 -0.00254
O34 0.01373 -0.00374 -0.01277
O35 0.00687 -0.00415 0.00292
O36 -0.00761 0.00395 0.01424
O37 0.03170 -0.01471 0.03295
O38 0.00056 -0.00241 -0.01665
O39 0.00067 -0.00042 0.00570
O40 -0.00376 0.00431 0.00370
O41 0.02459 0.02975 -0.01626
O42 0.00117 -0.00954 0.00062
V1 0.00234 -0.00658 -0.00079
V2 0.01077 -0.00219 0.00732
V3 -0.00014 0.00520 0.00091
V4 0.01766 0.01099 0.00310
V5 0.20761 -0.09290 0.06737
V6 -0.00307 0.00857 0.00105
V7 -0.01574 -0.00581 0.01088
V8 -0.01468 0.00283 -0.01511
V9 -0.00087 -0.00211 -0.00029
V10 0.00087 -0.00655 -0.00970
V11 -0.00619 0.00918 0.00243
V12 -0.01031 0.00386 -0.02071
Nb1 0.00062 0.00160 -0.00297
Nb2 0.00980 0.01545 0.00072
Nb3 0.00223 0.00969 -0.01291
Nb4 -0.01016 -0.00868 0.01476
Sn1 -0.00032 -0.00208 -0.00270
Sn2 0.04166 -0.00769 0.01621

O19 moved by -0.00577 0.00131 -0.01378
O1 0.00030 0.00202 0.00337
O2 -0.00698 -0.00021 -0.00543
O3 0.00306 -0.00299 -0.00693
O4 0.00254 -0.00241 0.00468
O5 0.00189 -0.00287 -0.00086
O6 0.00198 -0.00126 -0.00147
O7 -0.00230 -0.00058 0.00129
O8 0.00213 0.00202 -0.00110
O9 0.00189 0.00185 -0.00250
O10 0.00541 -0.00307 0.00728
O11 0.00340 -0.00253 0.00864
O12 -0.02511 0.00705 -0.03356
O13 0.00112 0.00004 -0.00024
O14 -0.00202 0.01219 -0.00192
O15 0.01304 0.03497 0.02301
O16 -0.01902 -0.00882 -0.00350
O17 0.00177 0.00000 -0.00406
O18 0.00727 0.02098 0.00462
O19 0.31095 -0.10800 0.09368
O20 -0.00290 0.00213 0.00439
O21 -0.01254 0.00451 0.00071
O22 0.00096 0.00140 0.00107
O23 0.00564 -0.00043 0.00318
O24 0.00148 -0.00300 -0.00323
O25 -0.00678 0.00138 -0.00482
O26 -0.00040 -0.00076 0.00126
O27 0.00182 0.00011 -0.00133
O28 0.00420 -0.01046 0.00053
O29 -0.00119 0.00029 0.00211
O30 -0.00244 0.00280 -0.00386
O31 -0.00113 0.00094 -0.00291
O32 0.00329 -0.00247 0.00340
O33 0.00141 0.00032 -0.00252
O34 -0.00393 0.00241 -0.00046
O35 -0.00012 -0.00078 0.00267
O36 0.00194 -0.00111 -0.00642
O37 -0.02771 0.01588 -0.03815
O38 0.00371 -0.00298 0.00731
O39 -0.00293 -0.00018 0.00024
O40 -0.00401 0.00426 -0.00022
O41 -0.02768 -0.03129 0.01723
O42 -0.00226 0.00692 0.00202
V1 -0.00185 -0.00072 -0.00432
V2 -0.00333 0.00541 -0.00022
V3 -0.00293 0.00984 0.00598
V4 -0.01603 -0.01727 -0.00919
V5 -0.19785 0.07712 -0.07444
V6 0.00579 -0.00234 -0.00282
V7 0.01743 0.01165 -0.00708
V8 0.01609 -0.00068 0.01260
V9 -0.00160 -0.00287 -0.00336
V10 -0.00063 -0.00251 -0.00132
V11 0.00003 0.00086 0.00520
V12 0.00222 -0.00812 0.01532
Nb1 -0.01085 -0.00014 0.00429
Nb2 -0.00252 -0.02084 -0.00134
Nb3 -0.01049 0.00891 -0.00685
Nb4 0.01865 -0.01056 0.01036
Sn1 0.00203 0.00368 -0.00005
Sn2 -0.04391 0.01034 -0.00994

O20 moved by 0.01500 0.00002 -0.00004
O1 0.00308 0.00779 0.00725
O2 0.02990 0.01971 -0.01768
O3 0.00198 -0.00045 -0.00290
O4 0.00230 -0.00368 0.00558
O5 0.01437 -0.00521 0.00165
O6 0.00062 -0.00050 0.00123
O7 -0.00864 0.00527 0.00017
O8 -0.00025 0.00166 0.00488
O9 0.00772 0.00017 0.00240
O10 -0.02408 0.01044 -0.02789
O11 0.00487 0.00078 0.00902
O12 -0.00173 -0.00022 0.00899
O13 0.00320 0.00191 -0.00164
O14 -0.00039 0.00734 -0.00151
O15 -0.00532 -0.01876 -0.00046
O16 0.00100 0.00524 -0.00679
O17 0.01109 0.02626 -0.01308
O18 0.00850 -0.00375 0.00857
O19 0.00540 -0.00028 -0.00062
O20 -0.19604 0.05406 0.19589
O21 -0.00894 0.00391 0.00187
O22 0.02464 -0.01087 -0.03037
O23 0.03642 -0.01545 0.00872
O24 0.00528 -0.00188 0.00435
O25 -0.02011 0.00391 -0.01108
O26 -0.00179 0.00200 -0.00243
O27 -0.00473 -0.00709 0.00430
O28 0.00267 -0.01274 0.00070
O29 0.00054 0.00249 0.00247
O30 -0.01009 -0.00357 -0.00474
O31 -0.00140 -0.00291 -0.00326
O32 0.00773 0.00386 0.00045
O33 0.00827 -0.00137 -0.00433
O34 0.00348 -0.00069 -0.00665
O35 -0.00631 0.00057 -0.00001
O36 0.00143 -0.00156 -0.00196
O37 -0.00092 0.00098 -0.00816
O38 0.00139 -0.00276 -0.00727
O39 -0.00097 -0.00061 0.00331
O40 -0.00499 0.00730 -0.00759
O41 -0.00005 0.00087 -0.00019
O42 0.00443 -0.05001 -0.00261
V1 -0.01472 0.00658 -0.02859
V2 0.00924 0.00594 0.00586
V3 0.00695 0.00682 -0.00102
V4 -0.00734 -0.00182 -0.00794
V5 -0.00099 0.00230 0.00391
V6 0.13751 -0.02753 -0.10641
V7 0.00438 -0.01406 -0.00719
V8 0.00203 0.00319 0.00388
V9 -0.00215 -0.00129 0.01451
V10 -0.00788 -0.00328 -0.00198
V11 0.00361 0.00034 0.01353
V12 -0.00844 0.02347 -0.00095
Nb1 -0.01543 -0.00409 -0.00589
Nb2 0.02000 -0.00535 -0.00656
Nb3 -0.01403 0.01040 0.00711
Nb4 0.00118 -0.01087 0.00847
Sn1 -0.00876 -0.01517 0.00182
Sn2 0.00126 0.00222 -0.00112

O20 moved by -0.01500 -0.00002 0.00004
O1 -0.00385 -0.00509 -0.00004
O2 -0.04170 -0.02015 0.00718
O3 -0.00010 -0.00487 -0.00566
O4 0.01126 0.00528 0.00569
O5 -0.01357 0.00252 -0.00259
O6 0.00292 -0.00229 -0.00422
O7 0.00439 -0.00577 0.00239
O8 -0.00488 0.00173 0.00447
O9 -0.00226 0.00195 -0.00256
O10 0.03498 -0.01678 0.04517
O11 -0.00433 -0.00287 -0.00254
O12 -0.00646 0.00577 -0.00669
O13 -0.00169 -0.00338 0.00234
O14 -0.00347 0.00869 -0.00362
O15 0.00472 0.02196 0.00789
O16 -0.00291 0.00462 -0.00701
O17 -0.00888 -0.02650 0.00535
O18 0.00000 -0.00299 0.00291
O19 -0.00611 0.00507 -0.00268
O20 0.19414 -0.05506 -0.19413
O21 0.00772 -0.00291 0.00176
O22 -0.03115 0.01182 0.03968
O23 -0.03460 0.01624 -0.01072
O24 0.00184 -0.00597 -0.00747
O25 0.01153 -0.00551 0.00670
O26 -0.00515 0.00303 -0.01238
O27 0.00794 0.00948 -0.00684
O28 0.00145 -0.00248 0.00308
O29 0.00019 0.00547 0.00647
O30 0.00013 0.00889 -0.00149
O31 0.00001 -0.00210 -0.00208
O32 -0.00438 -0.01063 0.00500
O33 -0.01076 0.00359 -0.00085
O34 0.00621 -0.00065 -0.00649
O35 0.01344 -0.00562 0.00564
O36 -0.00710 0.00443 0.00974
O37 0.00392 0.00074 0.00235
O38 0.00284 -0.00260 -0.00199
O39 -0.00124 -0.00007 0.00277
O40 -0.00276 0.00126 0.01091
O41 -0.00294 -0.00260 0.00121
O42 -0.00545 0.04660 0.00521
V1 0.01524 -0.01391 0.02365
V2 -0.00173 -0.00282 0.00110
V3 -0.01002 0.00812 0.00776
V4 0.00928 -0.00463 0.00234
V5 0.00375 -0.01463 -0.00961
V6 -0.13167 0.03194 0.09795
V7 -0.00282 0.01975 0.01103
V8 -0.00048 -0.00109 -0.00628
V9 -0.00021 -0.00367 -0.01786
V10 0.00834 -0.00586 -0.00890
V11 -0.00989 0.00964 -0.00586
V12 0.00018 -0.02741 -0.00451
Nb1 0.00525 0.00560 0.00743
Nb2 -0.01279 0.00082 0.00785
Nb3 0.00564 0.00832 -0.02682
Nb4 0.00745 -0.00848 0.01652
Sn1 0.01041 0.01651 -0.00447
Sn2 0.00019 -0.00041 0.00684

O20 moved by 0.00554 0.01394 0.00009
O1 0.00117 -0.00070 0.00347
O2 -0.00342 -0.01110 -0.01813
O3 0.00168 0.00015 -0.00371
O4 0.00775 0.00212 0.00589
O5 -0.00008 -0.00128 -0.00045
O6 0.00166 -0.00108 -0.00043
O7 -0.00229 0.00107 0.00022
O8 -0.00166 0.00151 0.00396
O9 0.00358 0.00081 0.00107
O10 0.00817 -0.00699 0.01103
O11 0.00671 0.00409 0.00305
O12 -0.00485 0.00340 0.00023
O13 -0.00077 -0.00233 0.00098
O14 -0.00147 0.00655 -0.00295
O15 -0.00360 0.02524 0.01803
O16 -0.00110 0.00570 -0.00713
O17 0.01003 0.00481 -0.01632
O18 0.00221 -0.00351 0.00498
O19 -0.00350 0.00417 -0.00215
O20 -0.01911 -0.05822 -0.01524
O21 -0.00220 0.00284 0.00072
O22 -0.00853 0.00706 0.01381
O23 -0.00111 -0.00321 -0.00304
O24 0.00451 -0.00363 -0.00193
O25 -0.00151 -0.00465 0.00556
O26 -0.00362 0.00265 -0.00872
O27 -0.00044 0.00175 -0.00214
O28 0.00171 -0.00556 0.00231
O29 0.00054 0.00458 0.00451
O30 -0.00444 0.00335 -0.00273
O31 -0.00059 -0.00232 -0.00242
O32 0.00029 -0.00519 0.00277
O33 -0.00189 0.00111 -0.00250
O34 0.00551 -0.00036 -0.00662
O35 0.00550 -0.00353 0.00325
O36 -0.00392 0.00241 0.00566
O37 0.00262 0.00101 -0.00052
O38 0.00185 -0.00257 -0.00460
O39 -0.00135 0.00001 0.00261
O40 -0.00340 0.00393 0.00315
O41 0.00643 0.00676 -0.00307
O42 -0.00843 0.00017 0.01102
V1 0.00201 0.00007 -0.00122
V2 0.00366 0.00000 0.00215
V3 -0.00011 0.00395 0.00470
V4 0.00166 -0.00193 -0.00100
V5 -0.00140 -0.01927 -0.00644
V6 0.02426 0.03941 -0.01068
V7 -0.00571 -0.01016 0.00650
V8 0.00003 0.00008 -0.00270
V9 -0.00140 -0.00185 -0.00321
V10 0.00132 -0.00401 -0.00624
V11 -0.00451 0.00702 0.00062
V12 -0.00292 -0.00769 -0.00401
Nb1 -0.01073 -0.00041 -0.00197
Nb2 0.00060 0.01505 0.01729
Nb3 -0.00102 0.00960 -0.01303
Nb4 0.00227 -0.01040 0.01247
Sn1 -0.00124 0.00085 -0.00121
Sn2 0.00456 -0.00129 0.00447

O20 moved by -0.00554 -0.01394 -0.00009
O1 -0.00187 0.00351 0.00380
O2 -0.00917 0.01015 0.00799
O3 0.00017 -0.00559 -0.00490
O4 0.00578 -0.00056 0.00539
O5 0.00087 -0.00143 -0.00046
O6 0.00192 -0.00172 -0.00259
O7 -0.00195 -0.00162 0.00229
O8 -0.00353 0.00190 0.00546
O9 0.00198 0.00128 -0.00103
O10 0.00342 0.00019 0.00646
O11 -0.00641 -0.00635 0.00337
O12 -0.00337 0.00216 0.00197
O13 0.00224 0.00082 -0.00026
O14 -0.00233 0.00937 -0.00221
O15 0.00280 -0.02137 -0.01011
O16 -0.00077 0.00414 -0.00669
O17 -0.00807 -0.00491 0.00874
O18 0.00639 -0.00316 0.00648
O19 0.00273 0.00070 -0.00114
O20 0.02139 0.05645 0.01078
O21 0.00103 -0.00193 0.00293
O22 0.00223 -0.00610 -0.00455
O23 0.00365 0.00365 0.00088
O24 0.00265 -0.00424 -0.00124
O25 -0.00717 0.00309 -0.00985
O26 -0.00331 0.00237 -0.00566
O27 0.00362 0.00062 -0.00044
O28 0.00241 -0.00972 0.00146
O29 0.00030 0.00345 0.00440
O30 -0.00539 0.00204 -0.00346
O31 -0.00090 -0.00277 -0.00286
O32 0.00298 -0.00164 0.00273
O33 -0.00019 0.00102 -0.00253
O34 0.00424 -0.00095 -0.00652
O35 0.00133 -0.00142 0.00229
O36 -0.00176 0.00044 0.00216
O37 0.00050 0.00051 -0.00494
O38 0.00242 -0.00284 -0.00463
O39 -0.00099 -0.00057 0.00321
O40 -0.00440 0.00464 0.00026
O41 -0.00943 -0.00849 0.00410
O42 0.00757 -0.00309 -0.00862
V1 -0.00149 -0.00742 -0.00391
V2 0.00363 0.00316 0.00476
V3 -0.00292 0.01109 0.00230
V4 0.00012 -0.00446 -0.00477
V5 0.00416 0.00673 0.00046
V6 -0.02371 -0.03239 0.01132
V7 0.00743 0.01605 -0.00278
V8 0.00149 0.00209 0.00024
V9 -0.00100 -0.00317 -0.00053
V10 -0.00102 -0.00510 -0.00483
V11 -0.00166 0.00299 0.00705
V12 -0.00524 0.00361 -0.00144
Nb1 0.00056 0.00191 0.00346
Nb2 0.00726 -0.02136 -0.01949
Nb3 -0.00716 0.00917 -0.00668
Nb4 0.00623 -0.00887 0.01257
Sn1 0.00291 0.00080 -0.00148
Sn2 -0.00318 0.00310 0.00130

O20 moved by 0.00577 -0.00131 0.01378
O1 0.00356 0.00091 0.00313
O2 -0.03597 -0.02790 -0.01466
O3 0.00020 -0.00545 -0.00614
O4 0.01126 0.00501 0.00587
O5 -0.00613 -0.00031 -0.00109
O6 0.00158 -0.00132 -0.00120
O7 0.00180 -0.00550 0.00262
O8 -0.00148 0.00116 -0.00014
O9 0.00028 0.00156 0.00064
O10 0.00691 -0.00612 0.06464
O11 -0.00183 0.00347 -0.00826
O12 -0.00657 0.00504 -0.00794
O13 -0.00632 -0.00781 0.00485
O14 -0.00190 0.00998 -0.00402
O15 0.00084 0.03305 0.00855
O16 -0.00214 0.00463 -0.00755
O17 -0.01439 -0.03058 0.00020
O18 0.00454 -0.00455 0.00403
O19 -0.00695 0.00558 -0.00295
O20 0.09927 -0.05527 -0.25980
O21 0.00578 -0.00283 0.00144
O22 -0.03845 0.01718 0.05825
O23 -0.00898 0.00316 -0.02149
O24 0.00238 -0.00568 -0.01024
O25 0.01759 -0.00547 0.04667
O26 -0.00477 0.00305 -0.01266
O27 0.00580 -0.00001 -0.00193
O28 0.00089 0.00025 0.00375
O29 0.00032 0.00536 0.00672
O30 0.00049 0.00921 -0.00094
O31 0.00052 0.00190 0.00112
O32 -0.00585 -0.01221 0.00537
O33 -0.01205 0.00374 0.00003
O34 0.00728 0.00020 -0.00648
O35 0.01944 -0.00815 0.00709
O36 -0.00722 0.00454 0.01110
O37 0.00448 0.00106 0.00310
O38 0.00312 -0.00329 -0.00054
O39 0.00013 -0.00084 0.00593
O40 -0.00209 0.00124 0.01424
O41 0.00005 0.00027 -0.00052
O42 -0.00691 0.04848 0.00247
V1 -0.00357 -0.00359 0.00988
V2 -0.00113 -0.00379 -0.00252
V3 -0.00519 0.01395 0.00378
V4 0.00211 -0.00561 0.00512
V5 0.00216 -0.02041 -0.01061
V6 -0.02699 0.01159 0.08938
V7 -0.00086 0.01833 0.02017
V8 -0.00274 -0.00286 -0.00896
V9 -0.00261 -0.00267 -0.02209
V10 0.01070 -0.00331 -0.01240
V11 -0.01462 0.01410 -0.02163
V12 0.00098 -0.02748 -0.00467
Nb1 -0.00200 -0.00100 0.00686
Nb2 -0.00863 0.01237 0.06592
Nb3 0.01096 0.00680 -0.03217
Nb4 0.00364 -0.01155 0.01829
Sn1 0.00791 0.01625 -0.00534
Sn2 0.00139 0.00208 0.00775

O20 moved by -0.00577 0.00131 -0.01378
O1 -0.00427 0.00191 0.00415
O2 0.02339 0.02744 0.00503
O3 0.00167 -0.00004 -0.00246
O4 0.00227 -0.00343 0.00542
O5 0.00702 -0.00241 0.00020
O6 0.00201 -0.00149 -0.00181
O7 -0.00610 0.00494 -0.00008
O8 -0.00362 0.00221 0.00943
O9 0.00535 0.00050 -0.00052
O10 0.00493 -0.00065 -0.04790
O11 0.00240 -0.00550 0.01468
O12 -0.00167 0.00052 0.01012
O13 0.00767 0.00619 -0.00409
O14 -0.00191 0.00603 -0.00113
O15 -0.00145 -0.02934 -0.00110
O16 0.00029 0.00524 -0.00628
O17 0.01639 0.03022 -0.00817
O18 0.00395 -0.00220 0.00740
O19 0.00624 -0.00072 -0.00033
O20 -0.09822 0.05191 0.25358
O21 -0.00697 0.00381 0.00218
O22 0.03159 -0.01597 -0.04795
O23 0.01164 -0.00279 0.01925
O24 0.00476 -0.00216 0.00707
O25 -0.02583 0.00390 -0.04993
O26 -0.00224 0.00193 -0.00224
O27 -0.00259 0.00238 -0.00063
O28 0.00322 -0.01539 0.00004
O29 0.00056 0.00271 0.00221
O30 -0.01020 -0.00363 -0.00529
O31 -0.00205 -0.00698 -0.00637
O32 0.00894 0.00509 0.00017
O33 0.00991 -0.00164 -0.00509
O34 0.00250 -0.00145 -0.00667
O35 -0.01246 0.00311 -0.00155
O36 0.00151 -0.00170 -0.00325
O37 -0.00135 0.00042 -0.00851
O38 0.00116 -0.00213 -0.00864
O39 -0.00248 0.00033 -0.00016
O40 -0.00570 0.00733 -0.01079
O41 -0.00306 -0.00200 0.00154
O42 0.00581 -0.05151 0.00021
V1 0.00396 -0.00375 -0.01516
V2 0.00833 0.00686 0.00936
V3 0.00216 0.00111 0.00321
V4 -0.00019 -0.00085 -0.01058
V5 0.00056 0.00783 0.00457
V6 0.03241 -0.00640 -0.09407
V7 0.00241 -0.01256 -0.01620
V8 0.00426 0.00498 0.00648
V9 0.00026 -0.00214 0.01867
V10 -0.01034 -0.00573 0.00123
V11 0.00836 -0.00397 0.02908
V12 -0.00910 0.02332 -0.00079
Nb1 -0.00838 0.00257 -0.00541
Nb2 0.01248 -0.01546 -0.06189
Nb3 -0.01886 0.01190 0.01231
Nb4 0.00484 -0.00778 0.00678
Sn1 -0.00620 -0.01469 0.00261
Sn2 0.00003 -0.00026 -0.00194

O21 moved by 0.01500 0.00002 -0.00004
O1 0.00099 -0.00370 0.00412
O2 -0.00711 -0.00060 -0.00556
O3 0.00499 0.00322 -0.00060
O4 0.00019 -0.00400 0.00353
O5 0.00617 -0.00524 -0.00087
O6 -0.00501 0.00195 0.01533
O7 -0.00545 0.00075 0.00126
O8 0.01134 -0.00358 -0.00818
O9 0.00876 -0.00020 0.00525
O10 0.00500 -0.00281 0.00799
O11 0.02535 -0.01297 0.07079
O12 0.00723 -0.00105 -0.03873
O13 -0.00075 -0.00088 0.00000
O14 -0.00171 0.00644 -0.00307
O15 -0.00102 0.00177 0.00502
O16 -0.00489 -0.02744 -0.00003
O17 -0.01552 -0.06794 -0.02707
O18 0.04410 0.02329 0.00717
O19 0.02237 -0.00448 0.00109
O20 -0.00772 0.00031 0.00868
O21 -0.53866 0.18223 -0.06327
O22 0.00324 -0.00527 -0.00403
O23 0.00577 -0.00421 0.00490
O24 -0.00146 -0.00245 -0.00734
O25 -0.01242 -0.00082 -0.00950
O26 0.00092 -0.00017 -0.00010
O27 0.00139 -0.00038 -0.00067
O28 0.00377 -0.01546 0.00144
O29 -0.00020 0.00528 0.00300
O30 -0.00107 0.00553 -0.00240
O31 -0.00113 -0.00370 -0.00335
O32 0.00336 -0.00332 0.00407
O33 0.00241 0.00037 -0.00288
O34 -0.00250 0.00111 -0.00038
O35 -0.00052 -0.00001 0.00292
O36 0.00246 -0.00013 -0.00624
O37 -0.00113 0.00350 -0.01155
O38 0.01902 -0.00494 0.03370
O39 -0.00028 -0.00078 0.00494
O40 -0.00405 0.00352 0.00092
O41 0.05391 0.04407 -0.02250
O42 -0.00266 0.01275 -0.00027
V1 -0.00508 0.00414 -0.00515
V2 -0.00069 0.00620 -0.01910
V3 -0.00172 0.00405 -0.00156
V4 -0.02670 -0.00460 -0.00362
V5 -0.03155 -0.02558 0.00978
V6 0.00986 -0.00662 -0.00490
V7 0.35260 -0.12902 0.02722
V8 0.00349 0.00036 0.00335
V9 -0.00284 -0.00506 -0.00336
V10 -0.00126 -0.00477 -0.00515
V11 0.00220 0.00313 0.00826
V12 0.00668 -0.01147 0.02831
Nb1 -0.04226 0.00810 -0.02311
Nb2 0.01820 0.03043 -0.00533
Nb3 -0.01212 0.01577 -0.00639
Nb4 0.02885 0.00519 0.01370
Sn1 0.00281 0.00581 0.00141
Sn2 0.08203 -0.01568 0.01813

O21 moved by -0.01500 -0.00002 0.00004
O1 -0.00170 0.00653 0.00312
O2 -0.00545 -0.00004 -0.00441
O3 -0.00315 -0.00861 -0.00799
O4 0.01333 0.00559 0.00781
O5 -0.00544 0.00258 -0.00005
O6 0.00859 -0.00476 -0.01847
O7 0.00127 -0.00127 0.00131
O8 -0.01648 0.00697 0.01747
O9 -0.00344 0.00237 -0.00555
O10 0.00653 -0.00390 0.00998
O11 -0.02490 0.01092 -0.06570
O12 -0.01523 0.00641 0.04041
O13 0.00218 -0.00068 0.00073
O14 -0.00219 0.00990 -0.00205
O15 0.00037 0.00162 0.00254
O16 0.00283 0.03693 -0.01366
O17 0.01842 0.06892 0.01987
O18 -0.03522 -0.02951 0.00422
O19 -0.02344 0.00936 -0.00444
O20 0.00868 -0.00260 -0.01206
O21 0.54963 -0.19216 0.06729
O22 -0.00981 0.00635 0.01372
O23 -0.00335 0.00471 -0.00710
O24 0.00860 -0.00508 0.00422
O25 0.00403 -0.00078 0.00559
O26 -0.00786 0.00519 -0.01484
O27 0.00177 0.00273 -0.00187
O28 0.00034 0.00023 0.00234
O29 0.00094 0.00262 0.00587
O30 -0.00880 -0.00005 -0.00383
O31 -0.00023 -0.00125 -0.00199
O32 -0.00009 -0.00358 0.00144
O33 -0.00507 0.00188 -0.00227
O34 0.01226 -0.00235 -0.01282
O35 0.00787 -0.00509 0.00273
O36 -0.00816 0.00299 0.01407
O37 0.00419 -0.00179 0.00586
O38 -0.01486 -0.00033 -0.04258
O39 -0.00192 0.00009 0.00113
O40 -0.00369 0.00502 0.00249
O41 -0.05760 -0.04629 0.02381
O42 0.00163 -0.01580 0.00289
V1 0.00566 -0.01152 0.00010
V2 0.00809 -0.00313 0.02611
V3 -0.00137 0.01093 0.00837
V4 0.02865 -0.00204 -0.00191
V5 0.03446 0.01330 -0.01563
V6 -0.00748 0.01323 0.00265
V7 -0.37804 0.14880 -0.02658
V8 -0.00203 0.00171 -0.00575
V9 0.00052 0.00002 -0.00029
V10 0.00184 -0.00429 -0.00565
V11 -0.00860 0.00696 -0.00082
V12 -0.01471 0.00740 -0.03384
Nb1 0.03256 -0.00672 0.02506
Nb2 -0.01119 -0.03600 0.00449
Nb3 0.00388 0.00299 -0.01346
Nb4 -0.02007 -0.02520 0.01145
Sn1 -0.00117 -0.00440 -0.00420
Sn2 -0.06640 0.01397 -0.00929

O21 moved by 0.00554 0.01394 0.00009
O1 -0.00032 0.00209 0.00379
O2 -0.00471 0.00206 -0.00442
O3 0.00077 -0.00413 -0.00454
O4 0.00499 -0.00032 0.00693
O5 -0.00158 -0.00049 -0.00001
O6 0.00116 -0.00139 -0.00065
O7 -0.00099 -0.00044 0.00195
O8 -0.00135 0.00115 0.00265
O9 0.00224 0.00110 -0.00059
O10 0.00552 -0.00317 0.00771
O11 -0.00238 -0.00247 0.00297
O12 -0.00560 0.00034 0.00092
O13 0.00022 -0.00097 0.00083
O14 -0.00335 0.01774 -0.00165
O15 0.00047 0.00455 0.00414
O16 -0.00832 0.01507 -0.01041
O17 -0.01688 0.00596 -0.00683
O18 0.02295 0.00512 0.00664
O19 0.00102 0.00187 -0.00154
O20 0.00063 0.00056 -0.00248
O21 -0.02881 -0.05171 -0.00637
O22 -0.00390 0.00134 0.00545
O23 0.00019 0.00137 -0.00233
O24 0.00555 0.01024 0.00419
O25 -0.00391 -0.00006 -0.00128
O26 -0.00277 0.00206 -0.00465
O27 0.00192 0.00155 -0.00144
O28 0.00211 -0.00941 0.00130
O29 0.00052 0.00232 0.00325
O30 -0.00483 0.00238 -0.00297
O31 -0.00052 -0.00133 -0.00239
O32 0.00174 -0.00201 0.00223
O33 -0.00020 0.00089 -0.00239
O34 0.00755 0.00085 -0.01023
O35 0.00308 -0.00202 0.00293
O36 -0.00264 0.00118 0.00347
O37 0.00198 0.00065 -0.00314
O38 0.00492 -0.00534 0.00075
O39 -0.00132 -0.00027 0.00239
O40 -0.00379 0.00432 0.00218
O41 0.00909 -0.00996 0.00315
O42 0.00037 -0.00184 -0.00067
V1 0.00152 -0.00505 -0.00197
V2 0.00341 0.00343 0.00197
V3 -0.00242 0.00802 0.00393
V4 -0.00568 -0.00963 -0.00517
V5 -0.00239 -0.00945 -0.00215
V6 -0.00066 0.00038 0.00171
V7 0.00696 0.04997 -0.00014
V8 -0.00049 0.00145 0.00155
V9 -0.00169 -0.00346 -0.00243
V10 0.00029 -0.00284 -0.00490
V11 -0.00320 0.00320 0.00224
V12 -0.00267 0.00150 -0.00173
Nb1 -0.00490 0.00164 0.00174
Nb2 0.00326 -0.01116 -0.00099
Nb3 -0.00339 0.00885 -0.00917
Nb4 0.00327 -0.03089 0.01724
Sn1 0.00161 -0.00157 -0.00715
Sn2 0.02633 0.00617 0.00663

O21 moved by -0.00554 -0.01394 -0.00009
O1 -0.00039 0.00064 0.00343
O2 -0.00788 -0.00274 -0.00558
O3 0.00111 -0.00117 -0.00402
O4 0.00860 0.00193 0.00433
O5 0.00243 -0.00222 -0.00093
O6 0.00236 -0.00138 -0.00230
O7 -0.00328 -0.00005 0.00058
O8 -0.00365 0.00218 0.00649
O9 0.00321 0.00103 0.00041
O10 0.00602 -0.00353 0.01031
O11 0.00296 0.00031 0.00382
O12 -0.00262 0.00522 0.00135
O13 0.00122 -0.00057 -0.00009
O14 -0.00050 -0.00165 -0.00347
O15 -0.00114 -0.00111 0.00345
O16 0.00669 -0.00539 -0.00330
O17 0.01869 -0.00610 -0.00104
O18 -0.01411 -0.01174 0.00483
O19 -0.00173 0.00293 -0.00176
O20 0.00022 -0.00277 -0.00075
O21 0.02577 0.05464 0.00980
O22 -0.00259 -0.00032 0.00416
O23 0.00227 -0.00091 0.00017
O24 0.00145 -0.01848 -0.00760
O25 -0.00459 -0.00155 -0.00270
O26 -0.00419 0.00295 -0.01040
O27 0.00124 0.00080 -0.00111
O28 0.00201 -0.00577 0.00249
O29 0.00018 0.00572 0.00571
O30 -0.00508 0.00306 -0.00323
O31 -0.00083 -0.00370 -0.00293
O32 0.00156 -0.00488 0.00325
O33 -0.00262 0.00142 -0.00279
O34 0.00209 -0.00221 -0.00281
O35 0.00441 -0.00313 0.00275
O36 -0.00305 0.00170 0.00435
O37 0.00103 0.00101 -0.00259
O38 -0.00068 -0.00004 -0.00989
O39 -0.00089 -0.00035 0.00363
O40 -0.00396 0.00421 0.00120
O41 -0.01205 0.00855 -0.00221
O42 -0.00138 -0.00122 0.00321
V1 -0.00101 -0.00223 -0.00307
V2 0.00406 -0.00039 0.00491
V3 -0.00061 0.00689 0.00286
V4 0.00757 0.00313 -0.00021
V5 0.00501 -0.00309 -0.00360
V6 0.00308 0.00617 -0.00397
V7 -0.00227 -0.04593 0.00423
V8 0.00206 0.00061 -0.00403
V9 -0.00061 -0.00155 -0.00118
V10 0.00036 -0.00637 -0.00602
V11 -0.00326 0.00693 0.00523
V12 -0.00559 -0.00552 -0.00374
Nb1 -0.00541 -0.00012 -0.00013
Nb2 0.00398 0.00588 0.00002
Nb3 -0.00495 0.00992 -0.01066
Nb4 0.00532 0.01185 0.00767
Sn1 0.00000 0.00305 0.00459
Sn2 -0.02605 -0.00454 -0.00109

O21 moved by 0.00577 -0.00131 0.01378
O1 0.00056 -0.00129 0.00429
O2 -0.00772 -0.00140 -0.00535
O3 0.00289 0.00036 -0.00199
O4 0.00436 0.00092 0.00700
O5 0.00282 -0.00269 -0.00082
O6 -0.00413 0.00126 0.01096
O7 -0.00336 0.00014 0.00146
O8 0.00555 -0.00127 -0.00213
O9 0.00720 -0.00026 0.00514
O10 0.00597 -0.00346 0.01048
O11 0.03263 -0.01431 0.03546
O12 -0.00675 0.00413 -0.01176
O13 0.00052 0.00009 0.00035
O14 -0.00159 0.00484 -0.00338
O15 -0.00083 0.00105 0.00396
O16 -0.00110 -0.01945 -0.00413
O17 -0.01420 -0.03306 -0.02172
O18 0.02150 0.00887 0.00414
O19 0.01142 -0.00123 -0.00045
O20 -0.00284 -0.00184 0.00208
O21 -0.28585 0.09932 -0.08198
O22 0.00074 -0.00290 -0.00066
O23 0.00323 -0.00169 0.00081
O24 0.00050 -0.00017 -0.00910
O25 -0.00895 -0.00065 -0.00676
O26 -0.00147 0.00139 -0.00486
O27 0.00135 0.00055 -0.00087
O28 0.00359 -0.01481 0.00167
O29 -0.00123 0.00601 0.00709
O30 -0.00061 0.00572 -0.00211
O31 -0.00103 -0.00249 -0.00252
O32 0.00257 -0.00348 0.00369
O33 -0.00057 0.00121 -0.00252
O34 0.00037 -0.00140 -0.00243
O35 0.00171 -0.00090 0.00306
O36 -0.00247 0.00135 0.00288
O37 -0.00002 0.00216 -0.00693
O38 0.02140 -0.00499 0.02895
O39 -0.00069 -0.00076 0.00504
O40 -0.00357 0.00397 0.00299
O41 0.02197 0.02819 -0.01576
O42 -0.00249 0.00067 0.00290
V1 -0.00211 -0.00031 -0.00322
V2 -0.00195 0.00610 -0.01598
V3 -0.00143 0.00587 -0.00010
V4 -0.01247 -0.00259 -0.00146
V5 -0.01458 -0.01489 0.00366
V6 0.00548 0.00336 -0.00417
V7 0.17738 -0.07128 0.06066
V8 0.00372 0.00068 -0.00249
V9 -0.00217 -0.00486 -0.00317
V10 0.00067 -0.00720 -0.00930
V11 -0.00075 0.00240 0.00584
V12 0.00385 -0.00633 0.00090
Nb1 -0.02675 0.00502 -0.01701
Nb2 0.01014 0.01460 0.00060
Nb3 -0.00950 0.01451 -0.00919
Nb4 0.02075 0.00644 0.01858
Sn1 0.00111 0.00107 -0.00017
Sn2 0.04718 -0.01027 0.01988

O21 moved by -0.00577 0.00131 -0.01378
O1 -0.00126 0.00410 0.00297
O2 -0.00495 0.00066 -0.00463
O3 -0.00103 -0.00569 -0.00656
O4 0.00925 0.00071 0.00428
O5 -0.00203 0.00000 -0.00009
O6 0.00758 -0.00401 -0.01379
O7 -0.00085 -0.00067 0.00111
O8 -0.01077 0.00470 0.01160
O9 -0.00178 0.00240 -0.00526
O10 0.00549 -0.00328 0.00696
O11 -0.03289 0.01258 -0.02912
O12 -0.00147 0.00143 0.01399
O13 0.00095 -0.00159 0.00038
O14 -0.00224 0.01112 -0.00179
O15 0.00016 0.00236 0.00360
O16 -0.00077 0.02899 -0.00969
O17 0.01665 0.03314 0.01399
O18 -0.01294 -0.01546 0.00725
O19 -0.01223 0.00608 -0.00288
O20 0.00384 -0.00045 -0.00555
O21 0.28587 -0.10021 0.08402
O22 -0.00721 0.00392 0.01018
O23 -0.00078 0.00215 -0.00297
O24 0.00663 -0.00759 0.00590
O25 0.00042 -0.00093 0.00266
O26 -0.00541 0.00366 -0.00959
O27 0.00180 0.00178 -0.00166
O28 0.00054 -0.00051 0.00210
O29 0.00191 0.00192 0.00186
O30 -0.00934 -0.00048 -0.00407
O31 -0.00031 -0.00244 -0.00278
O32 0.00083 -0.00313 0.00176
O33 -0.00176 0.00098 -0.00259
O34 0.00932 0.00006 -0.01072
O35 0.00536 -0.00410 0.00258
O36 -0.00327 0.00153 0.00503
O37 0.00305 -0.00042 0.00108
O38 -0.01678 -0.00034 -0.03759
O39 -0.00152 0.00007 0.00110
O40 -0.00416 0.00457 0.00052
O41 -0.02477 -0.03001 0.01679
O42 0.00145 -0.00357 -0.00028
V1 0.00265 -0.00703 -0.00188
V2 0.00943 -0.00289 0.02278
V3 -0.00163 0.00910 0.00681
V4 0.01433 -0.00380 -0.00431
V5 0.01727 0.00236 -0.00932
V6 -0.00292 0.00309 0.00219
V7 -0.18099 0.07949 -0.05557
V8 -0.00217 0.00138 0.00003
V9 -0.00026 -0.00022 -0.00048
V10 -0.00023 -0.00189 -0.00161
V11 -0.00555 0.00758 0.00166
V12 -0.01203 0.00220 -0.00656
Nb1 0.01671 -0.00363 0.01845
Nb2 -0.00296 -0.01985 -0.00129
Nb3 0.00110 0.00423 -0.01064
Nb4 -0.01206 -0.02576 0.00663
Sn1 0.00053 0.00043 -0.00258
Sn2 -0.04183 0.01118 -0.01436

O22 moved by 0.01500 0.00002 -0.00004
O1 -0.00138 -0.00014 0.00282
O2 0.00091 0.00624 -0.00737
O3 0.00085 -0.00392 -0.00624
O4 0.00214 -0.00457 0.00303
O5 -0.00533 0.00045 -0.00318
O6 0.00726 -0.00446 -0.00988
O7 0.00427 -0.00194 -0.00190
O8 -0.00385 0.00202 0.00499
O9 0.00250 0.00114 -0.00067
O10 0.00322 -0.00119 -0.00259
O11 -0.00395 -0.00044 -0.00311
O12 -0.00462 0.00254 -0.00005
O13 -0.00595 -0.00891 0.00590
O14 0.00024 0.00854 -0.00113
O15 0.01012 0.03358 -0.00596
O16 0.00442 0.00192 -0.00250
O17 -0.00540 -0.02143 -0.00932
O18 0.00730 -0.00219 0.00618
O19 -0.01002 0.00607 -0.00187
O20 0.02850 -0.01766 -0.05334
O21 0.00585 -0.00288 0.00303
O22 -0.21963 0.06278 0.21611
O23 -0.01043 0.00330 -0.00505
O24 0.00529 -0.00409 -0.00091
O25 0.03684 -0.01852 0.00847
O26 -0.00156 0.00406 -0.00084
O27 0.00356 0.00366 -0.00303
O28 0.00631 -0.06368 -0.00276
O29 0.00088 0.00573 0.00554
O30 -0.01050 -0.00263 -0.00374
O31 0.00149 0.00036 0.00127
O32 0.04118 0.02310 -0.00387
O33 -0.00759 0.00724 -0.00425
O34 0.00944 -0.00091 -0.00787
O35 0.01745 -0.00655 0.00569
O36 -0.00346 0.00170 0.00527
O37 0.00430 0.00331 0.00264
O38 0.00428 -0.00558 0.00248
O39 0.00109 -0.00064 0.00281
O40 -0.03108 0.01791 -0.03699
O41 0.00048 0.00141 -0.00011
O42 0.00064 -0.00794 -0.00001
V1 0.00565 -0.00671 0.00417
V2 0.00015 0.02902 0.00743
V3 -0.00710 0.00763 0.00802
V4 -0.00345 -0.00517 -0.00803
V5 0.00653 -0.02408 -0.01371
V6 -0.01142 0.00506 0.01896
V7 -0.00134 0.01194 0.00929
V8 -0.00489 -0.00105 -0.00459
V9 -0.01004 -0.01741 0.00344
V10 0.01002 -0.00639 -0.00849
V11 -0.01681 0.01653 -0.02329
V12 -0.00002 0.00287 -0.00074
Nb1 -0.00257 0.00311 0.00879
Nb2 0.03208 -0.00502 -0.00397
Nb3 0.12466 -0.02380 -0.12203
Nb4 -0.00772 -0.00894 0.00856
Sn1 -0.00188 0.00248 0.02038
Sn2 0.00215 0.00312 -0.00191

O22 moved by -0.01500 -0.00002 0.00004
O1 0.00069 0.00299 0.00450
O2 -0.01365 -0.00705 -0.00260
O3 0.00102 -0.00147 -0.00232
O4 0.01146 0.00620 0.00828
O5 0.00624 -0.00319 0.00230
O6 -0.00384 0.00172 0.00712
O7 -0.00857 0.00140 0.00446
O8 -0.00143 0.00143 0.00460
O9 0.00309 0.00096 0.00075
O10 0.00814 -0.00558 0.01938
O11 0.00445 -0.00164 0.00961
O12 -0.00360 0.00303 0.00226
O13 0.00734 0.00736 -0.00518
O14 -0.00400 0.00719 -0.00407
O15 -0.01080 -0.02970 0.01339
O16 -0.00630 0.00796 -0.01138
O17 0.00744 0.02147 0.00156
O18 0.00138 -0.00442 0.00527
O19 0.00930 -0.00124 -0.00142
O20 -0.02720 0.01529 0.04956
O21 -0.00709 0.00387 0.00058
O22 0.21504 -0.06302 -0.21096
O23 0.01297 -0.00283 0.00317
O24 0.00186 -0.00378 -0.00226
O25 -0.04448 0.01649 -0.01279
O26 -0.00523 0.00101 -0.01299
O27 -0.00041 -0.00136 0.00050
O28 -0.00220 0.04874 0.00652
O29 -0.00004 0.00229 0.00336
O30 0.00037 0.00749 -0.00244
O31 -0.00299 -0.00537 -0.00650
O32 -0.03816 -0.02958 0.00967
O33 0.00571 -0.00513 -0.00085
O34 0.00030 -0.00036 -0.00531
O35 -0.01063 0.00160 -0.00003
O36 -0.00225 0.00115 0.00260
O37 -0.00125 -0.00176 -0.00817
O38 -0.00006 0.00021 -0.01194
O39 -0.00344 0.00003 0.00310
O40 0.02377 -0.00966 0.04083
O41 -0.00346 -0.00310 0.00113
O42 -0.00171 0.00523 0.00264
V1 -0.00522 -0.00058 -0.00944
V2 0.00753 -0.02581 -0.00046
V3 0.00412 0.00740 -0.00114
V4 0.00509 -0.00106 0.00195
V5 -0.00370 0.01160 0.00761
V6 0.01421 0.00119 -0.02060
V7 0.00300 -0.00622 -0.00551
V8 0.00646 0.00316 0.00216
V9 0.00747 0.01253 -0.00714
V10 -0.00975 -0.00271 -0.00250
V11 0.01072 -0.00646 0.03058
V12 -0.00816 -0.00708 -0.00480
Nb1 -0.00760 -0.00172 -0.00764
Nb2 -0.02423 -0.00137 0.00055
Nb3 -0.13674 0.04482 0.10928
Nb4 0.01624 -0.01032 0.01661
Sn1 0.00357 -0.00092 -0.02327
Sn2 -0.00080 -0.00134 0.00783

O22 moved by 0.00554 0.01394 0.00009
O1 -0.00020 0.00157 0.00373
O2 -0.00716 -0.00122 -0.00483
O3 0.00124 -0.00157 -0.00436
O4 0.00662 0.00070 0.00583
O5 0.00187 -0.00211 -0.00036
O6 0.00109 -0.00083 -0.00031
O7 -0.00243 -0.00027 0.00108
O8 -0.00195 0.00187 0.00432
O9 0.00242 0.00132 -0.00066
O10 0.00594 -0.00346 0.00922
O11 0.00169 -0.00104 0.00545
O12 -0.00456 0.00301 0.00059
O13 -0.00202 -0.00039 -0.00070
O14 -0.00145 0.00637 -0.00298
O15 0.01007 0.00572 -0.00940
O16 -0.00366 0.00533 -0.00789
O17 -0.00250 0.02370 0.01073
O18 0.00429 -0.00261 0.00563
O19 -0.00279 0.00542 -0.00290
O20 -0.00013 0.00362 0.00225
O21 -0.00362 0.00225 0.00138
O22 -0.02443 -0.05082 -0.00164
O23 0.00221 -0.00356 0.00553
O24 0.00378 -0.00378 -0.00239
O25 -0.00644 -0.00504 -0.00346
O26 -0.00272 0.00281 -0.00711
O27 0.00055 0.00012 -0.00098
O28 -0.00155 -0.01273 0.00675
O29 0.00088 0.00625 0.00513
O30 -0.00466 0.00332 -0.00283
O31 0.00063 -0.00521 -0.00296
O32 0.00144 -0.01354 -0.00958
O33 -0.00109 0.00312 -0.00407
O34 0.00561 -0.00079 -0.00674
O35 0.00340 -0.00256 0.00278
O36 -0.00293 0.00180 0.00487
O37 0.00951 0.00927 -0.00432
O38 0.00170 -0.00236 -0.00427
O39 -0.00075 -0.00039 0.00356
O40 -0.00153 0.00224 0.00294
O41 0.00745 0.00753 -0.00361
O42 -0.00088 -0.00036 0.00160
V1 -0.00064 -0.00205 -0.00397
V2 0.00442 -0.00080 0.00212
V3 -0.00092 0.00745 0.00332
V4 -0.00094 -0.00365 -0.00309
V5 -0.00521 -0.01938 0.00344
V6 0.00339 0.00373 -0.00292
V7 -0.00275 -0.00997 -0.00081
V8 -0.00307 0.00062 -0.00383
V9 -0.00323 -0.00242 -0.00175
V10 0.00189 -0.00822 -0.00399
V11 -0.00068 0.00952 0.00499
V12 -0.00349 -0.00306 -0.00341
Nb1 -0.00627 -0.00039 -0.00019
Nb2 0.00354 0.01216 0.00614
Nb3 0.01067 0.04267 -0.00658
Nb4 0.00483 -0.00816 0.01378
Sn1 0.00052 0.00117 -0.00236
Sn2 0.00498 -0.00189 0.00410

O22 moved by -0.00554 -0.01394 -0.00009
O1 -0.00048 0.00125 0.00357
O2 -0.00560 0.00042 -0.00515
O3 0.00062 -0.00392 -0.00425
O4 0.00692 0.00088 0.00546
O5 -0.00108 -0.00059 -0.00055
O6 0.00247 -0.00196 -0.00265
O7 -0.00182 -0.00032 0.00145
O8 -0.00329 0.00156 0.00519
O9 0.00323 0.00074 0.00084
O10 0.00550 -0.00327 0.00781
O11 -0.00121 -0.00102 0.00096
O12 -0.00368 0.00256 0.00156
O13 0.00353 -0.00112 0.00143
O14 -0.00234 0.00945 -0.00219
O15 -0.01049 -0.00217 0.01662
O16 0.00177 0.00451 -0.00595
O17 0.00478 -0.02420 -0.01896
O18 0.00434 -0.00402 0.00583
O19 0.00203 -0.00048 -0.00041
O20 0.00094 -0.00577 -0.00536
O21 0.00248 -0.00130 0.00225
O22 0.01669 0.05183 0.01235
O23 0.00028 0.00406 -0.00764
O24 0.00338 -0.00409 -0.00078
O25 -0.00237 0.00355 -0.00094
O26 -0.00420 0.00221 -0.00693
O27 0.00267 0.00224 -0.00158
O28 0.00557 -0.00262 -0.00287
O29 0.00000 0.00178 0.00376
O30 -0.00520 0.00194 -0.00333
O31 -0.00217 0.00007 -0.00229
O32 0.00181 0.00702 0.01519
O33 -0.00067 -0.00112 -0.00089
O34 0.00417 -0.00051 -0.00642
O35 0.00316 -0.00231 0.00275
O36 -0.00279 0.00106 0.00302
O37 -0.00613 -0.00750 -0.00107
O38 0.00258 -0.00305 -0.00501
O39 -0.00163 -0.00014 0.00222
O40 -0.00640 0.00644 0.00038
O41 -0.01048 -0.00926 0.00464
O42 -0.00021 -0.00229 0.00102
V1 0.00112 -0.00531 -0.00117
V2 0.00291 0.00401 0.00477
V3 -0.00212 0.00763 0.00371
V4 0.00265 -0.00267 -0.00285
V5 0.00788 0.00674 -0.00932
V6 -0.00056 0.00250 0.00106
V7 0.00439 0.01580 0.00468
V8 0.00456 0.00157 0.00131
V9 0.00078 -0.00260 -0.00199
V10 -0.00178 -0.00080 -0.00717
V11 -0.00540 0.00048 0.00277
V12 -0.00461 -0.00117 -0.00210
Nb1 -0.00398 0.00191 0.00150
Nb2 0.00288 -0.01681 -0.00524
Nb3 -0.01668 -0.02487 -0.01582
Nb4 0.00366 -0.01106 0.01132
Sn1 0.00119 0.00044 -0.00032
Sn2 -0.00360 0.00366 0.00177

O22 moved by 0.00577 -0.00131 0.01378
O1 0.00159 0.00975 0.00744
O2 -0.01219 -0.00595 -0.00223
O3 0.00108 -0.00162 -0.00263
O4 0.01069 0.00493 0.00835
O5 0.01239 -0.00534 0.00243
O6 -0.00349 0.00157 0.00755
O7 -0.00960 0.00186 0.00450
O8 -0.00080 0.00212 0.00446
O9 0.00519 0.00028 0.00413
O10 0.00757 -0.00494 0.02007
O11 0.00385 -0.00124 0.00846
O12 -0.00338 0.00212 0.00344
O13 0.00433 -0.00275 0.00054
O14 -0.00239 0.00950 -0.00404
O15 -0.01461 -0.02688 0.00838
O16 0.00086 0.00433 -0.00855
O17 0.00185 0.02435 0.00115
O18 0.00269 -0.00419 0.00509
O19 0.00426 -0.00040 -0.00181
O20 -0.01973 0.01273 0.04459
O21 -0.00565 0.00289 0.00082
O22 0.10380 -0.05108 -0.22512
O23 0.01910 -0.00198 0.04628
O24 0.00285 -0.00389 -0.00201
O25 -0.01765 0.00358 -0.02625
O26 -0.00472 0.00155 -0.01476
O27 -0.00550 -0.00577 0.00305
O28 -0.00170 0.04057 0.00475
O29 0.00005 0.00136 0.00306
O30 -0.00108 0.00607 -0.00235
O31 0.00380 -0.00474 -0.00309
O32 -0.03020 -0.03386 -0.00901
O33 0.00200 -0.00387 -0.00107
O34 0.00400 -0.00060 -0.00860
O35 -0.00158 -0.00175 0.00162
O36 -0.00299 0.00161 0.00466
O37 0.00238 0.00672 -0.01350
O38 0.00027 -0.00118 -0.01164
O39 -0.00176 -0.00046 0.00498
O40 0.00129 0.00129 0.04400
O41 -0.00041 -0.00029 -0.00064
O42 -0.00160 0.00389 0.00260
V1 -0.00915 0.00202 -0.02342
V2 0.00825 -0.02031 -0.00015
V3 0.00585 0.00968 -0.00279
V4 0.00195 -0.00432 0.00259
V5 0.00024 0.00776 0.01486
V6 0.01439 0.00087 -0.01975
V7 0.00100 -0.00738 -0.00374
V8 0.00154 0.00021 0.00051
V9 0.00417 0.00965 -0.00670
V10 -0.00329 0.00232 -0.00694
V11 -0.00742 0.00597 0.01835
V12 -0.00721 -0.00550 -0.00673
Nb1 -0.01026 -0.00534 -0.00880
Nb2 -0.00678 0.00118 0.03134
Nb3 -0.05442 0.03283 0.10025
Nb4 0.00581 -0.01231 0.01794
Sn1 -0.00037 -0.00019 -0.02308
Sn2 0.00084 0.00255 0.00722

O22 moved by -0.00577 0.00131 -0.01378
O1 -0.00230 -0.00708 -0.00018
O2 -0.00061 0.00507 -0.00773
O3 0.00078 -0.00381 -0.00593
O4 0.00291 -0.00328 0.00296
O5 -0.01170 0.00267 -0.00331
O6 0.00692 -0.00433 -0.01031
O7 0.00528 -0.00241 -0.00194
O8 -0.00457 0.00136 0.00527
O9 0.00040 0.00181 -0.00402
O10 0.00374 -0.00182 -0.00369
O11 -0.00335 -0.00085 -0.00197
O12 -0.00484 0.00346 -0.00123
O13 -0.00286 0.00121 0.00019
O14 -0.00138 0.00614 -0.00115
O15 0.01413 0.03073 -0.00075
O16 -0.00273 0.00552 -0.00530
O17 0.00027 -0.02452 -0.00896
O18 0.00604 -0.00238 0.00637
O19 -0.00500 0.00527 -0.00148
O20 0.02084 -0.01509 -0.04858
O21 0.00445 -0.00192 0.00279
O22 -0.10916 0.05198 0.23526
O23 -0.01702 0.00240 -0.04951
O24 0.00431 -0.00398 -0.00110
O25 0.00896 -0.00510 0.02206
O26 -0.00203 0.00353 0.00131
O27 0.00880 0.00820 -0.00564
O28 0.00586 -0.05585 -0.00101
O29 0.00079 0.00673 0.00581
O30 -0.00915 -0.00141 -0.00377
O31 -0.00526 -0.00047 -0.00215
O32 0.03374 0.02756 0.01417
O33 -0.00380 0.00599 -0.00402
O34 0.00575 -0.00069 -0.00457
O35 0.00832 -0.00316 0.00402
O36 -0.00270 0.00124 0.00320
O37 0.00072 -0.00524 0.00803
O38 0.00395 -0.00420 0.00214
O39 -0.00063 -0.00007 0.00080
O40 -0.00927 0.00734 -0.03997
O41 -0.00261 -0.00142 0.00168
O42 0.00052 -0.00649 0.00004
V1 0.00969 -0.00940 0.01842
V2 -0.00048 0.02372 0.00720
V3 -0.00889 0.00532 0.00979
V4 -0.00034 -0.00186 -0.00891
V5 0.00258 -0.02034 -0.02097
V6 -0.01160 0.00531 0.01838
V7 0.00068 0.01318 0.00756
V8 0.00003 0.00194 -0.00294
V9 -0.00680 -0.01475 0.00302
V10 0.00352 -0.01144 -0.00404
V11 0.00124 0.00418 -0.01066
V12 -0.00096 0.00122 0.00117
Nb1 0.00016 0.00684 0.00986
Nb2 0.01647 -0.00778 -0.03368
Nb3 0.04296 -0.01289 -0.11812
Nb4 0.00267 -0.00687 0.00718
Sn1 0.00212 0.00177 0.02020
Sn2 0.00048 -0.00081 -0.00129

O23 moved by 0.01500 0.00002 -0.00004
O1 0.00078 0.04311 0.01569
O2 0.00211 0.00589 -0.00530
O3 0.00059 -0.00176 -0.00601
O4 0.00578 -0.00327 0.00614
O5 0.03052 -0.01572 0.02428
O6 -0.00264 0.00187 0.00535
O7 -0.00747 0.00225 0.00077
O8 0.00186 0.00675 0.00063
O9 0.00755 0.00060 0.00648
O10 0.00289 -0.00156 0.00369
O11 -0.00633 0.00199 -0.00657
O12 -0.00348 0.00026 0.00047
O13 -0.00416 -0.00589 0.00455
O14 0.00362 0.00837 -0.00524
O15 0.01561 0.03264 0.01393
O16 0.00003 0.00153 -0.00917
O17 -0.00081 -0.02584 -0.00308
O18 0.00807 -0.00156 0.00546
O19 -0.00796 0.00595 -0.00299
O20 0.03649 -0.01789 -0.02985
O21 0.00398 -0.00246 0.00180
O22 -0.01506 0.00607 0.02989
O23 -0.17197 0.03462 -0.10839
O24 0.00619 -0.00451 -0.00518
O25 0.03386 -0.01036 0.03826
O26 -0.00417 0.00356 -0.01040
O27 -0.03190 -0.02024 -0.00078
O28 0.00093 -0.00385 0.00292
O29 0.00079 0.00373 0.00546
O30 -0.00643 0.00113 -0.00291
O31 0.00001 0.00286 0.00245
O32 0.00012 -0.00378 0.00233
O33 0.00019 0.00030 -0.00213
O34 0.00898 -0.00048 -0.00863
O35 0.00773 -0.00498 0.00519
O36 -0.00247 0.00077 0.00542
O37 0.00354 0.00071 0.00177
O38 0.00246 -0.00337 -0.00342
O39 0.00161 -0.00208 0.00886
O40 -0.00036 0.00352 0.01051
O41 0.00045 0.00141 -0.00081
O42 0.00100 -0.00962 0.00010
V1 0.06114 -0.01901 0.01835
V2 0.00791 0.00070 -0.00179
V3 0.01026 0.01572 -0.00322
V4 -0.00725 -0.00898 0.00439
V5 0.00515 -0.02282 -0.01124
V6 -0.01204 0.00686 0.01885
V7 0.00087 0.01323 0.01522
V8 -0.00489 0.00035 -0.00601
V9 -0.00294 -0.00069 -0.00026
V10 0.00028 -0.00089 -0.01301
V11 -0.00487 0.00796 -0.02117
V12 -0.00404 0.00621 -0.00309
Nb1 -0.00682 -0.02283 0.00161
Nb2 0.05018 -0.01086 0.01221
Nb3 0.00348 0.00640 -0.02245
Nb4 -0.00464 -0.00658 0.02113
Sn1 -0.01598 0.00166 -0.00588
Sn2 0.00163 0.00292 0.00487

O23 moved by -0.01500 -0.00002 0.00004
O1 -0.00134 -0.03951 -0.00804
O2 -0.01460 -0.00649 -0.00469
O3 0.00126 -0.00364 -0.00259
O4 0.00778 0.00482 0.00516
O5 -0.02918 0.01301 -0.02580
O6 0.00605 -0.00458 -0.00813
O7 0.00307 -0.00273 0.00176
O8 -0.00695 -0.00334 0.00866
O9 -0.00191 0.00151 -0.00634
O10 0.00847 -0.00511 0.01346
O11 0.00667 -0.00397 0.01280
O12 -0.00471 0.00524 0.00176
O13 0.00549 0.00424 -0.00372
O14 -0.00747 0.00755 0.00007
O15 -0.01584 -0.02822 -0.00610
O16 -0.00192 0.00832 -0.00468
O17 0.00279 0.02523 -0.00484
O18 0.00058 -0.00510 0.00599
O19 0.00703 -0.00102 -0.00035
O20 -0.03442 0.01505 0.02541
O21 -0.00511 0.00338 0.00182
O22 0.00822 -0.00489 -0.01991
O23 0.16761 -0.03272 0.10162
O24 0.00100 -0.00335 0.00190
O25 -0.04123 0.00855 -0.04149
O26 -0.00274 0.00148 -0.00400
O27 0.03456 0.02218 -0.00140
O28 0.00315 -0.01128 0.00088
O29 -0.00001 0.00424 0.00347
O30 -0.00358 0.00402 -0.00324
O31 -0.00141 -0.00774 -0.00759
O32 0.00322 -0.00285 0.00309
O33 -0.00236 0.00186 -0.00297
O34 0.00082 -0.00085 -0.00455
O35 -0.00064 -0.00009 0.00050
O36 -0.00321 0.00210 0.00246
O37 -0.00043 0.00093 -0.00734
O38 0.00178 -0.00202 -0.00586
O39 -0.00381 0.00140 -0.00273
O40 -0.00733 0.00502 -0.00687
O41 -0.00338 -0.00305 0.00179
O42 -0.00201 0.00659 0.00248
V1 -0.06060 0.01156 -0.02314
V2 -0.00030 0.00245 0.00861
V3 -0.01292 -0.00043 0.00990
V4 0.00892 0.00261 -0.01004
V5 -0.00228 0.00996 0.00523
V6 0.01438 -0.00043 -0.02025
V7 0.00078 -0.00729 -0.01111
V8 0.00629 0.00175 0.00343
V9 0.00046 -0.00429 -0.00338
V10 0.00010 -0.00810 0.00185
V11 -0.00145 0.00218 0.02812
V12 -0.00417 -0.01019 -0.00243
Nb1 -0.00346 0.02375 -0.00016
Nb2 -0.03825 0.00410 -0.00907
Nb3 -0.01166 0.01222 0.00239
Nb4 0.01307 -0.01276 0.00412
Sn1 0.01735 -0.00012 0.00306
Sn2 -0.00021 -0.00107 0.00100

O23 moved by 0.00554 0.01394 0.00009
O1 0.00413 -0.00769 0.01835
O2 -0.00613 -0.00063 -0.00463
O3 0.00164 0.00148 -0.00378
O4 0.00646 0.00063 0.00569
O5 -0.00104 -0.00372 0.00020
O6 0.00067 -0.00048 0.00054
O7 -0.00139 -0.00051 0.00118
O8 0.00058 0.00771 0.00732
O9 0.00403 0.00090 0.00166
O10 0.00567 -0.00366 0.00826
O11 0.00053 -0.00063 0.00454
O12 -0.00506 0.00408 0.00034
O13 -0.00040 -0.00194 0.00092
O14 0.00140 0.00491 -0.00386
O15 0.01353 0.01423 0.01234
O16 -0.00368 0.00504 -0.00618
O17 -0.00724 0.01362 -0.00893
O18 0.00572 -0.00193 0.00571
O19 -0.00248 0.00412 -0.00174
O20 -0.00102 -0.00492 -0.00285
O21 -0.00300 0.00216 0.00185
O22 -0.00471 -0.00235 0.01037
O23 -0.03055 -0.05771 0.02714
O24 0.00391 -0.00399 -0.00143
O25 0.00182 0.00088 0.00304
O26 -0.00319 0.00317 -0.00830
O27 0.00008 0.00417 -0.01751
O28 0.00186 -0.00643 0.00217
O29 0.00070 0.00488 0.00450
O30 -0.00514 0.00255 -0.00309
O31 -0.00087 -0.00322 -0.00262
O32 0.00117 -0.00393 0.00238
O33 -0.00089 0.00096 -0.00267
O34 0.00587 -0.00064 -0.00707
O35 0.00423 -0.00305 0.00302
O36 -0.00288 0.00159 0.00406
O37 0.00212 0.00065 -0.00091
O38 0.00196 -0.00248 -0.00471
O39 -0.00121 0.00059 0.00186
O40 -0.00376 0.00417 0.00220
O41 0.00293 0.00386 -0.00150
O42 -0.00070 -0.00058 0.00140
V1 0.00571 0.04735 -0.04424
V2 0.00459 0.00064 0.00241
V3 -0.00556 0.00239 0.00506
V4 -0.00542 -0.00569 0.00026
V5 0.00032 -0.01648 -0.00754
V6 0.00120 0.00319 -0.00092
V7 0.00058 -0.00679 -0.00080
V8 0.00022 0.00063 -0.00141
V9 -0.00172 -0.00202 -0.00093
V10 0.00027 -0.00442 -0.00643
V11 -0.00310 0.00765 0.00093
V12 -0.00309 -0.00297 -0.00219
Nb1 -0.00637 -0.00602 -0.00527
Nb2 0.02177 0.00396 0.00850
Nb3 -0.00241 0.00945 -0.01128
Nb4 0.00360 -0.00559 0.01401
Sn1 0.00023 0.00148 -0.00206
Sn2 0.00352 -0.00263 0.00269

O23 moved by -0.00554 -0.01394 -0.00009
O1 -0.00477 0.01058 -0.01130
O2 -0.00653 -0.00010 -0.00534
O3 0.00022 -0.00691 -0.00481
O4 0.00709 0.00094 0.00559
O5 0.00218 0.00090 -0.00112
O6 0.00291 -0.00232 -0.00357
O7 -0.00285 -0.00005 0.00136
O8 -0.00583 -0.00447 0.00198
O9 0.00154 0.00119 -0.00163
O10 0.00581 -0.00305 0.00911
O11 -0.00006 -0.00141 0.00186
O12 -0.00317 0.00149 0.00184
O13 0.00188 0.00044 -0.00019
O14 -0.00526 0.01106 -0.00129
O15 -0.01381 -0.01048 -0.00457
O16 0.00177 0.00481 -0.00763
O17 0.00953 -0.01391 0.00116
O18 0.00284 -0.00476 0.00575
O19 0.00170 0.00075 -0.00156
O20 0.00189 0.00271 -0.00056
O21 0.00184 -0.00122 0.00178
O22 -0.00186 0.00336 -0.00082
O23 0.03317 0.05974 -0.03193
O24 0.00325 -0.00387 -0.00178
O25 -0.01058 -0.00233 -0.00747
O26 -0.00375 0.00183 -0.00610
O27 0.00309 -0.00184 0.01460
O28 0.00226 -0.00880 0.00161
O29 0.00010 0.00310 0.00440
O30 -0.00469 0.00284 -0.00308
O31 -0.00059 -0.00182 -0.00264
O32 0.00207 -0.00293 0.00311
O33 -0.00118 0.00115 -0.00237
O34 0.00387 -0.00069 -0.00606
O35 0.00256 -0.00190 0.00253
O36 -0.00282 0.00128 0.00378
O37 0.00098 0.00091 -0.00461
O38 0.00230 -0.00292 -0.00452
O39 -0.00109 -0.00116 0.00402
O40 -0.00400 0.00441 0.00127
O41 -0.00591 -0.00557 0.00253
O42 -0.00035 -0.00224 0.00120
V1 -0.00484 -0.05597 0.04274
V2 0.00273 0.00250 0.00450
V3 0.00252 0.01264 0.00186
V4 0.00729 -0.00066 -0.00602
V5 0.00246 0.00389 0.00159
V6 0.00144 0.00317 -0.00107
V7 0.00104 0.01264 0.00469
V8 0.00130 0.00152 -0.00107
V9 -0.00067 -0.00296 -0.00276
V10 0.00001 -0.00465 -0.00463
V11 -0.00307 0.00234 0.00676
V12 -0.00505 -0.00117 -0.00328
Nb1 -0.00391 0.00747 0.00680
Nb2 -0.01544 -0.00956 -0.00961
Nb3 -0.00574 0.00928 -0.00853
Nb4 0.00495 -0.01372 0.01108
Sn1 0.00132 0.00010 -0.00066
Sn2 -0.00210 0.00442 0.00311

O23 moved by 0.00577 -0.00131 0.01378
O1 0.00710 0.08589 0.03209
O2 0.00437 0.00781 -0.00524
O3 -0.00017 -0.00566 -0.00858
O4 0.00535 -0.00613 0.00653
O5 0.07491 -0.03005 0.00921
O6 -0.00603 0.00442 0.01022
O7 -0.01394 0.00415 0.00088
O8 0.00394 0.00169 -0.01045
O9 0.01082 0.00098 0.01044
O10 0.00270 -0.00130 0.00696
O11 -0.01106 0.00495 -0.01689
O12 -0.00387 -0.00069 -0.00366
O13 -0.00546 -0.00791 0.00698
O14 -0.00203 0.00830 -0.00512
O15 0.01959 0.03985 0.01242
O16 -0.00536 0.00440 -0.00857
O17 0.00578 -0.04940 -0.00463
O18 0.00683 -0.00260 0.00472
O19 -0.00943 0.00725 -0.00363
O20 0.02410 -0.01293 -0.03785
O21 0.00712 -0.00435 0.00108
O22 -0.01170 0.01085 0.06567
O23 -0.16421 0.08780 -0.45467
O24 0.00710 -0.00480 -0.01356
O25 0.04245 -0.01428 0.05419
O26 -0.00562 0.00307 -0.01123
O27 -0.05931 -0.05123 0.02304
O28 -0.00020 0.00152 0.00468
O29 0.00081 0.00361 0.00673
O30 -0.00648 0.00142 -0.00228
O31 0.00104 0.00570 0.00591
O32 -0.00252 -0.00629 0.00420
O33 0.00062 -0.00049 -0.00109
O34 0.00848 0.00018 -0.00650
O35 0.00918 -0.00583 0.00657
O36 -0.00178 0.00014 0.00649
O37 0.00524 0.00079 0.00450
O38 0.00304 -0.00332 -0.00049
O39 0.00418 -0.00502 0.01641
O40 0.00321 0.00184 0.02123
O41 0.00029 0.00100 -0.00103
O42 0.00113 -0.00976 -0.00015
V1 0.09145 -0.07797 0.34289
V2 0.01038 -0.00206 -0.00782
V3 0.02660 0.03146 -0.01187
V4 -0.00212 -0.00217 0.00921
V5 0.00457 -0.02770 -0.01391
V6 -0.01232 0.00553 0.01717
V7 0.00038 0.02427 0.02873
V8 -0.00936 0.00041 -0.01224
V9 -0.00209 0.00082 -0.00430
V10 -0.00054 0.00115 -0.01898
V11 -0.00677 0.00842 -0.03134
V12 -0.00320 0.00906 -0.00121
Nb1 -0.01170 -0.04137 0.01297
Nb2 -0.02446 0.00632 -0.01419
Nb3 0.01166 0.00269 -0.04411
Nb4 0.00440 -0.01052 0.02685
Sn1 -0.02845 0.00466 -0.01050
Sn2 0.00136 0.00140 0.00710

O23 moved by -0.00577 0.00131 -0.01378
O1 -0.00778 -0.08449 -0.02510
O2 -0.01692 -0.00846 -0.00472
O3 0.00203 0.00031 0.00003
O4 0.00827 0.00782 0.00472
O5 -0.07546 0.02790 -0.01004
O6 0.00962 -0.00725 -0.01334
O7 0.00972 -0.00465 0.00167
O8 -0.00886 0.00188 0.01972
O9 -0.00548 0.00118 -0.01075
O10 0.00894 -0.00540 0.01172
O11 0.01150 -0.00695 0.02324
O12 -0.00427 0.00617 0.00601
O13 0.00680 0.00629 -0.00621
O14 -0.00170 0.00801 -0.00004
O15 -0.02014 -0.03587 -0.00494
O16 0.00364 0.00536 -0.00529
O17 -0.00371 0.04861 -0.00332
O18 0.00162 -0.00419 0.00674
O19 0.00853 -0.00243 0.00029
O20 -0.02376 0.01085 0.03446
O21 -0.00823 0.00525 0.00257
O22 0.00500 -0.00954 -0.05454
O23 0.16810 -0.09330 0.48372
O24 0.00002 -0.00304 0.01051
O25 -0.05026 0.01252 -0.05722
O26 -0.00143 0.00198 -0.00458
O27 0.06318 0.05405 -0.02532
O28 0.00430 -0.01658 -0.00089
O29 -0.00011 0.00437 0.00227
O30 -0.00329 0.00431 -0.00397
O31 -0.00236 -0.01060 -0.01123
O32 0.00559 -0.00099 0.00128
O33 -0.00384 0.00290 -0.00416
O34 0.00129 -0.00153 -0.00668
O35 -0.00130 0.00053 -0.00088
O36 -0.00392 0.00275 0.00135
O37 -0.00224 0.00092 -0.01026
O38 0.00119 -0.00205 -0.00865
O39 -0.00638 0.00432 -0.01038
O40 -0.01096 0.00666 -0.01791
O41 -0.00325 -0.00269 0.00204
O42 -0.00212 0.00656 0.00272
V1 -0.09775 0.07794 -0.38304
V2 -0.00305 0.00498 0.01473
V3 -0.02961 -0.01652 0.01869
V4 0.00401 -0.00471 -0.01416
V5 -0.00168 0.01516 0.00811
V6 0.01467 0.00115 -0.01993
V7 0.00125 -0.01847 -0.02472
V8 0.01086 0.00163 0.00981
V9 -0.00015 -0.00578 0.00076
V10 0.00142 -0.01035 0.00808
V11 0.00009 0.00178 0.03861
V12 -0.00511 -0.01308 -0.00431
Nb1 0.00174 0.04300 -0.01143
Nb2 0.03708 -0.01287 0.01538
Nb3 -0.01959 0.01612 0.02421
Nb4 0.00385 -0.00884 -0.00191
Sn1 0.03029 -0.00327 0.00791
Sn2 0.00010 0.00062 -0.00141

O24 moved by 0.01500 0.00002 -0.00004
O1 -0.00026 -0.00123 0.00306
O2 -0.00422 0.00951 -0.00072
O3 0.00088 -0.00767 -0.00459
O4 0.00457 0.00163 0.00277
O5 0.01610 -0.00925 -0.01003
O6 0.00120 -0.00162 -0.00045
O7 0.01387 -0.00445 0.01468
O8 -0.00054 0.00021 0.00156
O9 0.00310 0.00060 0.00090
O10 0.00643 -0.00331 0.01073
O11 0.00088 -0.00248 0.00318
O12 -0.00400 0.00453 -0.00226
O13 0.00057 -0.00080 0.00030
O14 -0.00082 -0.01300 -0.00542
O15 0.00698 0.00175 -0.00155
O16 0.01145 0.01125 0.00229
O17 0.00152 0.00032 -0.00428
O18 0.00271 -0.00448 0.00532
O19 0.00419 0.00116 -0.00142
O20 0.00229 -0.00084 -0.00385
O21 -0.00562 0.00465 0.00099
O22 -0.00150 0.00005 0.00315
O23 0.00383 -0.00048 0.00164
O24 -0.13550 0.06446 -0.10879
O25 -0.00557 -0.00020 -0.00492
O26 -0.00259 0.00158 -0.00483
O27 0.00715 0.00577 -0.00337
O28 0.00235 -0.00822 0.00287
O29 0.00061 0.00588 0.00514
O30 -0.00463 0.00275 -0.00281
O31 -0.00138 -0.00446 -0.00266
O32 0.00271 -0.00308 0.00401
O33 -0.00136 0.00133 -0.00227
O34 -0.02422 0.01177 0.00790
O35 0.00324 -0.00251 0.00321
O36 -0.00314 0.00176 0.00493
O37 -0.00062 0.00174 -0.00454
O38 0.00277 -0.00219 -0.00266
O39 0.00125 -0.00131 0.00797
O40 -0.00404 0.00402 0.00369
O41 -0.00015 -0.00428 -0.00211
O42 -0.00112 0.00332 0.00169
V1 -0.01075 -0.00142 -0.00314
V2 0.00325 0.00173 0.00132
V3 -0.01562 0.01241 0.00053
V4 -0.00081 0.00598 -0.00123
V5 -0.00261 -0.00275 0.00441
V6 -0.00388 -0.00302 -0.00291
V7 0.00539 0.00737 0.00394
V8 0.00310 -0.00107 -0.01006
V9 -0.00130 -0.00295 -0.00435
V10 0.00059 -0.00558 -0.00659
V11 -0.00192 0.00657 0.00555
V12 -0.00285 -0.00589 -0.00094
Nb1 -0.00592 0.00689 0.00057
Nb2 -0.00250 -0.00660 0.00402
Nb3 -0.00665 0.01078 -0.01320
Nb4 0.12409 -0.06829 0.15211
Sn1 0.02145 -0.01138 -0.05227
Sn2 -0.00241 -0.00693 0.00379

O24 moved by -0.01500 -0.00002 0.00004
O1 -0.00043 0.00399 0.00422
O2 -0.00842 -0.01021 -0.00919
O3 0.00098 0.00223 -0.00400
O4 0.00894 0.00001 0.00850
O5 -0.01504 0.00639 0.00891
O6 0.00236 -0.00117 -0.00252
O7 -0.01818 0.00389 -0.01230
O8 -0.00471 0.00322 0.00800
O9 0.00255 0.00146 -0.00072
O10 0.00502 -0.00340 0.00620
O11 -0.00037 0.00039 0.00330
O12 -0.00423 0.00105 0.00446
O13 0.00090 -0.00072 0.00043
O14 -0.00303 0.02886 0.00024
O15 -0.00779 0.00179 0.00923
O16 -0.01335 -0.00156 -0.01587
O17 0.00062 -0.00047 -0.00364
O18 0.00595 -0.00215 0.00614
O19 -0.00494 0.00373 -0.00187
O20 -0.00123 -0.00147 0.00025
O21 0.00445 -0.00377 0.00262
O22 -0.00504 0.00101 0.00644
O23 -0.00139 0.00094 -0.00380
O24 0.14355 -0.07094 0.10096
O25 -0.00311 -0.00133 0.00055
O26 -0.00433 0.00342 -0.00915
O27 -0.00392 -0.00339 0.00080
O28 0.00177 -0.00700 0.00091
O29 0.00026 0.00212 0.00373
O30 -0.00522 0.00250 -0.00333
O31 -0.00015 -0.00062 -0.00258
O32 0.00055 -0.00367 0.00145
O33 -0.00032 0.00069 -0.00273
O34 0.03375 -0.01293 -0.02103
O35 0.00325 -0.00236 0.00232
O36 -0.00258 0.00111 0.00296
O37 0.00375 -0.00023 -0.00091
O38 0.00150 -0.00322 -0.00666
O39 -0.00363 0.00079 -0.00221
O40 -0.00374 0.00458 -0.00017
O41 -0.00286 0.00262 0.00316
O42 0.00005 -0.00603 0.00093
V1 0.01123 -0.00591 -0.00199
V2 0.00407 0.00146 0.00561
V3 0.01260 0.00262 0.00651
V4 0.00250 -0.01232 -0.00476
V5 0.00537 -0.00986 -0.01042
V6 0.00654 0.00928 0.00120
V7 -0.00383 -0.00151 -0.00011
V8 -0.00157 0.00325 0.00758
V9 -0.00117 -0.00200 0.00063
V10 -0.00047 -0.00342 -0.00454
V11 -0.00411 0.00341 0.00214
V12 -0.00525 0.00168 -0.00459
Nb1 -0.00435 -0.00537 0.00069
Nb2 0.00985 0.00128 -0.00456
Nb3 -0.00145 0.00790 -0.00662
Nb4 -0.11539 0.04752 -0.12278
Sn1 -0.02052 0.01312 0.04992
Sn2 0.00381 0.00871 0.00208

O24 moved by 0.00554 0.01394 0.00009
O1 -0.00031 0.00182 0.00365
O2 0.00263 0.01659 0.00526
O3 0.00056 -0.00387 -0.00498
O4 0.01690 0.00941 -0.00583
O5 0.00014 -0.00453 -0.00077
O6 0.00146 -0.00123 -0.00172
O7 0.00098 -0.00363 0.00419
O8 -0.00436 0.00261 0.00655
O9 0.00219 0.00150 -0.00018
O10 0.00677 -0.00361 0.01114
O11 -0.00205 0.00108 0.00042
O12 -0.00234 0.00316 0.00221
O13 0.00124 -0.00024 0.00023
O14 -0.00888 0.01697 -0.01104
O15 0.00260 -0.00060 0.00142
O16 -0.00570 -0.00693 0.00329
O17 0.00157 0.00575 -0.00272
O18 0.00650 -0.00096 0.00578
O19 -0.00086 0.00238 -0.00154
O20 0.00312 -0.00149 -0.00526
O21 -0.00123 0.01610 0.00610
O22 -0.00272 0.00053 0.00425
O23 0.00161 0.00015 -0.00083
O24 0.01476 -0.08132 0.01197
O25 -0.00331 -0.00008 -0.00323
O26 -0.00401 0.00355 -0.00859
O27 0.00247 0.00159 -0.00163
O28 0.00202 -0.00826 0.00181
O29 0.00062 0.00506 0.00500
O30 -0.00459 0.00345 -0.00323
O31 -0.00089 -0.00368 -0.00303
O32 0.00112 -0.00388 0.00270
O33 -0.00227 0.00161 -0.00247
O34 0.00780 -0.00271 -0.00893
O35 0.00420 -0.00254 0.00286
O36 -0.00050 0.00084 0.00121
O37 0.00220 0.00009 -0.00222
O38 0.00256 -0.00269 -0.00413
O39 -0.00086 -0.00048 0.00288
O40 -0.00422 0.00383 0.00181
O41 -0.00720 -0.00257 0.00410
O42 -0.00125 0.00774 0.00203
V1 -0.00090 -0.00351 -0.00283
V2 0.00350 0.00125 0.00370
V3 -0.00396 0.00972 0.00423
V4 0.00216 -0.01124 -0.00375
V5 0.00444 -0.00068 -0.00355
V6 -0.00946 -0.00588 -0.00291
V7 0.01099 -0.00794 -0.00004
V8 -0.00104 0.00255 0.00118
V9 -0.00111 -0.00328 -0.00219
V10 0.00073 -0.00614 -0.00604
V11 -0.00386 0.00518 0.00509
V12 -0.01304 -0.01027 -0.00194
Nb1 -0.00122 -0.00084 0.00129
Nb2 -0.00151 -0.00616 0.00307
Nb3 -0.00376 0.01049 -0.01007
Nb4 -0.00398 0.03713 -0.03362
Sn1 -0.00076 0.01980 0.03053
Sn2 -0.00569 -0.00074 -0.00070

O24 moved by -0.00554 -0.01394 -0.00009
O1 -0.00039 0.00097 0.00362
O2 -0.01534 -0.01766 -0.01547
O3 0.00130 -0.00159 -0.00362
O4 -0.00330 -0.00777 0.01690
O5 0.00058 0.00187 -0.00009
O6 0.00213 -0.00158 -0.00133
O7 -0.00521 0.00311 -0.00165
O8 -0.00080 0.00078 0.00282
O9 0.00339 0.00058 0.00022
O10 0.00474 -0.00306 0.00633
O11 0.00253 -0.00315 0.00601
O12 -0.00586 0.00239 0.00002
O13 0.00021 -0.00129 0.00050
O14 0.00520 -0.00099 0.00608
O15 -0.00328 0.00417 0.00620
O16 0.00374 0.01656 -0.01704
O17 0.00057 -0.00582 -0.00516
O18 0.00206 -0.00575 0.00569
O19 0.00011 0.00247 -0.00175
O20 -0.00220 -0.00074 0.00191
O21 0.00011 -0.01483 -0.00232
O22 -0.00386 0.00054 0.00540
O23 0.00080 0.00033 -0.00138
O24 -0.00706 0.07128 -0.01381
O25 -0.00530 -0.00147 -0.00097
O26 -0.00297 0.00142 -0.00597
O27 0.00073 0.00078 -0.00094
O28 0.00209 -0.00694 0.00196
O29 0.00021 0.00293 0.00389
O30 -0.00519 0.00201 -0.00294
O31 -0.00059 -0.00138 -0.00224
O32 0.00204 -0.00308 0.00278
O33 0.00016 0.00051 -0.00262
O34 0.00223 0.00126 -0.00444
O35 0.00264 -0.00243 0.00271
O36 -0.00517 0.00201 0.00658
O37 0.00093 0.00142 -0.00326
O38 0.00171 -0.00273 -0.00510
O39 -0.00147 -0.00006 0.00291
O40 -0.00357 0.00476 0.00159
O41 0.00413 0.00082 -0.00301
O42 0.00020 -0.01068 0.00056
V1 0.00146 -0.00388 -0.00225
V2 0.00378 0.00187 0.00322
V3 0.00091 0.00531 0.00277
V4 -0.00035 0.00486 -0.00192
V5 -0.00169 -0.01181 -0.00245
V6 0.01213 0.01233 0.00090
V7 -0.00925 0.01368 0.00380
V8 0.00251 -0.00035 -0.00351
V9 -0.00126 -0.00166 -0.00147
V10 -0.00043 -0.00293 -0.00503
V11 -0.00233 0.00482 0.00253
V12 0.00484 0.00616 -0.00351
Nb1 -0.00901 0.00238 0.00023
Nb2 0.00889 0.00069 -0.00385
Nb3 -0.00428 0.00823 -0.00970
Nb4 0.01157 -0.05476 0.05660
Sn1 0.00244 -0.01759 -0.03236
Sn2 0.00708 0.00264 0.00643

O24 moved by 0.00577 -0.00131 0.01378
O1 0.00113 0.00806 0.00531
O2 0.01086 0.03380 0.00393
O3 -0.00005 -0.01449 -0.00693
O4 -0.02352 -0.03027 0.02129
O5 -0.02773 0.00910 -0.00132
O6 -0.00006 -0.00122 0.00220
O7 0.03870 -0.01040 0.02443
O8 0.00524 -0.00211 -0.00841
O9 0.00364 0.00024 0.00339
O10 0.00810 -0.00384 0.01756
O11 -0.00011 -0.00225 -0.00181
O12 -0.00800 0.00591 -0.01802
O13 -0.00062 -0.00169 0.00131
O14 0.00824 -0.06280 -0.01970
O15 0.00044 -0.00309 -0.00216
O16 0.04999 0.04675 -0.00654
O17 0.00164 0.00201 -0.00476
O18 -0.00240 -0.00870 0.00355
O19 0.00711 0.00159 -0.00221
O20 0.00644 -0.00340 -0.01351
O21 -0.00803 0.00866 -0.00352
O22 -0.00194 -0.00072 0.00329
O23 -0.00104 0.00149 -0.01055
O24 -0.16181 0.09294 -0.50286
O25 -0.00993 -0.00130 -0.00615
O26 -0.00123 -0.00010 0.00003
O27 0.00450 0.00347 -0.00231
O28 0.00302 -0.00932 0.00531
O29 0.00077 0.00983 0.00781
O30 -0.00315 0.00328 -0.00121
O31 -0.00290 -0.00641 -0.00042
O32 0.00660 -0.00301 0.00754
O33 -0.00254 0.00192 -0.00107
O34 -0.04078 0.01686 0.05229
O35 0.00367 -0.00318 0.00463
O36 -0.00977 0.00417 0.01516
O37 -0.00232 0.00229 -0.00218
O38 0.00454 -0.00130 0.00440
O39 0.00491 -0.00297 0.01822
O40 -0.00205 0.00359 0.01258
O41 0.00042 0.00050 -0.00327
O42 -0.00079 0.00104 0.00082
V1 0.00718 -0.01312 0.00399
V2 0.00043 0.00275 -0.00697
V3 -0.02633 0.02301 -0.00286
V4 -0.00487 0.02824 0.00507
V5 0.00090 -0.00388 0.00580
V6 -0.01883 -0.00584 -0.00211
V7 0.00461 0.00283 0.01098
V8 0.00985 -0.00831 -0.03486
V9 -0.00132 -0.00349 -0.01163
V10 0.00209 -0.00752 -0.01160
V11 0.00052 0.01005 0.00239
V12 0.02421 0.00374 0.00543
Nb1 -0.00786 0.00676 0.00609
Nb2 0.00629 -0.00151 0.01542
Nb3 -0.01303 0.01274 -0.02475
Nb4 0.17022 -0.13263 0.34934
Sn1 -0.00861 0.01984 0.07908
Sn2 -0.00461 -0.01856 0.01505

O24 moved by -0.00577 0.00131 -0.01378
O1 -0.00181 -0.00518 0.00197
O2 -0.02330 -0.03450 -0.01372
O3 0.00195 0.00917 -0.00163
O4 0.03717 0.03208 -0.01009
O5 0.02805 -0.01158 0.00069
O6 0.00367 -0.00158 -0.00526
O7 -0.04348 0.00992 -0.02235
O8 -0.01026 0.00546 0.01759
O9 0.00192 0.00186 -0.00338
O10 0.00346 -0.00286 0.00032
O11 0.00066 0.00014 0.00832
O12 -0.00026 -0.00039 0.02019
O13 0.00207 0.00016 -0.00058
O14 -0.01205 0.07777 0.01403
O15 -0.00097 0.00655 0.00966
O16 -0.05087 -0.03609 -0.00736
O17 0.00052 -0.00217 -0.00315
O18 0.01081 0.00188 0.00789
O19 -0.00769 0.00322 -0.00107
O20 -0.00553 0.00118 0.01018
O21 0.00676 -0.00792 0.00705
O22 -0.00460 0.00177 0.00633
O23 0.00345 -0.00100 0.00827
O24 0.15310 -0.08734 0.48565
O25 0.00128 -0.00024 0.00186
O26 -0.00574 0.00507 -0.01485
O27 -0.00145 -0.00124 -0.00018
O28 0.00112 -0.00587 -0.00151
O29 0.00005 -0.00177 0.00114
O30 -0.00654 0.00237 -0.00499
O31 0.00141 0.00130 -0.00487
O32 -0.00343 -0.00415 -0.00195
O33 0.00021 0.00025 -0.00397
O34 0.04942 -0.01776 -0.06423
O35 0.00330 -0.00183 0.00091
O36 0.00401 -0.00129 -0.00725
O37 0.00529 -0.00068 -0.00346
O38 -0.00025 -0.00408 -0.01349
O39 -0.00718 0.00240 -0.01229
O40 -0.00574 0.00502 -0.00902
O41 -0.00327 -0.00225 0.00420
O42 -0.00027 -0.00395 0.00176
V1 -0.00631 0.00565 -0.00901
V2 0.00672 0.00029 0.01377
V3 0.02338 -0.00801 0.00969
V4 0.00672 -0.03445 -0.01052
V5 0.00168 -0.00857 -0.01147
V6 0.02117 0.01223 -0.00014
V7 -0.00314 0.00322 -0.00718
V8 -0.00809 0.01029 0.03201
V9 -0.00098 -0.00143 0.00792
V10 -0.00168 -0.00162 0.00051
V11 -0.00669 0.00004 0.00528
V12 -0.03222 -0.00774 -0.01097
Nb1 -0.00252 -0.00531 -0.00447
Nb2 0.00104 -0.00394 -0.01612
Nb3 0.00489 0.00608 0.00491
Nb4 -0.14824 0.10278 -0.29952
Sn1 0.01314 -0.02159 -0.09291
Sn2 0.00613 0.02024 -0.00916

O25 moved by 0.01500 0.00002 -0.00004
O1 0.00142 0.00856 0.00825
O2 -0.00839 -0.00139 -0.00524
O3 0.00145 -0.00282 -0.00328
O4 0.00630 -0.00002 0.00560
O5 0.00637 -0.00403 0.00118
O6 0.00118 -0.00169 0.00140
O7 -0.00086 -0.00107 0.00154
O8 0.00207 0.00085 0.00040
O9 0.00627 -0.00050 0.00605
O10 0.00890 -0.00462 0.01962
O11 0.00451 -0.00164 0.00967
O12 -0.00378 0.00211 0.00213
O13 -0.02915 -0.02061 0.00168
O14 0.00625 0.00651 -0.00616
O15 -0.00474 -0.03082 0.00277
O16 0.00377 0.00708 -0.00722
O17 0.01678 0.03403 0.00540
O18 0.00541 -0.00779 0.00319
O19 0.00520 -0.00137 -0.00168
O20 -0.01494 0.00774 0.02892
O21 -0.00871 0.00413 0.00057
O22 0.03688 -0.01737 -0.02793
O23 0.03839 -0.00809 0.03236
O24 0.00233 -0.00231 -0.00694
O25 -0.22470 0.03922 -0.10620
O26 -0.00152 0.00166 -0.01112
O27 -0.00360 -0.00456 0.00379
O28 0.00319 -0.01588 0.00078
O29 -0.00036 0.00174 0.00308
O30 -0.00627 -0.00082 -0.00287
O31 -0.00252 0.02688 0.01053
O32 0.01126 0.00392 0.00249
O33 -0.00678 0.00379 -0.00321
O34 0.01228 0.00970 -0.00988
O35 0.02946 -0.01658 0.02713
O36 -0.00574 0.00327 0.00851
O37 -0.00393 0.00360 -0.01206
O38 0.00297 -0.00555 -0.00444
O39 0.00249 -0.00147 0.00920
O40 -0.00718 0.00588 -0.00278
O41 -0.00003 0.00082 -0.00079
O42 -0.00158 0.00252 0.00214
V1 -0.00462 0.00012 -0.02968
V2 0.00431 0.01033 0.00164
V3 -0.00146 0.01089 -0.00425
V4 -0.00702 0.00220 0.00545
V5 0.00084 0.00642 0.01176
V6 0.00925 0.00052 -0.01708
V7 0.00405 -0.01524 -0.00790
V8 0.00140 -0.01105 -0.00381
V9 -0.01506 -0.00226 -0.00613
V10 0.01383 0.00437 -0.01139
V11 0.03371 0.00394 -0.03261
V12 -0.00156 -0.00363 -0.00661
Nb1 -0.01455 -0.00059 -0.00436
Nb2 0.12730 -0.02942 0.07691
Nb3 -0.02033 0.01306 0.01124
Nb4 -0.01016 -0.02032 0.02398
Sn1 -0.00158 0.00326 0.00121
Sn2 0.00131 0.00440 0.00511

O25 moved by -0.01500 -0.00002 0.00004
O1 -0.00214 -0.00591 -0.00105
O2 -0.00432 0.00061 -0.00474
O3 0.00041 -0.00254 -0.00530
O4 0.00729 0.00164 0.00569
O5 -0.00566 0.00137 -0.00211
O6 0.00237 -0.00109 -0.00440
O7 -0.00338 0.00052 0.00100
O8 -0.00734 0.00257 0.00911
O9 -0.00076 0.00264 -0.00611
O10 0.00248 -0.00211 -0.00273
O11 -0.00407 -0.00043 -0.00330
O12 -0.00444 0.00347 0.00008
O13 0.03101 0.01946 -0.00131
O14 -0.00990 0.00926 0.00093
O15 0.00433 0.03474 0.00492
O16 -0.00570 0.00277 -0.00662
O17 -0.01491 -0.03484 -0.01342
O18 0.00319 0.00115 0.00826
O19 -0.00602 0.00628 -0.00162
O20 0.01640 -0.01024 -0.03287
O21 0.00762 -0.00320 0.00308
O22 -0.04430 0.01887 0.03832
O23 -0.03677 0.00871 -0.03504
O24 0.00482 -0.00556 0.00381
O25 0.22600 -0.04377 0.11126
O26 -0.00539 0.00337 -0.00289
O27 0.00687 0.00699 -0.00642
O28 0.00091 0.00079 0.00301
O29 0.00118 0.00617 0.00582
O30 -0.00358 0.00612 -0.00334
O31 0.00096 -0.03200 -0.01604
O32 -0.00810 -0.01078 0.00302
O33 0.00519 -0.00181 -0.00183
O34 -0.00258 -0.01095 -0.00320
O35 -0.02329 0.01171 -0.02114
O36 0.00003 -0.00042 -0.00064
O37 0.00702 -0.00200 0.00651
O38 0.00126 0.00020 -0.00486
O39 -0.00477 0.00083 -0.00327
O40 -0.00052 0.00266 0.00634
O41 -0.00297 -0.00254 0.00183
O42 0.00053 -0.00533 0.00046
V1 0.00521 -0.00751 0.02497
V2 0.00307 -0.00727 0.00531
V3 -0.00161 0.00408 0.01120
V4 0.00878 -0.00845 -0.01146
V5 0.00194 -0.01907 -0.01778
V6 -0.00661 0.00583 0.01555
V7 -0.00249 0.02124 0.01184
V8 0.00019 0.01333 0.00137
V9 0.01267 -0.00267 0.00249
V10 -0.01404 -0.01356 0.00053
V11 -0.03889 0.00589 0.03966
V12 -0.00664 -0.00054 0.00113
Nb1 0.00449 0.00209 0.00584
Nb2 -0.12955 0.02704 -0.08623
Nb3 0.01237 0.00560 -0.03137
Nb4 0.01872 0.00099 0.00104
Sn1 0.00330 -0.00172 -0.00395
Sn2 0.00009 -0.00269 0.00068

O25 moved by 0.00554 0.01394 0.00009
O1 -0.00030 0.00080 0.00364
O2 -0.00707 -0.00127 -0.00541
O3 0.00125 -0.00137 -0.00423
O4 0.00694 0.00112 0.00550
O5 0.00161 -0.00199 -0.00057
O6 0.00171 -0.00125 -0.00126
O7 -0.00230 -0.00023 0.00098
O8 -0.00149 0.00145 0.00375
O9 0.00260 0.00143 -0.00087
O10 0.00578 -0.00339 0.00881
O11 0.00151 -0.00124 0.00582
O12 -0.00438 0.00306 0.00088
O13 0.00020 0.00155 -0.01300
O14 0.00256 0.00221 -0.00426
O15 -0.01152 0.01521 -0.00297
O16 0.00104 0.00679 -0.00706
O17 0.01615 0.01569 0.00566
O18 0.00085 -0.00346 0.00643
O19 -0.00282 0.00419 -0.00163
O20 -0.00091 -0.00330 0.00285
O21 -0.00367 0.00261 0.00155
O22 -0.00430 -0.00419 0.00357
O23 0.00668 0.00216 0.00244
O24 0.00363 -0.00284 -0.00433
O25 -0.05011 -0.05962 0.01630
O26 -0.00311 0.00240 -0.00638
O27 0.00047 0.00003 -0.00078
O28 0.00187 -0.00681 0.00209
O29 0.00035 0.00590 0.00479
O30 -0.00524 0.00247 -0.00303
O31 0.00168 -0.01390 0.00820
O32 0.00209 -0.00375 0.00328
O33 0.00038 0.00064 -0.00258
O34 0.01297 0.00955 -0.00569
O35 0.00111 -0.00452 0.00274
O36 -0.00325 0.00179 0.00487
O37 0.00119 0.00142 -0.00204
O38 0.00114 -0.00147 -0.00524
O39 -0.00047 -0.00041 0.00432
O40 -0.00391 0.00403 0.00167
O41 0.00361 0.00460 -0.00188
O42 -0.00073 -0.00048 0.00155
V1 -0.00025 -0.00132 -0.00510
V2 0.00465 0.00068 0.00387
V3 -0.00111 0.00738 0.00268
V4 0.00083 0.00230 -0.00171
V5 0.00154 -0.01650 -0.00557
V6 0.00321 0.00327 -0.00203
V7 -0.00026 -0.01003 -0.00355
V8 0.00116 -0.00223 -0.00632
V9 -0.00163 -0.00167 -0.00261
V10 -0.00320 -0.00769 -0.00366
V11 0.00230 0.05092 -0.03559
V12 -0.00374 -0.00296 -0.00327
Nb1 -0.00658 0.00030 0.00065
Nb2 0.03705 0.00636 0.02080
Nb3 -0.00449 0.00979 -0.01013
Nb4 -0.00744 -0.01283 0.01959
Sn1 0.00017 0.00137 0.00060
Sn2 0.00397 -0.00278 0.00286

O25 moved by -0.00554 -0.01394 -0.00009
O1 -0.00039 0.00204 0.00363
O2 -0.00558 0.00056 -0.00458
O3 0.00062 -0.00403 -0.00437
O4 0.00662 0.00046 0.00576
O5 -0.00074 -0.00073 -0.00034
O6 0.00188 -0.00155 -0.00180
O7 -0.00195 -0.00030 0.00155
O8 -0.00363 0.00193 0.00554
O9 0.00293 0.00067 0.00084
O10 0.00574 -0.00330 0.00888
O11 -0.00105 -0.00084 0.00057
O12 -0.00383 0.00250 0.00131
O13 0.00122 -0.00307 0.01402
O14 -0.00630 0.01374 -0.00090
O15 0.01068 -0.01156 0.01041
O16 -0.00288 0.00308 -0.00676
O17 -0.01439 -0.01602 -0.01374
O18 0.00771 -0.00328 0.00502
O19 0.00206 0.00066 -0.00166
O20 0.00183 0.00111 -0.00612
O21 0.00250 -0.00166 0.00209
O22 -0.00210 0.00517 0.00599
O23 -0.00395 -0.00180 -0.00433
O24 0.00352 -0.00500 0.00112
O25 0.04025 0.05669 -0.01938
O26 -0.00387 0.00260 -0.00834
O27 0.00267 0.00229 -0.00176
O28 0.00225 -0.00843 0.00168
O29 0.00044 0.00213 0.00415
O30 -0.00452 0.00306 -0.00317
O31 -0.00316 0.00881 -0.01333
O32 0.00109 -0.00324 0.00224
O33 -0.00266 0.00153 -0.00253
O34 -0.00303 -0.01053 -0.00734
O35 0.00566 -0.00040 0.00283
O36 -0.00246 0.00107 0.00299
O37 0.00187 0.00016 -0.00354
O38 0.00314 -0.00394 -0.00390
O39 -0.00179 -0.00019 0.00163
O40 -0.00387 0.00456 0.00169
O41 -0.00661 -0.00634 0.00291
O42 -0.00031 -0.00243 0.00104
V1 0.00074 -0.00599 -0.00016
V2 0.00260 0.00240 0.00300
V3 -0.00191 0.00764 0.00421
V4 0.00101 -0.00872 -0.00388
V5 0.00124 0.00399 -0.00036
V6 -0.00064 0.00318 -0.00008
V7 0.00186 0.01590 0.00743
V8 0.00038 0.00435 0.00378
V9 -0.00067 -0.00332 -0.00105
V10 0.00359 -0.00141 -0.00739
V11 -0.00858 -0.03998 0.04074
V12 -0.00442 -0.00114 -0.00219
Nb1 -0.00364 0.00118 0.00097
Nb2 -0.02817 -0.01145 -0.02063
Nb3 -0.00365 0.00899 -0.00958
Nb4 0.01576 -0.00656 0.00552
Sn1 0.00146 0.00017 -0.00322
Sn2 -0.00257 0.00462 0.00290

O25 moved by 0.00577 -0.00131 0.01378
O1 0.00265 0.01273 0.01210
O2 -0.01010 -0.00261 -0.00335
O3 0.00179 -0.00300 -0.00192
O4 0.00641 0.00011 0.00647
O5 0.00806 -0.00500 0.00316
O6 0.00073 -0.00213 0.00435
O7 0.00033 -0.00190 0.00286
O8 0.00133 0.00177 0.00354
O9 0.01085 -0.00323 0.01505
O10 0.01283 -0.00655 0.03485
O11 0.00773 -0.00217 0.01410
O12 -0.00297 0.00189 0.00507
O13 -0.06022 -0.05237 0.02333
O14 -0.00145 0.01044 -0.00523
O15 0.00296 -0.06035 -0.00003
O16 0.00248 0.00630 -0.00793
O17 0.02097 0.04368 0.00317
O18 0.00006 -0.00657 0.00343
O19 0.00921 -0.00411 -0.00235
O20 -0.01386 0.01308 0.06302
O21 -0.01058 0.00537 -0.00007
O22 0.02388 -0.01170 -0.03758
O23 0.05312 -0.01296 0.05187
O24 0.00054 -0.00340 -0.00635
O25 -0.19104 0.08294 -0.39555
O26 -0.00230 0.00178 -0.02295
O27 -0.00586 -0.00752 0.00732
O28 0.00318 -0.01538 0.00065
O29 -0.00076 -0.00355 0.00075
O30 -0.00688 -0.00314 -0.00289
O31 -0.00099 0.06111 0.02927
O32 0.01309 0.00528 0.00209
O33 -0.01504 0.00593 -0.00327
O34 0.01205 0.00454 -0.01824
O35 0.07650 -0.03344 0.01981
O36 -0.00858 0.00513 0.01278
O37 -0.00718 0.00635 -0.02172
O38 0.00290 -0.00705 -0.00825
O39 0.00510 -0.00203 0.01311
O40 -0.00791 0.00592 0.00015
O41 -0.00108 -0.00054 -0.00078
O42 -0.00255 0.00687 0.00355
V1 -0.00673 0.00138 -0.04464
V2 0.00563 0.01397 0.00223
V3 -0.00266 0.01277 -0.01035
V4 0.00171 -0.00351 0.01171
V5 -0.00045 0.02012 0.02713
V6 0.01610 -0.00225 -0.04102
V7 0.00369 -0.02035 -0.01192
V8 -0.00178 -0.02078 0.00121
V9 -0.02599 0.00063 -0.00884
V10 0.03288 0.02086 -0.02122
V11 0.03703 -0.03915 0.22477
V12 0.00015 -0.00606 -0.01199
Nb1 -0.02190 -0.00101 -0.01472
Nb2 0.05217 -0.01403 0.06130
Nb3 -0.01943 0.01058 0.00959
Nb4 0.00055 -0.01260 0.02723
Sn1 -0.00088 0.00458 -0.00511
Sn2 0.00053 0.00433 0.00724

O25 moved by -0.00577 0.00131 -0.01378
O1 -0.00336 -0.01006 -0.00481
O2 -0.00252 0.00192 -0.00658
O3 0.00010 -0.00230 -0.00662
O4 0.00714 0.00147 0.00482
O5 -0.00737 0.00232 -0.00404
O6 0.00290 -0.00071 -0.00741
O7 -0.00443 0.00129 -0.00031
O8 -0.00661 0.00168 0.00608
O9 -0.00519 0.00527 -0.01487
O10 -0.00137 -0.00015 -0.01774
O11 -0.00718 0.00007 -0.00752
O12 -0.00520 0.00367 -0.00269
O13 0.06061 0.05005 -0.02267
O14 -0.00254 0.00553 0.00013
O15 -0.00342 0.06425 0.00781
O16 -0.00444 0.00350 -0.00588
O17 -0.01863 -0.04382 -0.01075
O18 0.00838 -0.00001 0.00808
O19 -0.01008 0.00904 -0.00096
O20 0.01499 -0.01559 -0.06744
O21 0.00938 -0.00439 0.00372
O22 -0.02978 0.01257 0.04730
O23 -0.05120 0.01355 -0.05455
O24 0.00659 -0.00449 0.00329
O25 0.19201 -0.08314 0.37624
O26 -0.00464 0.00324 0.00853
O27 0.00909 0.00988 -0.00983
O28 0.00094 0.00007 0.00309
O29 0.00155 0.01102 0.00798
O30 -0.00284 0.00856 -0.00333
O31 -0.00055 -0.06381 -0.03373
O32 -0.00988 -0.01227 0.00337
O33 0.01342 -0.00394 -0.00171
O34 -0.00237 -0.00612 0.00476
O35 -0.06818 0.02775 -0.01393
O36 0.00273 -0.00218 -0.00469
O37 0.01001 -0.00472 0.01590
O38 0.00133 0.00166 -0.00111
O39 -0.00713 0.00135 -0.00700
O40 0.00004 0.00271 0.00311
O41 -0.00180 -0.00108 0.00175
O42 0.00149 -0.00973 -0.00094
V1 0.00731 -0.00868 0.03941
V2 0.00162 -0.01070 0.00479
V3 -0.00057 0.00223 0.01707
V4 0.00032 -0.00302 -0.01755
V5 0.00324 -0.03264 -0.03290
V6 -0.01360 0.00863 0.03922
V7 -0.00216 0.02593 0.01560
V8 0.00315 0.02259 -0.00337
V9 0.02300 -0.00539 0.00521
V10 -0.03261 -0.02940 0.01015
V11 -0.04008 0.04431 -0.19510
V12 -0.00828 0.00192 0.00630
Nb1 0.01156 0.00255 0.01596
Nb2 -0.05810 0.01163 -0.06931
Nb3 0.01132 0.00821 -0.02891
Nb4 0.00838 -0.00642 -0.00227
Sn1 0.00257 -0.00304 0.00236
Sn2 0.00097 -0.00266 -0.00151

O26 moved by 0.01500 0.00002 -0.00004
O1 -0.00089 0.00034 0.00412
O2 -0.00593 -0.00054 -0.00393
O3 0.00085 -0.00112 -0.00354
O4 0.00733 0.00122 0.00607
O5 -0.00034 -0.00131 0.00015
O6 -0.00040 -0.00049 0.00165
O7 -0.00232 -0.00022 0.00170
O8 -0.03184 0.01466 0.01808
O9 0.00593 -0.00005 0.00552
O10 0.00355 -0.00461 0.00772
O11 -0.00260 0.00012 0.00116
O12 -0.00338 0.00345 0.00306
O13 0.00421 0.00181 -0.00051
O14 -0.00153 -0.01560 -0.00362
O15 0.00000 0.00125 0.00322
O16 -0.00287 0.00388 -0.00748
O17 0.00509 -0.00084 -0.00705
O18 0.01936 0.00102 0.02367
O19 -0.00499 0.00479 -0.00281
O20 0.00212 -0.00184 -0.00381
O21 0.00369 -0.00057 0.00196
O22 -0.00139 0.00067 0.00253
O23 0.00050 0.00075 -0.00307
O24 0.00438 -0.00492 0.00033
O25 -0.00232 -0.00129 -0.00153
O26 -0.15283 0.07174 -0.16603
O27 0.00155 0.00114 -0.00133
O28 0.00161 -0.00546 0.00218
O29 0.00061 0.00174 0.00428
O30 -0.01006 -0.00117 -0.00437
O31 -0.00033 -0.00298 -0.00243
O32 0.00366 0.00503 0.00553
O33 0.01067 -0.00109 0.00824
O34 0.00701 -0.00173 -0.00920
O35 0.00772 -0.00510 -0.00371
O36 -0.00342 0.00144 0.00515
O37 0.00211 -0.00030 -0.00292
O38 0.00187 -0.00118 -0.00913
O39 -0.00103 -0.00047 0.00358
O40 -0.00325 0.00432 0.00428
O41 0.00116 -0.00388 -0.00225
O42 -0.00015 -0.00102 0.00241
V1 0.00152 -0.00318 -0.00121
V2 0.00876 0.00081 0.00533
V3 -0.00135 0.00698 0.00262
V4 0.14233 -0.06132 0.15769
V5 0.00388 -0.00084 -0.00071
V6 -0.00022 0.00364 -0.00180
V7 -0.00424 0.00555 0.00860
V8 -0.00019 0.00305 -0.00138
V9 0.01815 -0.00777 -0.03058
V10 -0.01013 -0.00066 -0.00973
V11 -0.00855 0.00549 0.00372
V12 -0.00483 -0.00260 -0.00533
Nb1 -0.00053 -0.00297 -0.01256
Nb2 -0.00117 -0.00383 0.00369
Nb3 -0.00839 0.00430 -0.01193
Nb4 0.00291 -0.00025 0.01543
Sn1 0.00102 0.00062 -0.00447
Sn2 -0.00209 -0.00857 0.00476

O26 moved by -0.01500 -0.00002 0.00004
O1 0.00019 0.00246 0.00318
O2 -0.00684 -0.00027 -0.00605
O3 0.00100 -0.00437 -0.00505
O4 0.00624 0.00039 0.00524
O5 0.00115 -0.00140 -0.00105
O6 0.00386 -0.00227 -0.00446
O7 -0.00198 -0.00035 0.00084
O8 0.02676 -0.01137 -0.00851
O9 -0.00030 0.00214 -0.00536
O10 0.00781 -0.00216 0.00896
O11 0.00308 -0.00220 0.00530
O12 -0.00485 0.00213 -0.00089
O13 -0.00271 -0.00330 0.00122
O14 -0.00217 0.03129 -0.00155
O15 -0.00065 0.00235 0.00438
O16 0.00098 0.00597 -0.00639
O17 -0.00285 0.00074 -0.00092
O18 -0.01086 -0.00745 -0.01284
O19 0.00427 0.00017 -0.00048
O20 -0.00102 -0.00047 0.00015
O21 -0.00486 0.00153 0.00165
O22 -0.00503 0.00035 0.00687
O23 0.00194 -0.00028 0.00086
O24 0.00278 -0.00295 -0.00346
O25 -0.00632 -0.00027 -0.00278
O26 0.14470 -0.06785 0.15722
O27 0.00169 0.00123 -0.00125
O28 0.00250 -0.00976 0.00160
O29 0.00030 0.00639 0.00462
O30 -0.00004 0.00602 -0.00184
O31 -0.00123 -0.00231 -0.00285
O32 -0.00016 -0.01130 -0.00012
O33 -0.01258 0.00322 -0.01317
O34 0.00276 0.00046 -0.00395
O35 -0.00087 0.00020 0.00950
O36 -0.00228 0.00140 0.00270
O37 0.00109 0.00178 -0.00246
O38 0.00237 -0.00419 -0.00033
O39 -0.00141 -0.00005 0.00213
O40 -0.00451 0.00423 -0.00068
O41 -0.00418 0.00205 0.00326
O42 -0.00094 -0.00161 0.00022
V1 -0.00104 -0.00418 -0.00388
V2 -0.00113 0.00243 0.00168
V3 -0.00165 0.00809 0.00445
V4 -0.13991 0.05638 -0.16780
V5 -0.00106 -0.01172 -0.00533
V6 0.00301 0.00255 0.00023
V7 0.00589 0.00032 -0.00472
V8 0.00173 -0.00084 -0.00109
V9 -0.02037 0.00257 0.02644
V10 0.01036 -0.00849 -0.00138
V11 0.00226 0.00470 0.00393
V12 -0.00331 -0.00164 -0.00020
Nb1 -0.00963 0.00445 0.01369
Nb2 0.00836 -0.00157 -0.00407
Nb3 -0.00001 0.01427 -0.00792
Nb4 0.00559 -0.01891 0.00970
Sn1 0.00071 0.00096 0.00163
Sn2 0.00338 0.01030 0.00115

O26 moved by 0.00554 0.01394 0.00009
O1 -0.00050 0.00066 0.00350
O2 -0.00699 -0.00095 -0.00508
O3 0.00101 -0.00233 -0.00385
O4 0.00723 0.00149 0.00561
O5 0.00078 -0.00132 -0.00052
O6 0.00300 -0.00187 -0.00302
O7 -0.00271 0.00000 0.00140
O8 -0.00141 -0.00056 0.00241
O9 0.00316 0.00098 0.00005
O10 0.00409 -0.00495 0.00982
O11 0.00082 -0.00155 0.00381
O12 -0.00373 0.00278 0.00169
O13 0.00101 -0.00077 0.00027
O14 -0.01205 0.01785 -0.01752
O15 -0.00022 0.00675 0.00499
O16 0.00108 0.00705 -0.00714
O17 0.00240 -0.00175 -0.00520
O18 0.00144 -0.01791 0.02289
O19 -0.00126 0.01713 0.00203
O20 0.00067 -0.00107 -0.00179
O21 -0.00147 0.00061 0.00177
O22 -0.00117 0.00037 0.00230
O23 0.00188 0.00069 -0.00173
O24 0.00300 -0.00291 -0.00296
O25 -0.00451 -0.00074 -0.00254
O26 0.00545 -0.08218 0.03318
O27 0.00195 0.00154 -0.00135
O28 0.00172 -0.00305 0.00223
O29 0.00024 0.00324 0.00376
O30 -0.00128 0.00342 -0.01065
O31 -0.00074 -0.00240 -0.00246
O32 0.00639 0.00740 0.00985
O33 0.00159 -0.00091 -0.00030
O34 0.00328 0.00010 -0.00541
O35 0.00186 -0.00344 0.00209
O36 -0.00300 0.00146 0.00375
O37 0.00043 0.00227 -0.00480
O38 0.00320 -0.00247 -0.00521
O39 -0.00146 -0.00004 0.00287
O40 -0.00335 0.00414 0.00323
O41 -0.00660 -0.00242 0.00342
O42 -0.00050 -0.00169 0.00148
V1 -0.00026 -0.00375 -0.00169
V2 -0.00010 -0.00173 0.00572
V3 -0.00124 0.00675 0.00300
V4 -0.00243 0.06251 -0.06484
V5 0.01076 -0.01511 -0.00416
V6 0.00161 0.00379 -0.00130
V7 0.00362 0.00693 0.00101
V8 0.00276 0.00026 -0.00081
V9 0.00412 0.01595 0.01651
V10 -0.00107 -0.00307 -0.00503
V11 -0.00304 0.00537 0.00367
V12 -0.00447 -0.00235 -0.00291
Nb1 -0.00643 0.00213 0.00220
Nb2 0.00075 -0.00543 0.00202
Nb3 -0.01060 0.00375 -0.01117
Nb4 0.00590 -0.01785 0.01185
Sn1 0.00094 0.00019 -0.00129
Sn2 -0.00554 -0.00101 0.00037

O26 moved by -0.00554 -0.01394 -0.00009
O1 -0.00020 0.00211 0.00382
O2 -0.00583 0.00010 -0.00489
O3 0.00084 -0.00320 -0.00474
O4 0.00630 0.00012 0.00571
O5 0.00002 -0.00139 -0.00037
O6 0.00045 -0.00089 0.00025
O7 -0.00162 -0.00059 0.00113
O8 -0.00422 0.00416 0.00761
O9 0.00261 0.00106 0.00034
O10 0.00724 -0.00181 0.00665
O11 -0.00037 -0.00053 0.00265
O12 -0.00450 0.00280 0.00047
O13 0.00046 -0.00075 0.00045
O14 0.00802 -0.00202 0.01199
O15 -0.00043 -0.00313 0.00260
O16 -0.00293 0.00282 -0.00674
O17 -0.00026 0.00160 -0.00275
O18 0.00729 0.01163 -0.01158
O19 0.00051 -0.01259 -0.00548
O20 0.00046 -0.00126 -0.00193
O21 0.00031 0.00036 0.00183
O22 -0.00532 0.00066 0.00715
O23 0.00053 -0.00021 -0.00050
O24 0.00417 -0.00494 -0.00019
O25 -0.00425 -0.00079 -0.00197
O26 -0.01284 0.08960 -0.04921
O27 0.00133 0.00086 -0.00124
O28 0.00239 -0.01219 0.00155
O29 0.00078 0.00490 0.00510
O30 -0.00872 0.00153 0.00463
O31 -0.00093 -0.00290 -0.00278
O32 -0.00301 -0.01364 -0.00419
O33 -0.00301 0.00285 -0.00466
O34 0.00652 -0.00134 -0.00775
O35 0.00448 -0.00137 0.00341
O36 -0.00271 0.00137 0.00413
O37 0.00283 -0.00090 -0.00039
O38 0.00103 -0.00295 -0.00423
O39 -0.00105 -0.00041 0.00269
O40 -0.00444 0.00446 0.00037
O41 0.00360 0.00069 -0.00242
O42 -0.00061 -0.00086 0.00116
V1 0.00071 -0.00362 -0.00341
V2 0.00759 0.00502 0.00118
V3 -0.00175 0.00834 0.00419
V4 0.00521 -0.07110 0.06169
V5 -0.00814 0.00256 -0.00199
V6 0.00128 0.00236 -0.00017
V7 -0.00194 -0.00110 0.00290
V8 -0.00124 0.00198 -0.00170
V9 -0.00667 -0.02120 -0.02068
V10 0.00106 -0.00597 -0.00622
V11 -0.00295 0.00473 0.00412
V12 -0.00362 -0.00194 -0.00265
Nb1 -0.00376 -0.00064 -0.00141
Nb2 0.00661 0.00006 -0.00228
Nb3 0.00244 0.01486 -0.00862
Nb4 0.00254 -0.00137 0.01330
Sn1 0.00083 0.00140 -0.00156
Sn2 0.00686 0.00263 0.00564

O26 moved by 0.00577 -0.00131 0.01378
O1 -0.00242 -0.00155 0.00752
O2 -0.00568 -0.00138 -0.00114
O3 0.00083 0.00378 -0.00014
O4 0.00882 0.00201 0.00793
O5 -0.00078 -0.00185 0.00217
O6 -0.01000 0.00298 0.01837
O7 -0.00277 -0.00041 0.00315
O8 -0.05143 0.02132 0.07970
O9 0.01508 -0.00325 0.02349
O10 0.00486 -0.00394 0.00563
O11 -0.00548 0.00143 0.00234
O12 -0.00115 0.00466 0.01021
O13 0.00319 0.00069 -0.00019
O14 0.00833 -0.07285 -0.01865
O15 0.00037 0.00286 0.00249
O16 -0.00832 0.00037 -0.00977
O17 0.00178 -0.00505 -0.00916
O18 0.05814 0.04100 0.01020
O19 -0.00913 0.00936 -0.00731
O20 0.00471 -0.00368 -0.00848
O21 0.00738 -0.00025 0.00110
O22 0.00261 -0.00105 -0.00613
O23 -0.00231 -0.00001 -0.00391
O24 0.00565 -0.00694 0.00522
O25 -0.00695 0.00079 -0.01507
O26 -0.20808 0.13557 -0.49702
O27 0.00044 -0.00009 -0.00013
O28 0.00146 -0.00773 0.00176
O29 0.00051 -0.00734 0.00017
O30 -0.03130 -0.02936 0.00972
O31 -0.00041 0.00684 0.00185
O32 0.01498 0.03175 0.00244
O33 0.05316 -0.01104 0.01819
O34 0.01262 -0.00290 -0.01810
O35 -0.03685 0.01187 -0.00034
O36 -0.00542 0.00187 0.00946
O37 0.00120 0.00024 -0.00836
O38 -0.00112 -0.00113 -0.02486
O39 0.00038 -0.00126 0.00740
O40 -0.00198 0.00486 0.01248
O41 0.00189 -0.00006 -0.00397
O42 0.00018 0.00095 0.00482
V1 0.00384 -0.00030 -0.00432
V2 0.03213 0.01214 0.00686
V3 -0.00136 0.00587 -0.00286
V4 0.18765 -0.13360 0.39841
V5 0.00420 -0.00443 0.00669
V6 -0.00098 0.00273 -0.00138
V7 -0.00235 0.00570 0.01283
V8 -0.00131 0.00333 0.00056
V9 -0.00342 -0.00056 0.01554
V10 -0.03167 0.01479 -0.01726
V11 0.01382 -0.00840 0.01066
V12 -0.00726 -0.00302 -0.01485
Nb1 0.00954 -0.01369 -0.06094
Nb2 0.00398 -0.00018 0.01772
Nb3 -0.01903 -0.00255 -0.01154
Nb4 -0.00112 0.02274 0.02633
Sn1 0.00163 0.00065 -0.01459
Sn2 -0.00524 -0.02328 0.01706

O26 moved by -0.00577 0.00131 -0.01378
O1 0.00167 0.00428 -0.00039
O2 -0.00616 0.00138 -0.00884
O3 0.00104 -0.00912 -0.00848
O4 0.00458 -0.00052 0.00325
O5 0.00166 -0.00081 -0.00316
O6 0.01371 -0.00592 -0.02182
O7 -0.00156 0.00012 -0.00066
O8 0.04775 -0.01854 -0.07210
O9 -0.01002 0.00545 -0.02440
O10 0.00733 -0.00282 0.01740
O11 0.00606 -0.00359 0.00419
O12 -0.00708 0.00080 -0.00802
O13 -0.00176 -0.00220 0.00092
O14 -0.01223 0.09100 0.01455
O15 -0.00105 0.00074 0.00523
O16 0.00661 0.00955 -0.00390
O17 0.00026 0.00498 0.00149
O18 -0.05130 -0.04911 0.00132
O19 0.00849 -0.00436 0.00415
O20 -0.00463 0.00183 0.00659
O21 -0.00879 0.00120 0.00261
O22 -0.00931 0.00224 0.01619
O23 0.00475 0.00049 0.00188
O24 0.00152 -0.00083 -0.00826
O25 -0.00121 -0.00244 0.01181
O26 0.21861 -0.14580 0.51001
O27 0.00267 0.00250 -0.00241
O28 0.00268 -0.00746 0.00201
O29 0.00026 0.01580 0.00909
O30 0.02172 0.03643 -0.01658
O31 -0.00103 -0.01230 -0.00752
O32 -0.01268 -0.04062 0.00343
O33 -0.05860 0.01411 -0.02336
O34 -0.00311 0.00155 0.00533
O35 0.04699 -0.01801 0.00613
O36 -0.00006 0.00095 -0.00199
O37 0.00193 0.00138 0.00271
O38 0.00541 -0.00408 0.01630
O39 -0.00276 0.00074 -0.00158
O40 -0.00586 0.00363 -0.00989
O41 -0.00503 -0.00167 0.00510
O42 -0.00104 -0.00537 -0.00252
V1 -0.00323 -0.00704 -0.00072
V2 -0.02504 -0.00946 -0.00007
V3 -0.00151 0.00877 0.00979
V4 -0.20198 0.14030 -0.43800
V5 -0.00133 -0.00817 -0.01260
V6 0.00208 0.00510 -0.00323
V7 0.00420 0.00010 -0.00939
V8 0.00289 -0.00125 -0.00289
V9 0.00150 -0.00296 -0.01613
V10 0.03351 -0.02467 0.00653
V11 -0.02134 0.01911 -0.00328
V12 -0.00096 -0.00040 0.00986
Nb1 -0.01982 0.01542 0.06392
Nb2 0.00344 -0.00547 -0.02013
Nb3 0.01106 0.02160 -0.00783
Nb4 0.00966 -0.04255 -0.00204
Sn1 -0.00023 0.00044 0.01238
Sn2 0.00667 0.02556 -0.01195

O27 moved by 0.01500 0.00002 -0.00004
O1 0.00358 0.06882 0.02617
O2 -0.00126 -0.00250 -0.00354
O3 0.00450 0.06644 0.01741
O4 0.01163 -0.00166 0.00704
O5 0.05340 -0.01215 -0.00040
O6 0.00348 0.00655 -0.00043
O7 0.05316 -0.01046 0.00196
O8 -0.00115 0.00951 0.00640
O9 0.00416 0.00598 0.00030
O10 0.00843 -0.00950 0.01186
O11 0.00237 0.00289 0.00504
O12 -0.00194 -0.00345 0.00276
O13 0.00407 0.00211 -0.00007
O14 -0.00011 0.00792 -0.00432
O15 -0.00400 -0.00619 0.00615
O16 0.00154 0.00457 -0.00887
O17 -0.00009 0.00691 -0.00366
O18 0.00431 -0.00314 0.00561
O19 -0.00124 0.00214 -0.00159
O20 -0.00604 -0.00072 0.00580
O21 -0.00081 0.00090 0.00168
O22 -0.00135 -0.00132 -0.00386
O23 -0.03180 0.01229 -0.05235
O24 0.00910 -0.00519 -0.00080
O25 -0.00938 0.00011 -0.00769
O26 -0.00362 0.00284 -0.00937
O27 -0.29634 -0.22586 0.12459
O28 0.00424 -0.00715 -0.00015
O29 0.00003 0.01006 0.00525
O30 -0.00407 0.00379 -0.00318
O31 -0.00292 -0.00682 0.00172
O32 0.00399 -0.00472 0.00065
O33 -0.00223 0.00155 -0.00285
O34 0.00644 -0.00262 -0.01431
O35 0.00179 -0.00249 0.00289
O36 -0.00789 0.00074 0.00929
O37 -0.00106 0.00147 -0.00644
O38 0.00202 -0.00213 -0.00614
O39 -0.02767 0.01305 -0.04408
O40 0.00184 0.00276 0.00150
O41 0.00042 0.00092 0.00049
O42 -0.00050 -0.00420 0.00133
V1 0.13063 0.07059 -0.05067
V2 0.00145 -0.00308 0.00441
V3 0.12902 0.08591 -0.04579
V4 -0.00007 -0.00685 -0.00189
V5 0.00158 -0.00456 -0.00195
V6 0.00135 0.01078 -0.00870
V7 -0.00062 -0.00296 -0.00117
V8 0.02226 -0.00281 0.00952
V9 0.00011 -0.00112 0.00017
V10 -0.00122 -0.01111 -0.00713
V11 -0.00243 0.00454 0.00394
V12 -0.00380 0.00560 -0.00871
Nb1 -0.02890 -0.08207 0.00732
Nb2 0.03816 -0.00609 0.01521
Nb3 -0.01283 0.01270 0.00078
Nb4 -0.00332 -0.00671 0.02146
Sn1 -0.05177 0.01300 -0.01402
Sn2 0.00139 0.00222 0.00541

O27 moved by -0.01500 -0.00002 0.00004
O1 -0.00409 -0.06667 -0.01946
O2 -0.01130 0.00181 -0.00646
O3 -0.00282 -0.07122 -0.02556
O4 0.00209 0.00338 0.00419
O5 -0.05344 0.00932 -0.00040
O6 0.00021 -0.00941 -0.00287
O7 -0.05643 0.01009 0.00043
O8 -0.00385 -0.00616 0.00271
O9 0.00106 -0.00378 -0.00081
O10 0.00312 0.00290 0.00697
O11 -0.00184 -0.00499 0.00144
O12 -0.00615 0.00892 -0.00047
O13 -0.00257 -0.00359 0.00079
O14 -0.00381 0.00846 -0.00076
O15 0.00331 0.00953 0.00133
O16 -0.00341 0.00533 -0.00491
O17 0.00228 -0.00696 -0.00415
O18 0.00399 -0.00377 0.00585
O19 0.00045 0.00263 -0.00174
O20 0.00677 -0.00140 -0.00891
O21 -0.00038 0.00005 0.00198
O22 -0.00520 0.00238 0.01363
O23 0.03503 -0.01169 0.05089
O24 -0.00199 -0.00264 -0.00235
O25 0.00107 -0.00174 0.00401
O26 -0.00345 0.00216 -0.00657
O27 0.29967 0.22840 -0.12735
O28 -0.00011 -0.00800 0.00392
O29 0.00057 -0.00219 0.00377
O30 -0.00560 0.00213 -0.00309
O31 0.00169 0.00207 -0.00695
O32 -0.00091 -0.00268 0.00493
O33 -0.00108 0.00085 -0.00239
O34 0.00321 0.00127 0.00116
O35 0.00599 -0.00274 0.00281
O36 0.00224 0.00208 -0.00143
O37 0.00392 0.00036 0.00045
O38 0.00221 -0.00322 -0.00291
O39 0.02485 -0.01387 0.04952
O40 -0.00957 0.00576 0.00166
O41 -0.00335 -0.00262 0.00052
O42 -0.00047 0.00089 0.00121
V1 -0.13782 -0.08597 0.04984
V2 0.00574 0.00594 0.00253
V3 -0.12467 -0.06312 0.04865
V4 0.00233 0.00016 -0.00313
V5 0.00124 -0.00774 -0.00359
V6 0.00103 -0.00403 0.00607
V7 0.00217 0.00871 0.00488
V8 -0.02049 0.00485 -0.01199
V9 -0.00220 -0.00388 -0.00377
V10 0.00208 0.00188 -0.00361
V11 -0.00419 0.00537 0.00329
V12 -0.00471 -0.00947 0.00329
Nb1 0.01885 0.08360 -0.00525
Nb2 -0.03128 0.00070 -0.01644
Nb3 0.00465 0.00622 -0.02049
Nb4 0.01197 -0.01283 0.00338
Sn1 0.05330 -0.01157 0.01152
Sn2 0.00010 -0.00028 0.00024

O27 moved by 0.00554 0.01394 0.00009
O1 0.01499 0.08659 0.02367
O2 -0.00233 -0.00459 -0.00330
O3 0.01504 0.08565 0.01585
O4 0.00987 -0.00436 0.00725
O5 0.06357 -0.02981 0.00685
O6 0.00425 0.00822 -0.00087
O7 0.06273 -0.02872 0.00958
O8 -0.00055 0.01134 0.00648
O9 0.00467 0.00757 0.00020
O10 0.00399 -0.00566 0.01236
O11 0.00323 0.00416 0.00563
O12 -0.00584 0.00009 0.00410
O13 0.00479 0.00279 -0.00023
O14 0.00028 0.00782 -0.00466
O15 -0.00454 -0.00982 0.00454
O16 0.00149 0.00393 -0.00879
O17 0.00016 0.00944 -0.00365
O18 0.00470 -0.00222 0.00583
O19 -0.00008 0.00174 -0.00088
O20 -0.00967 0.00268 0.00352
O21 -0.00210 0.00156 0.00184
O22 -0.00030 -0.00206 -0.00646
O23 -0.03055 0.01571 -0.06325
O24 0.00985 -0.00566 -0.00081
O25 -0.01140 0.00057 -0.01038
O26 -0.00363 0.00296 -0.00988
O27 -0.31801 -0.32270 0.15398
O28 0.00476 -0.00764 -0.00064
O29 0.00019 0.01222 0.00546
O30 -0.00357 0.00483 -0.00318
O31 -0.00317 -0.01019 -0.00005
O32 0.00388 -0.00550 0.00061
O33 -0.00368 0.00221 -0.00290
O34 0.00685 -0.00322 -0.01604
O35 0.00295 -0.00272 0.00346
O36 -0.01299 0.00518 0.00922
O37 -0.00173 0.00150 -0.00791
O38 0.00207 -0.00198 -0.00616
O39 -0.02564 0.01674 -0.05449
O40 0.00258 0.00228 0.00103
O41 0.00077 0.00121 0.00052
O42 -0.00188 0.00375 0.00213
V1 0.12151 0.11859 -0.05988
V2 0.00040 -0.00413 0.00477
V3 0.12796 0.13559 -0.05962
V4 -0.00073 -0.00802 -0.00153
V5 0.00034 -0.00231 -0.00117
V6 0.00831 0.00456 -0.00894
V7 -0.00052 -0.00534 -0.00198
V8 0.02574 -0.00323 0.01607
V9 0.00093 -0.00196 -0.00147
V10 -0.00103 -0.01370 -0.00728
V11 -0.00376 0.00618 0.00518
V12 0.00410 -0.00017 -0.01038
Nb1 -0.03585 -0.10326 0.00908
Nb2 0.04287 -0.00615 0.02488
Nb3 -0.01392 0.01419 0.00330
Nb4 -0.00404 -0.00551 0.02323
Sn1 -0.06033 0.01747 -0.01662
Sn2 0.00206 0.00133 0.00280

O27 moved by -0.00554 -0.01394 -0.00009
O1 -0.01592 -0.08495 -0.01674
O2 -0.01043 0.00373 -0.00668
O3 -0.01300 -0.08999 -0.02411
O4 0.00387 0.00613 0.00400
O5 -0.06370 0.02794 -0.00805
O6 -0.00050 -0.01110 -0.00246
O7 -0.06596 0.02735 -0.00675
O8 -0.00468 -0.00789 0.00306
O9 0.00063 -0.00542 -0.00052
O10 0.00737 -0.00088 0.00541
O11 -0.00263 -0.00628 0.00096
O12 -0.00220 0.00530 -0.00184
O13 -0.00321 -0.00421 0.00091
O14 -0.00414 0.00828 -0.00046
O15 0.00386 0.01325 0.00284
O16 -0.00334 0.00597 -0.00502
O17 0.00203 -0.00947 -0.00421
O18 0.00374 -0.00458 0.00562
O19 -0.00070 0.00308 -0.00246
O20 0.01060 -0.00484 -0.00699
O21 0.00095 -0.00062 0.00179
O22 -0.00622 0.00312 0.01613
O23 0.03377 -0.01518 0.06217
O24 -0.00274 -0.00217 -0.00231
O25 0.00298 -0.00215 0.00643
O26 -0.00336 0.00202 -0.00496
O27 0.32147 0.32519 -0.15681
O28 -0.00061 -0.00759 0.00439
O29 0.00050 -0.00440 0.00344
O30 -0.00611 0.00083 -0.00302
O31 0.00186 0.00549 -0.00495
O32 -0.00077 -0.00163 0.00493
O33 0.00131 -0.00004 -0.00219
O34 0.00287 0.00189 0.00283
O35 0.00398 -0.00224 0.00214
O36 0.00726 -0.00241 -0.00126
O37 0.00462 0.00018 0.00207
O38 0.00218 -0.00340 -0.00304
O39 0.02273 -0.01736 0.05932
O40 -0.01033 0.00628 0.00223
O41 -0.00379 -0.00297 0.00052
O42 0.00086 -0.00674 0.00045
V1 -0.13456 -0.13721 0.06159
V2 0.00670 0.00715 0.00225
V3 -0.11780 -0.10941 0.06002
V4 0.00278 0.00153 -0.00410
V5 0.00252 -0.01002 -0.00444
V6 -0.00554 0.00186 0.00689
V7 0.00210 0.01113 0.00565
V8 -0.02381 0.00536 -0.01855
V9 -0.00316 -0.00305 -0.00228
V10 0.00146 0.00462 -0.00353
V11 -0.00252 0.00349 0.00214
V12 -0.01259 -0.00379 0.00481
Nb1 0.02572 0.10481 -0.00740
Nb2 -0.03609 0.00068 -0.02567
Nb3 0.00580 0.00464 -0.02299
Nb4 0.01262 -0.01389 0.00174
Sn1 0.06193 -0.01596 0.01400
Sn2 -0.00067 0.00057 0.00305

O27 moved by 0.00577 -0.00131 0.01378
O1 0.00255 -0.00406 -0.00376
O2 -0.00649 0.00009 -0.00533
O3 0.00370 -0.00808 -0.01178
O4 0.00697 0.00157 0.00534
O5 -0.00532 0.00733 -0.00594
O6 0.00171 -0.00237 -0.00218
O7 -0.00803 0.00845 -0.00442
O8 -0.00278 0.00077 0.00413
O9 0.00216 0.00058 -0.00060
O10 0.00453 -0.00201 0.00596
O11 -0.00047 -0.00136 0.00233
O12 -0.00568 0.00454 -0.00130
O13 0.00207 0.00034 0.00009
O14 -0.00217 0.00774 -0.00239
O15 0.00064 0.00201 0.00896
O16 -0.00159 0.00491 -0.00661
O17 0.00118 -0.00194 -0.00364
O18 0.00445 -0.00321 0.00576
O19 -0.00110 0.00307 -0.00142
O20 0.00396 -0.00425 -0.00232
O21 0.00002 0.00017 0.00188
O22 -0.00435 0.00090 0.00728
O23 -0.00958 -0.01251 0.00575
O24 0.00340 -0.00388 -0.00154
O25 -0.00118 -0.00191 0.00258
O26 -0.00350 0.00256 -0.00600
O27 0.02215 0.04499 -0.07171
O28 0.00171 -0.00761 0.00216
O29 0.00046 0.00313 0.00459
O30 -0.00488 0.00270 -0.00300
O31 0.00088 0.00099 0.00519
O32 0.00085 -0.00344 0.00310
O33 0.00006 0.00069 -0.00233
O34 0.00440 -0.00047 -0.00492
O35 0.00132 -0.00158 0.00291
O36 0.00101 -0.00191 0.00254
O37 0.00253 0.00042 -0.00044
O38 0.00210 -0.00263 -0.00408
O39 -0.01382 -0.01236 0.00670
O40 -0.00405 0.00436 0.00212
O41 -0.00081 -0.00021 0.00031
O42 -0.00016 -0.00301 0.00087
V1 0.00191 -0.01947 0.03856
V2 0.00386 0.00198 0.00319
V3 0.00270 -0.00763 0.04559
V4 0.00095 -0.00263 -0.00349
V5 0.00058 -0.00942 -0.00675
V6 -0.00077 0.00452 0.00389
V7 0.00040 0.00369 0.00289
V8 -0.00236 0.00387 -0.00653
V9 -0.00031 -0.00317 -0.00210
V10 -0.00087 -0.00420 -0.00501
V11 -0.00341 -0.00015 -0.00250
V12 -0.00660 -0.00085 0.00247
Nb1 -0.00190 0.00887 0.00128
Nb2 -0.00264 0.00218 -0.00879
Nb3 -0.00256 0.00917 -0.01218
Nb4 0.00526 -0.00967 0.01090
Sn1 0.00560 -0.00074 0.00102
Sn2 0.00134 0.00016 0.00272

O27 moved by -0.00577 0.00131 -0.01378
O1 -0.00324 0.00687 0.01109
O2 -0.00611 -0.00075 -0.00465
O3 -0.00183 0.00263 0.00311
O4 0.00655 -0.00001 0.00593
O5 0.00620 -0.01007 0.00508
O6 0.00194 -0.00046 -0.00095
O7 0.00372 -0.00893 0.00687
O8 -0.00229 0.00259 0.00512
O9 0.00342 0.00148 0.00064
O10 0.00703 -0.00463 0.01185
O11 0.00096 -0.00073 0.00410
O12 -0.00253 0.00100 0.00350
O13 -0.00065 -0.00189 0.00065
O14 -0.00166 0.00834 -0.00274
O15 -0.00129 0.00149 -0.00125
O16 -0.00027 0.00496 -0.00719
O17 0.00096 0.00182 -0.00424
O18 0.00407 -0.00355 0.00570
O19 0.00035 0.00178 -0.00186
O20 -0.00304 0.00199 -0.00098
O21 -0.00122 0.00078 0.00176
O22 -0.00230 0.00019 0.00248
O23 0.01169 0.01270 -0.00778
O24 0.00375 -0.00397 -0.00163
O25 -0.00744 0.00038 -0.00681
O26 -0.00354 0.00240 -0.00890
O27 -0.01893 -0.04261 0.06923
O28 0.00241 -0.00759 0.00162
O29 0.00035 0.00483 0.00433
O30 -0.00472 0.00306 -0.00319
O31 -0.00240 -0.00599 -0.01062
O32 0.00216 -0.00385 0.00246
O33 -0.00221 0.00142 -0.00270
O34 0.00535 -0.00085 -0.00821
O35 0.00551 -0.00339 0.00259
O36 -0.00674 0.00483 0.00529
O37 0.00055 0.00115 -0.00510
O38 0.00220 -0.00280 -0.00503
O39 0.01187 0.01207 -0.00094
O40 -0.00376 0.00424 0.00121
O41 -0.00217 -0.00151 0.00071
O42 -0.00088 0.00002 0.00170
V1 0.00044 0.01392 -0.04480
V2 0.00320 0.00107 0.00366
V3 -0.00758 0.02083 -0.03759
V4 0.00091 -0.00386 -0.00199
V5 0.00217 -0.00311 0.00081
V6 0.00328 0.00198 -0.00604
V7 0.00123 0.00213 0.00094
V8 0.00389 -0.00176 0.00409
V9 -0.00200 -0.00172 -0.00158
V10 0.00119 -0.00482 -0.00610
V11 -0.00273 0.01015 0.01017
V12 -0.00154 -0.00322 -0.00794
Nb1 -0.00842 -0.00729 0.00035
Nb2 0.01006 -0.00759 0.00791
Nb3 -0.00531 0.00963 -0.00758
Nb4 0.00324 -0.00970 0.01410
Sn1 -0.00395 0.00224 -0.00365
Sn2 0.00009 0.00168 0.00299

O28 moved by 0.01500 0.00002 -0.00004
O1 -0.00055 -0.00135 0.00261
O2 -0.00662 -0.00057 -0.00451
O3 0.00147 -0.00277 -0.00548
O4 0.00913 0.00221 0.00958
O5 0.00219 -0.00201 0.00030
O6 0.00718 -0.01197 -0.01087
O7 -0.00381 0.00184 -0.00053
O8 -0.00150 0.00093 0.00228
O9 0.00436 0.00026 0.00084
O10 0.00546 -0.00345 0.00915
O11 -0.00091 -0.00076 0.00112
O12 -0.00364 0.00255 0.00254
O13 0.00040 -0.00223 0.00074
O14 -0.00204 0.00825 -0.00286
O15 0.00004 0.00063 0.00260
O16 0.00081 0.00634 -0.00209
O17 0.00087 -0.00215 -0.00460
O18 0.00370 -0.00371 0.00630
O19 -0.00271 0.00420 -0.00283
O20 0.00095 -0.00167 -0.00304
O21 0.00112 -0.00016 0.00272
O22 0.00079 -0.00496 -0.00132
O23 0.00011 0.00049 -0.00302
O24 0.00385 -0.00407 -0.00071
O25 -0.00310 -0.00144 -0.00127
O26 -0.00404 0.00228 -0.00861
O27 0.00374 0.00320 -0.00237
O28 -0.05804 0.07354 0.00530
O29 0.00126 0.00357 0.00442
O30 -0.02351 0.01295 -0.00355
O31 0.00021 -0.00311 -0.00285
O32 -0.01805 -0.00263 0.00188
O33 -0.00119 -0.00019 -0.00260
O34 0.00626 -0.00062 -0.00696
O35 0.00346 -0.00384 0.00262
O36 -0.00163 0.00150 0.00358
O37 0.00827 0.00323 -0.00874
O38 0.00185 -0.01308 0.00337
O39 0.00358 0.00152 -0.00085
O40 -0.00345 -0.00301 0.00837
O41 0.00113 0.00161 -0.00076
O42 -0.00063 -0.00108 0.00111
V1 -0.00133 -0.00305 -0.00055
V2 0.05043 -0.03516 0.00284
V3 -0.00322 0.00427 0.00876
V4 0.00114 -0.00304 -0.00115
V5 -0.00007 -0.00921 0.00407
V6 0.00135 0.00350 -0.00044
V7 -0.00095 0.00302 0.00386
V8 -0.00498 0.00124 -0.00247
V9 0.00080 0.00512 -0.00292
V10 -0.00118 -0.00217 -0.00640
V11 -0.00414 0.00748 0.00322
V12 -0.00736 -0.00410 -0.00417
Nb1 -0.00899 0.00500 0.00993
Nb2 0.00126 0.00119 0.00558
Nb3 0.03113 -0.02252 -0.01258
Nb4 0.00139 -0.01206 0.01141
Sn1 0.00385 0.00022 -0.00682
Sn2 0.00413 0.00000 -0.00320

O28 moved by -0.01500 -0.00002 0.00004
O1 -0.00015 0.00410 0.00463
O2 -0.00595 -0.00006 -0.00548
O3 0.00041 -0.00259 -0.00312
O4 0.00439 -0.00064 0.00170
O5 -0.00139 -0.00068 -0.00123
O6 -0.00338 0.00927 0.00759
O7 -0.00040 -0.00238 0.00305
O8 -0.00353 0.00241 0.00689
O9 0.00119 0.00182 -0.00088
O10 0.00613 -0.00321 0.00897
O11 0.00140 -0.00133 0.00531
O12 -0.00457 0.00300 -0.00031
O13 0.00104 0.00069 -0.00001
O14 -0.00180 0.00793 -0.00225
O15 -0.00072 0.00282 0.00500
O16 -0.00263 0.00355 -0.01172
O17 0.00128 0.00206 -0.00326
O18 0.00476 -0.00310 0.00517
O19 0.00191 0.00065 -0.00044
O20 -0.00011 -0.00053 -0.00017
O21 -0.00230 0.00110 0.00093
O22 -0.00756 0.00600 0.01126
O23 0.00233 -0.00001 0.00086
O24 0.00330 -0.00377 -0.00245
O25 -0.00550 -0.00009 -0.00288
O26 -0.00303 0.00267 -0.00661
O27 -0.00056 -0.00085 -0.00018
O28 0.06202 -0.08858 -0.00166
O29 -0.00047 0.00439 0.00453
O30 0.01399 -0.00688 -0.00266
O31 -0.00165 -0.00185 -0.00246
O32 0.02098 -0.00494 0.00371
O33 -0.00113 0.00231 -0.00242
O34 0.00349 -0.00070 -0.00619
O35 0.00345 -0.00116 0.00284
O36 -0.00408 0.00138 0.00427
O37 -0.00508 -0.00157 0.00301
O38 0.00255 0.00779 -0.01233
O39 -0.00591 -0.00216 0.00685
O40 -0.00445 0.01152 -0.00523
O41 -0.00408 -0.00331 0.00178
O42 -0.00040 -0.00199 0.00145
V1 0.00187 -0.00427 -0.00452
V2 -0.04273 0.03568 0.00376
V3 0.00013 0.01071 -0.00190
V4 0.00081 -0.00352 -0.00416
V5 0.00286 -0.00329 -0.00988
V6 0.00109 0.00309 -0.00190
V7 0.00255 0.00278 -0.00006
V8 0.00650 0.00087 0.00002
V9 -0.00302 -0.00998 -0.00074
V10 0.00155 -0.00688 -0.00469
V11 -0.00203 0.00247 0.00441
V12 -0.00078 0.00006 -0.00127
Nb1 -0.00135 -0.00342 -0.00812
Nb2 0.00617 -0.00663 -0.00661
Nb3 -0.03961 0.04351 -0.00679
Nb4 0.00710 -0.00735 0.01355
Sn1 -0.00222 0.00126 0.00426
Sn2 -0.00266 0.00186 0.00880

O28 moved by 0.00554 0.01394 0.00009
O1 0.00074 0.01628 0.00886
O2 -0.00151 0.00591 -0.00750
O3 -0.00318 -0.01791 -0.00441
O4 0.00350 -0.01016 0.00605
O5 -0.00641 0.00040 -0.00390
O6 -0.04699 0.01131 0.06771
O7 0.01165 -0.00494 -0.00547
O8 -0.00657 0.00459 0.01363
O9 -0.00524 0.00462 -0.00389
O10 0.00843 0.00016 0.01301
O11 0.00352 -0.00172 0.01050
O12 -0.00477 0.00208 -0.00071
O13 -0.00047 0.00501 -0.00013
O14 -0.00220 0.01645 0.00026
O15 -0.00382 -0.00969 0.00425
O16 0.00021 -0.00762 -0.00115
O17 0.00222 0.01300 0.00026
O18 0.00888 0.00186 0.00236
O19 0.00973 -0.00331 -0.00433
O20 -0.00393 0.00248 0.00779
O21 -0.00727 0.00136 -0.00194
O22 -0.05339 0.01372 0.07390
O23 0.00428 0.00011 0.00585
O24 0.00314 -0.00440 -0.00274
O25 -0.01169 0.00295 -0.00617
O26 -0.00160 0.00623 -0.00766
O27 0.00284 0.00177 -0.00187
O28 0.05604 -0.52746 -0.04759
O29 -0.00141 0.00462 0.00509
O30 0.04712 0.05411 0.00207
O31 -0.00303 -0.00008 -0.00133
O32 0.05559 0.04087 0.00755
O33 -0.00272 0.01007 -0.00324
O34 0.00609 -0.00243 -0.00573
O35 0.00130 0.00763 0.00190
O36 -0.00230 -0.00010 0.00505
O37 0.00254 -0.00294 -0.00305
O38 -0.01900 0.01291 -0.06530
O39 0.00126 -0.00280 0.00120
O40 -0.02490 0.01889 -0.05536
O41 -0.00224 -0.00237 0.00084
O42 -0.00009 0.00264 0.00340
V1 0.00233 -0.01229 -0.00873
V2 -0.01474 0.23541 0.01225
V3 -0.00982 0.02181 0.00993
V4 -0.00124 -0.01324 -0.00635
V5 -0.00338 0.00742 -0.00032
V6 -0.00243 -0.00486 -0.00753
V7 0.00342 -0.00349 -0.00406
V8 -0.00177 0.00555 -0.00144
V9 -0.02047 -0.05987 0.00788
V10 0.00771 -0.01466 -0.00167
V11 0.00488 -0.00770 0.00726
V12 -0.00258 0.00178 -0.00559
Nb1 0.01933 -0.01206 -0.04335
Nb2 0.02679 -0.01837 -0.03950
Nb3 -0.02161 0.19688 0.00297
Nb4 0.00201 -0.00811 0.00688
Sn1 -0.00125 0.00759 0.02817
Sn2 -0.00154 0.01411 0.03515

O28 moved by -0.00554 -0.01394 -0.00009
O1 -0.00143 -0.01347 -0.00158
O2 -0.01113 -0.00659 -0.00246
O3 0.00501 0.01230 -0.00420
O4 0.00979 0.01174 0.00498
O5 0.00725 -0.00308 0.00301
O6 0.04997 -0.01441 -0.06987
O7 -0.01586 0.00450 0.00792
O8 0.00143 -0.00121 -0.00425
O9 0.01078 -0.00255 0.00393
O10 0.00315 -0.00683 0.00481
O11 -0.00299 -0.00040 -0.00402
O12 -0.00348 0.00346 0.00287
O13 0.00191 -0.00654 0.00087
O14 -0.00165 -0.00024 -0.00539
O15 0.00318 0.01341 0.00338
O16 -0.00179 0.01748 -0.01236
O17 -0.00008 -0.01314 -0.00816
O18 -0.00033 -0.00859 0.00906
O19 -0.01047 0.00805 0.00112
O20 0.00489 -0.00472 -0.01122
O21 0.00602 -0.00043 0.00554
O22 0.04752 -0.01256 -0.06523
O23 -0.00188 0.00039 -0.00807
O24 0.00403 -0.00344 -0.00040
O25 0.00310 -0.00448 0.00193
O26 -0.00544 -0.00126 -0.00723
O27 0.00047 0.00071 -0.00073
O28 -0.05147 0.50962 0.05225
O29 0.00221 0.00324 0.00378
O30 -0.05570 -0.04745 -0.00810
O31 0.00156 -0.00480 -0.00390
O32 -0.05325 -0.04854 -0.00214
O33 0.00075 -0.00798 -0.00182
O34 0.00367 0.00112 -0.00742
O35 0.00536 -0.01254 0.00365
O36 -0.00345 0.00297 0.00281
O37 0.00034 0.00446 -0.00231
O38 0.02279 -0.01840 0.05487
O39 -0.00343 0.00227 0.00456
O40 0.01755 -0.01029 0.05968
O41 -0.00088 0.00051 0.00024
O42 -0.00092 -0.00579 -0.00082
V1 -0.00186 0.00485 0.00366
V2 0.01770 -0.21209 -0.00300
V3 0.00659 -0.00685 -0.00274
V4 0.00313 0.00671 0.00084
V5 0.00630 -0.01989 -0.00590
V6 0.00492 0.01141 0.00536
V7 -0.00172 0.00940 0.00786
V8 0.00333 -0.00343 -0.00102
V9 0.01806 0.05477 -0.01151
V10 -0.00746 0.00576 -0.00937
V11 -0.01095 0.01751 0.00034
V12 -0.00537 -0.00563 0.00020
Nb1 -0.02950 0.01372 0.04467
Nb2 -0.01955 0.01287 0.03896
Nb3 0.01714 -0.19586 -0.02586
Nb4 0.00631 -0.01148 0.01807
Sn1 0.00301 -0.00639 -0.03084
Sn2 0.00283 -0.01190 -0.02930

O28 moved by 0.00577 -0.00131 0.01378
O1 -0.00033 0.00138 0.00376
O2 -0.00616 -0.00039 -0.00464
O3 0.00105 -0.00139 -0.00390
O4 0.01421 0.00173 0.01312
O5 0.00056 -0.00166 0.00000
O6 0.00235 0.00534 -0.00540
O7 -0.00678 -0.00113 0.00459
O8 -0.00323 0.00208 0.00590
O9 0.00278 0.00110 -0.00013
O10 0.00555 -0.00354 0.00771
O11 0.00050 -0.00105 0.00434
O12 -0.00292 0.00222 0.00501
O13 0.00097 -0.00091 0.00006
O14 -0.00226 0.00993 -0.00219
O15 -0.00012 0.00293 0.00407
O16 0.00786 0.00555 0.00388
O17 0.00106 -0.00039 -0.00393
O18 0.00446 -0.00335 0.00618
O19 -0.00375 0.00253 -0.00005
O20 0.00018 -0.00094 -0.00107
O21 0.00033 -0.00028 0.00244
O22 -0.00098 0.00337 0.00080
O23 0.00142 0.00024 -0.00019
O24 0.00464 -0.00441 0.00190
O25 -0.00420 -0.00078 -0.00228
O26 -0.00348 0.00234 -0.00696
O27 0.00054 0.00022 -0.00080
O28 -0.02509 0.02502 -0.04312
O29 0.00067 0.00370 0.00396
O30 -0.01133 0.00868 -0.00446
O31 -0.00052 -0.00306 -0.00309
O32 -0.00261 -0.00048 0.00231
O33 -0.00098 0.00061 -0.00284
O34 0.00645 -0.00112 -0.00842
O35 0.00310 -0.00287 0.00246
O36 -0.00152 0.00106 0.00245
O37 0.00152 0.00142 -0.00520
O38 0.00326 -0.02220 -0.01099
O39 -0.00140 0.00031 0.00032
O40 -0.00498 -0.00727 -0.00656
O41 -0.00216 -0.00147 0.00085
O42 -0.00080 0.00097 0.00174
V1 0.00052 -0.00298 -0.00367
V2 0.02363 -0.02101 0.03812
V3 0.00364 0.00615 0.00415
V4 0.00135 -0.00390 -0.00397
V5 0.00508 -0.00769 -0.00245
V6 0.00175 0.00204 -0.00132
V7 0.00046 0.00377 0.00072
V8 -0.00025 0.00134 0.00176
V9 -0.00133 -0.00154 -0.00162
V10 -0.00034 -0.00397 -0.00467
V11 -0.00359 0.00584 0.00464
V12 -0.01097 -0.00550 -0.00567
Nb1 -0.00484 -0.00055 -0.00071
Nb2 0.00340 -0.00325 -0.00071
Nb3 0.00625 0.01095 0.01482
Nb4 -0.00295 -0.01326 0.00988
Sn1 -0.00008 0.00453 -0.00697
Sn2 0.00043 0.00496 -0.00394

O28 moved by -0.00577 0.00131 -0.01378
O1 -0.00035 0.00140 0.00354
O2 -0.00667 -0.00048 -0.00533
O3 0.00080 -0.00408 -0.00468
O4 -0.00052 -0.00011 -0.00163
O5 0.00025 -0.00106 -0.00089
O6 0.00116 -0.00805 0.00244
O7 0.00243 0.00051 -0.00200
O8 -0.00212 0.00139 0.00379
O9 0.00291 0.00095 0.00039
O10 0.00577 -0.00322 0.00866
O11 -0.00002 -0.00103 0.00213
O12 -0.00530 0.00336 -0.00282
O13 0.00051 -0.00060 0.00066
O14 -0.00148 0.00566 -0.00301
O15 -0.00054 0.00064 0.00352
O16 -0.00991 0.00429 -0.01802
O17 0.00108 0.00029 -0.00399
O18 0.00427 -0.00321 0.00528
O19 0.00308 0.00238 -0.00326
O20 0.00096 -0.00140 -0.00265
O21 -0.00154 0.00126 0.00116
O22 -0.00556 -0.00238 0.00878
O23 0.00103 0.00023 -0.00200
O24 0.00251 -0.00346 -0.00505
O25 -0.00452 -0.00075 -0.00216
O26 -0.00331 0.00271 -0.00644
O27 0.00270 0.00215 -0.00177
O28 0.02918 -0.04014 0.04664
O29 0.00024 0.00437 0.00489
O30 0.00111 -0.00380 -0.00174
O31 -0.00105 -0.00214 -0.00214
O32 0.00625 -0.00581 0.00313
O33 -0.00052 0.00137 -0.00216
O34 0.00332 -0.00015 -0.00474
O35 0.00333 -0.00195 0.00312
O36 -0.00418 0.00177 0.00541
O37 0.00165 0.00006 -0.00019
O38 0.00090 0.01728 0.00157
O39 -0.00102 -0.00081 0.00539
O40 -0.00277 0.01564 0.01008
O41 -0.00089 -0.00026 0.00019
O42 -0.00031 -0.00347 0.00091
V1 -0.00006 -0.00437 -0.00145
V2 -0.01545 0.02103 -0.03115
V3 -0.00662 0.00893 0.00291
V4 0.00020 -0.00224 -0.00233
V5 -0.00236 -0.00490 -0.00359
V6 0.00115 0.00407 -0.00011
V7 0.00123 0.00204 0.00313
V8 0.00179 0.00085 -0.00423
V9 -0.00126 -0.00348 -0.00212
V10 0.00039 -0.00504 -0.00646
V11 -0.00244 0.00421 0.00307
V12 0.00280 0.00116 0.00010
Nb1 -0.00541 0.00206 0.00182
Nb2 0.00392 -0.00211 0.00036
Nb3 -0.01497 0.01047 -0.03419
Nb4 0.01149 -0.00586 0.01528
Sn1 0.00182 -0.00288 0.00411
Sn2 0.00089 -0.00330 0.00989

O29 moved by 0.01500 0.00002 -0.00004
O1 -0.00006 0.00271 0.00410
O2 -0.00664 -0.00043 -0.00503
O3 0.00092 -0.00360 -0.00350
O4 0.00796 0.00173 0.00572
O5 -0.00012 -0.00087 -0.00052
O6 0.00441 -0.00115 0.00106
O7 -0.00154 -0.00061 0.00139
O8 -0.00311 0.00193 0.00641
O9 0.00236 0.00416 0.00401
O10 0.00627 -0.00341 0.01022
O11 0.00127 -0.00155 0.00482
O12 -0.00480 0.00293 -0.00130
O13 -0.00533 0.00804 0.00904
O14 -0.00187 0.00845 -0.00243
O15 -0.00010 0.00494 0.00483
O16 -0.00052 0.00467 -0.00749
O17 0.00102 0.00054 -0.00433
O18 0.00417 -0.00374 0.00541
O19 0.00254 0.00129 -0.00126
O20 0.00046 -0.00094 -0.00158
O21 -0.00124 0.00086 0.00032
O22 -0.00293 0.00087 0.00444
O23 0.00156 0.00033 -0.00067
O24 0.00373 -0.00377 -0.00132
O25 -0.00491 -0.00058 -0.00279
O26 -0.00338 0.00209 -0.00806
O27 0.00130 0.00114 -0.00115
O28 0.00298 -0.00993 0.00154
O29 -0.06937 0.00093 0.01899
O30 -0.00200 0.00440 -0.00291
O31 -0.00243 0.00101 -0.00255
O32 0.00138 -0.00431 0.00293
O33 -0.01425 -0.01751 -0.01600
O34 0.00225 -0.00240 -0.00490
O35 0.00362 -0.00220 0.00275
O36 0.00227 0.00528 -0.00592
O37 0.00878 0.00518 0.00592
O38 0.00609 -0.00276 -0.00486
O39 -0.00330 -0.00508 0.00451
O40 -0.00398 0.00397 0.00184
O41 -0.00419 -0.00309 0.00341
O42 -0.00016 -0.00436 0.00084
V1 0.00044 -0.00480 -0.00327
V2 -0.00436 0.00268 0.00228
V3 -0.00131 0.00859 0.00255
V4 0.00141 -0.00319 -0.00333
V5 0.00023 -0.00565 -0.01166
V6 0.00084 0.00489 -0.00148
V7 0.00439 0.00414 0.00146
V8 0.02351 0.01780 -0.00613
V9 -0.00317 -0.00241 -0.00224
V10 0.06707 -0.01855 -0.01448
V11 -0.00539 0.00266 0.00481
V12 -0.00733 -0.00034 0.00278
Nb1 -0.00689 0.00034 -0.00547
Nb2 0.00324 -0.00527 0.00024
Nb3 -0.00461 0.01101 -0.00956
Nb4 0.00423 -0.00907 0.01275
Sn1 0.00044 -0.00006 -0.00146
Sn2 -0.00189 0.00205 0.00629

O29 moved by -0.01500 -0.00002 0.00004
O1 -0.00069 -0.00003 0.00307
O2 -0.00583 -0.00014 -0.00498
O3 0.00096 -0.00156 -0.00508
O4 0.00559 -0.00018 0.00551
O5 0.00095 -0.00183 -0.00043
O6 -0.00068 -0.00167 -0.00428
O7 -0.00261 0.00011 0.00113
O8 -0.00180 0.00137 0.00254
O9 0.00278 -0.00190 -0.00469
O10 0.00540 -0.00321 0.00854
O11 -0.00082 -0.00053 0.00155
O12 -0.00338 0.00261 0.00359
O13 0.00652 -0.00952 -0.00817
O14 -0.00202 0.00792 -0.00265
O15 -0.00059 -0.00167 0.00273
O16 -0.00135 0.00520 -0.00627
O17 0.00115 -0.00058 -0.00347
O18 0.00420 -0.00311 0.00606
O19 -0.00339 0.00352 -0.00204
O20 0.00028 -0.00122 -0.00143
O21 0.00003 0.00010 0.00333
O22 -0.00379 0.00023 0.00549
O23 0.00088 0.00014 -0.00148
O24 0.00340 -0.00406 -0.00190
O25 -0.00352 -0.00101 -0.00104
O26 -0.00375 0.00285 -0.00781
O27 0.00179 0.00116 -0.00137
O28 0.00114 -0.00525 0.00223
O29 0.06956 0.01022 -0.00802
O30 -0.00740 0.00185 -0.00336
O31 0.00116 -0.00567 -0.00274
O32 0.00145 -0.00349 0.00271
O33 0.01163 0.02017 0.01107
O34 0.00746 0.00104 -0.00834
O35 0.00363 -0.00288 0.00274
O36 -0.00805 -0.00242 0.01396
O37 -0.00615 -0.00359 -0.01203
O38 -0.00172 -0.00262 -0.00407
O39 0.00131 0.00430 0.00183
O40 -0.00380 0.00460 0.00130
O41 0.00133 0.00144 -0.00246
O42 -0.00082 0.00111 0.00170
V1 0.00015 -0.00244 -0.00174
V2 0.01121 0.00017 0.00448
V3 -0.00181 0.00630 0.00406
V4 0.00068 -0.00353 -0.00162
V5 0.00254 -0.00677 0.00614
V6 0.00139 0.00187 -0.00117
V7 -0.00282 0.00155 0.00235
V8 -0.02170 -0.01575 0.00367
V9 0.00103 -0.00246 -0.00136
V10 -0.06606 0.00572 0.00157
V11 -0.00084 0.00724 0.00255
V12 -0.00087 -0.00360 -0.00823
Nb1 -0.00310 0.00109 0.00767
Nb2 0.00408 -0.00009 -0.00159
Nb3 -0.00319 0.00798 -0.01018
Nb4 0.00435 -0.01042 0.01218
Sn1 0.00111 0.00153 -0.00098
Sn2 0.00342 -0.00017 -0.00074

O29 moved by 0.00554 0.01394 0.00009
O1 0.00225 0.00798 0.00718
O2 -0.00642 0.00234 -0.00338
O3 0.00032 -0.01858 -0.00611
O4 0.00926 0.00333 0.00643
O5 -0.00088 0.00047 0.00025
O6 0.00571 -0.00456 -0.00448
O7 -0.00730 0.00218 0.00108
O8 -0.00279 0.00174 0.00968
O9 0.03279 -0.02130 0.04926
O10 0.00598 -0.00326 0.01960
O11 0.00549 -0.00383 0.01002
O12 -0.00607 0.00264 -0.00366
O13 0.04494 0.04495 -0.01088
O14 -0.00338 0.01872 -0.00116
O15 0.00126 0.01263 0.00631
O16 -0.00297 0.00373 -0.00781
O17 0.00130 -0.00259 -0.00708
O18 0.00183 -0.00663 0.00536
O19 0.00603 -0.00093 -0.00047
O20 -0.00083 -0.00001 0.00029
O21 0.00036 -0.00162 0.00262
O22 -0.00156 0.00227 0.00146
O23 0.00116 0.00117 -0.00105
O24 0.00530 -0.00356 0.00354
O25 -0.00645 0.00198 -0.00840
O26 -0.00558 0.00247 -0.01767
O27 0.00698 0.00701 -0.00380
O28 0.00201 -0.00760 0.00166
O29 -0.02722 -0.45741 -0.19080
O30 -0.00833 -0.00146 -0.00338
O31 0.00148 0.02351 0.00126
O32 0.00212 0.00286 0.00167
O33 -0.06739 0.01827 -0.01362
O34 -0.00580 0.01432 0.01346
O35 0.00883 -0.00339 0.00317
O36 0.01355 0.00124 -0.02128
O37 0.01945 0.00246 0.01759
O38 0.00101 -0.00395 -0.00863
O39 -0.01632 0.01325 -0.02002
O40 -0.00443 0.00791 0.00391
O41 -0.00648 -0.00789 0.00665
O42 -0.00001 -0.01405 0.00081
V1 -0.00199 -0.01247 -0.00478
V2 0.00589 0.00590 0.00871
V3 0.00341 0.00752 0.02391
V4 0.00696 -0.00755 -0.00016
V5 -0.00483 -0.00521 -0.02400
V6 0.00047 0.00876 -0.01002
V7 0.00292 0.01413 -0.00440
V8 0.01303 0.02831 -0.00750
V9 0.01796 -0.00674 0.00118
V10 0.01580 0.36096 0.18086
V11 -0.02584 -0.02339 0.00834
V12 -0.01204 0.00674 0.01040
Nb1 -0.03408 0.01546 -0.01800
Nb2 0.00449 -0.01129 0.00462
Nb3 -0.00614 -0.00011 -0.00802
Nb4 0.01269 -0.01858 -0.00029
Sn1 0.00310 -0.00641 -0.00616
Sn2 -0.00101 0.00713 0.00573

O29 moved by -0.00554 -0.01394 -0.00009
O1 -0.00303 -0.00540 -0.00014
O2 -0.00621 -0.00318 -0.00665
O3 0.00165 0.01428 -0.00230
O4 0.00464 -0.00168 0.00478
O5 0.00172 -0.00322 -0.00124
O6 -0.00227 0.00183 0.00129
O7 0.00381 -0.00290 0.00153
O8 -0.00235 0.00170 -0.00047
O9 -0.02781 0.02311 -0.05004
O10 0.00550 -0.00352 -0.00185
O11 -0.00504 0.00181 -0.00364
O12 -0.00191 0.00290 0.00647
O13 -0.04307 -0.04589 0.01162
O14 -0.00056 -0.00271 -0.00403
O15 -0.00204 -0.01023 0.00107
O16 0.00084 0.00616 -0.00593
O17 0.00089 0.00252 -0.00053
O18 0.00668 0.00003 0.00615
O19 -0.00752 0.00599 -0.00298
O20 0.00177 -0.00229 -0.00355
O21 -0.00160 0.00262 0.00117
O22 -0.00490 -0.00134 0.00824
O23 0.00138 -0.00080 -0.00097
O24 0.00166 -0.00428 -0.00717
O25 -0.00145 -0.00377 0.00535
O26 -0.00134 0.00262 0.00287
O27 -0.00438 -0.00522 0.00150
O28 0.00207 -0.00746 0.00214
O29 0.03218 0.44791 0.18221
O30 -0.00169 0.00694 -0.00287
O31 -0.00215 -0.02569 -0.00608
O32 0.00127 -0.00985 0.00380
O33 0.06412 -0.01624 0.00807
O34 0.01595 -0.01609 -0.02801
O35 -0.00211 -0.00152 0.00245
O36 -0.02015 0.00207 0.03026
O37 -0.01863 0.00030 -0.02599
O38 0.00297 -0.00130 -0.00049
O39 0.01631 -0.01492 0.02852
O40 -0.00318 0.00051 -0.00064
O41 0.00424 0.00687 -0.00578
O42 -0.00091 0.01107 0.00180
V1 0.00282 0.00566 -0.00024
V2 0.00197 -0.00313 -0.00171
V3 -0.00707 0.00753 -0.01893
V4 -0.00504 0.00101 -0.00549
V5 0.00789 -0.00757 0.02026
V6 0.00198 -0.00215 0.00797
V7 -0.00166 -0.00876 0.00785
V8 -0.01300 -0.03303 0.00647
V9 -0.02008 0.00175 -0.00475
V10 -0.01794 -0.34719 -0.17464
V11 0.01979 0.03200 -0.00199
V12 0.00339 -0.01071 -0.01640
Nb1 0.02448 -0.01467 0.02046
Nb2 0.00221 0.00684 -0.00621
Nb3 -0.00240 0.01906 -0.01183
Nb4 -0.00376 -0.00097 0.02579
Sn1 -0.00186 0.00813 0.00384
Sn2 0.00295 -0.00556 -0.00041

O29 moved by 0.00577 -0.00131 0.01378
O1 0.00136 0.00456 0.00512
O2 -0.00644 0.00047 -0.00444
O3 0.00182 -0.00592 -0.00311
O4 0.00606 0.00062 0.00606
O5 -0.00032 -0.00087 -0.00011
O6 0.00560 -0.00244 -0.00274
O7 -0.00156 -0.00041 0.00162
O8 -0.00326 0.00201 0.00889
O9 0.01429 0.01093 0.02389
O10 0.00614 -0.00337 0.01215
O11 0.00441 -0.00280 0.00962
O12 -0.00417 0.00245 0.00256
O13 0.01640 0.00912 -0.00963
O14 -0.00244 0.01138 -0.00199
O15 0.00026 0.00656 0.00540
O16 -0.00158 0.00504 -0.00703
O17 0.00038 -0.00449 -0.00174
O18 0.00333 -0.00454 0.00590
O19 0.00361 0.00075 -0.00081
O20 -0.00108 -0.00050 0.00100
O21 -0.00222 0.00014 0.00420
O22 -0.00218 0.00073 0.00304
O23 0.00230 -0.00012 0.00087
O24 0.00415 -0.00362 0.00117
O25 -0.00565 -0.00009 -0.00487
O26 -0.00332 0.00181 -0.01029
O27 0.00164 0.00128 -0.00104
O28 0.00236 -0.00788 0.00141
O29 -0.01313 -0.14541 -0.14846
O30 -0.00548 0.00200 -0.00358
O31 -0.00171 -0.00002 -0.00392
O32 0.00175 -0.00225 0.00230
O33 -0.02839 -0.00307 -0.01779
O34 0.00172 0.00686 -0.00254
O35 0.00580 -0.00290 0.00266
O36 -0.00637 -0.00309 0.00557
O37 0.00799 0.00571 0.00178
O38 0.00061 -0.00279 -0.00781
O39 -0.00202 -0.00566 0.00271
O40 -0.00424 0.00500 0.00133
O41 0.00124 -0.00041 0.00825
O42 -0.00097 -0.00240 0.00155
V1 0.00017 -0.00575 -0.00541
V2 0.00234 0.00253 0.00857
V3 -0.00216 0.00928 0.00336
V4 0.00288 -0.00421 -0.00391
V5 -0.00502 -0.00998 -0.01013
V6 0.00191 0.00361 -0.00490
V7 0.00162 0.00884 -0.01206
V8 0.00095 -0.02363 0.01898
V9 0.00277 -0.00345 0.00047
V10 0.02188 0.15495 0.12985
V11 -0.00871 -0.00081 0.00669
V12 -0.00233 -0.00125 -0.00453
Nb1 -0.02239 0.00504 -0.01192
Nb2 0.00443 -0.00286 -0.00068
Nb3 -0.00518 0.00713 -0.00762
Nb4 0.00729 -0.01377 0.00753
Sn1 0.00110 -0.00041 -0.00348
Sn2 0.00172 0.00236 0.00205

O29 moved by -0.00577 0.00131 -0.01378
O1 -0.00204 -0.00175 0.00212
O2 -0.00620 -0.00118 -0.00555
O3 0.00004 0.00057 -0.00548
O4 0.00755 0.00099 0.00521
O5 0.00112 -0.00182 -0.00082
O6 -0.00204 -0.00036 -0.00030
O7 -0.00267 -0.00010 0.00093
O8 -0.00189 0.00138 0.00047
O9 -0.00875 -0.00837 -0.02356
O10 0.00537 -0.00332 0.00552
O11 -0.00393 0.00072 -0.00321
O12 -0.00404 0.00312 -0.00037
O13 -0.01507 -0.01081 0.01042
O14 -0.00140 0.00466 -0.00315
O15 -0.00093 -0.00322 0.00216
O16 -0.00031 0.00481 -0.00678
O17 0.00178 0.00449 -0.00614
O18 0.00520 -0.00218 0.00556
O19 -0.00442 0.00408 -0.00250
O20 0.00203 -0.00176 -0.00438
O21 0.00106 0.00081 -0.00060
O22 -0.00436 0.00031 0.00660
O23 0.00014 0.00059 -0.00305
O24 0.00299 -0.00424 -0.00435
O25 -0.00284 -0.00151 0.00086
O26 -0.00364 0.00320 -0.00442
O27 0.00151 0.00106 -0.00151
O28 0.00175 -0.00732 0.00237
O29 0.01507 0.14953 0.15835
O30 -0.00441 0.00338 -0.00258
O31 0.00036 -0.00494 -0.00140
O32 0.00152 -0.00460 0.00314
O33 0.02588 0.00514 0.01265
O34 0.00797 -0.00824 -0.01056
O35 0.00130 -0.00213 0.00296
O36 0.00067 0.00594 0.00223
O37 -0.00503 -0.00409 -0.00759
O38 0.00362 -0.00258 -0.00140
O39 -0.00014 0.00490 0.00342
O40 -0.00351 0.00354 0.00208
O41 -0.00432 -0.00135 -0.00748
O42 -0.00005 -0.00058 0.00103
V1 0.00037 -0.00159 0.00034
V2 0.00511 0.00057 -0.00163
V3 -0.00088 0.00567 0.00343
V4 -0.00096 -0.00226 -0.00170
V5 0.00781 -0.00238 0.00442
V6 0.00058 0.00289 0.00284
V7 -0.00004 -0.00315 0.01602
V8 0.00067 0.02612 -0.02169
V9 -0.00516 -0.00155 -0.00412
V10 -0.02238 -0.16059 -0.14179
V11 0.00247 0.01088 0.00073
V12 -0.00593 -0.00281 -0.00086
Nb1 0.01215 -0.00352 0.01351
Nb2 0.00277 -0.00246 -0.00019
Nb3 -0.00307 0.01162 -0.01223
Nb4 0.00129 -0.00558 0.01748
Sn1 0.00054 0.00192 0.00084
Sn2 -0.00029 -0.00053 0.00371

O30 moved by 0.01500 0.00002 -0.00004
O1 -0.00062 -0.00451 0.00156
O2 -0.00179 0.00427 -0.00436
O3 0.00334 0.00132 -0.00600
O4 0.00260 -0.00366 0.00607
O5 0.00221 -0.00206 -0.00038
O6 0.04218 -0.01221 -0.05395
O7 -0.00328 0.00176 0.00003
O8 0.00393 -0.00178 -0.00677
O9 0.01307 -0.00297 0.00821
O10 0.00848 0.00110 0.02459
O11 -0.00139 -0.00099 -0.00050
O12 -0.00316 0.00154 0.00550
O13 0.00530 0.00074 -0.00085
O14 -0.00250 0.01336 -0.00180
O15 -0.00084 0.00089 0.00353
O16 0.00338 0.01033 -0.00330
O17 0.00065 -0.00227 -0.00450
O18 -0.00265 -0.00996 0.00890
O19 -0.00662 0.00351 -0.00161
O20 -0.00435 0.00109 0.00599
O21 0.00342 -0.00078 0.00489
O22 -0.00855 0.00270 0.01144
O23 -0.00022 0.00069 -0.00206
O24 0.00402 -0.00360 0.00022
O25 -0.00563 -0.00039 -0.00404
O26 -0.00845 0.00856 -0.03258
O27 0.00230 0.00212 -0.00144
O28 -0.01643 0.05487 0.00905
O29 0.00314 -0.00081 0.00239
O30 -0.42464 -0.18398 -0.05969
O31 -0.00099 -0.00085 -0.00213
O32 0.01180 0.01081 0.00155
O33 0.03104 0.00418 0.00013
O34 0.00676 -0.00109 -0.00801
O35 -0.00740 -0.00746 0.00278
O36 -0.00028 -0.00117 0.00611
O37 0.00210 -0.00270 -0.00857
O38 0.01660 -0.01148 0.04795
O39 0.00144 0.00029 0.00298
O40 -0.00576 0.00729 -0.00391
O41 0.00106 0.00085 -0.00118
O42 0.00175 -0.00364 0.00717
V1 0.00001 -0.00137 -0.00091
V2 0.37954 0.17003 0.04877
V3 -0.00350 0.00241 0.00372
V4 0.00835 -0.00566 0.01295
V5 0.00300 -0.00563 0.00500
V6 -0.00285 0.00079 -0.01548
V7 -0.00262 0.00423 0.00454
V8 -0.00440 0.00450 0.00016
V9 0.00323 -0.03074 0.00605
V10 -0.02453 0.00487 -0.01118
V11 -0.00135 0.00411 0.00636
V12 -0.00564 0.00855 -0.01396
Nb1 -0.02807 0.01382 0.03386
Nb2 0.01068 -0.00440 -0.00760
Nb3 -0.00330 -0.02010 -0.01508
Nb4 -0.00113 -0.01445 0.01032
Sn1 0.00091 -0.00132 0.00140
Sn2 0.00666 -0.00353 -0.02233

O30 moved by -0.01500 -0.00002 0.00004
O1 -0.00004 0.00739 0.00573
O2 -0.01109 -0.00519 -0.00563
O3 -0.00151 -0.00683 -0.00255
O4 0.01097 0.00536 0.00519
O5 -0.00142 -0.00063 -0.00052
O6 -0.03937 0.00969 0.05215
O7 -0.00096 -0.00235 0.00253
O8 -0.00931 0.00529 0.01656
O9 -0.00752 0.00509 -0.00810
O10 0.00281 -0.00790 -0.00828
O11 0.00192 -0.00109 0.00699
O12 -0.00508 0.00405 -0.00336
O13 -0.00368 -0.00211 0.00152
O14 -0.00127 0.00230 -0.00339
O15 0.00018 0.00264 0.00405
O16 -0.00532 -0.00055 -0.01061
O17 0.00151 0.00219 -0.00341
O18 0.01142 0.00346 0.00252
O19 0.00594 0.00137 -0.00166
O20 0.00552 -0.00344 -0.00975
O21 -0.00470 0.00177 -0.00133
O22 0.00221 -0.00172 -0.00213
O23 0.00268 -0.00023 -0.00013
O24 0.00312 -0.00427 -0.00342
O25 -0.00296 -0.00118 -0.00020
O26 0.00155 -0.00359 0.01923
O27 0.00090 0.00021 -0.00112
O28 0.02128 -0.07107 -0.00532
O29 -0.00230 0.00878 0.00647
O30 0.44095 0.20583 0.05871
O31 -0.00054 -0.00432 -0.00314
O32 -0.00826 -0.01706 0.00378
O33 -0.03255 -0.00191 -0.00520
O34 0.00298 -0.00022 -0.00516
O35 0.01448 0.00224 0.00296
O36 -0.00547 0.00403 0.00182
O37 0.00101 0.00427 0.00307
O38 -0.01254 0.00644 -0.05859
O39 -0.00382 -0.00090 0.00288
O40 -0.00195 0.00124 0.00762
O41 -0.00410 -0.00259 0.00222
O42 -0.00290 0.00109 -0.00454
V1 0.00047 -0.00598 -0.00421
V2 -0.39893 -0.18377 -0.04689
V3 0.00049 0.01272 0.00323
V4 -0.00680 -0.00052 -0.01937
V5 -0.00020 -0.00694 -0.01101
V6 0.00583 0.00546 0.01423
V7 0.00434 0.00154 -0.00070
V8 0.00601 -0.00230 -0.00266
V9 -0.00561 0.02601 -0.00959
V10 0.02466 -0.01395 0.00021
V11 -0.00515 0.00597 0.00119
V12 -0.00236 -0.01291 0.00847
Nb1 0.01806 -0.01252 -0.03311
Nb2 -0.00358 -0.00087 0.00729
Nb3 -0.00513 0.03892 -0.00473
Nb4 0.00973 -0.00469 0.01489
Sn1 0.00081 0.00291 -0.00426
Sn2 -0.00542 0.00534 0.02858

O30 moved by 0.00554 0.01394 0.00009
O1 -0.00093 -0.00476 0.00183
O2 0.00100 0.00665 -0.00407
O3 0.00318 0.00098 -0.00576
O4 0.00180 -0.00057 0.00313
O5 0.00152 -0.00114 -0.00061
O6 0.03842 -0.02131 -0.06248
O7 -0.00280 0.00272 -0.00009
O8 0.00652 -0.00316 -0.01116
O9 0.01307 -0.00354 0.00779
O10 0.01509 0.00541 0.04842
O11 -0.00099 -0.00147 -0.00078
O12 -0.00362 0.00144 0.00398
O13 -0.00023 -0.00424 0.00105
O14 -0.00301 0.01755 -0.00143
O15 -0.00068 0.00502 0.00492
O16 0.00480 0.01155 -0.00298
O17 0.00036 -0.00371 -0.00477
O18 -0.00568 -0.01348 0.00886
O19 -0.00683 0.00346 0.00009
O20 -0.00698 0.00223 0.01015
O21 0.00380 -0.00110 0.00511
O22 -0.00977 0.00349 0.01311
O23 -0.00063 0.00107 -0.00214
O24 0.00410 -0.00287 -0.00024
O25 -0.00785 0.00077 -0.00729
O26 -0.00888 0.00701 -0.04907
O27 0.00244 0.00291 -0.00135
O28 0.00389 0.06314 0.01164
O29 0.00247 -0.00248 0.00240
O30 -0.33643 -0.27861 -0.03003
O31 -0.00139 0.00420 -0.00086
O32 0.01670 0.01891 0.00217
O33 0.02618 0.00088 0.00062
O34 0.00614 -0.00040 -0.00761
O35 -0.02395 0.01337 -0.00573
O36 -0.00262 0.00068 0.00420
O37 -0.00082 0.00046 -0.00395
O38 0.01118 -0.01944 0.05704
O39 0.00146 0.00074 0.00280
O40 -0.00583 0.00810 -0.00479
O41 -0.00073 -0.00090 -0.00026
O42 0.00176 -0.01513 0.00237
V1 0.00079 -0.00247 -0.00121
V2 0.27445 0.18411 0.03606
V3 -0.00362 0.00086 0.00385
V4 0.01176 -0.00760 0.02244
V5 0.00518 -0.00701 -0.00189
V6 -0.01010 0.01133 -0.02683
V7 -0.00231 0.00646 0.00435
V8 -0.00092 0.00072 -0.00030
V9 0.01394 0.03855 -0.01031
V10 -0.01835 0.00838 -0.01228
V11 0.01284 -0.00061 0.00795
V12 -0.00120 0.01004 -0.00364
Nb1 -0.02978 0.01643 0.03770
Nb2 0.01437 -0.00801 -0.00976
Nb3 -0.00543 -0.02951 -0.01733
Nb4 -0.00159 -0.01784 0.00959
Sn1 -0.00061 -0.00598 0.00271
Sn2 0.00536 -0.00223 -0.02532

O30 moved by -0.00554 -0.01394 -0.00009
O1 0.00023 0.00747 0.00537
O2 -0.01355 -0.00732 -0.00592
O3 -0.00130 -0.00625 -0.00282
O4 0.01179 0.00230 0.00806
O5 -0.00068 -0.00155 -0.00031
O6 -0.03481 0.01884 0.05994
O7 -0.00147 -0.00318 0.00266
O8 -0.01155 0.00652 0.02034
O9 -0.00774 0.00568 -0.00812
O10 -0.00333 -0.01194 -0.02998
O11 0.00149 -0.00062 0.00720
O12 -0.00461 0.00413 -0.00182
O13 0.00169 0.00269 -0.00031
O14 -0.00087 -0.00134 -0.00369
O15 0.00003 -0.00150 0.00268
O16 -0.00667 -0.00165 -0.01085
O17 0.00180 0.00358 -0.00310
O18 0.01411 0.00669 0.00260
O19 0.00614 0.00133 -0.00334
O20 0.00785 -0.00447 -0.01342
O21 -0.00507 0.00207 -0.00149
O22 0.00350 -0.00254 -0.00381
O23 0.00308 -0.00060 -0.00007
O24 0.00303 -0.00496 -0.00297
O25 -0.00053 -0.00240 0.00345
O26 0.00176 -0.00204 0.03385
O27 0.00069 -0.00058 -0.00119
O28 -0.00020 -0.07841 -0.00794
O29 -0.00177 0.01048 0.00656
O30 0.34502 0.28344 0.02917
O31 0.00002 -0.00923 -0.00445
O32 -0.01265 -0.02434 0.00314
O33 -0.02903 0.00165 -0.00589
O34 0.00351 -0.00091 -0.00548
O35 0.03161 -0.01859 0.01140
O36 -0.00314 0.00225 0.00358
O37 0.00379 0.00126 -0.00166
O38 -0.00683 0.01450 -0.06712
O39 -0.00370 -0.00134 0.00327
O40 -0.00182 0.00040 0.00842
O41 -0.00227 -0.00084 0.00129
O42 -0.00282 0.01180 0.00005
V1 -0.00025 -0.00480 -0.00381
V2 -0.28754 -0.18874 -0.03244
V3 0.00063 0.01400 0.00289
V4 -0.00967 0.00105 -0.02782
V5 -0.00240 -0.00547 -0.00408
V6 0.01241 -0.00441 0.02457
V7 0.00396 -0.00066 -0.00053
V8 0.00257 0.00129 -0.00219
V9 -0.01430 -0.03737 0.00515
V10 0.01912 -0.01756 0.00147
V11 -0.01944 0.01084 -0.00064
V12 -0.00686 -0.01415 -0.00148
Nb1 0.01961 -0.01495 -0.03584
Nb2 -0.00733 0.00271 0.00897
Nb3 -0.00373 0.04785 -0.00259
Nb4 0.01025 -0.00163 0.01545
Sn1 0.00220 0.00733 -0.00544
Sn2 -0.00395 0.00416 0.03111

O30 moved by 0.00577 -0.00131 0.01378
O1 -0.00069 -0.00087 0.00302
O2 -0.00343 0.00220 -0.00447
O3 0.00183 -0.00113 -0.00448
O4 0.00574 -0.00387 0.00779
O5 0.00170 -0.00214 -0.00015
O6 0.00481 -0.01350 -0.02718
O7 -0.00307 0.00060 0.00072
O8 -0.00276 0.00136 0.00470
O9 0.00591 0.00027 0.00284
O10 0.00930 0.00449 0.01249
O11 -0.00050 -0.00116 0.00352
O12 -0.00280 0.00198 0.00575
O13 0.00333 0.00059 -0.00060
O14 -0.00151 0.00642 -0.00248
O15 -0.00045 0.00290 0.00431
O16 0.00062 0.00710 -0.00535
O17 0.00074 -0.00072 -0.00386
O18 0.00456 -0.00379 0.00822
O19 -0.00396 0.00422 -0.00024
O20 -0.00235 0.00045 0.00332
O21 0.00130 -0.00006 0.00347
O22 -0.00547 0.00167 0.00779
O23 0.00094 0.00026 -0.00061
O24 0.00395 -0.00417 0.00082
O25 -0.00434 -0.00082 -0.00232
O26 -0.00606 -0.00249 -0.00088
O27 0.00180 0.00141 -0.00127
O28 -0.00641 0.01731 0.00325
O29 0.00161 0.00225 0.00313
O30 -0.20718 -0.05842 -0.10002
O31 -0.00074 -0.00282 -0.00283
O32 0.00334 -0.00032 -0.00047
O33 0.01119 0.00237 -0.00312
O34 0.00575 -0.00091 -0.00759
O35 0.00196 -0.00912 0.00267
O36 -0.00001 -0.00076 0.00395
O37 0.00067 0.00058 -0.00518
O38 0.02330 0.00415 0.01028
O39 -0.00029 -0.00020 0.00248
O40 -0.00488 0.00531 -0.00143
O41 -0.00187 -0.00107 0.00057
O42 0.00317 0.00116 0.00899
V1 -0.00002 -0.00254 -0.00270
V2 0.19191 0.08439 0.08126
V3 -0.00204 0.00572 0.00360
V4 0.00010 -0.00155 -0.00627
V5 0.00476 -0.00809 -0.00155
V6 -0.00083 -0.00244 -0.00848
V7 0.00019 0.00406 0.00092
V8 -0.00115 0.00308 0.00159
V9 -0.00426 -0.03907 0.02578
V10 -0.00973 -0.00185 -0.00586
V11 -0.00462 0.00557 0.00504
V12 -0.01040 0.00584 -0.01278
Nb1 -0.00988 0.00368 0.00640
Nb2 0.00606 -0.00456 -0.00519
Nb3 -0.00270 -0.00187 -0.01106
Nb4 0.00155 -0.00961 0.01112
Sn1 0.00133 0.00128 -0.00086
Sn2 0.00100 -0.00277 -0.01046

O30 moved by -0.00577 0.00131 -0.01378
O1 -0.00001 0.00363 0.00423
O2 -0.00920 -0.00290 -0.00551
O3 0.00004 -0.00421 -0.00410
O4 0.00781 0.00540 0.00352
O5 -0.00087 -0.00057 -0.00077
O6 -0.00119 0.01085 0.02422
O7 -0.00118 -0.00113 0.00182
O8 -0.00242 0.00205 0.00471
O9 -0.00037 0.00182 -0.00287
O10 0.00218 -0.01109 0.00499
O11 0.00098 -0.00093 0.00293
O12 -0.00540 0.00357 -0.00349
O13 -0.00185 -0.00209 0.00132
O14 -0.00230 0.00952 -0.00267
O15 -0.00022 0.00055 0.00328
O16 -0.00251 0.00273 -0.00846
O17 0.00141 0.00063 -0.00401
O18 0.00404 -0.00288 0.00323
O19 0.00322 0.00062 -0.00305
O20 0.00328 -0.00269 -0.00668
O21 -0.00252 0.00103 0.00016
O22 -0.00109 -0.00061 0.00185
O23 0.00150 0.00021 -0.00155
O24 0.00320 -0.00369 -0.00397
O25 -0.00422 -0.00075 -0.00181
O26 -0.00077 0.00759 -0.01368
O27 0.00138 0.00094 -0.00128
O28 0.01060 -0.03248 0.00051
O29 -0.00084 0.00572 0.00582
O30 0.20127 0.06681 0.09125
O31 -0.00069 -0.00219 -0.00248
O32 -0.00017 -0.00662 0.00602
O33 -0.01341 -0.00022 -0.00199
O34 0.00398 -0.00040 -0.00557
O35 0.00499 0.00414 0.00294
O36 -0.00565 0.00359 0.00391
O37 0.00237 0.00113 -0.00051
O38 -0.01979 -0.00983 -0.01978
O39 -0.00196 -0.00047 0.00353
O40 -0.00289 0.00327 0.00481
O41 -0.00112 -0.00065 0.00046
O42 -0.00409 -0.00396 -0.00615
V1 0.00054 -0.00478 -0.00238
V2 -0.18823 -0.08414 -0.07232
V3 -0.00102 0.00925 0.00323
V4 0.00167 -0.00485 0.00050
V5 -0.00199 -0.00440 -0.00429
V6 0.00342 0.00878 0.00651
V7 0.00147 0.00172 0.00288
V8 0.00268 -0.00097 -0.00402
V9 0.00215 0.03384 -0.02898
V10 0.01009 -0.00725 -0.00514
V11 -0.00167 0.00443 0.00251
V12 0.00214 -0.00985 0.00717
Nb1 -0.00034 -0.00218 -0.00484
Nb2 0.00122 -0.00081 0.00438
Nb3 -0.00540 0.02058 -0.00873
Nb4 0.00700 -0.00968 0.01392
Sn1 0.00033 0.00026 -0.00180
Sn2 0.00039 0.00460 0.01631

O31 moved by 0.01500 0.00002 -0.00004
O1 -0.00049 0.00206 0.00334
O2 -0.00590 -0.00015 -0.00539
O3 0.00120 0.00031 -0.00329
O4 0.00708 0.00036 0.00506
O5 -0.00044 -0.00088 -0.00198
O6 0.00224 -0.00131 -0.00215
O7 0.00141 -0.00145 0.00128
O8 -0.00232 0.00177 0.00434
O9 0.00218 0.00127 -0.00067
O10 0.00615 -0.00365 0.01013
O11 0.00058 -0.00097 0.00358
O12 -0.00396 0.00286 0.00138
O13 -0.00832 0.00504 0.00931
O14 -0.00170 0.00627 -0.00292
O15 -0.00052 0.00117 0.00461
O16 0.00028 0.00562 -0.00666
O17 0.00124 0.00107 -0.00354
O18 0.00376 -0.00371 0.00566
O19 0.00016 0.00197 -0.00150
O20 -0.00030 -0.00070 0.00021
O21 -0.00099 0.00086 0.00174
O22 -0.00110 0.00111 0.00894
O23 0.00200 -0.00014 0.00038
O24 0.00294 -0.00381 -0.00364
O25 -0.00591 0.00244 -0.00090
O26 -0.00318 0.00243 -0.00798
O27 -0.00080 -0.00073 0.00137
O28 0.00293 -0.01034 0.00152
O29 -0.00150 0.00672 0.00448
O30 -0.00489 0.00248 -0.00308
O31 -0.07488 0.00999 0.02419
O32 0.00449 -0.00237 0.00309
O33 -0.00220 0.00179 -0.00263
O34 0.00936 0.00431 -0.01617
O35 -0.00476 -0.02233 -0.01075
O36 -0.00516 -0.00027 0.00489
O37 -0.00060 -0.00380 -0.00097
O38 0.00212 -0.00320 -0.00421
O39 0.00680 0.00401 0.01151
O40 0.00356 0.00429 0.00032
O41 -0.00184 -0.00097 0.00061
O42 -0.00036 -0.00177 0.00130
V1 0.00408 -0.00271 -0.00296
V2 0.00310 0.00346 0.00353
V3 -0.00365 0.00823 -0.00483
V4 0.00100 -0.00242 -0.00214
V5 0.00186 -0.00515 -0.00412
V6 0.00089 0.00361 -0.00242
V7 0.00089 0.00202 0.00131
V8 0.02392 0.01864 -0.00626
V9 -0.00405 -0.00249 -0.00239
V10 -0.00075 -0.00616 -0.00455
V11 0.06440 -0.02341 -0.01357
V12 -0.00424 -0.00114 -0.00225
Nb1 -0.00565 -0.00160 0.00181
Nb2 0.00421 -0.00408 -0.00669
Nb3 -0.01398 0.01147 -0.01226
Nb4 0.00114 -0.00835 0.01737
Sn1 -0.00203 0.00180 0.00291
Sn2 0.00045 0.00064 0.00272

O31 moved by -0.01500 -0.00002 0.00004
O1 -0.00022 0.00065 0.00384
O2 -0.00657 -0.00041 -0.00460
O3 0.00069 -0.00553 -0.00528
O4 0.00646 0.00121 0.00618
O5 0.00127 -0.00183 0.00105
O6 0.00150 -0.00153 -0.00118
O7 -0.00559 0.00095 0.00125
O8 -0.00259 0.00153 0.00462
O9 0.00319 0.00087 0.00032
O10 0.00554 -0.00298 0.00873
O11 -0.00009 -0.00112 0.00285
O12 -0.00424 0.00267 0.00090
O13 0.00996 -0.00661 -0.00867
O14 -0.00219 0.01011 -0.00216
O15 -0.00015 0.00212 0.00298
O16 -0.00212 0.00428 -0.00710
O17 0.00095 -0.00110 -0.00426
O18 0.00458 -0.00317 0.00582
O19 -0.00097 0.00283 -0.00178
O20 0.00102 -0.00144 -0.00317
O21 -0.00023 0.00010 0.00193
O22 -0.00561 -0.00004 0.00085
O23 0.00047 0.00061 -0.00250
O24 0.00419 -0.00403 0.00045
O25 -0.00235 -0.00413 -0.00259
O26 -0.00398 0.00251 -0.00800
O27 0.00390 0.00304 -0.00387
O28 0.00118 -0.00477 0.00227
O29 0.00217 0.00110 0.00448
O30 -0.00454 0.00376 -0.00319
O31 0.07459 -0.01776 -0.03139
O32 -0.00171 -0.00544 0.00254
O33 -0.00068 0.00047 -0.00250
O34 0.00039 -0.00561 0.00285
O35 0.01198 0.01672 0.01609
O36 -0.00056 0.00316 0.00301
O37 0.00348 0.00557 -0.00496
O38 0.00216 -0.00219 -0.00471
O39 -0.00867 -0.00452 -0.00522
O40 -0.01155 0.00426 0.00285
O41 -0.00105 -0.00071 0.00039
O42 -0.00063 -0.00152 0.00123
V1 -0.00353 -0.00453 -0.00210
V2 0.00381 -0.00066 0.00329
V3 0.00057 0.00670 0.01150
V4 0.00114 -0.00431 -0.00280
V5 0.00090 -0.00726 -0.00154
V6 0.00135 0.00317 -0.00031
V7 0.00068 0.00371 0.00243
V8 -0.02269 -0.01664 0.00386
V9 0.00199 -0.00237 -0.00121
V10 0.00132 -0.00297 -0.00630
V11 -0.07164 0.03678 0.02290
V12 -0.00396 -0.00280 -0.00318
Nb1 -0.00460 0.00311 0.00032
Nb2 0.00288 -0.00124 0.00528
Nb3 0.00628 0.00747 -0.00739
Nb4 0.00741 -0.01115 0.00752
Sn1 0.00360 -0.00036 -0.00541
Sn2 0.00108 0.00125 0.00280

O31 moved by 0.00554 0.01394 0.00009
O1 -0.00021 -0.00095 -0.00007
O2 -0.00839 -0.00351 -0.00531
O3 0.00271 0.00951 -0.00160
O4 0.00518 -0.00081 0.00504
O5 0.00155 -0.00349 0.00017
O6 0.00367 0.00013 -0.00564
O7 0.00534 -0.00361 0.00179
O8 -0.00376 0.00285 0.00615
O9 -0.00028 0.00384 -0.00683
O10 0.00319 -0.00297 -0.00106
O11 -0.00004 0.00006 0.00299
O12 -0.00193 0.00293 0.00792
O13 0.04245 0.04390 -0.00932
O14 -0.00182 -0.00232 -0.00296
O15 -0.00101 -0.01529 0.00173
O16 0.00103 0.00682 -0.00559
O17 0.00370 0.00661 -0.00019
O18 0.00462 -0.00040 0.00722
O19 -0.00611 0.00509 -0.00264
O20 -0.00010 -0.00072 0.00361
O21 -0.00181 0.00236 0.00255
O22 0.00027 -0.00302 0.00285
O23 0.00652 -0.00258 0.00545
O24 0.00147 -0.00426 -0.00581
O25 0.02292 -0.02189 0.04836
O26 -0.00368 0.00279 0.00256
O27 -0.00383 -0.00620 0.00456
O28 0.00175 -0.00597 0.00179
O29 0.00231 0.02667 0.00766
O30 -0.00321 0.00886 -0.00341
O31 -0.01783 -0.42462 -0.17177
O32 -0.00250 -0.01014 0.00336
O33 0.00544 -0.00034 -0.00197
O34 0.02203 -0.00021 -0.03331
O35 -0.06192 0.01250 -0.00874
O36 -0.01454 0.01541 0.02512
O37 -0.01464 0.01470 -0.02943
O38 0.00149 0.00063 -0.00242
O39 0.02080 -0.00103 0.02618
O40 -0.00455 0.00263 -0.00282
O41 0.00462 0.00581 -0.00231
O42 -0.00189 0.01048 0.00276
V1 0.00246 0.00824 -0.00821
V2 0.00129 -0.00740 0.00518
V3 -0.00966 0.00907 -0.01874
V4 -0.00016 -0.00002 -0.01084
V5 0.00517 -0.00617 0.02063
V6 0.00737 -0.00249 0.00131
V7 -0.00185 -0.00641 -0.00005
V8 0.01520 0.03514 -0.00916
V9 0.01732 -0.00570 -0.00079
V10 -0.02325 -0.02991 0.00101
V11 0.00199 0.32727 0.16565
V12 0.00352 -0.01021 -0.01699
Nb1 -0.00388 -0.00898 0.00724
Nb2 -0.02445 0.01201 -0.02100
Nb3 -0.00032 0.01461 -0.00449
Nb4 -0.00235 -0.00074 0.02443
Sn1 -0.00109 0.00737 0.00112
Sn2 0.00367 -0.00590 -0.00290

O31 moved by -0.00554 -0.01394 -0.00009
O1 -0.00052 0.00371 0.00707
O2 -0.00435 0.00257 -0.00473
O3 -0.00072 -0.01375 -0.00677
O4 0.00870 0.00238 0.00616
O5 -0.00074 0.00074 -0.00125
O6 -0.00013 -0.00282 0.00254
O7 -0.00869 0.00278 0.00083
O8 -0.00150 0.00065 0.00327
O9 0.00519 -0.00150 0.00590
O10 0.00821 -0.00377 0.01795
O11 0.00044 -0.00203 0.00330
O12 -0.00602 0.00261 -0.00503
O13 -0.04122 -0.04588 0.00996
O14 -0.00209 0.01816 -0.00226
O15 0.00023 0.01757 0.00563
O16 -0.00320 0.00300 -0.00818
O17 -0.00147 -0.00648 -0.00749
O18 0.00405 -0.00605 0.00428
O19 0.00450 0.00005 -0.00084
O20 0.00115 -0.00161 -0.00705
O21 0.00060 -0.00135 0.00116
O22 -0.00673 0.00400 0.00701
O23 -0.00403 0.00296 -0.00753
O24 0.00547 -0.00360 0.00212
O25 -0.03100 0.02064 -0.05182
O26 -0.00321 0.00229 -0.01651
O27 0.00624 0.00781 -0.00691
O28 0.00237 -0.00931 0.00198
O29 -0.00241 -0.02183 0.00071
O30 -0.00663 -0.00332 -0.00277
O31 0.01104 0.43558 0.18313
O32 0.00581 0.00311 0.00216
O33 -0.00641 0.00209 -0.00293
O34 -0.01155 -0.00152 0.01876
O35 0.06870 -0.01700 0.01459
O36 0.00800 -0.01200 -0.01564
O37 0.01534 -0.01189 0.02085
O38 0.00265 -0.00592 -0.00669
O39 -0.02037 -0.00080 -0.01728
O40 -0.00286 0.00582 0.00613
O41 -0.00694 -0.00686 0.00305
O42 0.00093 -0.01312 -0.00010
V1 -0.00153 -0.01511 0.00347
V2 0.00617 0.01032 0.00174
V3 0.00599 0.00629 0.02343
V4 0.00182 -0.00644 0.00477
V5 -0.00188 -0.00648 -0.02420
V6 -0.00462 0.00884 -0.00292
V7 0.00315 0.01164 0.00386
V8 -0.01205 -0.02690 0.00532
V9 -0.01988 0.00070 -0.00293
V10 0.02303 0.02256 -0.01082
V11 -0.00393 -0.33835 -0.17421
V12 -0.01200 0.00618 0.01075
Nb1 -0.00578 0.00950 -0.00509
Nb2 0.03117 -0.01659 0.01939
Nb3 -0.00826 0.00448 -0.01541
Nb4 0.01136 -0.01864 0.00117
Sn1 0.00224 -0.00548 -0.00337
Sn2 -0.00181 0.00741 0.00832

O31 moved by 0.00577 -0.00131 0.01378
O1 -0.00088 -0.00381 0.00617
O2 -0.00722 -0.00150 -0.00483
O3 0.00162 0.00229 -0.00263
O4 0.00625 0.00085 0.00565
O5 -0.00120 -0.00182 0.00232
O6 0.00295 -0.00134 -0.00367
O7 0.00188 -0.00181 0.00176
O8 -0.00406 0.00220 0.00716
O9 0.00093 0.00176 -0.00318
O10 0.00571 -0.00389 0.00634
O11 0.00126 -0.00139 0.00520
O12 -0.00344 0.00305 0.00404
O13 0.01624 0.01001 -0.00882
O14 -0.00245 0.00766 -0.00225
O15 0.00051 -0.00138 0.00506
O16 -0.00159 0.00478 -0.00646
O17 0.00265 0.00289 -0.00247
O18 0.00419 -0.00259 0.00628
O19 0.00034 0.00217 -0.00122
O20 -0.00045 -0.00051 0.00281
O21 -0.00130 0.00096 0.00217
O22 0.00086 -0.00061 0.00468
O23 0.00570 -0.00155 0.00543
O24 0.00346 -0.00424 0.00011
O25 0.00486 0.00794 0.02057
O26 -0.00315 0.00251 -0.00459
O27 0.00512 0.00191 0.00568
O28 0.00230 -0.00757 0.00145
O29 -0.00060 0.00647 0.00324
O30 -0.00462 0.00382 -0.00335
O31 -0.00597 -0.13894 -0.15192
O32 0.00076 -0.00467 0.00234
O33 0.00072 0.00073 -0.00273
O34 0.00058 -0.00587 -0.00508
O35 -0.02292 -0.00756 -0.01252
O36 -0.00620 0.00824 0.00826
O37 0.00050 -0.00432 -0.00305
O38 0.00176 -0.00199 -0.00499
O39 0.00563 0.00416 0.00756
O40 -0.00593 0.00428 -0.00218
O41 -0.00149 -0.00083 0.00078
O42 -0.00105 0.00232 0.00187
V1 0.00009 0.00277 -0.01801
V2 0.00274 -0.00049 0.00556
V3 -0.00851 0.00383 -0.00310
V4 0.00175 -0.00324 -0.00628
V5 0.00063 -0.00428 -0.00324
V6 0.00323 0.00176 -0.00233
V7 0.00072 0.00095 -0.00095
V8 0.00139 -0.02356 0.01939
V9 0.00272 -0.00360 -0.00028
V10 -0.00515 -0.01014 -0.00187
V11 0.01183 0.15380 0.13705
V12 -0.00137 -0.00583 -0.00787
Nb1 -0.00408 0.00094 0.00099
Nb2 -0.01241 0.00081 -0.01430
Nb3 -0.00573 0.01071 -0.00413
Nb4 0.00666 -0.00917 0.01027
Sn1 0.00234 0.00216 -0.00242
Sn2 0.00091 -0.00021 0.00056

O31 moved by -0.00577 0.00131 -0.01378
O1 0.00016 0.00647 0.00109
O2 -0.00537 0.00082 -0.00516
O3 0.00025 -0.00756 -0.00592
O4 0.00732 0.00074 0.00562
O5 0.00197 -0.00088 -0.00319
O6 0.00059 -0.00144 0.00067
O7 -0.00609 0.00129 0.00079
O8 -0.00107 0.00118 0.00215
O9 0.00447 0.00040 0.00294
O10 0.00578 -0.00284 0.01152
O11 -0.00077 -0.00070 0.00125
O12 -0.00477 0.00251 -0.00182
O13 -0.01464 -0.01137 0.00949
O14 -0.00140 0.00845 -0.00287
O15 -0.00116 0.00484 0.00254
O16 -0.00031 0.00508 -0.00736
O17 -0.00051 -0.00302 -0.00538
O18 0.00430 -0.00415 0.00519
O19 -0.00108 0.00264 -0.00208
O20 0.00138 -0.00173 -0.00615
O21 0.00010 0.00000 0.00148
O22 -0.00738 0.00164 0.00492
O23 -0.00323 0.00201 -0.00756
O24 0.00370 -0.00361 -0.00324
O25 -0.01335 -0.00995 -0.02494
O26 -0.00377 0.00254 -0.01033
O27 -0.00181 0.00050 -0.00803
O28 0.00182 -0.00761 0.00232
O29 0.00132 0.00160 0.00576
O30 -0.00532 0.00154 -0.00288
O31 0.00322 0.13733 0.14562
O32 0.00256 -0.00213 0.00315
O33 -0.00343 0.00154 -0.00244
O34 0.00911 0.00459 -0.00798
O35 0.03043 0.00257 0.01820
O36 0.00051 -0.00538 -0.00045
O37 0.00254 0.00610 -0.00268
O38 0.00246 -0.00335 -0.00424
O39 -0.00782 -0.00470 -0.00156
O40 -0.00179 0.00425 0.00557
O41 -0.00147 -0.00089 0.00025
O42 0.00003 -0.00533 0.00071
V1 0.00046 -0.00998 0.01274
V2 0.00475 0.00355 0.00139
V3 0.00542 0.01104 0.00992
V4 0.00022 -0.00326 0.00076
V5 0.00207 -0.00817 -0.00260
V6 -0.00082 0.00477 0.00015
V7 0.00091 0.00486 0.00473
V8 0.00005 0.02518 -0.02156
V9 -0.00501 -0.00144 -0.00332
V10 0.00569 0.00086 -0.00897
V11 -0.01725 -0.14673 -0.12855
V12 -0.00684 0.00176 0.00243
Nb1 -0.00600 0.00053 0.00066
Nb2 0.01966 -0.00619 0.01342
Nb3 -0.00262 0.00804 -0.01570
Nb4 0.00197 -0.01023 0.01463
Sn1 -0.00069 -0.00066 -0.00023
Sn2 0.00053 0.00206 0.00517

O32 moved by 0.01500 0.00002 -0.00004
O1 -0.00065 -0.00028 0.00322
O2 -0.01238 -0.00670 -0.00213
O3 0.00030 -0.00417 -0.00458
O4 0.01087 0.00585 0.00849
O5 0.00383 -0.00245 0.00249
O6 -0.00390 0.00131 0.00626
O7 -0.00940 0.00068 0.00150
O8 -0.00788 0.00388 0.01280
O9 0.00165 0.00134 -0.00116
O10 0.00054 0.00206 -0.01396
O11 -0.00100 -0.00067 0.00253
O12 -0.00359 0.00307 0.00291
O13 0.00651 0.00204 -0.00125
O14 0.00014 0.00885 0.00546
O15 0.00236 0.00568 0.00201
O16 -0.00637 0.00000 -0.00660
O17 0.00092 -0.00538 -0.00589
O18 0.00905 0.00131 0.00614
O19 -0.00180 0.00443 -0.00267
O20 0.00649 -0.00475 -0.01259
O21 0.00095 -0.00026 0.00185
O22 0.03656 -0.01496 -0.04843
O23 -0.00034 0.00026 -0.00501
O24 0.00453 -0.00504 0.00325
O25 0.00533 -0.00437 0.00611
O26 -0.00154 0.00685 0.00786
O27 0.00417 0.00288 -0.00305
O28 -0.01771 0.05900 0.01151
O29 0.00046 0.00468 0.00450
O30 0.00507 0.01457 -0.00434
O31 0.00231 -0.00809 -0.00527
O32 -0.39328 -0.20128 -0.04431
O33 -0.00754 -0.00553 -0.00124
O34 0.00896 -0.00443 -0.00437
O35 0.03972 0.00359 0.00518
O36 -0.00115 0.00094 0.00251
O37 0.00442 0.00148 -0.00299
O38 0.00016 0.00048 -0.01112
O39 -0.00055 -0.00354 -0.00370
O40 0.01149 -0.00871 0.05467
O41 -0.00091 -0.00014 0.00046
O42 -0.00092 0.00389 0.00211
V1 -0.00287 -0.00294 0.00032
V2 0.00447 -0.02908 -0.00037
V3 0.00106 0.00849 0.01203
V4 -0.00160 -0.00785 -0.01658
V5 -0.00067 -0.01128 -0.00239
V6 0.00844 0.00012 0.01296
V7 0.00081 0.00513 0.00338
V8 -0.00476 0.00494 0.00066
V9 0.00383 -0.02831 0.00650
V10 -0.00121 -0.00453 -0.00287
V11 -0.02974 0.01439 -0.00129
V12 -0.00904 -0.00631 -0.00456
Nb1 0.00184 -0.00083 -0.00838
Nb2 -0.01962 0.01074 0.03041
Nb3 0.34396 0.18873 0.02543
Nb4 0.00128 0.00467 -0.00561
Sn1 0.00738 -0.00342 -0.02510
Sn2 0.00058 -0.00099 0.00632

O32 moved by -0.01500 -0.00002 0.00004
O1 -0.00005 0.00306 0.00407
O2 -0.00045 0.00580 -0.00782
O3 0.00155 -0.00129 -0.00400
O4 0.00275 -0.00417 0.00284
O5 -0.00297 -0.00027 -0.00335
O6 0.00724 -0.00402 -0.00892
O7 0.00511 -0.00128 0.00098
O8 0.00252 -0.00039 -0.00309
O9 0.00389 0.00076 0.00122
O10 0.01087 -0.00868 0.03039
O11 0.00148 -0.00141 0.00394
O12 -0.00463 0.00251 -0.00068
O13 -0.00519 -0.00369 0.00202
O14 -0.00384 0.00683 -0.01066
O15 -0.00299 -0.00209 0.00555
O16 0.00448 0.00971 -0.00717
O17 0.00120 0.00520 -0.00203
O18 -0.00030 -0.00784 0.00532
O19 0.00105 0.00047 -0.00065
O20 -0.00533 0.00238 0.00881
O21 -0.00213 0.00121 0.00176
O22 -0.04246 0.01576 0.05703
O23 0.00275 0.00020 0.00279
O24 0.00263 -0.00284 -0.00638
O25 -0.01392 0.00279 -0.01040
O26 -0.00525 -0.00170 -0.02131
O27 -0.00092 -0.00049 0.00047
O28 0.02127 -0.07319 -0.00759
O29 0.00042 0.00341 0.00440
O30 -0.01517 -0.00966 -0.00176
O31 -0.00383 0.00300 0.00004
O32 0.37587 0.17998 0.04595
O33 0.00529 0.00785 -0.00390
O34 0.00082 0.00317 -0.00884
O35 -0.03335 -0.00880 0.00049
O36 -0.00454 0.00192 0.00536
O37 -0.00124 0.00012 -0.00255
O38 0.00404 -0.00583 0.00156
O39 -0.00179 0.00295 0.00952
O40 -0.01904 0.01695 -0.05016
O41 -0.00208 -0.00156 0.00056
O42 -0.00016 -0.00648 0.00053
V1 0.00332 -0.00439 -0.00543
V2 0.00321 0.03209 0.00730
V3 -0.00416 0.00659 -0.00498
V4 0.00312 0.00157 0.01018
V5 0.00340 -0.00135 -0.00353
V6 -0.00559 0.00606 -0.01433
V7 0.00085 0.00069 0.00047
V8 0.00622 -0.00282 -0.00313
V9 -0.00640 0.02306 -0.01040
V10 0.00176 -0.00458 -0.00812
V11 0.02365 -0.00430 0.00884
V12 0.00082 0.00202 -0.00102
Nb1 -0.01187 0.00227 0.00941
Nb2 0.02671 -0.01592 -0.03048
Nb3 -0.33089 -0.15524 -0.04154
Nb4 0.00701 -0.02380 0.03070
Sn1 -0.00555 0.00497 0.02207
Sn2 0.00079 0.00276 -0.00034

O32 moved by 0.00554 0.01394 0.00009
O1 -0.00097 -0.00212 0.00267
O2 -0.01546 -0.01073 -0.00244
O3 0.00071 0.00131 -0.00292
O4 0.01238 0.00733 0.00852
O5 0.00435 -0.00286 0.00255
O6 -0.00462 0.00192 0.00706
O7 -0.00989 0.00110 0.00431
O8 -0.01050 0.00493 0.01657
O9 -0.00165 0.00290 -0.00588
O10 -0.00029 0.00152 -0.02996
O11 -0.00159 -0.00015 0.00215
O12 -0.00358 0.00405 0.00174
O13 0.00088 -0.00298 0.00065
O14 0.00061 -0.00491 -0.00075
O15 0.00194 0.00488 0.00227
O16 -0.00660 0.00666 -0.01239
O17 0.00062 -0.00532 -0.00533
O18 0.01167 0.00348 0.00656
O19 -0.00121 0.00548 -0.00264
O20 0.00897 -0.00631 -0.01693
O21 -0.00028 0.00128 0.00150
O22 0.03549 -0.02467 -0.05785
O23 0.00018 -0.00035 -0.00522
O24 0.00394 -0.00512 0.00046
O25 0.00612 -0.00557 0.00712
O26 0.00470 0.01148 0.03148
O27 0.00174 0.00056 -0.00181
O28 -0.00377 0.06044 0.01164
O29 0.00004 0.01080 0.00616
O30 0.01132 0.02351 -0.00451
O31 0.00192 -0.01136 -0.00580
O32 -0.32581 -0.28832 -0.02337
O33 -0.02779 0.01693 -0.01014
O34 0.00457 -0.00123 -0.00621
O35 0.04150 -0.00181 0.00724
O36 -0.00168 0.00168 0.00284
O37 0.00420 0.00212 -0.00341
O38 0.00049 0.00154 -0.01045
O39 -0.00401 -0.00018 0.00236
O40 0.00908 -0.01742 0.06574
O41 -0.00073 0.00089 0.00054
O42 -0.00130 0.00857 0.00238
V1 -0.00238 -0.00007 0.00029
V2 0.00180 -0.03624 -0.00232
V3 0.00340 0.00669 0.00339
V4 -0.00851 0.00305 -0.02910
V5 -0.00040 -0.01284 -0.00199
V6 0.01219 -0.00234 0.02271
V7 0.00186 0.00339 0.00309
V8 -0.00032 0.00090 -0.00060
V9 0.00545 0.03897 -0.00920
V10 0.01503 -0.01113 -0.00065
V11 -0.02624 0.02076 -0.00306
V12 -0.00940 -0.01002 -0.00462
Nb1 0.00611 -0.00516 -0.00918
Nb2 -0.02236 0.01423 0.03386
Nb3 0.26383 0.20123 0.01717
Nb4 0.00997 0.00393 0.01379
Sn1 0.00567 -0.00177 -0.02735
Sn2 -0.00139 -0.00754 0.00728

O32 moved by -0.00554 -0.01394 -0.00009
O1 0.00027 0.00494 0.00459
O2 0.00291 0.01009 -0.00754
O3 0.00113 -0.00686 -0.00570
O4 0.00114 -0.00577 0.00276
O5 -0.00350 0.00016 -0.00346
O6 0.00795 -0.00465 -0.00976
O7 0.00560 -0.00164 -0.00186
O8 0.00544 -0.00155 -0.00732
O9 0.00706 -0.00078 0.00570
O10 0.01196 -0.00798 0.04796
O11 0.00210 -0.00196 0.00434
O12 -0.00463 0.00148 0.00048
O13 0.00052 0.00145 0.00009
O14 -0.00441 0.02135 -0.00419
O15 -0.00261 -0.00140 0.00533
O16 0.00470 0.00303 -0.00135
O17 0.00152 0.00526 -0.00250
O18 -0.00320 -0.01024 0.00489
O19 0.00052 -0.00070 -0.00065
O20 -0.00814 0.00411 0.01372
O21 -0.00095 -0.00034 0.00213
O22 -0.04209 0.02541 0.06709
O23 0.00224 0.00083 0.00307
O24 0.00323 -0.00274 -0.00352
O25 -0.01461 0.00401 -0.01114
O26 -0.01190 -0.00656 -0.04685
O27 0.00150 0.00185 -0.00077
O28 0.00817 -0.07603 -0.00787
O29 0.00076 -0.00273 0.00278
O30 -0.02201 -0.01928 -0.00162
O31 -0.00337 0.00631 0.00054
O32 0.31223 0.28223 0.02393
O33 0.02498 -0.01468 0.00515
O34 0.00527 -0.00011 -0.00686
O35 -0.03445 -0.00355 -0.00157
O36 -0.00398 0.00114 0.00495
O37 -0.00109 -0.00066 -0.00209
O38 0.00368 -0.00691 0.00099
O39 0.00176 -0.00037 0.00332
O40 -0.01683 0.02556 -0.06160
O41 -0.00225 -0.00262 0.00049
O42 0.00028 -0.01168 0.00018
V1 0.00286 -0.00730 -0.00540
V2 0.00638 0.03979 0.00930
V3 -0.00648 0.00836 0.00378
V4 0.01053 -0.00995 0.02368
V5 0.00306 0.00043 -0.00391
V6 -0.00982 0.00893 -0.02496
V7 -0.00022 0.00238 0.00066
V8 0.00173 0.00130 -0.00180
V9 -0.00924 -0.05107 0.00730
V10 -0.01434 0.00185 -0.01025
V11 0.01986 -0.01077 0.01053
V12 0.00119 0.00602 -0.00084
Nb1 -0.01617 0.00668 0.01063
Nb2 0.02971 -0.01968 -0.03488
Nb3 -0.25319 -0.17404 -0.03401
Nb4 -0.00168 -0.02314 0.01068
Sn1 -0.00395 0.00319 0.02465
Sn2 0.00285 0.00956 -0.00142

O32 moved by 0.00577 -0.00131 0.01378
O1 -0.00064 0.00108 0.00393
O2 -0.00555 -0.00027 -0.00256
O3 0.00086 -0.00111 -0.00354
O4 0.00819 0.00255 0.00701
O5 0.00153 -0.00166 0.00119
O6 -0.00023 -0.00015 0.00158
O7 -0.00669 0.00254 0.00490
O8 -0.00599 0.00344 0.01060
O9 0.00334 0.00076 0.00090
O10 0.00442 -0.00883 0.01615
O11 0.00017 -0.00110 0.00410
O12 -0.00355 0.00229 0.00432
O13 0.00379 0.00112 -0.00072
O14 0.00237 0.01515 0.00907
O15 0.00087 0.00394 0.00359
O16 -0.00266 -0.00302 -0.00270
O17 0.00062 -0.00256 -0.00466
O18 0.00767 -0.00052 0.00615
O19 -0.00204 0.00347 -0.00209
O20 0.00004 -0.00132 -0.00115
O21 0.00128 -0.00084 0.00228
O22 0.00334 -0.01337 -0.02125
O23 0.00031 0.00011 -0.00071
O24 0.00516 -0.00475 0.00443
O25 -0.00145 -0.00114 0.00000
O26 -0.00094 0.00924 -0.00622
O27 0.00067 0.00053 -0.00091
O28 -0.00641 0.01887 0.00547
O29 0.00053 0.00252 0.00383
O30 -0.00304 0.00601 -0.00633
O31 0.00055 -0.00354 -0.00400
O32 -0.17284 -0.06446 -0.07569
O33 0.00153 -0.00800 -0.00172
O34 0.00966 -0.00408 -0.00729
O35 0.01355 0.00020 0.00052
O36 -0.00231 0.00115 0.00321
O37 0.00238 0.00088 -0.00351
O38 0.00109 -0.00200 -0.00849
O39 -0.00219 -0.00023 -0.00001
O40 0.01121 0.00919 0.01422
O41 -0.00139 -0.00081 0.00059
O42 -0.00008 -0.00369 0.00144
V1 0.00046 -0.00268 -0.00388
V2 0.00451 -0.01049 0.00291
V3 0.00367 0.00492 0.00467
V4 0.00003 -0.01273 -0.00988
V5 0.00101 -0.00845 -0.00286
V6 -0.00052 0.00535 -0.00594
V7 0.00035 0.00450 0.00157
V8 -0.00120 0.00327 0.00258
V9 -0.00110 -0.03705 0.02869
V10 -0.00405 -0.00260 -0.00477
V11 -0.01217 0.00616 0.00420
V12 -0.00660 -0.00125 -0.00456
Nb1 -0.00339 -0.00138 -0.00550
Nb2 -0.00115 0.00021 0.00552
Nb3 0.15856 0.09134 0.04798
Nb4 -0.00770 0.00335 -0.00583
Sn1 0.00068 -0.00275 -0.01409
Sn2 0.00148 0.00268 0.00327

O32 moved by -0.00577 0.00131 -0.01378
O1 -0.00005 0.00170 0.00333
O2 -0.00719 -0.00053 -0.00741
O3 0.00101 -0.00434 -0.00505
O4 0.00536 -0.00094 0.00427
O5 -0.00070 -0.00105 -0.00211
O6 0.00383 -0.00266 -0.00461
O7 0.00239 -0.00307 -0.00234
O8 0.00081 -0.00005 -0.00119
O9 0.00228 0.00131 -0.00079
O10 0.00696 0.00203 0.00103
O11 0.00033 -0.00099 0.00236
O12 -0.00468 0.00328 -0.00216
O13 -0.00234 -0.00266 0.00145
O14 -0.00629 0.00049 -0.01461
O15 -0.00155 -0.00041 0.00401
O16 0.00085 0.01299 -0.01118
O17 0.00152 0.00247 -0.00323
O18 0.00091 -0.00617 0.00531
O19 0.00133 0.00139 -0.00120
O20 0.00098 -0.00095 -0.00236
O21 -0.00250 0.00182 0.00135
O22 -0.00994 0.01432 0.03088
O23 0.00214 0.00036 -0.00146
O24 0.00197 -0.00309 -0.00766
O25 -0.00722 -0.00040 -0.00431
O26 -0.00598 -0.00434 -0.00791
O27 0.00257 0.00185 -0.00167
O28 0.01054 -0.03422 -0.00167
O29 0.00034 0.00553 0.00506
O30 -0.00672 -0.00062 0.00011
O31 -0.00207 -0.00159 -0.00127
O32 0.17347 0.05543 0.08353
O33 -0.00341 0.01004 -0.00336
O34 0.00002 0.00284 -0.00584
O35 -0.00683 -0.00510 0.00511
O36 -0.00340 0.00172 0.00465
O37 0.00073 0.00065 -0.00196
O38 0.00319 -0.00342 -0.00072
O39 -0.00015 -0.00033 0.00579
O40 -0.01863 -0.00038 -0.01077
O41 -0.00163 -0.00092 0.00044
O42 -0.00099 0.00094 0.00116
V1 0.00001 -0.00467 -0.00121
V2 0.00271 0.01371 0.00399
V3 -0.00669 0.01011 0.00237
V4 0.00165 0.00657 0.00397
V5 0.00174 -0.00408 -0.00313
V6 0.00326 0.00096 0.00417
V7 0.00132 0.00130 0.00225
V8 0.00275 -0.00113 -0.00509
V9 -0.00154 0.03226 -0.03275
V10 0.00429 -0.00646 -0.00632
V11 0.00607 0.00390 0.00348
V12 -0.00153 -0.00295 -0.00093
Nb1 -0.00689 0.00294 0.00693
Nb2 0.00853 -0.00563 -0.00619
Nb3 -0.16419 -0.07030 -0.06960
Nb4 0.01635 -0.02285 0.03119
Sn1 0.00102 0.00430 0.01135
Sn2 -0.00011 -0.00092 0.00253

O33 moved by 0.01500 0.00002 -0.00004
O1 0.00330 0.00790 0.00756
O2 -0.01561 -0.00834 -0.00692
O3 0.00190 -0.00823 -0.00377
O4 0.00714 0.00107 0.00519
O5 -0.00351 -0.00040 -0.00023
O6 0.01565 -0.00623 -0.01432
O7 0.00482 -0.00518 0.00107
O8 -0.01273 0.00680 0.02714
O9 0.03385 -0.01239 0.06632
O10 0.01003 -0.00650 -0.04371
O11 0.00449 -0.00157 0.00713
O12 -0.00400 0.00382 0.00203
O13 0.06119 0.04694 -0.02032
O14 0.00081 -0.00578 -0.00399
O15 -0.00108 -0.00064 0.00293
O16 -0.00070 0.00395 -0.00621
O17 0.00073 0.00282 -0.00602
O18 0.01180 0.00302 0.00636
O19 -0.00506 0.00593 -0.00196
O20 0.00918 -0.00497 -0.01700
O21 0.00283 0.00008 0.00074
O22 -0.01027 0.00324 0.01141
O23 0.00219 -0.00043 0.00097
O24 0.00294 -0.00516 -0.00345
O25 -0.01011 0.00292 -0.01459
O26 0.00833 -0.00024 0.04591
O27 0.00112 -0.00073 -0.00046
O28 0.00243 -0.00994 0.00129
O29 -0.01299 -0.06262 -0.02641
O30 0.02703 0.02122 -0.00206
O31 -0.00136 0.00424 0.00111
O32 -0.00556 -0.03045 0.00605
O33 -0.50002 0.19325 -0.05102
O34 0.01091 -0.00510 -0.01573
O35 0.01960 -0.00874 0.00362
O36 -0.01121 0.00320 0.01383
O37 -0.00480 0.00191 -0.00950
O38 0.00719 -0.00572 -0.00108
O39 0.00425 -0.00494 0.01009
O40 -0.00895 0.00793 -0.00224
O41 -0.00330 -0.00078 -0.00090
O42 -0.00283 0.01785 0.00070
V1 0.00076 -0.00719 -0.00832
V2 -0.02571 0.00191 0.00461
V3 -0.00792 0.01642 -0.00029
V4 -0.00961 0.00467 -0.03652
V5 0.00814 -0.00780 0.00229
V6 0.01508 -0.00785 0.03726
V7 -0.00006 0.00133 0.00453
V8 0.00718 0.01799 -0.00566
V9 0.03349 -0.00485 -0.00082
V10 0.38118 -0.15317 0.02944
V11 -0.03013 -0.01994 0.01672
V12 0.00273 -0.01349 -0.00876
Nb1 -0.04315 0.00788 -0.02857
Nb2 0.00796 -0.00352 0.01033
Nb3 0.02135 0.02146 -0.00835
Nb4 -0.00193 -0.00040 0.01924
Sn1 0.00308 0.00743 -0.00004
Sn2 -0.00206 -0.00389 0.00336

O33 moved by -0.01500 -0.00002 0.00004
O1 -0.00405 -0.00517 -0.00042
O2 0.00369 0.00816 -0.00326
O3 -0.00003 0.00285 -0.00490
O4 0.00627 0.00039 0.00595
O5 0.00424 -0.00223 -0.00081
O6 -0.01172 0.00320 0.01060
O7 -0.00893 0.00472 0.00139
O8 0.00838 -0.00370 -0.01903
O9 -0.02871 0.01460 -0.06610
O10 0.00166 -0.00028 0.06543
O11 -0.00392 -0.00058 -0.00068
O12 -0.00426 0.00167 0.00008
O13 -0.05984 -0.04857 0.02118
O14 -0.00474 0.02311 -0.00085
O15 0.00037 0.00411 0.00475
O16 -0.00101 0.00597 -0.00746
O17 0.00139 -0.00287 -0.00164
O18 -0.00396 -0.01034 0.00511
O19 0.00434 -0.00126 -0.00127
O20 -0.00895 0.00302 0.01478
O21 -0.00403 0.00084 0.00297
O22 0.00322 -0.00202 -0.00090
O23 0.00021 0.00094 -0.00310
O24 0.00422 -0.00261 0.00030
O25 0.00153 -0.00444 0.01069
O26 -0.01549 0.00525 -0.06479
O27 0.00202 0.00315 -0.00209
O28 0.00176 -0.00541 0.00251
O29 0.01266 0.06969 0.03495
O30 -0.03609 -0.01346 -0.00511
O31 -0.00011 -0.00907 -0.00656
O32 0.00749 0.02104 -0.00041
O33 0.47279 -0.17675 0.04324
O34 -0.00123 0.00377 0.00274
O35 -0.01254 0.00359 0.00190
O36 0.00557 -0.00026 -0.00617
O37 0.00778 -0.00035 0.00398
O38 -0.00286 0.00037 -0.00725
O39 -0.00646 0.00440 -0.00417
O40 0.00103 0.00003 0.00477
O41 0.00039 -0.00096 0.00193
O42 0.00194 -0.02193 0.00153
V1 -0.00007 -0.00019 0.00332
V2 0.03188 0.00077 0.00192
V3 0.00483 -0.00164 0.00719
V4 0.01234 -0.01220 0.03309
V5 -0.00549 -0.00449 -0.00827
V6 -0.01394 0.01549 -0.04100
V7 0.00157 0.00443 -0.00093
V8 -0.00552 -0.01589 0.00310
V9 -0.03969 0.00227 -0.00271
V10 -0.34904 0.12840 -0.03692
V11 0.02411 0.02988 -0.00903
V12 -0.01088 0.00978 0.00381
Nb1 0.03263 -0.00605 0.03160
Nb2 -0.00007 -0.00218 -0.01258
Nb3 -0.02911 -0.00155 -0.01162
Nb4 0.01034 -0.01942 0.00523
Sn1 -0.00164 -0.00608 -0.00187
Sn2 0.00371 0.00608 0.00189

O33 moved by 0.00554 0.01394 0.00009
O1 -0.00058 -0.00010 0.00340
O2 -0.00859 -0.00199 -0.00367
O3 0.00095 -0.00128 -0.00395
O4 0.00881 0.00345 0.00626
O5 0.00143 -0.00151 0.00021
O6 0.00270 -0.00173 -0.00294
O7 -0.00383 0.00044 0.00173
O8 -0.00364 0.00183 0.00592
O9 -0.00043 0.00009 -0.00201
O10 0.00447 -0.00538 0.00573
O11 -0.00049 -0.00092 0.00237
O12 -0.00417 0.00311 0.00067
O13 0.00877 -0.01265 0.00408
O14 -0.00163 0.00530 -0.00318
O15 0.00009 0.00329 0.00377
O16 -0.00106 0.00560 -0.00723
O17 0.00116 -0.00180 -0.00527
O18 0.00515 -0.00277 0.00580
O19 -0.00086 0.00306 -0.00162
O20 0.00148 -0.00173 -0.00363
O21 -0.00001 0.00039 0.00187
O22 0.00001 0.00136 -0.00028
O23 0.00094 0.00024 -0.00176
O24 0.00363 -0.00394 -0.00142
O25 -0.00373 -0.00090 -0.00267
O26 -0.00112 0.00057 0.00054
O27 0.00168 0.00133 -0.00129
O28 0.00093 0.00117 0.00270
O29 -0.02191 0.00396 -0.00129
O30 0.00946 0.00769 -0.00260
O31 -0.00020 -0.00141 -0.00222
O32 -0.00713 0.00519 -0.00090
O33 -0.00880 -0.06514 -0.00795
O34 0.00473 -0.00032 -0.00679
O35 0.00361 -0.00294 0.00392
O36 -0.00246 0.00292 0.00263
O37 0.00141 0.00166 -0.00259
O38 0.00257 -0.00297 -0.00342
O39 -0.00127 0.00007 0.00305
O40 -0.00189 0.01911 0.00728
O41 -0.00194 -0.00090 0.00077
O42 0.00025 -0.00173 -0.00040
V1 -0.00043 -0.00293 -0.00216
V2 -0.00129 -0.00425 0.00229
V3 -0.00059 0.00608 0.00297
V4 -0.00049 -0.00090 -0.00611
V5 0.00165 -0.00831 -0.00419
V6 0.00347 0.00677 0.00185
V7 0.00107 0.00443 0.00292
V8 0.00176 -0.00244 -0.00202
V9 0.01893 0.00733 -0.00361
V10 -0.00064 0.05924 -0.00179
V11 -0.00551 0.00283 0.00459
V12 -0.00671 -0.00461 -0.00035
Nb1 -0.00352 0.00092 0.00146
Nb2 0.00098 -0.00190 0.00523
Nb3 -0.00358 -0.01111 -0.00416
Nb4 0.00460 -0.00933 0.01373
Sn1 0.00148 -0.00121 -0.00691
Sn2 0.00030 -0.00033 0.00266

O33 moved by -0.00554 -0.01394 -0.00009
O1 -0.00014 0.00283 0.00382
O2 -0.00402 0.00129 -0.00630
O3 0.00091 -0.00399 -0.00461
O4 0.00480 -0.00181 0.00503
O5 -0.00059 -0.00120 -0.00112
O6 0.00074 -0.00102 0.00005
O7 -0.00045 -0.00093 0.00083
O8 -0.00147 0.00155 0.00333
O9 0.00572 0.00211 0.00149
O10 0.00705 -0.00136 0.01205
O11 0.00095 -0.00116 0.00406
O12 -0.00403 0.00245 0.00157
O13 -0.00727 0.01085 -0.00329
O14 -0.00222 0.01077 -0.00197
O15 -0.00075 0.00011 0.00379
O16 -0.00086 0.00425 -0.00660
O17 0.00100 0.00169 -0.00258
O18 0.00335 -0.00397 0.00566
O19 0.00011 0.00175 -0.00168
O20 -0.00056 -0.00051 0.00029
O21 -0.00122 0.00058 0.00178
O22 -0.00644 -0.00030 0.00977
O23 0.00151 0.00023 -0.00042
O24 0.00350 -0.00392 -0.00176
O25 -0.00473 -0.00071 -0.00130
O26 -0.00580 0.00450 -0.01545
O27 0.00147 0.00100 -0.00125
O28 0.00318 -0.01633 0.00108
O29 0.02299 0.00419 0.01029
O30 -0.01978 -0.00250 -0.00359
O31 -0.00110 -0.00362 -0.00310
O32 0.01023 -0.01182 0.00628
O33 0.00810 0.06522 0.00300
O34 0.00494 -0.00098 -0.00632
O35 0.00372 -0.00219 0.00174
O36 -0.00321 -0.00008 0.00520
O37 0.00162 0.00003 -0.00320
O38 0.00163 -0.00237 -0.00587
O39 -0.00093 -0.00070 0.00304
O40 -0.00571 -0.01016 -0.00362
O41 -0.00100 -0.00079 0.00024
O42 -0.00128 -0.00126 0.00301
V1 0.00095 -0.00434 -0.00288
V2 0.00892 0.00733 0.00464
V3 -0.00243 0.00883 0.00377
V4 0.00242 -0.00558 0.00062
V5 0.00106 -0.00414 -0.00153
V6 -0.00101 -0.00027 -0.00401
V7 0.00055 0.00134 0.00087
V8 -0.00026 0.00444 -0.00040
V9 -0.02023 -0.01214 0.00017
V10 -0.00195 -0.06644 -0.00948
V11 -0.00082 0.00731 0.00284
V12 -0.00155 0.00054 -0.00514
Nb1 -0.00639 0.00047 0.00024
Nb2 0.00615 -0.00337 -0.00605
Nb3 -0.00475 0.02951 -0.01559
Nb4 0.00404 -0.01006 0.01128
Sn1 0.00016 0.00271 0.00419
Sn2 0.00115 0.00216 0.00311

O33 moved by 0.00577 -0.00131 0.01378
O1 0.00162 0.00511 0.00596
O2 -0.01121 -0.00237 -0.00327
O3 0.00162 -0.00584 -0.00368
O4 0.00600 0.00008 0.00542
O5 -0.00107 -0.00101 -0.00013
O6 0.00969 -0.00407 -0.00868
O7 0.00104 -0.00237 0.00105
O8 -0.00976 0.00525 0.01990
O9 0.03599 -0.01278 0.03160
O10 -0.00133 -0.00227 -0.01486
O11 0.00384 -0.00181 0.00752
O12 -0.00352 0.00302 0.00359
O13 0.02608 0.02811 -0.01382
O14 0.00011 -0.00186 -0.00337
O15 -0.00090 0.00060 0.00382
O16 -0.00098 0.00416 -0.00634
O17 -0.00046 0.00173 -0.00198
O18 0.01022 0.00143 0.00669
O19 -0.00259 0.00448 -0.00164
O20 0.00251 -0.00207 -0.00480
O21 0.00048 0.00063 0.00152
O22 -0.00786 0.00055 0.00980
O23 0.00202 -0.00039 0.00120
O24 0.00353 -0.00449 -0.00112
O25 -0.00728 0.00093 -0.00768
O26 0.01117 -0.00024 0.03106
O27 0.00115 0.00012 -0.00072
O28 0.00229 -0.01009 0.00119
O29 -0.01562 -0.02961 -0.01845
O30 0.00914 0.01162 -0.00405
O31 -0.00104 0.00056 -0.00115
O32 0.00104 -0.02276 0.00390
O33 -0.25068 0.09840 -0.07839
O34 0.00822 -0.00316 -0.01174
O35 0.01109 -0.00452 -0.00026
O36 -0.00696 0.00124 0.00891
O37 -0.00211 0.00165 -0.00713
O38 0.00453 -0.00410 -0.00389
O39 0.00169 -0.00263 0.00612
O40 -0.00679 0.00937 -0.00435
O41 -0.00215 -0.00015 0.00003
O42 -0.00297 0.00528 0.00364
V1 0.00037 -0.00526 -0.00660
V2 -0.01116 0.00244 0.00556
V3 -0.00461 0.01193 0.00182
V4 -0.00738 0.00259 -0.02697
V5 0.00451 -0.00834 -0.00018
V6 0.01364 -0.00370 0.00768
V7 0.00127 0.00012 -0.00050
V8 0.00343 0.01061 -0.00200
V9 0.01733 -0.00979 0.01901
V10 0.18503 -0.07844 0.05590
V11 -0.01494 -0.00588 0.00999
V12 -0.00015 -0.00391 -0.00759
Nb1 -0.02827 0.00497 -0.01883
Nb2 0.00809 -0.00232 -0.00067
Nb3 0.01206 0.02298 -0.00427
Nb4 0.00042 -0.00338 0.01513
Sn1 0.00151 0.00225 -0.00120
Sn2 -0.00095 -0.00262 0.00230

O33 moved by -0.00577 0.00131 -0.01378
O1 -0.00233 -0.00234 0.00127
O2 -0.00136 0.00170 -0.00672
O3 0.00024 0.00043 -0.00491
O4 0.00755 0.00151 0.00585
O5 0.00186 -0.00168 -0.00080
O6 -0.00619 0.00127 0.00572
O7 -0.00530 0.00185 0.00149
O8 0.00473 -0.00190 -0.01077
O9 -0.03006 0.01466 -0.03182
O10 0.01273 -0.00456 0.03266
O11 -0.00332 -0.00029 -0.00106
O12 -0.00472 0.00254 -0.00145
O13 -0.02499 -0.02970 0.01464
O14 -0.00394 0.01804 -0.00173
O15 0.00024 0.00290 0.00377
O16 -0.00088 0.00571 -0.00748
O17 0.00262 -0.00184 -0.00589
O18 -0.00181 -0.00824 0.00475
O19 0.00189 0.00032 -0.00165
O20 -0.00161 -0.00017 0.00147
O21 -0.00169 0.00032 0.00212
O22 0.00138 0.00051 -0.00023
O23 0.00041 0.00088 -0.00340
O24 0.00362 -0.00335 -0.00205
O25 -0.00130 -0.00251 0.00356
O26 -0.01838 0.00540 -0.04647
O27 0.00204 0.00226 -0.00184
O28 0.00183 -0.00512 0.00260
O29 0.01592 0.03748 0.02730
O30 -0.01903 -0.00620 -0.00238
O31 -0.00042 -0.00570 -0.00419
O32 0.00214 0.01614 0.00152
O33 0.24372 -0.09385 0.07491
O34 0.00147 0.00188 -0.00135
O35 -0.00421 -0.00047 0.00601
O36 0.00130 0.00162 -0.00111
O37 0.00524 -0.00006 0.00158
O38 -0.00031 -0.00124 -0.00529
O39 -0.00403 0.00208 -0.00023
O40 -0.00096 -0.00101 0.00775
O41 -0.00082 -0.00159 0.00101
O42 0.00193 -0.00829 -0.00109
V1 0.00016 -0.00209 0.00156
V2 0.01864 0.00067 0.00131
V3 0.00160 0.00303 0.00510
V4 0.00936 -0.00915 0.02164
V5 -0.00182 -0.00411 -0.00574
V6 -0.01125 0.01026 -0.00974
V7 0.00035 0.00570 0.00427
V8 -0.00190 -0.00853 -0.00049
V9 -0.02043 0.00524 -0.02215
V10 -0.17818 0.06669 -0.06816
V11 0.00883 0.01615 -0.00245
V12 -0.00802 -0.00021 0.00222
Nb1 0.01820 -0.00346 0.02056
Nb2 -0.00080 -0.00305 -0.00015
Nb3 -0.02061 -0.00424 -0.01572
Nb4 0.00813 -0.01603 0.00983
Sn1 0.00014 -0.00073 -0.00140
Sn2 0.00239 0.00450 0.00347

O34 moved by 0.01500 0.00002 -0.00004
O1 -0.00021 0.00056 0.00244
O2 -0.01070 -0.00529 -0.00718
O3 0.00058 -0.00406 -0.00474
O4 0.01216 0.00576 0.00403
O5 0.00632 -0.00321 -0.00265
O6 0.00101 -0.00110 -0.00090
O7 -0.00752 0.00115 -0.00130
O8 0.00208 -0.00108 -0.00240
O9 -0.00006 0.00191 -0.00436
O10 0.00512 -0.00339 0.00611
O11 0.00090 -0.00127 0.00448
O12 -0.00497 0.00497 -0.00619
O13 0.00296 0.00154 -0.00059
O14 0.00306 -0.04568 -0.00626
O15 0.00543 0.00899 0.00868
O16 0.03384 0.02849 -0.01136
O17 0.00245 0.00281 -0.00290
O18 0.00036 -0.00728 0.00530
O19 0.01410 -0.00180 0.00148
O20 -0.00079 0.00006 0.00142
O21 -0.00802 0.00636 0.00057
O22 0.00134 -0.00050 0.00174
O23 0.00530 -0.00035 0.00106
O24 -0.02578 0.01100 -0.03733
O25 0.00315 0.00482 0.00304
O26 -0.00120 -0.00014 0.00088
O27 0.00329 0.00275 -0.00238
O28 0.00346 -0.00691 0.00309
O29 -0.00209 -0.00683 0.00099
O30 -0.00318 0.00305 -0.00285
O31 0.00368 0.01375 -0.00750
O32 0.00580 -0.00510 0.00606
O33 0.00546 -0.00152 -0.00156
O34 -0.25367 0.07469 0.25513
O35 -0.00553 0.00121 0.00211
O36 0.00894 -0.00542 -0.01599
O37 0.03113 -0.01327 0.00439
O38 0.00354 -0.00094 -0.00016
O39 -0.00787 0.00158 -0.00072
O40 -0.00293 0.00412 0.00213
O41 -0.00734 -0.01165 0.00697
O42 -0.00022 -0.00401 0.00081
V1 -0.00526 -0.00262 -0.00088
V2 0.00089 -0.00005 0.00016
V3 0.00219 0.00532 0.00902
V4 -0.00431 0.02116 -0.00092
V5 -0.01837 0.00821 -0.02956
V6 0.00659 0.00531 0.00028
V7 0.01031 0.00263 -0.00321
V8 0.01934 -0.00125 -0.01180
V9 -0.00003 -0.00138 -0.00500
V10 -0.00358 0.00102 0.00043
V11 0.00032 -0.01166 0.00126
V12 -0.01171 -0.00270 0.00754
Nb1 -0.00448 0.00284 0.00614
Nb2 -0.00853 -0.00904 -0.00547
Nb3 -0.01338 0.01041 -0.01220
Nb4 0.21594 -0.06656 -0.18390
Sn1 -0.00161 0.00348 0.01700
Sn2 -0.00766 -0.01387 0.00755

O34 moved by -0.01500 -0.00002 0.00004
O1 -0.00047 0.00222 0.00486
O2 -0.00217 0.00437 -0.00279
O3 0.00127 -0.00147 -0.00387
O4 0.00140 -0.00415 0.00729
O5 -0.00550 0.00049 0.00175
O6 0.00242 -0.00165 -0.00185
O7 0.00319 -0.00176 0.00382
O8 -0.00745 0.00456 0.01213
O9 0.00572 0.00017 0.00458
O10 0.00617 -0.00338 0.00997
O11 -0.00042 -0.00081 0.00198
O12 -0.00325 0.00061 0.00837
O13 -0.00148 -0.00305 0.00130
O14 -0.00681 0.06090 0.00109
O15 -0.00617 -0.00553 -0.00117
O16 -0.03543 -0.01862 -0.00278
O17 -0.00031 -0.00292 -0.00502
O18 0.00840 0.00078 0.00616
O19 -0.01491 0.00679 -0.00482
O20 0.00197 -0.00241 -0.00521
O21 0.00682 -0.00542 0.00307
O22 -0.00776 0.00150 0.00765
O23 -0.00285 0.00081 -0.00327
O24 0.03244 -0.01857 0.03395
O25 -0.01177 -0.00639 -0.00746
O26 -0.00555 0.00520 -0.01396
O27 -0.00001 -0.00038 -0.00021
O28 0.00063 -0.00835 0.00069
O29 0.00304 0.01452 0.00769
O30 -0.00695 0.00169 -0.00327
O31 -0.00523 -0.01877 0.00241
O32 -0.00230 -0.00109 -0.00067
O33 -0.00667 0.00345 -0.00343
O34 0.25854 -0.07327 -0.25860
O35 0.01174 -0.00594 0.00345
O36 -0.01479 0.00833 0.02400
O37 -0.02882 0.01505 -0.00963
O38 0.00068 -0.00445 -0.00931
O39 0.00548 -0.00215 0.00627
O40 -0.00484 0.00444 0.00151
O41 0.00439 0.01005 -0.00597
O42 -0.00090 0.00163 0.00185
V1 0.00568 -0.00472 -0.00421
V2 0.00677 0.00336 0.00681
V3 -0.00522 0.00979 -0.00182
V4 0.00577 -0.02721 -0.00553
V5 0.02129 -0.02100 0.02383
V6 -0.00360 0.00071 -0.00155
V7 -0.00868 0.00318 0.00704
V8 -0.01784 0.00399 0.01077
V9 -0.00261 -0.00369 0.00124
V10 0.00349 -0.00984 -0.01145
V11 -0.00634 0.02151 0.00643
V12 0.00360 -0.00167 -0.01316
Nb1 -0.00567 -0.00135 -0.00513
Nb2 0.01570 0.00379 0.00518
Nb3 0.00509 0.00819 -0.00765
Nb4 -0.20135 0.04424 0.19807
Sn1 0.00336 -0.00181 -0.01982
Sn2 0.00905 0.01549 -0.00161

O34 moved by 0.00554 0.01394 0.00009
O1 -0.00011 0.00235 0.00354
O2 -0.00670 -0.00083 -0.00491
O3 0.00099 -0.00220 -0.00415
O4 0.00639 0.00016 0.00567
O5 0.00074 -0.00163 -0.00060
O6 0.00203 -0.00112 -0.00165
O7 -0.00084 -0.00106 0.00134
O8 -0.00322 0.00240 0.00576
O9 0.00358 0.00099 0.00122
O10 0.00549 -0.00321 0.00814
O11 -0.00023 -0.00067 0.00236
O12 -0.00393 0.00282 0.00124
O13 0.00676 0.00477 -0.00195
O14 -0.00615 -0.00060 0.00321
O15 0.00155 -0.00073 0.00403
O16 0.00140 -0.00360 -0.01882
O17 0.00242 0.00469 -0.00268
O18 0.00466 -0.00256 0.00600
O19 0.00006 0.00218 -0.00147
O20 -0.00007 -0.00035 0.00042
O21 -0.00169 0.00350 0.00000
O22 -0.00192 0.00015 0.00393
O23 0.00286 -0.00005 0.00050
O24 0.00452 -0.00521 -0.00219
O25 0.00789 0.00739 0.00162
O26 -0.00375 0.00264 -0.00643
O27 0.00035 -0.00013 -0.00089
O28 0.00264 -0.00914 0.00164
O29 -0.00219 0.01596 0.01311
O30 -0.00452 0.00353 -0.00308
O31 0.00537 0.00229 -0.01158
O32 -0.00053 -0.00350 0.00206
O33 -0.00297 0.00213 -0.00280
O34 -0.01828 -0.05065 -0.01152
O35 0.00144 0.00043 0.00142
O36 -0.00501 -0.00183 0.00813
O37 0.00102 -0.00243 -0.00266
O38 0.00312 -0.00225 -0.00388
O39 0.00053 -0.00229 0.00845
O40 -0.00381 0.00435 0.00089
O41 -0.00454 0.00060 -0.00085
O42 -0.00073 0.00058 0.00144
V1 0.00042 -0.00316 -0.00332
V2 0.00179 0.00098 0.00263
V3 -0.00205 0.00938 0.00143
V4 0.00162 -0.00589 -0.00430
V5 0.00407 -0.00066 -0.00286
V6 0.00246 0.00174 -0.00203
V7 0.00315 -0.00292 0.00300
V8 -0.00094 0.02690 0.00799
V9 0.00166 -0.00443 -0.00115
V10 -0.00187 -0.01238 -0.00752
V11 -0.00939 -0.00800 0.00819
V12 -0.00314 -0.00297 -0.00327
Nb1 -0.00545 -0.00069 0.00017
Nb2 -0.00594 -0.00408 -0.00600
Nb3 -0.00412 0.01132 -0.00856
Nb4 0.02531 0.02647 0.00936
Sn1 0.00040 0.00144 -0.00130
Sn2 -0.00261 -0.00090 0.00351

O34 moved by -0.00554 -0.01394 -0.00009
O1 -0.00059 0.00043 0.00374
O2 -0.00598 0.00009 -0.00505
O3 0.00087 -0.00318 -0.00443
O4 0.00717 0.00143 0.00563
O5 0.00003 -0.00105 -0.00031
O6 0.00149 -0.00167 -0.00130
O7 -0.00337 0.00050 0.00122
O8 -0.00202 0.00104 0.00376
O9 0.00199 0.00109 -0.00116
O10 0.00597 -0.00349 0.00904
O11 0.00070 -0.00141 0.00408
O12 -0.00428 0.00274 0.00101
O13 -0.00531 -0.00631 0.00268
O14 0.00243 0.01680 -0.00847
O15 -0.00221 0.00423 0.00355
O16 -0.00334 0.01323 0.00481
O17 -0.00029 -0.00482 -0.00522
O18 0.00396 -0.00408 0.00545
O19 -0.00085 0.00269 -0.00183
O20 0.00110 -0.00193 -0.00395
O21 0.00052 -0.00252 0.00359
O22 -0.00461 0.00090 0.00565
O23 -0.00044 0.00052 -0.00271
O24 0.00281 -0.00273 -0.00073
O25 -0.01678 -0.00920 -0.00598
O26 -0.00318 0.00238 -0.00782
O27 0.00284 0.00248 -0.00167
O28 0.00148 -0.00609 0.00213
O29 0.00286 -0.00785 -0.00406
O30 -0.00539 0.00169 -0.00305
O31 -0.00695 -0.00730 0.00663
O32 0.00384 -0.00318 0.00335
O33 0.00090 -0.00001 -0.00227
O34 0.03022 0.04956 -0.00370
O35 0.00540 -0.00544 0.00419
O36 -0.00071 0.00469 -0.00026
O37 0.00209 0.00400 -0.00300
O38 0.00113 -0.00315 -0.00544
O39 -0.00277 0.00167 -0.00251
O40 -0.00395 0.00422 0.00260
O41 0.00152 -0.00229 0.00185
O42 -0.00032 -0.00340 0.00117
V1 0.00011 -0.00419 -0.00176
V2 0.00565 0.00220 0.00431
V3 -0.00103 0.00564 0.00543
V4 0.00018 -0.00057 -0.00157
V5 -0.00127 -0.01188 -0.00301
V6 0.00016 0.00461 0.00018
V7 -0.00149 0.00873 0.00086
V8 0.00283 -0.02534 -0.01132
V9 -0.00411 -0.00056 -0.00253
V10 0.00217 0.00337 -0.00352
V11 0.00332 0.01813 -0.00067
V12 -0.00504 -0.00117 -0.00224
Nb1 -0.00473 0.00217 0.00118
Nb2 0.01330 -0.00130 0.00543
Nb3 -0.00409 0.00735 -0.01126
Nb4 -0.01922 -0.04531 0.01854
Sn1 0.00130 0.00008 -0.00154
Sn2 0.00399 0.00274 0.00231

O34 moved by 0.00577 -0.00131 0.01378
O1 -0.00012 0.00267 0.00500
O2 -0.00294 0.00337 -0.00268
O3 0.00208 0.00421 -0.00115
O4 0.00154 -0.00421 0.00760
O5 -0.00609 0.00069 0.00195
O6 0.00287 -0.00106 -0.00153
O7 0.00768 -0.00348 0.00390
O8 -0.00619 0.00403 0.01180
O9 0.00586 0.00049 0.00447
O10 0.00661 -0.00403 0.01222
O11 0.00196 -0.00166 0.00645
O12 -0.00294 0.00116 0.00849
O13 0.00047 -0.00113 -0.00008
O14 -0.00546 0.04938 -0.00138
O15 0.00456 0.00341 0.00448
O16 -0.02598 -0.02060 -0.02049
O17 0.00073 -0.00194 -0.00500
O18 0.00691 -0.00096 0.00618
O19 -0.00448 0.00289 -0.00206
O20 -0.00005 -0.00076 -0.00050
O21 0.00215 -0.00331 0.00265
O22 -0.00263 0.00043 0.00209
O23 0.00093 0.00026 0.00060
O24 0.00497 -0.00558 0.03547
O25 -0.00540 0.00296 -0.01030
O26 -0.00492 0.00361 -0.01436
O27 -0.00477 -0.00467 0.00228
O28 0.00222 -0.00616 0.00082
O29 0.00113 0.01812 0.00743
O30 -0.00557 0.00218 -0.00352
O31 -0.00819 -0.01837 -0.00089
O32 0.00567 -0.00456 0.00254
O33 -0.00664 0.00300 -0.00344
O34 0.13415 -0.06000 -0.26520
O35 0.00847 -0.00598 0.00332
O36 -0.01473 0.00956 0.02566
O37 -0.00134 0.00138 -0.01590
O38 0.00145 -0.00387 -0.01039
O39 0.01032 -0.00101 0.03706
O40 -0.00393 0.00423 0.00186
O41 0.00097 -0.00376 0.00113
O42 -0.00123 0.00218 0.00206
V1 0.00660 -0.00230 -0.00759
V2 0.00366 0.00031 0.00689
V3 -0.00753 0.01213 -0.01444
V4 0.00560 -0.02024 -0.00403
V5 -0.00493 -0.00475 0.00527
V6 -0.00170 0.00105 -0.00553
V7 -0.00082 0.00825 0.00085
V8 -0.01537 0.00934 0.04759
V9 -0.00153 -0.00030 0.00062
V10 0.00254 -0.01210 -0.01074
V11 -0.00185 0.01784 0.01443
V12 0.00479 -0.00224 -0.01370
Nb1 -0.00943 -0.00431 -0.00700
Nb2 0.00416 -0.00586 0.00234
Nb3 -0.00668 0.00668 -0.00569
Nb4 -0.08157 0.02292 0.17232
Sn1 -0.00042 -0.00049 -0.01954
Sn2 0.00437 0.01099 -0.00067

O34 moved by -0.00577 0.00131 -0.01378
O1 -0.00059 0.00008 0.00224
O2 -0.00963 -0.00402 -0.00728
O3 -0.00020 -0.00947 -0.00740
O4 0.01197 0.00576 0.00367
O5 0.00689 -0.00339 -0.00287
O6 0.00077 -0.00175 -0.00160
O7 -0.01177 0.00290 -0.00136
O8 0.00108 -0.00065 -0.00251
O9 -0.00035 0.00162 -0.00456
O10 0.00493 -0.00267 0.00573
O11 -0.00144 -0.00044 0.00004
O12 -0.00526 0.00437 -0.00618
O13 0.00097 -0.00041 0.00081
O14 0.00155 -0.03309 -0.00369
O15 -0.00527 0.00006 0.00309
O16 0.02412 0.03054 0.00683
O17 0.00142 0.00184 -0.00286
O18 0.00159 -0.00579 0.00529
O19 0.00371 0.00196 -0.00122
O20 0.00091 -0.00145 -0.00273
O21 -0.00334 0.00422 0.00101
O22 -0.00396 0.00064 0.00760
O23 0.00153 0.00021 -0.00272
O24 0.00264 -0.00245 -0.03874
O25 -0.00308 -0.00447 0.00619
O26 -0.00209 0.00140 -0.00070
O27 0.00785 0.00694 -0.00479
O28 0.00190 -0.00902 0.00294
O29 -0.00030 -0.01020 0.00144
O30 -0.00413 0.00350 -0.00274
O31 0.00664 0.01326 -0.00444
O32 -0.00258 -0.00263 0.00301
O33 0.00422 -0.00082 -0.00165
O34 -0.12649 0.05866 0.25097
O35 -0.00138 0.00094 0.00222
O36 0.00894 -0.00667 -0.01756
O37 0.00433 0.00021 0.01025
O38 0.00281 -0.00154 0.00123
O39 -0.01225 0.00045 -0.03035
O40 -0.00386 0.00434 0.00142
O41 -0.00392 0.00209 -0.00012
O42 0.00019 -0.00512 0.00052
V1 -0.00602 -0.00497 0.00246
V2 0.00352 0.00271 0.00003
V3 0.00439 0.00291 0.02118
V4 -0.00364 0.01359 -0.00143
V5 0.00763 -0.00778 -0.01115
V6 0.00417 0.00545 0.00326
V7 0.00241 -0.00239 0.00290
V8 0.01472 -0.00587 -0.04790
V9 -0.00076 -0.00465 -0.00423
V10 -0.00209 0.00301 -0.00025
V11 -0.00445 -0.00782 -0.00674
V12 -0.01289 -0.00185 0.00815
Nb1 -0.00085 0.00577 0.00865
Nb2 0.00309 0.00046 -0.00333
Nb3 -0.00129 0.01213 -0.01400
Nb4 0.09380 -0.04361 -0.14912
Sn1 0.00206 0.00199 0.01677
Sn2 -0.00287 -0.00905 0.00633

O35 moved by 0.01500 0.00002 -0.00004
O1 -0.00085 0.00451 0.00148
O2 0.00076 0.00592 -0.00449
O3 0.00017 -0.00496 -0.00504
O4 0.00688 0.00011 0.00595
O5 0.00359 -0.00156 -0.00172
O6 -0.00608 0.00131 0.00705
O7 -0.00638 0.00282 0.00160
O8 0.00587 -0.00154 -0.00917
O9 -0.00374 0.00505 -0.01215
O10 0.01953 -0.00703 0.05964
O11 0.00131 -0.00170 0.00532
O12 -0.00482 0.00169 -0.00116
O13 0.05978 0.04784 -0.01958
O14 -0.00455 0.02462 -0.00319
O15 0.00075 -0.00365 0.00429
O16 -0.00090 0.00513 -0.00797
O17 0.00458 0.00621 -0.00007
O18 -0.00472 -0.01059 0.00402
O19 0.00660 -0.00259 -0.00122
O20 -0.00914 0.00449 0.02018
O21 -0.00455 0.00153 0.00181
O22 0.01072 -0.00490 -0.00676
O23 0.00561 -0.00031 0.00253
O24 0.00364 -0.00297 -0.00087
O25 0.02208 -0.01389 0.06384
O26 0.00055 0.00008 -0.05550
O27 -0.00060 0.00106 -0.00234
O28 0.00173 -0.00932 0.00170
O29 0.00029 0.01046 0.00775
O30 -0.01534 -0.02257 -0.00264
O31 -0.00869 -0.06842 -0.03457
O32 0.03825 0.02239 0.00095
O33 0.01535 -0.00599 -0.00193
O34 -0.00374 0.00058 0.00278
O35 -0.50306 0.17374 -0.05347
O36 0.00311 -0.00296 -0.00519
O37 0.00645 -0.00357 0.00445
O38 -0.00285 0.00081 -0.00956
O39 -0.00799 0.00133 -0.00339
O40 0.00217 0.00070 0.00549
O41 -0.00205 -0.00285 0.00137
O42 0.00172 -0.01589 -0.00028
V1 -0.00017 -0.00527 0.00037
V2 0.02949 0.01100 0.00477
V3 0.00573 0.00570 0.00733
V4 0.01253 -0.01101 0.03218
V5 -0.00439 0.00236 -0.00736
V6 -0.01069 0.01301 -0.03232
V7 0.00130 -0.00061 -0.00372
V8 0.00657 0.01879 -0.00480
V9 0.04820 -0.01346 0.00425
V10 -0.02667 -0.02838 0.00930
V11 0.37144 -0.12774 0.04456
V12 -0.00899 0.00674 0.00425
Nb1 0.00023 -0.00120 0.00954
Nb2 -0.03226 0.00335 -0.03027
Nb3 -0.03670 0.00828 -0.01058
Nb4 0.01264 -0.02036 0.00790
Sn1 -0.00225 -0.00370 -0.00063
Sn2 0.00255 0.00741 0.00527

O35 moved by -0.01500 -0.00002 0.00004
O1 0.00018 -0.00179 0.00557
O2 -0.01308 -0.00635 -0.00552
O3 0.00173 -0.00031 -0.00357
O4 0.00661 0.00143 0.00527
O5 -0.00278 -0.00113 0.00076
O6 0.00994 -0.00414 -0.01060
O7 0.00219 -0.00328 0.00091
O8 -0.01057 0.00479 0.01784
O9 0.00927 -0.00296 0.01196
O10 -0.00815 0.00042 -0.04009
O11 -0.00079 -0.00041 0.00108
O12 -0.00338 0.00383 0.00343
O13 -0.05864 -0.04965 0.02033
O14 0.00061 -0.00787 -0.00168
O15 -0.00142 0.00704 0.00332
O16 -0.00093 0.00477 -0.00574
O17 -0.00240 -0.00632 -0.00775
O18 0.01278 0.00358 0.00757
O19 -0.00748 0.00738 -0.00206
O20 0.00970 -0.00660 -0.02296
O21 0.00343 -0.00062 0.00190
O22 -0.01743 0.00609 0.01673
O23 -0.00325 0.00081 -0.00476
O24 0.00353 -0.00485 -0.00223
O25 -0.03031 0.01224 -0.06860
O26 -0.00753 0.00519 0.03835
O27 0.00370 0.00126 -0.00019
O28 0.00231 -0.00555 0.00211
O29 0.00038 -0.00268 0.00127
O30 0.00603 0.02902 -0.00394
O31 0.00837 0.06483 0.02995
O32 -0.03507 -0.03039 0.00472
O33 -0.01782 0.00808 -0.00310
O34 0.01346 -0.00206 -0.01586
O35 0.53505 -0.19278 0.06261
O36 -0.00879 0.00586 0.01303
O37 -0.00352 0.00527 -0.01034
O38 0.00712 -0.00559 0.00082
O39 0.00591 -0.00199 0.00955
O40 -0.00996 0.00780 -0.00248
O41 -0.00083 0.00113 -0.00038
O42 -0.00274 0.01232 0.00274
V1 0.00076 -0.00195 -0.00527
V2 -0.02216 -0.00897 0.00240
V3 -0.00876 0.00918 -0.00058
V4 -0.00985 0.00385 -0.03679
V5 0.00715 -0.01470 0.00171
V6 0.01279 -0.00593 0.02934
V7 0.00018 0.00644 0.00750
V8 -0.00522 -0.01685 0.00251
V9 -0.04426 0.00654 -0.00667
V10 0.02722 0.01938 -0.02037
V11 -0.41071 0.15287 -0.04153
V12 0.00084 -0.01055 -0.00959
Nb1 -0.01082 0.00278 -0.00703
Nb2 0.03977 -0.00884 0.02878
Nb3 0.02891 0.01047 -0.00916
Nb4 -0.00408 0.00091 0.01664
Sn1 0.00378 0.00507 -0.00179
Sn2 -0.00096 -0.00551 -0.00004

O35 moved by 0.00554 0.01394 0.00009
O1 -0.00027 -0.00038 0.00205
O2 -0.00556 0.00012 -0.00495
O3 0.00139 -0.00080 -0.00424
O4 0.00677 0.00123 0.00547
O5 0.00109 -0.00150 -0.00047
O6 0.00485 -0.00020 -0.00665
O7 -0.00253 0.00038 0.00141
O8 -0.00157 0.00120 0.00278
O9 0.00319 0.00105 -0.00088
O10 0.00790 -0.00552 0.01558
O11 -0.00010 -0.00096 0.00249
O12 -0.00404 0.00275 0.00135
O13 0.00959 -0.01115 0.00365
O14 -0.00125 0.00688 -0.00421
O15 -0.00036 0.00268 0.00402
O16 0.00067 0.00731 -0.00644
O17 0.00090 -0.00130 -0.00407
O18 0.00244 -0.00463 0.00661
O19 -0.00160 0.00291 -0.00138
O20 -0.00040 -0.00102 -0.00043
O21 0.00022 0.00045 0.00238
O22 -0.00190 -0.00009 0.00299
O23 0.00054 0.00030 -0.00189
O24 0.00350 -0.00364 -0.00211
O25 -0.00748 -0.00247 -0.00236
O26 -0.00451 0.00132 -0.00943
O27 0.00090 0.00096 -0.00092
O28 0.00079 0.00219 0.00284
O29 0.00067 0.00517 0.00502
O30 -0.01315 0.01132 -0.00605
O31 -0.02222 -0.00525 -0.01000
O32 0.02093 0.00453 0.00227
O33 -0.00120 0.00061 -0.00172
O34 0.00497 0.00147 -0.00791
O35 -0.01917 -0.06186 -0.00179
O36 -0.00280 0.00152 0.00368
O37 0.00132 0.00122 -0.00291
O38 0.00297 0.01122 -0.00006
O39 -0.00122 0.00036 0.00367
O40 -0.00337 0.00377 0.00310
O41 -0.00130 -0.00054 0.00042
O42 -0.00030 -0.00371 0.00089
V1 0.00061 -0.00194 -0.00139
V2 0.00445 -0.01583 0.00874
V3 -0.00131 0.00530 0.00149
V4 0.00253 0.00004 -0.00071
V5 0.00216 -0.00742 -0.00301
V6 -0.00019 0.00534 -0.00383
V7 0.00024 0.00334 0.00225
V8 0.00212 -0.00176 -0.00242
V9 0.01591 0.00554 -0.00384
V10 -0.00262 -0.00733 -0.00434
V11 0.01133 0.06005 0.00970
V12 -0.00416 -0.00144 -0.00214
Nb1 -0.00745 0.00092 0.00672
Nb2 0.00408 -0.00198 -0.00011
Nb3 -0.01025 0.00270 -0.01158
Nb4 0.00172 -0.01237 0.01603
Sn1 0.00034 -0.00019 -0.00158
Sn2 0.00118 -0.00084 -0.00177

O35 moved by -0.00554 -0.01394 -0.00009
O1 -0.00043 0.00318 0.00521
O2 -0.00712 -0.00085 -0.00503
O3 0.00047 -0.00462 -0.00434
O4 0.00681 0.00038 0.00581
O5 -0.00027 -0.00120 -0.00045
O6 -0.00136 -0.00263 0.00376
O7 -0.00174 -0.00092 0.00113
O8 -0.00360 0.00221 0.00662
O9 0.00235 0.00106 0.00087
O10 0.00358 -0.00122 0.00192
O11 0.00060 -0.00113 0.00399
O12 -0.00418 0.00282 0.00085
O13 -0.00822 0.00990 -0.00300
O14 -0.00256 0.00907 -0.00097
O15 -0.00030 0.00079 0.00357
O16 -0.00256 0.00252 -0.00740
O17 0.00126 0.00122 -0.00380
O18 0.00613 -0.00206 0.00484
O19 0.00090 0.00192 -0.00191
O20 0.00135 -0.00122 -0.00293
O21 -0.00144 0.00053 0.00125
O22 -0.00457 0.00112 0.00656
O23 0.00192 0.00017 -0.00028
O24 0.00365 -0.00422 -0.00106
O25 -0.00101 0.00084 -0.00153
O26 -0.00244 0.00370 -0.00509
O27 0.00228 0.00140 -0.00164
O28 0.00333 -0.01743 0.00094
O29 0.00014 0.00284 0.00391
O30 0.00357 -0.00608 -0.00009
O31 0.02039 0.00006 0.00467
O32 -0.01724 -0.01125 0.00318
O33 -0.00091 0.00153 -0.00333
O34 0.00475 -0.00274 -0.00523
O35 0.02355 0.05896 0.00707
O36 -0.00290 0.00132 0.00416
O37 0.00177 0.00037 -0.00267
O38 0.00120 -0.01704 -0.00940
O39 -0.00110 -0.00095 0.00224
O40 -0.00438 0.00479 0.00036
O41 -0.00170 -0.00118 0.00061
O42 -0.00075 0.00083 0.00171
V1 -0.00010 -0.00541 -0.00369
V2 0.00284 0.01922 -0.00191
V3 -0.00171 0.00970 0.00542
V4 -0.00073 -0.00643 -0.00499
V5 0.00057 -0.00506 -0.00288
V6 0.00279 0.00107 0.00181
V7 0.00141 0.00244 0.00154
V8 -0.00055 0.00393 -0.00007
V9 -0.01942 -0.01061 -0.00001
V10 0.00287 -0.00177 -0.00667
V11 -0.01388 -0.05185 -0.00161
V12 -0.00402 -0.00268 -0.00333
Nb1 -0.00273 0.00057 -0.00530
Nb2 0.00305 -0.00335 -0.00071
Nb3 0.00203 0.01605 -0.00821
Nb4 0.00683 -0.00695 0.00905
Sn1 0.00132 0.00172 -0.00112
Sn2 0.00022 0.00265 0.00762

O35 moved by 0.00577 -0.00131 0.01378
O1 -0.00205 0.00324 0.00617
O2 -0.00115 0.00405 -0.00415
O3 0.00037 -0.00388 -0.00418
O4 0.00673 0.00029 0.00598
O5 0.00124 -0.00113 -0.00078
O6 -0.00322 -0.00155 0.00468
O7 -0.00403 0.00144 0.00162
O8 -0.00086 0.00098 0.00234
O9 -0.00073 0.00298 -0.00556
O10 0.02197 -0.00748 0.04362
O11 0.00113 -0.00167 0.00562
O12 -0.00420 0.00226 0.00114
O13 0.02611 0.02804 -0.01316
O14 -0.00439 0.01422 -0.00076
O15 0.00043 -0.00155 0.00437
O16 -0.00182 0.00431 -0.00755
O17 0.00307 0.00376 -0.00164
O18 0.00010 -0.00522 0.00644
O19 0.00301 0.00022 -0.00149
O20 -0.00607 0.00271 0.01299
O21 -0.00227 0.00096 0.00195
O22 0.00502 -0.00263 -0.00218
O23 0.00531 -0.00063 0.00324
O24 0.00398 -0.00367 0.00051
O25 0.02889 -0.01489 0.03247
O26 -0.00787 0.00334 -0.02757
O27 0.00082 0.00181 -0.00155
O28 0.00191 -0.01013 0.00132
O29 0.00038 0.00705 0.00564
O30 -0.00835 -0.01707 -0.00351
O31 -0.01445 -0.03653 -0.02623
O32 0.01708 0.00997 -0.00076
O33 0.00699 -0.00118 -0.00580
O34 0.00065 -0.00139 -0.00181
O35 -0.26331 0.09609 -0.07869
O36 0.00039 -0.00102 -0.00110
O37 0.00418 -0.00137 0.00044
O38 -0.00084 0.00250 -0.01174
O39 -0.00520 0.00083 -0.00112
O40 -0.00096 0.00260 0.00288
O41 -0.00204 -0.00200 0.00113
O42 0.00106 -0.01100 0.00049
V1 0.00082 -0.00667 -0.00536
V2 0.02048 0.01336 0.00933
V3 0.00171 0.00528 0.00542
V4 0.01034 -0.00843 0.00555
V5 -0.00156 -0.00185 -0.00495
V6 -0.00715 0.00954 -0.02248
V7 0.00107 0.00116 -0.00217
V8 0.00323 0.01096 -0.00161
V9 0.02062 -0.01324 0.01976
V10 -0.01147 -0.01527 0.00197
V11 0.19291 -0.06686 0.06998
V12 -0.00710 0.00366 0.00014
Nb1 -0.00002 0.00105 -0.00081
Nb2 -0.01978 0.00121 -0.02016
Nb3 -0.02103 0.00941 -0.00864
Nb4 0.00960 -0.01113 0.00814
Sn1 -0.00079 -0.00235 -0.00181
Sn2 0.00111 0.00250 0.00400

O35 moved by -0.00577 0.00131 -0.01378
O1 0.00133 -0.00049 0.00105
O2 -0.01132 -0.00461 -0.00584
O3 0.00151 -0.00145 -0.00441
O4 0.00680 0.00128 0.00527
O5 -0.00044 -0.00156 -0.00017
O6 0.00688 -0.00130 -0.00787
O7 -0.00020 -0.00193 0.00091
O8 -0.00412 0.00236 0.00677
O9 0.00622 -0.00086 0.00540
O10 -0.01007 0.00075 -0.02481
O11 -0.00063 -0.00043 0.00083
O12 -0.00401 0.00328 0.00110
O13 -0.02443 -0.02962 0.01385
O14 0.00053 0.00207 -0.00431
O15 -0.00109 0.00499 0.00323
O16 -0.00004 0.00557 -0.00623
O17 -0.00091 -0.00385 -0.00620
O18 0.00828 -0.00161 0.00504
O19 -0.00379 0.00458 -0.00180
O20 0.00681 -0.00487 -0.01599
O21 0.00109 -0.00001 0.00172
O22 -0.01165 0.00374 0.01198
O23 -0.00290 0.00112 -0.00541
O24 0.00317 -0.00417 -0.00364
O25 -0.03796 0.01360 -0.03654
O26 0.00086 0.00173 0.01208
O27 0.00233 0.00055 -0.00100
O28 0.00219 -0.00503 0.00246
O29 0.00036 0.00090 0.00335
O30 -0.00118 0.02278 -0.00282
O31 0.01356 0.03190 0.02107
O32 -0.01414 -0.01740 0.00631
O33 -0.00935 0.00334 0.00070
O34 0.00905 0.00003 -0.01128
O35 0.27594 -0.10368 0.08273
O36 -0.00607 0.00388 0.00890
O37 -0.00115 0.00302 -0.00616
O38 0.00510 -0.00773 0.00270
O39 0.00298 -0.00146 0.00714
O40 -0.00681 0.00595 0.00034
O41 -0.00092 0.00028 -0.00011
O42 -0.00207 0.00773 0.00204
V1 -0.00026 -0.00066 0.00033
V2 -0.01317 -0.01047 -0.00231
V3 -0.00474 0.00962 0.00140
V4 -0.00824 0.00174 -0.01080
V5 0.00430 -0.01056 -0.00085
V6 0.00947 -0.00281 0.01989
V7 0.00052 0.00464 0.00594
V8 -0.00171 -0.00886 -0.00079
V9 -0.02197 0.00787 -0.02369
V10 0.01186 0.00608 -0.01292
V11 -0.20624 0.07950 -0.06107
V12 -0.00109 -0.00760 -0.00554
Nb1 -0.01026 0.00049 0.00269
Nb2 0.02707 -0.00664 0.01893
Nb3 0.01302 0.00941 -0.01112
Nb4 -0.00104 -0.00827 0.01670
Sn1 0.00239 0.00378 -0.00075
Sn2 0.00036 -0.00064 0.00157

O36 moved by 0.01500 0.00002 -0.00004
O1 0.00090 0.00401 0.00476
O2 -0.00973 -0.00362 -0.00525
O3 0.00562 0.00314 -0.00074
O4 0.04306 0.02285 -0.00629
O5 -0.00665 0.00377 -0.00103
O6 0.00555 -0.00223 -0.00418
O7 0.01135 -0.00392 0.00350
O8 -0.00376 0.00270 0.00784
O9 0.01018 0.00541 0.00491
O10 0.00796 -0.00580 0.01563
O11 0.00410 -0.00178 0.00502
O12 -0.03322 0.01622 -0.02852
O13 0.00273 0.00126 -0.00055
O14 -0.00168 0.00572 -0.00305
O15 -0.00058 0.00079 0.00339
O16 0.00327 0.00891 -0.00873
O17 0.00116 -0.00117 -0.00522
O18 -0.00006 -0.00777 0.00352
O19 -0.00592 0.00397 -0.00440
O20 0.00481 -0.00399 -0.00864
O21 0.00473 -0.00140 -0.00016
O22 -0.00381 0.00066 0.00483
O23 0.00161 0.00005 -0.00010
O24 0.00328 -0.00126 -0.00870
O25 -0.00720 -0.00002 -0.00698
O26 -0.00398 0.00262 -0.00944
O27 -0.00350 -0.00784 0.00423
O28 0.00329 -0.00749 0.00284
O29 0.00553 0.02000 -0.00011
O30 -0.00244 0.00167 -0.00116
O31 -0.00304 -0.01352 -0.00631
O32 0.00346 -0.00259 0.00262
O33 -0.00925 0.00476 -0.00315
O34 0.01678 -0.00762 -0.02517
O35 0.00926 -0.00476 0.00361
O36 -0.24723 0.06533 0.24992
O37 -0.00353 0.00220 -0.00753
O38 0.00275 -0.00294 -0.00489
O39 0.02574 -0.01279 0.00819
O40 -0.00241 0.00622 0.00654
O41 0.00018 0.00071 -0.00063
O42 0.00329 -0.04665 -0.00237
V1 0.00889 -0.00382 -0.00757
V2 -0.00243 0.00275 0.00281
V3 -0.02012 0.02013 -0.01816
V4 0.00599 -0.00129 -0.00175
V5 0.00450 -0.00887 0.00267
V6 -0.00311 0.02568 0.00078
V7 -0.00422 0.00430 0.00389
V8 0.01155 0.00099 -0.00410
V9 -0.00001 -0.00193 -0.00411
V10 0.00249 -0.02099 -0.00835
V11 -0.00682 0.01069 0.00983
V12 0.20168 -0.05250 -0.18741
Nb1 -0.01714 -0.00444 -0.00456
Nb2 0.00444 -0.00048 0.00573
Nb3 -0.00737 0.00767 -0.01295
Nb4 -0.00266 -0.01012 0.02239
Sn1 -0.00783 -0.01588 0.00126
Sn2 -0.00040 0.00430 0.02153

O36 moved by -0.01500 -0.00002 0.00004
O1 -0.00161 -0.00126 0.00247
O2 -0.00286 0.00292 -0.00474
O3 -0.00366 -0.00836 -0.00779
O4 -0.03018 -0.02144 0.01802
O5 0.00747 -0.00645 0.00008
O6 -0.00197 -0.00056 0.00110
O7 -0.01550 0.00334 -0.00095
O8 -0.00136 0.00068 0.00147
O9 -0.00476 -0.00324 -0.00507
O10 0.00357 -0.00089 0.00203
O11 -0.00362 -0.00030 0.00143
O12 0.02556 -0.01099 0.03091
O13 -0.00129 -0.00279 0.00128
O14 -0.00215 0.01030 -0.00209
O15 -0.00009 0.00268 0.00422
O16 -0.00514 0.00097 -0.00507
O17 0.00100 0.00111 -0.00263
O18 0.00858 0.00105 0.00795
O19 0.00521 0.00087 0.00113
O20 -0.00392 0.00176 0.00535
O21 -0.00594 0.00236 0.00381
O22 -0.00273 0.00040 0.00483
O23 0.00085 0.00041 -0.00205
O24 0.00386 -0.00661 0.00558
O25 -0.00131 -0.00156 0.00295
O26 -0.00301 0.00237 -0.00533
O27 0.00659 0.01006 -0.00675
O28 0.00084 -0.00769 0.00093
O29 -0.00482 -0.01222 0.00892
O30 -0.00732 0.00383 -0.00502
O31 0.00160 0.00880 0.00115
O32 -0.00025 -0.00440 0.00286
O33 0.00690 -0.00259 -0.00196
O34 -0.00699 0.00621 0.01199
O35 -0.00223 -0.00027 0.00201
O36 0.24641 -0.06483 -0.25270
O37 0.00650 -0.00056 0.00205
O38 0.00150 -0.00244 -0.00429
O39 -0.02727 0.01188 -0.00235
O40 -0.00533 0.00234 -0.00319
O41 -0.00318 -0.00243 0.00167
O42 -0.00426 0.04403 0.00487
V1 -0.00830 -0.00349 0.00252
V2 0.00970 0.00028 0.00411
V3 0.01692 -0.00501 0.02478
V4 -0.00411 -0.00515 -0.00383
V5 -0.00175 -0.00361 -0.00862
V6 0.00564 -0.01924 -0.00289
V7 0.00588 0.00148 -0.00015
V8 -0.00997 0.00086 0.00058
V9 -0.00235 -0.00301 0.00048
V10 -0.00197 0.01206 -0.00258
V11 0.00059 -0.00077 -0.00237
V12 -0.21543 0.05129 0.19331
Nb1 0.00702 0.00584 0.00624
Nb2 0.00279 -0.00490 -0.00666
Nb3 -0.00083 0.01109 -0.00684
Nb4 0.01122 -0.00922 0.00260
Sn1 0.00942 0.01755 -0.00387
Sn2 0.00185 -0.00251 -0.01589

O36 moved by 0.00554 0.01394 0.00009
O1 0.00058 0.00500 0.00461
O2 -0.00538 0.00094 -0.00461
O3 0.00215 -0.00482 -0.00432
O4 0.01473 -0.00864 -0.01033
O5 -0.00052 0.00092 -0.00169
O6 0.00280 -0.00165 -0.00223
O7 -0.00178 -0.00036 0.00135
O8 -0.00297 0.00221 0.00638
O9 0.01199 0.00675 0.00262
O10 0.00515 -0.00300 0.00829
O11 0.00141 -0.00141 0.00453
O12 -0.00420 0.00054 -0.00132
O13 0.00566 0.00379 -0.00149
O14 -0.00207 0.00962 -0.00242
O15 -0.00025 0.00249 0.00402
O16 -0.00119 0.00458 -0.00703
O17 0.00121 0.00048 -0.00402
O18 0.00401 -0.00388 0.00582
O19 0.00061 0.00182 -0.00143
O20 -0.00068 -0.00013 0.00024
O21 -0.00012 0.00012 0.00166
O22 -0.00318 0.00083 0.00488
O23 0.00076 0.00059 -0.00173
O24 0.00379 -0.00368 -0.00157
O25 -0.00365 -0.00083 -0.00095
O26 -0.00362 0.00258 -0.00743
O27 -0.00085 0.00195 -0.00202
O28 0.00255 -0.00911 0.00170
O29 0.00587 0.00806 -0.00354
O30 -0.00648 0.00237 -0.00350
O31 -0.00311 0.00760 0.00485
O32 0.00189 -0.00254 0.00259
O33 -0.00242 0.00329 -0.00357
O34 0.00276 -0.00393 -0.00241
O35 0.00147 -0.00158 0.00252
O36 -0.03299 -0.05276 0.00527
O37 0.00289 -0.00063 0.00188
O38 0.00208 -0.00268 -0.00542
O39 -0.00168 -0.00254 0.00264
O40 -0.00286 0.00478 0.00247
O41 -0.00254 -0.00197 0.00083
O42 -0.00944 -0.00341 0.01256
V1 0.00251 -0.00852 -0.00168
V2 0.00393 0.00317 0.00458
V3 0.00019 0.01169 0.00366
V4 0.00168 -0.00425 -0.00387
V5 0.00114 -0.00491 -0.00500
V6 0.00257 -0.00230 -0.00256
V7 0.00096 0.00362 0.00126
V8 -0.00114 0.02520 0.00885
V9 0.00109 -0.00398 -0.00083
V10 -0.00546 -0.01541 -0.00190
V11 -0.00422 -0.00169 0.00181
V12 0.02652 0.04215 -0.01207
Nb1 -0.01276 -0.00006 -0.00346
Nb2 0.00372 -0.00417 -0.00163
Nb3 -0.00599 0.00873 -0.01078
Nb4 0.00508 -0.01054 0.01204
Sn1 -0.00259 -0.00216 -0.00059
Sn2 0.00040 0.00167 0.00350

O36 moved by -0.00554 -0.01394 -0.00009
O1 -0.00127 -0.00220 0.00266
O2 -0.00729 -0.00167 -0.00537
O3 -0.00028 -0.00061 -0.00426
O4 -0.00129 0.01051 0.02185
O5 0.00129 -0.00361 0.00079
O6 0.00081 -0.00116 -0.00084
O7 -0.00243 -0.00019 0.00119
O8 -0.00219 0.00119 0.00301
O9 -0.00618 -0.00448 -0.00248
O10 0.00638 -0.00368 0.00925
O11 -0.00089 -0.00068 0.00195
O12 -0.00417 0.00511 0.00327
O13 -0.00420 -0.00530 0.00221
O14 -0.00175 0.00638 -0.00272
O15 -0.00042 0.00102 0.00357
O16 -0.00068 0.00529 -0.00681
O17 0.00094 -0.00059 -0.00387
O18 0.00452 -0.00286 0.00563
O19 -0.00140 0.00305 -0.00188
O20 0.00165 -0.00213 -0.00367
O21 -0.00103 0.00081 0.00197
O22 -0.00339 0.00023 0.00478
O23 0.00169 -0.00011 -0.00044
O24 0.00336 -0.00416 -0.00161
O25 -0.00498 -0.00070 -0.00331
O26 -0.00337 0.00239 -0.00716
O27 0.00408 0.00039 -0.00052
O28 0.00157 -0.00611 0.00208
O29 -0.00493 -0.00003 0.01219
O30 -0.00327 0.00313 -0.00264
O31 0.00172 -0.01282 -0.01027
O32 0.00126 -0.00445 0.00288
O33 0.00025 -0.00112 -0.00151
O34 0.00699 0.00262 -0.01074
O35 0.00542 -0.00340 0.00304
O36 0.02521 0.05525 0.00484
O37 0.00016 0.00221 -0.00745
O38 0.00219 -0.00273 -0.00380
O39 -0.00065 0.00199 0.00325
O40 -0.00492 0.00382 0.00095
O41 -0.00045 0.00025 0.00020
O42 0.00823 0.00029 -0.00979
V1 -0.00200 0.00117 -0.00344
V2 0.00330 -0.00006 0.00232
V3 -0.00329 0.00334 0.00328
V4 0.00018 -0.00217 -0.00179
V5 0.00164 -0.00763 -0.00089
V6 -0.00002 0.00885 0.00056
V7 0.00065 0.00220 0.00255
V8 0.00240 -0.02250 -0.01050
V9 -0.00344 -0.00096 -0.00285
V10 0.00570 0.00621 -0.00913
V11 -0.00197 0.01170 0.00587
V12 -0.03213 -0.04667 0.00349
Nb1 0.00241 0.00163 0.00491
Nb2 0.00362 -0.00122 0.00091
Nb3 -0.00206 0.01000 -0.00901
Nb4 0.00344 -0.00880 0.01301
Sn1 0.00426 0.00360 -0.00209
Sn2 0.00100 0.00019 0.00241

O36 moved by 0.00577 -0.00131 0.01378
O1 -0.00084 -0.00067 0.00244
O2 -0.00383 0.00198 -0.00472
O3 0.00368 -0.00246 -0.00477
O4 -0.01758 -0.02690 -0.01004
O5 0.00407 -0.00530 0.00009
O6 0.00222 -0.00154 -0.00392
O7 -0.00794 0.00066 0.00047
O8 -0.00255 0.00170 0.00466
O9 0.00029 0.00354 -0.00747
O10 0.00418 -0.00198 0.00240
O11 -0.00093 -0.00075 0.00417
O12 -0.00484 0.00086 0.04589
O13 0.00040 -0.00119 0.00015
O14 -0.00247 0.01136 -0.00178
O15 0.00050 0.00744 0.00644
O16 -0.00528 0.00031 -0.00450
O17 0.00133 0.00154 -0.00254
O18 0.00839 0.00094 0.00829
O19 0.00948 -0.00094 0.00196
O20 -0.00313 0.00148 0.00528
O21 -0.00778 0.00296 0.00416
O22 -0.00240 0.00104 0.00526
O23 0.00275 -0.00029 0.00133
O24 0.00434 -0.00591 0.00588
O25 -0.00128 -0.00129 0.00281
O26 -0.00269 0.00182 -0.00405
O27 0.00460 0.00063 -0.00205
O28 0.00222 -0.00615 0.00108
O29 -0.00705 -0.01145 0.00677
O30 -0.00151 0.00238 -0.00314
O31 -0.00056 0.01159 0.00097
O32 0.00078 -0.00427 0.00260
O33 0.00423 -0.00237 -0.00207
O34 -0.00826 0.00795 0.01552
O35 -0.00192 -0.00055 0.00197
O36 0.12849 -0.05526 -0.26478
O37 0.01024 -0.00020 0.02656
O38 0.00226 -0.00265 -0.00353
O39 -0.00735 0.00163 -0.00908
O40 -0.00464 0.00288 -0.00442
O41 -0.00736 -0.00633 0.00373
O42 -0.00405 0.03693 -0.00033
V1 -0.00302 0.00096 -0.00202
V2 0.00091 -0.00043 0.00540
V3 -0.00283 0.00649 0.01340
V4 -0.00293 -0.00531 -0.00677
V5 -0.00327 -0.00132 -0.02044
V6 0.00562 -0.01422 -0.00222
V7 0.00732 0.00340 -0.00258
V8 -0.00643 0.00527 0.03188
V9 -0.00184 -0.00084 0.00000
V10 0.00155 0.00876 0.00367
V11 -0.00037 -0.00241 -0.00176
V12 -0.09336 0.03501 0.18438
Nb1 -0.00280 -0.00078 0.00484
Nb2 -0.00012 -0.00755 -0.00826
Nb3 -0.00424 0.00800 -0.00679
Nb4 0.01290 -0.00981 0.00144
Sn1 0.00600 0.01335 -0.00368
Sn2 -0.00130 -0.00169 -0.01818

O36 moved by -0.00577 0.00131 -0.01378
O1 0.00013 0.00344 0.00480
O2 -0.00880 -0.00269 -0.00527
O3 -0.00181 -0.00286 -0.00379
O4 0.03111 0.02829 0.02102
O5 -0.00325 0.00263 -0.00103
O6 0.00136 -0.00126 0.00088
O7 0.00372 -0.00119 0.00207
O8 -0.00257 0.00168 0.00462
O9 0.00514 -0.00150 0.00741
O10 0.00735 -0.00473 0.01528
O11 0.00140 -0.00132 0.00222
O12 -0.00381 0.00485 -0.04306
O13 0.00105 -0.00034 0.00058
O14 -0.00136 0.00462 -0.00338
O15 -0.00119 -0.00414 0.00109
O16 0.00339 0.00954 -0.00930
O17 0.00083 -0.00162 -0.00533
O18 0.00015 -0.00764 0.00315
O19 -0.01038 0.00583 -0.00529
O20 0.00408 -0.00374 -0.00867
O21 0.00655 -0.00199 -0.00052
O22 -0.00419 0.00002 0.00442
O23 -0.00034 0.00077 -0.00355
O24 0.00278 -0.00192 -0.00916
O25 -0.00726 -0.00028 -0.00691
O26 -0.00431 0.00319 -0.01070
O27 -0.00147 0.00170 -0.00048
O28 0.00189 -0.00903 0.00272
O29 0.00787 0.01940 0.00213
O30 -0.00826 0.00315 -0.00304
O31 -0.00083 -0.01643 -0.00617
O32 0.00240 -0.00276 0.00293
O33 -0.00645 0.00451 -0.00302
O34 0.01810 -0.00933 -0.02895
O35 0.00883 -0.00445 0.00363
O36 -0.13059 0.05777 0.27180
O37 -0.00750 0.00187 -0.03297
O38 0.00200 -0.00274 -0.00562
O39 0.00518 -0.00228 0.01526
O40 -0.00311 0.00569 0.00782
O41 0.00450 0.00473 -0.00276
O42 0.00312 -0.03989 0.00280
V1 0.00358 -0.00833 -0.00301
V2 0.00636 0.00350 0.00144
V3 -0.00012 0.00847 -0.00662
V4 0.00479 -0.00113 0.00121
V5 0.00610 -0.01122 0.01490
V6 -0.00310 0.02080 0.00017
V7 -0.00574 0.00231 0.00645
V8 0.00972 -0.00434 -0.03630
V9 -0.00051 -0.00410 -0.00367
V10 -0.00117 -0.01774 -0.01478
V11 -0.00582 0.01233 0.00927
V12 0.08025 -0.03747 -0.18664
Nb1 -0.00731 0.00227 -0.00316
Nb2 0.00744 0.00228 0.00745
Nb3 -0.00384 0.01077 -0.01305
Nb4 -0.00438 -0.00952 0.02369
Sn1 -0.00441 -0.01190 0.00108
Sn2 0.00274 0.00349 0.02396

O37 moved by 0.01500 0.00002 -0.00004
O1 0.00004 0.00141 0.00420
O2 -0.00676 -0.00082 -0.00500
O3 0.00162 0.00075 -0.00200
O4 0.00460 -0.00029 0.00522
O5 0.00122 -0.00179 -0.00044
O6 0.00448 -0.00218 -0.00424
O7 0.00026 -0.00129 0.00180
O8 -0.00227 0.00125 0.00558
O9 0.00608 0.00026 0.00420
O10 0.00595 -0.00358 0.01059
O11 0.00248 -0.00183 0.00691
O12 -0.00225 0.00213 0.00544
O13 0.00163 0.00018 -0.00037
O14 -0.00081 0.00172 -0.00321
O15 -0.00016 0.02439 0.00791
O16 0.00613 0.00980 -0.00662
O17 0.00131 0.00087 -0.00449
O18 0.00338 -0.00604 0.00598
O19 0.01052 -0.00664 0.02487
O20 -0.00208 0.00105 0.00294
O21 -0.00332 0.00201 0.00137
O22 -0.00055 0.00784 0.00537
O23 0.00322 -0.00004 0.00221
O24 0.00131 -0.00237 -0.00482
O25 -0.00959 0.00101 -0.00869
O26 -0.00299 0.00098 -0.00849
O27 -0.00100 -0.00134 0.00061
O28 0.00871 -0.00906 -0.00109
O29 0.00773 0.02081 0.01000
O30 -0.00424 0.00039 -0.00461
O31 -0.00261 -0.01693 -0.00424
O32 0.00430 -0.00206 0.00274
O33 -0.00747 0.00351 -0.00365
O34 0.03520 -0.01324 -0.02371
O35 0.00838 -0.00464 0.00332
O36 -0.00802 0.00482 0.01616
O37 -0.14727 0.02779 -0.07960
O38 0.00353 -0.00324 -0.00498
O39 0.01127 -0.00418 0.01707
O40 -0.00450 0.00513 -0.00121
O41 -0.02249 -0.01433 -0.00497
O42 -0.00135 0.00106 0.00163
V1 -0.00004 -0.00216 -0.00637
V2 -0.00118 0.00622 0.00765
V3 -0.00225 0.00882 -0.00772
V4 0.00129 0.00263 -0.00258
V5 0.06041 -0.01637 0.00762
V6 0.00326 0.00227 -0.00467
V7 0.00670 0.00643 -0.00232
V8 0.06472 -0.00664 0.02933
V9 -0.00054 -0.00141 -0.00089
V10 0.00291 -0.01498 -0.01112
V11 -0.00497 0.01270 0.01136
V12 0.00139 -0.00320 -0.00917
Nb1 -0.01148 0.00085 -0.00200
Nb2 0.00627 -0.01596 -0.00152
Nb3 -0.01321 0.00122 -0.00367
Nb4 -0.00720 -0.00734 0.02552
Sn1 -0.00013 0.00229 0.00056
Sn2 -0.00953 0.00136 0.00032

O37 moved by -0.01500 -0.00002 0.00004
O1 -0.00077 0.00130 0.00297
O2 -0.00584 0.00008 -0.00500
O3 0.00031 -0.00560 -0.00646
O4 0.00910 0.00190 0.00602
O5 -0.00036 -0.00094 -0.00051
O6 -0.00097 -0.00056 0.00121
O7 -0.00418 0.00069 0.00079
O8 -0.00284 0.00214 0.00368
O9 -0.00090 0.00198 -0.00478
O10 0.00557 -0.00316 0.00739
O11 -0.00200 -0.00023 -0.00047
O12 -0.00583 0.00341 -0.00290
O13 -0.00015 -0.00168 0.00108
O14 -0.00306 0.01426 -0.00196
O15 -0.00048 -0.02067 -0.00014
O16 -0.00801 0.00014 -0.00717
O17 0.00089 -0.00086 -0.00330
O18 0.00509 -0.00071 0.00550
O19 -0.01106 0.01160 -0.02875
O20 0.00293 -0.00325 -0.00611
O21 0.00205 -0.00101 0.00229
O22 -0.00584 -0.00694 0.00412
O23 -0.00067 0.00048 -0.00425
O24 0.00570 -0.00545 0.00139
O25 0.00132 -0.00263 0.00503
O26 -0.00393 0.00405 -0.00653
O27 0.00388 0.00341 -0.00302
O28 -0.00477 -0.00605 0.00494
O29 -0.00723 -0.01364 -0.00110
O30 -0.00573 0.00506 -0.00162
O31 0.00149 0.01298 -0.00097
O32 -0.00091 -0.00482 0.00274
O33 0.00482 -0.00127 -0.00153
O34 -0.02455 0.01142 0.00976
O35 -0.00110 -0.00043 0.00235
O36 0.00195 -0.00185 -0.00778
O37 0.14405 -0.02418 0.06663
O38 0.00067 -0.00207 -0.00426
O39 -0.01239 0.00299 -0.00986
O40 -0.00319 0.00336 0.00455
O41 0.01956 0.01276 0.00591
O42 0.00036 -0.00403 0.00097
V1 0.00068 -0.00494 0.00125
V2 0.00872 -0.00332 -0.00065
V3 -0.00102 0.00620 0.01357
V4 0.00071 -0.00906 -0.00291
V5 -0.05748 0.00304 -0.00968
V6 -0.00082 0.00428 0.00239
V7 -0.00506 -0.00076 0.00603
V8 -0.05871 0.00781 -0.02817
V9 -0.00176 -0.00361 -0.00269
V10 -0.00233 0.00620 0.00066
V11 -0.00135 -0.00311 -0.00428
V12 -0.00972 -0.00084 0.00341
Nb1 0.00154 0.00028 0.00387
Nb2 0.00055 0.01049 0.00036
Nb3 0.00475 0.01772 -0.01610
Nb4 0.01582 -0.01207 -0.00010
Sn1 0.00158 -0.00069 -0.00306
Sn2 0.01090 0.00043 0.00524

O37 moved by 0.00554 0.01394 0.00009
O1 -0.00013 0.00265 0.00357
O2 -0.00626 -0.00013 -0.00514
O3 0.00101 -0.00250 -0.00450
O4 0.00620 -0.00003 0.00513
O5 0.00031 -0.00136 -0.00074
O6 0.00250 -0.00170 -0.00261
O7 -0.00098 -0.00049 0.00128
O8 -0.00251 0.00189 0.00428
O9 0.00303 0.00112 0.00041
O10 0.00568 -0.00323 0.00917
O11 -0.00029 -0.00003 0.00113
O12 -0.00436 0.00279 0.00065
O13 0.00429 0.00281 -0.00094
O14 -0.00221 0.00956 -0.00235
O15 0.00270 -0.01311 0.01446
O16 -0.00093 0.00423 -0.00635
O17 0.00185 0.00469 -0.00288
O18 0.00403 -0.00304 0.00569
O19 -0.00749 0.00169 -0.00194
O20 -0.00043 -0.00009 0.00046
O21 0.00085 -0.00006 0.00189
O22 0.00013 0.01046 0.01063
O23 0.00188 0.00011 0.00007
O24 0.00365 -0.00436 -0.00171
O25 -0.00366 -0.00050 0.00006
O26 -0.00434 0.00395 -0.00830
O27 0.00111 0.00065 -0.00106
O28 0.00665 -0.01260 0.00012
O29 0.00722 0.00996 0.00989
O30 -0.00796 0.00280 -0.00246
O31 -0.00563 0.00688 -0.00534
O32 0.00329 -0.00193 0.00267
O33 -0.00301 0.00243 -0.00264
O34 0.00278 -0.00327 -0.00668
O35 0.00179 -0.00146 0.00280
O36 -0.00346 0.00079 0.00684
O37 -0.02816 -0.06120 0.04958
O38 0.00213 -0.00281 -0.00341
O39 0.00029 -0.00459 0.00651
O40 -0.00339 0.00511 -0.00029
O41 0.00273 0.00519 -0.01628
O42 -0.00062 -0.00059 0.00142
V1 0.00037 -0.00396 -0.00296
V2 0.00427 0.00689 0.00400
V3 -0.00224 0.00798 0.00197
V4 0.00185 -0.00505 -0.00185
V5 0.00901 0.05055 -0.06516
V6 0.00175 0.00233 -0.00199
V7 -0.00537 -0.00440 0.00455
V8 0.02399 0.01587 0.00725
V9 0.00082 -0.00529 -0.00224
V10 -0.00106 -0.01125 -0.00764
V11 -0.00275 -0.00267 0.00110
V12 -0.00274 -0.00180 -0.00290
Nb1 -0.00507 -0.00032 0.00262
Nb2 0.00492 -0.00738 -0.00882
Nb3 -0.01520 0.00452 -0.00540
Nb4 0.00458 -0.00954 0.01162
Sn1 0.00022 0.00139 0.00049
Sn2 0.00240 0.00144 0.00230

O37 moved by -0.00554 -0.01394 -0.00009
O1 -0.00058 0.00011 0.00366
O2 -0.00633 -0.00055 -0.00484
O3 0.00086 -0.00283 -0.00407
O4 0.00739 0.00163 0.00614
O5 0.00051 -0.00135 -0.00018
O6 0.00102 -0.00107 -0.00037
O7 -0.00324 -0.00003 0.00127
O8 -0.00260 0.00149 0.00501
O9 0.00239 0.00103 -0.00063
O10 0.00582 -0.00347 0.00869
O11 0.00076 -0.00204 0.00527
O12 -0.00381 0.00275 0.00165
O13 -0.00284 -0.00434 0.00167
O14 -0.00163 0.00650 -0.00279
O15 -0.00331 0.01677 -0.00702
O16 -0.00093 0.00566 -0.00746
O17 0.00032 -0.00474 -0.00497
O18 0.00445 -0.00373 0.00577
O19 0.00710 0.00299 -0.00133
O20 0.00134 -0.00214 -0.00377
O21 -0.00204 0.00101 0.00175
O22 -0.00672 -0.00971 -0.00123
O23 0.00057 0.00037 -0.00223
O24 0.00349 -0.00349 -0.00148
O25 -0.00482 -0.00109 -0.00406
O26 -0.00260 0.00108 -0.00664
O27 0.00204 0.00169 -0.00148
O28 -0.00260 -0.00252 0.00369
O29 -0.00633 -0.00203 -0.00089
O30 -0.00197 0.00260 -0.00374
O31 0.00440 -0.01186 0.00015
O32 0.00000 -0.00493 0.00281
O33 0.00035 -0.00018 -0.00252
O34 0.00690 0.00198 -0.00662
O35 0.00558 -0.00364 0.00286
O36 -0.00230 0.00207 0.00107
O37 0.03168 0.06473 -0.05767
O38 0.00210 -0.00255 -0.00586
O39 -0.00243 0.00392 -0.00052
O40 -0.00437 0.00341 0.00371
O41 -0.00562 -0.00682 0.01690
O42 -0.00040 -0.00241 0.00116
V1 0.00015 -0.00335 -0.00210
V2 0.00323 -0.00387 0.00296
V3 -0.00081 0.00699 0.00484
V4 0.00012 -0.00140 -0.00362
V5 -0.00653 -0.06472 0.06246
V6 0.00068 0.00419 -0.00021
V7 0.00693 0.01010 -0.00074
V8 -0.02322 -0.01382 -0.00985
V9 -0.00314 0.00027 -0.00139
V10 0.00164 0.00215 -0.00321
V11 -0.00368 0.01273 0.00636
V12 -0.00549 -0.00226 -0.00262
Nb1 -0.00501 0.00177 -0.00097
Nb2 0.00216 0.00194 0.00804
Nb3 0.00707 0.01433 -0.01445
Nb4 0.00398 -0.00983 0.01342
Sn1 0.00140 0.00011 -0.00315
Sn2 -0.00110 0.00042 0.00340

O37 moved by 0.00577 -0.00131 0.01378
O1 0.00041 0.00156 0.00556
O2 -0.00671 -0.00069 -0.00396
O3 0.00236 0.00286 0.00111
O4 0.00206 -0.00240 0.00726
O5 0.00258 -0.00271 0.00076
O6 0.00195 -0.00083 0.00084
O7 0.00047 -0.00217 0.00328
O8 -0.00238 0.00079 0.00869
O9 0.00975 -0.00048 0.00894
O10 0.00635 -0.00370 0.01281
O11 0.00661 -0.00455 0.01619
O12 0.00187 0.00020 0.01719
O13 0.00121 -0.00044 -0.00072
O14 -0.00084 0.00135 -0.00332
O15 0.00359 0.07179 0.02539
O16 0.00907 0.01254 -0.00737
O17 0.00111 -0.00326 -0.00697
O18 0.00271 -0.00968 0.00645
O19 0.06530 -0.02524 0.01703
O20 -0.00522 0.00370 0.00810
O21 -0.00995 0.00402 0.00114
O22 0.00257 -0.00072 -0.00866
O23 0.00618 0.00011 0.00597
O24 0.00094 -0.00211 -0.00157
O25 -0.01487 0.00405 -0.01970
O26 -0.00318 -0.00033 -0.01242
O27 -0.00275 -0.00364 0.00280
O28 -0.00078 -0.00610 0.00068
O29 0.01081 0.02757 0.00886
O30 -0.00995 0.00226 -0.00389
O31 0.00104 -0.03397 -0.00615
O32 0.00260 -0.00297 0.00196
O33 -0.00923 0.00473 -0.00437
O34 0.02380 -0.00798 -0.02998
O35 0.01198 -0.00605 0.00309
O36 -0.00951 0.00919 0.04164
O37 -0.12735 0.09798 -0.49694
O38 0.00344 -0.00310 -0.01526
O39 0.01881 -0.00440 0.02502
O40 -0.00645 0.00361 0.00005
O41 -0.05553 -0.04772 0.01600
O42 -0.00255 0.00696 0.00315
V1 -0.00135 -0.00040 -0.01193
V2 0.00961 -0.00081 0.01147
V3 -0.00255 0.01057 -0.01667
V4 0.00305 0.00674 -0.00128
V5 0.06258 -0.08948 0.40268
V6 0.00566 -0.00099 -0.01064
V7 0.02363 0.02298 -0.01309
V8 0.01434 -0.00131 0.01573
V9 -0.00071 -0.00264 0.00091
V10 0.00208 -0.01951 -0.01459
V11 -0.00718 0.02233 0.02378
V12 0.00808 -0.00610 -0.02926
Nb1 -0.01801 0.00096 -0.01381
Nb2 -0.00017 -0.03649 0.01230
Nb3 -0.00006 0.01414 0.00049
Nb4 -0.00702 -0.00907 0.02440
Sn1 0.00108 0.00412 -0.00620
Sn2 -0.02543 0.00494 -0.00301

O37 moved by -0.00577 0.00131 -0.01378
O1 -0.00117 0.00107 0.00152
O2 -0.00599 -0.00019 -0.00607
O3 -0.00037 -0.00725 -0.00952
O4 0.01165 0.00391 0.00393
O5 -0.00179 -0.00003 -0.00175
O6 0.00167 -0.00193 -0.00410
O7 -0.00397 0.00143 -0.00068
O8 -0.00288 0.00270 0.00072
O9 -0.00485 0.00281 -0.00990
O10 0.00509 -0.00304 0.00425
O11 -0.00626 0.00257 -0.00998
O12 -0.00990 0.00533 -0.01445
O13 0.00029 -0.00102 0.00143
O14 -0.00306 0.01459 -0.00187
O15 -0.00427 -0.07058 -0.01817
O16 -0.01123 -0.00278 -0.00635
O17 0.00107 0.00335 -0.00069
O18 0.00597 0.00327 0.00506
O19 -0.06806 0.03092 -0.02064
O20 0.00627 -0.00604 -0.01154
O21 0.00881 -0.00306 0.00259
O22 -0.00901 0.00200 0.01862
O23 -0.00366 0.00026 -0.00799
O24 0.00610 -0.00577 -0.00189
O25 0.00693 -0.00577 0.01656
O26 -0.00369 0.00535 -0.00164
O27 0.00535 0.00544 -0.00512
O28 0.00508 -0.00913 0.00300
O29 -0.01094 -0.02244 -0.00044
O30 0.00022 0.00317 -0.00236
O31 -0.00176 0.03197 0.00132
O32 0.00074 -0.00401 0.00352
O33 0.00793 -0.00294 -0.00061
O34 -0.01426 0.00636 0.01577
O35 -0.00598 0.00141 0.00237
O36 0.00312 -0.00599 -0.03205
O37 0.12619 -0.10285 0.52272
O38 0.00072 -0.00222 0.00629
O39 -0.01893 0.00284 -0.01650
O40 -0.00118 0.00490 0.00316
O41 0.05404 0.04726 -0.01502
O42 0.00156 -0.00961 -0.00052
V1 0.00219 -0.00646 0.00688
V2 -0.00245 0.00391 -0.00447
V3 -0.00106 0.00461 0.02180
V4 -0.00137 -0.01328 -0.00481
V5 -0.06154 0.08505 -0.44357
V6 -0.00301 0.00736 0.00896
V7 -0.02239 -0.01773 0.01699
V8 -0.00774 0.00247 -0.01561
V9 -0.00170 -0.00227 -0.00458
V10 -0.00211 0.01195 0.00482
V11 0.00152 -0.01404 -0.01741
V12 -0.01626 0.00202 0.02315
Nb1 0.00837 -0.00022 0.01604
Nb2 0.00702 0.03195 -0.01417
Nb3 -0.00863 0.00449 -0.02010
Nb4 0.01593 -0.01036 0.00084
Sn1 0.00023 -0.00231 0.00384
Sn2 0.02745 -0.00342 0.00841

O38 moved by 0.01500 0.00002 -0.00004
O1 -0.00025 0.00312 0.00448
O2 -0.00605 0.00002 -0.00462
O3 0.00040 -0.00415 -0.00386
O4 0.00739 0.00080 0.00676
O5 0.00018 -0.00116 -0.00005
O6 -0.02493 0.00947 0.01293
O7 -0.00285 -0.00027 0.00184
O8 -0.00375 0.00254 0.00731
O9 -0.00009 0.00215 -0.00185
O10 0.00638 -0.00307 0.01011
O11 0.00335 -0.00230 0.00913
O12 -0.00393 0.00243 0.00318
O13 0.00259 -0.00437 -0.00231
O14 -0.00245 0.01147 -0.00211
O15 -0.00009 -0.00023 0.00340
O16 0.00048 0.01535 -0.00315
O17 0.00084 -0.00430 -0.00430
O18 0.00046 -0.00425 0.00398
O19 0.00887 -0.00294 -0.00773
O20 -0.00014 -0.00120 -0.00052
O21 0.01624 -0.00330 0.01496
O22 -0.00112 -0.00080 0.00174
O23 0.00154 -0.00008 -0.00025
O24 0.00424 -0.00373 0.00076
O25 -0.00350 -0.00215 -0.00191
O26 -0.00365 0.00376 -0.00996
O27 0.00153 0.00116 -0.00130
O28 0.00167 -0.02975 0.00121
O29 0.00434 0.00139 0.00095
O30 0.00960 0.00609 0.01493
O31 -0.00082 -0.00318 -0.00306
O32 -0.00028 -0.00420 0.00230
O33 0.00439 -0.00053 -0.00204
O34 0.00631 -0.00015 -0.00785
O35 -0.00193 0.00052 0.00187
O36 -0.00222 0.00114 0.00378
O37 0.00299 0.00023 -0.00184
O38 -0.13318 0.05798 -0.13371
O39 -0.00193 0.00029 0.00093
O40 -0.00311 0.00338 0.00363
O41 0.00317 0.00296 -0.00116
O42 -0.00022 -0.00175 0.00218
V1 0.00041 -0.00448 -0.00360
V2 0.12568 -0.04580 0.13810
V3 -0.00022 0.00817 0.00502
V4 0.00343 -0.00573 -0.00113
V5 -0.00656 -0.00490 -0.00291
V6 0.00100 0.00290 -0.00315
V7 -0.01223 0.00818 -0.00196
V8 -0.00194 0.00057 0.00046
V9 -0.00405 -0.00990 -0.00153
V10 -0.00517 -0.00052 0.00077
V11 0.00092 0.01033 0.00625
V12 -0.00584 -0.00087 -0.00576
Nb1 -0.00056 -0.00251 -0.01182
Nb2 0.00256 0.00243 -0.00080
Nb3 -0.00463 0.01871 -0.00678
Nb4 -0.00045 -0.01538 0.01037
Sn1 0.00096 0.00037 -0.00434
Sn2 0.01627 -0.00993 -0.03597

O38 moved by -0.01500 -0.00002 0.00004
O1 -0.00046 -0.00036 0.00276
O2 -0.00656 -0.00070 -0.00536
O3 0.00148 -0.00118 -0.00472
O4 0.00619 0.00079 0.00451
O5 0.00063 -0.00154 -0.00088
O6 0.02833 -0.01214 -0.01601
O7 -0.00137 -0.00025 0.00069
O8 -0.00137 0.00085 0.00200
O9 0.00559 -0.00005 0.00176
O10 0.00515 -0.00362 0.00774
O11 -0.00288 0.00022 -0.00273
O12 -0.00427 0.00313 -0.00091
O13 -0.00114 0.00293 0.00307
O14 -0.00139 0.00461 -0.00302
O15 -0.00058 0.00364 0.00418
O16 -0.00226 -0.00543 -0.01061
O17 0.00132 0.00424 -0.00356
O18 0.00800 -0.00249 0.00749
O19 -0.00949 0.00767 0.00430
O20 0.00104 -0.00102 -0.00277
O21 -0.01755 0.00426 -0.01150
O22 -0.00546 0.00187 0.00795
O23 0.00090 0.00056 -0.00192
O24 0.00291 -0.00412 -0.00393
O25 -0.00503 0.00058 -0.00215
O26 -0.00333 0.00122 -0.00494
O27 0.00163 0.00118 -0.00125
O28 0.00237 0.01457 0.00254
O29 -0.00366 0.00657 0.00806
O30 -0.01918 -0.00065 -0.02057
O31 -0.00058 -0.00177 -0.00226
O32 0.00344 -0.00287 0.00324
O33 -0.00684 0.00272 -0.00306
O34 0.00342 -0.00118 -0.00531
O35 0.00904 -0.00563 0.00370
O36 -0.00349 0.00173 0.00407
O37 0.00003 0.00147 -0.00389
O38 0.13848 -0.06242 0.11971
O39 -0.00028 -0.00097 0.00513
O40 -0.00466 0.00520 -0.00028
O41 -0.00614 -0.00468 0.00217
O42 -0.00081 -0.00125 0.00041
V1 0.00013 -0.00284 -0.00147
V2 -0.11868 0.04773 -0.12742
V3 -0.00286 0.00678 0.00178
V4 -0.00147 -0.00074 -0.00439
V5 0.00934 -0.00754 -0.00289
V6 0.00147 0.00361 0.00095
V7 0.01389 -0.00242 0.00580
V8 0.00348 0.00154 -0.00292
V9 0.00176 0.00494 -0.00209
V10 0.00562 -0.00861 -0.01178
V11 -0.00731 -0.00034 0.00127
V12 -0.00236 -0.00319 0.00028
Nb1 -0.00965 0.00400 0.01350
Nb2 0.00472 -0.00781 -0.00012
Nb3 -0.00346 0.00002 -0.01301
Nb4 0.00895 -0.00399 0.01464
Sn1 0.00067 0.00113 0.00172
Sn2 -0.01543 0.01202 0.04233

O38 moved by 0.00554 0.01394 0.00009
O1 -0.00025 0.00194 0.00400
O2 -0.00562 0.00072 -0.00511
O3 0.00080 -0.00377 -0.00453
O4 0.00605 0.00011 0.00552
O5 -0.00031 -0.00094 -0.00029
O6 0.00250 -0.00286 -0.00305
O7 -0.00168 -0.00013 0.00120
O8 -0.00032 0.00082 0.00155
O9 0.00285 0.00076 -0.00022
O10 0.00623 -0.00337 0.01115
O11 0.00101 -0.00143 0.00386
O12 -0.00427 0.00239 0.00172
O13 -0.00459 -0.00228 0.00321
O14 -0.00270 0.01572 -0.00172
O15 -0.00029 0.00242 0.00389
O16 0.00631 0.02141 0.00227
O17 0.00074 -0.00137 -0.00449
O18 0.01141 0.00197 -0.00471
O19 -0.00162 0.00044 -0.00174
O20 -0.00002 -0.00090 -0.00143
O21 0.00371 -0.00276 0.00522
O22 -0.00518 0.00144 0.00657
O23 0.00074 0.00058 -0.00110
O24 0.00428 -0.00403 0.00050
O25 -0.00655 0.00100 -0.00478
O26 -0.00230 0.00266 -0.00874
O27 0.00201 0.00164 -0.00133
O28 -0.00765 0.00332 -0.01232
O29 0.00164 0.00173 0.00303
O30 -0.00737 -0.00908 0.01264
O31 -0.00108 0.00086 -0.00165
O32 0.00364 -0.00121 0.00245
O33 -0.00275 0.00148 -0.00268
O34 0.00699 -0.00066 -0.00893
O35 0.00516 0.01155 0.00773
O36 -0.00285 0.00144 0.00399
O37 0.00143 0.00079 -0.00298
O38 0.00751 -0.09194 0.00700
O39 -0.00067 0.00015 0.00202
O40 -0.00459 0.00525 0.00001
O41 -0.00085 -0.00062 0.00027
O42 -0.00040 -0.00274 0.00117
V1 0.00063 -0.00470 -0.00315
V2 0.00384 0.05763 -0.04642
V3 -0.00208 0.00733 0.00463
V4 -0.00566 -0.00944 -0.00043
V5 0.00104 -0.00622 -0.00297
V6 0.00040 0.00351 -0.00183
V7 -0.00183 0.00531 0.00197
V8 -0.00105 -0.00006 0.00032
V9 -0.00617 -0.00406 -0.00385
V10 0.00354 -0.00054 -0.00548
V11 0.00561 -0.00294 0.00285
V12 -0.00368 -0.00075 -0.00311
Nb1 -0.00674 0.00240 0.00297
Nb2 0.00749 -0.00425 -0.00017
Nb3 -0.00242 0.00060 -0.01033
Nb4 -0.00464 -0.01735 0.01035
Sn1 0.00088 -0.00022 -0.00133
Sn2 -0.00023 0.02125 0.03682

O38 moved by -0.00554 -0.01394 -0.00009
O1 -0.00047 0.00076 0.00320
O2 -0.00689 -0.00132 -0.00488
O3 0.00109 -0.00153 -0.00407
O4 0.00749 0.00147 0.00573
O5 0.00114 -0.00176 -0.00065
O6 0.00145 -0.00009 -0.00048
O7 -0.00255 -0.00036 0.00132
O8 -0.00461 0.00248 0.00745
O9 0.00265 0.00134 0.00004
O10 0.00540 -0.00329 0.00732
O11 -0.00054 -0.00066 0.00251
O12 -0.00394 0.00316 0.00052
O13 0.00596 0.00072 -0.00243
O14 -0.00116 0.00052 -0.00338
O15 -0.00038 0.00102 0.00371
O16 -0.00821 -0.01196 -0.01628
O17 0.00142 0.00129 -0.00336
O18 -0.00297 -0.00878 0.01602
O19 0.00084 0.00439 -0.00152
O20 0.00082 -0.00127 -0.00170
O21 -0.00496 0.00375 -0.00160
O22 -0.00146 -0.00035 0.00324
O23 0.00169 -0.00011 -0.00108
O24 0.00285 -0.00381 -0.00370
O25 -0.00198 -0.00255 0.00077
O26 -0.00477 0.00230 -0.00683
O27 0.00116 0.00072 -0.00122
O28 0.01203 -0.01868 0.01642
O29 -0.00091 0.00626 0.00596
O30 -0.00228 0.01475 -0.01878
O31 -0.00032 -0.00580 -0.00367
O32 -0.00067 -0.00628 0.00314
O33 -0.00007 0.00079 -0.00245
O34 0.00269 -0.00066 -0.00413
O35 0.00231 -0.01635 -0.00197
O36 -0.00284 0.00145 0.00380
O37 0.00158 0.00086 -0.00268
O38 -0.00286 0.08447 -0.01406
O39 -0.00153 -0.00078 0.00398
O40 -0.00319 0.00331 0.00324
O41 -0.00211 -0.00110 0.00075
O42 -0.00061 -0.00044 0.00137
V1 -0.00010 -0.00260 -0.00188
V2 0.00222 -0.05283 0.05083
V3 -0.00098 0.00757 0.00221
V4 0.00768 0.00284 -0.00467
V5 0.00175 -0.00623 -0.00287
V6 0.00192 0.00318 -0.00067
V7 0.00346 0.00048 0.00184
V8 0.00260 0.00213 -0.00280
V9 0.00398 -0.00073 0.00024
V10 -0.00292 -0.00860 -0.00555
V11 -0.01191 0.01293 0.00465
V12 -0.00450 -0.00325 -0.00227
Nb1 -0.00362 -0.00077 -0.00083
Nb2 -0.00013 -0.00118 -0.00093
Nb3 -0.00553 0.01832 -0.00944
Nb4 0.01328 -0.00208 0.01456
Sn1 0.00072 0.00167 -0.00121
Sn2 0.00181 -0.01871 -0.03077

O38 moved by 0.00577 -0.00131 0.01378
O1 -0.00016 0.00835 0.00776
O2 -0.00433 0.00100 -0.00269
O3 -0.00140 -0.00662 -0.00090
O4 0.01021 0.00175 0.00939
O5 -0.00100 -0.00039 0.00128
O6 -0.04577 0.01603 0.06690
O7 -0.00271 -0.00078 0.00357
O8 -0.01248 0.00659 0.02373
O9 -0.00398 0.00357 -0.00110
O10 0.00880 -0.00280 0.02009
O11 0.00917 -0.00450 0.02233
O12 -0.00190 0.00176 0.01338
O13 0.00294 -0.00075 -0.00367
O14 -0.00278 0.01044 -0.00242
O15 0.00097 0.00839 0.00565
O16 0.01432 0.04165 0.00030
O17 0.00023 -0.01014 -0.00591
O18 -0.02784 -0.03561 0.02468
O19 -0.02996 0.01405 -0.00074
O20 -0.00205 -0.00039 0.00378
O21 0.04110 -0.00950 0.02471
O22 0.00460 -0.00248 -0.00673
O23 0.00257 -0.00040 0.00289
O24 0.00574 -0.00407 0.00747
O25 -0.00345 -0.00213 -0.00541
O26 -0.00771 0.00427 -0.02701
O27 -0.00002 0.00003 -0.00015
O28 0.00998 -0.08069 -0.01253
O29 0.00156 -0.00072 -0.00022
O30 0.05092 0.04757 0.00143
O31 -0.00046 -0.00126 -0.00338
O32 -0.00506 -0.00704 0.00064
O33 0.00392 0.00045 -0.00282
O34 0.00945 -0.00136 -0.01442
O35 -0.00334 0.00364 -0.00266
O36 -0.00272 0.00065 0.00473
O37 0.00169 0.00198 -0.01282
O38 -0.18137 0.09821 -0.51423
O39 -0.00404 -0.00060 0.00091
O40 -0.00160 0.00172 0.00823
O41 0.00056 0.00052 -0.00003
O42 0.00104 -0.00496 0.00425
V1 0.00171 -0.00684 -0.00869
V2 0.17248 -0.12133 0.36820
V3 0.00224 0.01102 0.00252
V4 0.03345 0.00260 0.00467
V5 0.00998 -0.01599 0.00602
V6 -0.00294 0.00499 -0.01386
V7 -0.02381 0.01922 -0.00868
V8 0.00167 0.00195 0.00672
V9 -0.00548 -0.02283 0.00719
V10 -0.00233 -0.00140 0.00383
V11 0.00035 0.00713 0.01258
V12 -0.01152 0.00245 -0.01561
Nb1 0.01367 -0.01304 -0.05450
Nb2 -0.00043 0.00164 0.00132
Nb3 -0.00822 0.04005 0.00257
Nb4 -0.01359 -0.01958 0.01039
Sn1 0.00042 -0.00119 -0.01277
Sn2 -0.00129 0.01571 0.04988

O38 moved by -0.00577 0.00131 -0.01378
O1 -0.00054 -0.00546 -0.00048
O2 -0.00833 -0.00175 -0.00727
O3 0.00322 0.00115 -0.00765
O4 0.00341 -0.00015 0.00193
O5 0.00181 -0.00231 -0.00217
O6 0.04819 -0.01842 -0.06861
O7 -0.00157 0.00025 -0.00100
O8 0.00715 -0.00311 -0.01407
O9 0.00929 -0.00137 0.00089
O10 0.00264 -0.00394 -0.00280
O11 -0.00866 0.00241 -0.01581
O12 -0.00631 0.00383 -0.01093
O13 -0.00130 -0.00081 0.00431
O14 -0.00106 0.00552 -0.00274
O15 -0.00162 -0.00485 0.00195
O16 -0.01609 -0.03184 -0.01393
O17 0.00196 0.01011 -0.00194
O18 0.03656 0.02922 -0.01336
O19 0.02890 -0.00904 -0.00236
O20 0.00304 -0.00187 -0.00722
O21 -0.04282 0.01048 -0.02145
O22 -0.01091 0.00346 0.01606
O23 -0.00009 0.00087 -0.00503
O24 0.00143 -0.00380 -0.01057
O25 -0.00500 0.00050 0.00141
O26 0.00082 0.00076 0.01278
O27 0.00320 0.00231 -0.00241
O28 -0.00593 0.06426 0.01565
O29 -0.00067 0.00869 0.00907
O30 -0.05960 -0.04139 -0.00768
O31 -0.00096 -0.00393 -0.00196
O32 0.00856 0.00073 0.00474
O33 -0.00623 0.00179 -0.00235
O34 0.00029 0.00003 0.00127
O35 0.01058 -0.00898 0.00826
O36 -0.00293 0.00221 0.00307
O37 0.00140 -0.00031 0.00708
O38 0.16947 -0.08914 0.48540
O39 0.00171 -0.00002 0.00497
O40 -0.00608 0.00677 -0.00459
O41 -0.00365 -0.00233 0.00111
O42 -0.00207 0.00216 -0.00161
V1 -0.00120 -0.00053 0.00357
V2 -0.15062 0.11312 -0.33157
V3 -0.00521 0.00401 0.00442
V4 -0.03146 -0.00886 -0.01069
V5 -0.00696 0.00339 -0.01177
V6 0.00550 0.00134 0.01191
V7 0.02548 -0.01342 0.01238
V8 -0.00015 0.00019 -0.00909
V9 0.00303 0.01729 -0.01068
V10 0.00262 -0.00774 -0.01452
V11 -0.00696 0.00333 -0.00509
V12 0.00321 -0.00656 0.01001
Nb1 -0.02337 0.01428 0.05536
Nb2 0.00744 -0.00699 -0.00198
Nb3 -0.00040 -0.02116 -0.02234
Nb4 0.02202 0.00018 0.01463
Sn1 0.00126 0.00274 0.00993
Sn2 0.00460 -0.01728 -0.05438

O39 moved by 0.01500 0.00002 -0.00004
O1 -0.00007 0.00212 0.00271
O2 -0.00762 -0.00390 -0.00478
O3 0.00144 0.02741 0.00287
O4 0.01480 0.00655 0.00560
O5 -0.00291 0.00032 -0.00084
O6 0.00479 0.00263 -0.00375
O7 0.01988 -0.01227 0.02754
O8 -0.00540 0.00402 0.00966
O9 -0.00346 0.00351 -0.00775
O10 0.00625 -0.00498 0.00740
O11 0.00261 -0.00119 0.00688
O12 -0.00615 0.00439 -0.00230
O13 0.00184 0.00047 -0.00038
O14 -0.00287 0.01081 -0.00217
O15 0.00025 0.00458 0.00622
O16 -0.00305 0.00403 -0.00753
O17 0.00156 0.00025 -0.00316
O18 0.00372 -0.00391 0.00566
O19 0.00157 0.00125 -0.00073
O20 0.00076 -0.00150 -0.00059
O21 0.00028 0.00000 0.00196
O22 -0.00095 0.00005 0.00314
O23 0.00397 -0.00087 0.00333
O24 0.00597 -0.00458 0.00377
O25 -0.00063 -0.00150 0.00308
O26 -0.00328 0.00224 -0.00524
O27 -0.02460 -0.01444 -0.00570
O28 0.00679 -0.00689 -0.00024
O29 -0.00207 -0.01294 0.00282
O30 -0.00236 0.00422 -0.00300
O31 0.00707 0.01681 0.00325
O32 0.00237 -0.00666 0.00097
O33 0.00463 -0.00143 -0.00188
O34 -0.00154 0.00357 0.00842
O35 -0.00375 0.00023 0.00155
O36 0.02310 -0.00925 -0.01452
O37 0.01280 -0.00240 0.01197
O38 0.00137 -0.00201 -0.00739
O39 -0.15716 0.03435 -0.11238
O40 -0.00188 0.00379 0.00005
O41 -0.00399 -0.00343 0.00242
O42 0.00074 -0.00820 0.00070
V1 0.00771 0.00131 -0.00724
V2 -0.00152 -0.00371 0.00845
V3 0.06666 -0.01305 0.05384
V4 0.00330 -0.00422 -0.00690
V5 0.00173 -0.00449 -0.01410
V6 0.00210 0.00953 -0.00061
V7 0.00030 0.00426 -0.00257
V8 0.06156 -0.00775 0.02188
V9 -0.00069 -0.00134 -0.00133
V10 -0.00164 0.00454 0.00368
V11 0.00057 -0.00697 -0.00271
V12 -0.01604 0.00009 0.01098
Nb1 -0.00397 -0.01609 0.00213
Nb2 -0.00338 -0.00228 -0.00499
Nb3 -0.01004 0.01278 -0.00412
Nb4 0.01086 -0.01142 0.00519
Sn1 -0.01219 0.00114 -0.00421
Sn2 -0.00012 0.00243 0.00500

O39 moved by -0.01500 -0.00002 0.00004
O1 -0.00065 0.00054 0.00448
O2 -0.00502 0.00317 -0.00523
O3 0.00036 -0.03305 -0.01163
O4 -0.00126 -0.00504 0.00564
O5 0.00377 -0.00306 -0.00010
O6 -0.00125 -0.00540 0.00071
O7 -0.02417 0.01150 -0.02432
O8 0.00030 -0.00066 -0.00043
O9 0.00884 -0.00141 0.00750
O10 0.00526 -0.00166 0.01012
O11 -0.00222 -0.00086 -0.00057
O12 -0.00192 0.00113 0.00484
O13 -0.00039 -0.00200 0.00112
O14 -0.00097 0.00514 -0.00300
O15 -0.00098 -0.00158 0.00124
O16 0.00110 0.00583 -0.00624
O17 0.00060 -0.00029 -0.00466
O18 0.00486 -0.00273 0.00582
O19 -0.00266 0.00372 -0.00265
O20 0.00018 -0.00076 -0.00277
O21 -0.00151 0.00099 0.00171
O22 -0.00567 0.00099 0.00663
O23 -0.00152 0.00131 -0.00549
O24 0.00107 -0.00326 -0.00719
O25 -0.00775 -0.00011 -0.00692
O26 -0.00373 0.00275 -0.00938
O27 0.02769 0.01660 0.00321
O28 -0.00258 -0.00831 0.00401
O29 0.00260 0.01983 0.00596
O30 -0.00735 0.00146 -0.00318
O31 -0.00834 -0.02076 -0.00840
O32 0.00071 -0.00057 0.00456
O33 -0.00643 0.00343 -0.00312
O34 0.01159 -0.00499 -0.02220
O35 0.01025 -0.00508 0.00396
O36 -0.02978 0.01261 0.02323
O37 -0.01083 0.00455 -0.01888
O38 0.00287 -0.00337 -0.00169
O39 0.16239 -0.03658 0.12415
O40 -0.00589 0.00477 0.00331
O41 0.00130 0.00201 -0.00153
O42 -0.00176 0.00544 0.00192
V1 -0.00720 -0.00851 0.00222
V2 0.00881 0.00669 -0.00165
V3 -0.07072 0.02872 -0.04944
V4 -0.00153 -0.00224 0.00129
V5 0.00121 -0.00811 0.00926
V6 0.00049 -0.00317 -0.00137
V7 0.00122 0.00132 0.00646
V8 -0.06493 0.01056 -0.02776
V9 -0.00163 -0.00361 -0.00238
V10 0.00176 -0.01300 -0.01439
V11 -0.00654 0.01637 0.00988
V12 0.00790 -0.00418 -0.01694
Nb1 -0.00596 0.01778 -0.00030
Nb2 0.01058 -0.00280 0.00394
Nb3 0.00207 0.00612 -0.01578
Nb4 -0.00225 -0.00792 0.02010
Sn1 0.01392 0.00046 0.00176
Sn2 0.00172 -0.00074 0.00057

O39 moved by 0.00554 0.01394 0.00009
O1 0.00045 0.00593 0.00444
O2 -0.00646 -0.00020 -0.00496
O3 0.00544 -0.01455 0.00972
O4 0.00658 0.00018 0.00600
O5 0.00184 -0.00181 -0.00049
O6 0.00455 0.00455 0.00157
O7 -0.00700 -0.00111 0.00225
O8 -0.00336 0.00263 0.00655
O9 0.00341 0.00143 0.00158
O10 0.00494 -0.00228 0.00817
O11 0.00100 -0.00107 0.00434
O12 -0.00404 0.00240 0.00105
O13 0.00421 0.00272 -0.00091
O14 -0.00202 0.00903 -0.00240
O15 -0.00030 0.00166 0.00363
O16 -0.00148 0.00413 -0.00747
O17 0.00130 0.00123 -0.00392
O18 0.00429 -0.00320 0.00561
O19 0.00061 0.00206 -0.00149
O20 0.00037 -0.00088 -0.00178
O21 -0.00070 0.00046 0.00159
O22 -0.00266 0.00034 0.00399
O23 0.00067 0.00130 -0.00322
O24 0.00352 -0.00401 -0.00177
O25 -0.00397 -0.00078 -0.00147
O26 -0.00346 0.00270 -0.00715
O27 0.00407 0.00737 -0.01902
O28 0.00553 -0.01063 0.00063
O29 -0.00483 0.01366 0.00176
O30 -0.00365 0.00376 -0.00312
O31 0.00600 0.00274 0.00220
O32 -0.00096 -0.00288 0.00349
O33 -0.00346 0.00238 -0.00265
O34 0.00415 -0.00164 -0.00234
O35 0.00251 -0.00142 0.00287
O36 -0.00446 -0.00042 0.00384
O37 0.00271 -0.00337 0.00048
O38 0.00235 -0.00210 -0.00628
O39 -0.02778 -0.06348 0.05090
O40 -0.00385 0.00416 0.00256
O41 -0.00189 -0.00141 0.00076
O42 -0.00075 -0.00031 0.00146
V1 -0.00578 -0.01073 0.00013
V2 -0.00236 -0.00131 0.00649
V3 0.00055 0.06515 -0.05599
V4 0.00151 -0.00416 -0.00366
V5 0.00074 -0.00548 -0.00434
V6 0.00216 0.00182 -0.00055
V7 0.00088 0.00253 0.00129
V8 0.02485 0.01553 0.00655
V9 0.00059 -0.00534 -0.00214
V10 0.00054 -0.01227 -0.00771
V11 -0.00469 -0.00112 0.00145
V12 -0.00364 -0.00195 -0.00349
Nb1 -0.00572 -0.00547 -0.00524
Nb2 0.00384 -0.00368 0.00094
Nb3 -0.00423 0.01379 -0.00930
Nb4 0.00570 -0.00925 0.01207
Sn1 0.00149 0.00122 -0.00186
Sn2 0.00019 0.00146 0.00439

O39 moved by -0.00554 -0.01394 -0.00009
O1 -0.00117 -0.00322 0.00279
O2 -0.00611 -0.00044 -0.00503
O3 -0.00362 0.00897 -0.01811
O4 0.00698 0.00140 0.00527
O5 -0.00105 -0.00088 -0.00043
O6 -0.00099 -0.00716 -0.00441
O7 0.00239 0.00072 0.00033
O8 -0.00175 0.00075 0.00274
O9 0.00201 0.00070 -0.00176
O10 0.00656 -0.00444 0.00977
O11 -0.00052 -0.00102 0.00210
O12 -0.00416 0.00316 0.00118
O13 -0.00276 -0.00425 0.00164
O14 -0.00183 0.00707 -0.00274
O15 -0.00037 0.00177 0.00395
O16 -0.00043 0.00572 -0.00635
O17 0.00086 -0.00132 -0.00394
O18 0.00419 -0.00356 0.00585
O19 -0.00136 0.00276 -0.00181
O20 0.00054 -0.00135 -0.00152
O21 -0.00052 0.00050 0.00205
O22 -0.00381 0.00069 0.00558
O23 0.00180 -0.00085 0.00109
O24 0.00360 -0.00384 -0.00145
O25 -0.00450 -0.00083 -0.00250
O26 -0.00345 0.00236 -0.00784
O27 -0.00096 -0.00511 0.01690
O28 -0.00136 -0.00460 0.00314
O29 0.00543 -0.00552 0.00713
O30 -0.00633 0.00156 -0.00311
O31 -0.00757 -0.00787 -0.00761
O32 0.00437 -0.00385 0.00198
O33 0.00059 -0.00005 -0.00252
O34 0.00559 0.00037 -0.01077
O35 0.00504 -0.00371 0.00280
O36 -0.00116 0.00323 0.00402
O37 0.00029 0.00505 -0.00617
O38 0.00187 -0.00324 -0.00297
O39 0.02549 0.06096 -0.04209
O40 -0.00390 0.00437 0.00091
O41 -0.00107 -0.00029 0.00025
O42 -0.00027 -0.00270 0.00112
V1 0.00638 0.00349 -0.00521
V2 0.00983 0.00434 0.00045
V3 -0.00378 -0.04842 0.05915
V4 0.00048 -0.00233 -0.00178
V5 0.00199 -0.00698 -0.00146
V6 0.00022 0.00468 -0.00169
V7 0.00075 0.00325 0.00251
V8 -0.02260 -0.01339 -0.00874
V9 -0.00292 0.00028 -0.00147
V10 0.00016 0.00301 -0.00322
V11 -0.00183 0.01127 0.00600
V12 -0.00458 -0.00210 -0.00194
Nb1 -0.00429 0.00705 0.00680
Nb2 0.00331 -0.00163 -0.00184
Nb3 -0.00418 0.00499 -0.01058
Nb4 0.00294 -0.01013 0.01295
Sn1 0.00028 0.00024 -0.00076
Sn2 0.00126 0.00039 0.00138

O39 moved by 0.00577 -0.00131 0.01378
O1 -0.00036 -0.00154 0.00037
O2 -0.00846 -0.00704 -0.00444
O3 0.00702 0.07116 0.01923
O4 0.01745 0.00873 0.00548
O5 -0.00885 0.00201 -0.00077
O6 0.00720 -0.00284 -0.01468
O7 0.06881 -0.02748 0.01018
O8 -0.00838 0.00633 0.01437
O9 -0.00915 0.00644 -0.01798
O10 0.00591 -0.00600 0.00387
O11 0.00534 -0.00089 0.01060
O12 -0.00613 0.00462 0.00077
O13 0.00170 0.00008 -0.00068
O14 -0.00405 0.01612 -0.00073
O15 0.00111 0.00591 0.00883
O16 -0.00560 0.00205 -0.00543
O17 0.00196 0.00035 -0.00192
O18 0.00387 -0.00363 0.00652
O19 0.00162 0.00054 0.00060
O20 0.00085 -0.00177 0.00179
O21 0.00164 -0.00098 0.00318
O22 -0.00250 0.00102 0.00660
O23 0.00790 -0.00355 0.01186
O24 0.00924 -0.00613 0.01365
O25 0.00328 -0.00214 0.00836
O26 -0.00285 0.00223 -0.00282
O27 -0.05347 -0.04602 0.01676
O28 -0.00001 -0.00716 0.00006
O29 0.00060 -0.02969 0.00084
O30 -0.00378 0.00335 -0.00357
O31 0.01010 0.02500 0.00260
O32 -0.00404 -0.00338 0.00183
O33 0.00804 -0.00292 -0.00215
O34 -0.00070 0.00749 0.03408
O35 -0.00545 0.00162 0.00098
O36 0.01313 -0.00495 -0.01783
O37 0.01769 -0.00134 0.01738
O38 -0.00007 -0.00283 -0.00670
O39 -0.17602 0.11743 -0.54924
O40 -0.00073 0.00356 -0.00881
O41 -0.00528 -0.00539 0.00424
O42 0.00075 -0.00809 0.00067
V1 0.02360 0.01686 -0.01651
V2 0.00439 0.00421 0.01245
V3 0.10674 -0.09792 0.47255
V4 0.00553 -0.00700 -0.01243
V5 0.00126 -0.00271 -0.02100
V6 0.00368 0.01225 0.00072
V7 -0.00097 0.00586 -0.00789
V8 0.01156 -0.00357 0.00879
V9 -0.00084 -0.00303 0.00026
V10 -0.00304 0.01422 0.01544
V11 -0.00031 -0.01236 -0.00669
V12 -0.01655 -0.00134 0.00915
Nb1 -0.00813 -0.03522 0.01476
Nb2 -0.01065 -0.00164 -0.01538
Nb3 0.00104 0.00790 0.00161
Nb4 0.01795 -0.01502 -0.01415
Sn1 -0.02556 0.00435 -0.00881
Sn2 0.00095 0.00391 -0.00080

O39 moved by -0.00577 0.00131 -0.01378
O1 -0.00039 0.00415 0.00663
O2 -0.00416 0.00615 -0.00560
O3 -0.00511 -0.07401 -0.02740
O4 -0.00352 -0.00703 0.00567
O5 0.00960 -0.00471 -0.00026
O6 -0.00362 -0.00013 0.01119
O7 -0.07089 0.02624 -0.00776
O8 0.00328 -0.00289 -0.00524
O9 0.01387 -0.00411 0.01671
O10 0.00564 -0.00068 0.01416
O11 -0.00492 -0.00110 -0.00431
O12 -0.00193 0.00096 0.00189
O13 -0.00020 -0.00157 0.00141
O14 0.00011 0.00001 -0.00442
O15 -0.00191 -0.00359 -0.00143
O16 0.00358 0.00787 -0.00825
O17 0.00026 -0.00027 -0.00574
O18 0.00458 -0.00304 0.00498
O19 -0.00313 0.00447 -0.00405
O20 0.00004 -0.00050 -0.00495
O21 -0.00281 0.00196 0.00055
O22 -0.00416 0.00000 0.00340
O23 -0.00531 0.00391 -0.01378
O24 -0.00224 -0.00170 -0.01723
O25 -0.01110 0.00035 -0.01124
O26 -0.00418 0.00281 -0.01233
O27 0.05506 0.04717 -0.01923
O28 0.00396 -0.00800 0.00378
O29 -0.00075 0.03483 0.00780
O30 -0.00596 0.00258 -0.00268
O31 -0.01052 -0.02678 -0.00737
O32 0.00697 -0.00406 0.00383
O33 -0.00997 0.00485 -0.00288
O34 0.01072 -0.00916 -0.04904
O35 0.01192 -0.00638 0.00453
O36 -0.01892 0.00810 0.02659
O37 -0.01662 0.00413 -0.02594
O38 0.00422 -0.00250 -0.00216
O39 0.17342 -0.11026 0.52112
O40 -0.00686 0.00492 0.01179
O41 0.00294 0.00426 -0.00346
O42 -0.00166 0.00493 0.00191
V1 -0.02265 -0.02363 0.01141
V2 0.00312 -0.00123 -0.00567
V3 -0.10341 0.10321 -0.42793
V4 -0.00352 0.00034 0.00695
V5 0.00190 -0.00984 0.01720
V6 -0.00125 -0.00546 -0.00285
V7 0.00223 -0.00056 0.01164
V8 -0.01490 0.00599 -0.01332
V9 -0.00132 -0.00199 -0.00391
V10 0.00320 -0.02171 -0.02516
V11 -0.00564 0.02072 0.01284
V12 0.00795 -0.00252 -0.01482
Nb1 -0.00159 0.03580 -0.01177
Nb2 0.01731 -0.00295 0.01346
Nb3 -0.00892 0.01104 -0.02142
Nb4 -0.00924 -0.00452 0.03949
Sn1 0.02651 -0.00262 0.00658
Sn2 0.00091 -0.00227 0.00609

O40 moved by 0.01500 0.00002 -0.00004
O1 -0.00054 -0.00323 0.00328
O2 -0.00879 -0.00004 -0.00735
O3 0.00110 -0.00550 -0.00497
O4 0.00939 0.01148 0.01011
O5 0.01749 -0.00573 0.01310
O6 0.00408 -0.00295 -0.00487
O7 0.01425 -0.00854 -0.00905
O8 -0.00301 0.00145 0.00545
O9 0.00364 -0.00043 0.00020
O10 0.00546 -0.00201 0.00678
O11 0.00039 -0.00136 0.00382
O12 -0.00322 0.00286 0.00407
O13 0.00123 -0.00527 -0.00172
O14 -0.00169 0.00806 -0.00157
O15 -0.00109 -0.00006 0.00422
O16 -0.00024 0.00460 -0.00534
O17 0.00114 0.00162 -0.00310
O18 0.00459 -0.00294 0.00614
O19 -0.00099 0.00248 -0.00128
O20 -0.00075 -0.00011 0.00104
O21 -0.00080 0.00062 0.00225
O22 -0.03048 0.01381 0.02326
O23 0.00473 -0.00106 0.00500
O24 0.00339 -0.00423 0.00038
O25 -0.00749 0.00048 -0.00458
O26 -0.00294 0.00285 -0.00642
O27 0.00723 0.00585 -0.00336
O28 0.00257 -0.03041 -0.00167
O29 0.00015 0.00336 0.00412
O30 -0.00671 0.00168 -0.00358
O31 0.00705 -0.00625 -0.00851
O32 0.01666 0.00396 0.01325
O33 -0.00688 0.00532 -0.00334
O34 0.00578 -0.00095 -0.00704
O35 0.01018 -0.00454 0.00334
O36 -0.00143 0.00197 0.00257
O37 0.00080 0.00173 -0.00558
O38 0.00290 -0.00376 -0.00249
O39 0.00101 -0.00119 0.00561
O40 -0.15223 0.07561 -0.10903
O41 -0.00134 -0.00069 0.00037
O42 -0.00105 0.00303 0.00179
V1 -0.01457 0.00132 -0.00596
V2 0.00253 0.01152 0.00561
V3 -0.01253 0.00977 0.00283
V4 0.00074 -0.00367 -0.00446
V5 0.00239 -0.00535 -0.00075
V6 0.00289 -0.00008 -0.00017
V7 0.00092 0.00206 0.00115
V8 -0.00313 -0.00037 0.00078
V9 -0.00427 -0.00975 -0.00116
V10 0.00572 0.00083 -0.00342
V11 -0.00869 0.01142 0.01143
V12 -0.00985 -0.00815 -0.00498
Nb1 -0.00625 0.00684 0.00100
Nb2 0.00938 -0.00677 -0.01379
Nb3 0.11690 -0.05142 0.13100
Nb4 0.00215 -0.00847 0.00867
Sn1 0.02111 -0.01185 -0.05235
Sn2 0.00101 0.00056 -0.00072

O40 moved by -0.01500 -0.00002 0.00004
O1 -0.00018 0.00596 0.00396
O2 -0.00374 -0.00064 -0.00263
O3 0.00078 0.00022 -0.00360
O4 0.00409 -0.00997 0.00109
O5 -0.01663 0.00302 -0.01386
O6 -0.00053 0.00016 0.00185
O7 -0.01876 0.00820 0.01184
O8 -0.00209 0.00193 0.00383
O9 0.00178 0.00257 -0.00040
O10 0.00607 -0.00468 0.01108
O11 0.00010 -0.00072 0.00262
O12 -0.00499 0.00271 -0.00184
O13 0.00020 0.00366 0.00243
O14 -0.00216 0.00802 -0.00358
O15 0.00041 0.00346 0.00335
O16 -0.00167 0.00528 -0.00847
O17 0.00102 -0.00172 -0.00475
O18 0.00390 -0.00381 0.00533
O19 0.00022 0.00234 -0.00203
O20 0.00168 -0.00214 -0.00438
O21 -0.00041 0.00034 0.00139
O22 0.02417 -0.01293 -0.01364
O23 -0.00226 0.00152 -0.00713
O24 0.00374 -0.00362 -0.00360
O25 -0.00101 -0.00207 0.00056
O26 -0.00401 0.00218 -0.00851
O27 -0.00409 -0.00352 0.00082
O28 0.00160 0.01522 0.00548
O29 0.00052 0.00462 0.00484
O30 -0.00319 0.00375 -0.00263
O31 -0.00822 0.00126 0.00312
O32 -0.01341 -0.01065 -0.00810
O33 0.00421 -0.00298 -0.00180
O34 0.00392 -0.00037 -0.00610
O35 -0.00282 -0.00056 0.00231
O36 -0.00430 0.00091 0.00530
O37 0.00220 -0.00003 -0.00022
O38 0.00133 -0.00161 -0.00672
O39 -0.00319 0.00054 0.00046
O40 0.14386 -0.06871 0.11766
O41 -0.00160 -0.00100 0.00064
O42 0.00003 -0.00604 0.00079
V1 0.01509 -0.00861 0.00085
V2 0.00491 -0.00842 0.00131
V3 0.00948 0.00515 0.00395
V4 0.00122 -0.00282 -0.00102
V5 0.00036 -0.00710 -0.00497
V6 -0.00050 0.00658 -0.00201
V7 0.00069 0.00371 0.00265
V8 0.00467 0.00240 -0.00322
V9 0.00193 0.00473 -0.00248
V10 -0.00503 -0.01000 -0.00749
V11 0.00230 -0.00130 -0.00394
V12 0.00173 0.00411 -0.00050
Nb1 -0.00387 -0.00538 0.00067
Nb2 -0.00217 0.00146 0.01288
Nb3 -0.12556 0.07190 -0.15548
Nb4 0.00647 -0.01092 0.01637
Sn1 -0.01872 0.01316 0.04922
Sn2 0.00044 0.00127 0.00645

O40 moved by 0.00554 0.01394 0.00009
O1 -0.00068 0.00023 0.00308
O2 0.00326 0.00784 -0.01615
O3 0.00100 -0.00212 -0.00427
O4 0.01594 0.01805 0.01610
O5 0.00367 -0.00461 0.00230
O6 0.00004 -0.00058 0.00031
O7 -0.00261 -0.00375 0.00100
O8 -0.00297 0.00188 0.00469
O9 0.00022 0.00299 -0.00283
O10 0.00687 -0.00339 0.00813
O11 -0.00030 -0.00067 0.00304
O12 -0.00312 0.00266 0.00378
O13 -0.00516 -0.00236 0.00361
O14 -0.00182 0.00699 -0.00276
O15 -0.00052 0.00042 0.00349
O16 -0.00162 0.00410 -0.00690
O17 0.00117 0.00049 -0.00358
O18 0.00506 -0.00219 0.00563
O19 -0.00016 0.00260 -0.00162
O20 0.00290 -0.00221 -0.00522
O21 -0.00137 0.00089 0.00199
O22 -0.00091 -0.00150 0.00295
O23 0.00185 -0.00009 -0.00084
O24 0.00329 -0.00441 -0.00141
O25 -0.00416 -0.00112 -0.00242
O26 -0.00309 0.00245 -0.00522
O27 0.00235 0.00149 -0.00156
O28 -0.00456 0.00082 -0.00675
O29 0.00017 0.00755 0.00547
O30 -0.00296 0.00460 -0.00311
O31 0.00199 -0.00567 -0.00490
O32 -0.00416 -0.01667 0.01477
O33 0.00114 0.01549 0.00215
O34 0.00511 -0.00065 -0.00675
O35 0.00202 -0.00225 0.00268
O36 -0.00048 0.00140 0.00118
O37 0.00215 0.00157 -0.00455
O38 0.00156 -0.00178 -0.00603
O39 -0.00095 -0.00045 0.00319
O40 0.00773 -0.07533 0.01566
O41 -0.00091 -0.00024 0.00038
O42 -0.00133 0.00801 0.00214
V1 -0.00212 -0.00153 -0.00212
V2 0.00469 -0.00600 0.00269
V3 -0.00251 0.00769 0.00314
V4 0.00004 -0.00322 -0.00338
V5 0.00085 -0.00645 -0.00120
V6 -0.00685 -0.00490 0.00060
V7 0.00116 0.00177 0.00150
V8 -0.00197 -0.00023 0.00077
V9 -0.00657 -0.00265 -0.00465
V10 0.00900 -0.01347 -0.00668
V11 0.00077 0.01016 0.00401
V12 -0.01470 -0.01103 -0.00457
Nb1 -0.00108 -0.00092 0.00117
Nb2 0.00193 -0.00067 0.00252
Nb3 -0.01265 0.06060 -0.06102
Nb4 0.00461 -0.00852 0.01243
Sn1 -0.00115 0.01899 0.03157
Sn2 0.00090 -0.00009 0.00238

O40 moved by -0.00554 -0.01394 -0.00009
O1 -0.00002 0.00255 0.00419
O2 -0.01596 -0.00859 0.00637
O3 0.00087 -0.00330 -0.00433
O4 -0.00232 -0.01608 -0.00459
O5 -0.00287 0.00188 -0.00322
O6 0.00357 -0.00224 -0.00339
O7 -0.00154 0.00317 0.00147
O8 -0.00216 0.00150 0.00464
O9 0.00537 -0.00093 0.00287
O10 0.00464 -0.00330 0.00951
O11 0.00080 -0.00143 0.00342
O12 -0.00508 0.00289 -0.00152
O13 0.00668 0.00085 -0.00293
O14 -0.00199 0.00903 -0.00237
O15 -0.00016 0.00304 0.00411
O16 -0.00024 0.00576 -0.00690
O17 0.00098 -0.00055 -0.00429
O18 0.00349 -0.00452 0.00584
O19 -0.00058 0.00223 -0.00166
O20 -0.00201 0.00000 0.00195
O21 0.00015 0.00008 0.00165
O22 -0.00596 0.00272 0.00703
O23 0.00060 0.00057 -0.00130
O24 0.00387 -0.00345 -0.00175
O25 -0.00449 -0.00042 -0.00180
O26 -0.00389 0.00254 -0.00950
O27 0.00086 0.00088 -0.00100
O28 0.00854 -0.01603 0.01033
O29 0.00065 0.00040 0.00345
O30 -0.00676 0.00101 -0.00311
O31 -0.00344 0.00064 -0.00041
O32 0.00738 0.00982 -0.00928
O33 -0.00343 -0.01370 -0.00737
O34 0.00464 -0.00066 -0.00639
O35 0.00485 -0.00271 0.00286
O36 -0.00520 0.00145 0.00663
O37 0.00092 0.00005 -0.00107
O38 0.00271 -0.00362 -0.00316
O39 -0.00132 -0.00017 0.00274
O40 -0.01602 0.08622 -0.01357
O41 -0.00208 -0.00148 0.00065
O42 0.00028 -0.01089 0.00045
V1 0.00263 -0.00582 -0.00300
V2 0.00251 0.00906 0.00421
V3 -0.00061 0.00733 0.00377
V4 0.00179 -0.00324 -0.00223
V5 0.00191 -0.00602 -0.00467
V6 0.00946 0.01132 -0.00272
V7 0.00048 0.00402 0.00230
V8 0.00348 0.00237 -0.00321
V9 0.00424 -0.00237 0.00100
V10 -0.00875 0.00448 -0.00434
V11 -0.00695 -0.00020 0.00364
V12 0.00645 0.00689 -0.00091
Nb1 -0.00921 0.00248 0.00037
Nb2 0.00554 -0.00482 -0.00354
Nb3 0.00552 -0.04363 0.04323
Nb4 0.00389 -0.01081 0.01257
Sn1 0.00280 -0.01818 -0.03505
Sn2 0.00052 0.00191 0.00334

O40 moved by 0.00577 -0.00131 0.01378
O1 -0.00117 -0.00921 0.00136
O2 -0.03677 -0.03312 0.01149
O3 0.00253 0.00420 -0.00242
O4 0.02490 0.03603 0.01434
O5 0.04234 -0.01195 0.02249
O6 0.00965 -0.00484 -0.01330
O7 -0.03149 0.01047 -0.00027
O8 -0.00510 0.00227 0.00969
O9 0.00338 -0.00009 -0.00332
O10 0.00113 -0.00100 -0.01051
O11 0.00126 -0.00156 0.00679
O12 -0.00158 0.00244 0.01094
O13 0.00203 -0.00064 -0.00299
O14 -0.00064 0.00544 0.00045
O15 -0.00269 -0.00162 0.00709
O16 0.00301 0.00463 -0.00213
O17 0.00121 0.00576 -0.00028
O18 0.00649 -0.00188 0.00805
O19 -0.00029 0.00197 0.00024
O20 -0.00865 0.00416 0.01615
O21 -0.00146 0.00118 0.00349
O22 -0.05011 0.02129 0.07047
O23 0.01066 -0.00321 0.01732
O24 0.00525 -0.00479 0.00905
O25 -0.00984 0.00126 -0.00266
O26 -0.00085 0.00319 0.00400
O27 0.00397 0.00273 -0.00186
O28 0.00924 -0.07696 -0.01520
O29 0.00066 0.00564 0.00381
O30 -0.01148 -0.00282 -0.00465
O31 0.00095 -0.00774 -0.00843
O32 0.05645 0.04502 0.00265
O33 -0.00660 0.00833 -0.00737
O34 0.00552 -0.00163 -0.00684
O35 0.00977 -0.00324 0.00285
O36 0.00188 0.00063 -0.00429
O37 -0.00129 0.00016 -0.00431
O38 0.00418 -0.00544 0.00160
O39 -0.00198 0.00078 -0.00549
O40 -0.16441 0.09416 -0.48576
O41 -0.00297 -0.00187 0.00152
O42 -0.00121 0.00292 0.00169
V1 -0.02564 0.01205 -0.01075
V2 -0.00042 0.03293 0.01209
V3 0.00516 -0.00113 0.00931
V4 -0.00249 -0.00192 -0.01481
V5 0.00429 -0.00274 -0.00444
V6 0.03126 0.00726 0.00630
V7 0.00207 0.00030 -0.00353
V8 0.00134 0.00192 0.00757
V9 -0.00691 -0.02134 0.00641
V10 0.00405 -0.00367 0.00269
V11 -0.00590 0.00937 0.01250
V12 -0.02398 -0.01242 -0.00494
Nb1 -0.00913 0.00511 0.00393
Nb2 0.02086 -0.01695 -0.05110
Nb3 0.15337 -0.11814 0.30582
Nb4 -0.00389 -0.00555 -0.00176
Sn1 -0.01041 0.02450 0.08859
Sn2 0.00047 -0.00062 -0.00935

O40 moved by -0.00577 0.00131 -0.01378
O1 0.00044 0.01190 0.00587
O2 0.02392 0.03208 -0.02138
O3 -0.00069 -0.00971 -0.00619
O4 -0.01147 -0.03435 -0.00324
O5 -0.04097 0.00917 -0.02295
O6 -0.00627 0.00210 0.01056
O7 0.02771 -0.01123 0.00250
O8 -0.00012 0.00114 -0.00024
O9 0.00209 0.00222 0.00325
O10 0.01030 -0.00570 0.02755
O11 -0.00079 -0.00053 -0.00036
O12 -0.00666 0.00314 -0.00880
O13 -0.00070 -0.00083 0.00378
O14 -0.00317 0.01039 -0.00565
O15 0.00207 0.00521 0.00048
O16 -0.00496 0.00525 -0.01177
O17 0.00093 -0.00595 -0.00763
O18 0.00211 -0.00479 0.00339
O19 -0.00040 0.00289 -0.00355
O20 0.00977 -0.00649 -0.01983
O21 0.00024 -0.00021 0.00012
O22 0.04456 -0.02064 -0.06206
O23 -0.00822 0.00368 -0.01954
O24 0.00190 -0.00310 -0.01244
O25 0.00140 -0.00288 -0.00142
O26 -0.00602 0.00187 -0.01819
O27 -0.00063 -0.00024 -0.00077
O28 -0.00509 0.06284 0.01954
O29 0.00015 0.00245 0.00514
O30 0.00146 0.00786 -0.00154
O31 -0.00257 0.00274 0.00324
O32 -0.05413 -0.05249 0.00292
O33 0.00449 -0.00595 0.00239
O34 0.00418 0.00035 -0.00625
O35 -0.00294 -0.00171 0.00278
O36 -0.00759 0.00222 0.01214
O37 0.00443 0.00143 -0.00117
O38 0.00002 0.00010 -0.01104
O39 -0.00034 -0.00141 0.01150
O40 0.17318 -0.09990 0.50312
O41 -0.00003 0.00014 -0.00049
O42 0.00016 -0.00577 0.00091
V1 0.02604 -0.01939 0.00575
V2 0.00808 -0.03000 -0.00520
V3 -0.00853 0.01627 -0.00246
V4 0.00427 -0.00437 0.00897
V5 -0.00160 -0.00981 -0.00153
V6 -0.02873 -0.00101 -0.00795
V7 -0.00041 0.00554 0.00738
V8 0.00021 0.00022 -0.01013
V9 0.00441 0.01658 -0.01018
V10 -0.00353 -0.00570 -0.01367
V11 -0.00015 0.00061 -0.00517
V12 0.01596 0.00835 -0.00050
Nb1 -0.00088 -0.00355 -0.00261
Nb2 -0.01400 0.01181 0.05095
Nb3 -0.17574 0.14812 -0.35054
Nb4 0.01257 -0.01375 0.02694
Sn1 0.00936 -0.01962 -0.08001
Sn2 0.00091 0.00240 0.01530

O41 moved by 0.01500 0.00002 -0.00004
O1 -0.00158 0.00801 0.00387
O2 -0.00617 -0.00012 -0.00512
O3 -0.00304 -0.01079 -0.00256
O4 0.00963 0.00084 0.00405
O5 0.00023 -0.00098 -0.00055
O6 0.00385 -0.00284 -0.00987
O7 -0.00271 -0.00051 0.00125
O8 -0.00955 0.00164 0.01265
O9 -0.00282 0.00223 -0.00552
O10 0.00571 -0.00295 0.00743
O11 -0.03254 0.01010 -0.04944
O12 0.00094 0.00155 0.00161
O13 0.00402 0.00212 0.00014
O14 -0.00197 0.00596 -0.00249
O15 0.00087 0.06978 0.02582
O16 0.00566 0.00259 -0.00550
O17 0.00550 0.06804 0.01841
O18 0.01001 -0.00563 0.00700
O19 0.05639 -0.00743 0.00198
O20 0.00204 0.00676 -0.00006
O21 0.05582 -0.01029 0.00284
O22 -0.00130 0.00941 0.00602
O23 0.00313 0.00427 0.00036
O24 0.00489 -0.01054 -0.00074
O25 -0.00285 0.00417 -0.00186
O26 -0.00073 -0.00409 -0.00486
O27 0.00350 0.00287 -0.00115
O28 0.00463 -0.00934 -0.00005
O29 -0.00235 -0.00071 0.00808
O30 -0.00237 0.00235 -0.00453
O31 -0.00116 0.00380 -0.00188
O32 0.00226 -0.00272 0.00263
O33 -0.00265 0.00119 -0.00249
O34 -0.00100 -0.00155 -0.00160
O35 0.00267 -0.00201 0.00252
O36 -0.00119 -0.00031 -0.00339
O37 -0.01932 0.01399 -0.05185
O38 0.00683 -0.00393 -0.00443
O39 -0.00381 0.00040 -0.00042
O40 -0.00379 0.00493 0.00021
O41 -0.31653 -0.23321 0.12317
O42 0.00131 -0.00226 -0.00016
V1 -0.00111 -0.00935 -0.00536
V2 -0.00359 0.00494 0.01090
V3 -0.00134 0.00951 0.00437
V4 0.00145 0.00536 -0.01090
V5 0.13183 0.07028 -0.04356
V6 -0.00026 0.00014 -0.00035
V7 0.14242 0.08452 -0.05310
V8 0.02190 -0.00324 0.01052
V9 -0.00035 -0.00163 0.00035
V10 0.00101 -0.00452 -0.00470
V11 -0.00444 -0.00177 0.00208
V12 -0.01095 0.00039 0.00434
Nb1 0.02931 -0.00330 0.01635
Nb2 -0.02060 -0.08515 0.00597
Nb3 -0.00849 0.00449 -0.00802
Nb4 0.00508 -0.00051 0.00675
Sn1 0.00121 0.00170 0.00137
Sn2 -0.05359 0.01337 -0.00650

O41 moved by -0.01500 -0.00002 0.00004
O1 0.00085 -0.00526 0.00336
O2 -0.00641 -0.00053 -0.00486
O3 0.00491 0.00542 -0.00593
O4 0.00391 0.00073 0.00721
O5 0.00055 -0.00171 -0.00037
O6 -0.00027 0.00003 0.00679
O7 -0.00152 0.00000 0.00130
O8 0.00448 0.00168 -0.00328
O9 0.00825 -0.00012 0.00536
O10 0.00584 -0.00372 0.01040
O11 0.03231 -0.01230 0.05518
O12 -0.00914 0.00400 0.00056
O13 -0.00264 -0.00371 0.00062
O14 -0.00187 0.01013 -0.00264
O15 -0.00129 -0.06677 -0.01866
O16 -0.00768 0.00713 -0.00829
O17 -0.00355 -0.06754 -0.02580
O18 -0.00137 -0.00097 0.00446
O19 -0.05826 0.01216 -0.00521
O20 -0.00107 -0.00904 -0.00337
O21 -0.05600 0.01134 0.00066
O22 -0.00536 -0.00829 0.00379
O23 -0.00074 -0.00378 -0.00259
O24 0.00214 0.00277 -0.00243
O25 -0.00562 -0.00575 -0.00215
O26 -0.00619 0.00900 -0.01003
O27 -0.00030 -0.00050 -0.00141
O28 -0.00053 -0.00585 0.00385
O29 0.00306 0.00851 0.00068
O30 -0.00731 0.00332 -0.00168
O31 -0.00022 -0.00870 -0.00340
O32 0.00081 -0.00446 0.00290
O33 0.00041 0.00093 -0.00262
O34 0.01067 0.00033 -0.01162
O35 0.00429 -0.00299 0.00305
O36 -0.00452 0.00319 0.01126
O37 0.02292 -0.01230 0.04701
O38 -0.00257 -0.00146 -0.00464
O39 0.00166 -0.00106 0.00650
O40 -0.00398 0.00364 0.00315
O41 0.31372 0.23187 -0.12135
O42 -0.00233 -0.00073 0.00273
V1 0.00167 0.00204 0.00034
V2 0.01080 -0.00192 -0.00409
V3 -0.00179 0.00538 0.00238
V4 0.00021 -0.01183 0.00535
V5 -0.13670 -0.09121 0.04128
V6 0.00267 0.00636 -0.00176
V7 -0.13313 -0.07066 0.05247
V8 -0.02062 0.00532 -0.01293
V9 -0.00201 -0.00328 -0.00395
V10 -0.00058 -0.00434 -0.00617
V11 -0.00177 0.01174 0.00540
V12 0.00277 -0.00445 -0.00975
Nb1 -0.03922 0.00485 -0.01477
Nb2 0.02784 0.07970 -0.00686
Nb3 0.00054 0.01435 -0.01183
Nb4 0.00375 -0.01892 0.01826
Sn1 0.00046 -0.00022 -0.00408
Sn2 0.05507 -0.01155 0.01220

O41 moved by 0.00554 0.01394 0.00009
O1 -0.00135 0.01065 0.00388
O2 -0.00564 0.00102 -0.00489
O3 -0.00368 -0.01451 -0.00374
O4 0.00955 0.00018 0.00412
O5 -0.00132 -0.00022 -0.00033
O6 0.00497 -0.00348 -0.01273
O7 -0.00167 -0.00086 0.00186
O8 -0.01397 0.00544 0.00957
O9 -0.00518 0.00280 -0.00840
O10 0.00581 -0.00285 0.00762
O11 -0.03290 0.01308 -0.06109
O12 0.00162 0.00117 0.00153
O13 0.00484 0.00292 0.00000
O14 -0.00346 0.01375 -0.00153
O15 0.01067 0.08899 0.02519
O16 0.00435 -0.00007 -0.00532
O17 0.01788 0.08690 0.01564
O18 0.00867 -0.00808 0.00708
O19 0.06335 -0.02584 0.00980
O20 0.00266 0.00872 0.00002
O21 0.06228 -0.02985 0.01172
O22 -0.00052 0.01137 0.00579
O23 0.00395 0.00561 0.00073
O24 0.00077 -0.00670 0.00140
O25 -0.00209 0.00585 -0.00171
O26 -0.00522 -0.00043 -0.00487
O27 0.00394 0.00325 -0.00113
O28 0.00526 -0.01053 -0.00061
O29 -0.00274 -0.00430 0.00650
O30 -0.00235 0.00204 -0.00458
O31 -0.00097 0.00619 -0.00171
O32 0.00247 -0.00183 0.00263
O33 -0.00188 0.00108 -0.00193
O34 -0.00733 0.00446 -0.00302
O35 0.00162 -0.00136 0.00247
O36 -0.00081 -0.00084 -0.00507
O37 -0.01873 0.01689 -0.06196
O38 0.00741 -0.00432 -0.00463
O39 -0.00457 0.00038 -0.00196
O40 -0.00371 0.00509 0.00011
O41 -0.33216 -0.32696 0.14910
O42 0.00175 -0.00284 -0.00049
V1 -0.00094 -0.01189 -0.00604
V2 -0.00463 0.00644 0.01290
V3 -0.00229 0.01151 0.00527
V4 0.00906 -0.00014 -0.01097
V5 0.12977 0.11783 -0.05397
V6 -0.00123 -0.00072 -0.00024
V7 0.13865 0.13190 -0.06347
V8 0.02491 -0.00336 0.01734
V9 0.00033 -0.00270 -0.00137
V10 0.00012 -0.00301 -0.00342
V11 -0.00454 -0.00462 0.00182
V12 -0.01159 0.00158 0.00585
Nb1 0.03443 -0.00316 0.02634
Nb2 -0.02799 -0.10698 0.00751
Nb3 -0.00972 0.00350 -0.00750
Nb4 0.01432 -0.00632 0.00437
Sn1 0.00194 0.00073 -0.00144
Sn2 -0.06213 0.01749 -0.00803

O41 moved by -0.00554 -0.01394 -0.00009
O1 0.00060 -0.00796 0.00331
O2 -0.00678 -0.00155 -0.00509
O3 0.00557 0.00923 -0.00465
O4 0.00398 0.00136 0.00714
O5 0.00208 -0.00247 -0.00060
O6 -0.00139 0.00067 0.00958
O7 -0.00252 0.00039 0.00071
O8 0.00899 -0.00220 -0.00035
O9 0.01042 -0.00063 0.00794
O10 0.00581 -0.00381 0.01096
O11 0.03261 -0.01525 0.06643
O12 -0.00981 0.00437 0.00066
O13 -0.00353 -0.00457 0.00078
O14 -0.00042 0.00256 -0.00357
O15 -0.01146 -0.08662 -0.01797
O16 -0.00637 0.00977 -0.00843
O17 -0.01546 -0.08584 -0.02318
O18 -0.00015 0.00142 0.00438
O19 -0.06510 0.03156 -0.01348
O20 -0.00175 -0.01098 -0.00336
O21 -0.06272 0.02995 -0.00771
O22 -0.00622 -0.01022 0.00420
O23 -0.00162 -0.00511 -0.00304
O24 0.00619 -0.00096 -0.00458
O25 -0.00616 -0.00749 -0.00192
O26 -0.00168 0.00527 -0.01080
O27 -0.00075 -0.00087 -0.00144
O28 -0.00117 -0.00458 0.00441
O29 0.00336 0.01201 0.00218
O30 -0.00729 0.00386 -0.00169
O31 -0.00032 -0.01099 -0.00362
O32 0.00053 -0.00559 0.00292
O33 -0.00106 0.00120 -0.00330
O34 0.01703 -0.00567 -0.01022
O35 0.00599 -0.00383 0.00317
O36 -0.00490 0.00373 0.01293
O37 0.02229 -0.01517 0.05743
O38 -0.00317 -0.00103 -0.00433
O39 0.00256 -0.00112 0.00819
O40 -0.00404 0.00344 0.00317
O41 0.33005 0.32632 -0.14713
O42 -0.00271 -0.00041 0.00303
V1 0.00154 0.00459 0.00114
V2 0.01185 -0.00357 -0.00610
V3 -0.00087 0.00325 0.00133
V4 -0.00725 -0.00644 0.00577
V5 -0.14117 -0.14239 0.05429
V6 0.00333 0.00744 -0.00220
V7 -0.12357 -0.11506 0.06020
V8 -0.02378 0.00537 -0.01975
V9 -0.00258 -0.00219 -0.00211
V10 0.00067 -0.00587 -0.00723
V11 -0.00195 0.01470 0.00544
V12 0.00336 -0.00550 -0.01123
Nb1 -0.04407 0.00475 -0.02450
Nb2 0.03516 0.10158 -0.00872
Nb3 0.00181 0.01541 -0.01241
Nb4 -0.00538 -0.01329 0.02063
Sn1 -0.00030 0.00066 -0.00123
Sn2 0.06371 -0.01564 0.01363

O41 moved by 0.00577 -0.00131 0.01378
O1 -0.00020 -0.00034 0.00396
O2 -0.00620 -0.00022 -0.00491
O3 0.00178 -0.00247 0.00012
O4 0.00611 0.00069 0.00587
O5 0.00095 -0.00162 -0.00040
O6 0.00077 -0.00109 0.00095
O7 -0.00282 0.00026 0.00151
O8 0.00134 -0.00161 0.00456
O9 0.00621 -0.00015 0.00466
O10 0.00569 -0.00334 0.00973
O11 -0.00906 -0.01228 0.00945
O12 -0.00427 0.00278 0.00117
O13 0.00220 0.00041 0.00000
O14 -0.00154 0.00642 -0.00301
O15 0.00244 -0.00281 -0.00267
O16 -0.00070 0.00583 -0.00716
O17 0.00399 -0.00594 -0.01148
O18 0.00421 -0.00281 0.00548
O19 -0.00341 0.01175 -0.00811
O20 0.00021 -0.00199 -0.00212
O21 -0.00440 0.00994 -0.00499
O22 -0.00327 -0.00062 0.00395
O23 0.00058 -0.00010 -0.00181
O24 0.00197 -0.00194 -0.00380
O25 -0.00508 -0.00122 -0.00293
O26 -0.00472 0.00394 -0.00993
O27 0.00216 0.00171 -0.00144
O28 0.00168 -0.00729 0.00220
O29 0.00228 0.00788 0.01313
O30 -0.00563 0.00258 -0.00291
O31 -0.00077 -0.00339 -0.00246
O32 0.00173 -0.00335 0.00284
O33 -0.00328 0.00197 -0.00243
O34 0.00953 -0.00523 -0.00700
O35 0.00433 -0.00286 0.00292
O36 -0.00338 0.00161 0.00543
O37 -0.01049 -0.00987 -0.00166
O38 0.00207 -0.00267 -0.00440
O39 -0.00013 -0.00056 0.00501
O40 -0.00398 0.00437 0.00222
O41 0.00935 0.03490 -0.06421
O42 -0.00082 -0.00154 0.00148
V1 -0.00013 -0.00292 -0.00176
V2 0.00491 0.00127 0.00166
V3 -0.00237 0.00464 0.00000
V4 -0.00155 -0.00206 0.00225
V5 0.01468 -0.01167 0.03316
V6 0.00148 0.00372 -0.00164
V7 -0.00467 -0.01798 0.04637
V8 -0.00130 0.00348 -0.00668
V9 -0.00011 -0.00301 -0.00191
V10 -0.00051 -0.01004 -0.01186
V11 -0.00401 0.00531 0.00437
V12 -0.00307 -0.00208 -0.00401
Nb1 -0.01136 0.00521 -0.00752
Nb2 0.00695 0.00505 0.00026
Nb3 -0.00363 0.00967 -0.01024
Nb4 0.00097 -0.00824 0.01815
Sn1 0.00140 0.00013 -0.00172
Sn2 0.00489 -0.00021 0.00433

O41 moved by -0.00577 0.00131 -0.01378
O1 -0.00049 0.00315 0.00334
O2 -0.00654 -0.00056 -0.00506
O3 0.00006 -0.00301 -0.00880
O4 0.00744 0.00091 0.00543
O5 -0.00015 -0.00108 -0.00050
O6 0.00276 -0.00170 -0.00388
O7 -0.00146 -0.00083 0.00102
O8 -0.00662 0.00510 0.00496
O9 -0.00056 0.00222 -0.00449
O10 0.00571 -0.00341 0.00723
O11 0.00986 0.01046 -0.00310
O12 -0.00396 0.00278 0.00103
O13 -0.00071 -0.00191 0.00071
O14 -0.00224 0.00938 -0.00216
O15 -0.00311 0.00644 0.01035
O16 -0.00115 0.00404 -0.00670
O17 -0.00186 0.00579 0.00350
O18 0.00441 -0.00386 0.00598
O19 0.00274 -0.00693 0.00492
O20 0.00082 -0.00029 -0.00142
O21 0.00315 -0.00894 0.00853
O22 -0.00322 0.00166 0.00555
O23 0.00187 0.00057 -0.00037
O24 0.00519 -0.00591 0.00067
O25 -0.00361 -0.00032 -0.00144
O26 -0.00213 0.00108 -0.00408
O27 0.00107 0.00067 -0.00113
O28 0.00244 -0.00794 0.00158
O29 -0.00134 0.00020 -0.00408
O30 -0.00430 0.00258 -0.00327
O31 -0.00079 -0.00177 -0.00280
O32 0.00161 -0.00327 0.00263
O33 0.00141 0.00010 -0.00257
O34 0.00028 0.00390 -0.00614
O35 0.00233 -0.00203 0.00261
O36 -0.00232 0.00123 0.00242
O37 0.01338 0.01112 -0.00367
O38 0.00220 -0.00273 -0.00495
O39 -0.00229 0.00005 0.00069
O40 -0.00380 0.00421 0.00129
O41 -0.01273 -0.03687 0.06483
O42 -0.00026 -0.00117 0.00114
V1 0.00061 -0.00445 -0.00336
V2 0.00249 0.00193 0.00528
V3 -0.00065 0.01044 0.00709
V4 0.00326 -0.00421 -0.00824
V5 -0.00988 0.00103 -0.04004
V6 0.00126 0.00255 -0.00011
V7 0.00458 0.02207 -0.04130
V8 0.00286 -0.00128 0.00420
V9 -0.00236 -0.00199 -0.00178
V10 0.00071 0.00094 0.00072
V11 -0.00211 0.00475 0.00334
V12 -0.00506 -0.00214 -0.00151
Nb1 0.00110 -0.00369 0.00878
Nb2 0.00037 -0.01046 -0.00077
Nb3 -0.00455 0.00899 -0.00955
Nb4 0.00750 -0.01099 0.00697
Sn1 0.00031 0.00143 -0.00107
Sn2 -0.00354 0.00199 0.00155

O42 moved by 0.01500 0.00002 -0.00004
O1 0.00089 0.00172 0.00356
O2 -0.02319 0.00479 -0.00604
O3 0.00215 -0.00273 -0.00438
O4 -0.00971 0.00541 0.00529
O5 0.00034 -0.00288 -0.00052
O6 0.00367 -0.00173 -0.00288
O7 -0.00204 -0.00177 0.00122
O8 -0.00111 0.00157 0.00407
O9 0.00958 0.00225 -0.00186
O10 0.00609 -0.01363 0.01574
O11 0.00585 0.00048 0.00070
O12 -0.00349 -0.00740 0.00991
O13 0.00242 0.00078 -0.00047
O14 -0.00216 0.00893 -0.00264
O15 -0.00046 -0.00152 0.00282
O16 -0.00145 0.00447 -0.00613
O17 0.00179 0.00054 -0.00476
O18 0.00657 -0.00180 0.00972
O19 0.00163 0.00163 -0.00070
O20 0.00553 -0.01164 -0.01184
O21 -0.00269 0.00229 0.00074
O22 -0.00204 -0.00032 0.00299
O23 0.00274 -0.00053 -0.00004
O24 0.00300 -0.00446 -0.00164
O25 -0.00541 -0.00054 -0.00392
O26 -0.00303 0.00243 -0.00623
O27 0.00158 -0.00032 -0.00099
O28 0.00191 -0.00710 0.00173
O29 0.00072 0.00438 0.00385
O30 -0.00272 0.00389 0.00007
O31 -0.00061 -0.00412 -0.00344
O32 0.00138 -0.00383 0.00324
O33 -0.00316 0.00276 -0.00405
O34 0.00522 -0.00101 -0.00751
O35 0.00549 -0.00311 0.00354
O36 0.00085 -0.00964 -0.00254
O37 0.00069 0.00098 -0.00460
O38 0.00245 -0.00276 -0.00319
O39 0.00010 -0.00101 0.00364
O40 -0.00444 0.00370 0.00127
O41 0.00033 0.00083 -0.00042
O42 -0.06452 0.08418 0.00539
V1 -0.00135 -0.00132 -0.00353
V2 0.00044 -0.00047 0.00224
V3 -0.00341 0.00991 0.00267
V4 -0.00220 -0.00551 -0.00431
V5 -0.00038 -0.00514 -0.00111
V6 0.04379 -0.03198 -0.00029
V7 -0.00075 -0.00023 0.00632
V8 -0.00107 0.00312 0.00381
V9 0.00125 -0.00310 -0.00646
V10 -0.00137 -0.00746 -0.00142
V11 -0.00484 0.00546 0.00539
V12 0.03708 -0.03063 -0.00734
Nb1 -0.01534 0.00083 -0.00059
Nb2 -0.00009 0.00222 0.00856
Nb3 -0.00411 0.00978 -0.00887
Nb4 0.00501 -0.00961 0.01290
Sn1 0.00308 0.00992 -0.00245
Sn2 0.00351 0.00008 -0.00419

O42 moved by -0.01500 -0.00002 0.00004
O1 -0.00158 0.00108 0.00370
O2 0.01051 -0.00542 -0.00392
O3 -0.00028 -0.00271 -0.00422
O4 0.02326 -0.00390 0.00596
O5 0.00047 0.00018 -0.00040
O6 -0.00007 -0.00109 -0.00017
O7 -0.00221 0.00122 0.00131
O8 -0.00407 0.00183 0.00534
O9 -0.00390 -0.00015 0.00186
O10 0.00553 0.00710 0.00181
O11 -0.00544 -0.00259 0.00582
O12 -0.00480 0.01283 -0.00775
O13 -0.00095 -0.00230 0.00119
O14 -0.00165 0.00703 -0.00251
O15 -0.00021 0.00503 0.00477
O16 -0.00042 0.00539 -0.00770
O17 0.00036 -0.00063 -0.00313
O18 0.00198 -0.00491 0.00176
O19 -0.00237 0.00322 -0.00259
O20 -0.00447 0.00953 0.00836
O21 0.00151 -0.00135 0.00289
O22 -0.00453 0.00139 0.00665
O23 -0.00030 0.00101 -0.00213
O24 0.00414 -0.00339 -0.00152
O25 -0.00322 -0.00101 -0.00033
O26 -0.00396 0.00256 -0.00828
O27 0.00163 0.00269 -0.00157
O28 0.00220 -0.00811 0.00205
O29 0.00010 0.00361 0.00505
O30 -0.00704 0.00157 -0.00626
O31 -0.00087 -0.00094 -0.00183
O32 0.00179 -0.00312 0.00225
O33 0.00111 -0.00064 -0.00104
O34 0.00453 -0.00031 -0.00563
O35 0.00128 -0.00185 0.00205
O36 -0.00664 0.01233 0.01041
O37 0.00239 0.00059 -0.00094
O38 0.00182 -0.00265 -0.00603
O39 -0.00240 0.00044 0.00223
O40 -0.00334 0.00489 0.00215
O41 -0.00335 -0.00257 0.00146
O42 0.06339 -0.08669 -0.00279
V1 0.00186 -0.00603 -0.00156
V2 0.00681 0.00359 0.00468
V3 0.00036 0.00512 0.00428
V4 0.00402 -0.00090 -0.00141
V5 0.00314 -0.00737 -0.00482
V6 -0.04043 0.03597 -0.00192
V7 0.00238 0.00605 -0.00254
V8 0.00261 -0.00098 -0.00628
V9 -0.00363 -0.00184 0.00275
V10 0.00167 -0.00160 -0.00963
V11 -0.00131 0.00453 0.00226
V12 -0.04591 0.02857 0.00206
Nb1 0.00508 0.00071 0.00207
Nb2 0.00741 -0.00763 -0.00925
Nb3 -0.00395 0.00896 -0.01092
Nb4 0.00351 -0.00970 0.01215
Sn1 -0.00140 -0.00838 -0.00024
Sn2 -0.00211 0.00173 0.00999

O42 moved by 0.00554 0.01394 0.00009
O1 -0.00272 0.00053 0.00470
O2 0.04253 0.04535 0.00130
O3 -0.00174 -0.00411 -0.00343
O4 0.05551 0.04750 0.00891
O5 -0.00160 0.00928 -0.00141
O6 0.00267 -0.00305 -0.00038
O7 -0.00465 0.01035 0.00027
O8 -0.00269 0.00036 0.00675
O9 0.00606 -0.00366 0.00199
O10 -0.01927 0.01225 -0.06126
O11 0.00286 -0.00405 0.00230
O12 -0.02371 0.01939 -0.05698
O13 0.00000 -0.00203 0.00077
O14 -0.00093 0.00870 -0.00091
O15 0.00033 0.01757 0.00853
O16 0.00298 0.01058 -0.01109
O17 -0.00337 -0.01365 -0.00420
O18 0.00236 -0.01380 0.00637
O19 -0.00840 0.00472 -0.00572
O20 -0.04279 0.01405 0.06621
O21 0.01170 -0.00448 -0.00267
O22 -0.00899 0.00371 0.01231
O23 -0.00584 0.00365 -0.00543
O24 0.00762 0.00324 -0.00025
O25 -0.00105 -0.00143 0.00401
O26 -0.00298 0.00193 -0.00372
O27 -0.00069 0.00703 -0.00133
O28 0.00256 -0.00351 0.00418
O29 -0.00187 -0.00750 0.00310
O30 -0.00618 -0.00934 0.00035
O31 -0.00085 0.00872 0.00234
O32 0.00632 0.00471 -0.00047
O33 0.01689 -0.00580 -0.00454
O34 0.00240 0.00229 -0.00203
O35 -0.00932 0.00056 -0.00073
O36 -0.04317 0.01196 0.05896
O37 0.00373 0.00091 0.00383
O38 0.00183 -0.00353 -0.00760
O39 -0.00724 0.00307 -0.00039
O40 0.00031 0.01150 0.00464
O41 -0.00167 -0.00118 0.00037
O42 0.05594 -0.50291 -0.03668
V1 0.00874 -0.01422 0.00091
V2 0.00361 0.00616 0.00152
V3 0.00874 -0.00336 0.00711
V4 0.00057 0.00252 -0.00762
V5 0.00559 -0.01531 -0.00926
V6 -0.01495 0.23197 0.01624
V7 -0.00567 0.01720 0.00730
V8 0.01336 -0.01036 -0.02644
V9 -0.00539 0.00494 0.02384
V10 -0.00858 0.01302 -0.00408
V11 0.00336 -0.00218 -0.00210
V12 -0.01787 0.17200 0.00576
Nb1 -0.00834 0.00999 -0.00280
Nb2 0.02594 -0.01900 -0.04119
Nb3 -0.00756 -0.00069 -0.01477
Nb4 -0.00008 -0.01672 0.01021
Sn1 -0.02286 -0.06536 0.00722
Sn2 -0.00151 0.00953 0.03719

O42 moved by -0.00554 -0.01394 -0.00009
O1 0.00201 0.00206 0.00252
O2 -0.05434 -0.04532 -0.01117
O3 0.00364 -0.00113 -0.00512
O4 -0.04287 -0.04672 0.00225
O5 0.00260 -0.01205 0.00053
O6 0.00099 0.00023 -0.00273
O7 0.00022 -0.01083 0.00222
O8 -0.00244 0.00300 0.00257
O9 -0.00066 0.00571 -0.00187
O10 0.03020 -0.01902 0.07733
O11 -0.00221 0.00202 0.00401
O12 0.01595 -0.01380 0.06031
O13 0.00135 0.00040 -0.00001
O14 -0.00285 0.00713 -0.00423
O15 -0.00100 -0.01403 -0.00091
O16 -0.00485 -0.00071 -0.00268
O17 0.00549 0.01340 -0.00371
O18 0.00591 0.00706 0.00486
O19 0.00772 0.00015 0.00248
O20 0.04322 -0.01661 -0.06883
O21 -0.01290 0.00554 0.00623
O22 0.00237 -0.00264 -0.00259
O23 0.00829 -0.00319 0.00329
O24 -0.00045 -0.01107 -0.00270
O25 -0.00755 -0.00013 -0.00822
O26 -0.00404 0.00305 -0.01116
O27 0.00390 -0.00468 -0.00123
O28 0.00153 -0.01149 -0.00039
O29 0.00275 0.01555 0.00583
O30 -0.00325 0.01503 -0.00644
O31 -0.00066 -0.01378 -0.00766
O32 -0.00325 -0.01193 0.00602
O33 -0.01906 0.00782 -0.00041
O34 0.00736 -0.00359 -0.01113
O35 0.01610 -0.00555 0.00620
O36 0.03842 -0.00896 -0.05249
O37 -0.00067 0.00069 -0.00938
O38 0.00248 -0.00188 -0.00149
O39 0.00495 -0.00364 0.00620
O40 -0.00814 -0.00293 -0.00151
O41 -0.00123 -0.00044 0.00061
O42 -0.05657 0.49713 0.03939
V1 -0.00832 0.00706 -0.00598
V2 0.00332 -0.00330 0.00524
V3 -0.01175 0.01820 -0.00019
V4 0.00150 -0.00877 0.00216
V5 -0.00289 0.00272 0.00333
V6 0.01344 -0.20491 -0.01585
V7 0.00714 -0.01144 -0.00323
V8 -0.01194 0.01260 0.02431
V9 0.00292 -0.00950 -0.02710
V10 0.00904 -0.02205 -0.00720
V11 -0.00944 0.01224 0.00975
V12 0.01320 -0.19369 -0.01309
Nb1 -0.00193 -0.00844 0.00440
Nb2 -0.01853 0.01370 0.04027
Nb3 -0.00034 0.01937 -0.00487
Nb4 0.00853 -0.00254 0.01471
Sn1 0.02454 0.06691 -0.00989
Sn2 0.00305 -0.00802 -0.03154

O42 moved by 0.00577 -0.00131 0.01378
O1 -0.00001 0.00120 0.00317
O2 -0.01378 0.00219 -0.00671
O3 0.00129 -0.00284 -0.00480
O4 0.00135 0.00399 0.00409
O5 0.00004 -0.00195 -0.00079
O6 0.00363 -0.00205 -0.00401
O7 -0.00199 -0.00103 0.00105
O8 -0.00100 0.00112 0.00233
O9 0.00254 0.00181 -0.00230
O10 0.00620 -0.02100 0.00210
O11 -0.00010 -0.00042 0.00098
O12 -0.00289 -0.01407 -0.00375
O13 0.00007 -0.00129 0.00059
O14 -0.00215 0.00988 -0.00227
O15 -0.00036 0.00102 0.00366
O16 -0.00089 0.00470 -0.00634
O17 0.00136 0.00140 -0.00375
O18 0.01159 -0.00206 0.01308
O19 0.00028 0.00193 -0.00116
O20 0.00305 0.00416 -0.00869
O21 -0.00412 0.00032 0.00385
O22 -0.00345 0.00066 0.00521
O23 0.00141 0.00011 -0.00118
O24 0.00329 -0.00425 -0.00231
O25 -0.00434 -0.00070 -0.00159
O26 -0.00228 0.00227 -0.00379
O27 0.00188 0.00086 -0.00155
O28 0.00181 -0.00568 0.00227
O29 0.00040 0.00488 0.00470
O30 0.00150 0.00334 0.00302
O31 -0.00067 -0.00285 -0.00271
O32 0.00178 -0.00358 0.00323
O33 -0.00382 0.00084 -0.00053
O34 0.00479 -0.00072 -0.00643
O35 0.00391 -0.00279 0.00317
O36 -0.00081 0.00818 -0.00293
O37 0.00134 0.00084 -0.00243
O38 0.00310 -0.00307 -0.00119
O39 -0.00068 -0.00052 0.00316
O40 -0.00404 0.00398 0.00148
O41 -0.00208 -0.00135 0.00077
O42 -0.02905 0.04294 -0.04586
V1 -0.00032 -0.00272 -0.00196
V2 -0.00272 -0.00119 0.00113
V3 -0.00251 0.00854 0.00375
V4 -0.00584 -0.00637 -0.00526
V5 0.00122 -0.00535 -0.00344
V6 0.01992 -0.01452 0.03499
V7 0.00494 0.00120 0.00231
V8 0.00046 0.00121 -0.00065
V9 -0.00186 -0.00066 -0.00689
V10 0.00417 -0.00606 -0.00505
V11 -0.00314 0.00573 0.00309
V12 0.00896 -0.01479 0.03067
Nb1 -0.00703 0.00096 0.00528
Nb2 0.00303 -0.00299 0.00049
Nb3 -0.00378 0.00881 -0.01061
Nb4 0.00473 -0.01017 0.01227
Sn1 0.00152 0.00411 -0.00095
Sn2 0.00013 0.00384 -0.00404

O42 moved by -0.00577 0.00131 -0.01378
O1 -0.00067 0.00161 0.00415
O2 0.00085 -0.00304 -0.00330
O3 0.00056 -0.00267 -0.00379
O4 0.01230 -0.00238 0.00725
O5 0.00074 -0.00075 -0.00010
O6 -0.00014 -0.00072 0.00117
O7 -0.00229 0.00045 0.00149
O8 -0.00432 0.00233 0.00733
O9 0.00315 0.00024 0.00259
O10 0.00508 0.01465 0.01443
O11 0.00060 -0.00167 0.00549
O12 -0.00528 0.01928 0.00586
O13 0.00141 -0.00022 0.00013
O14 -0.00160 0.00579 -0.00292
O15 -0.00029 0.00255 0.00393
O16 -0.00100 0.00514 -0.00753
O17 0.00078 -0.00150 -0.00418
O18 -0.00273 -0.00450 -0.00146
O19 -0.00099 0.00297 -0.00213
O20 -0.00189 -0.00645 0.00485
O21 0.00290 0.00062 -0.00022
O22 -0.00303 0.00038 0.00425
O23 0.00102 0.00036 -0.00103
O24 0.00386 -0.00362 -0.00085
O25 -0.00440 -0.00082 -0.00289
O26 -0.00451 0.00278 -0.00966
O27 0.00136 0.00152 -0.00103
O28 0.00231 -0.00961 0.00150
O29 0.00050 0.00312 0.00416
O30 -0.01161 0.00164 -0.00934
O31 -0.00090 -0.00228 -0.00252
O32 0.00162 -0.00285 0.00223
O33 0.00244 0.00113 -0.00444
O34 0.00499 -0.00054 -0.00675
O35 0.00238 -0.00199 0.00233
O36 -0.00491 -0.00539 0.01092
O37 0.00185 0.00065 -0.00297
O38 0.00115 -0.00235 -0.00824
O39 -0.00175 0.00000 0.00258
O40 -0.00374 0.00461 0.00213
O41 -0.00097 -0.00039 0.00027
O42 0.02791 -0.04529 0.04837
V1 0.00079 -0.00465 -0.00317
V2 0.01022 0.00451 0.00581
V3 -0.00052 0.00656 0.00329
V4 0.00734 0.00017 -0.00100
V5 0.00153 -0.00723 -0.00258
V6 -0.01653 0.01762 -0.03656
V7 -0.00322 0.00462 0.00154
V8 0.00108 0.00097 -0.00185
V9 -0.00071 -0.00437 0.00315
V10 -0.00420 -0.00290 -0.00610
V11 -0.00282 0.00424 0.00464
V12 -0.01754 0.01327 -0.03604
Nb1 -0.00323 0.00055 -0.00422
Nb2 0.00428 -0.00237 -0.00076
Nb3 -0.00443 0.00981 -0.00920
Nb4 0.00375 -0.00901 0.01290
Sn1 0.00023 -0.00250 -0.00189
Sn2 0.00119 -0.00206 0.00999

V1 moved by 0.01500 0.00002 -0.00004
O1 0.04990 -0.01501 -0.00071
O2 -0.03174 -0.01414 -0.00702
O3 -0.00324 -0.03502 -0.01113
O4 0.00683 0.01882 0.00287
O5 0.36724 -0.12872 0.00668
O6 -0.00027 -0.00408 -0.00038
O7 -0.03596 0.00821 -0.00086
O8 0.00117 -0.00633 0.00040
O9 0.00657 -0.00152 0.00170
O10 -0.00007 0.00200 0.00634
O11 0.00014 -0.00134 0.00255
O12 -0.00083 0.01114 0.00304
O13 0.00123 -0.00111 -0.00121
O14 -0.00368 0.00059 0.00278
O15 -0.00245 -0.00314 -0.00230
O16 0.00139 0.00854 -0.00224
O17 0.00132 0.00645 -0.00488
O18 0.00244 -0.00448 0.00628
O19 0.00427 0.00025 -0.00155
O20 -0.01435 0.00665 0.00074
O21 -0.00587 0.00395 0.00182
O22 0.00217 -0.00249 -0.00784
O23 0.06171 -0.01816 0.07359
O24 -0.00735 -0.00093 0.01047
O25 -0.00911 0.00067 -0.00743
O26 -0.00215 0.00147 -0.00363
O27 0.13976 0.09111 -0.05130
O28 0.00045 -0.00476 0.00316
O29 0.00051 0.00134 0.00403
O30 -0.00524 0.00309 -0.00316
O31 0.00308 -0.00182 -0.00428
O32 -0.00134 -0.00477 0.00406
O33 -0.00052 0.00013 -0.00269
O34 -0.00054 0.00160 0.00275
O35 0.00291 -0.00191 0.00368
O36 0.00570 0.00048 -0.00329
O37 0.00118 0.00103 -0.00450
O38 0.00228 -0.00241 -0.00319
O39 0.00636 -0.00994 0.02404
O40 -0.01865 0.00776 -0.01953
O41 -0.00288 -0.00165 0.00060
O42 -0.00214 0.00852 0.00231
V1 -0.75135 0.03065 -0.02753
V2 0.00602 0.00069 0.00178
V3 0.07367 0.07736 -0.02760
V4 0.00054 0.00846 -0.00802
V5 0.00182 0.00034 0.00324
V6 0.03061 -0.00562 -0.00469
V7 0.00433 -0.00355 0.00157
V8 -0.00956 0.00389 -0.00822
V9 0.00039 -0.00340 -0.00548
V10 -0.00037 0.00021 -0.00366
V11 -0.00475 0.00462 0.00818
V12 -0.01565 -0.02459 0.00367
Nb1 -0.00602 0.03575 0.00329
Nb2 0.02791 -0.01085 0.03783
Nb3 0.00122 0.00692 0.00191
Nb4 0.01474 -0.01284 -0.01702
Sn1 0.10762 -0.02471 0.02220
Sn2 -0.00140 -0.00339 -0.00216

V1 moved by -0.01500 -0.00002 0.00004
O1 -0.05183 0.01842 0.00796
O2 0.01954 0.01363 -0.00291
O3 0.00502 0.02940 0.00257
O4 0.00675 -0.01735 0.00842
O5 -0.39705 0.14109 -0.00848
O6 0.00404 0.00105 -0.00299
O7 0.03214 -0.00898 0.00350
O8 -0.00652 0.00979 0.00912
O9 -0.00145 0.00366 -0.00212
O10 0.01161 -0.00862 0.01189
O11 0.00048 -0.00085 0.00407
O12 -0.00738 -0.00575 -0.00087
O13 0.00021 -0.00039 0.00191
O14 -0.00020 0.01578 -0.00799
O15 0.00190 0.00666 0.00986
O16 -0.00336 0.00128 -0.01161
O17 0.00088 -0.00660 -0.00298
O18 0.00597 -0.00231 0.00515
O19 -0.00508 0.00457 -0.00177
O20 0.01517 -0.00877 -0.00448
O21 0.00479 -0.00307 0.00182
O22 -0.00875 0.00359 0.01787
O23 -0.06033 0.01950 -0.07516
O24 0.01455 -0.00694 -0.01395
O25 0.00076 -0.00228 0.00354
O26 -0.00486 0.00353 -0.01155
O27 -0.12868 -0.07888 0.04378
O28 0.00370 -0.01054 0.00061
O29 0.00016 0.00656 0.00491
O30 -0.00449 0.00253 -0.00303
O31 -0.00443 -0.00303 -0.00095
O32 0.00453 -0.00228 0.00146
O33 -0.00229 0.00219 -0.00245
O34 0.01030 -0.00295 -0.01597
O35 0.00449 -0.00319 0.00194
O36 -0.01147 0.00236 0.01123
O37 0.00181 0.00064 -0.00124
O38 0.00195 -0.00297 -0.00603
O39 -0.00863 0.00931 -0.01813
O40 0.01113 0.00069 0.02321
O41 -0.00010 -0.00010 0.00043
O42 0.00112 -0.01153 0.00028
V1 0.77855 -0.06678 0.02871
V2 0.00113 0.00242 0.00532
V3 -0.07667 -0.06164 0.03420
V4 0.00166 -0.01523 0.00263
V5 0.00094 -0.01279 -0.00902
V6 -0.02829 0.01197 0.00225
V7 -0.00283 0.00945 0.00212
V8 0.01117 -0.00180 0.00575
V9 -0.00266 -0.00164 0.00178
V10 0.00109 -0.00940 -0.00712
V11 -0.00168 0.00530 -0.00068
V12 0.00752 0.02075 -0.00921
Nb1 -0.00348 -0.03277 -0.00181
Nb2 -0.02201 0.00575 -0.03877
Nb3 -0.00942 0.01194 -0.02208
Nb4 -0.00609 -0.00659 0.04246
Sn1 -0.10789 0.02687 -0.02537
Sn2 0.00287 0.00533 0.00800

V1 moved by 0.00554 0.01394 0.00009
O1 -0.00569 0.21482 0.14124
O2 -0.00719 0.00493 -0.00559
O3 -0.01142 -0.07488 -0.01540
O4 0.00837 0.00253 0.00554
O5 0.01702 0.03991 -0.00138
O6 0.00993 -0.01723 -0.01833
O7 -0.03140 0.00566 0.00014
O8 -0.01615 -0.00861 0.02354
O9 -0.01350 -0.00536 -0.01612
O10 0.00662 0.00115 0.01063
O11 0.00900 -0.01413 0.01861
O12 0.00167 -0.00560 0.00035
O13 0.00254 0.00224 -0.00416
O14 -0.00541 0.01995 0.00034
O15 0.00098 0.00596 -0.00072
O16 0.00071 0.00491 -0.00841
O17 0.00253 0.00611 -0.00286
O18 -0.00121 -0.00822 0.00498
O19 -0.00118 0.00044 -0.00365
O20 0.00443 0.00176 -0.00456
O21 0.00473 -0.00251 0.00177
O22 -0.00412 0.00212 0.00727
O23 0.01024 0.05095 -0.03909
O24 0.00154 -0.00336 -0.00735
O25 -0.00265 0.00071 -0.00050
O26 -0.00256 0.00183 -0.00281
O27 0.13058 0.13704 -0.06004
O28 0.00203 -0.01531 0.00198
O29 -0.00063 -0.00566 0.00184
O30 -0.00269 0.00340 -0.00286
O31 0.00152 0.00908 0.00385
O32 0.00102 -0.00090 0.00432
O33 -0.00386 0.00259 -0.00260
O34 0.00386 0.00031 -0.00219
O35 0.00141 0.00015 0.00087
O36 0.00017 -0.00374 0.00559
O37 0.00267 0.00006 -0.00101
O38 0.00147 -0.00338 -0.00700
O39 0.00621 -0.01291 0.02833
O40 -0.00487 0.00588 0.00755
O41 -0.00730 -0.00731 0.00293
O42 0.00108 -0.00930 0.00064
V1 -0.24687 -0.60036 -0.00951
V2 -0.00342 0.01047 0.01324
V3 0.09066 0.11301 -0.02928
V4 0.01671 -0.00555 -0.01941
V5 0.00652 -0.00034 -0.00046
V6 -0.00199 0.00062 0.00035
V7 -0.00337 0.00891 -0.01250
V8 -0.00954 0.00737 -0.01557
V9 -0.00067 -0.00707 -0.00484
V10 0.00635 -0.00051 0.01024
V11 -0.00356 -0.00977 0.00700
V12 -0.01525 0.01119 -0.00620
Nb1 0.04089 0.16744 -0.00829
Nb2 -0.00502 -0.01592 0.00031
Nb3 -0.00215 0.00965 -0.01613
Nb4 0.00698 -0.01934 0.01178
Sn1 0.01584 -0.00632 0.00251
Sn2 -0.00257 0.01049 0.01107

V1 moved by -0.00554 -0.01394 -0.00009
O1 0.00729 -0.23060 -0.14694
O2 -0.00557 -0.00573 -0.00440
O3 0.01320 0.06968 0.00692
O4 0.00533 -0.00059 0.00567
O5 -0.01478 -0.04323 -0.00052
O6 -0.00620 0.01435 0.01502
O7 0.02705 -0.00617 0.00239
O8 0.01132 0.01228 -0.01459
O9 0.01895 0.00752 0.01599
O10 0.00485 -0.00771 0.00752
O11 -0.00856 0.01214 -0.01227
O12 -0.00962 0.01093 0.00197
O13 -0.00108 -0.00378 0.00496
O14 0.00155 -0.00396 -0.00543
O15 -0.00155 -0.00223 0.00831
O16 -0.00257 0.00504 -0.00534
O17 -0.00039 -0.00646 -0.00502
O18 0.00970 0.00141 0.00646
O19 0.00033 0.00442 0.00031
O20 -0.00344 -0.00402 0.00114
O21 -0.00588 0.00345 0.00186
O22 -0.00259 -0.00099 0.00271
O23 -0.00625 -0.04998 0.03519
O24 0.00552 -0.00445 0.00432
O25 -0.00561 -0.00234 -0.00322
O26 -0.00455 0.00311 -0.01257
O27 -0.11302 -0.12359 0.04999
O28 0.00208 0.00023 0.00182
O29 0.00138 0.01344 0.00712
O30 -0.00675 0.00266 -0.00338
O31 -0.00287 -0.01379 -0.00900
O32 0.00177 -0.00676 0.00133
O33 0.00158 -0.00050 -0.00243
O34 0.00585 -0.00160 -0.01088
O35 0.00546 -0.00515 0.00465
O36 -0.00582 0.00656 0.00229
O37 0.00030 0.00164 -0.00471
O38 0.00283 -0.00203 -0.00201
O39 -0.00843 0.01218 -0.02231
O40 -0.00307 0.00274 -0.00458
O41 0.00431 0.00561 -0.00193
O42 -0.00207 0.00608 0.00192
V1 0.22655 0.60031 0.02894
V2 0.01033 -0.00760 -0.00645
V3 -0.09249 -0.09733 0.03542
V4 -0.01497 -0.00082 0.01448
V5 -0.00364 -0.01225 -0.00531
V6 0.00454 0.00603 -0.00250
V7 0.00505 -0.00304 0.01649
V8 0.01106 -0.00526 0.01295
V9 -0.00150 0.00224 0.00116
V10 -0.00607 -0.00844 -0.02130
V11 -0.00262 0.01960 0.00024
V12 0.00661 -0.01516 0.00058
Nb1 -0.05103 -0.16677 0.00984
Nb2 0.01129 0.01066 -0.00195
Nb3 -0.00546 0.00916 -0.00362
Nb4 0.00165 -0.00006 0.01294
Sn1 -0.01326 0.00757 -0.00493
Sn2 0.00397 -0.00868 -0.00531

V1 moved by 0.00577 -0.00131 0.01378
O1 0.00958 0.06703 0.11005
O2 -0.01981 -0.00935 -0.00412
O3 0.00036 -0.01136 -0.00121
O4 0.00803 0.00895 0.00517
O5 0.16497 -0.06459 0.05082
O6 0.00750 -0.00679 -0.01025
O7 0.00101 -0.00185 0.00170
O8 -0.00810 0.00609 0.02350
O9 -0.00425 -0.00100 -0.00822
O10 0.00956 -0.00511 0.01525
O11 0.01116 -0.00750 0.02280
O12 -0.00128 0.00414 0.00963
O13 0.00061 -0.00003 -0.00486
O14 0.00149 0.00786 -0.00129
O15 -0.01364 -0.02265 -0.00567
O16 0.00653 0.00391 -0.00696
O17 -0.00208 0.03101 -0.00473
O18 0.00329 -0.00332 0.00626
O19 0.00494 -0.00189 -0.00135
O20 -0.03027 0.01260 0.02324
O21 -0.00574 0.00376 0.00231
O22 0.00533 -0.00465 -0.02499
O23 0.04936 -0.06950 0.40172
O24 -0.00138 -0.00282 0.01099
O25 -0.03183 0.00752 -0.03545
O26 -0.00170 0.00256 -0.00789
O27 0.00061 -0.01768 0.04162
O28 0.00321 -0.01257 -0.00013
O29 -0.00012 0.00193 0.00175
O30 -0.00385 0.00323 -0.00387
O31 0.00012 -0.00891 -0.01952
O32 0.00322 -0.00217 0.00081
O33 -0.00560 0.00294 -0.00420
O34 0.00421 -0.00113 -0.00886
O35 0.00571 -0.00229 -0.00056
O36 -0.00419 0.00421 0.00339
O37 -0.00222 0.00194 -0.01148
O38 0.00128 -0.00273 -0.00967
O39 -0.00322 0.00138 -0.00257
O40 -0.01318 0.00737 -0.01456
O41 -0.00417 -0.00312 0.00197
O42 -0.00228 0.00744 0.00315
V1 -0.32730 0.07472 -0.66341
V2 -0.00084 0.00467 0.01310
V3 -0.01027 0.00229 0.00976
V4 -0.00190 -0.00974 -0.00848
V5 0.00281 0.01104 0.00978
V6 0.01956 -0.00088 -0.02573
V7 0.00228 -0.01508 -0.01824
V8 0.00561 -0.00149 0.00821
V9 -0.00256 -0.00415 0.00006
V10 0.00594 -0.00395 0.00636
V11 -0.00221 0.01087 0.04168
V12 -0.00578 -0.01650 -0.00917
Nb1 0.00700 0.05834 -0.02219
Nb2 0.13469 -0.03449 0.09022
Nb3 -0.00958 0.01216 0.01739
Nb4 -0.00423 -0.00697 0.00020
Sn1 0.04526 -0.00824 0.00570
Sn2 -0.00162 0.00455 0.00103

V1 moved by -0.00577 0.00131 -0.01378
O1 -0.00978 -0.06873 -0.10211
O2 0.00686 0.00833 -0.00585
O3 0.00152 0.00598 -0.00723
O4 0.00559 -0.00728 0.00612
O5 -0.16912 0.06368 -0.04871
O6 -0.00396 0.00402 0.00727
O7 -0.00486 0.00112 0.00089
O8 0.00268 -0.00243 -0.01341
O9 0.00966 0.00317 0.00811
O10 0.00180 -0.00173 0.00114
O11 -0.01050 0.00540 -0.01606
O12 -0.00695 0.00148 -0.00738
O13 0.00104 -0.00130 0.00552
O14 -0.00518 0.00773 -0.00390
O15 0.01281 0.02606 0.01314
O16 -0.00826 0.00590 -0.00691
O17 0.00411 -0.03081 -0.00320
O18 0.00543 -0.00321 0.00520
O19 -0.00564 0.00672 -0.00195
O20 0.03086 -0.01471 -0.02674
O21 0.00453 -0.00277 0.00130
O22 -0.01175 0.00560 0.03396
O23 -0.04063 0.06255 -0.36800
O24 0.00844 -0.00501 -0.01383
O25 0.02310 -0.00905 0.03098
O26 -0.00501 0.00255 -0.00546
O27 0.00292 0.01990 -0.04294
O28 0.00095 -0.00283 0.00385
O29 0.00097 0.00620 0.00710
O30 -0.00636 0.00145 -0.00229
O31 -0.00174 0.00372 0.01467
O32 0.00047 -0.00385 0.00451
O33 0.00386 -0.00082 -0.00090
O34 0.00553 -0.00016 -0.00434
O35 0.00084 -0.00255 0.00622
O36 -0.00158 -0.00138 0.00447
O37 0.00534 -0.00043 0.00595
O38 0.00292 -0.00263 0.00010
O39 0.00060 -0.00181 0.00795
O40 0.00554 0.00114 0.01813
O41 0.00110 0.00137 -0.00090
O42 0.00117 -0.00989 -0.00048
V1 0.32519 -0.07132 0.61565
V2 0.00849 -0.00131 -0.00592
V3 0.00661 0.01218 -0.00217
V4 0.00343 0.00347 0.00203
V5 0.00003 -0.02340 -0.01567
V6 -0.01649 0.00696 0.02394
V7 -0.00059 0.02061 0.02185
V8 -0.00382 0.00374 -0.01051
V9 -0.00004 -0.00101 -0.00371
V10 -0.00582 -0.00535 -0.01719
V11 -0.00388 -0.00110 -0.03421
V12 -0.00232 0.01213 0.00361
Nb1 -0.01699 -0.05655 0.02305
Nb2 -0.12575 0.02869 -0.08921
Nb3 0.00083 0.00654 -0.03689
Nb4 0.01253 -0.01210 0.02472
Sn1 -0.04364 0.00991 -0.00823
Sn2 0.00292 -0.00277 0.00490

V2 moved by 0.01500 0.00002 -0.00004
O1 0.00118 0.02062 0.01075
O2 -0.01250 -0.00564 -0.00636
O3 -0.00565 -0.01658 0.00027
O4 0.00606 0.00633 -0.00032
O5 -0.00653 0.00176 -0.00175
O6 0.13295 -0.02422 -0.09321
O7 0.00751 -0.00580 0.00145
O8 -0.01357 0.00846 0.02791
O9 -0.01521 0.00794 -0.01042
O10 0.00034 -0.00820 -0.01068
O11 0.00757 -0.00239 0.01677
O12 -0.00651 0.00441 -0.00675
O13 0.00190 0.00802 -0.00224
O14 -0.00165 0.00423 -0.00258
O15 -0.00040 0.00382 0.00571
O16 -0.00413 -0.00550 -0.00997
O17 0.00235 0.00698 -0.00232
O18 0.01334 0.00573 0.00091
O19 0.00896 -0.00039 0.00185
O20 0.00598 -0.00310 -0.00934
O21 -0.00518 0.00174 -0.00252
O22 -0.00678 0.00290 0.01108
O23 0.00540 -0.00056 0.00424
O24 0.00299 -0.00405 -0.00487
O25 -0.00382 -0.00016 0.00000
O26 0.00156 -0.00373 0.02206
O27 -0.00040 -0.00122 -0.00044
O28 0.04872 -0.04361 0.00007
O29 -0.00721 0.00937 0.00650
O30 0.39824 0.15872 0.05749
O31 -0.00117 -0.00490 -0.00366
O32 0.00232 -0.00588 0.00338
O33 -0.02946 0.00688 -0.00631
O34 0.00196 -0.00130 -0.00553
O35 0.02898 -0.01170 0.00957
O36 -0.00911 0.00406 0.00401
O37 -0.00310 0.00320 0.00600
O38 0.12403 -0.04967 0.11148
O39 -0.00661 -0.00482 0.00524
O40 -0.00491 0.00569 -0.00222
O41 -0.00889 -0.00699 0.00441
O42 -0.00397 0.00016 -0.00416
V1 0.00249 -0.01202 -0.00936
V2 -0.76068 -0.07426 -0.03780
V3 -0.00172 0.02519 0.00045
V4 -0.00548 -0.00141 -0.02831
V5 0.00779 -0.00537 -0.02021
V6 0.00870 0.00690 0.01760
V7 0.00508 0.00226 -0.00584
V8 0.01458 0.00053 -0.00207
V9 0.02479 0.07039 -0.01614
V10 0.03209 -0.02327 0.00349
V11 -0.01770 -0.00094 0.00345
V12 0.01005 -0.01152 0.01417
Nb1 0.04181 -0.02868 -0.08729
Nb2 -0.00247 -0.00740 -0.00163
Nb3 -0.00121 -0.00888 -0.01537
Nb4 0.01010 -0.00339 0.01551
Sn1 -0.00142 0.00116 0.00370
Sn2 -0.01237 0.01013 0.04017

V2 moved by -0.01500 -0.00002 0.00004
O1 -0.00184 -0.01781 -0.00349
O2 -0.00040 0.00469 -0.00362
O3 0.00749 0.01103 -0.00889
O4 0.00758 -0.00451 0.01156
O5 0.00733 -0.00446 0.00087
O6 -0.13410 0.02444 0.09962
O7 -0.01188 0.00524 0.00115
O8 0.00817 -0.00493 -0.01806
O9 0.02067 -0.00585 0.01036
O10 0.01096 0.00137 0.02688
O11 -0.00705 0.00030 -0.01035
O12 -0.00174 0.00119 0.00883
O13 -0.00051 -0.00971 0.00303
O14 -0.00211 0.01137 -0.00264
O15 -0.00023 -0.00017 0.00187
O16 0.00208 0.01523 -0.00400
O17 -0.00021 -0.00712 -0.00560
O18 -0.00446 -0.01213 0.01044
O19 -0.00946 0.00525 -0.00510
O20 -0.00477 0.00072 0.00547
O21 0.00386 -0.00075 0.00608
O22 0.00068 -0.00200 -0.00211
O23 -0.00295 0.00103 -0.00647
O24 0.00415 -0.00381 0.00165
O25 -0.00479 -0.00140 -0.00431
O26 -0.00830 0.00865 -0.03502
O27 0.00367 0.00362 -0.00215
O28 -0.04451 0.02811 0.00383
O29 0.00821 -0.00148 0.00234
O30 -0.38051 -0.13693 -0.05788
O31 -0.00036 -0.00018 -0.00159
O32 0.00100 -0.00037 0.00204
O33 0.02765 -0.00502 0.00128
O34 0.00775 0.00009 -0.00757
O35 -0.02234 0.00672 -0.00394
O36 0.00335 -0.00116 0.00381
O37 0.00619 -0.00150 -0.01126
O38 -0.12019 0.04674 -0.12595
O39 0.00423 0.00437 0.00046
O40 -0.00270 0.00275 0.00623
O41 0.00581 0.00523 -0.00333
O42 0.00283 -0.00279 0.00667
V1 -0.00204 0.00465 0.00428
V2 0.74533 0.05384 0.03411
V3 -0.00122 -0.01024 0.00670
V4 0.00687 -0.00470 0.02172
V5 -0.00504 -0.00727 0.01393
V6 -0.00574 -0.00056 -0.01874
V7 -0.00333 0.00355 0.00967
V8 -0.01299 0.00147 -0.00046
V9 -0.02731 -0.07460 0.01209
V10 -0.03194 0.01450 -0.01435
V11 0.01170 0.01107 0.00402
V12 -0.01809 0.00708 -0.01942
Nb1 -0.05197 0.03022 0.08870
Nb2 0.00950 0.00217 0.00161
Nb3 -0.00741 0.02844 -0.00426
Nb4 -0.00140 -0.01577 0.00971
Sn1 0.00316 0.00039 -0.00673
Sn2 0.01369 -0.00830 -0.03371

V2 moved by 0.00554 0.01394 0.00009
O1 0.00017 -0.00153 0.00122
O2 -0.01357 -0.00862 -0.00427
O3 0.00203 0.00710 -0.00218
O4 0.01746 0.01056 0.00971
O5 0.00303 -0.00250 0.00111
O6 0.02680 0.03466 -0.00458
O7 -0.00796 -0.00211 0.00653
O8 -0.00667 0.00479 0.01201
O9 -0.00059 0.00273 -0.00378
O10 -0.00130 -0.00813 -0.01142
O11 0.00065 -0.00028 0.00383
O12 -0.00369 0.00418 0.00089
O13 0.00942 0.00319 -0.00214
O14 -0.00104 -0.00393 -0.00463
O15 0.00131 0.00394 0.00333
O16 -0.00575 0.01032 -0.01358
O17 0.00130 -0.00335 -0.00487
O18 0.00685 -0.00069 0.00659
O19 -0.00237 0.00733 -0.00133
O20 0.00653 -0.00488 -0.01188
O21 0.00170 0.00110 0.00276
O22 0.02077 -0.01075 -0.02686
O23 0.00191 -0.00073 -0.00245
O24 0.00341 -0.00442 -0.00182
O25 0.00416 -0.00487 0.00751
O26 -0.00225 -0.00290 0.01483
O27 -0.00325 -0.00356 0.00073
O28 -0.01138 0.20525 0.01530
O29 -0.00129 0.01001 0.00607
O30 0.31434 0.18122 0.04840
O31 0.00106 -0.01296 -0.00664
O32 -0.02636 -0.03067 0.00019
O33 -0.01115 -0.00258 -0.00387
O34 0.00218 -0.00085 -0.00677
O35 0.02255 -0.02740 0.01165
O36 -0.00411 0.00354 0.00179
O37 0.00432 0.00539 -0.00352
O38 0.00469 0.05108 -0.05199
O39 -0.00796 -0.00300 0.00854
O40 0.00520 -0.00676 0.02697
O41 -0.00110 0.00062 0.00072
O42 -0.00380 0.00468 -0.00222
V1 0.00014 0.00253 -0.00073
V2 -0.34828 -0.61890 -0.01978
V3 0.00971 0.00841 -0.01042
V4 -0.00182 0.00639 -0.01923
V5 0.00089 -0.01420 -0.00350
V6 0.01135 0.00647 0.01722
V7 0.00007 0.00317 0.00219
V8 0.00779 0.00021 -0.00114
V9 0.04124 0.08136 -0.01558
V10 0.00305 -0.01206 -0.00198
V11 -0.03276 0.02574 -0.00214
V12 -0.00778 -0.01761 0.00333
Nb1 -0.00359 -0.01002 -0.00225
Nb2 -0.01684 0.00920 0.01968
Nb3 -0.01990 0.13378 0.01497
Nb4 0.01108 -0.00237 0.01931
Sn1 -0.00019 0.00501 -0.01989
Sn2 -0.00041 -0.01134 0.00003

V2 moved by -0.00554 -0.01394 -0.00009
O1 -0.00082 0.00466 0.00612
O2 0.00076 0.00777 -0.00573
O3 -0.00031 -0.01291 -0.00638
O4 -0.00397 -0.00900 0.00147
O5 -0.00230 -0.00017 -0.00203
O6 -0.02269 -0.03789 0.00229
O7 0.00384 0.00154 -0.00405
O8 0.00114 -0.00121 -0.00192
O9 0.00576 -0.00047 0.00353
O10 0.01252 0.00128 0.02780
O11 -0.00006 -0.00182 0.00285
O12 -0.00456 0.00140 0.00120
O13 -0.00773 -0.00439 0.00276
O14 -0.00277 0.01974 -0.00053
O15 -0.00198 -0.00059 0.00423
O16 0.00376 -0.00083 -0.00023
O17 0.00089 0.00345 -0.00296
O18 0.00204 -0.00563 0.00474
O19 0.00196 -0.00262 -0.00200
O20 -0.00536 0.00255 0.00815
O21 -0.00313 -0.00009 0.00072
O22 -0.02722 0.01181 0.03638
O23 0.00060 0.00119 0.00032
O24 0.00373 -0.00346 -0.00141
O25 -0.01259 0.00325 -0.01145
O26 -0.00446 0.00796 -0.02807
O27 0.00651 0.00595 -0.00334
O28 0.02050 -0.24158 -0.01390
O29 0.00201 -0.00200 0.00284
O30 -0.30211 -0.17025 -0.05080
O31 -0.00247 0.00774 0.00133
O32 0.03004 0.02488 0.00521
O33 0.00876 0.00488 -0.00130
O34 0.00753 -0.00047 -0.00631
O35 -0.01484 0.02154 -0.00565
O36 -0.00161 -0.00070 0.00608
O37 -0.00127 -0.00378 -0.00194
O38 0.00043 -0.05843 0.04217
O39 0.00578 0.00243 -0.00281
O40 -0.01292 0.01534 -0.02339
O41 -0.00197 -0.00240 0.00034
O42 0.00270 -0.00723 0.00482
V1 0.00033 -0.01004 -0.00441
V2 0.32570 0.64124 0.02583
V3 -0.01287 0.00684 0.01769
V4 0.00341 -0.01272 0.01262
V5 0.00177 0.00187 -0.00252
V6 -0.00850 -0.00032 -0.01850
V7 0.00168 0.00251 0.00148
V8 -0.00626 0.00202 -0.00139
V9 -0.04329 -0.08625 0.01166
V10 -0.00244 0.00265 -0.00870
V11 0.02557 -0.01550 0.00949
V12 -0.00029 0.01334 -0.00877
Nb1 -0.00558 0.01097 0.00204
Nb2 0.02382 -0.01452 -0.02031
Nb3 0.01165 -0.11679 -0.03525
Nb4 -0.00241 -0.01683 0.00575
Sn1 0.00194 -0.00343 0.01729
Sn2 0.00166 0.01347 0.00686

V2 moved by 0.00577 -0.00131 0.01378
O1 -0.00042 -0.01149 -0.00227
O2 -0.00927 -0.00325 -0.00670
O3 0.00549 0.00783 -0.00803
O4 -0.00178 0.00503 -0.00096
O5 0.00230 -0.00189 -0.00168
O6 -0.04368 0.01741 0.11096
O7 -0.00215 0.00158 0.00045
O8 0.00914 -0.00393 -0.01642
O9 0.01715 -0.00479 0.00629
O10 0.00236 -0.00510 0.00028
O11 -0.00818 0.00209 -0.01979
O12 -0.00758 0.00436 -0.01347
O13 -0.00610 -0.00189 0.00677
O14 -0.00072 0.00317 -0.00394
O15 -0.00120 -0.00566 0.00073
O16 -0.01377 -0.01953 -0.01557
O17 0.00061 0.00247 -0.00502
O18 0.02180 0.01505 -0.00590
O19 0.02997 -0.00909 -0.00843
O20 0.00441 -0.00370 -0.01103
O21 -0.02340 0.00775 -0.01002
O22 -0.00328 -0.00013 0.00481
O23 -0.00189 0.00090 -0.00791
O24 0.00133 -0.00287 -0.01236
O25 -0.00659 0.00090 -0.00259
O26 0.00019 0.00202 0.00597
O27 0.00208 0.00155 -0.00165
O28 0.02249 -0.03597 0.03468
O29 -0.00358 0.01118 0.01112
O30 0.17592 0.06634 0.07524
O31 -0.00099 -0.00090 -0.00046
O32 0.00108 -0.00605 0.00375
O33 -0.01056 0.00218 -0.00256
O34 0.00090 -0.00054 -0.00147
O35 0.01330 0.00079 0.01061
O36 -0.00602 0.00366 0.00664
O37 0.00327 0.00032 0.00709
O38 0.16860 -0.12076 0.32403
O39 0.00176 -0.00090 0.01062
O40 -0.00310 0.00425 0.00547
O41 0.00224 0.00314 -0.00192
O42 -0.00284 -0.00274 -0.00261
V1 -0.00043 0.00250 0.00556
V2 -0.30715 0.01956 -0.66084
V3 -0.00671 -0.00063 -0.00164
V4 -0.02330 -0.00695 0.00123
V5 -0.01611 0.00245 -0.00848
V6 0.00572 0.00775 0.01295
V7 0.01630 -0.00852 0.01976
V8 0.00136 -0.00099 -0.01238
V9 0.00406 0.02926 -0.01441
V10 0.00904 -0.00808 -0.02449
V11 0.00029 -0.00609 -0.00446
V12 0.01416 -0.00565 0.01312
Nb1 -0.04697 0.02370 0.07996
Nb2 0.00776 0.00034 0.00947
Nb3 -0.00565 0.01220 -0.01658
Nb4 0.02035 0.00054 0.02107
Sn1 0.00050 -0.00236 0.00444
Sn2 -0.00250 0.01820 0.11301

V2 moved by -0.00577 0.00131 -0.01378
O1 -0.00023 0.01448 0.00964
O2 -0.00359 0.00234 -0.00323
O3 -0.00368 -0.01343 -0.00048
O4 0.01518 -0.00317 0.01216
O5 -0.00157 -0.00076 0.00081
O6 0.04186 -0.01788 -0.11014
O7 -0.00212 -0.00216 0.00218
O8 -0.01473 0.00752 0.02650
O9 -0.01171 0.00692 -0.00618
O10 0.00900 -0.00170 0.01624
O11 0.00884 -0.00423 0.02638
O12 -0.00066 0.00122 0.01575
O13 0.00768 0.00031 -0.00615
O14 -0.00307 0.01251 -0.00127
O15 0.00057 0.00931 0.00686
O16 0.01202 0.02972 0.00182
O17 0.00153 -0.00277 -0.00295
O18 -0.01344 -0.02188 0.01753
O19 -0.03115 0.01419 0.00527
O20 -0.00324 0.00132 0.00726
O21 0.02261 -0.00689 0.01387
O22 -0.00283 0.00101 0.00414
O23 0.00435 -0.00044 0.00575
O24 0.00585 -0.00498 0.00927
O25 -0.00203 -0.00250 -0.00181
O26 -0.00705 0.00303 -0.01951
O27 0.00112 0.00080 -0.00090
O28 -0.01897 0.02138 -0.03202
O29 0.00457 -0.00331 -0.00240
O30 -0.18091 -0.05665 -0.08363
O31 -0.00053 -0.00425 -0.00480
O32 0.00226 -0.00017 0.00158
O33 0.00923 -0.00026 -0.00243
O34 0.00892 -0.00074 -0.01179
O35 -0.00703 -0.00575 -0.00515
O36 0.00022 -0.00077 0.00134
O37 -0.00007 0.00129 -0.01275
O38 -0.17998 0.12808 -0.36366
O39 -0.00424 0.00033 -0.00482
O40 -0.00451 0.00423 -0.00143
O41 -0.00522 -0.00483 0.00293
O42 0.00173 0.00000 0.00523
V1 0.00094 -0.00995 -0.01077
V2 0.33124 -0.03683 0.69999
V3 0.00373 0.01576 0.00860
V4 0.02533 0.00094 -0.00759
V5 0.01911 -0.01526 0.00272
V6 -0.00284 -0.00139 -0.01443
V7 -0.01498 0.01455 -0.01597
V8 0.00022 0.00313 0.00995
V9 -0.00676 -0.03478 0.01077
V10 -0.00913 -0.00076 0.01370
V11 -0.00636 0.01632 0.01221
V12 -0.02204 0.00146 -0.01874
Nb1 0.03701 -0.02239 -0.07971
Nb2 -0.00073 -0.00549 -0.00955
Nb3 -0.00301 0.00742 -0.00304
Nb4 -0.01206 -0.01993 0.00410
Sn1 0.00121 0.00378 -0.00757
Sn2 0.00413 -0.01708 -0.10967

V3 moved by 0.01500 0.00002 -0.00004
O1 -0.00491 -0.03073 -0.00333
O2 -0.00622 0.01724 -0.00724
O3 0.04705 -0.01838 -0.00546
O4 -0.02015 -0.01353 0.00376
O5 -0.03320 0.00746 -0.00214
O6 0.00640 -0.00926 -0.00612
O7 0.38649 -0.14356 0.00920
O8 -0.00444 -0.00098 0.00550
O9 0.00235 0.00080 -0.00093
O10 0.00823 0.00488 0.01141
O11 0.00339 -0.00345 0.00444
O12 -0.00850 0.00724 0.00112
O13 -0.00189 -0.00251 0.00069
O14 -0.00363 0.01222 -0.00116
O15 0.00360 0.00431 0.00333
O16 -0.00383 0.00332 -0.00542
O17 0.00178 -0.00300 -0.00415
O18 0.00419 -0.00272 0.00597
O19 0.00004 0.00256 -0.00031
O20 0.00889 -0.00289 -0.00930
O21 -0.00073 -0.00048 0.00190
O22 -0.00897 0.00338 0.01565
O23 0.01298 -0.00894 0.02393
O24 -0.01071 -0.00074 -0.02255
O25 -0.00414 -0.00040 -0.00306
O26 -0.00341 0.00268 -0.00781
O27 0.12455 0.07865 -0.03887
O28 0.00042 -0.01591 0.00743
O29 0.00057 0.00938 0.00417
O30 -0.00671 0.00158 -0.00298
O31 -0.00280 -0.00979 -0.00999
O32 0.00408 0.00044 0.00778
O33 -0.00782 0.00470 -0.00294
O34 0.00853 -0.00264 -0.01485
O35 0.01090 -0.00521 0.00301
O36 -0.02115 0.01048 0.01108
O37 0.00085 0.00033 -0.00353
O38 0.00347 -0.00383 -0.00109
O39 0.06852 -0.02617 0.08469
O40 -0.01489 0.00754 0.01404
O41 -0.00125 -0.00172 -0.00058
O42 -0.00238 0.01004 0.00208
V1 0.07543 0.06509 -0.03659
V2 0.00312 0.01386 -0.00095
V3 -0.75808 0.07681 -0.04014
V4 0.00330 -0.00501 -0.00362
V5 -0.00150 -0.00673 -0.00224
V6 -0.00958 -0.01898 0.00475
V7 0.00101 0.00810 0.00402
V8 0.01864 -0.00283 0.02530
V9 -0.00358 -0.00622 -0.00521
V10 0.00576 -0.01050 -0.00536
V11 -0.00450 0.01374 0.01105
V12 0.02743 -0.01082 -0.01067
Nb1 -0.00716 0.03306 0.00344
Nb2 -0.01260 -0.00049 -0.01097
Nb3 0.00712 0.00579 -0.04232
Nb4 0.00943 -0.01290 0.02309
Sn1 0.10774 -0.02447 0.02186
Sn2 0.00245 0.00012 -0.00280

V3 moved by -0.01500 -0.00002 0.00004
O1 0.00432 0.03370 0.01057
O2 -0.00644 -0.01786 -0.00276
O3 -0.04415 0.01261 -0.00318
O4 0.03343 0.01504 0.00745
O5 0.03358 -0.00989 0.00112
O6 -0.00251 0.00638 0.00276
O7 -0.36070 0.12791 -0.00573
O8 -0.00088 0.00460 0.00419
O9 0.00291 0.00146 0.00059
O10 0.00329 -0.01141 0.00621
O11 -0.00265 0.00136 0.00220
O12 0.00027 -0.00173 0.00091
O13 0.00341 0.00106 0.00000
O14 -0.00023 0.00390 -0.00397
O15 -0.00426 -0.00094 0.00419
O16 0.00196 0.00655 -0.00842
O17 0.00039 0.00299 -0.00370
O18 0.00426 -0.00406 0.00547
O19 -0.00086 0.00228 -0.00299
O20 -0.00785 0.00063 0.00576
O21 -0.00037 0.00139 0.00172
O22 0.00237 -0.00230 -0.00591
O23 -0.01040 0.00940 -0.02590
O24 0.01762 -0.00701 0.01902
O25 -0.00442 -0.00116 -0.00107
O26 -0.00354 0.00232 -0.00677
O27 -0.12912 -0.08605 0.04098
O28 0.00373 0.00049 -0.00357
O29 0.00013 -0.00151 0.00472
O30 -0.00304 0.00390 -0.00317
O31 0.00135 0.00493 0.00481
O32 -0.00078 -0.00736 -0.00224
O33 0.00552 -0.00249 -0.00214
O34 0.00125 0.00126 0.00137
O35 -0.00399 0.00022 0.00259
O36 0.01571 -0.00783 -0.00302
O37 0.00206 0.00132 -0.00222
O38 0.00080 -0.00157 -0.00812
O39 -0.06909 0.02446 -0.07877
O40 0.00706 0.00106 -0.01034
O41 -0.00171 -0.00001 0.00162
O42 0.00136 -0.01309 0.00048
V1 -0.07493 -0.07314 0.03164
V2 0.00398 -0.01057 0.00793
V3 0.72850 -0.03301 0.04055
V4 -0.00124 -0.00152 -0.00222
V5 0.00429 -0.00566 -0.00357
V6 0.01203 0.02529 -0.00667
V7 0.00049 -0.00228 -0.00035
V8 -0.01622 0.00472 -0.02773
V9 0.00122 0.00120 0.00145
V10 -0.00528 0.00137 -0.00544
V11 -0.00170 -0.00387 -0.00353
V12 -0.03566 0.00698 0.00549
Nb1 -0.00356 -0.03315 -0.00157
Nb2 0.01974 -0.00489 0.01019
Nb3 -0.01533 0.01298 0.02204
Nb4 -0.00087 -0.00652 0.00231
Sn1 -0.10425 0.02530 -0.02394
Sn2 -0.00102 0.00177 0.00870

V3 moved by 0.00554 0.01394 0.00009
O1 -0.01441 -0.06801 -0.00850
O2 -0.00535 0.00036 -0.00520
O3 -0.00413 0.17798 0.13384
O4 0.00671 0.00667 0.00482
O5 -0.02859 0.00504 -0.00111
O6 -0.01309 -0.01100 0.01861
O7 0.00945 0.03967 -0.00078
O8 0.00444 -0.01428 -0.01364
O9 0.01530 -0.01436 0.01905
O10 0.01165 -0.01066 0.00891
O11 -0.01380 -0.00624 -0.01278
O12 -0.00322 0.00777 0.00303
O13 -0.00780 -0.00937 0.00388
O14 -0.00142 0.00023 -0.00262
O15 0.00248 0.01258 0.00985
O16 -0.00123 0.00747 -0.00537
O17 -0.00041 -0.01365 -0.00578
O18 0.00667 -0.00272 0.00607
O19 -0.00126 0.00498 -0.00291
O20 0.00283 -0.00504 0.00208
O21 -0.00397 0.00197 0.00169
O22 -0.00518 0.00141 0.01083
O23 0.01307 -0.01139 0.02835
O24 0.00294 -0.00249 0.00455
O25 -0.00098 -0.00213 0.00153
O26 -0.00396 0.00200 -0.00927
O27 0.11009 0.12096 -0.04636
O28 -0.00147 0.00498 0.00521
O29 0.00140 0.00574 0.00572
O30 -0.01049 -0.00235 -0.00335
O31 -0.00069 -0.00421 -0.00917
O32 0.00352 -0.00319 0.00149
O33 0.00428 -0.00211 -0.00220
O34 0.00413 0.00121 -0.00403
O35 0.00503 -0.00513 0.00127
O36 0.00176 0.00448 0.00089
O37 0.00231 0.00085 -0.00107
O38 0.00321 -0.00339 -0.00002
O39 0.00415 0.05433 -0.04965
O40 -0.00568 0.00474 -0.00364
O41 0.00052 0.00227 -0.00333
O42 0.00101 -0.00893 0.00057
V1 0.09155 0.10108 -0.03905
V2 0.02011 0.00018 -0.01406
V3 -0.21419 -0.55374 0.00529
V4 -0.00684 0.00590 0.00697
V5 0.00024 -0.02022 -0.00134
V6 -0.00893 0.01610 -0.00466
V7 0.00693 0.00819 0.01856
V8 -0.00557 -0.00215 -0.00380
V9 -0.00523 0.00585 0.00365
V10 -0.00334 0.00485 -0.02111
V11 0.00136 0.01528 0.00747
V12 -0.00834 -0.00548 -0.00059
Nb1 0.03532 0.17162 -0.01227
Nb2 -0.01226 0.00629 -0.02274
Nb3 -0.00118 -0.00132 -0.01124
Nb4 0.00508 -0.00924 0.00665
Sn1 0.01452 -0.00598 0.00178
Sn2 0.00095 -0.00428 -0.00097

V3 moved by -0.00554 -0.01394 -0.00009
O1 0.01372 0.07052 0.01560
O2 -0.00739 -0.00140 -0.00476
O3 0.00407 -0.16770 -0.13077
O4 0.00709 -0.00490 0.00645
O5 0.02955 -0.00776 0.00018
O6 0.01647 0.00791 -0.02141
O7 -0.01528 -0.03949 0.00426
O8 -0.00960 0.01771 0.02304
O9 -0.00990 0.01642 -0.01926
O10 -0.00040 0.00415 0.00874
O11 0.01423 0.00410 0.01915
O12 -0.00484 -0.00229 -0.00071
O13 0.00934 0.00789 -0.00316
O14 -0.00241 0.01574 -0.00255
O15 -0.00320 -0.00927 -0.00239
O16 -0.00060 0.00245 -0.00845
O17 0.00257 0.01359 -0.00209
O18 0.00179 -0.00404 0.00538
O19 0.00047 -0.00015 -0.00045
O20 -0.00195 0.00283 -0.00550
O21 0.00273 -0.00098 0.00194
O22 -0.00124 -0.00042 -0.00136
O23 -0.01056 0.01192 -0.03052
O24 0.00432 -0.00537 -0.00749
O25 -0.00750 0.00053 -0.00553
O26 -0.00298 0.00302 -0.00555
O27 -0.12109 -0.12973 0.05102
O28 0.00561 -0.01997 -0.00145
O29 -0.00076 0.00241 0.00325
O30 0.00048 0.00763 -0.00282
O31 -0.00062 -0.00087 0.00395
O32 -0.00013 -0.00362 0.00391
O33 -0.00699 0.00440 -0.00298
O34 0.00556 -0.00258 -0.00924
O35 0.00236 0.00001 0.00446
O36 -0.00758 -0.00156 0.00714
O37 0.00053 0.00091 -0.00501
O38 0.00103 -0.00195 -0.00918
O39 -0.00806 -0.05586 0.05768
O40 -0.00196 0.00375 0.00691
O41 -0.00345 -0.00393 0.00428
O42 -0.00205 0.00604 0.00203
V1 -0.09231 -0.10902 0.03471
V2 -0.01237 0.00271 0.02069
V3 0.23179 0.56447 -0.02150
V4 0.00881 -0.01230 -0.01250
V5 0.00253 0.00776 -0.00408
V6 0.01180 -0.00962 0.00272
V7 -0.00524 -0.00246 -0.01466
V8 0.00792 0.00413 0.00171
V9 0.00296 -0.01084 -0.00735
V10 0.00385 -0.01409 0.01014
V11 -0.00787 -0.00521 -0.00010
V12 -0.00002 0.00139 -0.00508
Nb1 -0.04532 -0.16913 0.01424
Nb2 0.01945 -0.01160 0.02211
Nb3 -0.00738 0.02003 -0.00833
Nb4 0.00341 -0.01008 0.01840
Sn1 -0.01387 0.00770 -0.00455
Sn2 0.00048 0.00607 0.00674

V3 moved by 0.00577 -0.00131 0.01378
O1 -0.00262 -0.00900 0.00529
O2 -0.00447 0.00756 -0.00516
O3 0.01101 0.05853 0.10572
O4 -0.00788 -0.00904 0.00621
O5 0.00203 -0.00238 -0.00008
O6 -0.00464 0.00332 0.01665
O7 0.16637 -0.06871 0.05215
O8 0.00235 -0.00351 -0.00417
O9 0.01583 -0.00623 0.02029
O10 0.00791 -0.00165 0.01628
O11 -0.00498 -0.00301 -0.00363
O12 0.00010 0.00091 0.00751
O13 -0.00215 -0.00297 0.00175
O14 -0.00085 0.00314 -0.00404
O15 0.00092 0.00325 -0.00807
O16 0.00095 0.00621 -0.00874
O17 0.00056 -0.00201 -0.00634
O18 0.00512 -0.00289 0.00514
O19 0.00118 0.00261 -0.00406
O20 -0.00017 0.00127 -0.00310
O21 -0.00499 0.00226 0.00045
O22 -0.00118 -0.00021 0.00041
O23 -0.00091 0.00140 -0.00539
O24 -0.00512 -0.00090 -0.01584
O25 -0.01150 0.00157 -0.01331
O26 -0.00407 0.00242 -0.01250
O27 0.00037 -0.01855 0.04184
O28 0.00661 -0.00795 0.00287
O29 -0.00033 0.02677 0.00627
O30 -0.00522 0.00264 -0.00294
O31 -0.00895 -0.02261 -0.00995
O32 0.01038 -0.00454 0.00247
O33 -0.00741 0.00386 -0.00277
O34 0.01144 -0.00544 -0.03045
O35 0.00972 -0.00658 0.00315
O36 -0.03052 0.01285 0.02619
O37 -0.00883 0.00339 -0.01851
O38 0.00392 -0.00230 -0.00520
O39 0.07309 -0.09057 0.44562
O40 -0.00864 0.00527 0.01334
O41 -0.00075 0.00010 -0.00331
O42 -0.00219 0.00815 0.00265
V1 -0.00484 -0.00501 0.00215
V2 -0.00068 -0.00580 -0.00180
V3 -0.33042 0.11014 -0.68555
V4 -0.00318 0.00000 0.00629
V5 0.00096 -0.00475 0.02022
V6 -0.00123 -0.01051 -0.00678
V7 0.00598 0.00409 0.01191
V8 0.07863 -0.01683 0.05847
V9 -0.00327 0.00108 -0.00248
V10 0.00344 -0.02005 -0.02360
V11 -0.00155 0.02087 0.01706
V12 0.01501 -0.00538 -0.02568
Nb1 0.00479 0.05902 -0.02458
Nb2 0.00921 -0.01026 0.01387
Nb3 -0.01683 0.01280 -0.02056
Nb4 -0.00058 -0.00720 0.03652
Sn1 0.04376 -0.00746 0.00512
Sn2 -0.00069 -0.00121 0.00477

V3 moved by -0.00577 0.00131 -0.01378
O1 0.00191 0.01154 0.00180
O2 -0.00842 -0.00855 -0.00481
O3 -0.00953 -0.05884 -0.11402
O4 0.02173 0.01085 0.00508
O5 -0.00172 -0.00018 -0.00087
O6 0.00810 -0.00624 -0.01979
O7 -0.16529 0.06612 -0.05238
O8 -0.00786 0.00704 0.01413
O9 -0.01071 0.00845 -0.02086
O10 0.00344 -0.00520 -0.00004
O11 0.00557 0.00090 0.01025
O12 -0.00832 0.00473 -0.00517
O13 0.00369 0.00151 -0.00107
O14 -0.00300 0.01260 -0.00114
O15 -0.00149 0.00015 0.01537
O16 -0.00300 0.00360 -0.00507
O17 0.00163 0.00194 -0.00149
O18 0.00360 -0.00363 0.00634
O19 -0.00210 0.00234 0.00072
O20 0.00138 -0.00362 -0.00057
O21 0.00382 -0.00131 0.00320
O22 -0.00518 0.00121 0.00906
O23 0.00374 -0.00110 0.00384
O24 0.01213 -0.00695 0.01265
O25 0.00321 -0.00322 0.00951
O26 -0.00270 0.00266 -0.00075
O27 0.00201 0.02052 -0.04520
O28 -0.00258 -0.00727 0.00089
O29 0.00095 -0.02037 0.00233
O30 -0.00494 0.00216 -0.00319
O31 0.00790 0.01911 0.00507
O32 -0.00701 -0.00167 0.00291
O33 0.00620 -0.00198 -0.00226
O34 -0.00150 0.00419 0.01722
O35 -0.00359 0.00191 0.00245
O36 0.02522 -0.01009 -0.01830
O37 0.01136 -0.00154 0.01228
O38 0.00023 -0.00305 -0.00425
O39 -0.08094 0.09959 -0.47932
O40 0.00103 0.00321 -0.01007
O41 -0.00218 -0.00174 0.00430
O42 0.00115 -0.01077 -0.00001
V1 0.00623 -0.00139 -0.00794
V2 0.00849 0.00913 0.00890
V3 0.32932 -0.10809 0.73708
V4 0.00487 -0.00622 -0.01286
V5 0.00191 -0.00778 -0.02550
V6 0.00408 0.01676 0.00541
V7 -0.00437 0.00171 -0.00825
V8 -0.07847 0.01905 -0.06169
V9 0.00068 -0.00620 -0.00120
V10 -0.00352 0.01193 0.01337
V11 -0.00438 -0.01176 -0.01007
V12 -0.02351 0.00114 0.02032
Nb1 -0.01470 -0.05805 0.02614
Nb2 -0.00275 0.00506 -0.01477
Nb3 0.00859 0.00579 0.00098
Nb4 0.00945 -0.01213 -0.01154
Sn1 -0.04202 0.00911 -0.00816
Sn2 0.00215 0.00290 0.00100

V4 moved by 0.01500 0.00002 -0.00004
O1 -0.00724 -0.01257 0.00739
O2 -0.00635 0.00457 -0.01080
O3 0.00204 0.01730 0.00232
O4 0.00125 -0.00363 0.00440
O5 0.00955 -0.00669 -0.00060
O6 -0.01223 0.00492 0.02154
O7 -0.00908 0.00314 -0.00012
O8 0.14694 -0.02739 -0.09649
O9 0.01153 -0.00072 0.01364
O10 0.00389 -0.00175 0.00659
O11 -0.01355 0.00413 -0.00557
O12 -0.01038 -0.00534 -0.02014
O13 -0.00629 -0.00643 0.00393
O14 0.04225 -0.02953 -0.00431
O15 -0.00218 0.00008 0.00290
O16 0.00036 0.00483 -0.00554
O17 -0.00748 0.00070 -0.00183
O18 0.31749 0.11426 0.05593
O19 0.02444 -0.00890 0.00522
O20 -0.00768 0.00274 0.00327
O21 -0.02806 0.00453 -0.00073
O22 -0.00753 0.00016 0.00781
O23 -0.00683 -0.00333 -0.00134
O24 0.00193 -0.00174 -0.00695
O25 -0.01231 0.00239 0.00199
O26 0.13749 -0.05981 0.14111
O27 0.00034 -0.00042 -0.00072
O28 0.00211 -0.00985 0.00229
O29 0.00081 0.01048 0.00712
O30 0.00286 0.01136 -0.00617
O31 -0.00093 -0.00364 -0.00208
O32 -0.00086 -0.01305 0.00196
O33 -0.01165 0.00358 -0.00676
O34 -0.00022 0.00209 0.00107
O35 0.01431 -0.00532 0.00792
O36 0.00229 0.00029 -0.00269
O37 0.00184 0.00136 -0.00018
O38 0.00487 -0.01126 0.02870
O39 0.00132 -0.00056 0.00665
O40 -0.00436 0.00378 -0.00184
O41 -0.00072 0.00779 -0.00177
O42 -0.00353 -0.00055 -0.00452
V1 -0.00019 0.01375 -0.00369
V2 -0.00267 0.00134 -0.02043
V3 0.00064 -0.00184 -0.00264
V4 -0.70305 -0.01116 -0.05738
V5 -0.00931 -0.01363 -0.00290
V6 0.01285 -0.00493 0.01034
V7 0.03147 -0.01372 0.00964
V8 -0.00233 -0.00164 -0.00328
V9 -0.00999 0.00419 0.02669
V10 0.00693 -0.00631 -0.01326
V11 0.00145 0.00728 -0.00847
V12 0.00251 0.00039 0.01517
Nb1 0.03277 -0.02930 -0.08631
Nb2 0.02906 -0.00298 -0.00335
Nb3 0.00079 0.01624 -0.00806
Nb4 0.00987 -0.03098 0.00635
Sn1 -0.00111 0.00080 0.00522
Sn2 0.02988 0.08051 -0.01624

V4 moved by -0.01500 -0.00002 0.00004
O1 0.00656 0.01542 -0.00007
O2 -0.00629 -0.00540 0.00088
O3 -0.00020 -0.02277 -0.01090
O4 0.01236 0.00528 0.00688
O5 -0.00864 0.00398 -0.00035
O6 0.01589 -0.00778 -0.02473
O7 0.00481 -0.00368 0.00264
O8 -0.14683 0.02745 0.09622
O9 -0.00607 0.00283 -0.01370
O10 0.00767 -0.00497 0.01152
O11 0.01411 -0.00620 0.01216
O12 0.00222 0.01099 0.02241
O13 0.00779 0.00494 -0.00324
O14 -0.04615 0.04561 -0.00103
O15 0.00150 0.00333 0.00469
O16 -0.00190 0.00529 -0.00828
O17 0.00951 -0.00079 -0.00603
O18 -0.33275 -0.13461 -0.04980
O19 -0.02521 0.01381 -0.00859
O20 0.00861 -0.00502 -0.00650
O21 0.02702 -0.00342 0.00435
O22 0.00108 0.00083 0.00169
O23 0.00926 0.00366 -0.00068
O24 0.00512 -0.00600 0.00350
O25 0.00381 -0.00409 -0.00629
O26 -0.14446 0.06194 -0.15040
O27 0.00280 0.00274 -0.00181
O28 0.00201 -0.00534 0.00149
O29 0.00003 -0.00237 0.00183
O30 -0.01277 -0.00588 -0.00002
O31 -0.00058 -0.00158 -0.00327
O32 0.00417 0.00613 0.00366
O33 0.00923 -0.00137 0.00166
O34 0.00971 -0.00329 -0.01390
O35 -0.00727 0.00026 -0.00237
O36 -0.00803 0.00258 0.01060
O37 0.00124 0.00020 -0.00536
O38 -0.00067 0.00609 -0.03817
O39 -0.00366 0.00000 -0.00079
O40 -0.00340 0.00477 0.00525
O41 -0.00219 -0.00936 0.00272
O42 0.00254 -0.00240 0.00721
V1 0.00062 -0.02099 -0.00158
V2 0.01012 0.00169 0.02752
V3 -0.00362 0.01687 0.00959
V4 0.72390 0.02695 0.06214
V5 0.01202 0.00109 -0.00291
V6 -0.01049 0.01162 -0.01288
V7 -0.02987 0.01933 -0.00594
V8 0.00396 0.00374 0.00067
V9 0.00764 -0.00935 -0.03102
V10 -0.00649 -0.00289 0.00226
V11 -0.00776 0.00291 0.01631
V12 -0.01075 -0.00460 -0.02085
Nb1 -0.04303 0.03075 0.08761
Nb2 -0.02182 -0.00211 0.00258
Nb3 -0.00912 0.00252 -0.01169
Nb4 -0.00120 0.01062 0.01843
Sn1 0.00274 0.00074 -0.00774
Sn2 -0.02882 -0.08068 0.02243

V4 moved by 0.00554 0.01394 0.00009
O1 0.00122 0.01082 0.00531
O2 0.00345 0.00894 -0.00061
O3 0.00138 -0.00697 -0.00700
O4 0.00028 -0.00631 0.00680
O5 -0.00609 -0.00279 0.00459
O6 -0.00227 0.00115 0.00474
O7 0.00077 -0.00166 0.00296
O8 0.02098 0.03712 -0.00468
O9 0.00355 0.00182 0.00092
O10 0.00564 -0.00268 0.00695
O11 -0.00185 -0.00012 0.00034
O12 -0.01170 -0.00498 -0.01492
O13 0.00163 0.00097 0.00037
O14 -0.02755 0.25731 0.01563
O15 0.00025 -0.00934 -0.00008
O16 -0.02819 -0.02028 -0.00864
O17 -0.00011 0.00667 -0.00233
O18 0.25374 0.15298 0.04473
O19 0.02177 -0.02417 0.00735
O20 -0.00130 0.00126 -0.00266
O21 -0.01197 -0.00411 0.00134
O22 -0.00677 0.00079 0.00546
O23 -0.00719 -0.00160 0.00244
O24 0.01152 -0.01490 0.02348
O25 -0.00228 0.00383 -0.00259
O26 -0.00586 0.06966 -0.05715
O27 -0.00207 -0.00277 0.00045
O28 0.00242 -0.01876 0.00004
O29 0.00076 0.00193 0.00378
O30 -0.00456 0.00235 -0.00203
O31 0.00007 -0.00006 -0.00234
O32 -0.00363 0.00166 -0.00467
O33 0.00303 0.00135 -0.00152
O34 0.02551 -0.01100 -0.03161
O35 0.00036 0.00270 0.00298
O36 0.00070 -0.00078 -0.00132
O37 0.00719 -0.00296 0.00548
O38 0.00068 -0.01096 0.01379
O39 -0.00136 -0.00099 0.00088
O40 -0.00430 0.00402 0.00172
O41 0.00649 0.00209 -0.00233
O42 -0.00392 0.00542 -0.00255
V1 0.01096 -0.00419 -0.01507
V2 0.00281 0.01060 -0.00883
V3 -0.00222 0.01403 0.00605
V4 -0.26530 -0.64920 -0.00662
V5 -0.02689 0.01455 -0.00786
V6 -0.00137 -0.01366 0.00512
V7 0.00340 -0.00436 0.00459
V8 -0.01007 0.00873 0.01009
V9 -0.00203 -0.01227 -0.00961
V10 -0.00204 -0.00450 -0.00530
V11 -0.00353 -0.00348 0.00345
V12 0.00509 0.00031 0.01079
Nb1 -0.00588 -0.00701 0.00120
Nb2 0.01450 -0.00424 -0.00040
Nb3 0.00410 0.01635 -0.00384
Nb4 -0.01224 0.11422 0.03509
Sn1 0.00069 0.00444 -0.02000
Sn2 0.04961 0.09301 -0.01235

V4 moved by -0.00554 -0.01394 -0.00009
O1 -0.00177 -0.00759 0.00201
O2 -0.01620 -0.00976 -0.00923
O3 0.00043 0.00110 -0.00165
O4 0.01334 0.00794 0.00455
O5 0.00675 0.00010 -0.00539
O6 0.00600 -0.00400 -0.00793
O7 -0.00498 0.00103 -0.00039
O8 -0.02736 -0.03317 0.01416
O9 0.00203 0.00026 -0.00083
O10 0.00572 -0.00410 0.00944
O11 0.00258 -0.00205 0.00633
O12 0.00359 0.01061 0.01737
O13 -0.00007 -0.00240 0.00030
O14 0.01800 -0.22036 -0.01858
O15 -0.00090 0.01309 0.00770
O16 0.02636 0.03002 -0.00526
O17 0.00232 -0.00674 -0.00563
O18 -0.26449 -0.16495 -0.03677
O19 -0.02300 0.02985 -0.01094
O20 0.00247 -0.00358 -0.00110
O21 0.01101 0.00500 0.00228
O22 0.00035 0.00025 0.00386
O23 0.00949 0.00202 -0.00442
O24 -0.00434 0.00697 -0.02652
O25 -0.00643 -0.00530 -0.00206
O26 -0.00217 -0.06221 0.04402
O27 0.00523 0.00508 -0.00297
O28 0.00171 0.00338 0.00369
O29 0.00013 0.00596 0.00498
O30 -0.00564 0.00226 -0.00407
O31 -0.00163 -0.00501 -0.00286
O32 0.00714 -0.00764 0.00999
O33 -0.00411 0.00057 -0.00340
O34 -0.01565 0.00970 0.01827
O35 0.00560 -0.00736 0.00261
O36 -0.00648 0.00362 0.00930
O37 -0.00406 0.00444 -0.01104
O38 0.00352 0.00560 -0.02361
O39 -0.00109 0.00049 0.00483
O40 -0.00346 0.00458 0.00196
O41 -0.00968 -0.00408 0.00345
O42 0.00284 -0.00798 0.00523
V1 -0.01035 -0.00340 0.00953
V2 0.00484 -0.00712 0.01616
V3 -0.00079 0.00127 0.00103
V4 0.29588 0.62334 0.00116
V5 0.03039 -0.02728 0.00194
V6 0.00421 0.01974 -0.00657
V7 -0.00197 0.01042 -0.00092
V8 0.01167 -0.00649 -0.01245
V9 -0.00054 0.00688 0.00496
V10 0.00188 -0.00440 -0.00570
V11 -0.00231 0.01328 0.00443
V12 -0.01330 -0.00454 -0.01664
Nb1 -0.00507 0.00892 0.00101
Nb2 -0.00719 -0.00133 0.00025
Nb3 -0.01243 0.00219 -0.01586
Nb4 0.02021 -0.13195 -0.00953
Sn1 0.00102 -0.00281 0.01690
Sn2 -0.04925 -0.09233 0.01864

V4 moved by 0.00577 -0.00131 0.01378
O1 0.00399 0.01016 -0.00041
O2 -0.01264 0.00475 -0.01160
O3 0.00138 -0.01535 -0.01001
O4 0.00336 -0.00195 0.00392
O5 0.00127 0.00028 -0.00196
O6 0.01480 -0.00673 -0.02251
O7 -0.00068 -0.00008 -0.00018
O8 -0.04285 0.01157 0.10120
O9 -0.00935 0.00541 -0.02722
O10 0.00424 -0.00180 0.01039
O11 0.01261 -0.00632 0.00961
O12 -0.00799 -0.00110 -0.00765
O13 0.00300 0.00205 -0.00138
O14 0.01816 -0.01472 0.03415
O15 -0.00069 0.00465 0.00667
O16 -0.00005 0.00423 -0.00444
O17 -0.00254 0.00647 0.00334
O18 0.15421 0.04271 0.08130
O19 0.01049 0.00394 0.00604
O20 -0.00725 0.00352 0.01036
O21 -0.01168 0.00069 0.00254
O22 -0.00924 0.00173 0.01385
O23 0.00546 -0.00038 0.00747
O24 0.00393 -0.00334 0.00097
O25 -0.00004 -0.00158 0.01098
O26 0.21576 -0.16153 0.42010
O27 0.00184 0.00157 -0.00175
O28 0.00320 -0.01122 0.00064
O29 -0.00038 0.01031 0.00554
O30 0.01343 0.02547 -0.01230
O31 -0.00062 -0.01132 -0.00736
O32 -0.01138 -0.02960 -0.00099
O33 -0.03895 0.01147 -0.01472
O34 0.00276 -0.00083 -0.00289
O35 0.04116 -0.01539 -0.00102
O36 0.00027 -0.00014 -0.00351
O37 0.00117 0.00202 -0.00044
O38 0.00533 -0.00445 0.01500
O39 -0.00365 0.00053 -0.00347
O40 -0.00605 0.00478 -0.01079
O41 -0.00918 -0.00284 0.00742
O42 -0.00251 -0.00594 -0.00300
V1 -0.00545 -0.01102 -0.00649
V2 -0.02200 -0.00621 0.00791
V3 -0.00145 0.01260 0.01150
V4 -0.33800 0.08294 -0.75133
V5 0.00570 -0.01778 -0.01201
V6 0.01527 0.00345 0.00265
V7 0.00946 0.00009 -0.01914
V8 0.00315 0.00223 0.00347
V9 0.00119 0.01198 0.08746
V10 0.02424 -0.02058 0.01285
V11 -0.02668 0.01664 -0.00094
V12 0.00089 0.00302 0.01067
Nb1 -0.03781 0.02539 0.08515
Nb2 0.00547 -0.00737 -0.02381
Nb3 0.01161 0.02193 -0.00171
Nb4 0.00455 -0.01205 0.00318
Sn1 -0.00018 -0.00325 0.00678
Sn2 0.00595 0.03628 -0.01806

V4 moved by -0.00577 0.00131 -0.01378
O1 -0.00466 -0.00730 0.00758
O2 0.00040 -0.00546 0.00173
O3 0.00046 0.00977 0.00135
O4 0.01014 0.00353 0.00729
O5 -0.00045 -0.00298 0.00097
O6 -0.01094 0.00378 0.01902
O7 -0.00356 -0.00043 0.00267
O8 0.04257 -0.01033 -0.09538
O9 0.01452 -0.00320 0.02679
O10 0.00749 -0.00488 0.00870
O11 -0.01194 0.00415 -0.00309
O12 -0.00028 0.00663 0.00958
O13 -0.00162 -0.00361 0.00213
O14 -0.02153 0.03062 -0.03812
O15 0.00000 -0.00111 0.00098
O16 -0.00146 0.00587 -0.00928
O17 0.00458 -0.00646 -0.01105
O18 -0.15058 -0.05355 -0.06837
O19 -0.01100 0.00101 -0.00918
O20 0.00802 -0.00569 -0.01339
O21 0.01023 0.00033 0.00109
O22 0.00253 -0.00061 -0.00395
O23 -0.00294 0.00085 -0.00957
O24 0.00312 -0.00440 -0.00445
O25 -0.00853 0.00000 -0.01487
O26 -0.20496 0.15184 -0.39979
O27 0.00136 0.00083 -0.00082
O28 0.00095 -0.00402 0.00315
O29 0.00123 -0.00195 0.00354
O30 -0.02263 -0.01896 0.00561
O31 -0.00091 0.00596 0.00191
O32 0.01407 0.02155 0.00665
O33 0.03526 -0.00896 0.00929
O34 0.00665 -0.00038 -0.00977
O35 -0.03300 0.00990 0.00662
O36 -0.00589 0.00299 0.01121
O37 0.00197 -0.00046 -0.00499
O38 -0.00098 -0.00091 -0.02364
O39 0.00124 -0.00102 0.00921
O40 -0.00179 0.00376 0.01385
O41 0.00605 0.00114 -0.00628
O42 0.00153 0.00279 0.00554
V1 0.00595 0.00363 0.00144
V2 0.02862 0.00906 -0.00108
V3 -0.00155 0.00237 -0.00443
V4 0.32180 -0.06776 0.70984
V5 -0.00290 0.00511 0.00592
V6 -0.01337 0.00333 -0.00543
V7 -0.00765 0.00560 0.02260
V8 -0.00151 -0.00020 -0.00602
V9 -0.00343 -0.01675 -0.09025
V10 -0.02307 0.01100 -0.02374
V11 0.02000 -0.00620 0.00844
V12 -0.00901 -0.00717 -0.01588
Nb1 0.02754 -0.02364 -0.08241
Nb2 0.00194 0.00192 0.02252
Nb3 -0.01936 -0.00290 -0.01793
Nb4 0.00413 -0.00846 0.02139
Sn1 0.00181 0.00482 -0.00906
Sn2 -0.00461 -0.03437 0.02363

V5 moved by 0.01500 0.00002 -0.00004
O1 0.00045 -0.00110 0.00346
O2 -0.00621 0.00063 -0.00468
O3 0.00511 -0.00016 -0.00487
O4 0.00277 -0.00164 0.00663
O5 -0.00027 -0.00200 -0.00035
O6 -0.00333 0.00092 0.00840
O7 -0.00166 -0.00042 0.00274
O8 0.00679 0.00066 -0.00317
O9 0.00308 0.00146 -0.00100
O10 0.00582 -0.00325 0.00836
O11 0.01190 -0.00984 0.02816
O12 -0.01717 0.00629 -0.01803
O13 -0.00166 -0.00238 0.00051
O14 -0.00374 0.01997 -0.00156
O15 0.04462 -0.01924 -0.00272
O16 -0.02927 -0.00889 -0.00800
O17 -0.00347 -0.03093 -0.01052
O18 0.00273 0.01338 0.00367
O19 0.36890 -0.13470 0.04158
O20 -0.00176 -0.00333 -0.00028
O21 -0.03349 0.00952 -0.00076
O22 0.00169 -0.00850 0.00060
O23 0.00482 -0.00240 0.00041
O24 -0.00041 0.00098 0.00023
O25 -0.00482 -0.00042 -0.00385
O26 -0.00098 0.01158 -0.00417
O27 0.00178 -0.00003 -0.00234
O28 0.00056 -0.01219 0.00608
O29 -0.00065 -0.00232 -0.00267
O30 -0.00338 0.00605 0.00022
O31 -0.00029 0.00096 -0.00327
O32 -0.00046 -0.00446 0.00309
O33 0.00603 -0.00139 -0.00211
O34 -0.01503 0.01022 -0.00432
O35 -0.00253 0.00071 0.00226
O36 0.00019 0.00001 -0.00236
O37 0.06008 -0.01362 0.03684
O38 -0.00577 -0.00005 0.00799
O39 -0.00085 -0.00108 0.00243
O40 -0.00289 0.00331 0.00444
O41 0.13666 0.09713 -0.03584
O42 -0.00230 0.00387 0.00238
V1 0.00073 0.00158 -0.00068
V2 0.01008 -0.00129 -0.01847
V3 -0.00443 0.00736 0.00417
V4 -0.00978 -0.02967 0.00357
V5 -0.72781 0.03120 -0.03145
V6 0.00388 0.00054 -0.00215
V7 0.07427 0.07179 -0.03357
V8 0.00755 0.00014 0.02362
V9 -0.00341 -0.00584 -0.00578
V10 -0.00131 0.00348 0.00135
V11 0.00148 0.00058 0.00547
V12 0.00228 -0.00624 0.00769
Nb1 -0.02146 0.00274 -0.00898
Nb2 -0.00003 0.02546 0.00291
Nb3 -0.00200 0.02102 -0.01719
Nb4 0.03914 -0.02186 0.00382
Sn1 0.00303 0.00054 -0.00766
Sn2 0.10617 -0.02485 0.01975

V5 moved by -0.01500 -0.00002 0.00004
O1 -0.00116 0.00381 0.00382
O2 -0.00645 -0.00134 -0.00528
O3 -0.00327 -0.00526 -0.00367
O4 0.01073 0.00320 0.00469
O5 0.00096 -0.00065 -0.00052
O6 0.00696 -0.00375 -0.01146
O7 -0.00257 -0.00015 -0.00021
O8 -0.01211 0.00277 0.01285
O9 0.00260 0.00058 0.00122
O10 0.00558 -0.00347 0.00853
O11 -0.01152 0.00775 -0.02185
O12 0.00915 -0.00083 0.02057
O13 0.00305 0.00078 0.00025
O14 -0.00005 -0.00400 -0.00358
O15 -0.04635 0.02330 0.01022
O16 0.02770 0.01882 -0.00580
O17 0.00550 0.03061 0.00261
O18 0.00593 -0.02011 0.00780
O19 -0.39901 0.15548 -0.05021
O20 0.00297 0.00080 -0.00360
O21 0.03266 -0.00884 0.00450
O22 -0.00858 0.00967 0.00926
O23 -0.00262 0.00288 -0.00278
O24 0.00760 -0.00879 -0.00313
O25 -0.00366 -0.00123 -0.00027
O26 -0.00592 -0.00673 -0.00990
O27 0.00145 0.00244 -0.00025
O28 0.00350 -0.00290 -0.00236
O29 0.00163 0.01029 0.01148
O30 -0.00651 -0.00075 -0.00644
O31 -0.00124 -0.00607 -0.00199
O32 0.00360 -0.00237 0.00239
O33 -0.00766 0.00338 -0.00285
O34 0.02447 -0.01117 -0.00914
O35 0.00906 -0.00559 0.00321
O36 -0.00595 0.00288 0.01053
O37 -0.05793 0.01651 -0.04336
O38 0.01009 -0.00540 -0.01752
O39 -0.00144 0.00051 0.00338
O40 -0.00493 0.00530 -0.00098
O41 -0.13187 -0.08864 0.03261
O42 0.00124 -0.00670 0.00023
V1 -0.00012 -0.00898 -0.00431
V2 -0.00276 0.00447 0.02572
V3 0.00137 0.00759 0.00289
V4 0.01154 0.02349 -0.00963
V5 0.75578 -0.07435 0.03730
V6 -0.00132 0.00583 0.00060
V7 -0.07250 -0.06515 0.03719
V8 -0.00701 0.00227 -0.02617
V9 0.00094 0.00094 0.00217
V10 0.00140 -0.01238 -0.01248
V11 -0.00758 0.00949 0.00207
V12 -0.01039 0.00214 -0.01357
Nb1 0.01126 -0.00114 0.01020
Nb2 0.00794 -0.02930 -0.00374
Nb3 -0.00574 -0.00247 -0.00256
Nb4 -0.03058 0.00231 0.02090
Sn1 -0.00130 0.00095 0.00474
Sn2 -0.10654 0.02732 -0.01430

V5 moved by 0.00554 0.01394 0.00009
O1 -0.00174 -0.01226 0.00166
O2 -0.00375 0.00043 -0.00486
O3 0.00399 0.00855 0.00184
O4 0.00636 0.00287 0.00687
O5 -0.00301 -0.00010 -0.00041
O6 -0.00017 -0.00073 0.00436
O7 -0.00300 0.00207 0.00046
O8 0.00034 -0.00244 0.00880
O9 0.00607 -0.00037 0.00312
O10 0.00537 -0.00370 0.00806
O11 0.01189 -0.01223 0.03327
O12 -0.00391 0.00359 0.00807
O13 -0.00822 -0.00964 0.00392
O14 0.00001 -0.00069 -0.00360
O15 -0.01087 0.15887 0.12386
O16 -0.00204 0.01171 -0.00839
O17 -0.01373 -0.06887 -0.01550
O18 0.00477 -0.00290 0.00588
O19 0.00879 0.04489 -0.00538
O20 0.00738 -0.01793 -0.02006
O21 -0.03082 0.00787 0.00016
O22 -0.01790 -0.00923 0.02387
O23 -0.01268 -0.00469 -0.01617
O24 0.00537 0.00218 0.00047
O25 0.00764 -0.01574 0.01800
O26 0.00254 -0.00503 -0.00833
O27 0.00305 0.00393 -0.00509
O28 -0.00126 0.00543 0.00462
O29 0.00028 0.00259 -0.00208
O30 -0.00362 0.00326 -0.00409
O31 0.00057 -0.00125 -0.00146
O32 -0.00377 -0.00894 0.00214
O33 -0.00091 -0.00115 -0.00420
O34 0.01099 0.00356 -0.00972
O35 0.00998 -0.00592 0.00338
O36 -0.00407 0.00318 0.00763
O37 0.01501 0.05699 -0.06402
O38 0.00042 -0.00215 -0.00999
O39 0.00084 -0.00055 0.00588
O40 -0.00274 0.00342 0.00575
O41 0.13036 0.13975 -0.04345
O42 -0.00005 -0.00919 0.00125
V1 0.00664 0.00178 0.01335
V2 0.00690 -0.00805 0.00295
V3 -0.00313 -0.00644 0.00403
V4 -0.00982 0.01039 -0.00653
V5 -0.23459 -0.56888 0.02994
V6 -0.00650 0.01274 0.00832
V7 0.09405 0.10919 -0.03805
V8 -0.00887 -0.00227 -0.00610
V9 -0.00479 0.00541 0.00396
V10 0.00531 0.00557 -0.00189
V11 -0.00615 0.01493 -0.01193
V12 -0.00346 -0.00026 -0.00902
Nb1 -0.02064 0.00970 -0.02142
Nb2 0.04353 0.16516 -0.01186
Nb3 0.01387 0.00766 -0.02800
Nb4 -0.00126 -0.01557 0.01488
Sn1 0.00101 -0.00416 -0.00435
Sn2 0.01413 -0.00630 0.00524

V5 moved by -0.00554 -0.01394 -0.00009
O1 0.00103 0.01499 0.00558
O2 -0.00876 -0.00103 -0.00512
O3 -0.00207 -0.01381 -0.01034
O4 0.00712 -0.00136 0.00441
O5 0.00386 -0.00262 -0.00051
O6 0.00362 -0.00202 -0.00725
O7 -0.00122 -0.00259 0.00211
O8 -0.00534 0.00578 0.00048
O9 -0.00067 0.00254 -0.00338
O10 0.00618 -0.00299 0.01009
O11 -0.01146 0.01007 -0.02682
O12 -0.00444 0.00198 -0.00608
O13 0.00959 0.00806 -0.00319
O14 -0.00385 0.01677 -0.00153
O15 0.01290 -0.17010 -0.12725
O16 -0.00004 -0.00201 -0.00539
O17 0.01588 0.06904 0.00779
O18 0.00378 -0.00354 0.00557
O19 -0.00757 -0.04091 0.00151
O20 -0.00650 0.01567 0.01676
O21 0.02945 -0.00690 0.00350
O22 0.01155 0.01062 -0.01447
O23 0.01518 0.00522 0.01409
O24 0.00162 -0.00993 -0.00368
O25 -0.01608 0.01421 -0.02189
O26 -0.00926 0.00989 -0.00676
O27 0.00009 -0.00163 0.00261
O28 0.00533 -0.02079 -0.00080
O29 0.00044 0.00556 0.01095
O30 -0.00635 0.00222 -0.00209
O31 -0.00190 -0.00396 -0.00389
O32 0.00714 0.00209 0.00330
O33 -0.00210 0.00354 -0.00108
O34 -0.00116 -0.00493 -0.00362
O35 -0.00228 0.00071 0.00233
O36 -0.00164 -0.00028 0.00035
O37 -0.00990 -0.05447 0.05721
O38 0.00374 -0.00316 0.00094
O39 -0.00286 -0.00012 0.00035
O40 -0.00504 0.00509 -0.00245
O41 -0.11818 -0.12929 0.03777
O42 -0.00097 0.00622 0.00134
V1 -0.00617 -0.00904 -0.01850
V2 0.00073 0.01109 0.00378
V3 0.00006 0.02141 0.00256
V4 0.01143 -0.01696 0.00099
V5 0.21419 0.55860 -0.01500
V6 0.00882 -0.00623 -0.01065
V7 -0.09113 -0.10273 0.04107
V8 0.00953 0.00442 0.00331
V9 0.00243 -0.01050 -0.00747
V10 -0.00450 -0.01484 -0.00890
V11 -0.00034 -0.00467 0.01947
V12 -0.00461 -0.00383 0.00358
Nb1 0.01053 -0.00823 0.02291
Nb2 -0.03640 -0.17147 0.01047
Nb3 -0.02242 0.01139 0.00851
Nb4 0.01001 -0.00385 0.01028
Sn1 0.00063 0.00568 0.00168
Sn2 -0.01165 0.00793 0.00049

V5 moved by 0.00577 -0.00131 0.01378
O1 -0.00082 -0.00066 0.00102
O2 -0.00585 -0.00018 -0.00590
O3 0.00228 -0.00123 -0.01593
O4 0.00850 0.00188 0.00377
O5 -0.00383 0.00016 -0.00171
O6 0.00416 -0.00218 -0.00664
O7 -0.00017 -0.00037 -0.00091
O8 -0.00274 0.00445 0.00246
O9 -0.00500 0.00382 -0.01133
O10 0.00491 -0.00340 0.00224
O11 -0.00175 0.00019 -0.00121
O12 -0.01294 0.00621 -0.01501
O13 -0.00192 -0.00261 0.00177
O14 -0.00347 0.01792 -0.00107
O15 0.00620 0.05253 0.10857
O16 -0.01844 -0.00655 -0.00580
O17 -0.00134 -0.00984 -0.00197
O18 0.00592 0.00651 0.00513
O19 0.19764 -0.08142 0.07023
O20 0.00526 -0.00635 -0.01039
O21 0.00039 -0.00034 0.00223
O22 -0.00941 0.00777 0.02427
O23 -0.00352 -0.00177 -0.00714
O24 0.00855 -0.00578 0.00434
O25 0.00820 -0.00738 0.01929
O26 -0.00084 0.00517 0.00321
O27 0.00217 0.00163 -0.00523
O28 0.00815 -0.01054 0.00130
O29 -0.00859 -0.01792 -0.00364
O30 0.00296 0.00198 -0.00339
O31 -0.00171 0.02239 -0.00058
O32 0.00200 -0.00242 0.00286
O33 0.00718 -0.00325 -0.00180
O34 -0.02877 0.01322 0.01401
O35 -0.00417 0.00085 0.00245
O36 0.00353 -0.00330 -0.01921
O37 0.03443 -0.08443 0.45150
O38 -0.00097 -0.00186 0.01017
O39 -0.01157 0.00226 -0.01146
O40 -0.00166 0.00503 0.00041
O41 0.00473 -0.01267 0.03945
O42 0.00041 -0.00525 -0.00004
V1 0.00558 -0.00183 0.00718
V2 -0.00951 0.00709 -0.00429
V3 -0.00207 0.00961 0.02604
V4 -0.00260 -0.02040 -0.00959
V5 -0.31844 0.11339 -0.72443
V6 -0.00176 0.00574 0.00891
V7 -0.00341 0.00181 0.00684
V8 0.07721 -0.01732 0.06400
V9 -0.00387 -0.00022 -0.00333
V10 0.00121 0.01238 0.00864
V11 0.00198 -0.01181 -0.01458
V12 -0.00830 -0.00101 0.02059
Nb1 0.00021 -0.00677 0.01590
Nb2 0.01397 0.05372 -0.02704
Nb3 -0.01555 -0.00115 -0.01404
Nb4 0.02597 -0.01432 -0.01208
Sn1 -0.00056 -0.00077 0.00185
Sn2 0.05185 -0.01041 0.00915

V5 moved by -0.00577 0.00131 -0.01378
O1 0.00007 0.00338 0.00614
O2 -0.00681 -0.00060 -0.00412
O3 -0.00049 -0.00396 0.00764
O4 0.00526 -0.00024 0.00743
O5 0.00460 -0.00285 0.00075
O6 -0.00060 -0.00062 0.00349
O7 -0.00382 -0.00023 0.00346
O8 -0.00252 -0.00103 0.00687
O9 0.01014 -0.00162 0.01077
O10 0.00657 -0.00331 0.01497
O11 0.00185 -0.00211 0.00698
O12 0.00491 -0.00067 0.01737
O13 0.00336 0.00107 -0.00101
O14 -0.00040 -0.00185 -0.00408
O15 -0.00663 -0.05395 -0.10130
O16 0.01627 0.01618 -0.00798
O17 0.00351 0.01001 -0.00570
O18 0.00274 -0.01308 0.00632
O19 -0.20744 0.09014 -0.07156
O20 -0.00412 0.00401 0.00667
O21 -0.00106 0.00112 0.00149
O22 0.00282 -0.00650 -0.01422
O23 0.00584 0.00227 0.00481
O24 -0.00139 -0.00215 -0.00764
O25 -0.01625 0.00570 -0.02264
O26 -0.00614 -0.00012 -0.01749
O27 0.00090 0.00063 0.00275
O28 -0.00394 -0.00469 0.00248
O29 0.00879 0.02413 0.01219
O30 -0.01258 0.00351 -0.00281
O31 0.00054 -0.02550 -0.00440
O32 0.00119 -0.00460 0.00264
O33 -0.00870 0.00514 -0.00319
O34 0.03783 -0.01437 -0.02721
O35 0.01043 -0.00561 0.00308
O36 -0.00951 0.00618 0.02719
O37 -0.03094 0.07816 -0.42080
O38 0.00517 -0.00349 -0.01903
O39 0.01008 -0.00325 0.01829
O40 -0.00602 0.00354 0.00295
O41 -0.00707 0.01150 -0.03790
O42 -0.00137 0.00226 0.00261
V1 -0.00496 -0.00548 -0.01206
V2 0.01658 -0.00396 0.01106
V3 -0.00122 0.00532 -0.01990
V4 0.00441 0.01387 0.00377
V5 0.32871 -0.11679 0.67810
V6 0.00426 0.00074 -0.01055
V7 0.00403 0.00298 -0.00226
V8 -0.07436 0.01915 -0.06556
V9 0.00146 -0.00469 -0.00039
V10 -0.00110 -0.02038 -0.01898
V11 -0.00783 0.02073 0.02128
V12 -0.00020 -0.00296 -0.02602
Nb1 -0.00965 0.00813 -0.01379
Nb2 -0.00689 -0.05852 0.02569
Nb3 0.00726 0.01982 -0.00586
Nb4 -0.01703 -0.00504 0.03682
Sn1 0.00208 0.00234 -0.00431
Sn2 -0.05064 0.01223 -0.00329

V6 moved by 0.01500 0.00002 -0.00004
O1 -0.00838 0.00258 0.00585
O2 0.32054 0.14362 0.04272
O3 -0.00096 -0.00415 -0.00504
O4 0.00705 0.00053 0.00648
O5 -0.02679 0.00218 -0.00243
O6 -0.00326 -0.00135 0.00278
O7 0.02056 -0.01019 0.00791
O8 -0.01066 0.00524 0.00952
O9 -0.00655 0.00497 0.00409
O10 0.16054 -0.07386 0.16260
O11 -0.00807 -0.00472 0.00332
O12 -0.00552 0.00510 -0.00430
O13 -0.00653 -0.00654 0.00407
O14 -0.00492 0.00845 -0.00879
O15 0.00088 0.02090 0.00959
O16 -0.00589 0.00119 -0.00828
O17 -0.00591 -0.01316 -0.00037
O18 0.00404 0.00202 -0.00066
O19 -0.00724 0.00607 -0.00329
O20 0.13275 -0.02625 -0.08864
O21 0.00785 -0.00509 0.00218
O22 -0.01617 0.00778 0.02519
O23 -0.01217 0.00528 -0.00979
O24 -0.00180 -0.01346 -0.02225
O25 0.00395 -0.00222 0.01101
O26 -0.00508 0.00333 -0.00917
O27 0.00174 0.00871 -0.00300
O28 0.00233 -0.01178 0.00169
O29 0.00007 0.00320 0.00516
O30 -0.00939 -0.00738 -0.00479
O31 -0.00078 0.00404 0.00045
O32 0.00862 0.00557 -0.00123
O33 0.01257 -0.00187 0.00464
O34 0.00991 -0.00138 -0.01211
O35 -0.00770 0.00062 -0.00100
O36 -0.00719 0.00443 0.01083
O37 0.00357 0.00078 0.00075
O38 0.00163 -0.00309 -0.00900
O39 -0.00033 0.00022 0.00561
O40 -0.00183 -0.00587 0.03254
O41 -0.00303 -0.00273 0.00123
O42 0.04154 -0.03370 0.00048
V1 0.02961 -0.01888 0.00344
V2 0.01098 0.00923 0.00582
V3 -0.01220 0.00071 0.00423
V4 0.01278 -0.01113 0.00774
V5 0.00391 -0.01525 -0.00819
V6 -0.70815 -0.03327 -0.08303
V7 0.00124 0.02012 -0.00028
V8 -0.00167 -0.00209 -0.00423
V9 -0.01262 0.00434 0.02877
V10 0.00566 -0.00313 -0.01975
V11 0.00516 0.00319 -0.00430
V12 0.00259 -0.02105 -0.00617
Nb1 0.02178 -0.00006 -0.00247
Nb2 0.03939 -0.03481 -0.08150
Nb3 -0.01041 0.00944 -0.03082
Nb4 0.01017 -0.00573 0.03149
Sn1 0.02940 0.08038 -0.01752
Sn2 -0.00158 0.00000 0.01020

V6 moved by -0.01500 -0.00002 0.00004
O1 0.00778 0.00014 0.00134
O2 -0.31102 -0.12971 -0.04818
O3 0.00286 -0.00106 -0.00353
O4 0.00613 0.00074 0.00477
O5 0.02742 -0.00503 0.00150
O6 0.00680 -0.00141 -0.00580
O7 -0.02475 0.00963 -0.00534
O8 0.00565 -0.00186 -0.00050
O9 0.01186 -0.00271 -0.00411
O10 -0.14969 0.07082 -0.15105
O11 0.00857 0.00278 0.00292
O12 -0.00256 0.00033 0.00690
O13 0.00790 0.00495 -0.00329
O14 0.00102 0.00779 0.00359
O15 -0.00153 -0.01744 -0.00202
O16 0.00396 0.00862 -0.00549
O17 0.00805 0.01301 -0.00752
O18 0.00441 -0.00868 0.01205
O19 0.00649 -0.00126 0.00001
O20 -0.13607 0.02731 0.09395
O21 -0.00916 0.00607 0.00151
O22 0.00945 -0.00662 -0.01526
O23 0.01455 -0.00482 0.00751
O24 0.00888 0.00555 0.01906
O25 -0.01238 0.00064 -0.01499
O26 -0.00200 0.00166 -0.00659
O27 0.00133 -0.00651 0.00053
O28 0.00178 -0.00340 0.00208
O29 0.00067 0.00488 0.00385
O30 -0.00034 0.01319 -0.00157
O31 -0.00059 -0.00903 -0.00579
O32 -0.00552 -0.01292 0.00673
O33 -0.01525 0.00415 -0.00968
O34 -0.00017 0.00004 -0.00107
O35 0.01499 -0.00575 0.00659
O36 0.00176 -0.00167 -0.00335
O37 -0.00055 0.00089 -0.00650
O38 0.00262 -0.00229 -0.00009
O39 -0.00183 -0.00087 0.00045
O40 -0.00590 0.01423 -0.02911
O41 0.00014 0.00108 -0.00025
O42 -0.04246 0.03015 0.00219
V1 -0.02900 0.01178 -0.00841
V2 -0.00365 -0.00626 0.00099
V3 0.00915 0.01424 0.00246
V4 -0.01061 0.00434 -0.01258
V5 -0.00122 0.00279 0.00243
V6 0.69289 0.01642 0.07351
V7 0.00045 -0.01444 0.00427
V8 0.00309 0.00421 0.00197
V9 0.01053 -0.00905 -0.03165
V10 -0.00503 -0.00614 0.00850
V11 -0.01147 0.00688 0.01178
V12 -0.01086 0.01818 0.00093
Nb1 -0.03191 0.00127 0.00430
Nb2 -0.03204 0.02950 0.08066
Nb3 0.00228 0.00943 0.01091
Nb4 -0.00155 -0.01358 -0.00637
Sn1 -0.02744 -0.07702 0.01463
Sn2 0.00307 0.00182 -0.00476

V6 moved by 0.00554 0.01394 0.00009
O1 -0.00126 0.00787 0.00504
O2 0.26646 0.18380 0.03183
O3 0.00130 -0.01160 -0.00760
O4 -0.02228 -0.02855 0.00428
O5 -0.01141 -0.00659 -0.00098
O6 -0.00162 -0.00085 -0.00052
O7 0.01705 -0.02245 0.00867
O8 -0.00423 0.00397 0.00350
O9 0.00286 0.00658 -0.00049
O10 0.00039 0.06804 -0.04121
O11 -0.00819 -0.00264 0.00729
O12 0.00462 -0.00974 0.02790
O13 0.00109 0.00055 0.00064
O14 -0.00556 0.01484 -0.00666
O15 0.00024 -0.00352 0.00076
O16 -0.00646 -0.00190 -0.00497
O17 0.00302 0.00966 -0.00249
O18 0.01455 0.00627 0.01003
O19 0.00339 0.00093 0.00037
O20 0.02249 0.03541 -0.00951
O21 -0.00649 -0.00071 0.00605
O22 -0.00613 0.00295 0.00916
O23 -0.00024 0.00088 -0.00362
O24 -0.00411 -0.01416 -0.01659
O25 -0.00385 -0.00004 -0.00189
O26 -0.00355 0.00334 -0.00876
O27 0.00849 0.00250 -0.00347
O28 0.00223 -0.01719 0.00002
O29 0.00166 0.00856 0.00503
O30 -0.00892 0.00708 -0.00746
O31 -0.00060 -0.00579 -0.00381
O32 0.00172 -0.00421 0.00392
O33 -0.00617 0.00745 -0.00175
O34 0.00891 -0.00325 -0.01189
O35 0.00773 -0.00278 0.00378
O36 0.01645 -0.01106 -0.02141
O37 0.00127 0.00018 -0.00526
O38 0.00177 -0.00276 -0.00448
O39 0.00521 -0.00383 0.01006
O40 -0.00636 -0.00609 0.01833
O41 -0.00479 -0.00443 0.00211
O42 -0.01429 0.20742 0.01902
V1 0.00318 -0.00880 -0.00098
V2 0.01013 0.00655 0.00771
V3 -0.02646 0.02599 0.00056
V4 -0.00234 -0.01967 0.00274
V5 -0.00013 0.00064 -0.00014
V6 -0.29481 -0.64065 -0.00395
V7 0.01055 0.00152 -0.01107
V8 -0.01034 0.00890 0.01227
V9 -0.00082 -0.00951 -0.00988
V10 0.00128 -0.01605 -0.00679
V11 -0.00510 0.00590 0.00435
V12 -0.01665 0.12631 0.01293
Nb1 0.00679 -0.00264 0.00170
Nb2 0.00038 -0.00881 0.00505
Nb3 -0.00500 0.01873 -0.02040
Nb4 0.01305 -0.00467 0.02607
Sn1 0.05019 0.09924 -0.01511
Sn2 -0.00024 0.00287 -0.01803

V6 moved by -0.00554 -0.01394 -0.00009
O1 0.00048 -0.00514 0.00226
O2 -0.25813 -0.17682 -0.03848
O3 0.00056 0.00612 -0.00098
O4 0.03572 0.03022 0.00703
O5 0.01195 0.00395 0.00007
O6 0.00501 -0.00190 -0.00216
O7 -0.02092 0.02137 -0.00591
O8 -0.00108 -0.00052 0.00610
O9 0.00264 -0.00449 0.00068
O10 0.01208 -0.07696 0.05749
O11 0.00884 0.00061 -0.00107
O12 -0.01283 0.01540 -0.02571
O13 0.00030 -0.00214 0.00013
O14 0.00175 0.00095 0.00143
O15 -0.00086 0.00734 0.00687
O16 0.00448 0.01173 -0.00892
O17 -0.00100 -0.01017 -0.00541
O18 -0.00601 -0.01293 0.00128
O19 -0.00420 0.00397 -0.00370
O20 -0.02046 -0.03815 0.00610
O21 0.00539 0.00166 -0.00251
O22 -0.00053 -0.00184 0.00062
O23 0.00246 -0.00033 0.00125
O24 0.01114 0.00624 0.01316
O25 -0.00459 -0.00158 -0.00210
O26 -0.00327 0.00173 -0.00522
O27 -0.00519 0.00004 0.00085
O28 0.00187 0.00202 0.00379
O29 -0.00086 -0.00063 0.00386
O30 -0.00132 -0.00253 0.00138
O31 -0.00085 0.00083 -0.00141
O32 0.00200 -0.00177 0.00138
O33 0.00442 -0.00542 -0.00335
O34 0.00089 0.00196 -0.00134
O35 -0.00099 -0.00214 0.00183
O36 -0.02215 0.01396 0.02929
O37 0.00185 0.00148 -0.00034
O38 0.00244 -0.00261 -0.00501
O39 -0.00746 0.00319 -0.00399
O40 -0.00133 0.01455 -0.01440
O41 0.00188 0.00279 -0.00114
O42 0.01818 -0.23111 -0.01866
V1 -0.00239 0.00126 -0.00396
V2 -0.00231 -0.00326 -0.00081
V3 0.02284 -0.01088 0.00628
V4 0.00419 0.01342 -0.00870
V5 0.00285 -0.01337 -0.00574
V6 0.26802 0.66331 0.00188
V7 -0.00902 0.00448 0.01532
V8 0.01182 -0.00682 -0.01480
V9 -0.00187 0.00475 0.00710
V10 -0.00105 0.00713 -0.00435
V11 -0.00105 0.00415 0.00305
V12 0.00897 -0.13191 -0.01869
Nb1 -0.01689 0.00423 -0.00061
Nb2 0.00747 0.00311 -0.00671
Nb3 -0.00362 -0.00026 0.00018
Nb4 -0.00438 -0.01462 -0.00065
Sn1 -0.04761 -0.09650 0.01202
Sn2 0.00168 -0.00115 0.02416

V6 moved by 0.00577 -0.00131 0.01378
O1 -0.00400 0.00838 0.01100
O2 0.13841 0.05112 0.06229
O3 0.00070 -0.00050 -0.00143
O4 0.00678 0.00008 0.00748
O5 -0.00983 -0.00103 0.00032
O6 -0.00446 -0.00018 0.00835
O7 0.00753 0.00102 0.00803
O8 -0.01034 0.00589 0.01711
O9 0.00809 -0.00007 0.01406
O10 0.22405 -0.16404 0.38467
O11 0.00472 -0.00182 0.01273
O12 -0.00336 0.00338 0.00396
O13 0.00517 0.00369 -0.00227
O14 -0.00396 0.00321 -0.00716
O15 0.00009 -0.01182 -0.00181
O16 -0.00396 0.00281 -0.00918
O17 0.00615 0.00997 -0.00790
O18 -0.00348 0.00242 -0.00188
O19 0.00086 0.00283 -0.00265
O20 -0.04143 0.01118 0.09626
O21 -0.00024 0.00224 0.00007
O22 0.00954 -0.00533 -0.01444
O23 0.01358 -0.00508 0.00580
O24 0.00002 -0.00828 -0.00928
O25 -0.01591 0.00341 -0.02990
O26 -0.00505 0.00257 -0.00664
O27 -0.00552 -0.00059 0.00512
O28 0.00305 -0.01544 0.00029
O29 0.00022 -0.00574 -0.00024
O30 -0.01994 -0.02142 -0.00734
O31 -0.00180 0.00301 -0.00142
O32 0.01682 0.01888 -0.00716
O33 0.04114 -0.01178 -0.00686
O34 0.00747 -0.00197 -0.01355
O35 -0.03038 0.00782 -0.00740
O36 -0.00500 0.00154 0.00747
O37 -0.00064 0.00143 -0.00954
O38 -0.00027 -0.00223 -0.01838
O39 -0.00139 0.00050 0.00501
O40 -0.00163 0.00178 0.01945
O41 -0.00149 -0.00070 0.00003
O42 0.01895 -0.02033 0.03582
V1 0.00858 -0.00685 -0.02325
V2 0.02252 0.01525 0.01177
V3 0.00180 -0.00248 -0.00465
V4 0.01693 -0.00331 0.00071
V5 0.00131 -0.00059 0.00534
V6 -0.32919 0.07388 -0.69064
V7 -0.00490 -0.00528 -0.00270
V8 0.00374 0.00280 0.00261
V9 -0.00230 0.00799 0.08282
V10 -0.02789 0.00903 -0.01058
V11 0.01748 -0.00999 0.02261
V12 -0.00247 -0.00464 -0.00893
Nb1 -0.00379 -0.00276 -0.02402
Nb2 -0.03123 0.02583 0.08395
Nb3 -0.02629 0.00340 -0.00402
Nb4 0.00985 -0.00404 0.02745
Sn1 0.00726 0.03496 -0.01926
Sn2 -0.00068 -0.00403 0.01193

V6 moved by -0.00577 0.00131 -0.01378
O1 0.00342 -0.00571 -0.00388
O2 -0.14748 -0.04808 -0.07388
O3 0.00118 -0.00495 -0.00720
O4 0.00641 0.00123 0.00375
O5 0.01088 -0.00175 -0.00121
O6 0.00813 -0.00266 -0.01151
O7 -0.01201 -0.00168 -0.00563
O8 0.00525 -0.00252 -0.00787
O9 -0.00252 0.00218 -0.01420
O10 -0.23240 0.17315 -0.40083
O11 -0.00431 -0.00025 -0.00634
O12 -0.00474 0.00208 -0.00137
O13 -0.00374 -0.00524 0.00301
O14 0.00012 0.01279 0.00205
O15 -0.00074 0.01548 0.00946
O16 0.00211 0.00702 -0.00457
O17 -0.00403 -0.01016 0.00006
O18 0.01170 -0.00899 0.01318
O19 -0.00159 0.00203 -0.00060
O20 0.03774 -0.01122 -0.09642
O21 -0.00097 -0.00127 0.00363
O22 -0.01628 0.00652 0.02432
O23 -0.01127 0.00560 -0.00805
O24 0.00717 0.00044 0.00642
O25 0.00755 -0.00504 0.02594
O26 -0.00201 0.00245 -0.00870
O27 0.00885 0.00292 -0.00778
O28 0.00104 0.00032 0.00350
O29 0.00069 0.01405 0.00926
O30 0.01054 0.02752 0.00094
O31 0.00027 -0.00836 -0.00396
O32 -0.01402 -0.02650 0.01287
O33 -0.04433 0.01423 0.00189
O34 0.00225 0.00065 0.00050
O35 0.03797 -0.01308 0.01323
O36 -0.00039 0.00116 -0.00007
O37 0.00384 0.00007 0.00411
O38 0.00457 -0.00314 0.00937
O39 -0.00098 -0.00104 0.00075
O40 -0.00622 0.00679 -0.01650
O41 -0.00152 -0.00105 0.00101
O42 -0.02048 0.01734 -0.03417
V1 -0.00828 -0.00034 0.01844
V2 -0.01555 -0.01237 -0.00503
V3 -0.00489 0.01768 0.01172
V4 -0.01463 -0.00325 -0.00599
V5 0.00140 -0.01192 -0.01138
V6 0.35330 -0.09000 0.72261
V7 0.00658 0.01112 0.00650
V8 -0.00234 -0.00056 -0.00489
V9 0.00019 -0.01273 -0.08687
V10 0.02871 -0.01852 -0.00039
V11 -0.02406 0.02033 -0.01511
V12 -0.00588 0.00176 0.00360
Nb1 -0.00651 0.00426 0.02579
Nb2 0.03851 -0.03134 -0.08528
Nb3 0.01863 0.01542 -0.01572
Nb4 -0.00142 -0.01510 -0.00266
Sn1 -0.00550 -0.03344 0.01667
Sn2 0.00208 0.00570 -0.00650

V7 moved by 0.01500 0.00002 -0.00004
O1 -0.00007 0.00747 0.00262
O2 -0.00810 -0.00124 -0.00442
O3 -0.00075 -0.00713 -0.01005
O4 0.00871 0.00419 0.00975
O5 -0.00485 0.00185 -0.00030
O6 0.00788 -0.00404 -0.01520
O7 0.00252 -0.00227 0.00143
O8 -0.01814 0.00921 0.00560
O9 -0.00188 0.00254 -0.00511
O10 0.00719 -0.00437 0.01275
O11 0.05744 -0.01691 0.06654
O12 -0.01294 0.00498 0.01460
O13 0.00141 -0.00111 -0.00131
O14 -0.00387 0.01750 -0.00143
O15 -0.00354 -0.03016 -0.00322
O16 -0.00513 0.02213 -0.01066
O17 0.05123 -0.01556 -0.00618
O18 -0.02254 -0.01652 0.00408
O19 -0.03367 0.01075 -0.00516
O20 0.00405 -0.00959 -0.00568
O21 0.37873 -0.14777 0.03215
O22 -0.00562 -0.00230 0.00591
O23 0.00116 0.00001 -0.00170
O24 0.00817 0.00518 0.00154
O25 -0.00076 -0.00327 -0.00017
O26 -0.00865 0.00747 -0.00930
O27 0.00019 0.00035 -0.00125
O28 0.00031 -0.00408 0.00253
O29 0.00391 0.00493 0.00400
O30 -0.00821 0.00118 -0.00262
O31 -0.00050 -0.00507 -0.00306
O32 0.00135 -0.00281 0.00244
O33 -0.00255 0.00181 -0.00167
O34 0.01435 -0.00189 -0.01244
O35 0.00451 -0.00347 0.00275
O36 -0.00793 0.00355 0.01339
O37 0.00745 -0.00821 0.01881
O38 -0.01110 -0.00012 -0.02566
O39 -0.00148 -0.00014 0.00163
O40 -0.00374 0.00455 0.00288
O41 0.13240 0.08119 -0.05152
O42 -0.00204 -0.00815 0.00580
V1 0.00390 -0.00961 -0.00292
V2 0.00772 -0.00129 0.01852
V3 -0.00127 0.01381 0.00942
V4 0.03177 -0.01256 -0.00658
V5 0.07474 0.06434 -0.03080
V6 0.00134 0.01401 -0.00690
V7 -0.75214 0.06655 -0.04015
V8 -0.00863 0.00370 -0.00938
V9 0.00050 -0.00308 -0.00569
V10 -0.00071 -0.00570 -0.00192
V11 -0.00370 0.00961 0.00546
V12 0.00293 -0.00339 -0.02720
Nb1 0.01585 -0.00652 0.03920
Nb2 0.00240 0.03180 0.00233
Nb3 -0.00025 0.00826 -0.01103
Nb4 -0.00746 -0.03871 0.01939
Sn1 -0.00088 -0.00342 -0.00652
Sn2 0.10896 -0.02246 0.02169

V7 moved by -0.01500 -0.00002 0.00004
O1 -0.00069 -0.00465 0.00463
O2 -0.00444 0.00060 -0.00555
O3 0.00249 0.00168 0.00150
O4 0.00496 -0.00255 0.00157
O5 0.00553 -0.00449 -0.00061
O6 -0.00429 0.00121 0.01184
O7 -0.00669 0.00175 0.00112
O8 0.01318 -0.00598 0.00421
O9 0.00717 -0.00038 0.00484
O10 0.00434 -0.00235 0.00525
O11 -0.05615 0.01389 -0.06044
O12 0.00468 0.00059 -0.01207
O13 0.00004 -0.00045 0.00207
O14 0.00003 -0.00149 -0.00372
O15 0.00296 0.03387 0.01080
O16 0.00324 -0.01216 -0.00316
O17 -0.04795 0.01457 -0.00169
O18 0.03068 0.00965 0.00733
O19 0.03254 -0.00566 0.00174
O20 -0.00288 0.00725 0.00210
O21 -0.35186 0.13298 -0.02496
O22 -0.00109 0.00359 0.00399
O23 0.00115 0.00057 -0.00064
O24 -0.00102 -0.01289 -0.00464
O25 -0.00745 0.00170 -0.00361
O26 0.00172 -0.00250 -0.00589
O27 0.00300 0.00203 -0.00132
O28 0.00378 -0.01102 0.00125
O29 -0.00320 0.00294 0.00490
O30 -0.00163 0.00433 -0.00364
O31 -0.00085 0.00016 -0.00225
O32 0.00183 -0.00419 0.00306
O33 -0.00018 0.00043 -0.00344
O34 -0.00457 0.00062 -0.00080
O35 0.00292 -0.00166 0.00284
O36 0.00216 -0.00067 -0.00545
O37 -0.00438 0.00990 -0.02442
O38 0.01513 -0.00517 0.01612
O39 -0.00072 -0.00052 0.00442
O40 -0.00400 0.00400 0.00054
O41 -0.14309 -0.09275 0.05785
O42 0.00105 0.00491 -0.00315
V1 -0.00325 0.00218 -0.00204
V2 -0.00035 0.00427 -0.01123
V3 -0.00181 0.00115 -0.00260
V4 -0.02978 0.00629 0.00133
V5 -0.07206 -0.07761 0.02526
V6 0.00088 -0.00725 0.00467
V7 0.72978 -0.03092 0.03431
V8 0.01011 -0.00166 0.00694
V9 -0.00280 -0.00187 0.00217
V10 0.00133 -0.00333 -0.00902
V11 -0.00281 0.00048 0.00188
V12 -0.01120 -0.00063 0.02133
Nb1 -0.02458 0.00771 -0.03754
Nb2 0.00417 -0.03860 -0.00298
Nb3 -0.00780 0.01042 -0.00892
Nb4 0.01596 0.01915 0.00569
Sn1 0.00250 0.00483 0.00377
Sn2 -0.10571 0.02368 -0.01552

V7 moved by 0.00554 0.01394 0.00009
O1 0.00107 0.00804 0.00493
O2 -0.01181 -0.00539 -0.00552
O3 0.00225 0.00155 -0.00850
O4 0.00870 0.00113 0.00411
O5 0.00660 -0.00441 -0.00085
O6 0.00073 0.00009 0.00122
O7 -0.00277 -0.00193 -0.00055
O8 0.00216 0.00499 0.00148
O9 0.00421 0.00256 0.00096
O10 0.00687 -0.00400 0.01422
O11 0.00966 0.04890 -0.02798
O12 -0.00583 0.00347 -0.00535
O13 0.00247 0.00212 -0.00468
O14 -0.00040 0.00167 -0.00326
O15 -0.01131 -0.07067 -0.00817
O16 -0.00059 0.00465 -0.00646
O17 -0.00558 0.23890 0.14746
O18 0.00387 0.00265 0.00494
O19 -0.02932 0.00834 -0.00439
O20 -0.01416 -0.01133 0.01885
O21 0.00450 0.04834 0.00036
O22 0.00432 -0.01670 -0.01025
O23 0.01093 -0.01361 0.01525
O24 0.00927 -0.01292 -0.00354
O25 -0.01998 -0.00788 -0.01822
O26 -0.00289 0.00728 -0.00636
O27 -0.00436 -0.00525 0.00123
O28 0.00158 -0.01290 0.00231
O29 0.00283 0.01510 0.01073
O30 -0.00472 0.00551 -0.00204
O31 -0.00138 -0.01205 -0.00530
O32 0.00347 -0.00381 0.00340
O33 -0.00343 0.00358 -0.00429
O34 0.00803 -0.00684 -0.00378
O35 0.00076 -0.00113 0.00252
O36 -0.00338 0.00238 0.00733
O37 0.00703 -0.01112 0.02330
O38 0.00226 -0.00136 0.00230
O39 0.00015 -0.00121 0.00507
O40 -0.00459 0.00354 -0.00041
O41 0.11386 0.12063 -0.05665
O42 -0.00395 0.01154 0.00387
V1 -0.00453 0.00250 -0.01763
V2 0.00429 0.00112 -0.00226
V3 0.00336 0.01341 0.00517
V4 -0.00293 -0.00815 -0.00070
V5 0.09110 0.10028 -0.03227
V6 0.01731 -0.00065 -0.01945
V7 -0.21675 -0.61233 -0.02800
V8 -0.00902 0.00721 -0.01514
V9 -0.00035 -0.00651 -0.00483
V10 -0.00100 -0.01907 -0.00212
V11 0.00236 0.00947 0.01966
V12 -0.00197 -0.01249 -0.00193
Nb1 -0.01338 -0.01221 0.00168
Nb2 0.05139 0.16554 -0.01107
Nb3 -0.00934 0.01948 -0.00161
Nb4 -0.00697 0.00513 0.00895
Sn1 -0.00269 0.01034 0.00719
Sn2 0.01201 -0.00553 0.00511

V7 moved by -0.00554 -0.01394 -0.00009
O1 -0.00177 -0.00502 0.00233
O2 -0.00083 0.00472 -0.00443
O3 -0.00050 -0.00721 -0.00007
O4 0.00488 0.00039 0.00713
O5 -0.00585 0.00173 -0.00005
O6 0.00288 -0.00291 -0.00442
O7 -0.00139 0.00136 0.00313
O8 -0.00742 -0.00155 0.00807
O9 0.00094 -0.00035 -0.00143
O10 0.00469 -0.00269 0.00370
O11 -0.01081 -0.05124 0.03597
O12 -0.00232 0.00207 0.00745
O13 -0.00103 -0.00364 0.00533
O14 -0.00346 0.01450 -0.00187
O15 0.01075 0.07395 0.01564
O16 -0.00137 0.00487 -0.00730
O17 0.00557 -0.21976 -0.14230
O18 0.00481 -0.00923 0.00652
O19 0.02868 -0.00349 0.00108
O20 0.01488 0.00874 -0.02194
O21 -0.00730 -0.04646 0.00412
O22 -0.01087 0.01779 0.01994
O23 -0.00842 0.01397 -0.01733
O24 -0.00241 0.00530 0.00030
O25 0.01151 0.00624 0.01419
O26 -0.00396 -0.00237 -0.00847
O27 0.00756 0.00759 -0.00376
O28 0.00256 -0.00241 0.00144
O29 -0.00215 -0.00728 -0.00195
O30 -0.00496 0.00012 -0.00419
O31 -0.00002 0.00716 0.00001
O32 -0.00032 -0.00327 0.00212
O33 0.00100 -0.00137 -0.00087
O34 0.00164 0.00558 -0.00942
O35 0.00631 -0.00388 0.00306
O36 -0.00232 0.00047 0.00047
O37 -0.00399 0.01281 -0.02896
O38 0.00212 -0.00403 -0.01124
O39 -0.00235 0.00057 0.00091
O40 -0.00318 0.00501 0.00377
O41 -0.13101 -0.13319 0.06559
O42 0.00293 -0.01433 -0.00131
V1 0.00499 -0.00990 0.01236
V2 0.00285 0.00199 0.00916
V3 -0.00651 0.00170 0.00166
V4 0.00473 0.00164 -0.00503
V5 -0.08955 -0.11350 0.02712
V6 -0.01464 0.00693 0.01691
V7 0.23905 0.60936 0.00708
V8 0.01057 -0.00513 0.01284
V9 -0.00200 0.00151 0.00121
V10 0.00150 0.01000 -0.00851
V11 -0.00855 0.00051 -0.01209
V12 -0.00631 0.00838 -0.00337
Nb1 0.00436 0.01351 0.00052
Nb2 -0.04429 -0.16995 0.01049
Nb3 0.00119 -0.00059 -0.01812
Nb4 0.01599 -0.02449 0.01623
Sn1 0.00440 -0.00878 -0.00998
Sn2 -0.01148 0.00754 0.00058

V7 moved by 0.00577 -0.00131 0.01378
O1 -0.00365 0.03173 0.00312
O2 -0.00743 -0.00025 -0.00431
O3 -0.01262 -0.02763 -0.01397
O4 0.01471 0.00091 0.00598
O5 -0.00479 0.00179 0.00028
O6 0.01144 -0.00569 -0.03186
O7 0.00366 -0.00441 0.00128
O8 -0.03543 0.01482 0.03055
O9 -0.02580 0.00993 -0.03043
O10 0.00740 -0.00332 0.00699
O11 0.03109 -0.05398 0.36003
O12 -0.00775 0.00327 0.01619
O13 0.00073 -0.00010 -0.00510
O14 -0.00389 0.01670 -0.00061
O15 -0.00084 -0.00582 0.00677
O16 -0.00119 0.01403 -0.00842
O17 0.01154 0.07285 0.10293
O18 -0.01094 -0.01304 0.00654
O19 0.00346 0.00048 -0.00072
O20 -0.00487 0.00391 0.01677
O21 0.18041 -0.07672 0.05939
O22 0.00189 -0.00445 -0.00245
O23 0.01240 -0.00628 0.01796
O24 0.00684 -0.00202 0.00789
O25 -0.01046 -0.00297 -0.00997
O26 0.00057 0.00078 0.00096
O27 -0.00115 -0.00121 0.00034
O28 0.00317 -0.01224 -0.00045
O29 0.00135 -0.00240 -0.01098
O30 -0.00420 0.00275 -0.00479
O31 -0.00117 -0.00457 -0.00529
O32 0.00292 -0.00189 0.00166
O33 0.00155 0.00111 -0.00541
O34 0.00388 0.00237 -0.00807
O35 -0.00134 -0.00050 0.00118
O36 -0.00309 0.00088 0.00220
O37 -0.00021 0.00227 -0.00890
O38 -0.00707 -0.00016 -0.02306
O39 -0.00568 0.00102 -0.00583
O40 -0.00442 0.00433 -0.00259
O41 -0.00375 -0.01872 0.04292
O42 0.00313 -0.00156 0.00200
V1 0.00186 -0.02073 -0.02252
V2 -0.00143 0.00356 0.03131
V3 0.00014 0.02514 0.01658
V4 0.02100 -0.00643 -0.02883
V5 -0.00851 -0.01265 0.00338
V6 -0.00196 -0.00432 -0.00613
V7 -0.32502 0.07780 -0.62298
V8 0.00559 -0.00093 0.00822
V9 -0.00255 -0.00413 -0.00050
V10 0.00192 0.00086 0.03083
V11 0.00233 0.00594 0.01543
V12 -0.01470 0.00127 -0.01404
Nb1 0.12265 -0.03158 0.08954
Nb2 0.01521 0.05066 -0.02334
Nb3 -0.00851 0.01212 0.00001
Nb4 0.00300 -0.02884 0.00632
Sn1 -0.00148 0.00379 -0.00374
Sn2 0.05008 -0.00752 0.00975

V7 moved by -0.00577 0.00131 -0.01378
O1 0.00307 -0.02925 0.00418
O2 -0.00530 -0.00057 -0.00567
O3 0.01465 0.02233 0.00552
O4 -0.00134 0.00073 0.00533
O5 0.00560 -0.00451 -0.00119
O6 -0.00796 0.00295 0.02935
O7 -0.00795 0.00390 0.00127
O8 0.03083 -0.01163 -0.02125
O9 0.03147 -0.00787 0.03063
O10 0.00393 -0.00346 0.00991
O11 -0.03572 0.05845 -0.38863
O12 -0.00043 0.00229 -0.01435
O13 0.00058 -0.00160 0.00585
O14 0.00013 -0.00100 -0.00460
O15 0.00017 0.00929 0.00069
O16 -0.00074 -0.00423 -0.00539
O17 -0.00972 -0.06846 -0.11144
O18 0.01972 0.00657 0.00491
O19 -0.00463 0.00456 -0.00264
O20 0.00600 -0.00641 -0.02075
O21 -0.17463 0.07457 -0.05808
O22 -0.00846 0.00550 0.01213
O23 -0.01012 0.00677 -0.02041
O24 0.00032 -0.00588 -0.01114
O25 0.00205 0.00133 0.00601
O26 -0.00744 0.00434 -0.01494
O27 0.00442 0.00361 -0.00295
O28 0.00089 -0.00284 0.00428
O29 -0.00039 0.01049 0.01955
O30 -0.00594 0.00218 -0.00135
O31 -0.00032 -0.00066 0.00003
O32 0.00055 -0.00451 0.00378
O33 -0.00352 0.00098 0.00034
O34 0.00594 -0.00363 -0.00504
O35 0.00830 -0.00450 0.00447
O36 -0.00260 0.00198 0.00568
O37 0.00355 -0.00085 0.00390
O38 0.01121 -0.00518 0.01375
O39 0.00335 -0.00153 0.01167
O40 -0.00332 0.00420 0.00622
O41 0.00040 0.01690 -0.04305
O42 -0.00429 -0.00114 0.00062
V1 -0.00138 0.01363 0.01766
V2 0.00923 -0.00045 -0.02464
V3 -0.00326 -0.01032 -0.00966
V4 -0.01951 0.00019 0.02324
V5 0.01190 0.00070 -0.00992
V6 0.00473 0.01074 0.00456
V7 0.32574 -0.08027 0.66778
V8 -0.00429 0.00302 -0.01088
V9 0.00000 -0.00088 -0.00323
V10 -0.00164 -0.00970 -0.04174
V11 -0.00853 0.00441 -0.00804
V12 0.00683 -0.00558 0.00872
Nb1 -0.13445 0.03357 -0.08967
Nb2 -0.00814 -0.05637 0.02303
Nb3 0.00024 0.00648 -0.02004
Nb4 0.00547 0.00972 0.01880
Sn1 0.00323 -0.00229 0.00099
Sn2 -0.04851 0.00919 -0.00414

V8 moved by 0.01500 0.00002 -0.00004
O1 -0.00138 0.00035 0.00390
O2 -0.00292 0.00464 -0.00469
O3 -0.00215 -0.02832 -0.01527
O4 -0.00643 -0.01018 0.00740
O5 0.00381 -0.00396 0.00110
O6 -0.00432 -0.00243 0.00312
O7 -0.02853 0.00893 -0.00206
O8 -0.00111 0.00054 -0.00027
O9 0.00215 0.00074 -0.00340
O10 0.00449 -0.00085 0.00579
O11 -0.00552 0.00050 -0.00521
O12 -0.00157 0.00014 0.01091
O13 -0.00826 -0.00838 0.00448
O14 -0.00360 0.02143 -0.00086
O15 -0.00195 -0.02288 -0.00663
O16 -0.01396 -0.00562 -0.00530
O17 0.00007 -0.00091 -0.00365
O18 0.00796 0.00200 0.00618
O19 -0.02469 0.01177 -0.00723
O20 0.00173 -0.00237 -0.00619
O21 0.00215 -0.00202 0.00363
O22 -0.00894 -0.00130 0.00785
O23 -0.00438 0.00193 -0.00955
O24 0.00594 -0.00684 0.00698
O25 -0.00380 -0.00053 -0.00519
O26 -0.00440 0.00504 -0.00869
O27 0.02291 0.01943 -0.01188
O28 -0.00367 -0.00811 0.00312
O29 0.02300 0.00946 -0.00446
O30 -0.01015 0.00278 -0.00299
O31 0.02262 0.00274 -0.01125
O32 -0.00385 -0.00223 0.00299
O33 0.00536 -0.00038 -0.00241
O34 0.02341 -0.01018 -0.03242
O35 0.00934 -0.00339 0.00291
O36 0.00790 -0.00448 -0.00949
O37 0.06052 0.00234 -0.01826
O38 -0.00058 -0.00362 -0.00262
O39 0.06491 -0.00030 -0.00744
O40 -0.00778 0.00290 0.00381
O41 0.01966 0.01690 -0.00890
O42 -0.00241 0.01307 0.00312
V1 -0.01009 -0.01069 0.00620
V2 0.01746 0.00380 -0.00143
V3 0.01626 -0.00732 0.08043
V4 -0.00227 -0.01363 -0.00012
V5 0.00868 -0.01950 0.07456
V6 -0.00099 -0.00792 0.00234
V7 -0.00847 -0.00391 0.01051
V8 -0.25190 0.01489 0.00663
V9 -0.00449 -0.00575 -0.00252
V10 -0.00238 0.01233 0.00171
V11 -0.00683 0.02013 0.01141
V12 0.02074 -0.00910 -0.03712
Nb1 0.00655 0.01571 0.00595
Nb2 0.01382 0.01137 0.00524
Nb3 0.01402 0.01296 -0.01519
Nb4 0.02870 -0.01718 -0.02057
Sn1 0.01533 0.00336 -0.00579
Sn2 0.01427 0.00209 -0.00321

V8 moved by -0.01500 -0.00002 0.00004
O1 0.00070 0.00244 0.00340
O2 -0.00985 -0.00544 -0.00528
O3 0.00397 0.02286 0.00666
O4 0.01987 0.01169 0.00386
O5 -0.00302 0.00126 -0.00200
O6 0.00784 -0.00041 -0.00607
O7 0.02413 -0.00944 0.00459
O8 -0.00418 0.00291 0.00990
O9 0.00362 0.00126 0.00375
O10 0.00688 -0.00588 0.01085
O11 0.00601 -0.00259 0.01167
O12 -0.00662 0.00542 -0.00863
O13 0.00974 0.00687 -0.00377
O14 -0.00016 -0.00577 -0.00434
O15 0.00131 0.02643 0.01424
O16 0.01215 0.01554 -0.00849
O17 0.00206 0.00079 -0.00428
O18 0.00073 -0.00862 0.00528
O19 0.02409 -0.00695 0.00396
O20 -0.00065 0.00007 0.00254
O21 -0.00335 0.00297 -0.00001
O22 0.00244 0.00241 0.00174
O23 0.00682 -0.00146 0.00738
O24 0.00118 -0.00102 -0.01018
O25 -0.00498 -0.00095 0.00066
O26 -0.00243 -0.00002 -0.00498
O27 -0.01969 -0.01703 0.00929
O28 0.00779 -0.00717 0.00065
O29 -0.02223 -0.00088 0.01337
O30 0.00012 0.00211 -0.00316
O31 -0.02399 -0.00835 0.00596
O32 0.00728 -0.00409 0.00244
O33 -0.00720 0.00248 -0.00265
O34 -0.01370 0.00829 0.01784
O35 -0.00263 -0.00153 0.00272
O36 -0.01358 0.00768 0.01841
O37 -0.06266 0.00031 0.00920
O38 0.00482 -0.00180 -0.00675
O39 -0.06134 -0.00136 0.01676
O40 0.00003 0.00571 -0.00027
O41 -0.02269 -0.01866 0.00996
O42 0.00131 -0.01561 -0.00048
V1 0.01055 0.00330 -0.01133
V2 -0.00990 -0.00037 0.00844
V3 -0.01889 0.02213 -0.07272
V4 0.00389 0.00746 -0.00603
V5 -0.00619 0.00717 -0.08120
V6 0.00381 0.01406 -0.00392
V7 0.01017 0.00976 -0.00666
V8 0.25266 -0.01248 -0.00866
V9 0.00195 0.00072 -0.00119
V10 0.00253 -0.02152 -0.01292
V11 0.00069 -0.00994 -0.00362
V12 -0.02870 0.00489 0.03160
Nb1 -0.01687 -0.01409 -0.00476
Nb2 -0.00643 -0.01684 -0.00570
Nb3 -0.02238 0.00547 -0.00471
Nb4 -0.02031 -0.00209 0.04561
Sn1 -0.01352 -0.00177 0.00306
Sn2 -0.01299 -0.00034 0.00903

V8 moved by 0.00554 0.01394 0.00009
O1 -0.00256 -0.00555 0.00314
O2 -0.00631 -0.00124 -0.00592
O3 -0.00149 -0.00491 -0.00689
O4 0.00919 0.00417 0.00526
O5 0.00066 -0.00158 0.00021
O6 -0.00245 -0.00169 0.00065
O7 -0.00803 0.00181 0.00011
O8 -0.00029 -0.00018 -0.00172
O9 -0.00998 0.00243 -0.01782
O10 0.00737 -0.00405 0.00987
O11 -0.00242 -0.00067 -0.00041
O12 -0.00556 0.00425 -0.00468
O13 -0.03872 -0.03644 0.01351
O14 -0.00073 0.00081 -0.00370
O15 -0.00261 -0.00040 0.00117
O16 0.00096 0.00746 -0.00720
O17 -0.00113 -0.00656 -0.00440
O18 0.00407 -0.00415 0.00488
O19 -0.00645 0.00480 -0.00352
O20 0.00277 -0.00328 -0.00804
O21 -0.00024 0.00023 0.00246
O22 -0.00738 0.00014 0.00611
O23 -0.00151 0.00063 -0.00455
O24 0.00226 -0.00265 -0.00719
O25 -0.01514 0.00054 -0.01967
O26 -0.00207 0.00184 -0.00732
O27 0.00577 0.00490 -0.00114
O28 0.00013 -0.00334 0.00297
O29 0.02507 0.03351 -0.02891
O30 -0.00355 0.00168 -0.00256
O31 0.02336 0.02144 -0.03392
O32 0.00307 -0.00512 0.00352
O33 0.01651 -0.00907 -0.00037
O34 0.00912 0.02314 -0.00407
O35 0.02248 -0.01229 0.00501
O36 0.00107 0.02295 0.00601
O37 0.01742 0.01907 -0.00594
O38 0.00060 -0.00383 -0.00260
O39 0.01419 0.01730 -0.00047
O40 -0.00647 0.00287 0.00363
O41 0.00265 0.00322 0.00072
O42 0.00080 -0.00878 0.00009
V1 -0.00086 -0.00087 -0.00239
V2 0.00823 0.00140 -0.00044
V3 0.00138 0.00040 0.01462
V4 -0.00258 0.00139 0.00182
V5 0.00342 -0.01405 0.00858
V6 -0.00274 0.00846 0.00357
V7 -0.00029 0.00532 0.00254
V8 -0.07944 -0.23664 -0.01481
V9 -0.01843 0.00430 -0.00519
V10 0.01376 0.07538 0.02439
V11 0.00567 0.08398 0.03537
V12 -0.01097 -0.00084 0.00738
Nb1 0.01160 0.00574 0.01248
Nb2 0.01898 0.00270 0.01172
Nb3 0.00259 0.00971 -0.01347
Nb4 -0.00269 -0.00830 0.02215
Sn1 0.00391 -0.00109 0.00036
Sn2 0.00406 -0.00040 0.00504

V8 moved by -0.00554 -0.01394 -0.00009
O1 0.00181 0.00819 0.00396
O2 -0.00631 0.00046 -0.00411
O3 0.00342 0.00014 -0.00163
O4 0.00454 -0.00261 0.00593
O5 0.00019 -0.00116 -0.00120
O6 0.00595 -0.00107 -0.00378
O7 0.00427 -0.00250 0.00248
O8 -0.00482 0.00359 0.01092
O9 0.01504 -0.00027 0.01708
O10 0.00413 -0.00265 0.00788
O11 0.00284 -0.00135 0.00676
O12 -0.00247 0.00131 0.00738
O13 0.04023 0.03496 -0.01279
O14 -0.00317 0.01515 -0.00149
O15 0.00189 0.00326 0.00634
O16 -0.00298 0.00242 -0.00653
O17 0.00333 0.00660 -0.00332
O18 0.00445 -0.00249 0.00662
O19 0.00526 0.00019 0.00014
O20 -0.00187 0.00103 0.00481
O21 -0.00100 0.00077 0.00125
O22 0.00091 0.00087 0.00364
O23 0.00402 -0.00022 0.00248
O24 0.00471 -0.00521 0.00364
O25 0.00701 -0.00214 0.01626
O26 -0.00487 0.00319 -0.00748
O27 -0.00300 -0.00298 -0.00126
O28 0.00398 -0.01183 0.00081
O29 -0.02246 -0.01958 0.03602
O30 -0.00632 0.00389 -0.00365
O31 -0.02653 -0.03230 0.03041
O32 0.00022 -0.00195 0.00199
O33 -0.01876 0.01113 -0.00477
O34 0.00061 -0.02419 -0.00886
O35 -0.01560 0.00740 0.00061
O36 -0.00686 -0.02024 0.00166
O37 -0.01487 -0.01689 -0.00069
O38 0.00355 -0.00148 -0.00650
O39 -0.01579 -0.01853 0.00734
O40 -0.00114 0.00562 -0.00036
O41 -0.00521 -0.00449 0.00015
O42 -0.00177 0.00592 0.00253
V1 0.00159 -0.00612 -0.00260
V2 -0.00068 0.00151 0.00736
V3 -0.00485 0.01473 -0.00882
V4 0.00448 -0.00789 -0.00740
V5 -0.00035 0.00142 -0.01332
V6 0.00522 -0.00196 -0.00567
V7 0.00172 0.00013 0.00119
V8 0.08067 0.23863 0.01246
V9 0.01614 -0.00930 0.00155
V10 -0.01336 -0.08268 -0.03437
V11 -0.01180 -0.07591 -0.02888
V12 0.00255 -0.00317 -0.01323
Nb1 -0.02133 -0.00466 -0.01029
Nb2 -0.01215 -0.00767 -0.01319
Nb3 -0.01105 0.00922 -0.00635
Nb4 0.01154 -0.01111 0.00321
Sn1 -0.00255 0.00278 -0.00270
Sn2 -0.00235 0.00206 0.00039

V8 moved by 0.00577 -0.00131 0.01378
O1 -0.00061 0.00344 0.00391
O2 -0.00859 -0.00113 -0.00696
O3 -0.00493 -0.02912 -0.01548
O4 0.01965 0.01088 0.00382
O5 0.00504 -0.00082 -0.00273
O6 -0.00343 -0.00248 0.00393
O7 -0.02733 0.00992 -0.00432
O8 0.00193 -0.00110 -0.00572
O9 0.00245 -0.00283 0.00394
O10 0.00533 -0.00215 0.01026
O11 -0.00566 0.00092 -0.00907
O12 -0.01182 0.00716 -0.02557
O13 0.00183 0.00001 0.00058
O14 0.00149 -0.01060 -0.00558
O15 -0.00555 -0.02426 -0.00762
O16 0.00995 0.01336 -0.00795
O17 0.00068 0.00151 -0.00394
O18 0.00166 -0.00414 0.00349
O19 -0.02593 0.01332 -0.01029
O20 0.00550 -0.00472 -0.01310
O21 0.00470 0.00059 -0.00040
O22 -0.00829 -0.00155 0.00873
O23 -0.00524 0.00256 -0.01341
O24 -0.00349 0.00050 -0.02691
O25 -0.00555 -0.00483 0.00096
O26 -0.00407 0.00412 -0.00571
O27 0.02005 0.02183 -0.01399
O28 -0.00131 -0.00800 0.00580
O29 0.00333 -0.00128 0.02563
O30 -0.00608 0.00294 -0.00076
O31 0.00200 -0.00857 0.01854
O32 0.00108 -0.00258 0.00581
O33 -0.00409 0.00224 -0.00173
O34 0.00294 0.00597 0.03475
O35 0.00088 -0.00182 0.00372
O36 -0.00154 0.00756 0.03503
O37 0.04985 -0.00224 -0.00504
O38 0.00272 -0.00212 0.00327
O39 0.04911 -0.00351 0.00042
O40 -0.00344 0.00503 0.01072
O41 0.01771 0.02030 -0.01202
O42 0.00320 -0.02149 -0.00173
V1 -0.01044 -0.01862 0.01207
V2 0.00842 0.00309 -0.00903
V3 0.03059 -0.01092 0.08383
V4 -0.00197 0.00392 0.00433
V5 0.02697 -0.02518 0.08191
V6 -0.00207 0.01244 0.00645
V7 -0.01038 -0.01107 0.01712
V8 -0.09129 0.01492 -0.28521
V9 0.00105 -0.00524 -0.00730
V10 0.00228 -0.00467 -0.01483
V11 -0.00064 0.00634 -0.00520
V12 -0.03738 0.00866 0.04904
Nb1 0.00522 0.01801 0.00899
Nb2 0.01424 0.01484 0.01038
Nb3 0.00234 0.01196 -0.02552
Nb4 -0.02772 0.00195 0.05826
Sn1 0.00658 -0.00777 0.01289
Sn2 0.00807 -0.00548 0.01853

V8 moved by -0.00577 0.00131 -0.01378
O1 -0.00005 -0.00056 0.00346
O2 -0.00422 0.00031 -0.00298
O3 0.00671 0.02337 0.00684
O4 -0.00624 -0.00933 0.00749
O5 -0.00422 -0.00187 0.00186
O6 0.00686 -0.00031 -0.00664
O7 0.02276 -0.01043 0.00685
O8 -0.00728 0.00456 0.01546
O9 0.00349 0.00479 -0.00327
O10 0.00598 -0.00460 0.00614
O11 0.00618 -0.00305 0.01560
O12 0.00357 -0.00161 0.02760
O13 -0.00037 -0.00154 0.00013
O14 -0.00521 0.02615 0.00039
O15 0.00496 0.02812 0.01529
O16 -0.01171 -0.00347 -0.00593
O17 0.00143 -0.00171 -0.00405
O18 0.00705 -0.00247 0.00794
O19 0.02549 -0.00848 0.00704
O20 -0.00437 0.00240 0.00934
O21 -0.00592 0.00037 0.00398
O22 0.00189 0.00261 0.00060
O23 0.00766 -0.00205 0.01117
O24 0.01068 -0.00834 0.02391
O25 -0.00342 0.00339 -0.00584
O26 -0.00269 0.00092 -0.00771
O27 -0.01670 -0.01927 0.01127
O28 0.00542 -0.00727 -0.00203
O29 -0.00221 0.00994 -0.01649
O30 -0.00412 0.00164 -0.00536
O31 -0.00373 0.00269 -0.02409
O32 0.00251 -0.00338 -0.00045
O33 0.00212 -0.00005 -0.00340
O34 0.00874 -0.00846 -0.05048
O35 0.00608 -0.00318 0.00200
O36 -0.00565 -0.00368 -0.02478
O37 -0.05166 0.00439 -0.00261
O38 0.00155 -0.00329 -0.01280
O39 -0.04675 0.00240 0.00712
O40 -0.00437 0.00356 -0.00702
O41 -0.02089 -0.02223 0.01322
O42 -0.00433 0.01902 0.00435
V1 0.01075 0.01104 -0.01717
V2 -0.00074 0.00036 0.01602
V3 -0.03267 0.02571 -0.07556
V4 0.00354 -0.00999 -0.01060
V5 -0.02506 0.01288 -0.08935
V6 0.00495 -0.00638 -0.00793
V7 0.01223 0.01712 -0.01329
V8 0.09264 -0.01257 0.28341
V9 -0.00370 0.00016 0.00359
V10 -0.00201 -0.00501 0.00324
V11 -0.00566 0.00443 0.01339
V12 0.02911 -0.01286 -0.05409
Nb1 -0.01563 -0.01624 -0.00822
Nb2 -0.00675 -0.02047 -0.01041
Nb3 -0.01075 0.00646 0.00568
Nb4 0.03628 -0.02118 -0.03349
Sn1 -0.00467 0.00932 -0.01589
Sn2 -0.00690 0.00727 -0.01243

V9 moved by 0.01500 0.00002 -0.00004
O1 -0.00301 -0.00121 0.00511
O2 -0.00114 0.00207 -0.00735
O3 0.00025 -0.00034 -0.00384
O4 0.00639 -0.00046 0.00551
O5 -0.00121 -0.00096 -0.00081
O6 -0.00688 -0.00091 0.00835
O7 -0.00035 -0.00057 0.00067
O8 -0.00197 0.00125 0.00092
O9 -0.01338 0.00671 -0.02198
O10 0.02617 -0.00432 0.01114
O11 -0.00130 -0.00096 0.00275
O12 -0.00423 0.00272 0.00074
O13 -0.04987 -0.04192 0.01790
O14 0.00061 0.00617 -0.00384
O15 -0.00102 0.00445 0.00451
O16 -0.00111 0.00318 -0.00637
O17 -0.00146 -0.00244 -0.00225
O18 0.00731 -0.00290 0.00379
O19 0.00124 0.00181 -0.00187
O20 -0.00081 -0.00094 -0.00226
O21 -0.00221 0.00066 0.00162
O22 -0.01201 0.00163 0.01471
O23 -0.00043 0.00048 -0.00137
O24 0.00361 -0.00370 -0.00158
O25 -0.01794 0.00440 -0.02192
O26 0.01544 0.00066 -0.02045
O27 0.00266 0.00280 -0.00056
O28 0.00391 -0.02894 -0.00092
O29 -0.00184 0.02570 0.01201
O30 -0.00052 0.01669 -0.00743
O31 -0.00366 0.01824 0.00449
O32 0.00639 0.00178 0.00134
O33 0.03755 0.00696 0.00374
O34 0.00603 0.00190 -0.00695
O35 0.04683 -0.00136 0.00620
O36 -0.00145 0.00341 0.00248
O37 0.00211 0.00258 -0.00208
O38 -0.00069 -0.00700 -0.00827
O39 -0.00062 0.00154 0.00302
O40 -0.00712 -0.00016 -0.00371
O41 -0.00052 0.00038 0.00140
O42 0.00215 -0.00762 -0.00107
V1 0.00195 -0.00374 -0.00448
V2 0.02985 0.03634 0.00176
V3 -0.00392 0.00384 0.00211
V4 -0.00725 -0.00110 0.00481
V5 -0.00091 -0.00924 -0.00521
V6 -0.01118 0.00899 0.00155
V7 0.00230 0.00303 -0.00016
V8 -0.00249 -0.01644 0.00107
V9 -0.29132 -0.01810 -0.01316
V10 0.10088 -0.03123 0.00000
V11 0.09376 -0.01698 0.00999
V12 -0.00612 -0.00072 -0.00101
Nb1 0.01468 -0.00205 0.00376
Nb2 0.02261 -0.00619 -0.00010
Nb3 0.02203 0.04721 -0.00973
Nb4 0.00106 -0.01052 0.01172
Sn1 0.00084 0.00189 0.00416
Sn2 0.00134 0.00355 0.00743

V9 moved by -0.01500 -0.00002 0.00004
O1 0.00228 0.00391 0.00194
O2 -0.01083 -0.00225 -0.00268
O3 0.00160 -0.00504 -0.00482
O4 0.00708 0.00197 0.00571
O5 0.00213 -0.00174 -0.00018
O6 0.01029 -0.00179 -0.01137
O7 -0.00408 0.00025 0.00184
O8 -0.00251 0.00191 0.00733
O9 0.01828 -0.00434 0.02092
O10 -0.01406 -0.00258 0.00962
O11 0.00178 -0.00116 0.00368
O12 -0.00402 0.00277 0.00139
O13 0.05103 0.04018 -0.01707
O14 -0.00467 0.01105 -0.00110
O15 0.00037 -0.00096 0.00315
O16 -0.00067 0.00676 -0.00740
O17 0.00365 0.00239 -0.00544
O18 0.00052 -0.00437 0.00769
O19 -0.00177 0.00279 -0.00137
O20 0.00115 -0.00105 -0.00007
O21 0.00089 0.00030 0.00207
O22 0.00562 -0.00071 -0.00506
O23 0.00289 0.00003 -0.00080
O24 0.00357 -0.00408 -0.00152
O25 0.00990 -0.00624 0.01875
O26 -0.02292 0.00445 0.00238
O27 0.00050 -0.00040 -0.00204
O28 0.00020 0.01386 0.00473
O29 0.00249 -0.01682 -0.00269
O30 -0.00967 -0.01093 0.00079
O31 0.00238 -0.02411 -0.01011
O32 -0.00323 -0.00917 0.00436
O33 -0.03543 -0.00580 -0.00784
O34 0.00346 -0.00315 -0.00578
O35 -0.04577 -0.00226 -0.00137
O36 -0.00400 -0.00062 0.00496
O37 0.00114 -0.00108 -0.00318
O38 0.00484 0.00189 -0.00076
O39 -0.00187 -0.00203 0.00259
O40 -0.00056 0.00843 0.00691
O41 -0.00243 -0.00215 -0.00032
O42 -0.00300 0.00351 0.00346
V1 -0.00142 -0.00355 -0.00036
V2 -0.02192 -0.03394 0.00520
V3 0.00115 0.01091 0.00504
V4 0.01034 -0.00620 -0.00825
V5 0.00339 -0.00301 -0.00097
V6 0.01238 -0.00159 -0.00558
V7 -0.00068 0.00274 0.00374
V8 0.00401 0.01853 -0.00351
V9 0.29090 0.01318 0.00972
V10 -0.09684 0.02034 -0.01053
V11 -0.10302 0.02877 -0.00305
V12 -0.00222 -0.00283 -0.00399
Nb1 -0.02455 0.00357 -0.00101
Nb2 -0.01560 0.00077 -0.00184
Nb3 -0.03104 -0.02789 -0.01022
Nb4 0.00769 -0.00935 0.01276
Sn1 0.00063 -0.00068 -0.00652
Sn2 0.00026 -0.00139 -0.00196

V9 moved by 0.00554 0.01394 0.00009
O1 0.00010 0.00780 0.00570
O2 -0.00708 -0.00066 -0.00808
O3 -0.00058 -0.01032 -0.00539
O4 0.00490 -0.00402 0.00577
O5 -0.00242 -0.00088 -0.00180
O6 -0.01519 0.00303 0.02170
O7 0.00243 -0.00429 -0.00131
O8 -0.00013 0.00130 0.00108
O9 -0.00294 0.00363 -0.00511
O10 0.00931 0.01609 0.01469
O11 0.00158 -0.00141 0.00578
O12 -0.00463 0.00218 -0.00035
O13 -0.00731 -0.00560 0.00323
O14 -0.00177 0.01843 0.00106
O15 -0.00160 -0.00441 0.00313
O16 -0.00265 -0.00178 -0.00584
O17 0.00154 0.00594 -0.00198
O18 0.00261 -0.00473 0.00238
O19 0.00387 -0.00120 -0.00315
O20 0.00124 -0.00092 -0.00291
O21 -0.00349 0.00056 0.00041
O22 -0.02056 0.00644 0.02727
O23 0.00226 0.00016 0.00146
O24 0.00318 -0.00442 -0.00253
O25 -0.00936 0.00202 -0.00682
O26 -0.00145 0.02247 -0.00629
O27 0.00332 0.00185 -0.00227
O28 0.00981 -0.07555 -0.00680
O29 -0.00031 0.00754 0.00583
O30 -0.03054 0.05216 -0.02456
O31 -0.00198 0.00205 -0.00132
O32 -0.01987 0.05734 -0.01862
O33 0.00885 0.01441 -0.00534
O34 0.00642 -0.00213 -0.00515
O35 0.01149 0.00936 -0.00128
O36 -0.00183 0.00049 0.00466
O37 0.00273 -0.00177 -0.00322
O38 -0.00575 -0.00317 -0.02310
O39 0.00012 -0.00277 0.00158
O40 -0.01198 0.00541 -0.01636
O41 -0.00038 -0.00100 -0.00006
O42 -0.00015 0.00395 0.00321
V1 0.00006 -0.00810 -0.00496
V2 0.07966 0.07104 0.01238
V3 -0.00600 0.01595 0.00918
V4 0.00416 -0.01466 0.01117
V5 -0.00257 0.00179 0.00060
V6 0.00341 -0.00456 0.00746
V7 0.00074 -0.00079 -0.00053
V8 -0.00348 0.00260 -0.00114
V9 -0.12292 -0.24266 0.00996
V10 0.01691 -0.01267 -0.00366
V11 0.01357 -0.00422 0.00619
V12 -0.00389 -0.00017 -0.00538
Nb1 0.00510 -0.00271 -0.01030
Nb2 0.01439 -0.00778 -0.01211
Nb3 0.07211 0.08189 0.00148
Nb4 0.00218 -0.00679 0.00460
Sn1 0.00235 0.00790 0.01031
Sn2 0.00238 0.01034 0.01546

V9 moved by -0.00554 -0.01394 -0.00009
O1 -0.00078 -0.00503 0.00157
O2 -0.00540 0.00019 -0.00191
O3 0.00246 0.00471 -0.00327
O4 0.00849 0.00553 0.00545
O5 0.00321 -0.00179 0.00086
O6 0.01918 -0.00594 -0.02521
O7 -0.00668 0.00374 0.00373
O8 -0.00474 0.00198 0.00789
O9 0.00873 -0.00166 0.00540
O10 0.00232 -0.02296 0.00364
O11 -0.00105 -0.00071 0.00066
O12 -0.00362 0.00334 0.00251
O13 0.00873 0.00406 -0.00249
O14 -0.00206 -0.00193 -0.00607
O15 0.00092 0.00811 0.00454
O16 0.00093 0.01168 -0.00788
O17 0.00059 -0.00605 -0.00590
O18 0.00578 -0.00219 0.00911
O19 -0.00459 0.00604 -0.00006
O20 -0.00058 -0.00119 -0.00003
O21 0.00231 0.00036 0.00325
O22 0.01349 -0.00522 -0.01706
O23 0.00014 0.00035 -0.00362
O24 0.00400 -0.00340 -0.00057
O25 0.00054 -0.00346 0.00235
O26 -0.00574 -0.01742 -0.00910
O27 -0.00002 0.00062 -0.00034
O28 -0.00563 0.06015 0.01055
O29 0.00126 0.00039 0.00308
O30 0.01915 -0.05456 0.02041
O31 0.00035 -0.00708 -0.00394
O32 0.02421 -0.05626 0.02198
O33 -0.01152 -0.01243 0.00028
O34 0.00336 0.00083 -0.00790
O35 -0.00422 -0.01440 0.00704
O36 -0.00385 0.00235 0.00310
O37 0.00042 0.00322 -0.00202
O38 0.01021 -0.00231 0.01415
O39 -0.00251 0.00227 0.00399
O40 0.00398 0.00327 0.01937
O41 -0.00270 -0.00083 0.00112
O42 -0.00090 -0.00735 -0.00072
V1 0.00045 0.00065 -0.00013
V2 -0.07416 -0.06885 -0.00545
V3 0.00287 -0.00093 -0.00189
V4 -0.00217 0.00790 -0.01611
V5 0.00538 -0.01430 -0.00685
V6 -0.00102 0.01133 -0.01024
V7 0.00091 0.00670 0.00434
V8 0.00500 -0.00041 -0.00132
V9 0.12106 0.23769 -0.01373
V10 -0.01684 0.00381 -0.00767
V11 -0.01940 0.01400 0.00169
V12 -0.00411 -0.00372 0.00011
Nb1 -0.01584 0.00459 0.01225
Nb2 -0.00653 0.00200 0.01086
Nb3 -0.07821 -0.06194 -0.02123
Nb4 0.00612 -0.01270 0.02012
Sn1 -0.00067 -0.00650 -0.01270
Sn2 -0.00098 -0.00838 -0.00997

V9 moved by 0.00577 -0.00131 0.01378
O1 0.00120 0.00182 0.00225
O2 -0.01989 -0.01259 -0.01036
O3 0.00054 -0.00539 -0.00636
O4 0.00932 0.00315 0.00531
O5 -0.00133 -0.00107 -0.00146
O6 0.00377 -0.00269 -0.00611
O7 0.00066 -0.00435 0.00119
O8 0.01362 -0.00505 -0.02480
O9 -0.00833 0.00453 -0.01565
O10 -0.01386 0.02323 0.05169
O11 0.00113 -0.00069 -0.00038
O12 -0.00674 0.00380 -0.00800
O13 -0.02665 -0.02276 0.01033
O14 -0.00572 0.03314 -0.00370
O15 -0.00063 -0.00107 0.00177
O16 0.00159 0.00691 -0.00703
O17 0.00276 0.00055 -0.00509
O18 -0.01105 -0.01614 0.00077
O19 0.00277 -0.00227 -0.00176
O20 0.01513 -0.00834 -0.02986
O21 -0.00238 0.00054 0.00107
O22 -0.00026 -0.00141 -0.00059
O23 0.00188 0.00071 -0.00459
O24 0.00132 -0.00319 -0.01023
O25 -0.01373 0.00206 -0.01571
O26 -0.02110 0.02762 0.01633
O27 0.00371 0.00140 -0.00189
O28 0.00106 -0.00023 0.00316
O29 -0.00085 0.01572 0.01009
O30 0.00599 -0.00809 0.02072
O31 -0.00244 0.00715 0.00222
O32 0.01412 -0.01689 0.03030
O33 0.01591 -0.00032 0.02018
O34 0.00243 0.00235 -0.00319
O35 0.02574 -0.00703 0.02424
O36 -0.00451 0.00419 0.00624
O37 0.00254 0.00094 -0.00014
O38 0.00197 -0.00671 0.00368
O39 -0.00057 0.00022 0.00496
O40 -0.00386 -0.00071 0.00937
O41 0.00078 -0.00071 -0.00005
O42 -0.00378 0.02308 -0.00051
V1 -0.00235 -0.00493 -0.00009
V2 -0.00493 0.00177 -0.00584
V3 -0.00525 0.01196 0.00358
V4 0.02337 -0.01906 0.07328
V5 -0.00280 -0.00138 -0.00342
V6 0.02449 -0.01420 0.07232
V7 -0.00212 0.00169 0.00412
V8 -0.00082 -0.00948 -0.00578
V9 -0.12327 0.03119 -0.26489
V10 0.05708 -0.01903 -0.00363
V11 0.05048 -0.00507 0.00583
V12 -0.00088 -0.01874 0.00117
Nb1 -0.00324 0.00422 0.02717
Nb2 0.00409 0.00191 0.02453
Nb3 -0.01435 0.01029 -0.02006
Nb4 0.00771 -0.02713 0.01545
Sn1 0.00501 0.00974 0.00198
Sn2 0.00553 0.01084 0.00592

V9 moved by -0.00577 0.00131 -0.01378
O1 -0.00187 0.00100 0.00509
O2 0.00697 0.01158 0.00038
O3 0.00130 0.00002 -0.00214
O4 0.00438 -0.00145 0.00606
O5 0.00214 -0.00166 0.00060
O6 -0.00070 0.00006 0.00390
O7 -0.00493 0.00371 0.00142
O8 -0.01935 0.00868 0.03511
O9 0.01392 -0.00241 0.01592
O10 0.02393 -0.02846 -0.03028
O11 -0.00065 -0.00136 0.00689
O12 -0.00145 0.00182 0.01023
O13 0.02804 0.02118 -0.00958
O14 0.00201 -0.01799 -0.00153
O15 -0.00002 0.00456 0.00576
O16 -0.00362 0.00288 -0.00694
O17 -0.00064 -0.00070 -0.00286
O18 0.02001 0.00982 0.01069
O19 -0.00351 0.00727 -0.00158
O20 -0.01371 0.00586 0.02564
O21 0.00115 0.00046 0.00249
O22 -0.00582 0.00229 0.00949
O23 0.00057 -0.00028 0.00237
O24 0.00582 -0.00472 0.00704
O25 0.00511 -0.00367 0.01123
O26 0.01567 -0.02438 -0.03334
O27 -0.00052 0.00088 -0.00065
O28 0.00305 -0.01507 0.00062
O29 0.00157 -0.00780 -0.00133
O30 -0.01710 0.01196 -0.02692
O31 0.00105 -0.01219 -0.00733
O32 -0.00988 0.01192 -0.02492
O33 -0.01518 0.00184 -0.02510
O34 0.00735 -0.00364 -0.01010
O35 -0.02153 0.00293 -0.01826
O36 -0.00124 -0.00132 0.00175
O37 0.00059 0.00069 -0.00557
O38 0.00210 0.00147 -0.01380
O39 -0.00177 -0.00082 0.00107
O40 -0.00376 0.00914 -0.00517
O41 -0.00379 -0.00095 0.00107
O42 0.00266 -0.02527 0.00314
V1 0.00281 -0.00236 -0.00505
V2 0.01375 0.00192 0.01316
V3 0.00222 0.00320 0.00317
V4 -0.02216 0.01326 -0.08147
V5 0.00558 -0.01132 -0.00232
V6 -0.02132 0.01996 -0.07211
V7 0.00386 0.00406 -0.00025
V8 0.00237 0.01161 0.00331
V9 0.12071 -0.03649 0.25944
V10 -0.05638 0.00991 -0.00724
V11 -0.05695 0.01531 0.00164
V12 -0.00734 0.01419 -0.00691
Nb1 -0.00660 -0.00305 -0.02688
Nb2 0.00288 -0.00695 -0.02423
Nb3 0.00487 0.00790 -0.00008
Nb4 0.00091 0.00828 0.01000
Sn1 -0.00320 -0.00800 -0.00509
Sn2 -0.00431 -0.00931 0.00036

V10 moved by 0.01500 0.00002 -0.00004
O1 -0.00250 -0.00379 -0.00293
O2 -0.00212 0.00561 -0.00055
O3 0.00119 0.00371 -0.00514
O4 0.00376 -0.00111 0.00617
O5 0.00629 -0.00364 -0.00061
O6 -0.01317 0.00601 0.00261
O7 -0.00886 0.00384 0.00132
O8 0.00525 -0.00225 -0.01365
O9 0.03660 -0.00814 0.03336
O10 0.00090 -0.00139 0.03368
O11 -0.00266 -0.00010 -0.00051
O12 -0.00277 0.00126 0.00485
O13 0.14654 0.08814 -0.05184
O14 -0.00402 0.01544 -0.00130
O15 0.00037 -0.00194 0.00344
O16 -0.00066 0.00601 -0.00682
O17 0.00476 0.00178 -0.00386
O18 -0.00079 -0.00682 0.00650
O19 0.00072 0.00082 -0.00143
O20 -0.00745 0.00301 0.01344
O21 -0.00199 0.00113 0.00309
O22 0.00656 -0.00145 -0.00303
O23 0.00148 0.00047 -0.00222
O24 0.00413 -0.00345 0.00048
O25 0.00964 -0.01003 0.02691
O26 -0.01384 0.00571 -0.03813
O27 -0.00014 0.00022 -0.00157
O28 0.00053 0.00129 0.00298
O29 0.06633 -0.00305 -0.00014
O30 -0.02907 -0.00739 -0.00455
O31 -0.00180 -0.02683 -0.01069
O32 -0.00002 0.01256 0.00026
O33 0.34890 -0.13547 0.02608
O34 0.00137 -0.00152 -0.00256
O35 -0.02329 0.00495 0.00237
O36 -0.00057 -0.00543 0.00357
O37 0.00411 -0.00189 -0.00196
O38 -0.00301 0.00266 -0.00449
O39 -0.00267 0.00064 0.00043
O40 0.00124 0.01190 0.00425
O41 -0.00058 -0.00143 -0.00078
O42 -0.00193 -0.01023 0.00549
V1 -0.00021 0.00333 0.00477
V2 0.03555 -0.00833 -0.00107
V3 0.00380 0.00142 0.00428
V4 0.00802 -0.00833 0.01936
V5 0.00011 -0.00061 -0.00037
V6 0.00622 0.00277 -0.03382
V7 -0.00040 0.00169 0.00424
V8 -0.00161 0.01669 0.00351
V9 0.09769 -0.02352 0.01658
V10 -0.74086 0.03624 -0.02467
V11 0.06859 0.07215 -0.02974
V12 -0.00205 0.00929 -0.00926
Nb1 0.02117 -0.00970 0.04418
Nb2 -0.01392 0.00048 -0.01646
Nb3 -0.01828 -0.01767 -0.00376
Nb4 0.00789 -0.01287 0.00862
Sn1 -0.00147 -0.00420 -0.00560
Sn2 0.00301 0.00136 -0.00328

V10 moved by -0.01500 -0.00002 0.00004
O1 0.00189 0.00672 0.01013
O2 -0.01044 -0.00628 -0.00952
O3 0.00071 -0.00914 -0.00345
O4 0.00981 0.00270 0.00505
O5 -0.00556 0.00097 -0.00035
O6 0.01682 -0.00876 -0.00632
O7 0.00483 -0.00442 0.00121
O8 -0.01032 0.00565 0.02308
O9 -0.03114 0.01077 -0.03289
O10 0.01071 -0.00537 -0.01555
O11 0.00328 -0.00200 0.00703
O12 -0.00545 0.00430 -0.00263
O13 -0.13640 -0.07986 0.04755
O14 0.00017 0.00079 -0.00378
O15 -0.00106 0.00521 0.00412
O16 -0.00117 0.00388 -0.00693
O17 -0.00259 -0.00175 -0.00393
O18 0.00917 -0.00001 0.00499
O19 -0.00161 0.00402 -0.00187
O20 0.00833 -0.00524 -0.01669
O21 0.00086 -0.00018 0.00055
O22 -0.01326 0.00254 0.01296
O23 0.00099 -0.00001 0.00010
O24 0.00298 -0.00440 -0.00373
O25 -0.01818 0.00843 -0.03095
O26 0.00698 -0.00076 0.02304
O27 0.00322 0.00205 -0.00094
O28 0.00359 -0.01642 0.00083
O29 -0.06675 0.01276 0.00914
O30 0.01976 0.01352 -0.00181
O31 0.00047 0.02205 0.00543
O32 0.00293 -0.02011 0.00520
O33 -0.38176 0.15426 -0.03522
O34 0.00841 0.00002 -0.01073
O35 0.03059 -0.01017 0.00334
O36 -0.00529 0.00844 0.00437
O37 -0.00132 0.00359 -0.00400
O38 0.00725 -0.00798 -0.00441
O39 0.00066 -0.00137 0.00587
O40 -0.00899 -0.00356 -0.00105
O41 -0.00239 -0.00027 0.00172
O42 0.00093 0.00721 -0.00306
V1 0.00084 -0.01067 -0.00987
V2 -0.02852 0.01110 0.00781
V3 -0.00698 0.01366 0.00235
V4 -0.00594 0.00170 -0.02492
V5 0.00278 -0.01177 -0.00521
V6 -0.00397 0.00397 0.03180
V7 0.00193 0.00396 -0.00041
V8 0.00337 -0.01405 -0.00616
V9 -0.09989 0.01891 -0.02021
V10 0.76440 -0.07580 0.02291
V11 -0.07442 -0.06140 0.03694
V12 -0.00607 -0.01347 0.00390
Nb1 -0.03273 0.01141 -0.04230
Nb2 0.02124 -0.00582 0.01524
Nb3 0.01019 0.03668 -0.01619
Nb4 0.00058 -0.00650 0.01643
Sn1 0.00304 0.00576 0.00322
Sn2 -0.00152 0.00047 0.00881

V10 moved by 0.00554 0.01394 0.00009
O1 0.00156 0.00748 -0.00074
O2 -0.00415 0.00035 -0.00639
O3 0.00215 0.00047 -0.00326
O4 0.00090 -0.00535 0.00470
O5 0.00049 -0.00316 -0.00261
O6 0.00729 0.00159 -0.00565
O7 0.00418 -0.00356 0.00087
O8 -0.00407 0.00348 0.00933
O9 0.01479 0.04395 -0.02048
O10 0.00398 -0.00225 0.00307
O11 0.00187 0.00072 0.00420
O12 -0.00212 0.00176 0.00747
O13 0.14033 0.13831 -0.05825
O14 -0.00232 0.00469 -0.00213
O15 -0.00141 -0.01303 0.00190
O16 0.00008 0.00405 -0.00616
O17 0.00426 0.01306 0.00107
O18 0.00453 -0.00091 0.00701
O19 -0.00353 0.00329 -0.00200
O20 -0.00145 0.00060 0.00490
O21 -0.00135 0.00258 -0.00009
O22 -0.00139 -0.00325 0.00940
O23 0.00459 -0.00092 0.00278
O24 0.00276 -0.00493 -0.00363
O25 0.00935 -0.01086 0.03005
O26 -0.00380 0.00351 -0.00147
O27 -0.00513 -0.00589 0.00078
O28 0.00375 -0.01542 0.00084
O29 0.01545 0.34830 0.19363
O30 -0.00512 0.00878 -0.00369
O31 -0.00250 -0.03681 -0.01283
O32 0.00091 -0.00430 0.00327
O33 0.00287 0.06229 0.00104
O34 0.00857 -0.01079 -0.01584
O35 -0.02830 0.00624 0.00160
O36 -0.01719 -0.00576 0.02304
O37 -0.00756 -0.00271 -0.01451
O38 0.00391 0.00188 -0.00250
O39 0.00661 -0.01097 0.01583
O40 0.00324 -0.00401 0.00049
O41 -0.00124 0.00043 -0.00527
O42 -0.00373 0.01343 0.00414
V1 0.00456 0.00113 -0.00070
V2 -0.00220 -0.00261 0.00534
V3 -0.00508 0.01690 -0.00901
V4 0.00204 -0.00458 -0.00909
V5 0.00829 0.00312 0.01218
V6 0.00438 -0.00895 -0.00169
V7 -0.00071 -0.01159 0.00726
V8 0.01554 0.07923 0.00104
V9 0.01204 -0.00900 0.00052
V10 -0.23590 -0.69464 -0.09843
V11 0.08364 0.08677 -0.03198
V12 0.01197 -0.00478 -0.02187
Nb1 -0.02029 -0.01243 -0.00231
Nb2 -0.01391 0.00488 -0.02548
Nb3 -0.01529 0.02365 -0.01381
Nb4 0.00166 -0.00137 0.01823
Sn1 -0.00327 0.01064 0.00713
Sn2 0.00043 -0.00275 -0.00120

V10 moved by -0.00554 -0.01394 -0.00009
O1 -0.00215 -0.00438 0.00795
O2 -0.00843 -0.00094 -0.00357
O3 -0.00029 -0.00612 -0.00534
O4 0.01281 0.00700 0.00654
O5 0.00025 0.00050 0.00164
O6 -0.00349 -0.00447 0.00225
O7 -0.00827 0.00301 0.00165
O8 -0.00105 -0.00008 0.00011
O9 -0.00787 -0.04170 0.01964
O10 0.00756 -0.00444 0.01525
O11 -0.00109 -0.00289 0.00257
O12 -0.00611 0.00379 -0.00532
O13 -0.12434 -0.12933 0.05219
O14 -0.00158 0.01167 -0.00296
O15 0.00075 0.01639 0.00569
O16 -0.00199 0.00583 -0.00764
O17 -0.00204 -0.01305 -0.00882
O18 0.00384 -0.00594 0.00446
O19 0.00275 0.00151 -0.00130
O20 0.00228 -0.00279 -0.00803
O21 0.00019 -0.00165 0.00378
O22 -0.00512 0.00427 0.00034
O23 -0.00211 0.00139 -0.00488
O24 0.00437 -0.00290 0.00043
O25 -0.01778 0.00918 -0.03385
O26 -0.00329 0.00151 -0.01390
O27 0.00822 0.00820 -0.00331
O28 0.00039 0.00014 0.00293
O29 -0.01108 -0.36250 -0.20183
O30 -0.00476 -0.00326 -0.00254
O31 0.00115 0.03250 0.00774
O32 0.00232 -0.00251 0.00225
O33 -0.00468 -0.06069 -0.00706
O34 0.00104 0.00955 0.00272
O35 0.03533 -0.01130 0.00403
O36 0.01180 0.00894 -0.01571
O37 0.01046 0.00453 0.00871
O38 0.00022 -0.00719 -0.00670
O39 -0.00870 0.01036 -0.00973
O40 -0.01073 0.01237 0.00293
O41 -0.00172 -0.00217 0.00637
O42 0.00273 -0.01686 -0.00157
V1 -0.00391 -0.00857 -0.00439
V2 0.00957 0.00564 0.00179
V3 0.00203 -0.00180 0.01593
V4 0.00016 -0.00208 0.00370
V5 -0.00559 -0.01553 -0.01800
V6 -0.00193 0.01565 -0.00087
V7 0.00225 0.01740 -0.00377
V8 -0.01402 -0.07805 -0.00345
V9 -0.01327 0.00390 -0.00419
V10 0.21473 0.69697 0.11407
V11 -0.08872 -0.07636 0.03869
V12 -0.02059 0.00107 0.01691
Nb1 0.00892 0.01414 0.00353
Nb2 0.02101 -0.01019 0.02416
Nb3 0.00670 -0.00490 -0.00616
Nb4 0.00707 -0.01820 0.00666
Sn1 0.00477 -0.00924 -0.00959
Sn2 0.00107 0.00468 0.00689

V10 moved by 0.00577 -0.00131 0.01378
O1 -0.01326 -0.02649 -0.00536
O2 0.00192 0.00163 -0.00431
O3 -0.00129 0.03265 -0.00386
O4 0.00662 0.00094 0.00585
O5 0.00690 -0.00516 -0.00058
O6 -0.02991 0.01056 0.02875
O7 -0.00902 0.00419 0.00199
O8 0.00886 -0.00508 -0.03201
O9 -0.00570 -0.03435 0.24642
O10 0.00384 -0.00303 0.02762
O11 -0.02299 0.00543 -0.02397
O12 -0.00239 0.00276 0.00067
O13 0.00514 -0.01059 0.03525
O14 -0.00132 0.00556 -0.00422
O15 -0.00083 -0.00004 0.00105
O16 -0.00013 0.00563 -0.00768
O17 0.00219 -0.00283 -0.01717
O18 0.00420 -0.00362 0.00409
O19 -0.00460 0.00400 -0.00341
O20 0.00039 -0.00146 -0.00411
O21 -0.00094 0.00108 -0.00132
O22 -0.00211 0.00272 0.00109
O23 -0.00586 0.00239 -0.01254
O24 0.00290 -0.00369 -0.00619
O25 -0.00538 0.00047 -0.00596
O26 -0.01180 0.00598 -0.03175
O27 -0.00016 0.00014 -0.00043
O28 0.00041 0.00109 0.00407
O29 0.02008 0.14191 0.14036
O30 -0.02021 -0.00661 -0.00227
O31 -0.00017 -0.00387 -0.00136
O32 0.00335 0.00685 0.00182
O33 0.17787 -0.07245 0.05945
O34 0.00853 -0.00411 -0.01201
O35 0.00938 -0.00463 0.00411
O36 -0.00315 0.00381 0.01281
O37 -0.00202 0.00000 -0.00886
O38 0.00573 -0.00334 0.00185
O39 0.00596 -0.00455 0.01706
O40 -0.00060 0.00646 0.01006
O41 -0.00033 0.00055 -0.00598
O42 0.00303 -0.00671 0.00174
V1 0.00135 0.01393 0.01299
V2 0.02581 -0.00204 -0.02137
V3 0.00103 -0.01158 -0.01514
V4 -0.00311 -0.00249 0.02918
V5 0.00653 -0.00404 0.00804
V6 -0.01031 0.00836 -0.01452
V7 0.00380 0.00522 0.03749
V8 0.00515 0.02669 -0.00877
V9 0.04433 -0.01076 0.00588
V10 -0.31606 -0.00355 -0.55977
V11 -0.01548 -0.00074 0.00598
V12 -0.00998 -0.00369 -0.00459
Nb1 0.13362 -0.03533 0.09321
Nb2 0.00876 -0.00787 0.01342
Nb3 -0.00876 -0.00982 -0.01531
Nb4 0.00135 -0.00744 0.02059
Sn1 -0.00139 0.00128 -0.00288
Sn2 0.00020 -0.00034 0.00480

V10 moved by -0.00577 0.00131 -0.01378
O1 0.01228 0.02885 0.01243
O2 -0.01419 -0.00219 -0.00568
O3 0.00306 -0.03740 -0.00474
O4 0.00697 0.00066 0.00538
O5 -0.00603 0.00241 -0.00036
O6 0.03292 -0.01316 -0.03154
O7 0.00482 -0.00464 0.00056
O8 -0.01375 0.00836 0.04058
O9 0.01418 0.03182 -0.22333
O10 0.00772 -0.00367 -0.00845
O11 0.02321 -0.00745 0.03014
O12 -0.00576 0.00280 0.00165
O13 -0.00386 0.00865 -0.03321
O14 -0.00254 0.01073 -0.00090
O15 0.00013 0.00338 0.00652
O16 -0.00174 0.00427 -0.00609
O17 -0.00017 0.00258 0.00963
O18 0.00416 -0.00326 0.00735
O19 0.00377 0.00082 0.00009
O20 0.00030 -0.00073 0.00111
O21 -0.00038 -0.00008 0.00496
O22 -0.00452 -0.00167 0.00863
O23 0.00822 -0.00193 0.01030
O24 0.00421 -0.00413 0.00291
O25 -0.00330 -0.00199 0.00169
O26 0.00480 -0.00098 0.01559
O27 0.00322 0.00213 -0.00205
O28 0.00369 -0.01613 -0.00026
O29 -0.01889 -0.14041 -0.13046
O30 0.01045 0.01252 -0.00406
O31 -0.00110 -0.00070 -0.00386
O32 -0.00028 -0.01425 0.00373
O33 -0.18907 0.07810 -0.06225
O34 0.00126 0.00275 -0.00133
O35 -0.00147 -0.00064 0.00150
O36 -0.00261 -0.00083 -0.00472
O37 0.00476 0.00186 0.00272
O38 -0.00141 -0.00207 -0.01080
O39 -0.00786 0.00374 -0.01057
O40 -0.00717 0.00213 -0.00677
O41 -0.00242 -0.00205 0.00692
O42 -0.00393 0.00335 0.00082
V1 -0.00070 -0.02089 -0.01791
V2 -0.01842 0.00491 0.02778
V3 -0.00414 0.02616 0.02148
V4 0.00512 -0.00414 -0.03378
V5 -0.00382 -0.00854 -0.01347
V6 0.01228 -0.00149 0.01153
V7 -0.00216 0.00029 -0.03367
V8 -0.00336 -0.02428 0.00631
V9 -0.04602 0.00569 -0.00877
V10 0.31951 0.00331 0.51825
V11 0.00830 0.01008 0.00189
V12 0.00162 -0.00032 -0.00093
Nb1 -0.14093 0.03607 -0.08920
Nb2 -0.00108 0.00273 -0.01449
Nb3 0.00065 0.02855 -0.00442
Nb4 0.00720 -0.01205 0.00448
Sn1 0.00290 0.00018 0.00034
Sn2 0.00138 0.00220 0.00081

V11 moved by 0.01500 0.00002 -0.00004
O1 0.00364 0.00300 0.00294
O2 -0.01128 -0.00385 -0.00412
O3 0.00173 -0.00585 -0.00468
O4 0.00690 0.00158 0.00584
O5 -0.00045 -0.00115 0.00111
O6 0.01300 -0.00290 -0.01224
O7 -0.00155 -0.00161 0.00120
O8 -0.00951 0.00501 0.01771
O9 0.01860 -0.00863 0.02826
O10 -0.00568 0.00055 -0.01913
O11 0.00051 -0.00080 0.00220
O12 -0.00335 0.00313 0.00362
O13 0.13530 0.08503 -0.03466
O14 -0.00319 0.00170 0.00157
O15 0.00006 0.00579 0.00285
O16 -0.00349 0.00363 -0.00612
O17 -0.00025 -0.00385 -0.01009
O18 0.00813 0.00190 0.00938
O19 -0.00686 0.00641 -0.00200
O20 0.00719 -0.00513 -0.01757
O21 0.00476 -0.00166 0.00194
O22 -0.01692 0.00847 0.00664
O23 -0.00061 0.00082 -0.00391
O24 0.00467 -0.00526 0.00160
O25 0.03229 -0.00984 0.02288
O26 -0.00862 0.00445 0.01490
O27 0.00251 0.00031 -0.00218
O28 0.00111 0.00115 0.00250
O29 -0.00185 -0.02007 -0.00309
O30 -0.00333 0.01903 -0.00395
O31 0.06804 -0.02697 -0.01744
O32 -0.02505 -0.01727 0.00264
O33 -0.02807 0.00957 -0.00315
O34 0.00831 -0.00896 -0.00755
O35 0.41029 -0.15249 0.04483
O36 -0.00673 0.00177 0.00881
O37 -0.00048 0.00230 -0.00677
O38 0.00600 0.00543 -0.00166
O39 0.00250 -0.00335 0.00424
O40 -0.00920 0.01036 0.00150
O41 -0.00287 -0.00169 0.00008
O42 -0.00237 0.00628 0.00265
V1 -0.00140 -0.00362 -0.00114
V2 -0.01082 -0.02401 0.01097
V3 -0.00294 0.01313 0.00601
V4 0.00516 -0.00534 -0.03071
V5 0.00594 -0.01111 0.00012
V6 0.01006 -0.00268 0.01784
V7 0.00045 0.00899 0.00848
V8 -0.00308 0.01171 0.00426
V9 0.09716 -0.02408 0.01343
V10 0.07130 0.06002 -0.04211
V11 -0.78958 0.08361 -0.02109
V12 -0.00113 -0.00563 -0.00735
Nb1 -0.02503 0.00446 -0.01184
Nb2 0.02071 -0.01013 0.03982
Nb3 0.03050 -0.00104 -0.01262
Nb4 0.00676 0.00234 0.00388
Sn1 0.00337 0.00130 -0.00715
Sn2 -0.00131 -0.00424 -0.00235

V11 moved by -0.01500 -0.00002 0.00004
O1 -0.00433 -0.00034 0.00429
O2 -0.00147 0.00303 -0.00587
O3 0.00015 0.00052 -0.00389
O4 0.00662 0.00000 0.00544
O5 0.00117 -0.00155 -0.00199
O6 -0.00937 0.00011 0.00914
O7 -0.00258 0.00099 0.00132
O8 0.00418 -0.00154 -0.00806
O9 -0.01288 0.01071 -0.02800
O10 0.01684 -0.00720 0.03548
O11 -0.00003 -0.00127 0.00422
O12 -0.00485 0.00244 -0.00135
O13 -0.14235 -0.09675 0.03962
O14 -0.00058 0.01398 -0.00663
O15 -0.00076 -0.00211 0.00476
O16 0.00160 0.00621 -0.00768
O17 0.00228 0.00355 0.00221
O18 0.00059 -0.00846 0.00213
O19 0.00596 -0.00144 -0.00130
O20 -0.00605 0.00275 0.01362
O21 -0.00589 0.00260 0.00171
O22 0.01035 -0.00750 0.00345
O23 0.00290 -0.00033 0.00164
O24 0.00249 -0.00261 -0.00473
O25 -0.04091 0.00767 -0.02743
O26 0.00172 0.00067 -0.02855
O27 0.00076 0.00205 -0.00033
O28 0.00299 -0.01643 0.00126
O29 0.00272 0.02785 0.01189
O30 -0.00645 -0.01366 -0.00226
O31 -0.06817 0.02060 0.01241
O32 0.02800 0.01030 0.00286
O33 0.02647 -0.00745 -0.00193
O34 0.00167 0.00752 -0.00577
O35 -0.37181 0.13139 -0.03450
O36 0.00087 0.00122 -0.00070
O37 0.00343 -0.00065 0.00104
O38 -0.00175 -0.01062 -0.00761
O39 -0.00462 0.00275 0.00179
O40 0.00141 -0.00184 0.00183
O41 -0.00007 0.00004 0.00091
O42 0.00127 -0.00887 -0.00003
V1 0.00194 -0.00359 -0.00402
V2 0.01817 0.02701 -0.00387
V3 -0.00028 0.00191 0.00084
V4 -0.00347 -0.00102 0.02428
V5 -0.00308 -0.00162 -0.00594
V6 -0.00724 0.00888 -0.01907
V7 0.00115 -0.00314 -0.00458
V8 0.00441 -0.01020 -0.00651
V9 -0.09932 0.01886 -0.01689
V10 -0.07165 -0.06966 0.03131
V11 0.75776 -0.04345 0.01880
V12 -0.00689 0.00133 0.00166
Nb1 0.01472 -0.00298 0.01321
Nb2 -0.01194 0.00455 -0.04020
Nb3 -0.03847 0.01992 -0.00704
Nb4 0.00163 -0.02137 0.02111
Sn1 -0.00165 0.00035 0.00448
Sn2 0.00270 0.00590 0.00804

V11 moved by 0.00554 0.01394 0.00009
O1 0.00274 0.01489 0.00852
O2 -0.00613 0.00232 -0.00370
O3 -0.00025 -0.01763 -0.00625
O4 0.00731 0.00004 0.00601
O5 -0.00052 0.00073 -0.00242
O6 0.00429 -0.00494 0.00237
O7 -0.00527 0.00046 0.00117
O8 -0.00426 0.00302 0.01108
O9 0.01846 -0.00934 0.03170
O10 0.00579 -0.00255 0.01578
O11 0.00360 -0.00227 0.00714
O12 -0.00488 0.00196 -0.00141
O13 0.12847 0.14035 -0.04019
O14 -0.00509 0.02245 0.00028
O15 0.00094 0.00481 0.00489
O16 -0.00616 -0.00044 -0.00816
O17 0.00307 0.00558 -0.00856
O18 0.00557 -0.00335 0.00452
O19 0.00497 -0.00073 -0.00130
O20 -0.00136 0.00102 0.00368
O21 -0.00039 -0.00154 -0.00014
O22 0.00196 0.00396 0.00240
O23 0.00297 0.00208 -0.00009
O24 0.00545 -0.00486 0.00406
O25 0.00715 0.04170 -0.02810
O26 -0.00519 0.00347 -0.01384
O27 0.00152 0.00238 -0.00658
O28 0.00402 -0.01780 0.00069
O29 -0.00264 -0.03198 -0.00598
O30 -0.00497 0.00367 -0.00304
O31 -0.00604 0.34276 0.19729
O32 0.00030 0.00338 0.00148
O33 -0.03417 0.01110 -0.00366
O34 -0.00951 -0.01090 0.01223
O35 0.01718 0.05302 0.00901
O36 0.00114 -0.00727 -0.00496
O37 0.00821 -0.00935 0.00974
O38 0.00847 -0.00959 -0.00450
O39 -0.01057 -0.00342 -0.00871
O40 0.00016 0.00930 0.00372
O41 -0.00823 -0.00835 0.00256
O42 -0.00070 -0.00636 0.00162
V1 -0.00053 -0.01821 0.00323
V2 -0.00733 0.01490 -0.00063
V3 0.00622 0.01640 0.01800
V4 0.00468 -0.01346 -0.00285
V5 -0.00111 0.00341 -0.01547
V6 0.00235 0.00305 -0.00864
V7 0.00489 0.00808 0.00365
V8 0.01332 0.08001 0.00293
V9 0.01354 -0.01098 0.00237
V10 0.08760 0.07618 -0.04450
V11 -0.21715 -0.67975 -0.11313
V12 -0.00665 0.00521 0.00338
Nb1 -0.02397 0.00905 -0.02378
Nb2 -0.01059 -0.01683 -0.00482
Nb3 -0.01164 0.00589 -0.00902
Nb4 0.02205 -0.01190 -0.00743
Sn1 0.00020 -0.00286 -0.00398
Sn2 -0.00329 0.01000 0.01035

V11 moved by -0.00554 -0.01394 -0.00009
O1 -0.00351 -0.01224 -0.00135
O2 -0.00646 -0.00300 -0.00630
O3 0.00211 0.01239 -0.00232
O4 0.00632 0.00156 0.00525
O5 0.00126 -0.00339 0.00147
O6 -0.00080 0.00218 -0.00544
O7 0.00111 -0.00099 0.00138
O8 -0.00089 0.00037 -0.00178
O9 -0.01302 0.01157 -0.03195
O10 0.00579 -0.00420 0.00176
O11 -0.00315 0.00019 -0.00075
O12 -0.00331 0.00359 0.00370
O13 -0.14235 -0.15386 0.04694
O14 0.00126 -0.00619 -0.00545
O15 -0.00159 -0.00111 0.00270
O16 0.00411 0.01024 -0.00565
O17 -0.00103 -0.00601 0.00072
O18 0.00302 -0.00338 0.00692
O19 -0.00589 0.00562 -0.00201
O20 0.00240 -0.00334 -0.00736
O21 -0.00074 0.00246 0.00383
O22 -0.00871 -0.00283 0.00751
O23 -0.00083 -0.00154 -0.00239
O24 0.00172 -0.00300 -0.00716
O25 -0.01728 -0.04358 0.02440
O26 -0.00173 0.00154 -0.00078
O27 0.00164 -0.00001 0.00398
O28 0.00007 0.00268 0.00309
O29 0.00331 0.03915 0.01464
O30 -0.00498 0.00143 -0.00316
O31 -0.00028 -0.32775 -0.18643
O32 0.00306 -0.01012 0.00400
O33 0.03248 -0.00904 -0.00142
O34 0.01888 0.00921 -0.02493
O35 -0.01157 -0.05755 -0.00271
O36 -0.00682 0.01010 0.01287
O37 -0.00534 0.01105 -0.01565
O38 -0.00448 0.00437 -0.00485
O39 0.00853 0.00260 0.01489
O40 -0.00779 -0.00082 -0.00025
O41 0.00536 0.00671 -0.00156
O42 -0.00030 0.00330 0.00095
V1 0.00114 0.01088 -0.00804
V2 0.01512 -0.01174 0.00774
V3 -0.00930 -0.00147 -0.01124
V4 -0.00294 0.00697 -0.00270
V5 0.00387 -0.01606 0.00969
V6 0.00006 0.00348 0.00677
V7 -0.00337 -0.00218 0.00017
V8 -0.01181 -0.07719 -0.00534
V9 -0.01700 0.00612 -0.00594
V10 -0.08873 -0.08559 0.03441
V11 0.23543 0.68272 0.09610
V12 -0.00167 -0.00919 -0.00885
Nb1 0.01397 -0.00765 0.02564
Nb2 0.01904 0.01132 0.00461
Nb3 0.00339 0.01281 -0.01101
Nb4 -0.01305 -0.00778 0.03203
Sn1 0.00141 0.00434 0.00134
Sn2 0.00484 -0.00814 -0.00471

V11 moved by 0.00577 -0.00131 0.01378
O1 0.00079 -0.00052 -0.01113
O2 -0.00577 -0.00023 -0.00683
O3 0.00042 -0.00457 -0.00717
O4 0.00744 0.00110 0.00477
O5 0.00042 -0.00093 -0.00371
O6 0.00349 0.00101 -0.00587
O7 -0.00608 0.00109 -0.00033
O8 -0.00214 0.00135 0.00106
O9 0.00252 0.00211 -0.00236
O10 -0.00304 0.00063 -0.01269
O11 -0.00646 0.00112 -0.00822
O12 -0.00492 0.00299 -0.00348
O13 0.01107 -0.00641 0.03068
O14 0.00214 0.00323 -0.00224
O15 -0.00268 0.03590 0.00411
O16 -0.00115 0.00527 -0.00644
O17 -0.01130 -0.02644 -0.01246
O18 0.01143 -0.00200 0.00610
O19 -0.00730 0.00690 -0.00145
O20 0.01205 -0.00934 -0.03796
O21 0.00573 -0.00337 0.00208
O22 -0.03402 0.01422 0.03160
O23 -0.02236 0.00652 -0.02705
O24 0.00539 -0.00374 -0.00291
O25 -0.02333 -0.03262 0.22102
O26 -0.00559 0.00290 0.00831
O27 0.00212 0.00208 -0.00749
O28 0.00099 0.00063 0.00361
O29 0.00063 0.00153 0.00521
O30 -0.00178 0.01320 -0.00298
O31 0.01138 0.13296 0.12910
O32 -0.01420 -0.01515 0.00476
O33 0.00166 0.00011 -0.00173
O34 0.00520 0.00196 0.00328
O35 0.21066 -0.07940 0.06550
O36 0.00071 -0.00176 -0.00140
O37 0.00707 -0.00292 0.01093
O38 0.00536 -0.00040 0.00452
O39 -0.00430 -0.00141 -0.00230
O40 0.00066 0.00360 0.00687
O41 -0.00293 -0.00166 0.00121
O42 0.00021 -0.00454 -0.00017
V1 0.00377 -0.00070 0.03395
V2 -0.00185 -0.01611 -0.00185
V3 0.00394 0.01010 0.01368
V4 -0.00882 0.00065 -0.01317
V5 0.00505 -0.02486 -0.02022
V6 -0.00263 0.00441 0.02903
V7 0.00190 0.01981 0.01684
V8 0.00474 0.02715 -0.00872
V9 0.04465 -0.01072 0.00345
V10 -0.00814 -0.00750 -0.00470
V11 -0.32890 -0.00065 -0.51968
V12 -0.00666 0.00053 0.00460
Nb1 -0.00176 -0.00554 0.01551
Nb2 0.13369 -0.03530 0.09476
Nb3 0.01708 0.00549 -0.03363
Nb4 -0.00476 -0.01270 0.01062
Sn1 -0.00036 -0.00029 0.00232
Sn2 -0.00114 0.00124 0.00091

V11 moved by -0.00577 0.00131 -0.01378
O1 -0.00135 0.00349 0.01804
O2 -0.00685 -0.00044 -0.00312
O3 0.00148 -0.00075 -0.00138
O4 0.00612 0.00047 0.00650
O5 0.00050 -0.00182 0.00280
O6 0.00014 -0.00380 0.00284
O7 0.00191 -0.00165 0.00289
O8 -0.00289 0.00205 0.00820
O9 0.00329 -0.00011 0.00276
O10 0.01450 -0.00728 0.03073
O11 0.00703 -0.00319 0.01475
O12 -0.00325 0.00255 0.00582
O13 -0.00935 0.00538 -0.03103
O14 -0.00606 0.01295 -0.00291
O15 0.00211 -0.03297 0.00350
O16 -0.00074 0.00456 -0.00736
O17 0.01370 0.02671 0.00472
O18 -0.00309 -0.00474 0.00536
O19 0.00652 -0.00210 -0.00187
O20 -0.01122 0.00717 0.03508
O21 -0.00698 0.00438 0.00156
O22 0.02805 -0.01341 -0.02226
O23 0.02507 -0.00613 0.02512
O24 0.00170 -0.00412 -0.00031
O25 0.01318 0.03553 -0.24838
O26 -0.00137 0.00211 -0.02356
O27 0.00087 0.00007 0.00502
O28 0.00313 -0.01593 0.00015
O29 0.00003 0.00607 0.00360
O30 -0.00797 -0.00758 -0.00325
O31 -0.01340 -0.13172 -0.13520
O32 0.01744 0.00806 0.00078
O33 -0.00428 0.00210 -0.00329
O34 0.00456 -0.00341 -0.01672
O35 -0.19480 0.07107 -0.06252
O36 -0.00655 0.00468 0.00947
O37 -0.00426 0.00467 -0.01702
O38 -0.00109 -0.00504 -0.01373
O39 0.00231 0.00066 0.00862
O40 -0.00852 0.00503 -0.00358
O41 0.00004 0.00002 -0.00025
O42 -0.00127 0.00163 0.00279
V1 -0.00330 -0.00634 -0.03906
V2 0.00908 0.01927 0.00869
V3 -0.00697 0.00505 -0.00714
V4 0.01092 -0.00727 0.00795
V5 -0.00227 0.01270 0.01484
V6 0.00527 0.00203 -0.03156
V7 -0.00036 -0.01433 -0.01315
V8 -0.00345 -0.02553 0.00631
V9 -0.04725 0.00595 -0.00763
V10 0.00928 -0.00081 -0.00687
V11 0.31733 0.00212 0.55764
V12 -0.00147 -0.00461 -0.01025
Nb1 -0.00893 0.00679 -0.01404
Nb2 -0.12902 0.03061 -0.09771
Nb3 -0.02530 0.01332 0.01431
Nb4 0.01347 -0.00656 0.01450
Sn1 0.00194 0.00184 -0.00500
Sn2 0.00264 0.00058 0.00481

V12 moved by 0.01500 0.00002 -0.00004
O1 -0.00253 -0.00208 0.00272
O2 -0.00673 -0.00123 -0.00437
O3 -0.00753 -0.00172 -0.00225
O4 0.30996 0.12627 0.04532
O5 0.02423 -0.01184 0.00579
O6 -0.00676 0.00225 0.00411
O7 -0.02956 0.00363 -0.00129
O8 -0.00613 0.00122 0.00673
O9 -0.00777 -0.00350 -0.00013
O10 0.00409 -0.00139 0.00258
O11 -0.00681 0.00186 0.00850
O12 0.12625 -0.05530 0.11862
O13 -0.00161 -0.00347 0.00145
O14 -0.00099 0.00226 -0.00306
O15 -0.00004 0.00937 0.00570
O16 0.00749 0.01423 -0.01321
O17 0.00072 0.00115 -0.00266
O18 -0.00080 -0.01402 0.00154
O19 -0.00602 0.00434 -0.00580
O20 -0.00386 0.00182 0.00590
O21 0.00987 -0.00218 0.00566
O22 0.00081 -0.00046 -0.00045
O23 0.00125 0.00122 0.00002
O24 0.00484 -0.01416 0.02748
O25 -0.00174 -0.00148 0.00129
O26 -0.00411 0.00236 -0.00981
O27 0.00213 0.01013 -0.00348
O28 -0.00121 -0.00475 -0.00388
O29 -0.00276 -0.00304 0.00707
O30 -0.00676 0.00602 -0.00879
O31 -0.00091 0.00574 0.00125
O32 -0.00313 -0.00674 0.00164
O33 0.00596 -0.00441 -0.00159
O34 -0.00279 0.00336 0.00665
O35 -0.00159 -0.00054 0.00176
O36 0.20877 -0.05069 -0.18976
O37 0.00718 -0.00005 0.00821
O38 0.00032 -0.00144 -0.01179
O39 -0.01324 0.00510 -0.00493
O40 -0.00963 -0.00468 -0.01830
O41 -0.00837 -0.00620 0.00399
O42 0.04090 -0.03396 -0.00490
V1 -0.01142 -0.01086 -0.00018
V2 0.01786 -0.00801 0.01618
V3 0.03010 -0.00959 0.00964
V4 0.00726 0.00415 0.00022
V5 0.00760 -0.00808 -0.01029
V6 0.00821 -0.01381 -0.00334
V7 0.00796 0.00257 -0.01261
V8 0.02540 -0.01575 -0.04952
V9 -0.00325 -0.00163 0.00257
V10 0.00206 0.01231 -0.01119
V11 -0.00017 0.00132 -0.00055
V12 -0.74203 -0.01235 0.05236
Nb1 0.02223 0.00299 -0.00147
Nb2 0.00102 -0.00839 -0.00326
Nb3 0.00331 0.01205 0.00739
Nb4 -0.00602 -0.00731 -0.00562
Sn1 0.03006 0.07826 -0.01607
Sn2 -0.01158 0.00912 0.04222

V12 moved by -0.01500 -0.00002 0.00004
O1 0.00180 0.00476 0.00454
O2 -0.00566 0.00072 -0.00559
O3 0.00926 -0.00372 -0.00631
O4 -0.31858 -0.13879 -0.03809
O5 -0.02346 0.00920 -0.00674
O6 0.01028 -0.00507 -0.00692
O7 0.02546 -0.00404 0.00383
O8 0.00094 0.00216 0.00269
O9 0.01328 0.00541 0.00038
O10 0.00714 -0.00523 0.01384
O11 0.00735 -0.00404 -0.00230
O12 -0.13341 0.05777 -0.11068
O13 0.00302 0.00189 -0.00069
O14 -0.00279 0.01350 -0.00211
O15 -0.00062 -0.00583 0.00188
O16 -0.00954 -0.00457 -0.00051
O17 0.00139 -0.00138 -0.00526
O18 0.00962 0.00757 0.00997
O19 0.00543 0.00052 0.00254
O20 0.00468 -0.00401 -0.00911
O21 -0.01132 0.00318 -0.00213
O22 -0.00736 0.00151 0.01004
O23 0.00114 -0.00075 -0.00226
O24 0.00226 0.00650 -0.03085
O25 -0.00688 -0.00009 -0.00554
O26 -0.00272 0.00267 -0.00397
O27 0.00115 -0.00761 0.00084
O28 0.00535 -0.01042 0.00778
O29 0.00361 0.01103 0.00185
O30 -0.00331 -0.00117 0.00272
O31 -0.00058 -0.01084 -0.00650
O32 0.00662 0.00036 0.00379
O33 -0.00762 0.00645 -0.00348
O34 0.01256 -0.00463 -0.01988
O35 0.00820 -0.00435 0.00384
O36 -0.20838 0.04945 0.18460
O37 -0.00410 0.00163 -0.01376
O38 0.00394 -0.00396 0.00252
O39 0.01095 -0.00565 0.01092
O40 0.00194 0.01332 0.02190
O41 0.00544 0.00455 -0.00301
O42 -0.04206 0.03183 0.00748
V1 0.01188 0.00348 -0.00478
V2 -0.01041 0.01138 -0.00952
V3 -0.03316 0.02443 -0.00278
V4 -0.00577 -0.01039 -0.00626
V5 -0.00493 -0.00450 0.00441
V6 -0.00539 0.01895 0.00158
V7 -0.00629 0.00331 0.01680
V8 -0.02399 0.01771 0.04698
V9 0.00070 -0.00333 -0.00613
V10 -0.00198 -0.02120 -0.00002
V11 -0.00590 0.00875 0.00812
V12 0.74946 0.03145 -0.04623
Nb1 -0.03235 -0.00121 0.00283
Nb2 0.00642 0.00301 0.00247
Nb3 -0.01168 0.00643 -0.02747
Nb4 0.01473 -0.01193 0.03090
Sn1 -0.02873 -0.07863 0.01363
Sn2 0.01296 -0.00751 -0.03677

V12 moved by 0.00554 0.01394 0.00009
O1 -0.00040 -0.00851 0.00014
O2 -0.03398 -0.02866 -0.00813
O3 0.00001 0.00426 -0.00288
O4 0.25263 0.16715 0.04444
O5 0.02021 -0.02386 0.00652
O6 -0.00081 0.00096 -0.00175
O7 -0.01423 -0.00500 0.00040
O8 -0.00460 0.00161 0.00383
O9 -0.00856 0.00109 -0.00009
O10 0.01576 -0.01526 0.03744
O11 0.00020 0.00365 0.00314
O12 -0.00600 0.05945 -0.03853
O13 -0.00269 -0.00402 0.00157
O14 -0.00167 0.00048 -0.00411
O15 -0.00043 -0.00459 0.00235
O16 0.00010 0.00545 -0.00537
O17 0.00339 0.00534 -0.00380
O18 0.00179 0.00202 0.00268
O19 0.00382 0.00190 0.00008
O20 0.02265 -0.01505 -0.03619
O21 -0.00532 0.00654 0.00327
O22 0.00296 -0.00270 -0.00287
O23 0.00890 -0.00331 0.00691
O24 0.00060 -0.01452 0.01578
O25 -0.00477 -0.00127 -0.00429
O26 -0.00412 0.00252 -0.00935
O27 0.00861 0.00322 -0.00370
O28 -0.00116 -0.00201 -0.00234
O29 0.00071 0.00979 0.00643
O30 0.00416 0.01178 -0.00064
O31 0.00004 -0.00813 -0.00636
O32 -0.00378 -0.01088 0.00408
O33 -0.00968 0.00080 0.00056
O34 0.00168 -0.00001 -0.00189
O35 0.01009 -0.00458 0.00460
O36 0.02400 0.04675 -0.00029
O37 0.00236 0.00121 -0.00264
O38 0.00260 -0.00151 -0.00324
O39 -0.00331 0.00090 -0.00006
O40 -0.01175 -0.00554 -0.01416
O41 -0.00160 -0.00006 0.00100
O42 -0.01520 0.18948 0.01620
V1 -0.02468 0.01523 -0.00535
V2 0.00066 -0.01401 0.00712
V3 0.00160 0.00116 0.00558
V4 0.00576 0.00102 0.00264
V5 -0.00018 -0.00372 -0.00233
V6 -0.01487 0.13424 0.01571
V7 0.00194 -0.00730 -0.00031
V8 0.00292 -0.00117 -0.00424
V9 -0.00113 -0.00073 -0.01707
V10 0.01161 -0.00583 -0.01444
V11 -0.00541 0.01216 0.00681
V12 -0.28420 -0.60681 -0.01411
Nb1 0.01072 -0.00228 0.00388
Nb2 -0.01495 0.00951 0.02258
Nb3 0.00400 0.01524 0.00500
Nb4 0.00316 -0.00153 0.00086
Sn1 0.05004 0.09754 -0.01443
Sn2 -0.00017 -0.00961 -0.00660

V12 moved by -0.00554 -0.01394 -0.00009
O1 -0.00029 0.01141 0.00716
O2 0.02138 0.02777 -0.00186
O3 0.00193 -0.00954 -0.00569
O4 -0.25961 -0.17260 -0.03641
O5 -0.01981 0.02172 -0.00762
O6 0.00417 -0.00367 -0.00094
O7 0.01023 0.00439 0.00218
O8 -0.00071 0.00187 0.00572
O9 0.01390 0.00104 0.00025
O10 -0.00448 0.00838 -0.02083
O11 0.00031 -0.00569 0.00315
O12 -0.00322 -0.05207 0.04093
O13 0.00413 0.00249 -0.00082
O14 -0.00211 0.01519 -0.00112
O15 -0.00025 0.00786 0.00515
O16 -0.00221 0.00415 -0.00837
O17 -0.00122 -0.00537 -0.00410
O18 0.00695 -0.00830 0.00874
O19 -0.00434 0.00292 -0.00329
O20 -0.02143 0.01258 0.03233
O21 0.00380 -0.00544 0.00035
O22 -0.00936 0.00368 0.01226
O23 -0.00650 0.00377 -0.00921
O24 0.00652 0.00672 -0.01923
O25 -0.00381 -0.00033 0.00007
O26 -0.00261 0.00262 -0.00432
O27 -0.00554 -0.00110 0.00122
O28 0.00529 -0.01328 0.00615
O29 0.00013 -0.00149 0.00247
O30 -0.01441 -0.00710 -0.00544
O31 -0.00147 0.00283 0.00106
O32 0.00755 0.00491 0.00130
O33 0.00745 0.00142 -0.00563
O34 0.00817 -0.00138 -0.01148
O35 -0.00298 -0.00043 0.00113
O36 -0.03133 -0.04342 0.00862
O37 0.00067 0.00041 -0.00319
O38 0.00162 -0.00383 -0.00614
O39 0.00118 -0.00159 0.00618
O40 0.00416 0.01409 0.01806
O41 -0.00129 -0.00156 -0.00002
O42 0.00958 -0.17368 -0.01124
V1 0.02580 -0.02264 0.00028
V2 0.00717 0.01731 -0.00023
V3 -0.00492 0.01410 0.00110
V4 -0.00412 -0.00726 -0.00871
V5 0.00279 -0.00873 -0.00335
V6 0.01706 -0.12648 -0.01700
V7 -0.00023 0.01291 0.00433
V8 -0.00185 0.00381 0.00252
V9 -0.00150 -0.00437 0.01333
V10 -0.01114 -0.00355 0.00321
V11 -0.00091 -0.00191 0.00073
V12 0.30511 0.58791 0.00866
Nb1 -0.02068 0.00344 -0.00261
Nb2 0.02209 -0.01462 -0.02281
Nb3 -0.01279 0.00339 -0.02515
Nb4 0.00556 -0.01760 0.02461
Sn1 -0.04921 -0.09705 0.01188
Sn2 0.00166 0.01102 0.01169

V12 moved by 0.00577 -0.00131 0.01378
O1 -0.00050 0.00349 0.00592
O2 -0.00594 -0.00067 -0.00327
O3 -0.00205 0.00277 0.00275
O4 0.14301 0.05539 0.07585
O5 0.00984 -0.00037 0.00680
O6 -0.00376 0.00159 0.00585
O7 -0.01146 0.00004 0.00167
O8 -0.00771 0.00281 0.01348
O9 0.00879 0.00091 0.00905
O10 0.00584 -0.00306 0.01140
O11 0.00385 -0.00178 0.01548
O12 0.18076 -0.13081 0.33206
O13 0.00168 -0.00014 -0.00027
O14 -0.00111 0.00217 -0.00344
O15 -0.00052 0.00581 0.00377
O16 0.01294 0.02240 -0.01945
O17 -0.00017 -0.00805 -0.00658
O18 -0.01177 -0.02706 -0.00362
O19 -0.02255 0.00939 -0.01314
O20 -0.00180 -0.00052 0.00195
O21 0.03320 -0.01160 -0.00599
O22 -0.00023 -0.00099 -0.00162
O23 0.00023 0.00167 0.00041
O24 0.00615 -0.00720 0.01677
O25 -0.00674 -0.00004 -0.00805
O26 -0.00603 0.00336 -0.01917
O27 -0.00445 -0.00076 0.00516
O28 -0.00038 -0.00910 -0.00266
O29 0.00406 0.01171 0.00249
O30 -0.01683 0.00602 -0.01100
O31 -0.00045 -0.01229 -0.00738
O32 -0.00140 -0.00515 0.00083
O33 -0.00299 0.00340 -0.00448
O34 0.01150 -0.00324 -0.01683
O35 0.00705 -0.00346 0.00218
O36 -0.08897 0.03478 0.18853
O37 -0.00215 0.00283 -0.02195
O38 -0.00145 -0.00154 -0.01948
O39 0.00705 -0.00416 0.00611
O40 -0.00768 0.00051 -0.00670
O41 0.00212 0.00274 -0.00152
O42 0.01407 -0.02150 0.03402
V1 0.00374 -0.01415 -0.01079
V2 0.02537 -0.00126 0.01800
V3 0.00393 0.00623 -0.01379
V4 0.01985 0.00661 0.00479
V5 0.01419 -0.01768 0.01233
V6 0.00258 0.00033 -0.00666
V7 -0.01885 0.01338 -0.00521
V8 -0.02056 0.01645 0.04613
V9 -0.00076 -0.00552 0.00470
V10 -0.00620 -0.01417 -0.00786
V11 -0.00575 0.01034 0.01150
V12 -0.25587 0.03149 -0.71455
Nb1 -0.00493 -0.00126 -0.01968
Nb2 0.00754 -0.00110 0.00395
Nb3 0.00191 0.01343 0.00471
Nb4 -0.01730 -0.01454 0.01256
Sn1 0.00848 0.03456 -0.01737
Sn2 -0.00041 0.01654 0.11130

V12 moved by -0.00577 0.00131 -0.01378
O1 -0.00024 -0.00078 0.00130
O2 -0.00632 0.00027 -0.00667
O3 0.00386 -0.00786 -0.01117
O4 -0.13313 -0.05774 -0.06285
O5 -0.00878 -0.00227 -0.00760
O6 0.00737 -0.00440 -0.00895
O7 0.00702 -0.00046 0.00084
O8 0.00255 0.00056 -0.00413
O9 -0.00332 0.00124 -0.00932
O10 0.00551 -0.00359 0.00620
O11 -0.00337 -0.00033 -0.00890
O12 -0.17304 0.12339 -0.30231
O13 -0.00022 -0.00139 0.00099
O14 -0.00274 0.01387 -0.00169
O15 -0.00016 -0.00227 0.00386
O16 -0.01454 -0.01228 0.00548
O17 0.00230 0.00783 -0.00126
O18 0.01998 0.01992 0.01489
O19 0.02133 -0.00447 0.00957
O20 0.00239 -0.00154 -0.00471
O21 -0.03384 0.01232 0.00944
O22 -0.00627 0.00204 0.01124
O23 0.00220 -0.00118 -0.00252
O24 0.00104 -0.00069 -0.01952
O25 -0.00165 -0.00159 0.00420
O26 -0.00093 0.00169 0.00400
O27 0.00746 0.00308 -0.00759
O28 0.00450 -0.00584 0.00648
O29 -0.00342 -0.00375 0.00648
O30 0.00711 -0.00090 0.00493
O31 -0.00084 0.00732 0.00199
O32 0.00480 -0.00159 0.00460
O33 0.00006 -0.00108 -0.00076
O34 -0.00173 0.00192 0.00357
O35 0.00060 -0.00175 0.00350
O36 0.09020 -0.03461 -0.18444
O37 0.00499 -0.00101 0.01595
O38 0.00568 -0.00381 0.01017
O39 -0.00899 0.00338 0.00012
O40 -0.00008 0.00799 0.00978
O41 -0.00507 -0.00444 0.00254
O42 -0.01460 0.01827 -0.03061
V1 -0.00314 0.00672 0.00564
V2 -0.01811 0.00418 -0.01100
V3 -0.00689 0.00856 0.02015
V4 -0.01752 -0.01288 -0.01017
V5 -0.01111 0.00502 -0.01795
V6 0.00007 0.00504 0.00435
V7 0.02014 -0.00736 0.00880
V8 0.02214 -0.01451 -0.04788
V9 -0.00153 0.00064 -0.00804
V10 0.00688 0.00498 -0.00289
V11 -0.00084 -0.00018 -0.00410
V12 0.22773 -0.01498 0.68030
Nb1 -0.00517 0.00273 0.02132
Nb2 -0.00025 -0.00434 -0.00526
Nb3 -0.01030 0.00505 -0.02440
Nb4 0.02553 -0.00499 0.01231
Sn1 -0.00691 -0.03294 0.01471
Sn2 0.00164 -0.01423 -0.10300

Nb1 moved by 0.01500 0.00002 -0.00004
O1 0.02460 0.00248 -0.01569
O2 -0.01500 0.00104 -0.00363
O3 0.02436 -0.00181 -0.02272
O4 -0.00270 -0.00013 0.00616
O5 0.01524 -0.00695 -0.00070
O6 0.02796 -0.01047 -0.02479
O7 0.01067 -0.00464 0.00139
O8 0.00875 -0.00414 -0.00584
O9 0.12604 -0.01316 -0.00445
O10 0.00057 -0.00476 0.01242
O11 0.03850 0.00245 -0.05424
O12 -0.00897 -0.00006 0.00692
O13 0.03758 0.02915 -0.01806
O14 -0.00610 0.03288 0.00110
O15 -0.00166 -0.00088 0.00463
O16 0.00415 0.01307 -0.00615
O17 -0.00350 -0.04127 -0.02131
O18 -0.01568 -0.01835 0.00860
O19 0.00482 -0.00235 0.00196
O20 -0.00998 -0.00314 0.00614
O21 -0.03816 0.01567 -0.00472
O22 -0.00082 -0.00160 -0.00196
O23 -0.00041 -0.00039 -0.00779
O24 0.00271 0.00060 -0.00378
O25 -0.01380 0.00146 -0.01575
O26 0.00103 -0.00084 0.00578
O27 -0.02246 -0.02279 0.01009
O28 -0.00180 0.02024 0.00643
O29 -0.00166 -0.02667 -0.01639
O30 -0.02775 -0.01428 -0.00034
O31 -0.00112 -0.00112 -0.00132
O32 0.00839 0.00542 0.00278
O33 -0.03973 0.01785 -0.01049
O34 0.00540 -0.00120 -0.01156
O35 0.00947 -0.00738 0.00573
O36 -0.01496 -0.00196 0.01118
O37 -0.00505 0.00351 -0.01445
O38 0.00679 -0.00638 0.01343
O39 -0.00009 -0.00150 -0.00105
O40 -0.00509 0.00915 -0.00201
O41 0.03288 0.02804 -0.01797
O42 -0.01073 -0.00111 0.00355
V1 -0.00098 0.04648 0.01592
V2 0.05033 -0.01573 -0.06376
V3 -0.00328 0.05192 0.01908
V4 0.03946 -0.01869 -0.05581
V5 -0.01502 -0.01654 0.00840
V6 0.02778 0.00575 -0.01091
V7 0.02144 -0.01587 0.13228
V8 0.01258 0.01397 0.00642
V9 0.01869 0.00099 -0.00791
V10 0.02765 -0.03180 0.12942
V11 -0.02316 -0.00752 0.01461
V12 0.02310 0.00407 -0.01335
Nb1 -0.35205 0.02002 0.00203
Nb2 0.02359 0.02060 0.00722
Nb3 -0.00935 -0.01274 -0.00527
Nb4 0.00156 -0.02911 0.01535
Sn1 -0.00864 -0.00405 -0.00517
Sn2 0.02362 0.00458 -0.00967

Nb1 moved by -0.01500 -0.00002 0.00004
O1 -0.02594 0.00001 0.02271
O2 0.00240 -0.00185 -0.00637
O3 -0.02235 -0.00331 0.01382
O4 0.01628 0.00185 0.00514
O5 -0.01454 0.00430 -0.00021
O6 -0.02422 0.00695 0.01897
O7 -0.01457 0.00396 0.00116
O8 -0.01424 0.00813 0.01690
O9 -0.13311 0.01873 -0.00412
O10 0.01091 -0.00198 0.00544
O11 -0.03307 -0.00558 0.06268
O12 0.00076 0.00566 -0.00469
O13 -0.03600 -0.03060 0.01882
O14 0.00219 -0.01651 -0.00621
O15 0.00099 0.00422 0.00295
O16 -0.00603 -0.00316 -0.00767
O17 0.00561 0.04090 0.01327
O18 0.02389 0.01145 0.00284
O19 -0.00554 0.00713 -0.00527
O20 0.01087 0.00078 -0.00955
O21 0.03664 -0.01458 0.00825
O22 -0.00563 0.00260 0.01149
O23 0.00296 0.00079 0.00581
O24 0.00439 -0.00839 0.00052
O25 0.00525 -0.00305 0.01164
O26 -0.00790 0.00581 -0.02038
O27 0.02542 0.02492 -0.01255
O28 0.00595 -0.03554 -0.00267
O29 0.00230 0.03414 0.02519
O30 0.01805 0.01984 -0.00584
O31 -0.00019 -0.00370 -0.00396
O32 -0.00508 -0.01227 0.00269
O33 0.03688 -0.01550 0.00543
O34 0.00428 -0.00012 -0.00163
O35 -0.00233 0.00235 -0.00011
O36 0.00920 0.00492 -0.00320
O37 0.00797 -0.00176 0.00851
O38 -0.00257 0.00102 -0.02281
O39 -0.00208 0.00085 0.00707
O40 -0.00263 -0.00061 0.00545
O41 -0.03545 -0.02942 0.01874
O42 0.00969 -0.00190 -0.00095
V1 0.00148 -0.05370 -0.02110
V2 -0.04327 0.01880 0.07070
V3 0.00024 -0.03630 -0.01213
V4 -0.03710 0.01209 0.04977
V5 0.01756 0.00396 -0.01397
V6 -0.02524 0.00098 0.00872
V7 -0.01948 0.02119 -0.12621
V8 -0.01089 -0.01191 -0.00891
V9 -0.02089 -0.00612 0.00415
V10 -0.02722 0.02300 -0.14095
V11 0.01688 0.01745 -0.00708
V12 -0.03132 -0.00831 0.00776
Nb1 0.34997 -0.02090 0.00666
Nb2 -0.01638 -0.02556 -0.00798
Nb3 0.00098 0.03150 -0.01451
Nb4 0.00708 0.00953 0.00972
Sn1 0.01015 0.00556 0.00250
Sn2 -0.02195 -0.00271 0.01555

Nb1 moved by 0.00554 0.01394 0.00009
O1 0.03317 0.00042 -0.05910
O2 -0.00267 -0.00222 -0.00339
O3 0.03542 0.02993 -0.07339
O4 0.00898 -0.00232 0.00702
O5 0.03770 -0.02289 0.00013
O6 0.01176 0.01130 -0.00551
O7 0.03589 -0.02301 0.00186
O8 0.00272 0.01697 0.01139
O9 0.02502 0.01506 0.00163
O10 0.00231 -0.00573 0.01196
O11 0.00766 0.01083 -0.00386
O12 -0.00809 0.00007 0.00540
O13 0.01153 0.00851 -0.00108
O14 0.00101 0.00105 -0.00531
O15 -0.00426 -0.01024 0.00364
O16 -0.00019 0.00353 -0.00865
O17 -0.00173 0.00189 -0.00647
O18 0.00913 0.00136 0.00563
O19 0.00061 0.00154 0.00102
O20 -0.00781 -0.00131 0.00108
O21 -0.00765 0.00430 0.00062
O22 0.00001 -0.00234 -0.00529
O23 -0.02114 0.00203 -0.03692
O24 0.00900 -0.00613 0.00098
O25 -0.00917 0.00020 -0.00880
O26 -0.00523 0.00417 -0.01495
O27 -0.08409 -0.08140 0.03631
O28 0.00465 -0.01227 -0.00084
O29 -0.00063 0.00764 0.00249
O30 -0.00102 0.00700 -0.00322
O31 -0.00318 -0.01044 -0.00174
O32 0.00275 -0.00507 0.00055
O33 -0.00859 0.00491 -0.00406
O34 0.00705 -0.00303 -0.01455
O35 0.00345 -0.00325 0.00492
O36 -0.01208 0.00117 0.00719
O37 -0.00059 0.00059 -0.00662
O38 0.00067 -0.00110 -0.01080
O39 -0.01672 -0.00045 -0.02790
O40 0.00137 0.00214 0.00223
O41 0.00739 0.00735 -0.00052
O42 -0.00426 0.00812 0.00324
V1 0.03168 0.17001 0.06397
V2 -0.00709 -0.00418 0.01474
V3 0.02863 0.18067 0.07006
V4 -0.01339 -0.00582 0.01453
V5 -0.00292 -0.00191 -0.00613
V6 0.01081 0.00066 -0.00802
V7 0.00188 -0.01405 0.01905
V8 0.01901 0.00561 0.01306
V9 0.00340 -0.00401 0.00052
V10 0.00066 -0.02405 0.01250
V11 -0.00700 0.00716 0.00092
V12 0.00787 -0.00340 -0.01006
Nb1 -0.11536 -0.29841 -0.02488
Nb2 0.03323 0.00320 0.02059
Nb3 -0.01231 0.01522 0.00113
Nb4 -0.00278 -0.00310 0.02087
Sn1 -0.04184 0.01942 -0.01248
Sn2 0.00540 -0.00190 0.00331

Nb1 moved by -0.00554 -0.01394 -0.00009
O1 -0.02974 0.01307 0.06397
O2 -0.00996 0.00157 -0.00659
O3 -0.03780 -0.05096 0.06790
O4 0.00462 0.00389 0.00427
O5 -0.03668 0.02003 -0.00114
O6 -0.00891 -0.01403 0.00383
O7 -0.04009 0.02253 0.00077
O8 -0.00739 -0.01425 -0.00348
O9 -0.01832 -0.01302 -0.00130
O10 0.00908 -0.00092 0.00601
O11 -0.00847 -0.01284 0.00949
O12 -0.00001 0.00542 -0.00319
O13 -0.00976 -0.00976 0.00168
O14 -0.00492 0.01543 0.00022
O15 0.00357 0.01365 0.00383
O16 -0.00167 0.00631 -0.00520
O17 0.00388 -0.00179 -0.00138
O18 -0.00079 -0.00819 0.00585
O19 -0.00131 0.00323 -0.00438
O20 0.00862 -0.00090 -0.00445
O21 0.00645 -0.00334 0.00297
O22 -0.00649 0.00338 0.01481
O23 0.02357 -0.00164 0.03457
O24 -0.00190 -0.00170 -0.00428
O25 0.00061 -0.00176 0.00470
O26 -0.00169 0.00084 0.00010
O27 0.08699 0.08351 -0.03873
O28 -0.00045 -0.00332 0.00453
O29 0.00134 0.00006 0.00632
O30 -0.00861 -0.00140 -0.00305
O31 0.00180 0.00555 -0.00344
O32 0.00046 -0.00187 0.00498
O33 0.00581 -0.00260 -0.00102
O34 0.00265 0.00173 0.00142
O35 0.00371 -0.00176 0.00071
O36 0.00639 0.00162 0.00075
O37 0.00359 0.00108 0.00085
O38 0.00353 -0.00427 0.00140
O39 0.01436 -0.00007 0.03383
O40 -0.00908 0.00641 0.00126
O41 -0.01041 -0.00911 0.00152
O42 0.00322 -0.01113 -0.00064
V1 -0.03105 -0.17476 -0.06795
V2 0.01381 0.00757 -0.00691
V3 -0.03158 -0.16733 -0.06388
V4 0.01578 -0.00111 -0.02070
V5 0.00568 -0.01048 0.00057
V6 -0.00815 0.00578 0.00578
V7 -0.00042 0.01978 -0.01540
V8 -0.01744 -0.00343 -0.01563
V9 -0.00558 -0.00114 -0.00426
V10 0.00020 0.01470 -0.02245
V11 0.00055 0.00266 0.00640
V12 -0.01619 -0.00054 0.00448
Nb1 0.10560 0.30503 0.02510
Nb2 -0.02581 -0.00865 -0.02112
Nb3 0.00402 0.00373 -0.02091
Nb4 0.01140 -0.01646 0.00422
Sn1 0.04336 -0.01790 0.00980
Sn2 -0.00399 0.00390 0.00263

Nb1 moved by 0.00577 -0.00131 0.01378
O1 0.00354 0.00926 0.02448
O2 -0.00711 0.00311 0.00039
O3 0.00242 -0.00388 0.02159
O4 0.00433 0.00077 0.01012
O5 -0.00163 -0.00096 0.00246
O6 0.01450 -0.00023 0.02244
O7 -0.00585 0.00184 0.00443
O8 0.00638 0.01151 0.05344
O9 0.11525 -0.01426 0.02135
O10 0.00828 -0.00295 0.02862
O11 0.02775 0.00276 -0.03683
O12 -0.00167 0.00286 0.01693
O13 0.02948 0.03005 -0.01956
O14 0.00486 -0.02479 -0.00841
O15 0.00022 0.00644 0.00458
O16 -0.00669 0.00336 -0.01098
O17 -0.00902 -0.04373 -0.02167
O18 0.02452 0.01018 0.00214
O19 0.00595 0.00439 -0.00535
O20 -0.00908 -0.00259 0.00978
O21 -0.03773 0.01649 -0.00817
O22 0.00506 -0.00406 -0.00998
O23 0.00360 -0.00642 0.01085
O24 0.00278 -0.00114 0.00283
O25 -0.01259 0.00217 -0.02044
O26 -0.01369 0.00791 -0.05791
O27 0.00523 0.00449 -0.00118
O28 0.00836 -0.04215 -0.00503
O29 -0.00651 -0.02577 -0.01567
O30 0.01620 0.01946 -0.00675
O31 -0.00001 0.00462 -0.00205
O32 -0.00398 -0.00643 -0.00066
O33 -0.04443 0.01919 -0.01280
O34 0.01006 -0.00328 -0.01796
O35 0.01374 -0.00188 -0.00081
O36 -0.01183 -0.00209 0.01219
O37 -0.00395 0.00478 -0.02067
O38 -0.00738 0.00221 -0.04607
O39 0.00216 -0.00708 0.01626
O40 -0.00502 0.00728 0.00353
O41 0.02664 0.03024 -0.01974
O42 -0.00547 -0.00525 0.00688
V1 -0.00064 -0.00869 -0.02577
V2 -0.05645 0.02399 0.09088
V3 -0.00312 -0.00411 -0.02384
V4 -0.06163 0.02157 0.09388
V5 -0.01390 -0.02990 0.01921
V6 0.00819 0.00713 -0.02796
V7 0.04496 -0.01770 0.12919
V8 0.00888 0.01503 0.00804
V9 0.00887 -0.01302 0.02044
V10 0.05144 -0.03355 0.12209
V11 -0.02243 -0.02079 0.02594
V12 0.00424 0.00472 -0.02557
Nb1 -0.14093 0.01549 -0.38057
Nb2 0.01712 0.02337 0.00738
Nb3 -0.00760 0.02371 0.00505
Nb4 0.00222 0.00320 0.02294
Sn1 0.00387 -0.00615 -0.01366
Sn2 0.00926 -0.01072 0.02579

Nb1 moved by -0.00577 0.00131 -0.01378
O1 -0.00504 -0.00790 -0.01705
O2 -0.00549 -0.00388 -0.01037
O3 -0.00038 0.00010 -0.03063
O4 0.00927 0.00091 0.00118
O5 0.00227 -0.00165 -0.00335
O6 -0.00808 -0.00403 -0.02987
O7 0.00190 -0.00249 -0.00187
O8 -0.01455 -0.00614 -0.03896
O9 -0.12236 0.01941 -0.02763
O10 0.00328 -0.00382 -0.01076
O11 -0.02247 -0.00572 0.04505
O12 -0.00654 0.00272 -0.01463
O13 -0.02794 -0.03162 0.02040
O14 -0.00871 0.04096 0.00327
O15 -0.00089 -0.00306 0.00301
O16 0.00477 0.00649 -0.00284
O17 0.01108 0.04341 0.01368
O18 -0.01609 -0.01695 0.00926
O19 -0.00664 0.00043 0.00202
O20 0.00995 0.00028 -0.01307
O21 0.03624 -0.01543 0.01177
O22 -0.01150 0.00505 0.01951
O23 -0.00106 0.00675 -0.01273
O24 0.00433 -0.00667 -0.00601
O25 0.00408 -0.00378 0.01639
O26 0.00689 -0.00293 0.04335
O27 -0.00215 -0.00225 -0.00132
O28 -0.00421 0.02666 0.00878
O29 0.00721 0.03324 0.02448
O30 -0.02581 -0.01378 0.00047
O31 -0.00134 -0.00936 -0.00323
O32 0.00717 -0.00055 0.00616
O33 0.04181 -0.01687 0.00765
O34 -0.00035 0.00194 0.00476
O35 -0.00672 -0.00316 0.00644
O36 0.00608 0.00504 -0.00427
O37 0.00684 -0.00301 0.01470
O38 0.01143 -0.00749 0.03648
O39 -0.00429 0.00647 -0.01024
O40 -0.00271 0.00125 -0.00016
O41 -0.02933 -0.03162 0.02054
O42 0.00444 0.00225 -0.00428
V1 0.00119 0.00104 0.02032
V2 0.06384 -0.02092 -0.08363
V3 -0.00001 0.01962 0.03078
V4 0.06293 -0.02782 -0.09919
V5 0.01645 0.01720 -0.02473
V6 -0.00570 -0.00049 0.02572
V7 -0.04250 0.02304 -0.12360
V8 -0.00726 -0.01298 -0.01049
V9 -0.01113 0.00790 -0.02417
V10 -0.05161 0.02481 -0.13351
V11 0.01632 0.03078 -0.01848
V12 -0.01246 -0.00886 0.02001
Nb1 0.13971 -0.01691 0.38471
Nb2 -0.00990 -0.02833 -0.00826
Nb3 -0.00072 -0.00483 -0.02473
Nb4 0.00641 -0.02264 0.00209
Sn1 -0.00229 0.00766 0.01098
Sn2 -0.00766 0.01253 -0.01989

Nb2 moved by 0.01500 0.00002 -0.00004
O1 -0.00473 -0.04033 -0.01469
O2 -0.02529 -0.01517 -0.00206
O3 -0.00024 -0.00514 -0.00331
O4 0.01221 0.00888 0.00626
O5 -0.03853 0.01289 -0.00493
O6 0.00475 -0.00337 -0.00937
O7 0.00255 -0.00437 0.00449
O8 -0.01310 -0.00052 0.01233
O9 -0.00769 0.00363 -0.01358
O10 0.01085 -0.00686 0.02221
O11 -0.00137 -0.00136 -0.00442
O12 -0.00521 0.00720 -0.00253
O13 0.03624 0.02782 -0.01655
O14 -0.01300 0.00954 -0.00003
O15 0.02533 0.00063 -0.01524
O16 -0.01024 0.00572 -0.00679
O17 0.02736 0.00146 -0.02456
O18 -0.00413 -0.00205 0.00644
O19 0.01218 -0.00199 -0.00068
O20 0.01723 -0.01166 -0.02253
O21 0.01423 -0.00577 0.00218
O22 0.02481 -0.00977 -0.01945
O23 0.04252 0.00363 -0.05375
O24 -0.00253 -0.00711 0.00352
O25 0.12979 -0.01820 0.00665
O26 -0.00806 0.00123 -0.00454
O27 0.03600 0.02979 -0.01977
O28 -0.00042 0.01838 0.00514
O29 0.00000 0.00519 0.00562
O30 0.00196 0.01109 -0.00256
O31 -0.00008 -0.03234 -0.02305
O32 -0.02146 -0.02191 0.00526
O33 0.00323 -0.00335 0.00035
O34 -0.00718 -0.00629 -0.00150
O35 -0.03257 0.01240 -0.00627
O36 -0.00202 0.00121 -0.00054
O37 0.00431 0.00122 -0.00779
O38 0.00097 0.00193 -0.00813
O39 -0.00810 0.00287 -0.00895
O40 0.00200 -0.00010 0.01817
O41 -0.02566 -0.02530 0.01190
O42 -0.00425 0.02405 0.00459
V1 0.02524 -0.02308 0.12519
V2 -0.00205 -0.01791 0.00871
V3 -0.01753 -0.00301 0.01560
V4 0.02603 -0.00153 -0.01159
V5 -0.00259 0.03804 0.01438
V6 0.03707 -0.01461 -0.05522
V7 -0.00004 0.05476 0.02010
V8 0.01081 0.01369 0.00715
V9 0.01761 0.00129 -0.00884
V10 -0.01749 -0.01635 0.00592
V11 0.01364 -0.01852 0.13751
V12 -0.00673 -0.02093 0.00070
Nb1 0.01490 0.02423 0.00896
Nb2 -0.36482 0.02960 -0.00218
Nb3 0.04092 -0.01099 -0.07553
Nb4 0.03821 -0.00117 0.00191
Sn1 0.02363 0.00361 -0.01166
Sn2 -0.00943 -0.00494 0.00134

Nb2 moved by -0.01500 -0.00002 0.00004
O1 0.00408 0.04343 0.02215
O2 0.01300 0.01468 -0.00793
O3 0.00211 -0.00018 -0.00528
O4 0.00132 -0.00736 0.00502
O5 0.03969 -0.01573 0.00412
O6 -0.00125 0.00061 0.00643
O7 -0.00684 0.00388 -0.00195
O8 0.00801 0.00402 -0.00294
O9 0.01327 -0.00152 0.01360
O10 0.00055 0.00023 -0.00478
O11 0.00176 -0.00066 0.01069
O12 -0.00297 -0.00171 0.00483
O13 -0.03495 -0.02946 0.01727
O14 0.00919 0.00654 -0.00513
O15 -0.02610 0.00281 0.02315
O16 0.00838 0.00402 -0.00705
O17 -0.02465 -0.00141 0.01691
O18 0.01267 -0.00457 0.00504
O19 -0.01326 0.00700 -0.00263
O20 -0.01579 0.00852 0.01688
O21 -0.01533 0.00667 0.00145
O22 -0.03158 0.01172 0.03198
O23 -0.04553 -0.00207 0.04934
O24 0.00970 -0.00078 -0.00667
O25 -0.12667 0.01352 -0.00205
O26 0.00113 0.00384 -0.01032
O27 -0.03321 -0.02778 0.01750
O28 0.00452 -0.03360 -0.00136
O29 0.00074 0.00270 0.00330
O30 -0.01184 -0.00567 -0.00366
O31 -0.00131 0.02782 0.01793
O32 0.02462 0.01492 0.00020
O33 -0.00553 0.00552 -0.00546
O34 0.01699 0.00491 -0.01177
O35 0.03999 -0.01755 0.01181
O36 -0.00368 0.00164 0.00843
O37 -0.00128 0.00040 0.00222
O38 0.00326 -0.00731 -0.00111
O39 0.00595 -0.00353 0.01507
O40 -0.00977 0.00867 -0.01473
O41 0.02290 0.02381 -0.01098
O42 0.00329 -0.02737 -0.00205
V1 -0.02517 0.01626 -0.13272
V2 0.00950 0.02103 -0.00183
V3 0.01469 0.01813 -0.00889
V4 -0.02423 -0.00517 0.00606
V5 0.00534 -0.05124 -0.02042
V6 -0.03506 0.02125 0.05382
V7 0.00170 -0.04911 -0.01622
V8 -0.00942 -0.01164 -0.00958
V9 -0.02011 -0.00619 0.00535
V10 0.01788 0.00734 -0.01696
V11 -0.01991 0.02832 -0.12958
V12 -0.00148 0.01709 -0.00622
Nb1 -0.02510 -0.02311 -0.00750
Nb2 0.36563 -0.03309 -0.00524
Nb3 -0.04889 0.02986 0.05593
Nb4 -0.02968 -0.01800 0.02326
Sn1 -0.02223 -0.00213 0.00889
Sn2 0.01098 0.00677 0.00442

Nb2 moved by 0.00554 0.01394 0.00009
O1 -0.00327 0.00238 0.00085
O2 -0.00008 0.00550 -0.00554
O3 -0.00300 -0.01470 -0.00411
O4 0.00746 -0.00073 0.00437
O5 -0.00712 0.00245 -0.00112
O6 0.00513 -0.00386 -0.01138
O7 -0.00120 -0.00085 0.00339
O8 -0.01141 0.00103 0.00769
O9 -0.00234 0.00216 -0.00648
O10 0.00352 -0.00136 0.00019
O11 -0.02096 0.00080 -0.03224
O12 0.00086 0.00072 0.00364
O13 0.01136 0.00852 -0.00057
O14 -0.00586 0.01745 -0.00027
O15 0.04301 0.05054 -0.06753
O16 0.00252 0.00156 -0.00547
O17 0.02882 -0.01605 -0.06473
O18 0.00848 -0.00568 0.00722
O19 0.03731 -0.02111 0.00109
O20 0.00330 0.01501 0.00958
O21 0.03556 -0.02255 0.00454
O22 0.00574 0.01169 0.00172
O23 0.01130 0.01073 -0.00642
O24 -0.00243 -0.00705 0.00296
O25 0.01681 0.01264 -0.00039
O26 -0.00630 -0.00034 -0.00431
O27 0.01135 0.00977 -0.00220
O28 0.00481 -0.01522 -0.00068
O29 -0.00223 -0.00363 0.00493
O30 -0.00383 0.00159 -0.00464
O31 -0.00175 0.00129 -0.00477
O32 0.00542 0.00137 0.00271
O33 -0.00062 0.00051 -0.00092
O34 -0.00561 -0.00170 -0.00534
O35 -0.00390 0.00139 0.00089
O36 -0.00050 -0.00094 -0.00380
O37 -0.00977 0.00138 -0.03408
O38 0.00646 -0.00445 -0.00373
O39 -0.00343 -0.00031 -0.00094
O40 -0.00564 0.00638 -0.00529
O41 -0.08662 -0.08383 0.03747
O42 0.00277 -0.01094 -0.00153
V1 0.00214 -0.02097 0.01609
V2 -0.00306 0.00788 0.01155
V3 -0.00553 0.01150 0.00007
V4 0.00996 -0.00399 -0.01039
V5 0.02530 0.16872 0.06474
V6 -0.01630 0.00300 0.02159
V7 0.03311 0.17501 0.06288
V8 0.01767 0.00561 0.01432
V9 0.00276 -0.00474 0.00133
V10 -0.00322 -0.00254 -0.00691
V11 -0.00391 -0.01477 0.02158
V12 -0.01043 0.00547 0.00382
Nb1 0.02376 0.00697 0.02099
Nb2 -0.10231 -0.29996 -0.03929
Nb3 -0.01734 0.00508 0.00403
Nb4 0.02018 -0.00899 0.00519
Sn1 0.00549 -0.00330 -0.00103
Sn2 -0.04240 0.01847 -0.00530

Nb2 moved by -0.00554 -0.01394 -0.00009
O1 0.00256 0.00018 0.00637
O2 -0.01233 -0.00610 -0.00448
O3 0.00489 0.00940 -0.00436
O4 0.00608 0.00233 0.00693
O5 0.00791 -0.00515 0.00025
O6 -0.00165 0.00108 0.00850
O7 -0.00309 0.00039 -0.00079
O8 0.00640 0.00233 0.00167
O9 0.00780 -0.00005 0.00633
O10 0.00794 -0.00535 0.01756
O11 0.02145 -0.00281 0.03886
O12 -0.00903 0.00481 -0.00128
O13 -0.01023 -0.01032 0.00142
O14 0.00204 -0.00137 -0.00488
O15 -0.03919 -0.03132 0.07217
O16 -0.00447 0.00833 -0.00838
O17 -0.03085 0.00576 0.05938
O18 0.00004 -0.00109 0.00424
O19 -0.03813 0.02592 -0.00449
O20 -0.00281 -0.01652 -0.01159
O21 -0.03699 0.02368 -0.00082
O22 -0.01145 -0.01089 0.00644
O23 -0.00750 -0.01029 0.00503
O24 0.00943 -0.00073 -0.00610
O25 -0.02652 -0.01410 -0.00417
O26 -0.00053 0.00534 -0.01071
O27 -0.00811 -0.00738 -0.00032
O28 -0.00074 0.00028 0.00452
O29 0.00294 0.01154 0.00392
O30 -0.00611 0.00375 -0.00160
O31 0.00040 -0.00602 -0.00041
O32 -0.00223 -0.00825 0.00280
O33 -0.00204 0.00172 -0.00428
O34 0.01531 0.00049 -0.00790
O35 0.01150 -0.00658 0.00475
O36 -0.00519 0.00379 0.01163
O37 0.01294 0.00026 0.02843
O38 -0.00228 -0.00090 -0.00559
O39 0.00125 -0.00037 0.00705
O40 -0.00205 0.00214 0.00884
O41 0.08398 0.08241 -0.03661
O42 -0.00372 0.00753 0.00405
V1 -0.00143 0.01372 -0.02101
V2 0.01064 -0.00492 -0.00462
V3 0.00246 0.00337 0.00651
V4 -0.00821 -0.00242 0.00492
V5 -0.02268 -0.17969 -0.06982
V6 0.01823 0.00404 -0.02296
V7 -0.03165 -0.17184 -0.06017
V8 -0.01619 -0.00361 -0.01666
V9 -0.00519 -0.00015 -0.00482
V10 0.00392 -0.00643 -0.00383
V11 -0.00280 0.02508 -0.01512
V12 0.00217 -0.00931 -0.00935
Nb1 -0.03403 -0.00541 -0.01970
Nb2 0.10883 0.28891 0.03965
Nb3 0.00957 0.01335 -0.02461
Nb4 -0.01144 -0.01055 0.01997
Sn1 -0.00381 0.00465 -0.00181
Sn2 0.04400 -0.01666 0.01106

Nb2 moved by 0.00577 -0.00131 0.01378
O1 -0.00987 -0.04301 -0.01506
O2 0.01247 0.01262 -0.00947
O3 0.00172 0.00181 -0.00345
O4 0.00210 -0.00101 0.00304
O5 -0.03633 0.01319 -0.00814
O6 0.00993 -0.00579 -0.01682
O7 0.00503 0.00081 -0.00282
O8 -0.01193 0.00005 0.01566
O9 -0.00614 0.00394 -0.01756
O10 -0.00468 0.00214 -0.03846
O11 0.00235 -0.00759 0.01554
O12 -0.00463 0.00472 0.00528
O13 0.03141 0.03121 -0.02037
O14 -0.00782 0.00641 0.00363
O15 0.00122 0.00084 0.03167
O16 -0.00208 0.00456 -0.00159
O17 0.00477 0.00793 0.01774
O18 0.00411 -0.00026 0.01080
O19 -0.00289 0.00411 0.00130
O20 0.00217 0.01263 0.05536
O21 -0.00248 0.00111 0.00450
O22 0.00449 0.00204 0.02987
O23 0.02590 0.00589 -0.04153
O24 0.00544 -0.00337 0.01420
O25 0.12937 -0.02003 0.03619
O26 -0.00145 0.00284 0.01117
O27 0.02970 0.03192 -0.02176
O28 0.00656 -0.03722 -0.00340
O29 0.00139 0.00996 0.00454
O30 -0.00911 -0.00012 -0.00547
O31 -0.00586 -0.03282 -0.02390
O32 0.01955 0.01144 0.00034
O33 0.01132 0.00093 -0.00596
O34 -0.00411 -0.00659 -0.00022
O35 -0.03840 0.01486 -0.00796
O36 0.00277 -0.00193 -0.00745
O37 0.00304 -0.00700 0.01062
O38 0.00064 0.00023 -0.00430
O39 -0.00812 0.00389 -0.01390
O40 -0.01328 0.00998 -0.03596
O41 0.00210 0.00238 0.00063
O42 0.00565 -0.03352 -0.00387
V1 0.04544 -0.02360 0.12280
V2 0.00045 0.01309 0.01699
V3 -0.01728 -0.01555 0.02535
V4 0.00777 -0.00144 -0.02779
V5 0.00046 -0.01606 -0.03104
V6 -0.05592 0.03021 0.09324
V7 0.00004 -0.00279 -0.02162
V8 0.00849 0.01647 0.01013
V9 0.00735 -0.01259 0.01782
V10 -0.02159 -0.02835 0.01780
V11 0.04129 -0.02277 0.13775
V12 -0.00734 0.01287 0.00580
Nb1 0.00788 0.02734 0.00890
Nb2 -0.14464 0.00345 -0.40396
Nb3 -0.05736 0.03469 0.06824
Nb4 0.01614 -0.00191 -0.01343
Sn1 0.00929 -0.01184 0.01935
Sn2 0.00349 -0.00541 -0.00895

Nb2 moved by -0.00577 0.00131 -0.01378
O1 0.00925 0.04598 0.02243
O2 -0.02499 -0.01325 -0.00048
O3 0.00014 -0.00717 -0.00514
O4 0.01146 0.00259 0.00823
O5 0.03738 -0.01596 0.00725
O6 -0.00643 0.00304 0.01387
O7 -0.00933 -0.00134 0.00537
O8 0.00685 0.00340 -0.00641
O9 0.01164 -0.00179 0.01748
O10 0.01598 -0.00875 0.05582
O11 -0.00194 0.00563 -0.00938
O12 -0.00356 0.00080 -0.00305
O13 -0.02999 -0.03266 0.02096
O14 0.00399 0.00966 -0.00878
O15 -0.00203 0.00111 -0.02364
O16 0.00017 0.00524 -0.01225
O17 -0.00182 -0.00665 -0.02589
O18 0.00440 -0.00641 0.00067
O19 0.00186 0.00088 -0.00463
O20 0.00225 -0.01729 -0.06392
O21 0.00145 -0.00024 -0.00088
O22 -0.01346 0.00036 -0.01704
O23 -0.02859 -0.00456 0.03744
O24 0.00173 -0.00451 -0.01741
O25 -0.12467 0.01544 -0.03325
O26 -0.00555 0.00221 -0.02604
O27 -0.02674 -0.02986 0.01942
O28 -0.00247 0.02218 0.00721
O29 -0.00062 -0.00217 0.00439
O30 -0.00065 0.00567 -0.00078
O31 0.00441 0.02827 0.01874
O32 -0.01652 -0.01861 0.00519
O33 -0.01357 0.00122 0.00087
O34 0.01386 0.00520 -0.01296
O35 0.04556 -0.01999 0.01358
O36 -0.00847 0.00481 0.01533
O37 -0.00004 0.00859 -0.01619
O38 0.00359 -0.00558 -0.00487
O39 0.00599 -0.00459 0.02001
O40 0.00566 -0.00150 0.03957
O41 -0.00497 -0.00397 0.00035
O42 -0.00667 0.03042 0.00644
V1 -0.04580 0.01670 -0.12953
V2 0.00693 -0.01011 -0.01019
V3 0.01443 0.03075 -0.01865
V4 -0.00587 -0.00517 0.02232
V5 0.00234 0.00295 0.02501
V6 0.05894 -0.02394 -0.09529
V7 0.00157 0.00887 0.02576
V8 -0.00703 -0.01434 -0.01258
V9 -0.00973 0.00778 -0.02125
V10 0.02182 0.01925 -0.02873
V11 -0.04689 0.03241 -0.12952
V12 -0.00088 -0.01687 -0.01127
Nb1 -0.01806 -0.02617 -0.00728
Nb2 0.14183 -0.00533 0.40073
Nb3 0.04919 -0.01587 -0.08825
Nb4 -0.00758 -0.01734 0.03849
Sn1 -0.00778 0.01338 -0.02209
Sn2 -0.00200 0.00722 0.01470

Nb3 moved by 0.01500 0.00002 -0.00004
O1 0.00083 0.00894 0.00544
O2 0.00162 0.00827 -0.00946
O3 0.00091 0.00107 -0.00181
O4 0.00202 -0.00967 0.00118
O5 -0.00489 0.00027 -0.00555
O6 -0.00225 0.00149 0.00558
O7 0.00625 -0.00212 0.00965
O8 0.00236 0.00022 -0.00141
O9 0.00288 0.00204 0.00161
O10 0.01056 -0.01021 0.03168
O11 0.00439 -0.00180 0.00876
O12 -0.00504 0.00327 -0.00410
O13 0.00212 0.00863 -0.00246
O14 -0.00498 0.00499 -0.00929
O15 -0.00686 -0.00837 0.00922
O16 -0.00290 0.01487 -0.01892
O17 0.00256 0.01744 0.00233
O18 -0.00128 -0.00822 0.00436
O19 0.01084 -0.00418 0.00002
O20 -0.00911 0.00571 0.01886
O21 -0.00847 0.00465 -0.00014
O22 0.12972 -0.03793 -0.11139
O23 0.00879 -0.00100 0.01287
O24 0.00112 -0.00245 -0.01001
O25 -0.02050 0.00551 -0.01153
O26 -0.00745 -0.00277 -0.02152
O27 -0.00720 -0.00609 0.00330
O28 0.03732 -0.04154 -0.00460
O29 -0.00038 0.00195 0.00348
O30 -0.00431 0.00067 -0.00200
O31 -0.01088 0.00568 0.00064
O32 0.32846 0.13395 0.04830
O33 0.02425 -0.00836 0.00399
O34 -0.00437 0.00276 -0.00515
O35 -0.02938 0.00392 -0.00151
O36 -0.00596 0.00071 0.00477
O37 -0.00775 -0.00766 0.00508
O38 0.00140 -0.00064 -0.00881
O39 -0.00694 0.00203 0.01100
O40 0.11782 -0.05555 0.12642
O41 -0.00594 -0.00528 0.00244
O42 -0.00045 -0.00504 0.00125
V1 0.00560 -0.00395 -0.01060
V2 0.00723 -0.01703 -0.00099
V3 0.00958 0.00659 -0.01500
V4 0.00543 0.00373 0.01223
V5 0.00319 0.01263 -0.01421
V6 -0.00460 0.00482 -0.02225
V7 0.00444 -0.00427 -0.00502
V8 0.01890 0.00114 -0.00162
V9 0.02486 0.06758 -0.01655
V10 -0.01424 -0.01086 -0.00518
V11 0.03165 -0.01724 0.01014
V12 0.00334 0.00388 0.00119
Nb1 -0.01019 -0.00600 -0.00210
Nb2 0.04848 -0.03471 -0.08009
Nb3 -0.67968 -0.01570 -0.02867
Nb4 0.02750 -0.01899 0.03780
Sn1 -0.01637 0.00954 0.03853
Sn2 -0.00409 -0.00129 0.00986

Nb3 moved by -0.01500 -0.00002 0.00004
O1 -0.00153 -0.00608 0.00187
O2 -0.01462 -0.00936 -0.00044
O3 0.00091 -0.00657 -0.00674
O4 0.01177 0.01144 0.01020
O5 0.00580 -0.00300 0.00471
O6 0.00516 -0.00404 -0.00764
O7 -0.01074 0.00154 -0.00721
O8 -0.00788 0.00335 0.01140
O9 0.00259 0.00010 -0.00159
O10 0.00064 0.00356 -0.01604
O11 -0.00390 -0.00027 -0.00223
O12 -0.00315 0.00231 0.00640
O13 -0.00054 -0.00992 0.00310
O14 0.00125 0.01066 0.00419
O15 0.00624 0.01196 -0.00163
O16 0.00083 -0.00533 0.00518
O17 -0.00043 -0.01760 -0.01022
O18 0.01014 0.00181 0.00708
O19 -0.01147 0.00902 -0.00337
O20 0.01038 -0.00814 -0.02286
O21 0.00725 -0.00369 0.00373
O22 -0.13179 0.03544 0.11193
O23 -0.00635 0.00146 -0.01505
O24 0.00603 -0.00546 0.00691
O25 0.01212 -0.00713 0.00754
O26 0.00076 0.00801 0.00866
O27 0.01045 0.00847 -0.00590
O28 -0.03336 0.02735 0.00843
O29 0.00108 0.00598 0.00535
O30 -0.00595 0.00366 -0.00411
O31 0.00932 -0.01053 -0.00580
O32 -0.34635 -0.15417 -0.04723
O33 -0.02614 0.01055 -0.00912
O34 0.01415 -0.00413 -0.00798
O35 0.03633 -0.00866 0.00727
O36 0.00029 0.00210 0.00306
O37 0.01072 0.00906 -0.01060
O38 0.00261 -0.00456 -0.00130
O39 0.00478 -0.00276 -0.00523
O40 -0.12441 0.06115 -0.11714
O41 0.00289 0.00353 -0.00138
O42 -0.00063 0.00261 0.00144
V1 -0.00518 -0.00340 0.00551
V2 0.00115 0.01922 0.00790
V3 -0.01263 0.00856 0.02213
V4 -0.00394 -0.01001 -0.01901
V5 -0.00054 -0.02505 0.00817
V6 0.00765 0.00117 0.02127
V7 -0.00273 0.01009 0.00882
V8 -0.01738 0.00112 -0.00076
V9 -0.02760 -0.07361 0.01312
V10 0.01439 0.00175 -0.00556
V11 -0.03788 0.02696 -0.00291
V12 -0.01174 -0.00822 -0.00684
Nb1 0.00045 0.00725 0.00262
Nb2 -0.04161 0.02948 0.07976
Nb3 0.68784 0.05587 0.01660
Nb4 -0.01907 0.00000 -0.01300
Sn1 0.01813 -0.00798 -0.04187
Sn2 0.00542 0.00310 -0.00359

Nb3 moved by 0.00554 0.01394 0.00009
O1 -0.00023 -0.00348 0.00211
O2 -0.00452 0.00170 -0.00414
O3 0.00298 0.00187 -0.00434
O4 0.00331 0.00473 0.00128
O5 0.00251 -0.00100 0.00035
O6 0.02665 -0.01392 -0.03579
O7 -0.00477 0.00676 0.00319
O8 0.00337 -0.00185 -0.00503
O9 0.01268 -0.00333 0.01021
O10 0.00659 -0.00952 0.02586
O11 0.00078 -0.00190 0.00165
O12 -0.00431 0.00226 0.00129
O13 0.00930 0.00233 -0.00175
O14 -0.00538 0.01020 -0.00732
O15 0.00142 0.01485 0.00606
O16 0.01304 0.01674 -0.00096
O17 0.00146 -0.00517 -0.00720
O18 -0.00287 -0.01136 0.00687
O19 -0.00392 0.00036 0.00265
O20 -0.00186 0.00103 0.00243
O21 0.00257 -0.00084 0.00359
O22 0.01235 0.03352 0.00511
O23 0.00117 0.00109 -0.00178
O24 0.00406 -0.00273 -0.00183
O25 -0.00650 0.00054 -0.00577
O26 -0.00957 -0.00308 -0.02334
O27 0.00142 0.00210 -0.00071
O28 -0.01793 0.19694 0.03436
O29 0.00152 -0.00674 0.00041
O30 -0.03206 -0.02593 -0.00520
O31 -0.00259 0.00473 -0.00054
O32 0.27602 0.17020 0.04568
O33 0.01842 -0.02654 0.00670
O34 0.00246 0.00220 -0.00896
O35 -0.00929 -0.00667 0.00106
O36 -0.00554 0.00121 0.00336
O37 -0.00967 -0.00427 0.00840
O38 0.01075 -0.01459 0.02010
O39 -0.00012 0.00383 0.00328
O40 -0.01615 0.05855 -0.05407
O41 -0.00767 -0.00665 0.00304
O42 -0.00001 -0.01306 -0.00045
V1 0.00004 -0.00264 -0.00137
V2 -0.01275 0.12782 0.02418
V3 -0.00100 -0.00229 0.00080
V4 0.00900 0.00387 0.01318
V5 0.01295 -0.00569 -0.02306
V6 -0.00111 0.01343 -0.01388
V7 0.00107 0.01076 0.00377
V8 0.01091 -0.00024 -0.00023
V9 0.04289 0.08156 -0.01508
V10 -0.02982 0.01722 -0.01191
V11 -0.00019 -0.00260 0.00593
V12 0.00142 0.00507 0.00251
Nb1 -0.02752 0.01226 0.02435
Nb2 0.00052 -0.01097 0.00546
Nb3 -0.27604 -0.58897 -0.04687
Nb4 0.00301 -0.02864 0.02392
Sn1 -0.00164 -0.01020 -0.00374
Sn2 -0.00160 0.00515 -0.01779

Nb3 moved by -0.00554 -0.01394 -0.00009
O1 -0.00052 0.00603 0.00506
O2 -0.00831 -0.00269 -0.00575
O3 -0.00110 -0.00711 -0.00422
O4 0.01035 -0.00283 0.00995
O5 -0.00149 -0.00174 -0.00115
O6 -0.02321 0.01107 0.03289
O7 0.00017 -0.00714 -0.00062
O8 -0.00860 0.00527 0.01447
O9 -0.00744 0.00553 -0.01069
O10 0.00479 0.00283 -0.00868
O11 -0.00034 -0.00019 0.00475
O12 -0.00389 0.00331 0.00099
O13 -0.00807 -0.00417 0.00259
O14 0.00157 0.00570 0.00221
O15 -0.00195 -0.01093 0.00153
O16 -0.01482 -0.00678 -0.01272
O17 0.00065 0.00475 -0.00072
O18 0.01144 0.00466 0.00462
O19 0.00312 0.00447 -0.00588
O20 0.00304 -0.00343 -0.00630
O21 -0.00374 0.00179 0.00006
O22 -0.01897 -0.03220 0.00352
O23 0.00117 -0.00060 -0.00064
O24 0.00311 -0.00513 -0.00125
O25 -0.00160 -0.00231 0.00205
O26 0.00284 0.00826 0.00895
O27 0.00182 0.00031 -0.00188
O28 0.01788 -0.19469 -0.02722
O29 -0.00080 0.01493 0.00858
O30 0.02194 0.03070 -0.00107
O31 0.00130 -0.00986 -0.00481
O32 -0.29261 -0.18392 -0.04347
O33 -0.02201 0.02984 -0.01222
O34 0.00725 -0.00346 -0.00417
O35 0.01727 0.00137 0.00476
O36 -0.00015 0.00165 0.00438
O37 0.01243 0.00581 -0.01365
O38 -0.00657 0.00919 -0.02949
O39 -0.00212 -0.00443 0.00251
O40 0.00791 -0.04838 0.05827
O41 0.00459 0.00486 -0.00194
O42 -0.00099 0.01006 0.00301
V1 0.00038 -0.00458 -0.00352
V2 0.02018 -0.12319 -0.01692
V3 -0.00195 0.01707 0.00622
V4 -0.00715 -0.01022 -0.01909
V5 -0.01011 -0.00701 0.01667
V6 0.00367 -0.00688 0.01228
V7 0.00062 -0.00479 0.00004
V8 -0.00931 0.00220 -0.00213
V9 -0.04594 -0.08707 0.01172
V10 0.03143 -0.02665 0.00122
V11 -0.00667 0.01318 0.00123
V12 -0.00973 -0.00919 -0.00791
Nb1 0.01766 -0.01078 -0.02269
Nb2 0.00563 0.00619 -0.00479
Nb3 0.29403 0.59392 0.02651
Nb4 0.00550 0.00933 0.00102
Sn1 0.00343 0.01138 0.00012
Sn2 0.00294 -0.00329 0.02341

Nb3 moved by 0.00577 -0.00131 0.01378
O1 -0.00090 0.00305 0.00229
O2 0.00938 0.01777 -0.01567
O3 -0.00025 -0.01248 -0.00808
O4 -0.00917 -0.02258 -0.00472
O5 -0.02018 0.00517 -0.01140
O6 0.00203 -0.00235 -0.00219
O7 0.03745 -0.01389 -0.01121
O8 0.00168 -0.00097 -0.00513
O9 0.00073 0.00239 -0.00030
O10 0.00895 -0.00412 0.01865
O11 -0.00304 -0.00039 -0.00436
O12 -0.00729 0.00476 -0.01328
O13 -0.00509 -0.00129 0.00608
O14 -0.00357 0.00189 -0.00737
O15 0.00411 0.01091 0.00008
O16 -0.01752 0.01619 -0.02207
O17 0.00117 -0.01116 -0.00915
O18 0.00104 -0.00620 0.00399
O19 0.00209 0.00450 -0.00289
O20 0.01234 -0.00768 -0.02334
O21 -0.00088 0.00179 0.00015
O22 -0.05345 0.02644 0.11447
O23 -0.00720 0.00308 -0.02427
O24 -0.00052 -0.00227 -0.01859
O25 0.00884 -0.00639 0.00451
O26 -0.00639 0.00027 -0.01288
O27 0.00767 0.00719 -0.00491
O28 0.01615 -0.02537 0.02371
O29 0.00027 0.00593 0.00680
O30 -0.00686 -0.00096 -0.00207
O31 -0.00709 0.00644 0.00592
O32 0.14561 0.05135 0.06655
O33 0.00927 0.00483 0.00500
O34 -0.00083 0.00262 -0.00054
O35 -0.00986 -0.00086 0.00249
O36 -0.00672 0.00138 0.00867
O37 0.00448 -0.00012 0.00767
O38 0.00386 -0.00235 0.00221
O39 0.00168 -0.00121 0.01548
O40 0.18850 -0.13742 0.33387
O41 -0.00100 -0.00041 0.00015
O42 0.00045 -0.00718 -0.00019
V1 0.01381 -0.01473 0.01546
V2 0.00173 0.00843 -0.00242
V3 -0.02672 0.01849 -0.00155
V4 0.00370 0.00422 0.00997
V5 -0.00567 -0.01388 -0.00847
V6 -0.02029 0.00019 0.00491
V7 0.00131 0.00767 0.01013
V8 0.00254 -0.00031 -0.01526
V9 0.00577 0.03060 -0.01589
V10 0.00273 -0.01538 -0.01327
V11 0.00867 -0.00146 -0.01654
V12 0.01477 0.00839 0.00708
Nb1 -0.00079 0.00593 0.01116
Nb2 -0.03761 0.02216 0.07337
Nb3 -0.29546 0.03631 -0.63780
Nb4 0.03407 -0.01026 0.03430
Sn1 -0.00134 0.01212 0.10983
Sn2 -0.00112 -0.00878 0.01085

Nb3 moved by -0.00577 0.00131 -0.01378
O1 0.00021 -0.00007 0.00505
O2 -0.02184 -0.01833 0.00556
O3 0.00206 0.00688 -0.00050
O4 0.02249 0.02382 0.01580
O5 0.02064 -0.00778 0.01033
O6 0.00105 -0.00025 -0.00008
O7 -0.04097 0.01304 0.01347
O8 -0.00701 0.00446 0.01480
O9 0.00480 -0.00026 0.00043
O10 0.00251 -0.00260 -0.00175
O11 0.00353 -0.00169 0.01082
O12 -0.00096 0.00078 0.01544
O13 0.00650 -0.00014 -0.00529
O14 -0.00020 0.01411 0.00222
O15 -0.00470 -0.00723 0.00744
O16 0.01604 -0.00679 0.00854
O17 0.00095 0.01087 0.00117
O18 0.00767 -0.00037 0.00742
O19 -0.00287 0.00036 -0.00046
O20 -0.01106 0.00525 0.01937
O21 -0.00024 -0.00092 0.00345
O22 0.05181 -0.02790 -0.10789
O23 0.00948 -0.00255 0.02200
O24 0.00770 -0.00560 0.01538
O25 -0.01729 0.00478 -0.00872
O26 -0.00048 0.00481 -0.00105
O27 -0.00447 -0.00484 0.00235
O28 -0.01164 0.01010 -0.01921
O29 0.00055 0.00211 0.00208
O30 -0.00306 0.00593 -0.00400
O31 0.00544 -0.01139 -0.01099
O32 -0.14570 -0.06169 -0.05932
O33 -0.01096 -0.00263 -0.00995
O34 0.01069 -0.00395 -0.01273
O35 0.01639 -0.00397 0.00314
O36 0.00095 0.00146 -0.00072
O37 -0.00124 0.00167 -0.01318
O38 0.00021 -0.00293 -0.01216
O39 -0.00405 0.00062 -0.00948
O40 -0.18106 0.13385 -0.30532
O41 -0.00199 -0.00130 0.00087
O42 -0.00149 0.00438 0.00282
V1 -0.01302 0.00718 -0.02057
V2 0.00632 -0.00652 0.00931
V3 0.02333 -0.00315 0.00831
V4 -0.00200 -0.01070 -0.01601
V5 0.00840 0.00125 0.00259
V6 0.02267 0.00594 -0.00650
V7 0.00030 -0.00176 -0.00623
V8 -0.00103 0.00251 0.01273
V9 -0.00819 -0.03524 0.01207
V10 -0.00249 0.00615 0.00217
V11 -0.01468 0.01130 0.02387
V12 -0.02265 -0.01235 -0.01262
Nb1 -0.00913 -0.00461 -0.01035
Nb2 0.04460 -0.02731 -0.07300
Nb3 0.26983 0.00168 0.59102
Nb4 -0.02602 -0.00915 -0.00915
Sn1 0.00285 -0.01026 -0.11018
Sn2 0.00255 0.01089 -0.00462

Nb4 moved by 0.01500 0.00002 -0.00004
O1 -0.00065 0.00343 0.00506
O2 -0.01057 -0.01062 -0.00935
O3 0.00150 0.00538 -0.00274
O4 0.01657 0.01028 0.00065
O5 0.00785 -0.00273 0.00607
O6 0.00654 -0.00275 -0.00805
O7 -0.00666 0.00133 -0.00361
O8 -0.00721 0.00470 0.01220
O9 0.00567 0.00030 0.00340
O10 0.00474 -0.00310 0.00547
O11 -0.00054 0.00037 0.00330
O12 -0.00102 -0.00700 0.02927
O13 -0.00235 -0.00411 0.00186
O14 0.03175 -0.02477 -0.01046
O15 -0.01123 0.00265 0.00600
O16 0.29458 0.13196 0.04090
O17 -0.00161 -0.00360 -0.00477
O18 0.00533 -0.00289 0.00659
O19 -0.02952 0.00710 -0.00470
O20 -0.00278 -0.00196 -0.00087
O21 0.02393 -0.01045 0.00844
O22 -0.01528 0.00591 0.01209
O23 -0.00763 0.00308 0.00328
O24 0.12268 -0.05901 0.11223
O25 -0.01860 -0.00743 -0.00081
O26 -0.00485 0.00484 -0.01287
O27 -0.00616 -0.00489 0.00253
O28 -0.00086 -0.00873 -0.00494
O29 0.00021 0.01287 0.00868
O30 -0.01026 -0.00124 -0.00422
O31 -0.00374 -0.00855 0.00054
O32 -0.00125 0.00383 -0.00840
O33 -0.00774 0.00388 -0.00400
O34 0.21020 -0.05617 -0.18922
O35 0.01220 -0.00871 0.00458
O36 -0.00980 0.00497 0.01661
O37 -0.01013 0.00581 -0.01029
O38 -0.00259 -0.01045 -0.02268
O39 0.00561 -0.00158 0.01515
O40 -0.00610 0.00564 -0.00633
O41 -0.00078 0.00945 -0.00236
O42 0.00026 -0.00655 0.00102
V1 0.01076 -0.00485 -0.01627
V2 0.00944 0.00639 0.01920
V3 0.00359 0.00634 -0.00447
V4 0.00663 -0.02231 -0.00638
V5 0.03626 -0.02606 0.00422
V6 0.00695 0.01041 0.00300
V7 -0.01094 -0.00483 0.00466
V8 0.02531 -0.01607 -0.04800
V9 -0.00436 -0.00335 0.00314
V10 0.00404 -0.00894 -0.01049
V11 -0.00070 0.02289 -0.00555
V12 -0.01461 0.00100 -0.02143
Nb1 -0.00797 -0.00572 -0.00052
Nb2 0.03754 0.00067 -0.00169
Nb3 0.01931 -0.00136 0.01220
Nb4 -0.70338 -0.01880 0.05171
Sn1 -0.01524 0.00848 0.03718
Sn2 0.02767 0.07564 -0.01577

Nb4 moved by -0.01500 -0.00002 0.00004
O1 -0.00001 -0.00053 0.00220
O2 -0.00226 0.00972 -0.00069
O3 0.00038 -0.01076 -0.00584
O4 -0.00283 -0.00849 0.01052
O5 -0.00677 0.00000 -0.00688
O6 -0.00291 -0.00006 0.00493
O7 0.00227 -0.00184 0.00608
O8 0.00233 -0.00141 -0.00322
O9 -0.00015 0.00182 -0.00349
O10 0.00670 -0.00362 0.01195
O11 0.00108 -0.00247 0.00321
O12 -0.00714 0.01237 -0.02679
O13 0.00389 0.00266 -0.00119
O14 -0.03538 0.03988 0.00528
O15 0.01078 0.00081 0.00158
O16 -0.27761 -0.11052 -0.05076
O17 0.00381 0.00364 -0.00307
O18 0.00288 -0.00411 0.00486
O19 0.02866 -0.00242 0.00142
O20 0.00364 -0.00021 -0.00234
O21 -0.02510 0.01137 -0.00475
O22 0.00871 -0.00479 -0.00255
O23 0.01003 -0.00252 -0.00513
O24 -0.11663 0.05397 -0.12094
O25 0.01022 0.00612 -0.00352
O26 -0.00192 0.00006 -0.00127
O27 0.00925 0.00716 -0.00503
O28 0.00495 -0.00660 0.00858
O29 0.00056 -0.00489 0.00024
O30 0.00034 0.00656 -0.00200
O31 0.00231 0.00353 -0.00589
O32 0.00459 -0.01045 0.01376
O33 0.00558 -0.00173 -0.00108
O34 -0.20709 0.05923 0.18845
O35 -0.00540 0.00377 0.00102
O36 0.00409 -0.00213 -0.00873
O37 0.01315 -0.00420 0.00449
O38 0.00679 0.00497 0.01338
O39 -0.00784 0.00094 -0.00918
O40 -0.00168 0.00294 0.00964
O41 -0.00226 -0.01137 0.00347
O42 -0.00131 0.00369 0.00158
V1 -0.01026 -0.00253 0.01083
V2 -0.00202 -0.00310 -0.01207
V3 -0.00654 0.00868 0.01128
V4 -0.00494 0.01714 0.00081
V5 -0.03356 0.01386 -0.00992
V6 -0.00415 -0.00400 -0.00502
V7 0.01265 0.01062 -0.00102
V8 -0.02365 0.01831 0.04567
V9 0.00197 -0.00173 -0.00696
V10 -0.00374 -0.00018 -0.00044
V11 -0.00542 -0.01302 0.01336
V12 0.00623 -0.00512 0.01577
Nb1 -0.00241 0.00723 0.00234
Nb2 -0.03040 -0.00641 0.00071
Nb3 -0.02732 0.01995 -0.03153
Nb4 0.70002 -0.02095 -0.03792
Sn1 0.01683 -0.00680 -0.03931
Sn2 -0.02594 -0.07206 0.02115

Nb4 moved by 0.00554 0.01394 0.00009
O1 0.00159 0.00544 0.00362
O2 -0.00979 0.00286 -0.00872
O3 0.00120 -0.00767 -0.00550
O4 0.00846 0.00235 0.00688
O5 -0.00271 0.00492 0.00097
O6 0.00785 -0.00429 -0.00953
O7 0.00055 -0.00022 0.00225
O8 0.01880 -0.01067 -0.02736
O9 0.00287 0.00039 -0.00176
O10 0.00497 -0.00371 0.00712
O11 0.00853 -0.00488 0.01306
O12 -0.00601 -0.00686 0.01795
O13 -0.00357 -0.00490 0.00191
O14 -0.02021 0.20439 0.02363
O15 -0.00192 0.00971 0.00570
O16 0.24583 0.16095 0.03945
O17 0.00045 -0.01332 -0.00812
O18 -0.02195 -0.02943 0.00301
O19 -0.01185 -0.00229 -0.00217
O20 -0.00200 -0.00161 -0.00257
O21 0.02283 -0.03109 0.01217
O22 -0.00719 0.00382 0.00478
O23 0.00085 0.00410 -0.00114
O24 -0.00505 0.04160 -0.04650
O25 -0.01927 -0.00253 -0.00054
O26 0.00471 -0.00853 0.01855
O27 0.00166 0.00215 -0.00088
O28 -0.00116 -0.00551 -0.00326
O29 0.00105 -0.00179 0.00066
O30 -0.01124 -0.00468 -0.00227
O31 -0.00059 0.00362 -0.00059
O32 0.01339 0.00709 0.00714
O33 0.00528 -0.00098 -0.00065
O34 0.02975 0.03430 -0.01400
O35 -0.00326 -0.00345 0.00612
O36 -0.00589 0.00204 0.00866
O37 -0.00051 0.00195 -0.00588
O38 -0.00505 -0.01096 -0.01955
O39 -0.00040 0.00034 0.00281
O40 -0.00352 0.00534 0.00216
O41 0.00730 0.00316 -0.00265
O42 -0.00025 -0.01057 -0.00005
V1 0.00092 -0.01249 -0.00460
V2 0.01135 0.00813 0.01778
V3 -0.00240 0.00856 0.00454
V4 -0.01612 0.11962 0.01460
V5 0.00310 -0.01500 -0.00064
V6 0.00713 0.00951 0.00466
V7 -0.03073 0.02569 -0.00303
V8 0.00288 -0.00119 -0.00345
V9 -0.00277 0.00048 -0.01728
V10 -0.00141 0.00349 -0.00287
V11 0.00866 0.00534 -0.00764
V12 -0.00600 0.00629 -0.01481
Nb1 -0.02406 0.01195 0.02223
Nb2 0.02385 -0.00356 0.00307
Nb3 -0.00383 -0.00999 0.00001
Nb4 -0.26542 -0.57018 -0.01943
Sn1 -0.00090 -0.00956 -0.00516
Sn2 0.05128 0.09232 -0.01285

Nb4 moved by -0.00554 -0.01394 -0.00009
O1 -0.00231 -0.00278 0.00359
O2 -0.00277 -0.00373 -0.00122
O3 0.00070 0.00255 -0.00302
O4 0.00531 -0.00051 0.00427
O5 0.00384 -0.00776 -0.00193
O6 -0.00420 0.00148 0.00636
O7 -0.00495 -0.00024 0.00017
O8 -0.02385 0.01412 0.03660
O9 0.00257 0.00175 0.00155
O10 0.00660 -0.00298 0.01128
O11 -0.00795 0.00278 -0.00645
O12 -0.00218 0.01232 -0.01540
O13 0.00508 0.00342 -0.00122
O14 0.02109 -0.20582 -0.03195
O15 0.00113 -0.00643 0.00190
O16 -0.23069 -0.14543 -0.05006
O17 0.00172 0.01308 0.00025
O18 0.03017 0.02267 0.00847
O19 0.01090 0.00715 -0.00114
O20 0.00279 -0.00059 -0.00046
O21 -0.02348 0.03112 -0.00822
O22 0.00064 -0.00280 0.00491
O23 0.00161 -0.00367 -0.00085
O24 0.01296 -0.05111 0.04316
O25 0.01115 0.00098 -0.00361
O26 -0.01170 0.01360 -0.03395
O27 0.00141 0.00012 -0.00163
O28 0.00525 -0.00958 0.00702
O29 -0.00032 0.00998 0.00835
O30 0.00146 0.01041 -0.00400
O31 -0.00082 -0.00889 -0.00476
O32 -0.01034 -0.01439 -0.00172
O33 -0.00831 0.00332 -0.00452
O34 -0.01902 -0.03592 0.00100
O35 0.01090 -0.00173 -0.00058
O36 0.00008 0.00093 -0.00063
O37 0.00331 -0.00020 0.00000
O38 0.00918 0.00554 0.01023
O39 -0.00169 -0.00098 0.00344
O40 -0.00426 0.00322 0.00104
O41 -0.01005 -0.00456 0.00356
O42 -0.00076 0.00748 0.00263
V1 -0.00044 0.00536 -0.00060
V2 -0.00398 -0.00523 -0.01064
V3 -0.00054 0.00629 0.00210
V4 0.01870 -0.12750 -0.02005
V5 -0.00009 0.00231 -0.00492
V6 -0.00477 -0.00285 -0.00724
V7 0.03149 -0.01978 0.00672
V8 -0.00084 0.00276 0.00020
V9 0.00062 -0.00549 0.01378
V10 0.00209 -0.01282 -0.00807
V11 -0.01525 0.00499 0.01548
V12 -0.00237 -0.01037 0.00906
Nb1 0.01380 -0.01054 -0.02053
Nb2 -0.01677 -0.00150 -0.00436
Nb3 -0.00426 0.02881 -0.01970
Nb4 0.24886 0.56578 0.04469
Sn1 0.00236 0.01132 0.00342
Sn2 -0.04881 -0.08946 0.01822

Nb4 moved by 0.00577 -0.00131 0.01378
O1 -0.00147 -0.00747 0.00041
O2 -0.02169 -0.02343 -0.01484
O3 0.00071 -0.00013 -0.00530
O4 0.02282 0.01876 -0.00464
O5 0.03646 -0.01403 -0.01117
O6 0.00594 -0.00353 -0.00973
O7 -0.02143 0.00563 -0.00957
O8 -0.00373 0.00139 0.00602
O9 0.00016 0.00184 -0.00599
O10 0.00215 -0.00182 -0.00652
O11 -0.00102 0.00063 0.00406
O12 -0.00054 0.00022 0.01745
O13 0.00188 0.00008 -0.00021
O14 0.00922 -0.01033 0.01899
O15 -0.00497 0.00693 0.01194
O16 0.13028 0.06106 0.05384
O17 0.00088 0.00268 -0.00141
O18 0.00398 -0.00440 0.00725
O19 -0.01096 0.00271 -0.00104
O20 -0.00424 -0.00002 0.00596
O21 0.00837 0.00304 0.00943
O22 -0.01166 0.00518 0.01504
O23 0.00538 -0.00074 0.01152
O24 0.17483 -0.12345 0.30154
O25 0.00149 -0.00084 0.00873
O26 -0.00201 0.00267 0.00174
O27 0.00675 0.00605 -0.00421
O28 0.00020 -0.01366 -0.00331
O29 0.00069 -0.00462 0.00017
O30 -0.00880 -0.00057 -0.00435
O31 0.00237 0.00393 -0.00449
O32 -0.01759 0.00736 -0.01322
O33 0.00242 0.00110 -0.00342
O34 -0.08769 0.03660 0.15632
O35 0.00336 0.00028 0.00110
O36 0.00346 -0.00115 -0.00629
O37 0.00870 -0.00290 0.00092
O38 -0.00119 -0.00638 -0.01217
O39 -0.00546 0.00160 -0.01586
O40 -0.00837 0.00607 -0.01437
O41 -0.00734 -0.00290 0.00686
O42 0.00001 -0.00483 0.00070
V1 -0.02274 0.00679 -0.00779
V2 0.00811 0.00879 0.01656
V3 0.01027 -0.00265 0.01935
V4 -0.00097 0.00209 -0.01084
V5 0.00790 -0.00821 -0.02094
V6 0.02061 0.01155 0.00887
V7 0.00519 -0.00838 -0.00589
V8 -0.01943 0.01525 0.03958
V9 -0.00294 -0.01081 0.00377
V10 -0.00182 0.00003 0.00227
V11 -0.01103 -0.00372 0.00091
V12 -0.02483 -0.00677 -0.00284
Nb1 -0.00190 0.00410 0.00801
Nb2 0.00610 -0.00432 -0.02305
Nb3 0.02931 0.00872 0.01048
Nb4 -0.21812 -0.00790 -0.61260
Sn1 -0.00247 0.01287 0.10333
Sn2 0.00642 0.03394 -0.01700

Nb4 moved by -0.00577 0.00131 -0.01378
O1 0.00081 0.01040 0.00689
O2 0.00916 0.02298 0.00508
O3 0.00114 -0.00552 -0.00333
O4 -0.00955 -0.01741 0.01608
O5 -0.03633 0.01158 0.01052
O6 -0.00246 0.00076 0.00690
O7 0.01749 -0.00631 0.01229
O8 -0.00128 0.00192 0.00312
O9 0.00543 0.00025 0.00612
O10 0.00922 -0.00491 0.02312
O11 0.00154 -0.00274 0.00234
O12 -0.00775 0.00537 -0.01561
O13 -0.00041 -0.00159 0.00094
O14 -0.01332 0.02612 -0.02493
O15 0.00442 -0.00355 -0.00454
O16 -0.12838 -0.04756 -0.06906
O17 0.00128 -0.00274 -0.00651
O18 0.00441 -0.00245 0.00415
O19 0.01050 0.00211 -0.00223
O20 0.00543 -0.00230 -0.00976
O21 -0.00981 -0.00214 -0.00598
O22 0.00510 -0.00412 -0.00547
O23 -0.00294 0.00124 -0.01388
O24 -0.18218 0.12690 -0.32965
O25 -0.01029 -0.00073 -0.01309
O26 -0.00464 0.00230 -0.01485
O27 -0.00351 -0.00368 0.00163
O28 0.00391 -0.00190 0.00704
O29 0.00018 0.01268 0.00873
O30 -0.00131 0.00543 -0.00175
O31 -0.00389 -0.00906 -0.00071
O32 0.02059 -0.01330 0.01826
O33 -0.00418 0.00102 -0.00160
O34 0.09204 -0.03550 -0.16730
O35 0.00329 -0.00513 0.00456
O36 -0.00928 0.00401 0.01433
O37 -0.00578 0.00447 -0.00643
O38 0.00546 0.00100 0.00306
O39 0.00326 -0.00219 0.02173
O40 0.00059 0.00250 0.01801
O41 0.00443 0.00119 -0.00594
O42 -0.00112 0.00236 0.00193
V1 0.02356 -0.01440 0.00287
V2 -0.00054 -0.00524 -0.00973
V3 -0.01359 0.01793 -0.01236
V4 0.00228 -0.00692 0.00471
V5 -0.00523 -0.00424 0.01532
V6 -0.01809 -0.00565 -0.01039
V7 -0.00357 0.01430 0.00983
V8 0.02095 -0.01304 -0.04275
V9 0.00031 0.00549 -0.00772
V10 0.00203 -0.00913 -0.01336
V11 0.00495 0.01379 0.00662
V12 0.01706 0.00258 -0.00263
Nb1 -0.00841 -0.00250 -0.00653
Nb2 0.00122 -0.00109 0.02277
Nb3 -0.03716 0.01013 -0.03034
Nb4 0.24353 -0.02983 0.66504
Sn1 0.00446 -0.01157 -0.10858
Sn2 -0.00505 -0.03235 0.02301

Sn1 moved by 0.01500 0.00002 -0.00004
O1 0.00167 0.03384 0.01188
O2 -0.00222 0.01981 -0.01363
O3 0.00232 0.03077 0.00412
O4 0.01223 0.02586 -0.00384
O5 0.06931 -0.00897 0.02794
O6 0.00284 0.00216 -0.00162
O7 0.05768 -0.00389 0.02725
O8 -0.00177 0.00530 0.00495
O9 0.00309 0.00432 -0.00031
O10 0.00309 -0.00820 0.00387
O11 0.00117 0.00176 0.00389
O12 -0.00722 -0.00221 -0.00532
O13 0.00221 0.00110 0.00067
O14 0.00135 0.00317 -0.00521
O15 -0.00359 -0.00030 0.00574
O16 0.00551 0.00764 -0.00937
O17 0.00002 0.00249 -0.00331
O18 0.00378 -0.00502 0.00560
O19 -0.00200 0.00273 -0.00224
O20 -0.00933 0.00054 0.01053
O21 0.00132 0.00056 0.00130
O22 -0.00608 0.00130 0.00482
O23 -0.01556 0.00643 -0.02545
O24 0.02492 -0.01407 -0.02372
O25 -0.00658 -0.00059 -0.00263
O26 -0.00337 0.00247 -0.00724
O27 -0.05082 -0.04385 0.02156
O28 0.00512 -0.01111 -0.00073
O29 -0.00005 0.00667 0.00520
O30 -0.00477 0.00157 -0.00282
O31 -0.00341 -0.00299 0.00018
O32 0.00793 -0.00117 0.00025
O33 0.00062 0.00103 -0.00285
O34 0.00225 -0.00013 -0.00671
O35 0.00089 -0.00189 0.00238
O36 -0.01146 0.00106 0.01316
O37 0.00057 0.00068 -0.00228
O38 0.00221 -0.00257 -0.00492
O39 -0.01409 0.00554 -0.01901
O40 0.01585 -0.00569 -0.01839
O41 -0.00112 0.00021 0.00108
O42 0.00178 -0.02824 -0.00148
V1 0.10848 -0.03100 -0.00172
V2 0.00127 0.00120 0.00395
V3 0.10389 -0.01915 0.00288
V4 -0.00085 -0.00272 -0.00254
V5 0.00356 -0.00672 -0.00518
V6 0.02975 0.04474 -0.00240
V7 -0.00083 -0.00026 -0.00030
V8 0.01520 -0.00121 -0.00143
V9 -0.00087 -0.00094 0.00278
V10 -0.00182 -0.00798 -0.00711
V11 -0.00079 0.00338 0.00121
V12 0.02511 0.04011 -0.00269
Nb1 -0.01434 -0.04144 0.00443
Nb2 0.02654 -0.00676 -0.00149
Nb3 -0.02122 0.01354 -0.00466
Nb4 -0.01185 -0.00515 0.01538
Sn1 -0.34780 -0.01056 -0.00413
Sn2 0.00033 0.00285 0.00978

Sn1 moved by -0.01500 -0.00002 0.00004
O1 -0.00245 -0.03101 -0.00468
O2 -0.01019 -0.02076 0.00364
O3 -0.00038 -0.03618 -0.01269
O4 0.00120 -0.02380 0.01506
O5 -0.05699 0.00294 -0.02551
O6 0.00069 -0.00495 -0.00140
O7 -0.07351 0.00662 -0.02828
O8 -0.00325 -0.00194 0.00420
O9 0.00235 -0.00219 0.00012
O10 0.00839 0.00167 0.01411
O11 -0.00071 -0.00384 0.00251
O12 -0.00093 0.00763 0.00769
O13 -0.00073 -0.00261 0.00006
O14 -0.00515 0.01285 0.00005
O15 0.00293 0.00369 0.00176
O16 -0.00730 0.00228 -0.00445
O17 0.00214 -0.00256 -0.00455
O18 0.00468 -0.00177 0.00586
O19 0.00126 0.00208 -0.00107
O20 0.01011 -0.00266 -0.01367
O21 -0.00256 0.00043 0.00235
O22 -0.00038 -0.00029 0.00472
O23 0.01792 -0.00591 0.02317
O24 -0.01714 0.00599 0.01994
O25 -0.00188 -0.00101 -0.00132
O26 -0.00362 0.00253 -0.00795
O27 0.05397 0.04619 -0.02410
O28 -0.00105 -0.00394 0.00455
O29 0.00074 0.00128 0.00377
O30 -0.00505 0.00402 -0.00341
O31 0.00206 -0.00191 -0.00541
O32 -0.00484 -0.00595 0.00529
O33 -0.00335 0.00121 -0.00232
O34 0.00738 -0.00116 -0.00631
O35 0.00647 -0.00321 0.00326
O36 0.00586 0.00171 -0.00545
O37 0.00240 0.00100 -0.00350
O38 0.00203 -0.00279 -0.00423
O39 0.01200 -0.00623 0.02517
O40 -0.02425 0.01451 0.02240
O41 -0.00184 -0.00191 -0.00007
O42 -0.00279 0.02516 0.00405
V1 -0.10686 0.02327 -0.00309
V2 0.00615 0.00176 0.00291
V3 -0.10800 0.03452 0.00367
V4 0.00280 -0.00377 -0.00276
V5 -0.00080 -0.00568 -0.00050
V6 -0.02698 -0.03847 0.00020
V7 0.00250 0.00599 0.00411
V8 -0.01369 0.00331 -0.00108
V9 -0.00137 -0.00402 -0.00639
V10 0.00237 -0.00116 -0.00382
V11 -0.00562 0.00661 0.00618
V12 -0.03373 -0.04381 -0.00284
Nb1 0.00421 0.04293 -0.00268
Nb2 -0.01928 0.00136 0.00063
Nb3 0.01328 0.00517 -0.01486
Nb4 0.02021 -0.01417 0.00933
Sn1 0.34948 0.01194 0.00169
Sn2 0.00112 -0.00101 -0.00408

Sn1 moved by 0.00554 0.01394 0.00009
O1 -0.00081 0.00381 0.00514
O2 -0.02322 0.08946 -0.03358
O3 0.00034 -0.00084 -0.00275
O4 -0.00144 0.11194 -0.02696
O5 0.01014 0.00699 0.00367
O6 0.00359 -0.00282 -0.00131
O7 0.01011 0.00835 0.00621
O8 -0.00134 0.00047 0.00539
O9 0.00603 -0.00289 0.00151
O10 -0.00445 -0.00285 -0.01278
O11 0.00253 -0.00429 0.00311
O12 -0.01403 0.00212 -0.02124
O13 0.00171 -0.00090 -0.00026
O14 -0.00144 0.01313 0.00074
O15 0.00022 0.00988 0.00617
O16 -0.00224 0.00497 -0.01039
O17 -0.00091 -0.00782 -0.00498
O18 0.00229 -0.00899 0.00560
O19 -0.00405 0.00311 -0.00342
O20 -0.01773 0.00523 0.02508
O21 0.00484 -0.00377 -0.00050
O22 -0.00261 0.00054 0.00293
O23 -0.00412 0.00280 -0.00636
O24 -0.00032 0.01542 0.01864
O25 -0.00285 -0.00108 0.00045
O26 -0.00365 0.00191 -0.00743
O27 -0.00639 -0.00321 0.00201
O28 0.00272 -0.00150 0.00554
O29 -0.00038 -0.00190 0.00314
O30 -0.00666 -0.00336 -0.00222
O31 -0.00080 0.00314 -0.00001
O32 -0.00027 -0.00388 -0.00018
O33 0.00579 -0.00338 -0.00415
O34 0.00648 -0.00073 -0.00911
O35 -0.00161 -0.00155 0.00127
O36 -0.02161 0.00444 0.02697
O37 0.00268 0.00071 0.00028
O38 0.00176 -0.00339 -0.00664
O39 -0.00583 0.00232 -0.00212
O40 -0.00840 0.02418 0.02449
O41 -0.00051 -0.00081 -0.00028
O42 0.00883 -0.08082 -0.00654
V1 0.01599 -0.01109 -0.00122
V2 0.00295 0.00532 0.00075
V3 0.01484 -0.00018 0.00502
V4 0.00038 0.00046 -0.00631
V5 0.00193 -0.01128 -0.00595
V6 0.08425 0.08688 0.00888
V7 -0.00364 0.01294 0.00681
V8 0.00852 -0.00249 -0.01112
V9 0.00024 0.00487 0.00892
V10 -0.00516 0.00600 -0.00260
V11 -0.00185 0.00079 0.00146
V12 0.07992 0.08212 0.00722
Nb1 -0.01306 0.00558 -0.00110
Nb2 0.01458 -0.00903 -0.01487
Nb3 -0.00178 -0.00329 -0.00057
Nb4 0.00569 -0.02144 0.02217
Sn1 -0.13830 -0.32987 -0.02104
Sn2 0.00216 0.00954 0.01845

Sn1 moved by -0.00554 -0.01394 -0.00009
O1 0.00009 -0.00125 0.00205
O2 0.00709 -0.10309 0.02629
O3 0.00154 -0.00439 -0.00579
O4 0.01897 -0.09680 0.03530
O5 -0.01011 -0.00972 -0.00484
O6 0.00005 -0.00001 -0.00178
O7 -0.01361 -0.00881 -0.00344
O8 -0.00377 0.00290 0.00389
O9 -0.00057 0.00502 -0.00154
O10 0.01608 -0.00377 0.03056
O11 -0.00197 0.00216 0.00332
O12 0.00572 0.00340 0.02342
O13 -0.00030 -0.00067 0.00100
O14 -0.00240 0.00275 -0.00592
O15 -0.00088 -0.00636 0.00144
O16 0.00048 0.00501 -0.00343
O17 0.00307 0.00767 -0.00292
O18 0.00615 0.00221 0.00582
O19 0.00333 0.00174 0.00013
O20 0.01886 -0.00751 -0.02862
O21 -0.00602 0.00471 0.00408
O22 -0.00388 0.00048 0.00663
O23 0.00667 -0.00237 0.00434
O24 0.00754 -0.02388 -0.02251
O25 -0.00573 -0.00049 -0.00464
O26 -0.00336 0.00305 -0.00749
O27 0.00960 0.00558 -0.00457
O28 0.00141 -0.01351 -0.00170
O29 0.00123 0.00999 0.00581
O30 -0.00300 0.00899 -0.00394
O31 -0.00072 -0.00826 -0.00530
O32 0.00329 -0.00335 0.00569
O33 -0.00817 0.00557 -0.00090
O34 0.00319 -0.00055 -0.00391
O35 0.00864 -0.00349 0.00432
O36 0.01576 -0.00156 -0.01906
O37 0.00040 0.00085 -0.00576
O38 0.00252 -0.00200 -0.00251
O39 0.00343 -0.00283 0.00779
O40 0.00056 -0.01496 -0.02048
O41 -0.00246 -0.00089 0.00131
O42 -0.00987 0.07780 0.00911
V1 -0.01577 0.00396 -0.00392
V2 0.00419 -0.00233 0.00607
V3 -0.01758 0.01495 0.00204
V4 0.00159 -0.00688 0.00089
V5 0.00082 -0.00126 -0.00004
V6 -0.08259 -0.08126 -0.01079
V7 0.00520 -0.00710 -0.00292
V8 -0.00684 0.00457 0.00857
V9 -0.00256 -0.00974 -0.01264
V10 0.00569 -0.01515 -0.00853
V11 -0.00439 0.00932 0.00620
V12 -0.08729 -0.08533 -0.01281
Nb1 0.00282 -0.00402 0.00273
Nb2 -0.00747 0.00376 0.01423
Nb3 -0.00613 0.02199 -0.01886
Nb4 0.00271 0.00216 0.00250
Sn1 0.13949 0.33074 0.01864
Sn2 -0.00071 -0.00776 -0.01257

Sn1 moved by 0.00577 -0.00131 0.01378
O1 0.00140 0.02187 0.01075
O2 0.00154 -0.01358 0.01127
O3 0.00241 0.01858 0.00310
O4 0.01289 -0.01513 0.02170
O5 0.04081 -0.00661 0.02722
O6 -0.00177 0.00301 0.00474
O7 0.03758 -0.00447 0.02968
O8 -0.00570 0.00619 0.01128
O9 0.00510 0.00179 0.00351
O10 0.00747 -0.00860 0.01944
O11 0.00277 -0.00086 0.00749
O12 -0.00328 -0.00271 0.01103
O13 0.00326 -0.00116 -0.00076
O14 -0.00727 0.03797 -0.00427
O15 0.00277 0.00306 0.00162
O16 -0.01875 -0.00864 -0.01319
O17 0.00056 -0.00342 -0.00634
O18 0.00674 -0.00106 0.00553
O19 -0.00218 0.00242 -0.00239
O20 0.00114 -0.00217 -0.00466
O21 0.00239 -0.00589 0.00133
O22 0.01556 -0.00799 -0.02601
O23 -0.00940 0.00366 -0.01814
O24 -0.03533 0.04060 0.10265
O25 -0.00313 0.00044 -0.00742
O26 -0.00618 0.00389 -0.01864
O27 -0.03137 -0.02793 0.01432
O28 -0.00190 0.02161 0.00010
O29 0.00014 0.00100 0.00240
O30 -0.00224 0.00532 -0.00327
O31 0.00186 -0.00280 -0.00443
O32 -0.01708 -0.01913 -0.00345
O33 0.00024 -0.00448 -0.00331
O34 0.02056 -0.00688 -0.03223
O35 0.00316 -0.00280 0.00200
O36 -0.00225 0.00084 0.00210
O37 0.00272 0.00173 -0.00814
O38 -0.00053 -0.00158 -0.01482
O39 -0.00899 0.00271 -0.01260
O40 -0.04044 0.04766 0.09511
O41 0.00111 -0.00151 -0.00072
O42 -0.00143 0.00395 0.00260
V1 0.06604 -0.01935 -0.00510
V2 0.00773 -0.01907 0.00604
V3 0.06231 -0.00823 0.00064
V4 0.00606 -0.02395 0.00063
V5 -0.00347 -0.00692 0.00170
V6 -0.00916 0.00515 -0.01456
V7 -0.00429 0.01101 0.00120
V8 0.00205 0.00343 0.01605
V9 0.00347 0.00687 0.00148
V10 -0.00437 0.00278 -0.00552
V11 -0.00744 0.00415 0.00879
V12 -0.01342 -0.00006 -0.01473
Nb1 -0.01191 -0.02680 -0.00966
Nb2 0.00293 0.00002 0.02584
Nb3 0.02563 -0.00514 0.08372
Nb4 0.03269 -0.02537 0.10301
Sn1 -0.13573 0.01142 -0.41250
Sn2 0.00594 0.01116 0.00682

Sn1 moved by -0.00577 0.00131 -0.01378
O1 -0.00212 -0.01916 -0.00348
O2 -0.01434 0.01348 -0.02164
O3 -0.00053 -0.02406 -0.01166
O4 0.00063 0.01595 -0.00996
O5 -0.03562 0.00278 -0.02783
O6 0.00534 -0.00583 -0.00770
O7 -0.04654 0.00503 -0.02755
O8 0.00038 -0.00272 -0.00161
O9 0.00063 0.00025 -0.00325
O10 0.00388 0.00197 -0.00299
O11 -0.00227 -0.00124 -0.00097
O12 -0.00492 0.00818 -0.00866
O13 -0.00179 -0.00035 0.00148
O14 0.00349 -0.02214 -0.00102
O15 -0.00340 0.00062 0.00600
O16 0.01688 0.01845 -0.00070
O17 0.00156 0.00328 -0.00157
O18 0.00199 -0.00552 0.00594
O19 0.00149 0.00248 -0.00087
O20 -0.00015 -0.00009 0.00119
O21 -0.00357 0.00680 0.00228
O22 -0.02214 0.00908 0.03561
O23 0.01185 -0.00318 0.01603
O24 0.03985 -0.04552 -0.09610
O25 -0.00559 -0.00196 0.00296
O26 -0.00069 0.00112 0.00494
O27 0.03464 0.03033 -0.01691
O28 0.00604 -0.03698 0.00378
O29 0.00084 0.00713 0.00645
O30 -0.00769 -0.00023 -0.00289
O31 -0.00350 -0.00248 -0.00081
O32 0.02038 0.01257 0.00895
O33 -0.00178 0.00653 -0.00170
O34 -0.01073 0.00560 0.01905
O35 0.00323 -0.00203 0.00355
O36 -0.00336 0.00197 0.00564
O37 0.00047 -0.00035 0.00288
O38 0.00480 -0.00386 0.00545
O39 0.00651 -0.00314 0.01812
O40 0.03518 -0.04209 -0.10139
O41 -0.00417 -0.00026 0.00177
O42 0.00033 -0.00657 0.00003
V1 -0.06531 0.01193 -0.00004
V2 -0.00037 0.02248 0.00094
V3 -0.06560 0.02338 0.00654
V4 -0.00445 0.01758 -0.00681
V5 0.00620 -0.00569 -0.00785
V6 0.01237 0.00115 0.01311
V7 0.00595 -0.00511 0.00260
V8 -0.00052 -0.00117 -0.01842
V9 -0.00603 -0.01188 -0.00517
V10 0.00444 -0.01187 -0.00564
V11 0.00145 0.00590 -0.00101
V12 0.00497 -0.00432 0.00907
Nb1 0.00160 0.02837 0.01078
Nb2 0.00446 -0.00551 -0.02642
Nb3 -0.03369 0.02366 -0.10466
Nb4 -0.02433 0.00633 -0.07684
Sn1 0.13792 -0.00974 0.40995
Sn2 -0.00457 -0.00934 -0.00098

Sn2 moved by 0.01500 0.00002 -0.00004
O1 -0.00144 0.00350 0.00416
O2 -0.00636 -0.00165 -0.00496
O3 -0.00221 -0.00480 -0.00236
O4 0.01254 0.00304 0.00349
O5 0.00237 -0.00191 -0.00107
O6 -0.00053 -0.00071 -0.00176
O7 -0.00360 0.00005 0.00079
O8 -0.01302 0.00287 0.01738
O9 0.00025 0.00146 -0.00085
O10 0.00593 -0.00322 0.00934
O11 -0.01551 0.00493 -0.02204
O12 0.01085 -0.00359 -0.01131
O13 0.00212 0.00103 0.00077
O14 0.00031 -0.01494 -0.00547
O15 0.00052 0.03617 0.01272
O16 0.00886 0.03179 -0.01733
O17 0.00347 0.03260 0.00395
O18 0.01068 0.02508 -0.00480
O19 0.08679 -0.00521 0.01187
O20 0.00111 0.00272 -0.00096
O21 0.06724 0.00072 0.01769
O22 -0.00170 0.00450 0.00464
O23 0.00217 0.00293 -0.00055
O24 0.00045 -0.00942 -0.00669
O25 -0.00375 0.00256 -0.00237
O26 -0.00619 -0.00310 -0.01276
O27 0.00224 0.00234 -0.00070
O28 0.00545 -0.01141 -0.00012
O29 -0.00224 0.00298 0.00654
O30 0.00117 0.00518 -0.00496
O31 -0.00107 0.00046 -0.00205
O32 0.00161 -0.00551 0.00336
O33 -0.00379 0.00167 -0.00311
O34 -0.00352 -0.00089 0.00093
O35 0.00512 -0.00268 0.00250
O36 -0.00396 0.00158 0.00218
O37 -0.00877 0.00684 -0.02658
O38 0.01831 -0.01035 -0.01571
O39 -0.00207 -0.00043 0.00327
O40 -0.00365 0.00445 0.00151
O41 -0.05566 -0.04714 0.02337
O42 0.00229 -0.00487 -0.00078
V1 -0.00187 -0.00631 -0.00440
V2 -0.00944 0.00574 0.00527
V3 0.00019 0.00706 0.00116
V4 0.03009 0.03872 -0.00565
V5 0.10829 -0.03503 0.00566
V6 -0.00097 0.00304 -0.00138
V7 0.10753 -0.02694 0.00763
V8 0.01443 -0.00098 0.00098
V9 -0.00077 -0.00098 0.00345
V10 0.00239 -0.00578 -0.00722
V11 -0.00503 0.00139 0.00221
V12 -0.01628 0.00171 0.00159
Nb1 0.01767 -0.00315 -0.00031
Nb2 -0.00648 -0.04519 0.00303
Nb3 -0.00898 0.00888 -0.00997
Nb4 0.03126 0.03352 0.01185
Sn1 0.00043 0.00245 0.00463
Sn2 -0.37527 -0.02779 0.00032

Sn2 moved by -0.01500 -0.00002 0.00004
O1 0.00073 -0.00075 0.00308
O2 -0.00621 0.00101 -0.00502
O3 0.00407 -0.00054 -0.00615
O4 0.00091 -0.00153 0.00780
O5 -0.00153 -0.00083 0.00014
O6 0.00401 -0.00206 -0.00115
O7 -0.00066 -0.00056 0.00175
O8 0.00801 0.00041 -0.00821
O9 0.00520 0.00067 0.00068
O10 0.00562 -0.00345 0.00866
O11 0.01609 -0.00707 0.02860
O12 -0.01951 0.00945 0.01427
O13 -0.00070 -0.00257 -0.00004
O14 -0.00416 0.03108 0.00034
O15 -0.00124 -0.03259 -0.00515
O16 -0.01043 -0.02198 0.00348
O17 -0.00124 -0.03276 -0.01178
O18 -0.00243 -0.03158 0.01626
O19 -0.07435 0.00651 -0.01277
O20 -0.00027 -0.00493 -0.00223
O21 -0.08128 0.00341 -0.01684
O22 -0.00481 -0.00344 0.00498
O23 0.00030 -0.00247 -0.00158
O24 0.00665 0.00172 0.00345
O25 -0.00478 -0.00413 -0.00170
O26 -0.00075 0.00792 -0.00217
O27 0.00094 0.00001 -0.00184
O28 -0.00128 -0.00394 0.00387
O29 0.00298 0.00494 0.00233
O30 -0.01081 0.00048 -0.00127
O31 -0.00030 -0.00542 -0.00326
O32 0.00156 -0.00157 0.00217
O33 0.00126 0.00054 -0.00204
O34 0.01314 -0.00032 -0.01398
O35 0.00207 -0.00236 0.00312
O36 -0.00167 0.00126 0.00553
O37 0.01169 -0.00512 0.02078
O38 -0.01363 0.00466 0.00590
O39 -0.00012 -0.00021 0.00277
O40 -0.00411 0.00409 0.00184
O41 0.05269 0.04542 -0.02234
O42 -0.00336 0.00200 0.00339
V1 0.00234 -0.00097 -0.00069
V2 0.01651 -0.00262 0.00127
V3 -0.00325 0.00786 0.00558
V4 -0.02853 -0.04485 0.00009
V5 -0.10436 0.02205 -0.01122
V6 0.00345 0.00343 -0.00094
V7 -0.10703 0.03318 -0.00412
V8 -0.01287 0.00305 -0.00333
V9 -0.00155 -0.00402 -0.00707
V10 -0.00187 -0.00328 -0.00366
V11 -0.00125 0.00862 0.00533
V12 0.00834 -0.00587 -0.00672
Nb1 -0.02786 0.00469 0.00184
Nb2 0.01373 0.03978 -0.00398
Nb3 0.00075 0.00999 -0.00978
Nb4 -0.02233 -0.05336 0.01324
Sn1 0.00123 -0.00093 -0.00729
Sn2 0.37629 0.02986 0.00580

Sn2 moved by 0.00554 0.01394 0.00009
O1 -0.00235 -0.00687 0.00237
O2 -0.00720 -0.00517 -0.00463
O3 0.00138 0.00549 -0.00198
O4 0.00490 -0.00034 0.00272
O5 0.00571 -0.00594 -0.00308
O6 0.00356 -0.00160 -0.00491
O7 -0.00528 0.00035 -0.00027
O8 -0.02215 0.00757 0.03246
O9 0.00423 0.00068 0.00244
O10 0.00561 -0.00359 0.00927
O11 -0.00596 0.00200 -0.00388
O12 -0.00782 0.02305 0.01596
O13 0.00165 -0.00107 -0.00014
O14 0.00754 -0.06345 -0.01138
O15 -0.00093 0.00420 0.00529
O16 -0.00451 0.12588 -0.04685
O17 0.00086 0.00400 -0.00209
O18 -0.00194 0.12421 -0.03526
O19 0.01525 0.01012 0.00044
O20 0.00190 -0.00242 -0.00091
O21 0.01350 0.01093 0.00433
O22 -0.00069 -0.00161 0.00536
O23 0.00343 -0.00297 -0.00164
O24 -0.00481 -0.00464 -0.01978
O25 -0.00066 -0.00455 -0.00036
O26 -0.01339 0.00223 -0.03045
O27 0.00292 0.00143 -0.00226
O28 0.00235 0.00457 0.00693
O29 0.00034 0.00951 0.00690
O30 -0.00688 0.00213 -0.00597
O31 -0.00101 -0.00786 -0.00418
O32 -0.00018 -0.01227 0.00474
O33 -0.00704 0.00191 -0.00437
O34 -0.01173 0.00264 0.01229
O35 0.01037 -0.00686 0.00132
O36 0.00009 0.00098 -0.00103
O37 -0.00191 0.00338 -0.00766
O38 -0.00239 0.01843 0.01505
O39 0.00018 -0.00045 0.00574
O40 -0.00421 0.00357 0.00006
O41 -0.00991 -0.00595 0.00410
O42 -0.00022 0.00656 0.00466
V1 -0.00446 0.00661 0.00321
V2 0.00765 -0.01299 0.01744
V3 -0.00177 0.00242 0.00028
V4 0.08700 0.07531 0.00644
V5 0.01640 -0.01418 -0.00069
V6 -0.00054 0.00545 -0.00568
V7 0.01914 -0.00643 0.00486
V8 0.00679 -0.00136 -0.00731
V9 0.00138 0.00653 0.01023
V10 0.00150 -0.00896 -0.00788
V11 -0.00868 0.01456 0.00643
V12 -0.00058 -0.01429 0.01072
Nb1 0.00666 -0.00483 -0.01285
Nb2 -0.00555 0.00129 -0.00163
Nb3 -0.00783 0.01416 -0.01845
Nb4 0.08220 0.06935 0.02307
Sn1 0.00243 0.00932 0.01127
Sn2 -0.16435 -0.38016 0.01120

Sn2 moved by -0.00554 -0.01394 -0.00009
O1 0.00162 0.00966 0.00485
O2 -0.00521 0.00464 -0.00534
O3 0.00050 -0.01070 -0.00659
O4 0.00860 0.00182 0.00852
O5 -0.00492 0.00327 0.00221
O6 -0.00002 -0.00118 0.00183
O7 0.00109 -0.00082 0.00281
O8 0.01699 -0.00421 -0.02323
O9 0.00109 0.00149 -0.00280
O10 0.00601 -0.00307 0.00951
O11 0.00633 -0.00404 0.01014
O12 -0.00037 -0.01700 -0.01316
O13 -0.00018 -0.00043 0.00086
O14 -0.01144 0.07984 0.00629
O15 0.00024 -0.00109 0.00223
O16 -0.00103 -0.13063 0.03738
O17 0.00133 -0.00388 -0.00567
O18 0.01415 -0.11699 0.04316
O19 -0.01692 -0.00547 -0.00388
O20 -0.00113 0.00024 -0.00211
O21 -0.01397 -0.00984 -0.00050
O22 -0.00596 0.00271 0.00445
O23 -0.00104 0.00348 -0.00050
O24 0.01203 -0.00317 0.01658
O25 -0.00766 0.00291 -0.00344
O26 0.00624 0.00272 0.01466
O27 0.00014 0.00085 -0.00025
O28 0.00174 -0.01991 -0.00322
O29 0.00023 -0.00159 0.00213
O30 -0.00271 0.00390 -0.00032
O31 -0.00019 0.00301 -0.00119
O32 0.00319 0.00484 0.00082
O33 0.00387 0.00045 -0.00079
O34 0.02155 -0.00402 -0.02552
O35 -0.00268 0.00166 0.00421
O36 -0.00570 0.00188 0.00873
O37 0.00488 -0.00163 0.00181
O38 0.00657 -0.02433 -0.02429
O39 -0.00222 -0.00029 0.00053
O40 -0.00355 0.00496 0.00315
O41 0.00702 0.00428 -0.00311
O42 -0.00075 -0.00966 -0.00206
V1 0.00514 -0.01392 -0.00832
V2 -0.00054 0.01597 -0.01088
V3 -0.00132 0.01248 0.00634
V4 -0.08398 -0.08113 -0.01176
V5 -0.01388 0.00202 -0.00497
V6 0.00268 0.00125 0.00294
V7 -0.01734 0.01197 -0.00100
V8 -0.00540 0.00343 0.00497
V9 -0.00349 -0.01154 -0.01372
V10 -0.00073 -0.00025 -0.00297
V11 0.00208 -0.00455 0.00101
V12 -0.00758 0.01027 -0.01581
Nb1 -0.01657 0.00615 0.01470
Nb2 0.01277 -0.00662 0.00032
Nb3 -0.00019 0.00475 -0.00123
Nb4 -0.07436 -0.08973 0.00208
Sn1 -0.00089 -0.00783 -0.01389
Sn2 0.16584 0.38263 -0.00668

Sn2 moved by 0.00577 -0.00131 0.01378
O1 -0.00087 -0.00274 0.00100
O2 -0.00367 0.00210 -0.00518
O3 0.00357 -0.00064 -0.00606
O4 -0.01322 -0.01534 -0.00053
O5 0.00433 -0.00715 -0.00057
O6 0.02275 -0.00934 -0.03608
O7 -0.00419 -0.00006 -0.00011
O8 -0.00132 0.00035 0.00052
O9 0.00523 0.00175 -0.00363
O10 0.00202 -0.00172 -0.00493
O11 -0.00975 0.00229 -0.01356
O12 -0.03362 0.04247 0.07466
O13 0.00359 -0.00085 -0.00066
O14 -0.00293 0.01493 -0.00087
O15 0.00028 0.02059 0.01022
O16 0.00578 -0.02371 0.01561
O17 0.00253 0.01821 0.00206
O18 0.01267 -0.02463 0.02374
O19 0.04333 -0.00208 0.01203
O20 -0.00302 0.00366 0.00515
O21 0.03983 -0.00195 0.02055
O22 -0.00734 0.00537 0.01108
O23 0.00317 0.00064 0.00256
O24 0.00382 -0.01016 0.00924
O25 -0.00236 0.00000 0.00108
O26 -0.00190 -0.00315 0.00659
O27 0.00416 0.00069 -0.00228
O28 -0.00206 0.02372 -0.00090
O29 0.00256 0.00479 0.00300
O30 -0.02577 -0.01498 -0.00907
O31 -0.00088 -0.00625 -0.00493
O32 0.00500 -0.00007 0.00229
O33 -0.00075 0.00082 -0.00351
O34 0.00711 -0.00205 -0.01063
O35 0.00575 -0.00763 0.00249
O36 0.01345 -0.00457 -0.02503
O37 -0.00465 0.00352 -0.01710
O38 -0.02766 0.04105 0.06497
O39 0.00028 0.00030 -0.00135
O40 -0.00696 0.00517 -0.00911
O41 -0.03211 -0.02716 0.01416
O42 -0.00601 0.03300 -0.00056
V1 -0.00496 0.00415 -0.00285
V2 0.03216 -0.01275 0.09900
V3 -0.00598 0.00613 0.00670
V4 -0.01293 -0.00119 -0.01940
V5 0.06033 -0.02125 -0.00041
V6 0.00755 -0.02073 0.00361
V7 0.06128 -0.01333 0.00340
V8 0.00036 0.00495 0.01847
V9 0.00307 0.00811 0.00118
V10 -0.00468 -0.00634 -0.00186
V11 -0.00819 0.01208 0.00393
V12 0.02703 -0.02356 0.08684
Nb1 -0.00805 0.00421 0.02977
Nb2 -0.00132 -0.02816 -0.01065
Nb3 0.00036 -0.01435 -0.00622
Nb4 -0.00860 -0.00736 -0.00243
Sn1 0.00697 0.01347 0.00235
Sn2 -0.14454 0.03674 -0.33776

Sn2 moved by -0.00577 0.00131 -0.01378
O1 0.00018 0.00553 0.00626
O2 -0.00906 -0.00289 -0.00482
O3 -0.00173 -0.00479 -0.00254
O4 0.02681 0.01698 0.01187
O5 -0.00353 0.00450 -0.00034
O6 -0.01921 0.00653 0.03310
O7 -0.00006 -0.00049 0.00265
O8 -0.00382 0.00304 0.00881
O9 0.00028 0.00036 0.00360
O10 0.00939 -0.00506 0.02205
O11 0.01022 -0.00436 0.01990
O12 0.02721 -0.03959 -0.08187
O13 -0.00213 -0.00069 0.00139
O14 -0.00087 0.00093 -0.00430
O15 -0.00096 -0.01718 -0.00267
O16 -0.00785 0.03400 -0.03003
O17 -0.00034 -0.01821 -0.00991
O18 -0.00398 0.01729 -0.01177
O19 -0.04061 0.00610 -0.01566
O20 0.00409 -0.00598 -0.00875
O21 -0.04486 0.00377 -0.01680
O22 0.00087 -0.00433 -0.00156
O23 -0.00073 -0.00017 -0.00480
O24 0.00331 0.00237 -0.01259
O25 -0.00621 -0.00159 -0.00522
O26 -0.00492 0.00813 -0.02054
O27 -0.00096 0.00169 -0.00029
O28 0.00616 -0.03886 0.00456
O29 -0.00173 0.00328 0.00592
O30 0.01571 0.01999 0.00282
O31 -0.00060 0.00110 -0.00035
O32 -0.00148 -0.00634 0.00319
O33 -0.00150 0.00137 -0.00161
O34 0.00255 0.00078 -0.00240
O35 0.00133 0.00257 0.00319
O36 -0.01918 0.00747 0.03290
O37 0.00775 -0.00194 0.01167
O38 0.03015 -0.04346 -0.06576
O39 -0.00260 -0.00088 0.00724
O40 -0.00078 0.00338 0.01266
O41 0.02913 0.02545 -0.01313
O42 0.00498 -0.03589 0.00328
V1 0.00548 -0.01154 -0.00218
V2 -0.02464 0.01614 -0.09105
V3 0.00295 0.00888 0.00024
V4 0.01432 -0.00527 0.01335
V5 -0.05742 0.00872 -0.00558
V6 -0.00491 0.02722 -0.00535
V7 -0.05982 0.01913 0.00048
V8 0.00117 -0.00283 -0.02105
V9 -0.00553 -0.01314 -0.00488
V10 0.00509 -0.00281 -0.00914
V11 0.00186 -0.00190 0.00359
V12 -0.03514 0.01925 -0.09333
Nb1 -0.00209 -0.00269 -0.02820
Nb2 0.00853 0.02285 0.01009
Nb3 -0.00878 0.03282 -0.01369
Nb4 0.01750 -0.01178 0.02765
Sn1 -0.00532 -0.01199 -0.00506
Sn2 0.14637 -0.03500 0.34479
```

### The stretched cell

Its vectors, as rows in Å, are:

```
 9.4275  -0.0049   0.0062
 3.5601   9.0494  -0.0109
 4.0658  -1.0112   9.7506
```

It returned this stress in GPa, positive in tension:

```
 0.9367   0.0005  -0.0009
 0.0005   0.9535  -0.0113
-0.0009  -0.0113   0.9475
```

So its pressure is -0.9460 GPa from the relaxed cell's 0.0001, at a volume +1.20% from it. The largest force left on an atom is 17.9 meV/Å. Its displaced cells returned these forces in eV/Å, with the shifts in Å:

```
at rest
O1 -0.00120 0.00009 0.00093
O2 -0.00745 -0.00239 -0.00268
O3 0.00201 -0.00056 -0.00342
O4 0.00629 -0.00053 0.00328
O5 0.00143 -0.00140 -0.00208
O6 0.00091 -0.00132 -0.00263
O7 -0.00089 0.00189 0.00271
O8 -0.00294 0.00228 0.00651
O9 -0.00034 0.00123 -0.00229
O10 0.00580 -0.00165 -0.00219
O11 -0.00019 -0.00085 0.00165
O12 -0.00283 0.00138 0.00171
O13 0.00021 -0.00110 0.00077
O14 -0.00375 0.00492 -0.00261
O15 -0.00126 -0.00089 0.00262
O16 -0.00148 0.00513 -0.00419
O17 0.00196 0.00125 -0.00136
O18 0.00574 -0.00155 0.00285
O19 -0.00114 0.00003 -0.00339
O20 0.00118 -0.00128 -0.00344
O21 -0.00167 0.00032 0.00331
O22 -0.00223 0.00035 0.00618
O23 0.00153 -0.00006 -0.00010
O24 0.00264 -0.00250 -0.00209
O25 -0.00097 -0.00096 0.00038
O26 -0.00411 0.00190 0.00531
O27 -0.00059 -0.00044 -0.00098
O28 0.00243 -0.00606 0.00224
O29 -0.00292 -0.00375 0.00198
O30 -0.00642 -0.00230 -0.00366
O31 0.00255 0.00536 -0.00012
O32 0.00357 0.00256 0.00307
O33 0.00820 -0.00217 -0.00222
O34 0.00616 -0.00438 -0.01452
O35 -0.00486 0.00205 0.00307
O36 -0.00551 0.00464 0.01207
O37 -0.00131 0.00412 -0.00888
O38 0.00180 -0.00119 -0.00307
O39 0.00275 -0.00261 0.00880
O40 -0.00293 0.00262 -0.00010
O41 0.00065 0.00065 0.00033
O42 0.00098 0.00182 0.00105
V1 0.00230 -0.00239 -0.00056
V2 0.00840 0.00165 0.00293
V3 -0.00211 0.00530 -0.00184
V4 -0.00235 -0.00364 -0.00701
V5 0.00163 -0.00414 0.00255
V6 0.00498 0.00274 0.00277
V7 -0.00090 0.00140 0.00004
V8 0.00029 -0.00118 0.00010
V9 -0.00182 -0.00142 -0.00123
V10 -0.00323 -0.00030 0.00119
V11 -0.00049 0.00057 -0.00345
V12 -0.00267 -0.00304 -0.00666
Nb1 -0.00046 -0.00343 -0.00284
Nb2 -0.00074 0.00137 0.00237
Nb3 -0.01049 0.00853 -0.01007
Nb4 0.00450 -0.00799 0.01542
Sn1 -0.00030 0.00141 0.00091
Sn2 0.00167 -0.00014 0.00050

O1 moved by 0.01500 -0.00001 0.00001
O1 -0.08312 -0.02153 0.01856
O2 -0.00523 -0.00144 -0.00265
O3 0.00852 0.02165 -0.00187
O4 0.00661 0.00008 0.00314
O5 -0.01423 -0.01426 -0.01225
O6 -0.00524 -0.00284 0.00067
O7 -0.00189 0.00302 0.00249
O8 0.00574 0.00819 -0.01184
O9 0.01660 0.01120 0.01366
O10 0.01088 -0.00203 -0.00293
O11 -0.00197 -0.00834 0.00616
O12 -0.00242 0.00163 0.00222
O13 -0.00353 -0.00436 0.00290
O14 -0.00298 0.00031 -0.00299
O15 -0.00074 0.00150 0.00344
O16 -0.00206 0.00510 -0.00399
O17 0.00186 0.00051 -0.00022
O18 0.00829 -0.00005 0.00278
O19 -0.00194 0.00095 -0.00362
O20 0.00442 -0.00092 -0.00026
O21 -0.00039 -0.00016 0.00368
O22 -0.00315 0.00081 0.00865
O23 0.00221 0.00462 0.00794
O24 0.00276 -0.00248 -0.00052
O25 0.00102 -0.00181 0.00311
O26 -0.00464 0.00206 0.00321
O27 0.00291 0.01440 0.00165
O28 0.00221 -0.00483 0.00243
O29 -0.00260 -0.00091 0.00396
O30 -0.00688 -0.00297 -0.00393
O31 0.00248 0.00529 -0.00050
O32 0.00346 0.00225 0.00280
O33 0.01140 -0.00364 -0.00189
O34 0.00624 -0.00411 -0.01415
O35 -0.00485 0.00214 0.00190
O36 -0.00429 0.00500 0.01095
O37 -0.00089 0.00414 -0.00802
O38 0.00184 -0.00105 -0.00298
O39 0.00301 -0.00183 0.00867
O40 -0.00305 0.00233 -0.00086
O41 -0.00049 0.00013 0.00094
O42 0.00230 -0.00141 0.00063
V1 0.05403 -0.03286 -0.01464
V2 0.01000 0.00149 0.00226
V3 -0.00637 -0.00782 -0.00310
V4 -0.00867 0.00057 0.00115
V5 0.00235 -0.00594 0.00142
V6 -0.00342 0.00505 0.00197
V7 -0.00059 0.00281 -0.00333
V8 -0.00077 -0.00302 0.00000
V9 -0.00431 -0.00012 0.00164
V10 -0.00532 0.00260 -0.01143
V11 0.00260 0.00265 -0.00426
V12 -0.00491 -0.00206 -0.00585
Nb1 0.02536 0.01930 -0.00557
Nb2 -0.00500 0.00040 -0.00650
Nb3 -0.00958 0.00822 -0.01120
Nb4 0.00421 -0.00580 0.01433
Sn1 0.00158 -0.00004 0.00182
Sn2 0.00063 -0.00181 0.00020

O1 moved by -0.01500 0.00001 -0.00001
O1 0.07999 0.02466 -0.01528
O2 -0.00949 -0.00324 -0.00271
O3 -0.00459 -0.02269 -0.00495
O4 0.00603 -0.00114 0.00341
O5 0.01724 0.01172 0.00824
O6 0.00691 0.00028 -0.00580
O7 0.00013 0.00075 0.00294
O8 -0.01160 -0.00376 0.02496
O9 -0.01798 -0.00896 -0.01899
O10 0.00077 -0.00134 -0.00076
O11 0.00156 0.00661 -0.00282
O12 -0.00323 0.00112 0.00122
O13 0.00399 0.00220 -0.00137
O14 -0.00458 0.00977 -0.00220
O15 -0.00179 -0.00336 0.00178
O16 -0.00094 0.00513 -0.00440
O17 0.00205 0.00207 -0.00248
O18 0.00305 -0.00313 0.00292
O19 -0.00035 -0.00088 -0.00317
O20 -0.00213 -0.00158 -0.00635
O21 -0.00297 0.00079 0.00295
O22 -0.00116 -0.00016 0.00355
O23 0.00065 -0.00467 -0.00840
O24 0.00251 -0.00252 -0.00371
O25 -0.00276 -0.00020 -0.00199
O26 -0.00345 0.00190 0.00672
O27 -0.00438 -0.01536 -0.00347
O28 0.00265 -0.00728 0.00206
O29 -0.00331 -0.00659 -0.00006
O30 -0.00625 -0.00183 -0.00349
O31 0.00268 0.00535 0.00028
O32 0.00395 0.00316 0.00325
O33 0.00379 -0.00037 -0.00279
O34 0.00605 -0.00455 -0.01479
O35 -0.00374 0.00167 0.00446
O36 -0.00670 0.00420 0.01309
O37 -0.00193 0.00411 -0.00980
O38 0.00171 -0.00124 -0.00318
O39 0.00268 -0.00347 0.00904
O40 -0.00276 0.00280 0.00069
O41 0.00184 0.00122 -0.00031
O42 -0.00028 0.00484 0.00146
V1 -0.04871 0.02539 0.01211
V2 0.00720 0.00177 0.00365
V3 0.00221 0.01852 -0.00072
V4 0.00431 -0.00805 -0.01484
V5 0.00091 -0.00233 0.00376
V6 0.01299 0.00059 0.00316
V7 -0.00123 -0.00007 0.00337
V8 0.00137 0.00072 0.00019
V9 0.00075 -0.00286 -0.00391
V10 -0.00052 -0.00357 0.01423
V11 -0.00415 -0.00125 -0.00285
V12 -0.00059 -0.00388 -0.00736
Nb1 -0.02531 -0.02643 0.00005
Nb2 0.00349 0.00237 0.01111
Nb3 -0.01188 0.00884 -0.00897
Nb4 0.00496 -0.01026 0.01644
Sn1 -0.00235 0.00282 0.00001
Sn2 0.00278 0.00162 0.00078

O1 moved by 0.00549 0.01396 -0.00002
O1 -0.04982 -0.38338 -0.12299
O2 -0.01227 -0.00798 -0.00363
O3 0.01779 0.09435 0.00441
O4 0.00695 0.00730 0.00205
O5 -0.07031 0.02209 -0.00800
O6 -0.02049 0.02688 0.03830
O7 -0.00089 0.00505 0.00236
O8 0.02436 0.00263 -0.04108
O9 0.04029 0.00614 0.03538
O10 0.00635 -0.00316 -0.00799
O11 -0.02249 0.01892 -0.03262
O12 -0.00261 0.00615 0.00379
O13 -0.00959 -0.01179 0.00580
O14 -0.00259 -0.01114 -0.00244
O15 0.00328 0.01037 0.00826
O16 -0.00282 0.00890 -0.00142
O17 0.00095 -0.02021 -0.00355
O18 0.01093 0.00138 0.00299
O19 -0.00288 0.00313 -0.00309
O20 0.00817 -0.00573 -0.00589
O21 -0.00601 0.00266 0.00293
O22 -0.00393 0.00105 0.01623
O23 0.04158 -0.02310 0.07206
O24 0.00025 -0.00121 0.00644
O25 0.00670 -0.00505 0.01007
O26 -0.00543 0.00170 0.00183
O27 0.06357 0.06625 -0.02802
O28 -0.00038 0.00995 0.00450
O29 -0.00134 0.00405 0.00612
O30 -0.01213 -0.00660 -0.00373
O31 0.00290 0.00205 -0.00469
O32 0.00187 -0.00061 0.00303
O33 0.01533 -0.00636 -0.00129
O34 0.00524 -0.00291 -0.01210
O35 -0.00199 -0.00072 0.00302
O36 -0.00269 0.00717 0.00859
O37 -0.00077 0.00517 -0.00746
O38 0.00351 -0.00119 0.00331
O39 0.00311 0.00230 0.00529
O40 -0.00714 0.00323 -0.00930
O41 0.00623 0.00733 -0.00329
O42 0.00175 -0.00020 0.00052
V1 0.00311 0.22658 0.09153
V2 0.02563 -0.00850 -0.01899
V3 -0.03313 -0.05741 -0.00298
V4 -0.01731 0.01257 0.01256
V5 -0.00045 -0.01773 -0.00071
V6 0.00359 0.00976 0.00983
V7 0.00532 0.00590 0.02768
V8 -0.00105 -0.00820 0.00165
V9 -0.00494 0.00637 0.00182
V10 -0.00920 0.00865 -0.02888
V11 0.00196 0.01369 -0.00605
V12 -0.00696 -0.01121 -0.00394
Nb1 0.00515 -0.01348 0.00381
Nb2 -0.04135 0.01948 -0.02836
Nb3 -0.00309 0.00115 -0.01217
Nb4 0.00640 -0.00349 0.00473
Sn1 0.03057 -0.00901 0.00918
Sn2 0.00319 -0.01001 -0.00549

O1 moved by -0.00549 -0.01396 0.00002
O1 0.05316 0.37693 0.11282
O2 -0.00260 0.00317 -0.00172
O3 -0.01425 -0.09737 -0.01124
O4 0.00571 -0.00835 0.00451
O5 0.07249 -0.02520 0.00351
O6 0.02288 -0.03007 -0.04463
O7 -0.00072 -0.00141 0.00309
O8 -0.03067 0.00226 0.05503
O9 -0.04230 -0.00341 -0.04120
O10 0.00500 -0.00016 0.00406
O11 0.02255 -0.02066 0.03634
O12 -0.00307 -0.00342 -0.00042
O13 0.01031 0.00984 -0.00422
O14 -0.00496 0.02128 -0.00277
O15 -0.00582 -0.01221 -0.00307
O16 -0.00016 0.00131 -0.00700
O17 0.00297 0.02290 0.00084
O18 0.00038 -0.00457 0.00270
O19 0.00064 -0.00308 -0.00368
O20 -0.00595 0.00315 -0.00108
O21 0.00268 -0.00204 0.00370
O22 -0.00039 -0.00039 -0.00406
O23 -0.03825 0.02219 -0.07181
O24 0.00503 -0.00380 -0.01064
O25 -0.00849 0.00307 -0.00908
O26 -0.00268 0.00221 0.00840
O27 -0.06505 -0.06715 0.02636
O28 0.00529 -0.02229 -0.00004
O29 -0.00449 -0.01143 -0.00223
O30 -0.00075 0.00199 -0.00363
O31 0.00214 0.00835 0.00455
O32 0.00543 0.00593 0.00306
O33 0.00015 0.00231 -0.00331
O34 0.00701 -0.00575 -0.01677
O35 -0.00700 0.00461 0.00338
O36 -0.00831 0.00200 0.01540
O37 -0.00192 0.00299 -0.01017
O38 0.00003 -0.00112 -0.00958
O39 0.00231 -0.00755 0.01207
O40 0.00135 0.00191 0.00917
O41 -0.00495 -0.00606 0.00396
O42 0.00020 0.00388 0.00159
V1 0.00059 -0.21192 -0.08172
V2 -0.00894 0.01180 0.02521
V3 0.02911 0.06876 -0.00046
V4 0.01299 -0.02014 -0.02655
V5 0.00370 0.00954 0.00577
V6 0.00649 -0.00431 -0.00444
V7 -0.00715 -0.00323 -0.02777
V8 0.00175 0.00602 -0.00145
V9 0.00147 -0.00942 -0.00427
V10 0.00308 -0.00987 0.03191
V11 -0.00344 -0.01228 -0.00128
V12 0.00154 0.00515 -0.00928
Nb1 -0.00907 -0.00357 -0.00846
Nb2 0.03973 -0.01667 0.03335
Nb3 -0.01827 0.01605 -0.00796
Nb4 0.00273 -0.01255 0.02605
Sn1 -0.03142 0.01195 -0.00742
Sn2 0.00018 0.00987 0.00657

O1 moved by 0.00575 -0.00143 0.01378
O1 -0.01431 -0.09463 -0.12390
O2 -0.00844 -0.00378 -0.00344
O3 0.00470 0.00920 0.00013
O4 0.00666 0.00093 0.00269
O5 -0.01939 -0.00382 -0.01284
O6 -0.00470 0.01171 0.00569
O7 -0.00053 0.00217 0.00224
O8 -0.00990 -0.00390 0.00956
O9 0.01299 0.01108 0.00578
O10 0.00439 -0.00152 -0.00619
O11 0.00157 -0.01025 0.00476
O12 -0.00309 0.00217 0.00085
O13 0.00123 -0.00160 0.00459
O14 -0.00424 0.00449 -0.00223
O15 0.00017 0.00165 0.00407
O16 -0.00171 0.00594 -0.00345
O17 0.00304 0.00022 0.00015
O18 0.00513 -0.00178 0.00328
O19 -0.00168 0.00048 -0.00303
O20 0.00512 -0.00217 -0.00408
O21 -0.00027 -0.00016 0.00389
O22 -0.00327 0.00084 0.01030
O23 0.00883 0.01594 0.02129
O24 0.00241 -0.00245 -0.00055
O25 0.00301 -0.00266 0.00636
O26 -0.00380 0.00155 0.00819
O27 0.01435 0.00986 -0.01243
O28 0.00163 -0.00181 0.00299
O29 -0.00229 0.00050 0.00402
O30 -0.00801 -0.00327 -0.00352
O31 0.00216 0.00236 0.00180
O32 0.00332 0.00201 0.00334
O33 0.01230 -0.00385 -0.00150
O34 0.00520 -0.00391 -0.01250
O35 -0.00648 0.00160 0.00516
O36 -0.00423 0.00496 0.01024
O37 -0.00036 0.00364 -0.00648
O38 0.00248 -0.00114 0.00011
O39 0.00176 -0.00160 0.00624
O40 -0.00283 0.00207 -0.00148
O41 -0.00028 -0.00012 0.00119
O42 0.00136 0.00181 0.00059
V1 0.01881 0.09785 0.09779
V2 0.01345 -0.00213 -0.00442
V3 -0.00654 -0.00300 0.00149
V4 -0.00048 -0.00301 -0.01058
V5 0.00198 -0.00549 -0.00051
V6 0.00382 0.00352 0.00841
V7 -0.00213 0.00324 -0.00390
V8 0.00005 -0.00191 -0.00021
V9 -0.00134 -0.00009 -0.00227
V10 -0.00899 -0.00144 -0.00849
V11 0.00004 0.00521 -0.01495
V12 -0.00405 -0.00481 -0.00428
Nb1 -0.00654 -0.04253 0.01684
Nb2 -0.01468 0.00358 -0.00904
Nb3 -0.00910 0.00704 -0.01250
Nb4 0.00551 -0.00802 0.01233
Sn1 0.00469 0.00032 0.00424
Sn2 0.00152 -0.00114 -0.00186

O1 moved by -0.00575 0.00143 -0.01378
O1 0.01259 0.09224 0.12674
O2 -0.00633 -0.00094 -0.00193
O3 -0.00061 -0.00987 -0.00695
O4 0.00597 -0.00199 0.00386
O5 0.02216 0.00093 0.00870
O6 0.00643 -0.01437 -0.01080
O7 -0.00123 0.00163 0.00318
O8 0.00408 0.00838 0.00319
O9 -0.01405 -0.00869 -0.01070
O10 0.00720 -0.00183 0.00249
O11 -0.00194 0.00843 -0.00150
O12 -0.00256 0.00059 0.00261
O13 -0.00091 -0.00066 -0.00311
O14 -0.00330 0.00549 -0.00297
O15 -0.00268 -0.00349 0.00116
O16 -0.00129 0.00432 -0.00493
O17 0.00087 0.00228 -0.00286
O18 0.00624 -0.00138 0.00243
O19 -0.00065 -0.00041 -0.00376
O20 -0.00282 -0.00036 -0.00263
O21 -0.00309 0.00080 0.00274
O22 -0.00110 -0.00017 0.00202
O23 -0.00569 -0.01552 -0.02094
O24 0.00285 -0.00255 -0.00368
O25 -0.00473 0.00065 -0.00523
O26 -0.00438 0.00237 0.00172
O27 -0.01557 -0.01084 0.01050
O28 0.00322 -0.01028 0.00151
O29 -0.00365 -0.00813 -0.00007
O30 -0.00502 -0.00140 -0.00389
O31 0.00304 0.00849 -0.00206
O32 0.00397 0.00322 0.00273
O33 0.00314 -0.00024 -0.00314
O34 0.00711 -0.00482 -0.01655
O35 -0.00232 0.00226 0.00113
O36 -0.00680 0.00430 0.01392
O37 -0.00247 0.00468 -0.01146
O38 0.00109 -0.00117 -0.00622
O39 0.00397 -0.00372 0.01159
O40 -0.00301 0.00310 0.00126
O41 0.00166 0.00149 -0.00057
O42 0.00065 0.00166 0.00150
V1 -0.01480 -0.10126 -0.09997
V2 0.00365 0.00536 0.01026
V3 0.00231 0.01349 -0.00541
V4 -0.00401 -0.00437 -0.00299
V5 0.00129 -0.00281 0.00575
V6 0.00587 0.00212 -0.00319
V7 0.00032 -0.00048 0.00400
V8 0.00052 -0.00046 0.00039
V9 -0.00222 -0.00282 -0.00004
V10 0.00306 0.00071 0.01112
V11 -0.00146 -0.00394 0.00793
V12 -0.00140 -0.00119 -0.00899
Nb1 0.00597 0.03647 -0.02267
Nb2 0.01294 -0.00068 0.01352
Nb3 -0.01220 0.01003 -0.00767
Nb4 0.00360 -0.00801 0.01847
Sn1 -0.00535 0.00246 -0.00237
Sn2 0.00189 0.00089 0.00281

O2 moved by 0.01500 -0.00001 0.00001
O1 0.00094 -0.00589 -0.00160
O2 -0.36298 -0.19350 -0.03306
O3 0.00209 -0.00128 -0.00325
O4 0.01548 0.00936 0.00307
O5 0.03984 0.00298 0.00151
O6 0.00368 -0.00225 -0.00578
O7 -0.00944 0.00108 0.00160
O8 0.00000 -0.00039 0.00552
O9 0.00205 -0.00402 -0.00735
O10 0.02600 -0.00868 0.04563
O11 0.00347 -0.00104 0.00316
O12 -0.00478 0.00438 -0.00468
O13 0.00232 0.00012 -0.00082
O14 -0.00186 0.00136 0.00243
O15 -0.00147 -0.00651 0.00120
O16 0.00251 0.00914 -0.00397
O17 0.00461 0.00570 -0.00267
O18 0.00135 -0.00555 0.00285
O19 0.00047 -0.00077 -0.00331
O20 0.03571 -0.01227 -0.05268
O21 -0.00232 0.00225 0.00232
O22 0.00501 -0.00320 -0.00390
O23 0.00987 -0.00319 0.00773
O24 0.00467 0.00630 0.01741
O25 -0.00316 -0.00060 -0.00338
O26 -0.00356 0.00138 0.00528
O27 0.00424 0.00170 -0.00296
O28 0.00194 -0.00078 0.00304
O29 -0.00302 -0.00260 0.00218
O30 -0.00215 0.00295 -0.00228
O31 0.00255 0.00174 -0.00168
O32 -0.00245 -0.00459 0.00511
O33 -0.00200 -0.00100 -0.00389
O34 0.00200 -0.00298 -0.00846
O35 0.00254 -0.00024 0.00587
O36 -0.00860 0.00699 0.01589
O37 -0.00130 0.00388 -0.00824
O38 0.00219 -0.00067 -0.00128
O39 0.00081 -0.00190 0.00611
O40 -0.00528 0.01473 -0.03059
O41 0.00068 0.00116 0.00044
O42 -0.01620 0.05953 0.00474
V1 -0.02282 0.00689 -0.00371
V2 0.00312 -0.00335 0.00206
V3 -0.00136 0.00618 0.00081
V4 -0.00189 0.00567 -0.01205
V5 0.00167 -0.00155 0.00280
V6 0.30457 0.15290 0.02973
V7 -0.00275 -0.00365 -0.00080
V8 0.00382 -0.00244 -0.00384
V9 0.00309 -0.00336 -0.01709
V10 0.00103 -0.00006 0.00808
V11 -0.00553 0.00319 -0.00029
V12 -0.00295 -0.03261 -0.00809
Nb1 -0.00926 0.00395 -0.00045
Nb2 -0.01984 0.01461 0.03258
Nb3 -0.00241 0.00694 0.00410
Nb4 -0.00014 -0.00928 0.00013
Sn1 0.00375 -0.01555 0.00514
Sn2 0.00144 -0.00137 0.00361

O2 moved by -0.01500 0.00001 -0.00001
O1 -0.00337 0.00607 0.00352
O2 0.36812 0.20260 0.03083
O3 0.00189 0.00001 -0.00358
O4 -0.00296 -0.01050 0.00355
O5 -0.03665 -0.00562 -0.00556
O6 -0.00218 -0.00029 0.00103
O7 0.00798 0.00237 0.00395
O8 -0.00621 0.00507 0.00804
O9 -0.00272 0.00648 0.00294
O10 -0.01519 0.00555 -0.05290
O11 -0.00389 -0.00066 0.00018
O12 -0.00086 -0.00161 0.00816
O13 -0.00192 -0.00233 0.00237
O14 -0.00562 0.00806 -0.00773
O15 -0.00100 0.00487 0.00402
O16 -0.00561 0.00102 -0.00449
O17 -0.00073 -0.00329 -0.00009
O18 0.01037 0.00273 0.00280
O19 -0.00273 0.00090 -0.00349
O20 -0.03363 0.00979 0.04621
O21 -0.00100 -0.00163 0.00427
O22 -0.00926 0.00384 0.01594
O23 -0.00682 0.00307 -0.00795
O24 0.00041 -0.01144 -0.02178
O25 0.00122 -0.00134 0.00403
O26 -0.00431 0.00257 0.00686
O27 -0.00530 -0.00248 0.00096
O28 0.00291 -0.01143 0.00145
O29 -0.00277 -0.00468 0.00169
O30 -0.01148 -0.00887 -0.00494
O31 0.00250 0.00870 0.00151
O32 0.01044 0.01119 0.00075
O33 0.01889 -0.00334 -0.00056
O34 0.01036 -0.00573 -0.02061
O35 -0.01251 0.00447 0.00039
O36 -0.00235 0.00222 0.00816
O37 -0.00123 0.00430 -0.00942
O38 0.00133 -0.00165 -0.00533
O39 0.00463 -0.00330 0.01148
O40 -0.00056 -0.00967 0.03097
O41 0.00059 0.00014 0.00021
O42 0.01877 -0.05641 -0.00259
V1 0.02740 -0.01174 0.00260
V2 0.01453 0.00701 0.00397
V3 -0.00315 0.00457 -0.00448
V4 -0.00303 -0.01265 -0.00276
V5 0.00157 -0.00686 0.00225
V6 -0.31491 -0.16294 -0.02605
V7 0.00101 0.00655 0.00092
V8 -0.00329 0.00015 0.00406
V9 -0.00719 0.00033 0.01503
V10 -0.00749 -0.00068 -0.00574
V11 0.00454 -0.00186 -0.00661
V12 -0.00242 0.02660 -0.00528
Nb1 0.00867 -0.01086 -0.00594
Nb2 0.01825 -0.01188 -0.02756
Nb3 -0.01937 0.00987 -0.02462
Nb4 0.00935 -0.00648 0.03110
Sn1 -0.00382 0.02015 -0.00380
Sn2 0.00180 0.00098 -0.00235

O2 moved by 0.00549 0.01396 -0.00002
O1 0.00044 -0.00801 -0.00234
O2 -0.31855 -0.33883 -0.00856
O3 0.00244 0.00645 -0.00152
O4 0.01890 0.01364 0.00287
O5 0.04047 -0.00098 0.00153
O6 0.00289 -0.00143 -0.00518
O7 -0.03235 0.02195 -0.00659
O8 -0.00186 0.00108 0.00511
O9 -0.00415 0.00096 -0.00551
O10 0.02061 -0.02281 0.05893
O11 0.00281 -0.00021 0.00228
O12 -0.00494 0.00541 -0.00579
O13 0.00059 -0.00155 0.00007
O14 -0.00148 -0.00631 -0.00097
O15 -0.00190 -0.00666 0.00171
O16 0.00492 0.01110 -0.00382
O17 0.00440 0.00533 -0.00240
O18 0.00020 -0.00408 0.00079
O19 -0.00003 -0.00006 -0.00343
O20 0.03199 -0.02347 -0.05956
O21 -0.00208 0.00335 0.00220
O22 0.00656 -0.00413 -0.00634
O23 0.01046 -0.00379 0.00841
O24 0.01264 0.01437 0.03848
O25 -0.00290 -0.00106 -0.00345
O26 -0.00404 0.00133 0.00356
O27 -0.00083 -0.00310 -0.00056
O28 0.00186 0.00222 0.00314
O29 -0.00275 0.00075 0.00339
O30 -0.00037 0.00486 -0.00221
O31 0.00230 -0.00048 -0.00242
O32 -0.00488 -0.00858 0.00531
O33 -0.00416 -0.00023 -0.00150
O34 0.00005 -0.00232 -0.00565
O35 0.00423 -0.00102 0.00619
O36 -0.00941 0.00800 0.01679
O37 -0.00124 0.00391 -0.00760
O38 0.00243 -0.00022 -0.00091
O39 -0.00191 -0.00052 0.00159
O40 -0.00340 0.01615 -0.04360
O41 0.00074 0.00198 0.00052
O42 -0.00152 0.06751 0.00632
V1 -0.01965 0.01137 -0.00453
V2 0.00183 -0.00637 0.00112
V3 0.01498 0.00006 0.00064
V4 0.00199 0.00655 -0.00521
V5 0.00240 -0.00270 0.00193
V6 0.23795 0.18954 0.01607
V7 -0.00260 -0.00509 -0.00010
V8 0.00632 -0.00439 -0.00447
V9 0.00225 -0.00244 -0.02003
V10 0.00446 -0.00248 0.00285
V11 -0.00565 0.00608 -0.00005
V12 -0.00337 -0.04249 -0.00891
Nb1 -0.00281 -0.00303 0.00073
Nb2 -0.02168 0.01694 0.03428
Nb3 0.00108 0.00670 0.01077
Nb4 -0.00708 -0.00126 -0.00932
Sn1 0.02204 0.08722 -0.00949
Sn2 0.00037 -0.00473 0.00444

O2 moved by -0.00549 -0.01396 0.00002
O1 -0.00285 0.00814 0.00424
O2 0.31792 0.32815 0.00784
O3 0.00155 -0.00764 -0.00531
O4 -0.00632 -0.01482 0.00374
O5 -0.03712 -0.00180 -0.00557
O6 -0.00126 -0.00115 0.00023
O7 0.03026 -0.01818 0.01192
O8 -0.00426 0.00358 0.00823
O9 0.00345 0.00156 0.00119
O10 -0.00922 0.02009 -0.06563
O11 -0.00321 -0.00148 0.00105
O12 -0.00073 -0.00262 0.00924
O13 -0.00022 -0.00069 0.00150
O14 -0.00602 0.01576 -0.00438
O15 -0.00058 0.00503 0.00353
O16 -0.00795 -0.00089 -0.00461
O17 -0.00049 -0.00285 -0.00037
O18 0.01143 0.00117 0.00486
O19 -0.00221 0.00023 -0.00334
O20 -0.02938 0.02115 0.05281
O21 -0.00126 -0.00271 0.00440
O22 -0.01087 0.00478 0.01844
O23 -0.00737 0.00365 -0.00858
O24 -0.00741 -0.01910 -0.04204
O25 0.00090 -0.00084 0.00399
O26 -0.00397 0.00254 0.00798
O27 -0.00028 0.00223 -0.00140
O28 0.00300 -0.01434 0.00135
O29 -0.00292 -0.00793 0.00049
O30 -0.01284 -0.01016 -0.00507
O31 0.00262 0.01080 0.00224
O32 0.01242 0.01444 0.00069
O33 0.02095 -0.00412 -0.00286
O34 0.01221 -0.00625 -0.02314
O35 -0.01420 0.00519 -0.00005
O36 -0.00149 0.00115 0.00703
O37 -0.00135 0.00418 -0.00985
O38 0.00116 -0.00214 -0.00550
O39 0.00729 -0.00463 0.01570
O40 -0.00238 -0.01100 0.04323
O41 0.00051 -0.00067 0.00014
O42 0.00322 -0.06434 -0.00425
V1 0.02420 -0.01611 0.00337
V2 0.01535 0.00982 0.00480
V3 -0.01926 0.01065 -0.00418
V4 -0.00680 -0.01366 -0.00915
V5 0.00086 -0.00573 0.00300
V6 -0.24618 -0.19308 -0.01163
V7 0.00085 0.00791 0.00022
V8 -0.00571 0.00211 0.00468
V9 -0.00617 -0.00041 0.01788
V10 -0.01095 0.00170 -0.00073
V11 0.00475 -0.00470 -0.00667
V12 -0.00217 0.03646 -0.00431
Nb1 0.00212 -0.00391 -0.00690
Nb2 0.02008 -0.01415 -0.02905
Nb3 -0.02237 0.01022 -0.03097
Nb4 0.01619 -0.01443 0.04016
Sn1 -0.01842 -0.07053 0.00863
Sn2 0.00289 0.00435 -0.00326

O2 moved by 0.00575 -0.00143 0.01378
O1 -0.00046 -0.00259 -0.00073
O2 -0.15670 -0.04700 -0.08403
O3 0.00189 -0.00228 -0.00418
O4 0.00924 0.00240 0.00264
O5 0.01659 0.00096 -0.00293
O6 0.00215 -0.00191 -0.00454
O7 0.00283 -0.00424 0.00241
O8 0.00037 -0.00012 0.00326
O9 -0.00207 0.00120 -0.00615
O10 0.02983 0.00924 0.01033
O11 0.00055 -0.00084 0.00103
O12 -0.00386 0.00241 -0.00195
O13 -0.00052 -0.00157 0.00099
O14 -0.00030 0.00295 0.00335
O15 -0.00182 -0.00262 0.00245
O16 0.00189 0.00794 -0.00369
O17 0.00268 0.00257 -0.00124
O18 0.00434 -0.00507 0.00416
O19 -0.00022 -0.00059 -0.00318
O20 -0.00036 -0.01142 -0.02167
O21 -0.00235 0.00148 0.00297
O22 -0.00238 0.00038 0.00734
O23 0.00372 -0.00052 0.00216
O24 0.00637 0.00867 0.01054
O25 -0.00151 -0.00128 0.00143
O26 -0.00306 0.00128 0.00752
O27 0.00281 0.00193 -0.00272
O28 0.00277 -0.00727 0.00243
O29 -0.00315 -0.00215 0.00264
O30 -0.00459 0.00018 -0.00304
O31 0.00233 0.00453 -0.00022
O32 0.00413 0.00175 0.00495
O33 0.00249 0.00053 -0.00007
O34 0.00316 -0.00318 -0.00972
O35 -0.00155 0.00104 0.00458
O36 -0.00657 0.00571 0.01351
O37 -0.00146 0.00400 -0.00790
O38 0.00223 -0.00125 -0.00036
O39 0.00285 -0.00271 0.00915
O40 -0.00601 -0.00385 0.00658
O41 0.00056 0.00092 0.00049
O42 -0.00702 0.02438 0.00097
V1 -0.00784 0.00039 0.00034
V2 0.00564 0.00141 0.00168
V3 -0.00587 0.00670 -0.00041
V4 -0.00696 0.00474 -0.01205
V5 0.00190 -0.00327 0.00178
V6 0.14091 0.06049 0.06319
V7 -0.00102 -0.00066 0.00016
V8 0.00138 -0.00236 -0.00323
V9 -0.00230 -0.00401 -0.01028
V10 0.00272 -0.00331 0.00291
V11 -0.00155 0.00213 -0.00488
V12 -0.00227 -0.01395 -0.00573
Nb1 -0.00238 0.00053 0.00308
Nb2 -0.00367 0.00364 0.00468
Nb3 -0.01231 0.01055 -0.01484
Nb4 -0.00033 -0.01092 0.00299
Sn1 -0.00755 -0.03608 0.01997
Sn2 0.00172 -0.00005 0.00100

O2 moved by -0.00575 0.00143 -0.01378
O1 -0.00196 0.00276 0.00257
O2 0.14398 0.04457 0.07665
O3 0.00212 0.00116 -0.00267
O4 0.00338 -0.00347 0.00390
O5 -0.01370 -0.00372 -0.00127
O6 -0.00039 -0.00072 -0.00068
O7 -0.00454 0.00802 0.00302
O8 -0.00614 0.00462 0.00958
O9 0.00121 0.00134 0.00134
O10 -0.01900 -0.01295 -0.01431
O11 -0.00093 -0.00085 0.00226
O12 -0.00181 0.00036 0.00536
O13 0.00092 -0.00064 0.00057
O14 -0.00714 0.00704 -0.00837
O15 -0.00069 0.00080 0.00278
O16 -0.00486 0.00232 -0.00469
O17 0.00126 -0.00003 -0.00147
O18 0.00703 0.00188 0.00156
O19 -0.00205 0.00065 -0.00360
O20 0.00275 0.00897 0.01486
O21 -0.00101 -0.00085 0.00366
O22 -0.00202 0.00030 0.00499
O23 -0.00063 0.00039 -0.00234
O24 -0.00114 -0.01350 -0.01474
O25 -0.00030 -0.00069 -0.00045
O26 -0.00513 0.00257 0.00258
O27 -0.00400 -0.00282 0.00076
O28 0.00209 -0.00485 0.00206
O29 -0.00270 -0.00529 0.00133
O30 -0.00834 -0.00478 -0.00435
O31 0.00277 0.00611 -0.00003
O32 0.00308 0.00340 0.00118
O33 0.01322 -0.00470 -0.00451
O34 0.00912 -0.00551 -0.01922
O35 -0.00754 0.00289 0.00166
O36 -0.00442 0.00353 0.01055
O37 -0.00127 0.00425 -0.00987
O38 0.00136 -0.00108 -0.00573
O39 0.00275 -0.00256 0.00849
O40 0.00026 0.00915 -0.00691
O41 0.00077 0.00040 0.00015
O42 0.00906 -0.02081 0.00112
V1 0.01246 -0.00518 -0.00144
V2 0.01131 0.00184 0.00417
V3 0.00156 0.00395 -0.00330
V4 0.00241 -0.01202 -0.00171
V5 0.00136 -0.00501 0.00334
V6 -0.13278 -0.05653 -0.05638
V7 -0.00080 0.00344 -0.00010
V8 -0.00078 0.00003 0.00341
V9 -0.00126 0.00114 0.00796
V10 -0.00882 0.00250 -0.00044
V11 0.00028 -0.00080 -0.00214
V12 -0.00317 0.00789 -0.00749
Nb1 0.00158 -0.00740 -0.00853
Nb2 0.00205 -0.00084 -0.00001
Nb3 -0.00886 0.00656 -0.00533
Nb4 0.00944 -0.00520 0.02774
Sn1 0.00696 0.03813 -0.01754
Sn2 0.00167 -0.00016 -0.00003

O3 moved by 0.01500 -0.00001 0.00001
O1 0.00535 0.01454 0.00260
O2 -0.00730 -0.00192 -0.00282
O3 -0.07388 -0.02749 0.01079
O4 0.00890 0.00070 0.00331
O5 0.00095 -0.00039 -0.00220
O6 0.00994 0.00511 -0.02078
O7 -0.01503 -0.01018 -0.00752
O8 -0.00783 0.00057 0.00919
O9 -0.00497 -0.00776 0.00049
O10 0.00613 -0.00156 -0.00145
O11 0.01701 0.00841 0.01947
O12 0.00194 0.00124 -0.00005
O13 -0.00058 -0.00140 0.00123
O14 -0.00391 0.00576 -0.00252
O15 -0.00130 -0.00045 0.00210
O16 -0.00159 0.00464 -0.00468
O17 0.00256 0.00626 0.00047
O18 0.00562 -0.00196 0.00228
O19 -0.00222 0.00043 -0.00492
O20 0.00220 -0.00096 -0.00471
O21 0.00251 -0.00144 0.00359
O22 -0.00226 0.00066 0.00638
O23 0.00117 0.00086 -0.00112
O24 0.00256 -0.00279 -0.00324
O25 -0.00030 -0.00089 0.00130
O26 -0.00413 0.00208 0.00523
O27 0.00309 0.01302 0.00121
O28 0.00304 -0.01067 0.00181
O29 -0.00308 -0.00477 0.00268
O30 -0.00408 -0.00092 -0.00367
O31 0.00283 0.00730 0.00075
O32 0.00305 0.00273 0.00324
O33 0.00896 -0.00247 -0.00192
O34 0.00587 -0.00418 -0.01319
O35 -0.00544 0.00278 0.00291
O36 -0.00073 0.00410 0.01312
O37 -0.00079 0.00389 -0.00768
O38 0.00119 -0.00108 -0.00538
O39 0.00325 0.00233 0.01609
O40 -0.00274 0.00262 0.00170
O41 -0.00329 -0.00275 0.00244
O42 0.00228 -0.00165 0.00065
V1 -0.00167 -0.01401 -0.00021
V2 0.00235 0.00552 0.01116
V3 0.04365 -0.01803 -0.01139
V4 -0.00129 -0.00371 -0.00699
V5 0.00531 -0.00250 0.00227
V6 0.00302 0.00397 0.00340
V7 -0.00271 0.00365 -0.01395
V8 -0.00274 -0.00229 -0.00531
V9 -0.00251 -0.00291 -0.00147
V10 -0.00286 0.00093 -0.00082
V11 0.00012 -0.00103 -0.00473
V12 -0.01122 -0.00071 -0.00590
Nb1 0.02354 0.02662 -0.00698
Nb2 -0.00205 -0.00227 0.00330
Nb3 -0.01073 0.01079 -0.01133
Nb4 0.00514 -0.00798 0.01503
Sn1 0.00105 0.00007 0.00185
Sn2 -0.00130 0.00150 0.00492

O3 moved by -0.01500 0.00001 -0.00001
O1 -0.00777 -0.01465 -0.00078
O2 -0.00749 -0.00278 -0.00254
O3 0.07872 0.02426 -0.01910
O4 0.00373 -0.00175 0.00324
O5 0.00196 -0.00242 -0.00196
O6 -0.00820 -0.00761 0.01543
O7 0.01318 0.01363 0.01277
O8 0.00204 0.00392 0.00367
O9 0.00416 0.01035 -0.00535
O10 0.00541 -0.00179 -0.00237
O11 -0.01702 -0.00981 -0.01585
O12 -0.00772 0.00151 0.00346
O13 0.00098 -0.00081 0.00032
O14 -0.00364 0.00426 -0.00267
O15 -0.00120 -0.00129 0.00315
O16 -0.00143 0.00557 -0.00371
O17 0.00138 -0.00366 -0.00314
O18 0.00577 -0.00119 0.00342
O19 -0.00004 -0.00034 -0.00184
O20 0.00010 -0.00156 -0.00205
O21 -0.00583 0.00206 0.00305
O22 -0.00210 0.00001 0.00588
O23 0.00188 -0.00096 0.00087
O24 0.00271 -0.00222 -0.00093
O25 -0.00150 -0.00108 -0.00032
O26 -0.00400 0.00183 0.00484
O27 -0.00416 -0.01399 -0.00324
O28 0.00182 -0.00147 0.00268
O29 -0.00268 -0.00249 0.00126
O30 -0.00895 -0.00380 -0.00373
O31 0.00221 0.00309 -0.00098
O32 0.00424 0.00258 0.00285
O33 0.00649 -0.00161 -0.00268
O34 0.00637 -0.00439 -0.01555
O35 -0.00336 0.00107 0.00339
O36 -0.01024 0.00504 0.01066
O37 -0.00192 0.00424 -0.00984
O38 0.00239 -0.00124 -0.00077
O39 0.00244 -0.00760 0.00150
O40 -0.00311 0.00254 -0.00186
O41 0.00455 0.00403 -0.00176
O42 -0.00028 0.00517 0.00144
V1 0.00624 0.00929 -0.00078
V2 0.01469 -0.00225 -0.00527
V3 -0.04834 0.03136 0.00927
V4 -0.00320 -0.00370 -0.00671
V5 -0.00206 -0.00580 0.00270
V6 0.00668 0.00160 0.00186
V7 0.00094 -0.00082 0.01389
V8 0.00325 0.00003 0.00548
V9 -0.00107 -0.00004 -0.00086
V10 -0.00310 -0.00188 0.00326
V11 -0.00156 0.00253 -0.00224
V12 0.00575 -0.00531 -0.00719
Nb1 -0.02513 -0.03395 0.00149
Nb2 0.00045 0.00497 0.00137
Nb3 -0.01053 0.00630 -0.00884
Nb4 0.00405 -0.00804 0.01564
Sn1 -0.00164 0.00271 -0.00001
Sn2 0.00467 -0.00169 -0.00394

O3 moved by 0.00549 0.01396 -0.00002
O1 0.02210 0.09384 0.01170
O2 -0.00775 0.00519 -0.00364
O3 -0.05267 -0.37751 -0.09214
O4 0.00188 -0.00540 0.00269
O5 0.00107 0.00182 -0.00275
O6 0.03284 -0.00331 -0.05380
O7 -0.07000 0.02802 -0.00227
O8 -0.02356 0.03067 0.05155
O9 -0.03513 0.02595 -0.04831
O10 0.00557 0.00271 -0.00019
O11 0.03546 0.00335 0.03719
O12 -0.00133 -0.00065 -0.00407
O13 0.00807 0.00729 -0.00423
O14 -0.00734 0.02181 -0.00049
O15 -0.00077 -0.00155 -0.00191
O16 -0.00345 0.00212 -0.00456
O17 0.00460 0.01351 0.00193
O18 -0.00010 -0.00567 0.00243
O19 -0.00087 -0.00225 -0.00478
O20 0.00363 0.00069 -0.00739
O21 0.00544 -0.00380 0.00394
O22 -0.00346 0.00198 0.00849
O23 0.00215 0.00422 -0.00367
O24 -0.00213 -0.00157 -0.01310
O25 0.00000 0.00010 0.00221
O26 -0.00240 0.00179 0.01133
O27 0.06432 0.06680 -0.02871
O28 0.00281 -0.02321 0.00241
O29 -0.00504 -0.02436 -0.00283
O30 -0.00145 0.00080 -0.00377
O31 0.00628 0.02127 0.00574
O32 0.00188 0.00712 0.00592
O33 0.00390 0.00066 -0.00275
O34 0.00563 -0.00405 -0.00843
O35 -0.00814 0.00547 0.00300
O36 0.00085 0.00067 0.01187
O37 -0.00031 0.00378 -0.00735
O38 0.00000 -0.00165 -0.00739
O39 0.03434 -0.02263 0.07491
O40 -0.00542 0.00415 0.00885
O41 -0.00765 -0.00892 0.00360
O42 0.00156 -0.00087 0.00068
V1 -0.02859 -0.06790 -0.00025
V2 -0.00627 0.01842 0.02446
V3 -0.00145 0.16681 0.06544
V4 0.01602 -0.01517 -0.02965
V5 0.00575 0.00583 0.00527
V6 0.00245 -0.00487 0.00515
V7 -0.00622 0.00788 -0.02851
V8 -0.02444 0.00630 -0.01840
V9 0.00015 -0.01075 -0.00555
V10 0.00326 0.00220 0.03573
V11 -0.00297 -0.01628 -0.00796
V12 -0.00463 0.00466 -0.00116
Nb1 0.01021 0.04816 -0.00125
Nb2 -0.00403 -0.01006 0.00598
Nb3 -0.00717 0.01314 -0.02237
Nb4 0.01231 -0.01595 0.01521
Sn1 0.03119 -0.00993 0.00997
Sn2 -0.00099 0.00913 0.00596

O3 moved by -0.00549 -0.01396 0.00002
O1 -0.02404 -0.09230 -0.00988
O2 -0.00711 -0.00999 -0.00173
O3 0.05157 0.37640 0.09676
O4 0.01086 0.00446 0.00387
O5 0.00163 -0.00452 -0.00146
O6 -0.03077 0.00034 0.04792
O7 0.06918 -0.02413 0.00798
O8 0.01715 -0.02566 -0.03749
O9 0.03327 -0.02328 0.04247
O10 0.00593 -0.00611 -0.00377
O11 -0.03527 -0.00518 -0.03345
O12 -0.00412 0.00338 0.00754
O13 -0.00758 -0.00942 0.00573
O14 -0.00026 -0.01171 -0.00470
O15 -0.00173 -0.00026 0.00706
O16 0.00045 0.00817 -0.00385
O17 -0.00064 -0.01095 -0.00461
O18 0.01136 0.00243 0.00325
O19 -0.00151 0.00238 -0.00213
O20 -0.00127 -0.00325 0.00057
O21 -0.00879 0.00442 0.00269
O22 -0.00077 -0.00135 0.00367
O23 0.00109 -0.00437 0.00367
O24 0.00732 -0.00337 0.00882
O25 -0.00164 -0.00215 -0.00093
O26 -0.00561 0.00217 -0.00100
O27 -0.06560 -0.06804 0.02662
O28 0.00206 0.01102 0.00209
O29 -0.00098 0.01619 0.00663
O30 -0.01174 -0.00576 -0.00361
O31 -0.00101 -0.01000 -0.00584
O32 0.00564 -0.00148 0.00010
O33 0.01149 -0.00471 -0.00196
O34 0.00672 -0.00464 -0.02077
O35 -0.00063 -0.00159 0.00341
O36 -0.01184 0.00863 0.01251
O37 -0.00284 0.00460 -0.01087
O38 0.00351 -0.00060 0.00112
O39 -0.02894 0.01820 -0.05782
O40 -0.00036 0.00096 -0.00898
O41 0.00892 0.01023 -0.00306
O42 0.00049 0.00427 0.00141
V1 0.03318 0.06280 -0.00100
V2 0.02349 -0.01506 -0.01840
V3 -0.00225 -0.17249 -0.07848
V4 -0.02018 0.00780 0.01552
V5 -0.00237 -0.01430 0.00045
V6 0.00727 0.01052 0.00023
V7 0.00450 -0.00497 0.02842
V8 0.02535 -0.00873 0.01855
V9 -0.00377 0.00769 0.00323
V10 -0.00911 -0.00279 -0.03251
V11 0.00146 0.01739 0.00061
V12 -0.00116 -0.01057 -0.01223
Nb1 -0.00711 -0.04070 -0.00585
Nb2 0.00205 0.01291 -0.00142
Nb3 -0.01444 0.00391 0.00216
Nb4 -0.00310 -0.00018 0.01568
Sn1 -0.03178 0.01263 -0.00811
Sn2 0.00434 -0.00931 -0.00481

O3 moved by 0.00575 -0.00143 0.01378
O1 0.00057 0.00369 0.00425
O2 -0.00720 -0.00117 -0.00328
O3 -0.01138 -0.07021 -0.13293
O4 0.00572 -0.00149 0.00259
O5 0.00236 -0.00137 -0.00243
O6 -0.00635 -0.00687 0.00190
O7 -0.02099 0.00044 -0.00809
O8 -0.00723 0.01464 0.01283
O9 -0.00010 -0.00980 -0.00076
O10 0.00530 -0.00094 -0.00359
O11 0.01374 0.00792 0.01181
O12 -0.00464 0.00142 -0.00215
O13 -0.00033 -0.00162 0.00149
O14 -0.00446 0.00841 -0.00209
O15 -0.00181 -0.00480 0.00369
O16 -0.00176 0.00437 -0.00392
O17 0.00272 0.00716 0.00061
O18 0.00467 -0.00193 0.00289
O19 -0.00257 -0.00034 -0.00145
O20 0.00255 -0.00125 -0.00583
O21 0.00260 -0.00150 0.00409
O22 -0.00372 0.00096 0.00841
O23 -0.00010 0.00098 -0.00340
O24 0.00282 -0.00319 -0.00396
O25 0.00016 -0.00134 0.00252
O26 -0.00346 0.00208 0.00876
O27 0.01284 0.00924 -0.01183
O28 0.00159 -0.00594 0.00288
O29 -0.00219 -0.00464 0.00309
O30 -0.00771 -0.00309 -0.00316
O31 0.00319 0.00715 0.00117
O32 0.00337 0.00384 0.00378
O33 0.00965 -0.00252 -0.00167
O34 0.00579 -0.00404 -0.01161
O35 -0.00561 0.00242 0.00342
O36 -0.00102 0.00354 0.01068
O37 0.00041 0.00305 -0.00471
O38 0.00214 -0.00154 -0.00058
O39 0.00650 0.01404 0.02606
O40 -0.00321 0.00270 0.00175
O41 0.00054 -0.00047 0.00412
O42 0.00136 0.00168 0.00056
V1 -0.00200 -0.00891 0.00420
V2 0.01144 0.00196 -0.00127
V3 0.01592 0.09786 0.09940
V4 0.00187 -0.00716 -0.01366
V5 0.00250 0.00112 -0.00711
V6 0.00385 0.00108 0.00571
V7 -0.00600 0.00007 -0.01114
V8 -0.00781 -0.00076 -0.00686
V9 -0.00189 -0.00227 -0.00318
V10 -0.00446 0.00138 -0.00197
V11 -0.00030 -0.00032 -0.00643
V12 -0.00420 -0.00226 -0.00066
Nb1 -0.00634 -0.05269 0.02055
Nb2 -0.00043 0.00027 0.00275
Nb3 -0.00884 0.00807 -0.01395
Nb4 0.00542 -0.00889 0.01382
Sn1 0.00436 0.00051 0.00440
Sn2 0.00217 0.00123 -0.00056

O3 moved by -0.00575 0.00143 -0.01378
O1 -0.00307 -0.00391 -0.00238
O2 -0.00771 -0.00364 -0.00207
O3 0.01460 0.07211 0.12528
O4 0.00691 0.00048 0.00398
O5 0.00053 -0.00145 -0.00172
O6 0.00811 0.00430 -0.00692
O7 0.01931 0.00339 0.01351
O8 0.00130 -0.01002 0.00018
O9 -0.00055 0.01242 -0.00366
O10 0.00623 -0.00240 -0.00090
O11 -0.01399 -0.00947 -0.00853
O12 -0.00104 0.00135 0.00549
O13 0.00073 -0.00060 0.00007
O14 -0.00302 0.00141 -0.00314
O15 -0.00069 0.00312 0.00159
O16 -0.00123 0.00586 -0.00449
O17 0.00119 -0.00463 -0.00335
O18 0.00684 -0.00115 0.00280
O19 0.00033 0.00044 -0.00527
O20 -0.00016 -0.00132 -0.00114
O21 -0.00591 0.00211 0.00253
O22 -0.00068 -0.00028 0.00384
O23 0.00312 -0.00108 0.00313
O24 0.00249 -0.00183 -0.00016
O25 -0.00214 -0.00056 -0.00186
O26 -0.00467 0.00178 0.00197
O27 -0.01405 -0.01010 0.00990
O28 0.00326 -0.00615 0.00162
O29 -0.00347 -0.00242 0.00087
O30 -0.00531 -0.00177 -0.00416
O31 0.00174 0.00303 -0.00142
O32 0.00394 0.00157 0.00231
O33 0.00650 -0.00172 -0.00282
O34 0.00645 -0.00455 -0.01713
O35 -0.00380 0.00158 0.00279
O36 -0.00989 0.00562 0.01312
O37 -0.00289 0.00498 -0.01259
O38 0.00147 -0.00083 -0.00561
O39 -0.00119 -0.01971 -0.00933
O40 -0.00267 0.00252 -0.00186
O41 0.00076 0.00177 -0.00337
O42 0.00060 0.00198 0.00155
V1 0.00658 0.00424 -0.00522
V2 0.00556 0.00133 0.00706
V3 -0.01951 -0.08903 -0.10232
V4 -0.00659 -0.00008 -0.00038
V5 0.00073 -0.00942 0.01181
V6 0.00610 0.00437 -0.00011
V7 0.00422 0.00274 0.01125
V8 0.00842 -0.00152 0.00704
V9 -0.00179 -0.00063 0.00075
V10 -0.00186 -0.00226 0.00415
V11 -0.00087 0.00182 -0.00032
V12 -0.00128 -0.00385 -0.01250
Nb1 0.00546 0.04491 -0.02579
Nb2 -0.00101 0.00241 0.00219
Nb3 -0.01228 0.00892 -0.00621
Nb4 0.00365 -0.00704 0.01691
Sn1 -0.00497 0.00231 -0.00266
Sn2 0.00114 -0.00147 0.00164

O4 moved by 0.01500 -0.00001 0.00001
O1 -0.00092 0.00066 0.00124
O2 0.00189 0.00763 -0.00232
O3 0.00463 -0.00626 -0.00576
O4 -0.36964 -0.20581 -0.02389
O5 -0.00795 -0.00197 -0.00310
O6 0.00374 -0.00382 -0.00323
O7 0.03739 0.00543 0.00682
O8 -0.00082 0.00169 0.00426
O9 0.00433 0.00146 -0.00063
O10 0.00352 0.00130 -0.00882
O11 0.00158 -0.00517 -0.00414
O12 0.01492 -0.00384 0.05175
O13 0.00077 -0.00007 0.00067
O14 -0.00463 0.01061 -0.00183
O15 -0.00110 -0.00315 0.00190
O16 -0.00858 -0.00215 -0.00082
O17 0.00135 -0.00024 -0.00161
O18 0.01051 0.00420 0.00588
O19 0.00245 -0.00107 -0.00051
O20 -0.00328 0.00158 0.00383
O21 -0.00843 0.00078 0.00317
O22 -0.00671 0.00195 0.01259
O23 0.00041 0.00004 -0.00145
O24 0.00077 0.01010 -0.03308
O25 -0.00144 -0.00064 0.00039
O26 -0.00353 0.00219 0.00722
O27 0.00365 0.00044 -0.00248
O28 0.00445 -0.01095 0.00724
O29 -0.00174 -0.00210 0.00072
O30 -0.01002 -0.00555 -0.00337
O31 0.00285 0.00381 -0.00095
O32 0.00763 0.00709 0.00332
O33 0.00867 -0.00033 -0.00314
O34 0.01133 -0.00670 -0.02273
O35 -0.00477 0.00207 0.00299
O36 0.03021 -0.00151 -0.03177
O37 -0.00392 0.00457 -0.01352
O38 0.00237 -0.00219 0.00008
O39 0.01108 -0.00614 0.01686
O40 -0.00029 0.01137 0.02028
O41 0.00366 0.00263 -0.00155
O42 -0.01649 0.06089 0.00663
V1 0.00329 -0.00099 0.00082
V2 0.00771 0.01204 -0.00375
V3 -0.02848 0.01590 -0.00607
V4 -0.00786 -0.00861 -0.00857
V5 -0.00231 -0.00316 0.00631
V6 0.00557 -0.02863 0.00008
V7 0.00083 0.00300 0.00832
V8 -0.01266 0.00625 0.02071
V9 -0.00220 -0.00355 0.00135
V10 -0.00614 -0.00521 0.00189
V11 -0.00035 0.00083 -0.00298
V12 0.31536 0.15574 0.01796
Nb1 -0.00974 0.00221 -0.00125
Nb2 0.00481 0.00021 -0.00520
Nb3 -0.01569 0.00754 -0.02561
Nb4 0.01498 -0.01018 0.02945
Sn1 0.00482 -0.01261 0.00358
Sn2 0.00819 -0.00363 -0.02423

O4 moved by -0.01500 0.00001 -0.00001
O1 -0.00148 -0.00041 0.00062
O2 -0.01657 -0.01222 -0.00306
O3 -0.00056 0.00530 -0.00106
O4 0.36173 0.19106 0.02766
O5 0.01043 -0.00054 -0.00116
O6 -0.00193 0.00119 -0.00206
O7 -0.03941 -0.00182 -0.00147
O8 -0.00496 0.00285 0.00860
O9 -0.00516 0.00110 -0.00424
O10 0.00807 -0.00460 0.00488
O11 -0.00194 0.00351 0.00742
O12 -0.02028 0.00636 -0.04712
O13 -0.00034 -0.00210 0.00087
O14 -0.00292 -0.00059 -0.00337
O15 -0.00143 0.00121 0.00332
O16 0.00553 0.01233 -0.00752
O17 0.00258 0.00277 -0.00108
O18 0.00093 -0.00727 -0.00014
O19 -0.00470 0.00111 -0.00623
O20 0.00553 -0.00409 -0.01049
O21 0.00504 -0.00016 0.00342
O22 0.00224 -0.00123 -0.00015
O23 0.00263 -0.00016 0.00120
O24 0.00454 -0.01499 0.02872
O25 -0.00034 -0.00134 0.00067
O26 -0.00467 0.00168 0.00291
O27 -0.00501 -0.00152 0.00061
O28 0.00046 -0.00121 -0.00276
O29 -0.00417 -0.00549 0.00322
O30 -0.00289 0.00093 -0.00398
O31 0.00232 0.00704 0.00070
O32 -0.00036 -0.00193 0.00280
O33 0.00711 -0.00383 -0.00141
O34 0.00104 -0.00209 -0.00647
O35 -0.00440 0.00188 0.00324
O36 -0.04048 0.01061 0.05483
O37 0.00107 0.00378 -0.00452
O38 0.00123 -0.00015 -0.00612
O39 -0.00531 0.00078 0.00099
O40 -0.00534 -0.00608 -0.02033
O41 -0.00225 -0.00125 0.00217
O42 0.01788 -0.05653 -0.00448
V1 0.00169 -0.00377 -0.00191
V2 0.00913 -0.00874 0.00955
V3 0.02417 -0.00522 0.00217
V4 0.00328 0.00116 -0.00519
V5 0.00554 -0.00508 -0.00102
V6 0.00415 0.03398 0.00517
V7 -0.00273 -0.00021 -0.00820
V8 0.01314 -0.00850 -0.02014
V9 -0.00136 0.00066 -0.00369
V10 -0.00004 0.00443 0.00072
V11 -0.00089 0.00036 -0.00414
V12 -0.29998 -0.14685 -0.02870
Nb1 0.00882 -0.00928 -0.00417
Nb2 -0.00633 0.00261 0.00965
Nb3 -0.00564 0.00956 0.00524
Nb4 -0.00580 -0.00589 0.00158
Sn1 -0.00593 0.01358 -0.00143
Sn2 -0.00465 0.00331 0.02484

O4 moved by 0.00549 0.01396 -0.00002
O1 -0.00054 0.00784 0.00305
O2 0.00526 0.01194 -0.00232
O3 0.00410 -0.00794 -0.00631
O4 -0.31909 -0.33201 -0.00385
O5 -0.03049 0.01934 -0.01108
O6 0.00118 -0.00196 -0.00263
O7 0.03709 0.00173 0.00689
O8 -0.00152 0.00257 0.00486
O9 0.00397 0.00218 -0.00084
O10 0.00326 0.00209 -0.00980
O11 -0.00255 -0.00139 -0.00040
O12 0.00926 -0.01508 0.05967
O13 0.00112 0.00087 0.00067
O14 -0.00474 0.01317 -0.00177
O15 -0.00128 -0.00421 0.00143
O16 -0.01046 -0.00489 -0.00095
O17 0.00162 0.00360 -0.00045
O18 0.01178 0.00524 0.00605
O19 0.00292 -0.00135 -0.00031
O20 -0.00470 0.00286 0.00588
O21 -0.00887 0.00114 0.00541
O22 -0.00876 0.00279 0.01513
O23 -0.00273 0.00138 -0.00599
O24 0.00290 0.01143 -0.04429
O25 -0.00192 -0.00021 0.00012
O26 -0.00343 0.00255 0.00716
O27 -0.00149 -0.00449 -0.00001
O28 0.00450 -0.01875 0.00351
O29 -0.00144 -0.00070 0.00106
O30 -0.01144 -0.00400 -0.00555
O31 0.00217 0.00294 -0.00047
O32 0.00992 0.00931 0.00337
O33 0.00838 0.00093 -0.00337
O34 0.01246 -0.00739 -0.02454
O35 -0.00496 0.00256 0.00299
O36 0.02743 -0.01637 -0.04337
O37 -0.00333 0.00384 -0.01319
O38 0.00209 -0.00225 -0.00087
O39 0.01118 -0.00661 0.01696
O40 0.00789 0.01863 0.04064
O41 0.00180 0.00075 -0.00054
O42 -0.00166 0.07020 0.00811
V1 0.01976 -0.00695 0.00075
V2 0.01213 0.01272 0.00244
V3 -0.02489 0.02022 -0.00685
V4 -0.00852 -0.01101 -0.00901
V5 -0.00205 -0.00089 0.00605
V6 0.00544 -0.03880 -0.00123
V7 0.00311 0.00122 0.00200
V8 -0.01468 0.00873 0.02322
V9 -0.00306 -0.00658 0.00214
V10 -0.00596 -0.00767 0.00172
V11 0.00002 0.00005 -0.00323
V12 0.24367 0.18113 0.01539
Nb1 -0.00501 -0.00411 -0.00195
Nb2 0.00889 -0.00367 -0.00598
Nb3 -0.02241 0.01574 -0.03441
Nb4 0.01782 -0.01086 0.03564
Sn1 0.02224 0.08115 -0.01035
Sn2 0.00665 -0.00268 -0.02646

O4 moved by -0.00549 -0.01396 0.00002
O1 -0.00186 -0.00771 -0.00118
O2 -0.02002 -0.01651 -0.00306
O3 -0.00008 0.00679 -0.00052
O4 0.31822 0.33787 0.00577
O5 0.03362 -0.02221 0.00702
O6 0.00061 -0.00069 -0.00251
O7 -0.03935 0.00200 -0.00157
O8 -0.00432 0.00197 0.00811
O9 -0.00467 0.00029 -0.00377
O10 0.00827 -0.00543 0.00555
O11 0.00225 -0.00037 0.00364
O12 -0.01505 0.01742 -0.05541
O13 -0.00072 -0.00308 0.00088
O14 -0.00277 -0.00329 -0.00345
O15 -0.00121 0.00256 0.00384
O16 0.00745 0.01510 -0.00743
O17 0.00229 -0.00117 -0.00230
O18 -0.00034 -0.00835 -0.00036
O19 -0.00511 0.00145 -0.00642
O20 0.00702 -0.00541 -0.01269
O21 0.00550 -0.00052 0.00114
O22 0.00441 -0.00212 -0.00290
O23 0.00581 -0.00151 0.00581
O24 0.00230 -0.01636 0.04054
O25 0.00001 -0.00173 0.00068
O26 -0.00472 0.00133 0.00326
O27 0.00030 0.00358 -0.00194
O28 0.00040 0.00677 0.00106
O29 -0.00427 -0.00641 0.00288
O30 -0.00156 -0.00085 -0.00176
O31 0.00280 0.00731 0.00021
O32 -0.00262 -0.00395 0.00272
O33 0.00744 -0.00508 -0.00120
O34 -0.00022 -0.00119 -0.00422
O35 -0.00416 0.00135 0.00329
O36 -0.03816 0.02500 0.06623
O37 0.00071 0.00424 -0.00425
O38 0.00152 -0.00010 -0.00529
O39 -0.00576 0.00146 0.00032
O40 -0.01371 -0.01372 -0.04135
O41 -0.00047 0.00059 0.00117
O42 0.00387 -0.06600 -0.00592
V1 -0.01508 0.00219 -0.00186
V2 0.00476 -0.00938 0.00327
V3 0.02069 -0.00958 0.00332
V4 0.00391 0.00372 -0.00488
V5 0.00524 -0.00749 -0.00115
V6 0.00446 0.04419 0.00667
V7 -0.00497 0.00167 -0.00176
V8 0.01525 -0.01095 -0.02289
V9 -0.00058 0.00371 -0.00450
V10 -0.00018 0.00672 0.00059
V11 -0.00131 0.00148 -0.00359
V12 -0.23128 -0.17895 -0.02639
Nb1 0.00400 -0.00268 -0.00375
Nb2 -0.01043 0.00642 0.01074
Nb3 0.00121 0.00116 0.01426
Nb4 -0.00867 -0.00514 -0.00489
Sn1 -0.02743 -0.09280 0.01476
Sn2 -0.00323 0.00239 0.02741

O4 moved by 0.00575 -0.00143 0.01378
O1 -0.00128 -0.00165 0.00017
O2 -0.00503 0.00001 -0.00312
O3 0.00291 -0.00277 -0.00488
O4 -0.13937 -0.04637 -0.07184
O5 0.00550 -0.00820 -0.00226
O6 0.00414 -0.00355 -0.00525
O7 0.01369 0.00399 0.00217
O8 -0.00201 0.00178 0.00489
O9 0.00069 0.00128 -0.00262
O10 0.00473 -0.00078 -0.00541
O11 -0.00129 -0.00097 -0.00167
O12 0.01900 0.01097 0.01452
O13 0.00020 -0.00077 0.00089
O14 -0.00336 0.00345 -0.00250
O15 -0.00166 -0.00167 0.00281
O16 -0.00101 0.00440 -0.00181
O17 0.00191 0.00253 -0.00082
O18 0.00742 0.00058 0.00418
O19 0.00053 -0.00043 -0.00190
O20 -0.00006 -0.00029 -0.00122
O21 -0.00596 0.00273 0.00576
O22 -0.00567 0.00184 0.01170
O23 0.00198 -0.00034 0.00068
O24 -0.00098 -0.00894 0.00413
O25 -0.00101 -0.00106 0.00137
O26 -0.00351 0.00179 0.00766
O27 0.00270 0.00159 -0.00257
O28 0.00582 -0.00831 0.00818
O29 -0.00253 -0.00262 0.00199
O30 -0.00717 -0.00538 -0.00215
O31 0.00223 0.00462 -0.00016
O32 0.00712 0.00570 0.00351
O33 0.00769 -0.00096 -0.00255
O34 0.00609 -0.00430 -0.01396
O35 -0.00423 0.00172 0.00330
O36 -0.00685 -0.00721 -0.01049
O37 -0.00241 0.00396 -0.00845
O38 0.00295 -0.00193 0.00105
O39 0.00521 -0.00332 0.01118
O40 0.00125 0.01344 0.01275
O41 0.00028 0.00050 0.00044
O42 -0.00630 0.02138 0.00120
V1 -0.00190 -0.00048 0.00057
V2 0.00315 0.01029 -0.00306
V3 -0.01251 0.00813 -0.00171
V4 -0.00499 -0.00347 -0.00826
V5 0.00126 -0.00318 0.00158
V6 0.00575 -0.00695 0.00333
V7 0.00359 -0.00110 0.00193
V8 -0.00177 -0.00014 0.00311
V9 -0.00200 -0.00187 -0.00087
V10 -0.00339 -0.00267 0.00140
V11 -0.00044 0.00110 -0.00424
V12 0.13180 0.06190 0.05372
Nb1 -0.00305 0.00009 0.00204
Nb2 0.00095 0.00004 -0.00286
Nb3 -0.01576 0.00547 -0.02282
Nb4 0.00321 -0.00559 0.01102
Sn1 -0.00793 -0.03486 0.01845
Sn2 0.00171 -0.00315 -0.01227

O4 moved by -0.00575 0.00143 -0.01378
O1 -0.00112 0.00184 0.00169
O2 -0.00978 -0.00474 -0.00224
O3 0.00109 0.00161 -0.00197
O4 0.15011 0.04307 0.08039
O5 -0.00265 0.00539 -0.00192
O6 -0.00243 0.00096 0.00009
O7 -0.01552 -0.00026 0.00326
O8 -0.00380 0.00275 0.00801
O9 -0.00150 0.00123 -0.00214
O10 0.00687 -0.00255 0.00157
O11 0.00093 -0.00074 0.00496
O12 -0.02399 -0.00788 -0.01098
O13 0.00020 -0.00144 0.00066
O14 -0.00418 0.00656 -0.00270
O15 -0.00085 -0.00007 0.00244
O16 -0.00198 0.00582 -0.00659
O17 0.00201 -0.00001 -0.00189
O18 0.00398 -0.00373 0.00152
O19 -0.00277 0.00051 -0.00486
O20 0.00237 -0.00225 -0.00556
O21 0.00259 -0.00209 0.00088
O22 0.00129 -0.00117 0.00058
O23 0.00108 0.00022 -0.00089
O24 0.00615 0.00382 -0.00819
O25 -0.00083 -0.00090 -0.00043
O26 -0.00467 0.00208 0.00245
O27 -0.00390 -0.00250 0.00063
O28 -0.00106 -0.00378 -0.00388
O29 -0.00326 -0.00467 0.00198
O30 -0.00575 0.00079 -0.00525
O31 0.00280 0.00584 -0.00009
O32 0.00010 -0.00052 0.00260
O33 0.00796 -0.00318 -0.00200
O34 0.00616 -0.00432 -0.01485
O35 -0.00479 0.00219 0.00294
O36 -0.00419 0.01627 0.03440
O37 -0.00026 0.00421 -0.00914
O38 0.00064 -0.00039 -0.00720
O39 0.00029 -0.00189 0.00628
O40 -0.00707 -0.00843 -0.01296
O41 0.00103 0.00081 0.00020
O42 0.00827 -0.01803 0.00088
V1 0.00658 -0.00433 -0.00166
V2 0.01385 -0.00718 0.00895
V3 0.00831 0.00252 -0.00190
V4 0.00048 -0.00392 -0.00546
V5 0.00197 -0.00513 0.00344
V6 0.00398 0.01264 0.00195
V7 -0.00540 0.00391 -0.00183
V8 0.00240 -0.00218 -0.00299
V9 -0.00158 -0.00103 -0.00151
V10 -0.00268 0.00179 0.00101
V11 -0.00087 0.00033 -0.00269
V12 -0.13579 -0.06622 -0.06837
Nb1 0.00223 -0.00699 -0.00763
Nb2 -0.00252 0.00271 0.00753
Nb3 -0.00541 0.01171 0.00271
Nb4 0.00592 -0.01043 0.01970
Sn1 0.00729 0.03843 -0.01717
Sn2 0.00168 0.00293 0.01322

O5 moved by 0.01500 -0.00001 0.00001
O1 -0.01734 -0.07108 -0.02276
O2 0.03071 0.02407 0.00060
O3 0.00149 -0.00068 -0.00222
O4 -0.00281 -0.03122 0.00831
O5 -0.52673 0.17671 -0.05525
O6 0.00666 -0.00654 -0.01215
O7 0.02247 -0.00505 0.00546
O8 -0.01108 0.00353 0.01728
O9 -0.00947 0.00174 -0.01012
O10 0.01093 -0.00450 0.00549
O11 0.00408 -0.00516 0.00768
O12 -0.00739 0.00252 -0.00455
O13 -0.00109 -0.00109 0.00065
O14 -0.00590 0.02014 -0.00565
O15 0.00335 0.00542 0.00607
O16 -0.00807 0.00002 -0.00714
O17 0.00324 -0.00462 -0.00104
O18 0.00486 -0.00185 0.00218
O19 -0.00424 0.00107 -0.00357
O20 0.01471 -0.00725 -0.01681
O21 0.00410 -0.00393 0.00312
O22 -0.00761 0.00381 0.02184
O23 0.03162 -0.01408 0.06825
O24 0.01843 -0.00831 -0.03843
O25 0.00515 -0.00240 0.00643
O26 -0.00484 0.00265 0.00395
O27 0.05158 0.04631 -0.02622
O28 0.00427 -0.01383 0.00106
O29 -0.00346 -0.00483 0.00123
O30 -0.00468 -0.00161 -0.00326
O31 0.00174 0.00686 -0.00088
O32 0.00702 0.00538 0.00311
O33 0.00395 0.00035 -0.00203
O34 0.01180 -0.00631 -0.02425
O35 -0.00148 0.00142 0.00277
O36 -0.01215 0.00641 0.01899
O37 -0.00050 0.00369 -0.00688
O38 0.00145 -0.00181 -0.00476
O39 -0.00058 0.00035 0.00046
O40 0.01332 -0.00150 0.03644
O41 0.00054 -0.00113 0.00082
O42 0.00098 -0.00076 0.00049
V1 0.38868 -0.13332 0.00998
V2 0.00216 0.00683 0.00876
V3 -0.03476 -0.01274 0.01284
V4 0.00659 -0.01420 -0.01085
V5 0.00087 -0.00756 -0.00183
V6 -0.02171 0.00095 0.00322
V7 -0.00609 0.01002 -0.00273
V8 0.00362 -0.00234 0.00358
V9 -0.00336 -0.00376 -0.00251
V10 0.00272 -0.00291 0.00576
V11 -0.00151 0.00004 -0.00391
V12 0.02071 0.00885 -0.00564
Nb1 0.01466 0.03057 -0.00693
Nb2 -0.03985 0.01014 -0.02108
Nb3 -0.01645 0.01266 -0.02927
Nb4 0.01167 -0.01429 0.05246
Sn1 0.03928 -0.00684 0.00892
Sn2 0.00376 0.00498 0.00452

O5 moved by -0.01500 0.00001 -0.00001
O1 0.01421 0.07011 0.02403
O2 -0.04600 -0.02936 -0.00595
O3 0.00247 -0.00064 -0.00463
O4 0.01564 0.03049 -0.00181
O5 0.51251 -0.16936 0.05301
O6 -0.00492 0.00389 0.00702
O7 -0.02405 0.00871 0.00001
O8 0.00509 0.00109 -0.00410
O9 0.00871 0.00073 0.00554
O10 0.00058 0.00116 -0.00996
O11 -0.00443 0.00343 -0.00432
O12 0.00170 -0.00001 0.00788
O13 0.00151 -0.00110 0.00090
O14 -0.00157 -0.01025 0.00038
O15 -0.00579 -0.00688 -0.00076
O16 0.00512 0.01017 -0.00139
O17 0.00067 0.00703 -0.00171
O18 0.00661 -0.00127 0.00350
O19 0.00199 -0.00093 -0.00320
O20 -0.01227 0.00466 0.00983
O21 -0.00736 0.00452 0.00348
O22 0.00324 -0.00312 -0.00951
O23 -0.02843 0.01386 -0.06704
O24 -0.01346 0.00352 0.03487
O25 -0.00701 0.00045 -0.00562
O26 -0.00328 0.00123 0.00668
O27 -0.05209 -0.04659 0.02393
O28 0.00060 0.00172 0.00343
O29 -0.00215 -0.00208 0.00270
O30 -0.00841 -0.00335 -0.00405
O31 0.00309 0.00318 0.00073
O32 0.00037 0.00016 0.00292
O33 0.01198 -0.00451 -0.00252
O34 0.00043 -0.00221 -0.00434
O35 -0.00773 0.00253 0.00350
O36 0.00126 0.00264 0.00475
O37 -0.00201 0.00429 -0.01030
O38 0.00214 -0.00054 -0.00154
O39 0.00582 -0.00543 0.01654
O40 -0.01904 0.00662 -0.03677
O41 0.00068 0.00239 -0.00015
O42 0.00104 0.00413 0.00161
V1 -0.35472 0.11552 -0.00996
V2 0.01487 -0.00349 -0.00283
V3 0.03043 0.02330 -0.01609
V4 -0.01121 0.00686 -0.00314
V5 0.00239 -0.00088 0.00656
V6 0.03161 0.00466 0.00241
V7 0.00429 -0.00708 0.00282
V8 -0.00293 0.00012 -0.00345
V9 -0.00033 0.00083 0.00016
V10 -0.00890 0.00183 -0.00353
V11 0.00024 0.00154 -0.00289
V12 -0.02636 -0.01448 -0.00759
Nb1 -0.01533 -0.03711 0.00097
Nb2 0.03788 -0.00739 0.02573
Nb3 -0.00476 0.00433 0.00901
Nb4 -0.00279 -0.00164 -0.02170
Sn1 -0.05135 0.01307 -0.01078
Sn2 -0.00046 -0.00510 -0.00327

O5 moved by 0.00549 0.01396 -0.00002
O1 -0.01886 0.00271 -0.00202
O2 0.01034 0.00610 -0.00090
O3 0.00275 0.00209 -0.00306
O4 0.00219 0.00934 0.00069
O5 -0.02672 -0.05366 -0.00877
O6 0.00049 -0.00089 -0.00197
O7 0.00085 0.00138 0.00274
O8 -0.00328 0.00391 0.00651
O9 -0.00019 0.00176 -0.00150
O10 0.00648 -0.00209 -0.00043
O11 -0.00105 0.00006 0.00067
O12 -0.00239 0.01202 0.00397
O13 -0.00029 -0.00136 0.00122
O14 -0.00260 0.00529 -0.00546
O15 -0.00126 -0.00174 0.00251
O16 -0.00334 0.00421 -0.00239
O17 0.00197 0.00159 -0.00128
O18 0.00734 0.00047 0.00324
O19 -0.00017 0.00005 -0.00283
O20 0.00269 -0.00201 -0.00576
O21 -0.00310 0.00097 0.00358
O22 -0.00258 0.00031 0.00695
O23 -0.00034 -0.00204 0.00167
O24 0.00147 -0.00531 -0.00269
O25 -0.00127 -0.00097 -0.00016
O26 -0.00433 0.00218 0.00460
O27 0.00968 -0.00731 0.00049
O28 0.00248 -0.00686 0.00197
O29 -0.00252 -0.00210 0.00221
O30 -0.00639 -0.00182 -0.00381
O31 0.00244 0.00332 -0.00125
O32 0.00377 0.00258 0.00305
O33 0.00770 -0.00173 -0.00214
O34 0.00649 -0.00460 -0.01504
O35 -0.00395 0.00178 0.00316
O36 -0.00347 0.00552 0.00861
O37 -0.00123 0.00397 -0.00890
O38 0.00193 -0.00111 -0.00270
O39 0.00281 -0.00250 0.00793
O40 -0.00127 -0.00018 0.00396
O41 0.00085 0.00091 0.00020
O42 -0.00051 0.01184 0.00175
V1 0.02021 0.04010 -0.00101
V2 0.00863 0.00142 0.00284
V3 -0.00637 0.00166 -0.00031
V4 -0.00379 -0.00698 -0.00481
V5 0.00075 -0.00395 0.00247
V6 -0.00126 -0.00441 0.00158
V7 0.00019 0.00048 0.00062
V8 -0.00076 -0.00086 0.00287
V9 -0.00209 -0.00191 -0.00156
V10 -0.00323 -0.00226 -0.00048
V11 -0.00059 0.00240 -0.00273
V12 -0.00409 -0.01691 -0.00301
Nb1 -0.00035 -0.01028 -0.00412
Nb2 -0.00183 0.00253 0.00306
Nb3 -0.01085 0.00964 -0.01111
Nb4 0.00618 -0.00316 0.01727
Sn1 0.01386 0.00910 0.00368
Sn2 0.00182 -0.00275 -0.00392

O5 moved by -0.00549 -0.01396 0.00002
O1 0.01680 -0.00245 0.00391
O2 -0.02562 -0.01104 -0.00448
O3 0.00122 -0.00342 -0.00381
O4 0.01027 -0.01016 0.00581
O5 0.03174 0.04940 0.00469
O6 0.00125 -0.00172 -0.00315
O7 -0.00272 0.00237 0.00267
O8 -0.00261 0.00064 0.00657
O9 -0.00039 0.00068 -0.00292
O10 0.00503 -0.00123 -0.00413
O11 0.00068 -0.00176 0.00265
O12 -0.00324 -0.00896 -0.00053
O13 0.00071 -0.00084 0.00032
O14 -0.00490 0.00453 0.00029
O15 -0.00123 0.00015 0.00275
O16 0.00034 0.00601 -0.00601
O17 0.00194 0.00092 -0.00148
O18 0.00417 -0.00355 0.00245
O19 -0.00201 0.00005 -0.00391
O20 -0.00036 -0.00053 -0.00111
O21 -0.00025 -0.00034 0.00303
O22 -0.00181 0.00037 0.00524
O23 0.00330 0.00200 -0.00220
O24 0.00383 0.00029 -0.00146
O25 -0.00078 -0.00090 0.00074
O26 -0.00379 0.00166 0.00617
O27 -0.01073 0.00620 -0.00240
O28 0.00238 -0.00527 0.00251
O29 -0.00310 -0.00486 0.00174
O30 -0.00661 -0.00304 -0.00351
O31 0.00243 0.00673 0.00100
O32 0.00352 0.00283 0.00304
O33 0.00850 -0.00252 -0.00232
O34 0.00574 -0.00395 -0.01362
O35 -0.00552 0.00224 0.00300
O36 -0.00737 0.00363 0.01508
O37 -0.00125 0.00403 -0.00835
O38 0.00169 -0.00127 -0.00353
O39 0.00247 -0.00261 0.00921
O40 -0.00461 0.00543 -0.00408
O41 0.00037 0.00034 0.00047
O42 0.00247 -0.00818 0.00037
V1 -0.01900 -0.04351 -0.00026
V2 0.00830 0.00192 0.00303
V3 0.00228 0.00908 -0.00311
V4 -0.00095 -0.00023 -0.00928
V5 0.00247 -0.00441 0.00231
V6 0.01132 0.00985 0.00399
V7 -0.00193 0.00237 -0.00053
V8 0.00134 -0.00136 -0.00267
V9 -0.00159 -0.00100 -0.00085
V10 -0.00311 0.00132 0.00264
V11 -0.00054 -0.00087 -0.00392
V12 -0.00139 0.01069 -0.01008
Nb1 -0.00063 0.00346 -0.00175
Nb2 0.00055 0.00006 0.00196
Nb3 -0.01024 0.00738 -0.00900
Nb4 0.00295 -0.01282 0.01345
Sn1 -0.01327 -0.00637 -0.00169
Sn2 0.00148 0.00252 0.00499

O5 moved by 0.00575 -0.00143 0.01378
O1 -0.01553 -0.03189 -0.01569
O2 0.01007 0.01012 -0.00339
O3 0.00160 -0.00145 -0.00333
O4 0.00198 -0.02290 0.00499
O5 -0.26326 0.08961 -0.08125
O6 0.00400 -0.00405 -0.00781
O7 0.01089 -0.00182 0.00372
O8 -0.00580 0.00152 0.00984
O9 -0.00520 0.00175 -0.00680
O10 0.00798 -0.00294 0.00064
O11 0.00154 -0.00249 0.00332
O12 -0.00589 0.00406 -0.00600
O13 -0.00002 -0.00030 0.00099
O14 -0.00606 0.00582 -0.00045
O15 0.00065 0.00194 0.00463
O16 -0.00384 0.00585 -0.00207
O17 0.00278 -0.00148 -0.00088
O18 0.00417 -0.00275 0.00238
O19 -0.00194 0.00042 -0.00332
O20 0.00867 -0.00454 -0.01052
O21 0.00049 -0.00096 0.00298
O22 -0.00689 0.00287 0.01671
O23 0.03674 -0.01381 0.02717
O24 0.00098 -0.00168 -0.01553
O25 0.00308 -0.00232 0.00572
O26 -0.00377 0.00189 0.00702
O27 0.02005 0.02749 -0.01699
O28 0.00398 -0.01303 0.00161
O29 -0.00319 -0.00343 0.00206
O30 -0.00569 -0.00226 -0.00323
O31 0.00107 0.00698 0.00243
O32 0.00774 0.00593 0.00366
O33 0.00635 -0.00052 -0.00193
O34 0.00644 -0.00442 -0.01510
O35 -0.00419 0.00211 0.00324
O36 -0.00905 0.00433 0.01599
O37 -0.00091 0.00362 -0.00671
O38 0.00203 -0.00139 -0.00218
O39 0.00095 -0.00127 0.00520
O40 0.01553 -0.00152 0.03182
O41 0.00051 0.00005 0.00064
O42 0.00108 -0.00122 0.00038
V1 0.16752 -0.06356 0.05140
V2 0.00460 0.00590 0.00483
V3 -0.01696 -0.00184 0.00525
V4 0.00144 -0.00270 -0.00974
V5 0.00140 -0.00560 -0.00060
V6 -0.00776 0.00289 0.00449
V7 -0.00305 0.00470 -0.00052
V8 0.00322 -0.00158 -0.00167
V9 -0.00279 -0.00368 -0.00279
V10 -0.00060 -0.00345 0.00301
V11 0.00029 -0.00164 -0.00746
V12 0.01294 0.00786 -0.00185
Nb1 0.00585 0.01252 -0.00139
Nb2 -0.02112 0.00617 -0.01322
Nb3 -0.01776 0.01264 -0.02653
Nb4 0.01448 -0.01213 0.01755
Sn1 0.03630 -0.00811 0.02259
Sn2 0.00189 -0.00032 0.00269

O5 moved by -0.00575 0.00143 -0.01378
O1 0.01289 0.03197 0.01748
O2 -0.02493 -0.01499 -0.00191
O3 0.00240 0.00034 -0.00351
O4 0.01068 0.02217 0.00156
O5 0.26667 -0.09185 0.07938
O6 -0.00234 0.00146 0.00272
O7 -0.01264 0.00558 0.00172
O8 -0.00002 0.00303 0.00305
O9 0.00433 0.00080 0.00193
O10 0.00354 -0.00044 -0.00445
O11 -0.00195 0.00081 -0.00004
O12 0.00024 -0.00137 0.00946
O13 0.00042 -0.00192 0.00057
O14 -0.00149 0.00417 -0.00474
O15 -0.00315 -0.00372 0.00060
O16 0.00083 0.00439 -0.00630
O17 0.00114 0.00399 -0.00183
O18 0.00720 -0.00041 0.00331
O19 -0.00035 -0.00033 -0.00346
O20 -0.00636 0.00201 0.00376
O21 -0.00384 0.00159 0.00365
O22 0.00261 -0.00224 -0.00458
O23 -0.03290 0.01336 -0.02735
O24 0.00429 -0.00331 0.01139
O25 -0.00480 0.00031 -0.00463
O26 -0.00434 0.00206 0.00300
O27 -0.02141 -0.02835 0.01509
O28 0.00086 0.00104 0.00290
O29 -0.00266 -0.00395 0.00189
O30 -0.00741 -0.00254 -0.00418
O31 0.00405 0.00356 -0.00268
O32 -0.00042 -0.00058 0.00240
O33 0.00904 -0.00356 -0.00271
O34 0.00584 -0.00422 -0.01380
O35 -0.00453 0.00172 0.00310
O36 -0.00191 0.00488 0.00797
O37 -0.00187 0.00459 -0.01103
O38 0.00152 -0.00090 -0.00400
O39 0.00466 -0.00400 0.01240
O40 -0.02175 0.00670 -0.03271
O41 0.00083 0.00129 0.00000
O42 0.00094 0.00469 0.00171
V1 -0.15925 0.05740 -0.05404
V2 0.01258 -0.00271 0.00104
V3 0.01282 0.01254 -0.00900
V4 -0.00590 -0.00472 -0.00393
V5 0.00186 -0.00272 0.00573
V6 0.01748 0.00273 0.00077
V7 0.00124 -0.00191 0.00060
V8 -0.00263 -0.00073 0.00187
V9 -0.00078 0.00075 0.00050
V10 -0.00532 0.00257 -0.00047
V11 -0.00179 0.00313 0.00039
V12 -0.01855 -0.01389 -0.01141
Nb1 -0.00658 -0.01953 -0.00418
Nb2 0.01945 -0.00336 0.01788
Nb3 -0.00353 0.00436 0.00653
Nb4 -0.00532 -0.00390 0.01327
Sn1 -0.04120 0.01202 -0.02103
Sn2 0.00151 0.00011 -0.00168

O6 moved by 0.01500 -0.00001 0.00001
O1 -0.00719 -0.02085 -0.00481
O2 -0.00465 -0.00145 -0.00238
O3 0.01105 0.02953 -0.01184
O4 0.00916 -0.00124 0.00566
O5 0.00721 -0.00410 -0.00128
O6 -0.20352 0.04799 0.19082
O7 -0.01037 0.00510 0.00336
O8 0.02190 -0.01060 -0.04092
O9 0.04062 -0.01626 0.00719
O10 0.00776 -0.00043 0.00260
O11 -0.01101 0.00197 -0.00460
O12 -0.00158 0.00137 0.00160
O13 -0.00667 -0.00925 0.00667
O14 -0.00239 -0.00113 -0.00394
O15 -0.00127 -0.00207 0.00084
O16 -0.00629 -0.00037 -0.00759
O17 0.00088 -0.00015 -0.00229
O18 0.01335 0.00508 0.00017
O19 0.00458 -0.00134 -0.00600
O20 0.00046 -0.00119 -0.00385
O21 -0.00803 0.00238 0.00005
O22 0.00327 -0.00270 -0.00252
O23 -0.00273 0.00061 -0.00663
O24 0.00220 -0.00256 -0.00375
O25 -0.00158 -0.00071 -0.00091
O26 -0.00615 0.00415 -0.00419
O27 0.00115 0.00150 -0.00166
O28 0.00828 -0.05754 -0.00313
O29 -0.00001 0.00017 0.00539
O30 0.03258 0.01896 -0.01770
O31 0.00254 0.00602 0.00090
O32 -0.00082 -0.00035 0.00273
O33 0.02176 -0.00619 0.00035
O34 0.00546 -0.00376 -0.01266
O35 -0.01207 0.00783 0.00167
O36 -0.00189 0.00420 0.01060
O37 0.00168 0.00339 -0.00872
O38 -0.02506 0.01047 -0.04092
O39 0.00488 -0.00128 0.01269
O40 -0.00068 0.00005 0.00785
O41 0.00267 0.00322 -0.00144
O42 0.00282 0.00199 0.00210
V1 0.00024 0.00662 0.00705
V2 0.13469 -0.02378 -0.09571
V3 0.00229 -0.01206 -0.01146
V4 -0.01509 -0.00210 0.01166
V5 -0.00369 -0.00419 0.00652
V6 0.00026 0.00105 -0.00121
V7 0.00497 -0.00195 0.00778
V8 -0.00550 -0.00316 -0.00330
V9 -0.01105 -0.01674 0.00276
V10 -0.01795 0.01055 -0.02513
V11 0.00974 -0.00045 -0.00595
V12 -0.01039 -0.00260 -0.00852
Nb1 0.02374 -0.00176 0.00255
Nb2 0.00205 0.00365 0.01102
Nb3 -0.01537 0.03531 -0.00689
Nb4 0.00887 -0.00320 0.01814
Sn1 0.00085 0.00269 -0.00333
Sn2 -0.00097 0.00164 0.02445

O6 moved by -0.01500 0.00001 -0.00001
O1 0.00493 0.02093 0.00663
O2 -0.01045 -0.00348 -0.00293
O3 -0.00708 -0.03140 0.00506
O4 0.00350 0.00030 0.00096
O5 -0.00433 0.00130 -0.00282
O6 0.20352 -0.04973 -0.19150
O7 0.00838 -0.00140 0.00203
O8 -0.02818 0.01525 0.05447
O9 -0.04187 0.01904 -0.01103
O10 0.00361 -0.00294 -0.00818
O11 0.01057 -0.00368 0.00765
O12 -0.00417 0.00143 0.00160
O13 0.00716 0.00709 -0.00514
O14 -0.00504 0.01070 -0.00133
O15 -0.00118 0.00078 0.00446
O16 0.00324 0.01052 -0.00090
O17 0.00299 0.00252 -0.00057
O18 -0.00167 -0.00804 0.00548
O19 -0.00661 0.00150 -0.00074
O20 0.00210 -0.00147 -0.00346
O21 0.00459 -0.00173 0.00648
O22 -0.00750 0.00332 0.01441
O23 0.00576 -0.00070 0.00633
O24 0.00313 -0.00248 -0.00030
O25 -0.00068 -0.00110 0.00104
O26 -0.00185 -0.00028 0.01603
O27 -0.00217 -0.00230 -0.00034
O28 -0.00345 0.04508 0.00765
O29 -0.00532 -0.00654 -0.00152
O30 -0.04510 -0.02425 0.00992
O31 0.00204 0.00323 -0.00114
O32 0.00847 0.00658 0.00323
O33 -0.00509 0.00194 -0.00487
O34 0.00668 -0.00461 -0.01562
O35 0.00227 -0.00376 0.00462
O36 -0.00883 0.00481 0.01279
O37 -0.00382 0.00431 -0.00785
O38 0.02820 -0.01259 0.03404
O39 0.00000 -0.00358 0.00378
O40 -0.00521 0.00519 -0.00761
O41 -0.00152 -0.00198 0.00212
O42 -0.00093 0.00193 0.00006
V1 0.00426 -0.01146 -0.00819
V2 -0.11438 0.02553 0.09531
V3 -0.00640 0.02284 0.00858
V4 0.01005 -0.00488 -0.02629
V5 0.00680 -0.00432 -0.00214
V6 0.01008 0.00412 0.00735
V7 -0.00657 0.00486 -0.00746
V8 0.00610 0.00108 0.00341
V9 0.00713 0.01351 -0.00523
V10 0.01139 -0.01179 0.02716
V11 -0.01084 0.00238 -0.00034
V12 0.00488 -0.00365 -0.00453
Nb1 -0.02540 -0.00411 -0.00636
Nb2 -0.00340 -0.00106 -0.00539
Nb3 -0.00594 -0.01841 -0.01330
Nb4 0.00030 -0.01263 0.01257
Sn1 -0.00127 0.00008 0.00477
Sn2 0.00413 -0.00186 -0.02293

O6 moved by 0.00549 0.01396 -0.00002
O1 -0.00495 0.02158 0.01580
O2 -0.00723 -0.00175 -0.00278
O3 0.01118 0.00653 -0.01493
O4 0.00502 -0.00053 0.00284
O5 -0.00131 -0.00006 -0.00233
O6 -0.02797 -0.05748 0.00130
O7 -0.00294 0.00406 0.00194
O8 -0.00207 0.00486 0.00647
O9 -0.00109 -0.00334 -0.00278
O10 0.00668 -0.00152 -0.00194
O11 -0.00046 -0.00379 0.00434
O12 -0.00272 0.00148 0.00123
O13 -0.00282 -0.00115 0.00013
O14 -0.00395 0.00524 -0.00241
O15 -0.00102 0.00007 0.00267
O16 -0.00170 0.00491 -0.00397
O17 0.00196 0.00092 -0.00141
O18 0.00553 -0.00184 0.00284
O19 -0.00122 0.00006 -0.00359
O20 0.00155 -0.00116 -0.00350
O21 -0.00102 -0.00015 0.00338
O22 -0.00312 0.00098 0.00764
O23 0.00301 -0.00015 0.00221
O24 0.00225 -0.00229 -0.00239
O25 -0.00136 -0.00067 -0.00034
O26 -0.00401 0.00191 0.00532
O27 0.00709 0.00673 -0.00468
O28 -0.00500 -0.00802 0.01215
O29 -0.00175 -0.00625 0.00165
O30 -0.00209 -0.01097 -0.01809
O31 0.00278 0.00758 0.00050
O32 0.00411 0.00337 0.00338
O33 0.00877 -0.00236 -0.00206
O34 0.00621 -0.00401 -0.01380
O35 -0.00520 0.00421 0.00149
O36 -0.00496 0.00454 0.01184
O37 -0.00129 0.00405 -0.00855
O38 0.00239 -0.00254 -0.00376
O39 0.00676 0.00110 0.00816
O40 -0.00355 0.00303 -0.00032
O41 0.00018 0.00016 0.00043
O42 0.00142 0.00040 0.00090
V1 -0.00069 -0.01378 -0.00331
V2 0.02966 0.04104 0.00271
V3 -0.00739 -0.00732 0.00091
V4 -0.00166 -0.00289 -0.00754
V5 0.00198 -0.00443 0.00257
V6 0.00310 0.00264 0.00217
V7 -0.00117 0.00247 -0.00028
V8 -0.00265 -0.00187 -0.00164
V9 -0.00449 -0.00249 -0.00073
V10 -0.00154 0.00416 0.00112
V11 0.00190 -0.00300 -0.00187
V12 -0.00254 -0.00181 -0.00592
Nb1 0.00449 0.01296 -0.00020
Nb2 -0.00153 0.00068 0.00109
Nb3 -0.00917 0.00492 -0.01165
Nb4 0.00496 -0.00863 0.01463
Sn1 0.00315 -0.00070 0.00228
Sn2 0.00154 0.00027 0.00060

O6 moved by -0.00549 -0.01396 0.00002
O1 0.00241 -0.02113 -0.01365
O2 -0.00756 -0.00298 -0.00258
O3 -0.00737 -0.00764 0.00841
O4 0.00764 -0.00048 0.00371
O5 0.00414 -0.00273 -0.00184
O6 0.03059 0.05482 -0.00761
O7 0.00121 -0.00034 0.00349
O8 -0.00356 -0.00045 0.00602
O9 0.00033 0.00585 -0.00206
O10 0.00489 -0.00185 -0.00182
O11 0.00002 0.00210 -0.00112
O12 -0.00295 0.00130 0.00221
O13 0.00317 -0.00108 0.00141
O14 -0.00359 0.00471 -0.00279
O15 -0.00148 -0.00183 0.00258
O16 -0.00130 0.00535 -0.00441
O17 0.00197 0.00158 -0.00129
O18 0.00585 -0.00132 0.00287
O19 -0.00109 0.00004 -0.00318
O20 0.00075 -0.00137 -0.00324
O21 -0.00232 0.00078 0.00326
O22 -0.00120 -0.00033 0.00460
O23 0.00009 0.00001 -0.00235
O24 0.00303 -0.00271 -0.00177
O25 -0.00040 -0.00132 0.00138
O26 -0.00413 0.00201 0.00464
O27 -0.00829 -0.00765 0.00273
O28 0.01005 -0.00416 -0.00786
O29 -0.00409 -0.00108 0.00229
O30 -0.01082 0.00602 0.01047
O31 0.00230 0.00293 -0.00075
O32 0.00319 0.00192 0.00268
O33 0.00662 -0.00171 -0.00256
O34 0.00606 -0.00463 -0.01508
O35 -0.00354 -0.00035 0.00479
O36 -0.00600 0.00466 0.01211
O37 -0.00147 0.00415 -0.00914
O38 0.00132 0.00016 -0.00225
O39 -0.00128 -0.00646 0.00938
O40 -0.00228 0.00212 0.00012
O41 0.00116 0.00119 0.00021
O42 0.00060 0.00306 0.00119
V1 0.00533 0.00903 0.00219
V2 -0.01465 -0.03706 0.00588
V3 0.00321 0.01799 -0.00466
V4 -0.00287 -0.00447 -0.00603
V5 0.00127 -0.00391 0.00251
V6 0.00656 0.00301 0.00304
V7 -0.00063 0.00032 0.00037
V8 0.00330 -0.00046 0.00186
V9 0.00090 -0.00039 -0.00156
V10 -0.00437 -0.00508 0.00134
V11 -0.00333 0.00448 -0.00513
V12 -0.00299 -0.00421 -0.00726
Nb1 -0.00432 -0.02033 -0.00676
Nb2 -0.00014 0.00212 0.00350
Nb3 -0.01216 0.01221 -0.00847
Nb4 0.00418 -0.00737 0.01609
Sn1 -0.00381 0.00347 -0.00047
Sn2 0.00187 -0.00053 0.00031

O6 moved by 0.00575 -0.00143 0.01378
O1 -0.00040 0.02894 0.00811
O2 -0.00946 -0.00349 -0.00328
O3 -0.01189 -0.03218 0.00097
O4 0.00712 -0.00069 0.00185
O5 -0.00461 0.00137 -0.00292
O6 0.09329 -0.03996 -0.22587
O7 0.00572 -0.00117 0.00186
O8 -0.02616 0.01552 0.05777
O9 -0.01775 0.00774 -0.02767
O10 0.00392 -0.00268 -0.01119
O11 0.01654 -0.00525 0.04453
O12 -0.00358 0.00146 0.00145
O13 0.00525 -0.00205 -0.00005
O14 -0.00513 0.01052 -0.00118
O15 -0.00105 0.00082 0.00450
O16 0.00310 0.01007 -0.00044
O17 0.00402 0.00887 0.00201
O18 -0.00123 -0.00787 0.00607
O19 -0.00793 0.00198 -0.00049
O20 0.00294 -0.00092 -0.00372
O21 0.01081 -0.00418 0.00729
O22 -0.00768 0.00349 0.01566
O23 0.00595 -0.00048 0.00636
O24 0.00333 -0.00322 0.00055
O25 0.00137 -0.00184 0.00464
O26 -0.00185 -0.00004 0.01885
O27 0.00046 0.00003 -0.00198
O28 -0.00395 0.04340 0.00341
O29 0.00083 -0.00577 0.00049
O30 -0.03969 -0.03360 -0.01438
O31 0.00213 0.00162 -0.00172
O32 0.00798 0.00607 0.00350
O33 0.00249 -0.00097 -0.00350
O34 0.00615 -0.00418 -0.01381
O35 -0.00037 -0.00348 0.00471
O36 -0.00625 0.00454 0.00990
O37 -0.00247 0.00389 -0.00573
O38 0.00581 -0.00374 0.04275
O39 0.00080 0.00102 -0.00111
O40 -0.00504 0.00433 -0.00786
O41 -0.00624 -0.00638 0.00483
O42 0.00048 0.00386 -0.00001
V1 0.00287 -0.01461 -0.00788
V2 -0.02379 0.01869 0.11146
V3 -0.00388 0.02103 0.01511
V4 0.01201 -0.00544 -0.02885
V5 0.00881 -0.00214 -0.00455
V6 0.00711 0.00097 0.00879
V7 -0.01092 0.00752 -0.02154
V8 0.00235 -0.00151 0.00281
V9 0.00452 0.01278 -0.00600
V10 -0.00504 -0.00127 0.01824
V11 -0.00594 0.00828 -0.00437
V12 -0.00157 -0.00495 -0.00287
Nb1 -0.00369 -0.00376 0.02542
Nb2 -0.00666 -0.00450 -0.00772
Nb3 -0.00516 -0.01594 -0.01379
Nb4 0.00077 -0.01185 0.01042
Sn1 -0.00026 0.00251 0.00529
Sn2 0.00072 -0.00122 -0.02516

O6 moved by -0.00575 0.00143 -0.01378
O1 -0.00196 -0.02860 -0.00629
O2 -0.00560 -0.00144 -0.00207
O3 0.01568 0.03048 -0.00788
O4 0.00551 -0.00029 0.00472
O5 0.00745 -0.00416 -0.00120
O6 -0.09280 0.03755 0.22029
O7 -0.00757 0.00490 0.00355
O8 0.02003 -0.01084 -0.04398
O9 0.01739 -0.00542 0.02322
O10 0.00747 -0.00069 0.00578
O11 -0.01664 0.00352 -0.04041
O12 -0.00214 0.00135 0.00182
O13 -0.00483 -0.00015 0.00159
O14 -0.00233 -0.00090 -0.00408
O15 -0.00143 -0.00238 0.00076
O16 -0.00613 0.00009 -0.00800
O17 -0.00010 -0.00630 -0.00477
O18 0.01287 0.00491 -0.00041
O19 0.00580 -0.00187 -0.00627
O20 -0.00038 -0.00172 -0.00354
O21 -0.01407 0.00478 -0.00070
O22 0.00334 -0.00283 -0.00356
O23 -0.00290 0.00037 -0.00662
O24 0.00197 -0.00181 -0.00469
O25 -0.00345 -0.00002 -0.00418
O26 -0.00615 0.00389 -0.00710
O27 -0.00155 -0.00087 0.00000
O28 0.00873 -0.05558 0.00121
O29 -0.00643 -0.00117 0.00340
O30 0.02667 0.02864 0.00745
O31 0.00272 0.00839 0.00150
O32 -0.00042 -0.00012 0.00253
O33 0.01429 -0.00338 -0.00092
O34 0.00608 -0.00436 -0.01485
O35 -0.00951 0.00761 0.00149
O36 -0.00463 0.00460 0.01388
O37 0.00008 0.00409 -0.01142
O38 -0.00194 0.00128 -0.04974
O39 0.00442 -0.00603 0.01814
O40 -0.00083 0.00091 0.00794
O41 0.00738 0.00758 -0.00412
O42 0.00144 0.00005 0.00215
V1 0.00167 0.00977 0.00675
V2 0.04414 -0.01662 -0.10864
V3 -0.00034 -0.01027 -0.01830
V4 -0.01691 -0.00162 0.01418
V5 -0.00558 -0.00622 0.00924
V6 0.00313 0.00426 -0.00268
V7 0.00914 -0.00463 0.02155
V8 -0.00177 -0.00072 -0.00269
V9 -0.00837 -0.01582 0.00350
V10 -0.00158 0.00042 -0.01625
V11 0.00493 -0.00673 -0.00230
V12 -0.00384 -0.00129 -0.01027
Nb1 0.00016 -0.00177 -0.02853
Nb2 0.00516 0.00713 0.01301
Nb3 -0.01607 0.03276 -0.00644
Nb4 0.00833 -0.00399 0.02038
Sn1 -0.00022 0.00032 -0.00366
Sn2 0.00250 0.00097 0.02648

O7 moved by 0.01500 -0.00001 0.00001
O1 -0.00219 0.00040 0.00182
O2 -0.01619 -0.03271 0.00181
O3 -0.01180 -0.06956 -0.02638
O4 0.04492 0.02566 0.00583
O5 0.02450 -0.00857 0.00028
O6 -0.00848 0.00015 0.00872
O7 -0.50815 0.16867 -0.05585
O8 0.00218 -0.00256 -0.00318
O9 0.00524 -0.00375 0.00474
O10 0.00105 0.00021 -0.00978
O11 -0.00771 -0.00016 -0.00543
O12 0.00174 -0.00060 0.00844
O13 0.00010 -0.00284 0.00152
O14 -0.00172 -0.00347 -0.00390
O15 -0.00223 0.00006 0.00142
O16 0.00136 0.00753 -0.00389
O17 0.00115 -0.00031 -0.00190
O18 0.00755 -0.00076 0.00339
O19 0.00002 0.00022 -0.00398
O20 -0.00480 0.00096 0.00347
O21 -0.00486 0.00270 0.00366
O22 0.00413 -0.00256 -0.00510
O23 -0.00377 0.00296 -0.01045
O24 0.01777 -0.00643 0.03457
O25 0.00079 -0.00190 0.00305
O26 -0.00426 0.00148 0.00528
O27 0.05172 0.04564 -0.02657
O28 0.00026 0.00948 -0.00086
O29 -0.00285 -0.01193 0.00145
O30 -0.00786 -0.00301 -0.00394
O31 0.00644 0.01348 0.00348
O32 -0.00354 -0.00289 0.00021
O33 0.01569 -0.00667 -0.00200
O34 0.00146 -0.00127 -0.00231
O35 -0.00950 0.00353 0.00282
O36 0.00712 -0.00024 0.00036
O37 -0.00052 0.00481 -0.00881
O38 0.00103 -0.00042 -0.00337
O39 0.02618 -0.01687 0.07458
O40 0.01406 -0.00416 -0.03909
O41 0.00061 0.00187 -0.00022
O42 0.00107 -0.00038 0.00100
V1 -0.03052 -0.01991 0.01555
V2 0.01813 -0.00848 -0.00225
V3 0.34743 -0.11233 0.00865
V4 -0.00893 0.00201 -0.00211
V5 0.00231 -0.00560 0.00497
V6 0.02771 0.01329 0.00521
V7 0.00333 -0.00153 0.00437
V8 -0.02515 0.00368 -0.01559
V9 0.00004 0.00262 0.00131
V10 -0.01024 0.00989 -0.00190
V11 0.00001 -0.00385 -0.00901
V12 -0.02967 -0.00565 -0.00499
Nb1 0.01275 0.03181 -0.00786
Nb2 0.00344 0.00106 0.00805
Nb3 -0.00236 0.00289 0.02945
Nb4 -0.00038 -0.00316 -0.00279
Sn1 0.05385 -0.00942 0.01555
Sn2 0.00054 -0.00315 -0.00149

O7 moved by -0.01500 0.00001 -0.00001
O1 -0.00018 -0.00024 0.00004
O2 0.00116 0.02768 -0.00709
O3 0.01644 0.06925 0.02009
O4 -0.03187 -0.02618 0.00074
O5 -0.02193 0.00585 -0.00448
O6 0.01025 -0.00280 -0.01387
O7 0.52267 -0.17501 0.05932
O8 -0.00810 0.00715 0.01626
O9 -0.00602 0.00627 -0.00941
O10 0.01044 -0.00329 0.00554
O11 0.00739 -0.00156 0.00878
O12 -0.00741 0.00338 -0.00504
O13 0.00031 0.00064 0.00002
O14 -0.00581 0.01338 -0.00131
O15 -0.00023 -0.00169 0.00378
O16 -0.00438 0.00268 -0.00452
O17 0.00279 0.00283 -0.00083
O18 0.00388 -0.00236 0.00230
O19 -0.00223 -0.00009 -0.00277
O20 0.00724 -0.00348 -0.01047
O21 0.00151 -0.00207 0.00296
O22 -0.00847 0.00322 0.01728
O23 0.00692 -0.00310 0.01036
O24 -0.01265 0.00150 -0.03846
O25 -0.00271 -0.00003 -0.00228
O26 -0.00385 0.00242 0.00520
O27 -0.05349 -0.04711 0.02493
O28 0.00457 -0.02162 0.00540
O29 -0.00279 0.00496 0.00248
O30 -0.00521 -0.00187 -0.00340
O31 -0.00158 -0.00342 -0.00374
O32 0.01083 0.00838 0.00596
O33 -0.00003 0.00259 -0.00258
O34 0.01079 -0.00726 -0.02644
O35 0.00053 0.00035 0.00348
O36 -0.01802 0.00937 0.02336
O37 -0.00219 0.00323 -0.00859
O38 0.00257 -0.00191 -0.00284
O39 -0.02085 0.01186 -0.05896
O40 -0.01958 0.00909 0.03840
O41 0.00066 -0.00058 0.00087
O42 0.00087 0.00418 0.00111
V1 0.03529 0.01526 -0.01681
V2 -0.00109 0.01185 0.00810
V3 -0.38042 0.13602 -0.01318
V4 0.00438 -0.00933 -0.01183
V5 0.00091 -0.00276 -0.00002
V6 -0.01776 -0.00820 0.00042
V7 -0.00510 0.00439 -0.00429
V8 0.02618 -0.00598 0.01603
V9 -0.00370 -0.00564 -0.00376
V10 0.00420 -0.01100 0.00420
V11 -0.00140 0.00553 0.00227
V12 0.02412 -0.00054 -0.00815
Nb1 -0.01372 -0.03885 0.00216
Nb2 -0.00513 0.00163 -0.00311
Nb3 -0.01859 0.01413 -0.04969
Nb4 0.00956 -0.01282 0.03357
Sn1 -0.04277 0.00878 -0.01007
Sn2 0.00281 0.00293 0.00254

O7 moved by 0.00549 0.01396 -0.00002
O1 -0.00051 0.00301 0.00137
O2 -0.01104 0.00685 -0.00491
O3 -0.01435 0.00449 -0.00562
O4 0.02389 0.00755 0.00481
O5 0.00352 -0.00202 -0.00208
O6 0.00050 0.00022 -0.00278
O7 -0.03071 -0.04844 -0.00474
O8 -0.00309 0.00275 0.00696
O9 -0.00193 0.00260 -0.00437
O10 0.00557 0.00898 -0.00025
O11 0.00003 -0.00029 0.00262
O12 -0.00215 0.00108 0.00363
O13 0.00068 -0.00057 0.00051
O14 -0.00376 0.00449 -0.00281
O15 -0.00133 -0.00289 0.00153
O16 -0.00127 0.00509 -0.00413
O17 0.00246 0.00315 -0.00115
O18 0.00559 -0.00119 0.00277
O19 -0.00058 -0.00028 -0.00332
O20 0.00362 -0.00114 -0.00796
O21 -0.00192 0.00070 0.00344
O22 -0.00147 -0.00007 0.00502
O23 0.00183 -0.00006 -0.00069
O24 0.00417 -0.00546 0.00219
O25 -0.00108 -0.00090 0.00019
O26 -0.00414 0.00203 0.00451
O27 0.01023 -0.00627 0.00007
O28 0.00370 -0.00574 -0.00103
O29 -0.00320 -0.00390 0.00211
O30 -0.00493 -0.00015 -0.00369
O31 0.00284 0.00547 -0.00019
O32 0.00144 0.00131 0.00500
O33 0.00597 -0.00137 -0.00221
O34 0.00578 -0.00457 -0.01406
O35 -0.00344 0.00196 0.00357
O36 -0.00411 0.00414 0.01028
O37 -0.00159 0.00441 -0.00985
O38 0.00154 -0.00081 -0.00358
O39 0.00069 -0.00440 0.01155
O40 -0.00424 -0.00049 -0.00100
O41 0.00029 0.00042 0.00075
O42 -0.00040 0.01161 0.00172
V1 -0.00238 -0.00643 0.00097
V2 0.00714 -0.00198 0.00504
V3 0.01609 0.04390 -0.00432
V4 -0.00172 -0.00419 -0.00651
V5 0.00172 -0.00229 0.00341
V6 0.00363 -0.01056 0.00676
V7 -0.00113 -0.00050 -0.00197
V8 -0.00094 -0.00100 0.00073
V9 -0.00151 -0.00372 -0.00420
V10 -0.00177 -0.00142 0.00251
V11 -0.00156 0.00017 -0.00366
V12 -0.00892 -0.00986 -0.00768
Nb1 0.00022 -0.01146 -0.00297
Nb2 -0.00271 0.00187 0.00682
Nb3 -0.00895 0.01430 -0.00750
Nb4 0.00424 -0.00697 0.01423
Sn1 0.01398 0.00948 0.00431
Sn2 0.00151 -0.00065 -0.00017

O7 moved by -0.00549 -0.01396 0.00002
O1 -0.00190 -0.00287 0.00044
O2 -0.00354 -0.01172 -0.00042
O3 0.01809 -0.00547 -0.00119
O4 -0.01092 -0.00849 0.00176
O5 -0.00063 -0.00079 -0.00211
O6 0.00120 -0.00282 -0.00244
O7 0.02688 0.05377 0.01008
O8 -0.00267 0.00175 0.00583
O9 0.00095 -0.00001 -0.00070
O10 0.00601 -0.01262 -0.00342
O11 -0.00045 -0.00139 0.00064
O12 -0.00348 0.00166 -0.00009
O13 -0.00027 -0.00162 0.00105
O14 -0.00380 0.00556 -0.00238
O15 -0.00120 0.00093 0.00369
O16 -0.00172 0.00518 -0.00423
O17 0.00148 -0.00060 -0.00151
O18 0.00576 -0.00198 0.00295
O19 -0.00176 0.00033 -0.00347
O20 -0.00141 -0.00137 0.00137
O21 -0.00145 -0.00006 0.00321
O22 -0.00291 0.00075 0.00735
O23 0.00125 -0.00006 0.00050
O24 0.00106 0.00045 -0.00642
O25 -0.00057 -0.00114 0.00109
O26 -0.00407 0.00188 0.00529
O27 -0.01158 0.00555 -0.00206
O28 0.00117 -0.00634 0.00547
O29 -0.00284 -0.00392 0.00185
O30 -0.00807 -0.00443 -0.00374
O31 0.00246 0.00561 -0.00003
O32 0.00582 0.00383 0.00108
O33 0.00947 -0.00273 -0.00245
O34 0.00656 -0.00424 -0.01510
O35 -0.00539 0.00190 0.00277
O36 -0.00692 0.00515 0.01394
O37 -0.00131 0.00400 -0.00830
O38 0.00201 -0.00148 -0.00250
O39 0.00519 -0.00104 0.00676
O40 -0.00159 0.00563 0.00078
O41 0.00111 0.00095 -0.00013
O42 0.00243 -0.00817 0.00037
V1 0.00696 0.00169 -0.00200
V2 0.00996 0.00515 0.00084
V3 -0.01703 -0.03479 0.00050
V4 -0.00269 -0.00326 -0.00708
V5 0.00156 -0.00594 0.00196
V6 0.00599 0.01633 -0.00165
V7 -0.00070 0.00323 0.00201
V8 0.00142 -0.00137 -0.00057
V9 -0.00202 0.00082 0.00193
V10 -0.00420 0.00075 0.00026
V11 0.00016 0.00099 -0.00364
V12 0.00341 0.00389 -0.00563
Nb1 -0.00086 0.00449 -0.00235
Nb2 0.00102 0.00099 -0.00250
Nb3 -0.01241 0.00284 -0.01269
Nb4 0.00486 -0.00910 0.01657
Sn1 -0.01579 -0.00666 -0.00265
Sn2 0.00194 0.00041 0.00103

O7 moved by 0.00575 -0.00143 0.01378
O1 -0.00190 -0.00036 0.00084
O2 -0.01175 -0.02486 -0.00135
O3 -0.01147 -0.03162 -0.01999
O4 0.02453 0.01229 0.00229
O5 0.01348 -0.00531 -0.00123
O6 -0.00240 -0.00186 0.00092
O7 -0.26761 0.09233 -0.08135
O8 -0.00013 -0.00036 0.00104
O9 0.00191 -0.00068 -0.00026
O10 0.00258 0.00065 -0.01004
O11 -0.00431 -0.00018 -0.00251
O12 -0.00078 0.00058 0.00432
O13 0.00012 -0.00169 0.00121
O14 -0.00192 -0.00265 -0.00336
O15 -0.00296 -0.00099 0.00443
O16 0.00235 0.00801 -0.00332
O17 0.00141 0.00097 -0.00108
O18 0.00655 -0.00134 0.00335
O19 -0.00120 0.00040 -0.00339
O20 -0.00275 -0.00086 0.00196
O21 -0.00307 0.00194 0.00371
O22 -0.00255 0.00014 0.00623
O23 -0.00117 0.00129 -0.00459
O24 0.02110 -0.00647 0.03104
O25 0.00014 -0.00180 0.00318
O26 -0.00378 0.00168 0.00692
O27 0.02104 0.02757 -0.01757
O28 -0.00008 -0.00550 0.00473
O29 -0.00284 -0.00784 0.00193
O30 -0.00825 -0.00359 -0.00391
O31 0.00428 0.00970 0.00202
O32 0.00060 0.00346 0.00597
O33 0.01144 -0.00368 -0.00232
O34 0.00195 -0.00209 -0.00580
O35 -0.00667 0.00273 0.00316
O36 0.00161 0.00188 0.00568
O37 -0.00072 0.00428 -0.00733
O38 0.00205 -0.00119 -0.00097
O39 0.03559 -0.01632 0.03485
O40 -0.00497 0.00355 -0.01446
O41 0.00064 0.00181 0.00043
O42 0.00113 -0.00108 0.00070
V1 -0.01321 -0.00960 0.00737
V2 0.01261 0.00290 -0.00006
V3 0.15591 -0.05569 0.05420
V4 -0.00647 0.00100 -0.00555
V5 0.00331 -0.00605 0.00086
V6 0.02067 0.01331 0.00746
V7 0.00103 -0.00167 0.00182
V8 -0.01328 0.00113 -0.01089
V9 -0.00162 -0.00192 0.00016
V10 -0.00630 0.00390 0.00060
V11 -0.00027 -0.00155 -0.00755
V12 -0.01596 -0.00339 -0.00450
Nb1 0.00538 0.01307 -0.00164
Nb2 0.00410 0.00199 -0.00124
Nb3 0.00151 0.00447 -0.00919
Nb4 -0.00207 -0.00332 -0.00083
Sn1 0.04267 -0.00871 0.02467
Sn2 0.00078 -0.00280 -0.00179

O7 moved by -0.00575 0.00143 -0.01378
O1 -0.00048 0.00056 0.00105
O2 -0.00319 0.01974 -0.00400
O3 0.01567 0.03036 0.01318
O4 -0.01181 -0.01316 0.00422
O5 -0.01064 0.00253 -0.00293
O6 0.00416 -0.00077 -0.00607
O7 0.26515 -0.08928 0.08451
O8 -0.00578 0.00491 0.01203
O9 -0.00251 0.00310 -0.00415
O10 0.00893 -0.00388 0.00538
O11 0.00392 -0.00151 0.00580
O12 -0.00490 0.00220 -0.00097
O13 0.00029 -0.00051 0.00034
O14 -0.00554 0.01234 -0.00188
O15 0.00045 -0.00063 0.00085
O16 -0.00528 0.00226 -0.00509
O17 0.00250 0.00152 -0.00167
O18 0.00497 -0.00173 0.00234
O19 -0.00101 -0.00028 -0.00336
O20 0.00515 -0.00172 -0.00892
O21 -0.00028 -0.00130 0.00290
O22 -0.00187 0.00055 0.00605
O23 0.00423 -0.00139 0.00435
O24 -0.01542 0.00144 -0.03443
O25 -0.00216 -0.00009 -0.00256
O26 -0.00437 0.00214 0.00395
O27 -0.02201 -0.02848 0.01556
O28 0.00494 -0.00661 -0.00025
O29 -0.00279 0.00077 0.00202
O30 -0.00472 -0.00125 -0.00339
O31 0.00060 0.00049 -0.00226
O32 0.00665 0.00190 0.00012
O33 0.00495 -0.00061 -0.00212
O34 0.01025 -0.00646 -0.02284
O35 -0.00299 0.00134 0.00299
O36 -0.01250 0.00727 0.01815
O37 -0.00182 0.00378 -0.01003
O38 0.00157 -0.00119 -0.00522
O39 -0.03115 0.01156 -0.01766
O40 -0.00095 0.00169 0.01432
O41 0.00060 -0.00052 0.00024
O42 0.00082 0.00478 0.00141
V1 0.01768 0.00472 -0.00845
V2 0.00428 0.00048 0.00588
V3 -0.16378 0.06792 -0.05622
V4 0.00169 -0.00816 -0.00856
V5 -0.00006 -0.00234 0.00398
V6 -0.01055 -0.00787 -0.00172
V7 -0.00278 0.00449 -0.00170
V8 0.01390 -0.00339 0.01106
V9 -0.00208 -0.00098 -0.00263
V10 -0.00013 -0.00476 0.00157
V11 -0.00077 0.00299 0.00083
V12 0.01048 -0.00274 -0.00867
Nb1 -0.00631 -0.01976 -0.00421
Nb2 -0.00551 0.00068 0.00618
Nb3 -0.02253 0.01255 -0.01107
Nb4 0.01106 -0.01256 0.03141
Sn1 -0.03874 0.01035 -0.02257
Sn2 0.00250 0.00252 0.00288

O8 moved by 0.01500 -0.00001 0.00001
O1 0.00749 0.02633 -0.00754
O2 -0.00439 -0.00240 -0.00050
O3 -0.00298 -0.02071 -0.00801
O4 0.00839 0.00019 0.00347
O5 -0.00674 0.00146 -0.00150
O6 0.02595 -0.01039 -0.03891
O7 0.00417 -0.00042 0.00333
O8 -0.19148 0.05116 0.18450
O9 -0.01501 0.00573 -0.00951
O10 0.00755 -0.00192 0.00192
O11 0.03734 -0.01745 0.01113
O12 -0.00070 0.00315 0.00754
O13 0.00200 0.00106 -0.00084
O14 0.00257 -0.04155 -0.00642
O15 -0.00024 0.00193 0.00400
O16 -0.00571 0.00096 -0.00425
O17 0.00605 0.00786 0.00237
O18 0.04084 0.01814 -0.00864
O19 -0.00783 0.00615 -0.00484
O20 0.00335 -0.00127 -0.00325
O21 0.01212 -0.00369 0.00608
O22 -0.00310 0.00127 0.00835
O23 0.00542 0.00090 0.00516
O24 0.00480 -0.00497 0.00531
O25 0.00353 -0.00165 0.00247
O26 -0.03329 0.01553 -0.03185
O27 0.00084 0.00123 -0.00157
O28 0.00343 -0.01063 0.00100
O29 -0.00325 -0.00262 0.00157
O30 -0.00013 0.00422 -0.00611
O31 0.00231 0.00278 -0.00199
O32 -0.00127 -0.00345 0.00095
O33 -0.00229 0.00081 -0.00541
O34 0.01036 -0.00670 -0.01988
O35 0.00383 -0.00047 0.00153
O36 -0.00629 0.00459 0.01190
O37 -0.00060 0.00363 -0.00784
O38 0.00057 0.00152 -0.01278
O39 -0.00057 -0.00200 0.00292
O40 -0.00350 0.00254 -0.00234
O41 -0.00625 -0.00821 0.00642
O42 0.00257 0.00083 0.00190
V1 0.00622 -0.01838 -0.00980
V2 -0.00105 0.00214 0.02018
V3 -0.00371 0.01346 0.00532
V4 0.12822 -0.03269 -0.10279
V5 0.01029 -0.00508 -0.00165
V6 -0.00274 0.00427 -0.00167
V7 -0.01581 0.01205 -0.02768
V8 0.00173 0.00054 0.00455
V9 -0.00183 -0.00005 0.01574
V10 0.00444 -0.00562 0.00924
V11 -0.00756 0.00218 -0.00013
V12 -0.00650 -0.00365 -0.01054
Nb1 0.01425 -0.00305 0.00132
Nb2 -0.01059 -0.00403 -0.00358
Nb3 -0.00618 0.01279 -0.00724
Nb4 -0.00050 0.01595 0.01700
Sn1 0.00038 0.00219 -0.00255
Sn2 -0.00892 -0.01651 0.00440

O8 moved by -0.01500 0.00001 -0.00001
O1 -0.00992 -0.02597 0.00933
O2 -0.01063 -0.00250 -0.00485
O3 0.00690 0.01967 0.00132
O4 0.00427 -0.00119 0.00310
O5 0.00960 -0.00429 -0.00262
O6 -0.02424 0.00785 0.03411
O7 -0.00602 0.00416 0.00208
O8 0.18792 -0.04782 -0.17644
O9 0.01452 -0.00331 0.00548
O10 0.00389 -0.00143 -0.00713
O11 -0.03701 0.01539 -0.00796
O12 -0.00497 -0.00037 -0.00421
O13 -0.00163 -0.00330 0.00241
O14 -0.01004 0.05152 0.00114
O15 -0.00226 -0.00360 0.00123
O16 0.00272 0.00926 -0.00418
O17 -0.00206 -0.00529 -0.00509
O18 -0.02992 -0.02132 0.01482
O19 0.00560 -0.00601 -0.00196
O20 -0.00084 -0.00136 -0.00393
O21 -0.01543 0.00430 0.00054
O22 -0.00126 -0.00060 0.00381
O23 -0.00240 -0.00102 -0.00540
O24 0.00047 -0.00005 -0.00953
O25 -0.00556 -0.00023 -0.00189
O26 0.02581 -0.01205 0.04384
O27 -0.00196 -0.00209 -0.00041
O28 0.00143 -0.00151 0.00349
O29 -0.00246 -0.00465 0.00234
O30 -0.01301 -0.00938 -0.00114
O31 0.00265 0.00765 0.00182
O32 0.00873 0.00920 0.00513
O33 0.01922 -0.00523 0.00103
O34 0.00190 -0.00191 -0.00894
O35 -0.01387 0.00466 0.00464
O36 -0.00466 0.00461 0.01206
O37 -0.00198 0.00449 -0.00967
O38 0.00303 -0.00391 0.00652
O39 0.00599 -0.00316 0.01449
O40 -0.00236 0.00269 0.00237
O41 0.00746 0.00945 -0.00575
O42 -0.00062 0.00305 0.00024
V1 -0.00159 0.01365 0.00861
V2 0.01817 0.00130 -0.01438
V3 -0.00051 -0.00286 -0.00894
V4 -0.13642 0.02758 0.09454
V5 -0.00700 -0.00331 0.00665
V6 0.01291 0.00100 0.00768
V7 0.01404 -0.00918 0.02763
V8 -0.00114 -0.00284 -0.00441
V9 -0.00196 -0.00293 -0.01846
V10 -0.01114 0.00502 -0.00717
V11 0.00671 -0.00090 -0.00667
V12 0.00103 -0.00257 -0.00271
Nb1 -0.01507 -0.00439 -0.00931
Nb2 0.00911 0.00672 0.00875
Nb3 -0.01502 0.00414 -0.01297
Nb4 0.00961 -0.03190 0.01385
Sn1 -0.00092 0.00068 0.00423
Sn2 0.01218 0.01636 -0.00324

O8 moved by 0.00549 0.01396 -0.00002
O1 0.00766 0.00770 -0.01111
O2 -0.00881 -0.00259 -0.00323
O3 -0.00130 0.02073 0.01083
O4 0.00653 0.00024 0.00312
O5 -0.00042 0.00084 -0.00302
O6 -0.00204 0.00279 0.00323
O7 -0.00348 0.00333 0.00241
O8 -0.02713 -0.05403 0.00292
O9 0.00086 -0.00248 0.00243
O10 0.00585 -0.00157 -0.00256
O11 -0.00196 -0.00482 0.00061
O12 -0.00187 0.00161 0.00180
O13 -0.00081 -0.00221 0.00124
O14 -0.01170 0.00477 0.00745
O15 -0.00060 0.00212 0.00335
O16 -0.00062 0.00629 -0.00390
O17 0.00384 -0.00073 -0.00134
O18 0.00843 -0.01067 -0.00928
O19 -0.00177 0.00217 -0.00487
O20 0.00192 -0.00142 -0.00385
O21 -0.00169 0.00023 0.00338
O22 -0.00234 0.00078 0.00736
O23 0.00685 0.00362 0.00019
O24 0.00197 -0.00200 -0.00269
O25 -0.00007 -0.00122 0.00166
O26 -0.00258 -0.00034 0.00547
O27 0.00696 0.00677 -0.00463
O28 0.00212 -0.00472 0.00259
O29 -0.00292 -0.00394 0.00197
O30 -0.00725 -0.00319 -0.00376
O31 0.00270 0.00603 -0.00010
O32 0.00366 0.00262 0.00344
O33 0.00903 -0.00279 -0.00200
O34 0.00524 -0.00354 -0.01306
O35 -0.00474 0.00191 0.00306
O36 -0.00506 0.00480 0.01197
O37 -0.00172 0.00448 -0.00958
O38 0.00215 -0.00131 -0.00217
O39 0.00404 -0.00244 0.01082
O40 -0.00329 0.00280 -0.00031
O41 -0.00169 0.00103 -0.00037
O42 0.00146 0.00024 0.00085
V1 -0.00342 -0.01562 0.00227
V2 0.01042 0.00220 0.00104
V3 -0.00528 -0.00685 -0.00470
V4 0.02148 0.03255 -0.01629
V5 0.00384 -0.00796 0.00395
V6 0.00512 0.00432 0.00374
V7 0.00080 0.00572 0.00068
V8 -0.00023 -0.00191 -0.00094
V9 -0.00199 -0.00091 -0.00168
V10 -0.00397 0.00111 -0.00048
V11 -0.00002 0.00100 -0.00405
V12 -0.00459 -0.00326 -0.00702
Nb1 0.00089 0.01486 0.00776
Nb2 -0.00633 -0.00018 -0.00064
Nb3 -0.01015 0.00728 -0.01136
Nb4 0.00581 -0.01280 0.01394
Sn1 0.00312 -0.00075 0.00256
Sn2 -0.00093 -0.00070 0.00080

O8 moved by -0.00549 -0.01396 0.00002
O1 -0.00988 -0.00750 0.01265
O2 -0.00603 -0.00216 -0.00214
O3 0.00543 -0.02220 -0.01799
O4 0.00611 -0.00126 0.00343
O5 0.00325 -0.00360 -0.00116
O6 0.00354 -0.00532 -0.00804
O7 0.00175 0.00041 0.00300
O8 0.02011 0.05837 0.01103
O9 -0.00159 0.00500 -0.00711
O10 0.00572 -0.00177 -0.00144
O11 0.00145 0.00316 0.00266
O12 -0.00382 0.00117 0.00161
O13 0.00120 -0.00002 0.00032
O14 0.00398 0.00528 -0.01248
O15 -0.00190 -0.00384 0.00191
O16 -0.00236 0.00397 -0.00449
O17 0.00010 0.00322 -0.00137
O18 0.00290 0.00773 0.01514
O19 -0.00050 -0.00210 -0.00187
O20 0.00040 -0.00113 -0.00295
O21 -0.00164 0.00041 0.00326
O22 -0.00204 -0.00010 0.00494
O23 -0.00363 -0.00362 -0.00036
O24 0.00331 -0.00300 -0.00147
O25 -0.00176 -0.00075 -0.00072
O26 -0.00572 0.00431 0.00461
O27 -0.00815 -0.00766 0.00268
O28 0.00273 -0.00731 0.00191
O29 -0.00284 -0.00330 0.00199
O30 -0.00576 -0.00153 -0.00362
O31 0.00232 0.00437 -0.00016
O32 0.00360 0.00263 0.00265
O33 0.00665 -0.00135 -0.00256
O34 0.00700 -0.00507 -0.01574
O35 -0.00427 0.00199 0.00319
O36 -0.00588 0.00439 0.01194
O37 -0.00095 0.00368 -0.00799
O38 0.00145 -0.00102 -0.00395
O39 0.00145 -0.00276 0.00658
O40 -0.00257 0.00239 0.00010
O41 0.00302 0.00029 0.00103
O42 0.00053 0.00328 0.00125
V1 0.00798 0.01078 -0.00329
V2 0.00664 0.00101 0.00473
V3 0.00105 0.01750 0.00112
V4 -0.02398 -0.04058 -0.00006
V5 -0.00062 -0.00037 0.00102
V6 0.00466 0.00128 0.00160
V7 -0.00262 -0.00291 -0.00055
V8 0.00085 -0.00041 0.00112
V9 -0.00160 -0.00194 -0.00063
V10 -0.00213 -0.00200 0.00285
V11 -0.00131 0.00050 -0.00288
V12 -0.00089 -0.00279 -0.00615
Nb1 -0.00229 -0.02109 -0.01186
Nb2 0.00467 0.00295 0.00526
Nb3 -0.01103 0.00976 -0.00879
Nb4 0.00332 -0.00327 0.01675
Sn1 -0.00374 0.00352 -0.00074
Sn2 0.00431 0.00039 0.00017

O8 moved by 0.00575 -0.00143 0.01378
O1 -0.01531 -0.03034 0.00455
O2 -0.00727 -0.00350 -0.00433
O3 0.00277 0.03193 0.00295
O4 0.00522 -0.00107 0.00260
O5 0.00813 -0.00442 -0.00289
O6 -0.03215 0.01200 0.05228
O7 -0.00736 0.00484 0.00179
O8 0.08572 -0.04050 -0.23286
O9 0.02236 -0.00538 0.04592
O10 0.00418 -0.00137 -0.00816
O11 -0.01081 0.00279 -0.01963
O12 -0.00459 -0.00012 -0.00738
O13 -0.00627 -0.00784 0.00529
O14 -0.01143 0.05475 -0.00238
O15 -0.00199 -0.00430 0.00074
O16 0.00291 0.00897 -0.00386
O17 0.00676 0.00094 -0.00182
O18 -0.02652 -0.03008 -0.00680
O19 0.00320 -0.00593 -0.00183
O20 0.00239 -0.00200 -0.00865
O21 -0.00810 0.00123 0.00243
O22 -0.00261 0.00047 0.00674
O23 -0.00145 0.00388 -0.01108
O24 0.00043 -0.00081 -0.01103
O25 -0.00329 -0.00052 0.00137
O26 -0.00198 -0.00072 0.05973
O27 0.00091 0.00061 -0.00218
O28 0.00074 0.00127 0.00416
O29 -0.00148 -0.00002 0.00539
O30 -0.01456 -0.01101 -0.00069
O31 0.00260 0.00701 0.00212
O32 0.00901 0.00943 0.00581
O33 0.02609 -0.00805 0.00241
O34 0.00176 -0.00170 -0.00706
O35 -0.01521 0.00482 0.00528
O36 -0.00343 0.00512 0.01153
O37 -0.00048 0.00352 -0.00560
O38 0.00379 -0.00400 0.01017
O39 0.00641 -0.00281 0.01498
O40 -0.00216 0.00204 0.00363
O41 0.00512 -0.00101 -0.00013
O42 0.00088 0.00452 -0.00012
V1 0.00016 0.01262 0.01702
V2 0.02357 0.00002 -0.02025
V3 -0.00188 -0.00888 -0.00990
V4 -0.03223 0.00733 0.09006
V5 -0.00203 0.00303 0.00202
V6 0.00650 0.00001 0.01121
V7 -0.00608 0.00219 0.01399
V8 -0.00361 -0.00457 -0.00721
V9 -0.00462 -0.00195 -0.02282
V10 -0.01756 0.00954 -0.02317
V11 0.00914 0.00207 -0.01029
V12 -0.00210 -0.00542 -0.00071
Nb1 -0.00054 0.00149 0.03986
Nb2 0.00249 -0.00051 0.00882
Nb3 -0.01398 0.00308 -0.01682
Nb4 0.01020 -0.03197 0.01346
Sn1 0.00010 0.00283 0.00554
Sn2 0.00955 0.01645 -0.00423

O8 moved by -0.00575 0.00143 -0.01378
O1 0.01308 0.03085 -0.00256
O2 -0.00773 -0.00142 -0.00098
O3 0.00118 -0.03336 -0.00964
O4 0.00744 0.00007 0.00400
O5 -0.00532 0.00160 -0.00122
O6 0.03412 -0.01471 -0.05797
O7 0.00559 -0.00114 0.00365
O8 -0.09129 0.04563 0.24855
O9 -0.02343 0.00792 -0.05134
O10 0.00725 -0.00198 0.00294
O11 0.01020 -0.00436 0.02303
O12 -0.00105 0.00292 0.01081
O13 0.00679 0.00574 -0.00380
O14 0.00406 -0.04513 -0.00303
O15 -0.00051 0.00263 0.00449
O16 -0.00593 0.00124 -0.00458
O17 -0.00284 0.00151 -0.00094
O18 0.03809 0.02692 0.01215
O19 -0.00546 0.00610 -0.00498
O20 0.00012 -0.00064 0.00149
O21 0.00470 -0.00056 0.00414
O22 -0.00170 0.00018 0.00533
O23 0.00446 -0.00406 0.01092
O24 0.00485 -0.00421 0.00687
O25 0.00125 -0.00136 -0.00087
O26 -0.00642 0.00470 -0.04742
O27 -0.00210 -0.00153 0.00024
O28 0.00413 -0.01351 0.00031
O29 -0.00426 -0.00743 -0.00156
O30 0.00143 0.00582 -0.00658
O31 0.00237 0.00349 -0.00229
O32 -0.00152 -0.00360 0.00022
O33 -0.00939 0.00372 -0.00682
O34 0.01055 -0.00696 -0.02187
O35 0.00518 -0.00060 0.00086
O36 -0.00758 0.00410 0.01252
O37 -0.00213 0.00466 -0.01203
O38 -0.00023 0.00165 -0.01666
O39 -0.00100 -0.00241 0.00246
O40 -0.00368 0.00319 -0.00358
O41 -0.00383 0.00233 0.00076
O42 0.00105 -0.00062 0.00229
V1 0.00452 -0.01739 -0.01834
V2 -0.00656 0.00349 0.02633
V3 -0.00232 0.01965 0.00630
V4 0.02426 -0.01312 -0.10143
V5 0.00531 -0.01148 0.00307
V6 0.00366 0.00526 -0.00529
V7 0.00442 0.00061 -0.01368
V8 0.00425 0.00232 0.00741
V9 0.00084 -0.00110 0.02018
V10 0.01108 -0.01027 0.02570
V11 -0.01007 -0.00090 0.00358
V12 -0.00334 -0.00080 -0.01268
Nb1 0.00287 -0.01023 -0.05057
Nb2 -0.00396 0.00332 -0.00360
Nb3 -0.00729 0.01386 -0.00334
Nb4 -0.00116 0.01621 0.01746
Sn1 -0.00066 0.00006 -0.00395
Sn2 -0.00631 -0.01686 0.00549

O9 moved by 0.01500 -0.00001 0.00001
O1 0.01625 0.03805 0.01230
O2 -0.00524 -0.00755 -0.00580
O3 -0.00277 -0.03567 -0.00492
O4 0.01115 0.00240 0.00288
O5 -0.00760 0.00221 -0.00313
O6 0.04245 -0.01854 -0.04090
O7 0.00472 -0.00197 0.00250
O8 -0.01815 0.00963 0.03889
O9 -0.22801 0.04871 -0.11676
O10 0.00793 -0.00239 -0.00768
O11 0.03757 -0.01069 0.03932
O12 -0.00437 0.00297 -0.00443
O13 -0.03410 -0.02505 0.00609
O14 -0.00495 0.00878 -0.00176
O15 -0.00054 -0.00052 0.00371
O16 -0.00228 0.00388 -0.00437
O17 0.00407 0.00918 0.00304
O18 0.00389 -0.00241 0.00245
O19 0.00076 -0.00099 -0.00294
O20 0.00613 -0.00239 -0.00868
O21 0.00441 -0.00252 0.00521
O22 -0.00225 -0.00005 0.00847
O23 0.00640 -0.00074 0.00706
O24 0.00293 -0.00334 -0.00131
O25 0.00263 -0.00275 0.00723
O26 -0.00073 0.00065 0.01816
O27 0.00149 0.00161 -0.00247
O28 0.00421 -0.01539 0.00076
O29 -0.00279 0.03152 0.01811
O30 0.00312 0.00403 -0.00390
O31 0.00156 -0.00012 -0.00202
O32 0.00307 -0.00063 0.00362
O33 0.03985 -0.01704 0.01836
O34 0.00296 -0.00192 -0.00848
O35 -0.01093 0.00487 0.00241
O36 0.00136 0.01006 0.00587
O37 0.00344 0.00237 -0.00053
O38 -0.00152 0.00031 -0.00951
O39 -0.00469 0.00109 -0.00268
O40 -0.00185 -0.00050 0.00032
O41 -0.00534 -0.00597 0.00599
O42 0.00717 0.00324 -0.00187
V1 0.00614 -0.02232 -0.01155
V2 -0.00786 0.00551 0.02758
V3 -0.00215 0.01911 0.01460
V4 0.00546 -0.00618 -0.02464
V5 0.00149 -0.00044 -0.00685
V6 -0.00405 0.00581 0.01288
V7 -0.00547 0.00512 -0.02820
V8 -0.00077 -0.01439 -0.00145
V9 -0.01803 -0.00142 -0.00707
V10 0.03135 -0.00165 -0.02158
V11 0.01513 0.01317 -0.00973
V12 -0.01251 -0.01129 0.00382
Nb1 0.12544 -0.03446 0.06885
Nb2 -0.01178 -0.00014 -0.00251
Nb3 -0.01089 0.01889 -0.01164
Nb4 0.00786 -0.00911 0.01095
Sn1 0.00052 0.00478 0.00327
Sn2 -0.00123 0.00256 0.00463

O9 moved by -0.01500 0.00001 -0.00001
O1 -0.01838 -0.03715 -0.01031
O2 -0.00947 0.00284 0.00042
O3 0.00651 0.03420 -0.00201
O4 0.00155 -0.00343 0.00367
O5 0.01035 -0.00498 -0.00106
O6 -0.03993 0.01553 0.03489
O7 -0.00638 0.00570 0.00292
O8 0.01197 -0.00494 -0.02569
O9 0.21667 -0.04272 0.10344
O10 0.00367 -0.00101 0.00401
O11 -0.03714 0.00884 -0.03547
O12 -0.00129 -0.00020 0.00783
O13 0.03419 0.02250 -0.00415
O14 -0.00263 0.00132 -0.00341
O15 -0.00197 -0.00138 0.00153
O16 -0.00075 0.00634 -0.00402
O17 -0.00009 -0.00650 -0.00565
O18 0.00742 -0.00077 0.00325
O19 -0.00307 0.00106 -0.00384
O20 -0.00381 -0.00014 0.00195
O21 -0.00767 0.00311 0.00146
O22 -0.00202 0.00069 0.00378
O23 -0.00324 0.00060 -0.00715
O24 0.00234 -0.00166 -0.00290
O25 -0.00422 0.00066 -0.00584
O26 -0.00736 0.00331 -0.00818
O27 -0.00274 -0.00255 0.00052
O28 0.00067 0.00316 0.00372
O29 -0.00303 -0.03901 -0.01397
O30 -0.01615 -0.00874 -0.00353
O31 0.00362 0.01078 0.00179
O32 0.00434 0.00604 0.00239
O33 -0.02448 0.01305 -0.02355
O34 0.00929 -0.00674 -0.02043
O35 0.00237 -0.00108 0.00408
O36 -0.01229 -0.00085 0.01808
O37 -0.00630 0.00586 -0.01728
O38 0.00500 -0.00253 0.00325
O39 0.01037 -0.00632 0.02031
O40 -0.00392 0.00555 -0.00049
O41 0.00663 0.00725 -0.00528
O42 -0.00522 0.00023 0.00397
V1 -0.00140 0.01740 0.01037
V2 0.02494 -0.00226 -0.02133
V3 -0.00208 -0.00837 -0.01823
V4 -0.00976 -0.00130 0.01084
V5 0.00178 -0.00781 0.01199
V6 0.01355 -0.00019 -0.00762
V7 0.00356 -0.00232 0.02785
V8 0.00136 0.01195 0.00160
V9 0.01440 -0.00159 0.00477
V10 -0.03794 0.00107 0.02431
V11 -0.01642 -0.01144 0.00234
V12 0.00689 0.00529 -0.01693
Nb1 -0.11625 0.02397 -0.06610
Nb2 0.00984 0.00299 0.00690
Nb3 -0.01067 -0.00170 -0.00858
Nb4 0.00137 -0.00695 0.01974
Sn1 -0.00122 -0.00193 -0.00136
Sn2 0.00462 -0.00275 -0.00363

O9 moved by 0.00549 0.01396 -0.00002
O1 0.01469 0.01501 0.01142
O2 -0.01143 -0.00256 -0.00174
O3 -0.00801 0.01447 -0.00875
O4 0.00822 0.00138 0.00314
O5 -0.00143 0.00030 -0.00213
O6 -0.00055 -0.00562 -0.00273
O7 -0.00350 0.00363 0.00293
O8 -0.00410 -0.00054 0.00893
O9 -0.03860 -0.05523 0.00954
O10 0.00603 -0.00184 -0.00182
O11 0.00314 0.00138 0.00347
O12 -0.00278 0.00221 -0.00046
O13 -0.00106 0.00055 -0.01219
O14 -0.00389 0.00527 -0.00242
O15 -0.00095 0.00044 0.00275
O16 -0.00145 0.00544 -0.00430
O17 0.00188 0.00017 -0.00153
O18 0.00526 -0.00218 0.00245
O19 -0.00144 0.00021 -0.00367
O20 0.00201 -0.00156 -0.00413
O21 -0.00088 -0.00015 0.00321
O22 -0.00220 0.00047 0.00631
O23 0.00289 -0.00028 0.00263
O24 0.00232 -0.00216 -0.00235
O25 -0.00115 -0.00060 -0.00058
O26 -0.00399 0.00201 0.00531
O27 0.00450 0.00482 -0.00346
O28 0.00226 -0.00550 0.00238
O29 0.00017 -0.01490 0.01519
O30 -0.00664 -0.00292 -0.00331
O31 0.00255 0.00682 0.00009
O32 0.00348 0.00279 0.00307
O33 0.00642 -0.00363 -0.00245
O34 0.00593 -0.00395 -0.01366
O35 -0.00316 0.00158 0.00310
O36 -0.00015 0.00967 0.01138
O37 -0.00095 0.00406 -0.00790
O38 0.00177 -0.00139 -0.00318
O39 0.00303 -0.00212 0.00987
O40 -0.00398 0.00398 -0.00048
O41 -0.00001 -0.00005 0.00064
O42 0.00441 -0.00274 -0.00009
V1 0.00131 -0.01470 -0.00593
V2 0.00865 0.00198 0.00260
V3 -0.00268 -0.00543 -0.00512
V4 -0.00123 -0.00317 -0.00730
V5 0.00202 -0.00467 0.00209
V6 0.00519 0.00819 0.00378
V7 -0.00103 0.00347 -0.00103
V8 -0.00040 -0.00423 -0.00383
V9 -0.00232 -0.00082 -0.00155
V10 0.00211 0.04452 -0.02621
V11 -0.00394 -0.00230 -0.00135
V12 -0.01010 -0.00447 -0.00169
Nb1 0.02636 0.00713 0.01086
Nb2 -0.00216 0.00131 0.00213
Nb3 -0.00959 0.00761 -0.00998
Nb4 0.00495 -0.00869 0.01485
Sn1 0.00297 -0.00261 0.00083
Sn2 0.00123 0.00013 0.00229

O9 moved by -0.00549 -0.01396 0.00002
O1 -0.01670 -0.01463 -0.00936
O2 -0.00343 -0.00217 -0.00361
O3 0.01218 -0.01584 0.00204
O4 0.00439 -0.00242 0.00342
O5 0.00426 -0.00309 -0.00203
O6 0.00216 0.00306 -0.00238
O7 0.00174 0.00011 0.00247
O8 -0.00172 0.00504 0.00389
O9 0.03898 0.05864 -0.01542
O10 0.00557 -0.00148 -0.00213
O11 -0.00381 -0.00296 -0.00047
O12 -0.00290 0.00055 0.00389
O13 0.00148 -0.00276 0.01345
O14 -0.00364 0.00469 -0.00278
O15 -0.00155 -0.00213 0.00253
O16 -0.00154 0.00481 -0.00408
O17 0.00203 0.00227 -0.00120
O18 0.00615 -0.00097 0.00325
O19 -0.00081 -0.00011 -0.00308
O20 0.00028 -0.00097 -0.00262
O21 -0.00252 0.00079 0.00340
O22 -0.00220 0.00022 0.00600
O23 0.00021 0.00015 -0.00277
O24 0.00296 -0.00285 -0.00179
O25 -0.00072 -0.00134 0.00145
O26 -0.00420 0.00185 0.00484
O27 -0.00566 -0.00569 0.00149
O28 0.00260 -0.00656 0.00211
O29 -0.00588 0.00772 -0.01146
O30 -0.00629 -0.00171 -0.00407
O31 0.00245 0.00356 -0.00035
O32 0.00371 0.00235 0.00304
O33 0.00949 -0.00060 -0.00211
O34 0.00632 -0.00466 -0.01514
O35 -0.00590 0.00231 0.00315
O36 -0.01092 -0.00065 0.01246
O37 -0.00172 0.00408 -0.00965
O38 0.00183 -0.00096 -0.00292
O39 0.00244 -0.00305 0.00750
O40 -0.00191 0.00123 0.00022
O41 0.00135 0.00140 -0.00001
O42 -0.00247 0.00628 0.00219
V1 0.00332 0.00986 0.00476
V2 0.00830 0.00124 0.00318
V3 -0.00154 0.01610 0.00161
V4 -0.00334 -0.00419 -0.00645
V5 0.00121 -0.00369 0.00289
V6 0.00462 -0.00261 0.00154
V7 -0.00074 -0.00067 0.00128
V8 0.00101 0.00194 0.00408
V9 -0.00131 -0.00202 -0.00083
V10 -0.00792 -0.04622 0.03117
V11 0.00263 0.00375 -0.00551
V12 0.00472 -0.00156 -0.01152
Nb1 -0.02893 -0.01405 -0.01747
Nb2 0.00061 0.00144 0.00249
Nb3 -0.01150 0.00947 -0.01012
Nb4 0.00417 -0.00733 0.01582
Sn1 -0.00357 0.00535 0.00097
Sn2 0.00216 -0.00036 -0.00133

O9 moved by 0.00575 -0.00143 0.01378
O1 0.01941 0.04632 0.00967
O2 -0.01134 -0.00645 -0.00572
O3 0.00350 -0.06280 -0.00797
O4 0.00995 0.00159 0.00247
O5 -0.00908 0.00332 -0.00353
O6 0.02607 -0.01152 -0.04718
O7 0.00806 -0.00446 0.00159
O8 -0.01671 0.01345 0.07354
O9 -0.19422 0.07752 -0.35922
O10 0.00688 -0.00213 -0.02060
O11 0.04774 -0.01481 0.05549
O12 -0.00599 0.00225 -0.00465
O13 -0.05898 -0.05192 0.02745
O14 -0.00580 0.01249 -0.00050
O15 -0.00015 0.00016 0.00493
O16 -0.00202 0.00401 -0.00359
O17 0.00523 0.01272 0.00578
O18 0.00223 -0.00381 0.00406
O19 0.00249 -0.00189 -0.00159
O20 0.00588 -0.00171 -0.00695
O21 0.00587 -0.00331 0.00669
O22 -0.00265 -0.00032 0.01078
O23 0.00929 -0.00126 0.01081
O24 0.00357 -0.00357 0.00130
O25 0.00569 -0.00491 0.01414
O26 0.00283 -0.00130 0.03478
O27 0.00109 0.00079 -0.00256
O28 0.00411 -0.01414 0.00070
O29 0.00205 0.06207 0.03422
O30 0.00398 0.00345 -0.00320
O31 0.00066 -0.00701 -0.00408
O32 0.00335 -0.00194 0.00395
O33 0.08298 -0.03255 0.01018
O34 0.00039 0.00017 -0.00380
O35 -0.01929 0.00695 0.00217
O36 0.00158 0.00648 -0.00088
O37 0.00673 0.00116 0.00525
O38 -0.00151 0.00011 -0.00667
O39 -0.00961 0.00415 -0.01293
O40 -0.00189 -0.00166 -0.00265
O41 -0.00778 -0.00892 0.00910
O42 0.00160 0.00629 -0.00154
V1 0.00537 -0.02699 -0.01516
V2 -0.00674 0.00378 0.02400
V3 -0.00223 0.03173 0.02901
V4 0.01170 -0.00813 -0.04862
V5 0.00030 0.00115 -0.01386
V6 0.00535 0.00081 0.02049
V7 -0.00720 0.00620 -0.03912
V8 -0.00338 -0.02218 0.00282
V9 -0.02868 0.00114 -0.01171
V10 0.04024 -0.03399 0.19447
V11 0.03174 0.02903 -0.01713
V12 -0.00625 -0.00720 0.00673
Nb1 0.05241 -0.01664 0.04986
Nb2 -0.01786 -0.00109 -0.01016
Nb3 -0.00963 0.02172 -0.01119
Nb4 0.00944 -0.01126 0.00587
Sn1 0.00026 0.00487 0.00486
Sn2 -0.00101 0.00396 -0.00040

O9 moved by -0.00575 0.00143 -0.01378
O1 -0.02197 -0.04605 -0.00804
O2 -0.00370 0.00124 0.00033
O3 0.00025 0.06131 0.00099
O4 0.00280 -0.00252 0.00417
O5 0.01192 -0.00617 -0.00060
O6 -0.02536 0.00925 0.04259
O7 -0.00979 0.00810 0.00389
O8 0.01029 -0.00854 -0.05884
O9 0.18666 -0.07588 0.37096
O10 0.00420 -0.00137 0.01393
O11 -0.04776 0.01305 -0.05171
O12 0.00033 0.00058 0.00795
O13 0.06055 0.05057 -0.02597
O14 -0.00158 -0.00333 -0.00486
O15 -0.00236 -0.00194 0.00023
O16 -0.00099 0.00623 -0.00493
O17 -0.00131 -0.01018 -0.00861
O18 0.00954 0.00098 0.00157
O19 -0.00486 0.00211 -0.00525
O20 -0.00302 -0.00110 -0.00085
O21 -0.00912 0.00394 -0.00015
O22 -0.00149 0.00092 0.00098
O23 -0.00628 0.00113 -0.01120
O24 0.00169 -0.00146 -0.00562
O25 -0.00782 0.00301 -0.01383
O26 -0.01053 0.00526 -0.02161
O27 -0.00234 -0.00180 0.00065
O28 0.00072 0.00207 0.00383
O29 -0.00782 -0.07180 -0.03122
O30 -0.01785 -0.00975 -0.00393
O31 0.00432 0.01781 0.00410
O32 0.00478 0.00900 0.00185
O33 -0.06743 0.02887 -0.01487
O34 0.01204 -0.00893 -0.02548
O35 0.00883 -0.00259 0.00413
O36 -0.01257 0.00296 0.02533
O37 -0.00949 0.00700 -0.02308
O38 0.00510 -0.00245 0.00011
O39 0.01519 -0.00931 0.03065
O40 -0.00385 0.00680 0.00316
O41 0.00904 0.01026 -0.00850
O42 0.00041 -0.00193 0.00372
V1 -0.00071 0.02244 0.01415
V2 0.02465 -0.00013 -0.01845
V3 -0.00197 -0.02098 -0.03277
V4 -0.01678 0.00140 0.03325
V5 0.00307 -0.00963 0.01912
V6 0.00494 0.00416 -0.01372
V7 0.00541 -0.00342 0.03941
V8 0.00422 0.02030 -0.00293
V9 0.02519 -0.00441 0.00932
V10 -0.05166 0.03804 -0.21417
V11 -0.03278 -0.02809 0.01027
V12 0.00065 0.00057 -0.02017
Nb1 -0.04046 0.00617 -0.05009
Nb2 0.01624 0.00401 0.01609
Nb3 -0.01225 -0.00522 -0.00925
Nb4 -0.00050 -0.00441 0.02544
Sn1 -0.00081 -0.00173 -0.00339
Sn2 0.00420 -0.00444 0.00185

O10 moved by 0.01500 -0.00001 0.00001
O1 0.00381 -0.00120 -0.00283
O2 0.01345 0.00558 0.01639
O3 0.00237 -0.00104 -0.00410
O4 0.00405 -0.00230 0.00288
O5 0.00655 -0.00264 -0.00194
O6 0.00301 -0.00122 -0.00542
O7 -0.00553 0.00338 0.00130
O8 -0.00104 0.00156 0.00392
O9 0.00180 0.00065 -0.00177
O10 -0.17449 0.07704 -0.18520
O11 -0.00106 -0.00016 -0.00072
O12 -0.00186 0.00004 0.00423
O13 0.00350 0.00131 -0.00007
O14 -0.00335 0.00531 -0.00144
O15 -0.00135 0.00107 0.00347
O16 -0.00086 0.00554 -0.00354
O17 0.00125 -0.00010 -0.00086
O18 0.00603 -0.00178 0.00398
O19 -0.00126 0.00009 -0.00294
O20 -0.02850 0.01296 0.01343
O21 -0.00238 0.00040 0.00398
O22 -0.00472 0.00153 0.00966
O23 -0.00145 0.00115 -0.00241
O24 0.00349 -0.00155 0.00049
O25 0.00231 -0.00222 0.00667
O26 -0.00628 0.00136 0.00350
O27 0.00190 -0.00342 -0.00347
O28 0.00195 -0.00288 0.00256
O29 -0.00229 -0.00308 0.00233
O30 -0.00314 0.00677 -0.00038
O31 0.00269 0.00204 -0.00058
O32 -0.00192 -0.00243 0.00319
O33 0.01116 -0.00469 -0.01173
O34 0.00558 -0.00426 -0.01290
O35 0.00862 -0.00182 0.01333
O36 -0.00307 0.00294 0.00865
O37 -0.00110 0.00373 -0.00772
O38 0.00262 -0.00112 0.00037
O39 0.00315 -0.00348 0.00823
O40 -0.00341 0.00399 -0.00499
O41 0.00061 0.00067 0.00028
O42 0.00184 -0.02563 -0.00071
V1 -0.00342 0.00132 0.00661
V2 0.00295 -0.00382 0.00077
V3 0.00030 0.01072 0.00012
V4 -0.00371 -0.00329 -0.00707
V5 0.00178 -0.00486 0.00136
V6 0.16880 -0.06539 0.18817
V7 0.00046 0.00199 0.00158
V8 -0.00095 0.00097 0.00050
V9 0.01900 -0.00465 -0.03008
V10 -0.00747 -0.00089 0.00099
V11 -0.01158 0.00517 -0.00793
V12 -0.00450 0.00880 -0.00474
Nb1 -0.00604 -0.00500 0.00230
Nb2 0.00506 -0.00310 -0.01207
Nb3 -0.00556 0.00759 -0.00877
Nb4 0.00339 -0.00850 0.01178
Sn1 -0.00317 -0.00886 0.00311
Sn2 0.00197 -0.00027 -0.00378

O10 moved by -0.01500 0.00001 -0.00001
O1 -0.00634 0.00134 0.00473
O2 -0.02797 -0.01046 -0.02110
O3 0.00163 -0.00002 -0.00273
O4 0.00864 0.00129 0.00367
O5 -0.00371 -0.00016 -0.00223
O6 -0.00139 -0.00136 0.00039
O7 0.00385 0.00028 0.00413
O8 -0.00486 0.00300 0.00911
O9 -0.00273 0.00193 -0.00315
O10 0.18587 -0.07822 0.17360
O11 0.00066 -0.00153 0.00402
O12 -0.00379 0.00275 -0.00078
O13 -0.00312 -0.00354 0.00162
O14 -0.00418 0.00456 -0.00377
O15 -0.00116 -0.00291 0.00176
O16 -0.00218 0.00468 -0.00486
O17 0.00269 0.00264 -0.00183
O18 0.00540 -0.00131 0.00172
O19 -0.00107 0.00004 -0.00385
O20 0.03059 -0.01532 -0.02031
O21 -0.00097 0.00024 0.00265
O22 0.00044 -0.00089 0.00250
O23 0.00456 -0.00129 0.00225
O24 0.00176 -0.00346 -0.00471
O25 -0.00405 0.00021 -0.00561
O26 -0.00179 0.00261 0.00704
O27 -0.00315 0.00254 0.00157
O28 0.00291 -0.00924 0.00194
O29 -0.00361 -0.00445 0.00155
O30 -0.01003 -0.01178 -0.00698
O31 0.00246 0.00868 0.00041
O32 0.00942 0.00810 0.00284
O33 0.00451 0.00054 0.00688
O34 0.00673 -0.00439 -0.01605
O35 -0.01757 0.00571 -0.00704
O36 -0.00794 0.00628 0.01539
O37 -0.00179 0.00453 -0.01013
O38 0.00092 -0.00116 -0.00662
O39 0.00258 -0.00182 0.00949
O40 -0.00241 0.00113 0.00490
O41 0.00075 0.00071 0.00035
O42 0.00009 0.02922 0.00278
V1 0.00808 -0.00609 -0.00775
V2 0.01433 0.00714 0.00514
V3 -0.00466 -0.00004 -0.00394
V4 -0.00086 -0.00399 -0.00694
V5 0.00150 -0.00350 0.00386
V6 -0.15844 0.06855 -0.17611
V7 -0.00229 0.00077 -0.00153
V8 0.00156 -0.00330 -0.00031
V9 -0.02305 0.00173 0.02814
V10 0.00155 0.00004 0.00164
V11 0.01021 -0.00379 0.00083
V12 -0.00104 -0.01491 -0.00850
Nb1 0.00545 -0.00196 -0.00797
Nb2 -0.00682 0.00598 0.01679
Nb3 -0.01594 0.00945 -0.01146
Nb4 0.00581 -0.00748 0.01901
Sn1 0.00255 0.01167 -0.00128
Sn2 0.00142 0.00000 0.00482

O10 moved by 0.00549 0.01396 -0.00002
O1 0.00035 -0.00170 -0.00026
O2 -0.00664 -0.01860 0.01636
O3 0.00221 0.00342 -0.00252
O4 0.00826 0.00158 0.00322
O5 0.00063 -0.00126 -0.00210
O6 0.00280 -0.00157 -0.00499
O7 -0.00100 0.01266 0.00491
O8 -0.00262 0.00225 0.00627
O9 0.00001 0.00103 -0.00184
O10 0.01251 -0.08163 0.03697
O11 0.00055 -0.00039 0.00090
O12 -0.00351 0.00256 0.00000
O13 0.00035 -0.00116 0.00071
O14 -0.00376 0.00484 -0.00250
O15 -0.00115 -0.00026 0.00301
O16 -0.00102 0.00586 -0.00431
O17 0.00181 0.00051 -0.00164
O18 0.00501 -0.00223 0.00273
O19 -0.00150 0.00027 -0.00330
O20 0.00297 -0.00450 -0.00635
O21 -0.00137 0.00034 0.00323
O22 -0.00114 -0.00010 0.00477
O23 0.00205 -0.00052 0.00035
O24 0.00301 -0.00245 -0.00160
O25 -0.00118 -0.00078 -0.00046
O26 -0.00568 0.00030 0.00544
O27 -0.00503 -0.00126 0.00167
O28 0.00208 -0.00164 0.00250
O29 -0.00252 -0.00308 0.00209
O30 -0.00161 0.00672 0.00437
O31 0.00202 0.00416 -0.00061
O32 0.00686 0.00423 -0.00394
O33 0.00783 -0.00431 -0.00305
O34 0.00590 -0.00406 -0.01425
O35 -0.00410 0.00029 0.00385
O36 -0.00669 0.00518 0.01296
O37 -0.00120 0.00393 -0.00813
O38 0.00240 -0.00137 -0.00165
O39 0.00115 -0.00112 0.00638
O40 -0.00210 0.00255 0.00034
O41 0.00089 0.00093 0.00022
O42 -0.00894 0.01069 -0.01207
V1 0.00494 0.00128 -0.00155
V2 0.00248 -0.00290 0.00215
V3 0.00539 -0.00279 -0.00286
V4 -0.00184 -0.00319 -0.00668
V5 0.00176 -0.00490 0.00175
V6 -0.00090 0.07358 -0.05382
V7 -0.00129 0.00144 0.00113
V8 0.00203 -0.00189 0.00021
V9 0.00424 0.01637 0.01104
V10 -0.00366 -0.00008 0.00030
V11 -0.00062 0.00167 -0.00236
V12 -0.00149 -0.01127 -0.00725
Nb1 -0.00405 -0.00548 -0.00082
Nb2 -0.00169 0.00253 0.00461
Nb3 -0.01481 0.00455 -0.00836
Nb4 0.00427 -0.00855 0.01535
Sn1 -0.00540 -0.00024 -0.00136
Sn2 0.00176 -0.00046 0.00082

O10 moved by -0.00549 -0.01396 0.00002
O1 -0.00273 0.00196 0.00223
O2 -0.00832 0.01342 -0.02150
O3 0.00174 -0.00484 -0.00435
O4 0.00442 -0.00254 0.00339
O5 0.00217 -0.00153 -0.00201
O6 -0.00113 -0.00100 0.00006
O7 -0.00084 -0.00870 0.00059
O8 -0.00345 0.00238 0.00710
O9 -0.00048 0.00136 -0.00233
O10 -0.00012 0.07611 -0.03982
O11 -0.00090 -0.00133 0.00249
O12 -0.00221 0.00023 0.00328
O13 0.00006 -0.00104 0.00082
O14 -0.00370 0.00478 -0.00277
O15 -0.00130 -0.00116 0.00228
O16 -0.00202 0.00432 -0.00415
O17 0.00210 0.00197 -0.00116
O18 0.00661 -0.00076 0.00294
O19 -0.00062 -0.00011 -0.00344
O20 -0.00017 0.00173 -0.00120
O21 -0.00196 0.00029 0.00335
O22 -0.00313 0.00073 0.00722
O23 0.00105 0.00040 -0.00056
O24 0.00230 -0.00260 -0.00248
O25 -0.00100 -0.00105 0.00073
O26 -0.00234 0.00358 0.00608
O27 0.00392 0.00042 -0.00362
O28 0.00279 -0.01052 0.00198
O29 -0.00294 -0.00352 0.00181
O30 -0.01161 -0.01224 -0.01184
O31 0.00268 0.00543 0.00036
O32 0.00072 0.00174 0.00984
O33 0.00871 0.00005 -0.00140
O34 0.00628 -0.00433 -0.01419
O35 -0.00559 0.00379 0.00241
O36 -0.00409 0.00385 0.01056
O37 -0.00112 0.00386 -0.00872
O38 0.00122 -0.00101 -0.00479
O39 0.00388 -0.00381 0.01035
O40 -0.00378 0.00268 -0.00022
O41 0.00026 0.00030 0.00047
O42 0.01114 -0.00697 0.01452
V1 -0.00039 -0.00615 0.00033
V2 0.01463 0.00636 0.00375
V3 -0.00941 0.01350 -0.00035
V4 -0.00307 -0.00387 -0.00783
V5 0.00143 -0.00357 0.00279
V6 0.00955 -0.06606 0.05666
V7 -0.00043 0.00146 -0.00103
V8 -0.00139 -0.00027 -0.00005
V9 -0.00818 -0.01912 -0.01285
V10 -0.00278 -0.00101 0.00166
V11 -0.00044 0.00008 -0.00402
V12 -0.00405 0.00509 -0.00581
Nb1 0.00308 -0.00129 -0.00550
Nb2 0.00016 0.00013 0.00097
Nb3 -0.00646 0.01234 -0.01178
Nb4 0.00489 -0.00729 0.01537
Sn1 0.00491 0.00314 0.00287
Sn2 0.00145 0.00021 0.00047

O10 moved by 0.00575 -0.00143 0.01378
O1 -0.00004 -0.00569 -0.00477
O2 0.04701 0.04651 0.00066
O3 0.00271 -0.00009 -0.00515
O4 -0.00107 -0.00669 0.00162
O5 0.01031 -0.00261 -0.00238
O6 0.00674 -0.00336 -0.01443
O7 -0.00947 0.00538 -0.00280
O8 0.00216 -0.00032 -0.00221
O9 -0.00420 0.00290 -0.01588
O10 -0.24639 0.14918 -0.49958
O11 -0.00393 -0.00076 -0.00183
O12 -0.00061 -0.00226 0.00907
O13 0.00066 -0.00123 0.00122
O14 -0.00330 0.00866 0.00126
O15 -0.00130 0.00635 0.00659
O16 0.00053 0.00605 -0.00128
O17 -0.00025 -0.00236 0.00191
O18 0.00511 -0.00331 0.00631
O19 -0.00111 -0.00036 -0.00162
O20 -0.04268 0.01964 0.07371
O21 -0.00237 -0.00020 0.00593
O22 -0.01224 0.00512 0.02364
O23 -0.00407 0.00242 -0.00174
O24 0.00546 -0.00017 0.00752
O25 0.01078 -0.00542 0.02439
O26 -0.00580 0.00388 -0.00501
O27 0.00335 0.00041 -0.00545
O28 0.00181 -0.00066 0.00253
O29 -0.00133 0.00969 0.00663
O30 0.01100 0.03312 -0.00358
O31 0.00246 -0.00841 -0.00474
O32 -0.02074 -0.03106 0.01487
O33 -0.04403 0.01313 -0.00870
O34 0.00380 -0.00374 -0.00790
O35 0.04882 -0.01341 0.02214
O36 0.00267 0.00062 -0.00092
O37 0.00113 0.00231 -0.00231
O38 0.00401 -0.00028 0.00981
O39 0.00099 -0.00234 0.00227
O40 -0.00581 0.00433 -0.02049
O41 -0.00056 -0.00068 0.00148
O42 0.00977 -0.07999 -0.01315
V1 -0.00250 0.00136 0.01055
V2 -0.00967 -0.01192 -0.00029
V3 0.00009 0.00751 0.00718
V4 -0.00251 -0.00585 -0.00270
V5 0.00145 -0.00575 -0.00486
V6 0.23347 -0.14072 0.42300
V7 0.00241 0.00503 -0.00106
V8 -0.00291 0.00114 0.00322
V9 0.00710 0.00011 0.01901
V10 0.01914 -0.01748 0.00770
V11 -0.03082 0.02037 -0.01545
V12 -0.00908 0.03268 0.00211
Nb1 -0.00025 -0.00125 0.01798
Nb2 0.01458 -0.01373 -0.05606
Nb3 0.01239 0.01565 -0.00692
Nb4 0.00065 -0.00902 0.00071
Sn1 -0.00627 -0.02268 0.01288
Sn2 0.00276 0.00022 -0.01465

O10 moved by -0.00575 0.00143 -0.01378
O1 -0.00206 0.00610 0.00684
O2 -0.06211 -0.05129 -0.00607
O3 0.00123 -0.00162 -0.00169
O4 0.01390 0.00589 0.00505
O5 -0.00747 -0.00021 -0.00165
O6 -0.00525 0.00076 0.01015
O7 0.00771 -0.00230 0.00824
O8 -0.00879 0.00519 0.01661
O9 0.00435 -0.00082 0.01295
O10 0.23586 -0.13744 0.45815
O11 0.00365 -0.00089 0.00517
O12 -0.00511 0.00517 -0.00585
O13 -0.00035 -0.00104 0.00035
O14 -0.00387 -0.00017 -0.00659
O15 -0.00115 -0.00774 -0.00142
O16 -0.00370 0.00398 -0.00728
O17 0.00409 0.00473 -0.00492
O18 0.00722 0.00088 -0.00074
O19 -0.00117 0.00075 -0.00521
O20 0.04550 -0.02240 -0.08203
O21 -0.00086 0.00084 0.00055
O22 0.00807 -0.00436 -0.01211
O23 0.00702 -0.00252 0.00131
O24 -0.00019 -0.00493 -0.01171
O25 -0.01356 0.00389 -0.02540
O26 -0.00159 -0.00027 0.02065
O27 -0.00421 -0.00141 0.00346
O28 0.00303 -0.01172 0.00198
O29 -0.00389 -0.01728 -0.00317
O30 -0.02408 -0.03994 -0.00431
O31 0.00194 0.01906 0.00506
O32 0.02883 0.03826 -0.00920
O33 0.06514 -0.01867 0.00535
O34 0.00863 -0.00469 -0.02088
O35 -0.06362 0.01876 -0.01684
O36 -0.01370 0.00852 0.02483
O37 -0.00350 0.00552 -0.01475
O38 -0.00034 -0.00223 -0.01665
O39 0.00417 -0.00273 0.01486
O40 -0.00015 0.00096 0.02112
O41 0.00173 0.00201 -0.00088
O42 -0.00833 0.08474 0.01479
V1 0.00670 -0.00622 -0.01174
V2 0.02696 0.01634 0.00589
V3 -0.00465 0.00403 -0.01074
V4 -0.00361 -0.00074 -0.01397
V5 0.00190 -0.00294 0.00974
V6 -0.20098 0.13039 -0.37939
V7 -0.00413 -0.00214 0.00151
V8 0.00351 -0.00329 -0.00319
V9 -0.01138 -0.00295 -0.02342
V10 -0.02762 0.01772 -0.00632
V11 0.03222 -0.02002 0.00951
V12 0.00372 -0.03984 -0.01561
Nb1 -0.00113 -0.00562 -0.02580
Nb2 -0.01575 0.01651 0.06333
Nb3 -0.03360 0.00048 -0.01332
Nb4 0.00832 -0.00618 0.03057
Sn1 0.00622 0.02589 -0.01172
Sn2 0.00027 -0.00080 0.01655

O11 moved by 0.01500 -0.00001 0.00001
O1 -0.00291 -0.02324 0.00114
O2 -0.00372 -0.00057 -0.00321
O3 0.01880 0.03034 0.00768
O4 0.00808 -0.00377 0.00100
O5 0.00567 -0.00399 -0.00223
O6 -0.00983 0.00267 0.02024
O7 -0.00834 0.00507 0.00173
O8 0.03376 -0.01396 -0.02178
O9 0.03631 -0.00949 0.03241
O10 0.00493 -0.00060 -0.00530
O11 -0.15177 0.02768 -0.08515
O12 -0.00069 0.00101 -0.00123
O13 -0.00449 -0.00607 0.00497
O14 -0.00199 -0.00284 -0.00379
O15 -0.00144 -0.00005 0.00124
O16 -0.00209 0.00121 -0.00340
O17 0.00321 0.04112 0.00918
O18 0.01424 0.00457 0.00254
O19 -0.00651 0.00270 -0.00426
O20 0.00514 0.00311 -0.00725
O21 0.02363 -0.01207 0.02686
O22 -0.00620 0.00352 0.01227
O23 -0.00497 0.00300 -0.00947
O24 0.00330 -0.00500 -0.00300
O25 0.00359 -0.00145 0.00689
O26 -0.00715 0.00380 -0.00008
O27 0.00168 0.00200 -0.00257
O28 0.00119 -0.00217 0.00330
O29 -0.00174 0.00181 0.00629
O30 -0.00820 -0.00308 -0.00370
O31 0.00285 0.00457 0.00073
O32 0.00237 0.00122 0.00334
O33 0.01168 -0.00422 -0.00059
O34 0.00676 -0.00498 -0.01277
O35 -0.00287 0.00101 0.00368
O36 -0.00162 0.00417 0.00883
O37 0.00107 0.00244 -0.00260
O38 0.00488 -0.00172 0.00529
O39 0.00513 -0.00268 0.01329
O40 -0.00281 0.00190 0.00083
O41 -0.03135 -0.02188 0.00238
O42 0.00638 0.00236 -0.00161
V1 0.00208 0.00684 0.01193
V2 0.01532 -0.00096 -0.00971
V3 0.00096 -0.01152 -0.00996
V4 -0.01504 -0.00058 0.01326
V5 0.01316 0.00392 -0.00428
V6 -0.00303 -0.00320 0.01033
V7 0.05724 -0.01004 0.01450
V8 -0.00559 -0.00157 -0.00398
V9 -0.00335 0.00038 0.00042
V10 -0.00602 0.00223 -0.02156
V11 -0.00076 0.00458 -0.01064
V12 -0.00999 -0.00044 0.00051
Nb1 0.02983 -0.00769 0.00509
Nb2 -0.00287 -0.02108 0.00299
Nb3 -0.00649 0.00750 -0.01545
Nb4 0.00383 0.00078 0.01498
Sn1 0.00075 0.00342 0.00349
Sn2 -0.01397 -0.00003 -0.00407

O11 moved by -0.01500 0.00001 -0.00001
O1 0.00065 0.02387 0.00078
O2 -0.01118 -0.00420 -0.00213
O3 -0.01527 -0.03255 -0.01483
O4 0.00457 0.00278 0.00558
O5 -0.00288 0.00124 -0.00191
O6 0.01181 -0.00538 -0.02574
O7 0.00670 -0.00141 0.00371
O8 -0.04072 0.01906 0.03575
O9 -0.03819 0.01226 -0.03785
O10 0.00661 -0.00280 0.00124
O11 0.15729 -0.03080 0.09283
O12 -0.00504 0.00177 0.00467
O13 0.00501 0.00398 -0.00352
O14 -0.00557 0.01295 -0.00140
O15 -0.00103 -0.00153 0.00406
O16 -0.00092 0.00907 -0.00503
O17 0.00058 -0.03937 -0.01225
O18 -0.00300 -0.00783 0.00316
O19 0.00442 -0.00264 -0.00248
O20 -0.00289 -0.00566 0.00054
O21 -0.02758 0.01278 -0.01976
O22 0.00198 -0.00292 -0.00023
O23 0.00818 -0.00320 0.00948
O24 0.00197 0.00006 -0.00113
O25 -0.00557 -0.00051 -0.00617
O26 -0.00086 0.00007 0.01058
O27 -0.00289 -0.00295 0.00065
O28 0.00369 -0.01002 0.00117
O29 -0.00396 -0.00895 -0.00246
O30 -0.00491 -0.00186 -0.00366
O31 0.00206 0.00555 -0.00099
O32 0.00508 0.00437 0.00268
O33 0.00380 0.00020 -0.00410
O34 0.00545 -0.00352 -0.01591
O35 -0.00603 0.00286 0.00266
O36 -0.00932 0.00495 0.01495
O37 -0.00375 0.00566 -0.01490
O38 -0.00135 -0.00058 -0.01168
O39 0.00023 -0.00248 0.00385
O40 -0.00305 0.00329 -0.00096
O41 0.03308 0.02357 -0.00206
O42 -0.00434 0.00116 0.00371
V1 0.00251 -0.01177 -0.01331
V2 0.00171 0.00431 0.01584
V3 -0.00524 0.02257 0.00664
V4 0.01073 -0.00678 -0.02760
V5 -0.01028 -0.01259 0.00932
V6 0.01293 0.00874 -0.00507
V7 -0.05891 0.01292 -0.01484
V8 0.00634 -0.00066 0.00426
V9 -0.00026 -0.00339 -0.00278
V10 0.00011 -0.00338 0.02443
V11 -0.00067 -0.00300 0.00397
V12 0.00452 -0.00558 -0.01373
Nb1 -0.03443 0.00225 -0.01441
Nb2 0.00139 0.02430 0.00180
Nb3 -0.01495 0.00954 -0.00459
Nb4 0.00540 -0.01695 0.01570
Sn1 -0.00137 -0.00071 -0.00182
Sn2 0.01759 -0.00015 0.00526

O11 moved by 0.00549 0.01396 -0.00002
O1 -0.00886 0.01415 -0.00327
O2 -0.00623 -0.00101 -0.00273
O3 0.01649 0.01166 0.00596
O4 0.00295 -0.00063 0.00412
O5 -0.00103 0.00014 -0.00188
O6 -0.00045 -0.00382 -0.00014
O7 -0.00298 0.00334 0.00277
O8 -0.00454 -0.00176 0.00619
O9 0.00423 0.00296 0.00087
O10 0.00611 -0.00105 -0.00351
O11 -0.02958 -0.05958 0.02455
O12 -0.00266 0.00125 0.00192
O13 -0.00064 -0.00199 0.00121
O14 -0.00394 0.00558 -0.00253
O15 -0.00057 0.00318 0.00310
O16 -0.00182 0.00510 -0.00420
O17 0.00594 -0.00841 0.01414
O18 0.00587 -0.00182 0.00315
O19 -0.00036 -0.00014 -0.00347
O20 0.00366 0.00404 -0.00064
O21 -0.00388 -0.00117 0.00373
O22 -0.00308 0.00125 0.00781
O23 0.00205 0.00023 0.00149
O24 0.00157 -0.00087 -0.00279
O25 0.00013 -0.00113 0.00185
O26 -0.00405 0.00166 0.00533
O27 0.00377 0.00410 -0.00310
O28 0.00228 -0.00548 0.00244
O29 -0.00303 -0.00462 0.00172
O30 -0.00694 -0.00296 -0.00389
O31 0.00275 0.00630 0.00003
O32 0.00354 0.00287 0.00306
O33 0.00889 -0.00261 -0.00215
O34 0.00619 -0.00415 -0.01444
O35 -0.00480 0.00204 0.00294
O36 -0.00487 0.00438 0.01164
O37 -0.00139 0.00492 -0.00995
O38 0.00173 -0.00120 -0.00319
O39 0.00361 -0.00263 0.01077
O40 -0.00315 0.00285 -0.00004
O41 -0.00073 0.00255 -0.01403
O42 0.00440 -0.00154 -0.00016
V1 0.00189 -0.01213 -0.00373
V2 0.00956 0.00197 0.00255
V3 -0.00334 -0.00477 -0.00613
V4 -0.00237 -0.00343 -0.00722
V5 -0.00229 -0.00931 0.00426
V6 -0.00130 0.00020 0.00581
V7 0.00689 0.05235 -0.03586
V8 -0.00035 -0.00152 -0.00005
V9 -0.00222 -0.00121 -0.00033
V10 -0.00319 0.00199 -0.00051
V11 -0.00041 0.00052 -0.00422
V12 -0.00253 0.00159 -0.00578
Nb1 0.01508 0.00543 0.00420
Nb2 -0.00203 -0.00470 -0.00330
Nb3 -0.00984 0.00767 -0.01118
Nb4 0.00560 -0.00901 0.01600
Sn1 0.00267 -0.00216 0.00052
Sn2 0.00162 0.00053 0.00022

O11 moved by -0.00549 -0.01396 0.00002
O1 0.00633 -0.01377 0.00503
O2 -0.00861 -0.00375 -0.00263
O3 -0.01288 -0.01309 -0.01300
O4 0.00972 -0.00040 0.00243
O5 0.00386 -0.00292 -0.00227
O6 0.00221 0.00122 -0.00497
O7 0.00122 0.00041 0.00264
O8 -0.00120 0.00624 0.00674
O9 -0.00480 -0.00056 -0.00535
O10 0.00547 -0.00227 -0.00062
O11 0.02905 0.05679 -0.01866
O12 -0.00302 0.00153 0.00152
O13 0.00102 -0.00024 0.00035
O14 -0.00357 0.00432 -0.00268
O15 -0.00193 -0.00486 0.00217
O16 -0.00117 0.00517 -0.00420
O17 -0.00208 0.01081 -0.01662
O18 0.00555 -0.00132 0.00255
O19 -0.00190 0.00025 -0.00329
O20 -0.00128 -0.00644 -0.00608
O21 0.00021 0.00193 0.00290
O22 -0.00132 -0.00056 0.00449
O23 0.00104 -0.00039 -0.00164
O24 0.00373 -0.00414 -0.00133
O25 -0.00201 -0.00082 -0.00099
O26 -0.00412 0.00221 0.00501
O27 -0.00495 -0.00499 0.00114
O28 0.00258 -0.00661 0.00205
O29 -0.00271 -0.00258 0.00223
O30 -0.00603 -0.00176 -0.00347
O31 0.00225 0.00407 -0.00029
O32 0.00370 0.00238 0.00304
O33 0.00702 -0.00159 -0.00236
O34 0.00607 -0.00447 -0.01437
O35 -0.00441 0.00192 0.00327
O36 -0.00606 0.00481 0.01226
O37 -0.00124 0.00322 -0.00758
O38 0.00185 -0.00114 -0.00300
O39 0.00183 -0.00255 0.00659
O40 -0.00272 0.00235 -0.00015
O41 0.00204 -0.00120 0.01501
O42 -0.00236 0.00506 0.00225
V1 0.00273 0.00730 0.00254
V2 0.00742 0.00129 0.00332
V3 -0.00089 0.01548 0.00261
V4 -0.00223 -0.00388 -0.00658
V5 0.00555 0.00096 0.00069
V6 0.01105 0.00532 -0.00040
V7 -0.00904 -0.04854 0.03235
V8 0.00096 -0.00079 0.00025
V9 -0.00140 -0.00167 -0.00204
V10 -0.00300 -0.00286 0.00278
V11 -0.00082 0.00094 -0.00265
V12 -0.00297 -0.00763 -0.00744
Nb1 -0.01498 -0.01219 -0.00938
Nb2 0.00053 0.00748 0.00795
Nb3 -0.01129 0.00939 -0.00895
Nb4 0.00348 -0.00699 0.01470
Sn1 -0.00330 0.00495 0.00128
Sn2 0.00185 -0.00080 0.00082

O11 moved by 0.00575 -0.00143 0.01378
O1 0.00298 -0.04655 -0.00079
O2 -0.00467 -0.00173 -0.00404
O3 0.02379 0.03950 0.00674
O4 0.00202 -0.00171 0.00119
O5 0.00895 -0.00578 -0.00312
O6 -0.00914 0.00555 0.05162
O7 -0.01030 0.00659 0.00125
O8 0.02191 -0.00882 -0.03085
O9 0.04871 -0.01489 0.04972
O10 0.00319 -0.00125 -0.00575
O11 -0.14428 0.07260 -0.45553
O12 -0.00041 0.00113 -0.01103
O13 -0.00633 -0.00854 0.00776
O14 -0.00184 -0.00285 -0.00404
O15 -0.00202 -0.00398 -0.00118
O16 -0.00224 -0.00230 -0.00260
O17 0.01005 0.08832 0.02526
O18 0.01689 0.00666 0.00249
O19 -0.01321 0.00459 -0.00469
O20 0.00785 -0.00224 -0.01934
O21 0.07292 -0.02943 0.01667
O22 -0.00957 0.00620 0.01711
O23 -0.01039 0.00638 -0.02032
O24 0.00306 -0.00622 -0.00764
O25 0.00716 -0.00102 0.01153
O26 -0.00755 0.00414 0.00262
O27 0.00193 0.00209 -0.00311
O28 -0.00013 0.00325 0.00514
O29 -0.00071 0.00526 0.00977
O30 -0.01068 -0.00528 -0.00201
O31 0.00292 0.00420 0.00196
O32 0.00231 0.00125 0.00424
O33 0.01311 -0.00507 0.00088
O34 0.00746 -0.00575 -0.01089
O35 -0.00167 0.00004 0.00482
O36 -0.00212 0.00489 0.01069
O37 0.00345 -0.00042 0.00572
O38 0.00857 -0.00316 0.01706
O39 0.00691 -0.00286 0.01637
O40 -0.00234 0.00181 0.00357
O41 -0.05998 -0.05296 0.02602
O42 0.00068 0.00260 -0.00128
V1 0.00161 0.01767 0.02587
V2 0.02281 -0.00395 -0.03107
V3 0.00038 -0.01778 -0.01345
V4 -0.01562 -0.00202 0.01257
V5 0.02957 0.02045 -0.01350
V6 0.00256 0.00447 0.01558
V7 0.08599 -0.06394 0.36207
V8 -0.01002 -0.00154 -0.01074
V9 -0.00298 0.00201 -0.00381
V10 -0.00795 0.00273 -0.03308
V11 -0.00175 0.00708 -0.01716
V12 -0.00109 -0.00419 0.00655
Nb1 -0.04481 0.01092 -0.01859
Nb2 -0.00901 -0.04098 0.01482
Nb3 -0.00365 0.00465 -0.02224
Nb4 0.00436 0.00504 0.01684
Sn1 0.00072 0.00219 0.00598
Sn2 -0.02835 0.00290 -0.00867

O11 moved by -0.00575 0.00143 -0.01378
O1 -0.00528 0.04740 0.00280
O2 -0.01023 -0.00307 -0.00130
O3 -0.01998 -0.04143 -0.01349
O4 0.01044 0.00080 0.00545
O5 -0.00620 0.00305 -0.00103
O6 0.01105 -0.00832 -0.05797
O7 0.00865 -0.00289 0.00419
O8 -0.02723 0.01320 0.04407
O9 -0.05026 0.01761 -0.05525
O10 0.00839 -0.00213 0.00188
O11 0.14268 -0.06979 0.42836
O12 -0.00529 0.00166 0.01424
O13 0.00683 0.00642 -0.00626
O14 -0.00569 0.01278 -0.00118
O15 -0.00045 0.00240 0.00643
O16 -0.00081 0.01242 -0.00580
O17 -0.00617 -0.08448 -0.02785
O18 -0.00541 -0.00974 0.00316
O19 0.01096 -0.00446 -0.00209
O20 -0.00557 -0.00054 0.01232
O21 -0.07501 0.02954 -0.01000
O22 0.00522 -0.00552 -0.00489
O23 0.01351 -0.00658 0.02021
O24 0.00217 0.00128 0.00340
O25 -0.00902 -0.00092 -0.01071
O26 -0.00063 -0.00024 0.00752
O27 -0.00308 -0.00299 0.00116
O28 0.00501 -0.01549 -0.00066
O29 -0.00502 -0.01246 -0.00589
O30 -0.00220 0.00063 -0.00534
O31 0.00202 0.00605 -0.00219
O32 0.00496 0.00407 0.00185
O33 0.00238 0.00102 -0.00548
O34 0.00478 -0.00281 -0.01781
O35 -0.00726 0.00383 0.00148
O36 -0.00886 0.00427 0.01319
O37 -0.00607 0.00848 -0.02307
O38 -0.00499 0.00084 -0.02334
O39 -0.00150 -0.00229 0.00088
O40 -0.00352 0.00339 -0.00367
O41 0.06060 0.05378 -0.02558
O42 0.00116 0.00087 0.00344
V1 0.00297 -0.02253 -0.02721
V2 -0.00611 0.00727 0.03714
V3 -0.00473 0.02863 0.01001
V4 0.01097 -0.00531 -0.02613
V5 -0.02637 -0.02887 0.01838
V6 0.00745 0.00139 -0.01040
V7 -0.08155 0.06075 -0.32773
V8 0.01068 -0.00068 0.01088
V9 -0.00061 -0.00498 0.00145
V10 0.00202 -0.00380 0.03563
V11 0.00032 -0.00558 0.01037
V12 -0.00407 -0.00194 -0.01969
Nb1 0.03917 -0.01643 0.01024
Nb2 0.00727 0.04357 -0.00970
Nb3 -0.01757 0.01245 0.00209
Nb4 0.00489 -0.02099 0.01395
Sn1 -0.00129 0.00042 -0.00428
Sn2 0.03146 -0.00306 0.00981

O12 moved by 0.01500 -0.00001 0.00001
O1 -0.00080 0.00018 0.00048
O2 -0.00933 -0.00384 -0.00316
O3 0.00690 -0.00095 -0.00746
O4 0.02380 0.00568 0.01968
O5 -0.00313 0.00088 -0.00329
O6 0.00217 -0.00169 -0.00398
O7 0.00373 0.00081 0.00292
O8 -0.00074 0.00246 0.00361
O9 -0.00198 0.00194 -0.00515
O10 0.00678 -0.00275 -0.00002
O11 0.00196 -0.00150 0.00331
O12 -0.15340 0.06191 -0.11976
O13 -0.00004 -0.00117 0.00080
O14 -0.00439 0.00917 -0.00229
O15 -0.00139 -0.00618 0.00189
O16 -0.00568 0.00337 -0.00484
O17 0.00219 -0.00046 -0.00169
O18 0.00915 0.00974 0.00763
O19 0.01597 -0.00472 0.01019
O20 0.00353 -0.00302 -0.00735
O21 0.00954 -0.00530 -0.00453
O22 -0.00265 0.00008 0.00714
O23 0.00219 -0.00130 -0.00017
O24 0.00264 -0.00073 -0.00627
O25 -0.00055 -0.00144 0.00161
O26 -0.00325 0.00198 0.00819
O27 0.00116 -0.00337 -0.00362
O28 0.00290 -0.00713 0.00313
O29 -0.00379 -0.00624 0.00197
O30 -0.00560 -0.00213 -0.00273
O31 0.00278 0.00806 0.00086
O32 0.00422 0.00306 0.00346
O33 0.00813 -0.00228 -0.00164
O34 0.00532 -0.00394 -0.01297
O35 -0.00551 0.00243 0.00336
O36 -0.03441 0.01615 0.02657
O37 0.00023 0.00319 -0.00384
O38 0.00195 -0.00145 -0.00084
O39 0.00089 -0.00182 0.00783
O40 -0.00194 0.00337 0.00255
O41 0.00562 0.00475 -0.00163
O42 0.00212 -0.02003 0.00046
V1 0.00560 0.00219 0.00135
V2 0.00632 0.00297 0.00053
V3 -0.00639 0.00830 0.00462
V4 -0.00871 -0.00954 -0.00900
V5 -0.01126 0.00107 -0.00087
V6 0.00327 0.01297 0.00488
V7 -0.00978 0.00282 -0.00016
V8 0.00303 -0.00354 -0.00981
V9 -0.00192 -0.00195 -0.00411
V10 -0.00173 0.00137 0.00298
V11 0.00024 -0.00085 -0.00509
V12 0.13053 -0.05294 0.12494
Nb1 -0.00546 -0.00613 0.00201
Nb2 -0.00201 0.00708 0.00287
Nb3 -0.01182 0.00882 -0.01320
Nb4 0.00745 -0.01124 0.01762
Sn1 -0.00364 -0.00804 0.00230
Sn2 0.01904 -0.00909 -0.04238

O12 moved by -0.01500 0.00001 -0.00001
O1 -0.00161 0.00001 0.00137
O2 -0.00548 -0.00090 -0.00220
O3 -0.00279 -0.00013 0.00057
O4 -0.01143 -0.00666 -0.01367
O5 0.00598 -0.00362 -0.00087
O6 -0.00045 -0.00091 -0.00119
O7 -0.00547 0.00295 0.00250
O8 -0.00510 0.00209 0.00933
O9 0.00112 0.00060 0.00030
O10 0.00478 -0.00061 -0.00389
O11 -0.00235 -0.00019 -0.00003
O12 0.14751 -0.06063 0.12901
O13 0.00045 -0.00103 0.00075
O14 -0.00316 0.00080 -0.00292
O15 -0.00112 0.00435 0.00334
O16 0.00270 0.00686 -0.00356
O17 0.00175 0.00299 -0.00101
O18 0.00214 -0.01295 -0.00199
O19 -0.01815 0.00478 -0.01680
O20 -0.00121 0.00047 0.00057
O21 -0.01304 0.00603 0.01132
O22 -0.00170 0.00058 0.00512
O23 0.00089 0.00117 -0.00002
O24 0.00264 -0.00427 0.00207
O25 -0.00123 -0.00054 -0.00059
O26 -0.00490 0.00192 0.00196
O27 -0.00238 0.00238 0.00166
O28 0.00196 -0.00497 0.00135
O29 -0.00207 -0.00116 0.00197
O30 -0.00745 -0.00263 -0.00467
O31 0.00233 0.00252 -0.00110
O32 0.00311 0.00228 0.00262
O33 0.00745 -0.00184 -0.00294
O34 0.00698 -0.00472 -0.01598
O35 -0.00341 0.00146 0.00292
O36 0.02374 -0.00711 -0.00259
O37 -0.00297 0.00503 -0.01387
O38 0.00162 -0.00087 -0.00536
O39 0.00472 -0.00344 0.00976
O40 -0.00390 0.00180 -0.00273
O41 -0.00427 -0.00341 0.00227
O42 -0.00004 0.02353 0.00167
V1 -0.00088 -0.00696 -0.00245
V2 0.01077 0.00028 0.00537
V3 0.00216 0.00237 -0.00830
V4 0.00429 0.00218 -0.00477
V5 0.01449 -0.00936 0.00595
V6 0.00647 -0.00733 0.00044
V7 0.00793 -0.00004 0.00023
V8 -0.00242 0.00120 0.01004
V9 -0.00167 -0.00098 0.00177
V10 -0.00428 -0.00222 -0.00046
V11 -0.00162 0.00225 -0.00195
V12 -0.13659 0.04866 -0.14320
Nb1 0.00470 -0.00086 -0.00755
Nb2 0.00036 -0.00426 0.00176
Nb3 -0.00948 0.00825 -0.00695
Nb4 0.00164 -0.00479 0.01315
Sn1 0.00297 0.01085 -0.00051
Sn2 -0.01499 0.00870 0.04292

O12 moved by 0.00549 0.01396 -0.00002
O1 -0.00081 0.00480 0.00196
O2 -0.00536 -0.00001 -0.00266
O3 0.00364 -0.00275 -0.00502
O4 0.00796 -0.01253 0.01936
O5 0.00092 0.00933 0.00073
O6 0.00130 -0.00134 -0.00296
O7 -0.00109 0.00191 0.00279
O8 -0.00052 0.00192 0.00322
O9 0.00056 0.00173 -0.00304
O10 0.00484 -0.00042 -0.00455
O11 0.00027 -0.00110 0.00217
O12 -0.00118 -0.07267 0.01309
O13 0.00065 -0.00065 0.00062
O14 -0.00446 0.01225 -0.00203
O15 -0.00146 -0.00131 0.00221
O16 0.00594 0.01218 -0.01449
O17 0.00196 0.00126 -0.00141
O18 0.01436 0.01417 0.01324
O19 0.00029 -0.00268 -0.00148
O20 -0.00060 -0.00024 -0.00132
O21 -0.00083 -0.00300 0.00305
O22 -0.00255 0.00054 0.00594
O23 -0.00040 0.00162 -0.00227
O24 0.00408 -0.00229 -0.00091
O25 -0.00148 -0.00058 0.00016
O26 -0.00306 0.00168 0.00817
O27 -0.00516 -0.00144 0.00195
O28 0.00243 -0.00687 0.00215
O29 -0.00298 -0.00468 0.00151
O30 -0.00731 -0.00330 -0.00363
O31 0.00260 0.00622 0.00044
O32 0.00424 0.00402 0.00282
O33 0.00912 -0.00224 -0.00220
O34 0.00778 -0.00476 -0.01631
O35 -0.00598 0.00254 0.00313
O36 -0.00409 0.00187 0.00967
O37 -0.00131 0.00395 -0.00900
O38 0.00152 -0.00155 -0.00334
O39 0.00335 -0.00315 0.00924
O40 -0.00251 0.00275 0.00061
O41 0.00123 0.00091 0.00006
O42 -0.00861 0.01321 -0.01065
V1 0.01023 -0.01170 -0.00243
V2 0.00905 0.00291 0.00313
V3 0.00032 0.00970 -0.00260
V4 -0.01210 -0.01054 -0.00871
V5 0.00045 -0.00301 0.00302
V6 0.00667 -0.00679 0.00223
V7 -0.00214 0.00201 -0.00044
V8 -0.00091 0.00013 0.00192
V9 -0.00191 -0.00219 -0.00138
V10 -0.00397 -0.00017 0.00228
V11 0.00004 -0.00066 -0.00387
V12 -0.00302 0.04941 -0.04566
Nb1 -0.00501 -0.00566 -0.00005
Nb2 0.00263 -0.00027 0.00249
Nb3 -0.01073 0.00789 -0.00978
Nb4 -0.00326 -0.01522 0.01639
Sn1 -0.00564 -0.00129 -0.00185
Sn2 0.00203 0.01612 0.02427

O12 moved by -0.00549 -0.01396 0.00002
O1 -0.00158 -0.00465 -0.00009
O2 -0.00950 -0.00475 -0.00270
O3 0.00035 0.00145 -0.00186
O4 0.00470 0.01178 -0.01295
O5 0.00186 -0.01236 -0.00499
O6 0.00045 -0.00128 -0.00218
O7 -0.00071 0.00183 0.00262
O8 -0.00533 0.00260 0.00974
O9 -0.00126 0.00074 -0.00155
O10 0.00669 -0.00291 0.00032
O11 -0.00063 -0.00062 0.00116
O12 -0.00521 0.07725 -0.01115
O13 -0.00025 -0.00156 0.00093
O14 -0.00306 -0.00230 -0.00318
O15 -0.00102 -0.00029 0.00307
O16 -0.00899 -0.00202 0.00627
O17 0.00196 0.00123 -0.00133
O18 -0.00285 -0.01694 -0.00731
O19 -0.00251 0.00277 -0.00528
O20 0.00295 -0.00232 -0.00555
O21 -0.00245 0.00360 0.00353
O22 -0.00183 0.00013 0.00630
O23 0.00349 -0.00175 0.00208
O24 0.00120 -0.00271 -0.00327
O25 -0.00046 -0.00133 0.00058
O26 -0.00505 0.00219 0.00233
O27 0.00409 0.00060 -0.00396
O28 0.00243 -0.00525 0.00235
O29 -0.00270 -0.00238 0.00243
O30 -0.00569 -0.00151 -0.00372
O31 0.00231 0.00395 -0.00068
O32 0.00307 0.00135 0.00329
O33 0.00675 -0.00193 -0.00231
O34 0.00442 -0.00375 -0.01230
O35 -0.00319 0.00140 0.00309
O36 -0.00703 0.00736 0.01434
O37 -0.00125 0.00407 -0.00826
O38 0.00209 -0.00080 -0.00287
O39 0.00197 -0.00196 0.00793
O40 -0.00336 0.00247 -0.00072
O41 0.00002 0.00037 0.00061
O42 0.01038 -0.00952 0.01251
V1 -0.00574 0.00696 0.00136
V2 0.00790 0.00039 0.00273
V3 -0.00451 0.00096 -0.00079
V4 0.00743 0.00322 -0.00521
V5 0.00278 -0.00537 0.00177
V6 0.00319 0.01228 0.00323
V7 0.00032 0.00086 0.00052
V8 0.00159 -0.00243 -0.00189
V9 -0.00173 -0.00072 -0.00102
V10 -0.00219 -0.00078 -0.00002
V11 -0.00130 0.00221 -0.00289
V12 -0.00136 -0.05712 0.03483
Nb1 0.00410 -0.00109 -0.00566
Nb2 -0.00417 0.00295 0.00233
Nb3 -0.01043 0.00914 -0.01038
Nb4 0.01248 -0.00077 0.01426
Sn1 0.00506 0.00393 0.00364
Sn2 0.00133 -0.01690 -0.02411

O12 moved by 0.00575 -0.00143 0.01378
O1 -0.00062 0.00155 -0.00022
O2 -0.01416 -0.00822 -0.00468
O3 0.00224 -0.00554 -0.00855
O4 0.05835 0.04164 0.00652
O5 -0.00612 0.00299 -0.00773
O6 0.00139 -0.00196 -0.00345
O7 0.00724 0.00088 0.00274
O8 0.00327 0.00027 -0.00615
O9 -0.00682 0.00159 -0.00743
O10 0.00867 -0.00474 0.00545
O11 -0.00206 0.00017 -0.00904
O12 -0.17196 0.08476 -0.46727
O13 -0.00121 -0.00193 0.00183
O14 -0.00423 0.00959 -0.00286
O15 -0.00209 -0.01352 -0.00038
O16 -0.02795 -0.02466 0.01365
O17 0.00367 0.00856 0.00022
O18 0.02606 0.03509 0.01325
O19 0.03998 -0.01094 0.02008
O20 0.00942 -0.00587 -0.01788
O21 -0.03244 0.01167 0.00277
O22 -0.00351 0.00027 0.00965
O23 0.00145 -0.00121 -0.00442
O24 -0.00046 0.00104 -0.02218
O25 0.00037 -0.00188 0.00473
O26 -0.00185 0.00170 0.01458
O27 0.00182 0.00063 -0.00518
O28 0.00392 -0.00940 0.00534
O29 -0.00582 -0.01021 0.00380
O30 -0.00231 -0.00064 -0.00048
O31 0.00315 0.01415 0.00381
O32 0.00534 0.00295 0.00542
O33 0.00912 -0.00313 0.00013
O34 -0.00060 -0.00187 -0.00404
O35 -0.00748 0.00339 0.00426
O36 -0.04347 0.01867 0.07417
O37 0.00257 0.00186 0.00574
O38 0.00372 -0.00165 0.00907
O39 -0.00044 -0.00141 0.01045
O40 0.00026 0.00450 0.00985
O41 0.00354 0.00282 -0.00074
O42 0.01133 -0.06862 -0.01034
V1 0.00466 -0.00104 0.00799
V2 0.00097 0.00470 -0.00889
V3 -0.00406 0.00793 0.00634
V4 -0.02436 -0.01397 -0.00801
V5 -0.02137 0.01154 -0.00550
V6 -0.00149 0.03654 0.01075
V7 0.00719 -0.00884 0.00931
V8 0.01040 -0.01074 -0.03493
V9 -0.00225 -0.00290 -0.01149
V10 0.00080 0.00566 0.00123
V11 0.00225 -0.00413 -0.01070
V12 0.15341 -0.09955 0.30052
Nb1 0.00318 -0.00258 0.01330
Nb2 -0.00511 0.00777 0.00825
Nb3 -0.01568 0.01085 -0.02304
Nb4 0.03191 -0.00270 0.02328
Sn1 -0.00760 -0.02198 0.01172
Sn2 -0.00411 0.01008 0.06538

O12 moved by -0.00575 0.00143 -0.01378
O1 -0.00180 -0.00135 0.00207
O2 -0.00052 0.00358 -0.00068
O3 0.00168 0.00459 0.00181
O4 -0.04691 -0.04375 0.00018
O5 0.00908 -0.00561 0.00364
O6 0.00031 -0.00064 -0.00173
O7 -0.00913 0.00294 0.00267
O8 -0.00907 0.00423 0.01897
O9 0.00596 0.00095 0.00258
O10 0.00293 0.00142 -0.00912
O11 0.00169 -0.00187 0.01243
O12 0.18313 -0.09485 0.48737
O13 0.00162 -0.00028 -0.00027
O14 -0.00331 0.00037 -0.00235
O15 -0.00046 0.01156 0.00558
O16 0.02489 0.03471 -0.02192
O17 0.00025 -0.00613 -0.00292
O18 -0.01488 -0.03818 -0.00773
O19 -0.04184 0.01095 -0.02649
O20 -0.00723 0.00337 0.01131
O21 0.02954 -0.01123 0.00362
O22 -0.00088 0.00040 0.00267
O23 0.00158 0.00111 0.00419
O24 0.00574 -0.00603 0.01808
O25 -0.00210 -0.00013 -0.00360
O26 -0.00639 0.00220 -0.00481
O27 -0.00321 -0.00153 0.00334
O28 0.00092 -0.00267 -0.00087
O29 -0.00009 0.00264 0.00016
O30 -0.01066 -0.00388 -0.00696
O31 0.00205 -0.00334 -0.00407
O32 0.00183 0.00209 0.00068
O33 0.00639 -0.00099 -0.00475
O34 0.01299 -0.00691 -0.02517
O35 -0.00140 0.00047 0.00203
O36 0.03360 -0.00982 -0.05153
O37 -0.00545 0.00647 -0.02382
O38 -0.00015 -0.00069 -0.01534
O39 0.00631 -0.00397 0.00746
O40 -0.00612 0.00063 -0.01022
O41 -0.00204 -0.00134 0.00130
O42 -0.00928 0.07311 0.01295
V1 0.00013 -0.00392 -0.00907
V2 0.01612 -0.00156 0.01480
V3 -0.00002 0.00261 -0.01044
V4 0.02011 0.00665 -0.00551
V5 0.02462 -0.01985 0.01088
V6 0.01120 -0.03109 -0.00562
V7 -0.00937 0.01172 -0.00935
V8 -0.01009 0.00856 0.03569
V9 -0.00126 0.00002 0.00922
V10 -0.00687 -0.00647 0.00135
V11 -0.00364 0.00543 0.00357
V12 -0.17393 0.10431 -0.34075
Nb1 -0.00390 -0.00435 -0.01882
Nb2 0.00357 -0.00485 -0.00380
Nb3 -0.00549 0.00627 0.00300
Nb4 -0.02302 -0.01343 0.00759
Sn1 0.00686 0.02507 -0.00996
Sn2 0.00539 -0.00774 -0.05354

O13 moved by 0.01500 -0.00001 0.00001
O1 -0.00496 -0.00911 0.00268
O2 -0.00530 -0.00277 -0.00439
O3 0.00122 0.00810 -0.00277
O4 0.00685 0.00024 0.00313
O5 0.00014 -0.00144 -0.00178
O6 -0.00606 -0.00177 0.00571
O7 -0.00100 0.00243 0.00271
O8 -0.00110 0.00046 -0.00156
O9 -0.03420 0.01329 -0.05163
O10 0.00909 -0.00281 -0.00304
O11 -0.00491 0.00012 -0.00340
O12 -0.00308 0.00196 0.00031
O13 -0.30264 -0.22204 0.11213
O14 -0.00183 0.00264 -0.00432
O15 -0.00212 0.00792 0.00322
O16 -0.00124 0.00575 -0.00437
O17 -0.00193 -0.00766 0.00068
O18 0.00810 -0.00157 0.00137
O19 -0.00149 0.00079 -0.00353
O20 0.00361 -0.00369 -0.01254
O21 -0.00292 0.00027 0.00355
O22 -0.00867 -0.00007 0.01270
O23 -0.00347 0.00091 -0.00516
O24 0.00248 -0.00193 -0.00352
O25 -0.03194 0.01108 -0.05082
O26 -0.00079 0.00086 0.00627
O27 0.00218 0.00213 -0.00067
O28 0.00211 -0.00693 0.00255
O29 -0.00854 0.04534 0.02400
O30 -0.00229 -0.00535 -0.00280
O31 -0.00633 0.05455 0.02344
O32 0.00932 0.00032 0.00399
O33 0.06668 -0.01585 -0.00127
O34 0.00842 0.00120 -0.01503
O35 0.05343 -0.01113 0.00445
O36 -0.00353 0.00904 0.01149
O37 -0.00028 0.00743 -0.00797
O38 0.00349 -0.00732 -0.00195
O39 0.00412 0.00056 0.01004
O40 -0.00240 -0.00374 0.00071
O41 0.00349 0.00347 0.00071
O42 0.00262 0.00057 -0.00053
V1 0.00303 -0.00017 0.00025
V2 0.00990 0.00961 -0.00415
V3 -0.00454 -0.00251 -0.00494
V4 -0.00944 -0.00005 -0.00076
V5 -0.00052 -0.01243 -0.00043
V6 -0.00217 0.00590 0.01111
V7 -0.00009 0.00337 0.00089
V8 -0.00926 -0.04046 0.00067
V9 -0.05216 0.01061 -0.01003
V10 0.12450 0.07271 -0.03998
V11 0.13557 0.08607 -0.04294
V12 -0.00476 -0.00569 -0.00488
Nb1 0.03529 -0.00825 0.01359
Nb2 0.03400 -0.00279 0.02110
Nb3 -0.00915 0.01678 -0.01601
Nb4 0.00169 -0.01133 0.01768
Sn1 0.00089 0.00200 0.00302
Sn2 0.00288 0.00039 0.00296

O13 moved by -0.01500 0.00001 -0.00001
O1 0.00255 0.00926 -0.00093
O2 -0.00945 -0.00191 -0.00098
O3 0.00279 -0.00918 -0.00407
O4 0.00574 -0.00132 0.00341
O5 0.00274 -0.00137 -0.00240
O6 0.00779 -0.00080 -0.01101
O7 -0.00073 0.00134 0.00270
O8 -0.00466 0.00405 0.01437
O9 0.03385 -0.01062 0.04719
O10 0.00254 -0.00051 -0.00062
O11 0.00455 -0.00181 0.00673
O12 -0.00258 0.00080 0.00313
O13 0.30301 0.21952 -0.11111
O14 -0.00571 0.00739 -0.00089
O15 -0.00040 -0.00973 0.00202
O16 -0.00171 0.00453 -0.00400
O17 0.00587 0.01019 -0.00328
O18 0.00323 -0.00163 0.00434
O19 -0.00081 -0.00071 -0.00324
O20 -0.00137 0.00118 0.00586
O21 -0.00043 0.00038 0.00310
O22 0.00429 0.00069 -0.00028
O23 0.00652 -0.00103 0.00494
O24 0.00279 -0.00307 -0.00068
O25 0.02968 -0.01317 0.05141
O26 -0.00743 0.00300 0.00363
O27 -0.00342 -0.00307 -0.00125
O28 0.00275 -0.00517 0.00194
O29 0.00306 -0.05350 -0.02064
O30 -0.01074 0.00067 -0.00460
O31 0.01099 -0.04324 -0.02309
O32 -0.00202 0.00491 0.00213
O33 -0.05219 0.01170 -0.00318
O34 0.00388 -0.00990 -0.01394
O35 -0.06135 0.01508 0.00171
O36 -0.00748 0.00021 0.01257
O37 -0.00247 0.00080 -0.00979
O38 0.00001 0.00505 -0.00415
O39 0.00148 -0.00583 0.00758
O40 -0.00337 0.00884 -0.00096
O41 -0.00213 -0.00211 -0.00009
O42 -0.00062 0.00289 0.00263
V1 0.00163 -0.00449 -0.00129
V2 0.00725 -0.00642 0.01003
V3 0.00030 0.01312 0.00120
V4 0.00496 -0.00735 -0.01281
V5 0.00379 0.00414 0.00558
V6 0.01188 -0.00028 -0.00599
V7 -0.00178 -0.00069 -0.00089
V8 0.00986 0.03814 -0.00048
V9 0.04865 -0.01348 0.00769
V10 -0.13850 -0.08129 0.04697
V11 -0.12888 -0.07666 0.03196
V12 -0.00066 -0.00029 -0.00838
Nb1 -0.03625 0.00129 -0.01892
Nb2 -0.03542 0.00562 -0.01669
Nb3 -0.01222 0.00036 -0.00415
Nb4 0.00737 -0.00473 0.01310
Sn1 -0.00158 0.00080 -0.00109
Sn2 0.00055 -0.00063 -0.00207

O13 moved by 0.00549 0.01396 -0.00002
O1 -0.00564 -0.01291 0.00131
O2 -0.00550 -0.00339 -0.00435
O3 0.00146 0.01110 -0.00270
O4 0.00742 0.00133 0.00333
O5 0.00096 -0.00169 -0.00119
O6 -0.00924 0.00151 0.00288
O7 -0.00252 0.00324 0.00290
O8 -0.00022 -0.00030 -0.00439
O9 -0.03467 0.01599 -0.06175
O10 0.00928 -0.00303 -0.00358
O11 -0.00657 0.00047 -0.00571
O12 -0.00299 0.00207 0.00046
O13 -0.31698 -0.31819 0.13351
O14 -0.00138 0.00156 -0.00467
O15 -0.00193 0.01060 0.00324
O16 -0.00081 0.00685 -0.00415
O17 -0.00260 -0.01141 -0.00070
O18 0.00795 -0.00206 0.00147
O19 -0.00286 0.00157 -0.00344
O20 0.00452 -0.00458 -0.01534
O21 -0.00208 0.00007 0.00422
O22 -0.01169 0.00335 0.01001
O23 -0.00516 0.00122 -0.00743
O24 0.00256 -0.00178 -0.00351
O25 -0.03198 0.01373 -0.06104
O26 -0.00068 0.00060 0.00588
O27 0.00265 0.00262 -0.00067
O28 0.00078 0.00011 0.00322
O29 0.00275 0.05582 0.01920
O30 -0.00382 -0.00753 -0.00274
O31 0.00524 0.06701 0.01955
O32 0.00814 -0.00184 0.00413
O33 0.07404 -0.03454 0.00599
O34 0.00920 0.00229 -0.01554
O35 0.06179 -0.03067 0.01158
O36 -0.00296 0.01001 0.01127
O37 -0.00002 0.00849 -0.00811
O38 -0.00112 -0.00315 -0.00100
O39 0.00467 0.00144 0.01035
O40 -0.00682 0.00071 0.00237
O41 0.00409 0.00412 0.00066
O42 0.00298 -0.00024 -0.00083
V1 0.00244 0.00191 0.00160
V2 0.01739 0.00412 -0.00380
V3 -0.00450 -0.00530 -0.00564
V4 -0.01023 0.00134 0.00109
V5 -0.00043 -0.01520 -0.00074
V6 -0.00287 0.00725 0.01315
V7 -0.00083 0.00536 0.00214
V8 -0.01080 -0.04906 0.00036
V9 -0.05854 0.01409 -0.01084
V10 0.11000 0.12150 -0.04362
V11 0.13092 0.14216 -0.05006
V12 -0.00576 -0.00625 -0.00462
Nb1 0.03983 -0.00857 0.02315
Nb2 0.03823 -0.00272 0.03049
Nb3 -0.00099 0.01062 -0.01616
Nb4 0.00044 -0.01209 0.01814
Sn1 0.00173 0.00101 0.00032
Sn2 0.00373 -0.00078 0.00031

O13 moved by -0.00549 -0.01396 0.00002
O1 0.00323 0.01308 0.00041
O2 -0.00932 -0.00135 -0.00102
O3 0.00256 -0.01223 -0.00414
O4 0.00516 -0.00241 0.00322
O5 0.00190 -0.00113 -0.00299
O6 0.01097 -0.00403 -0.00815
O7 0.00079 0.00049 0.00251
O8 -0.00564 0.00485 0.01739
O9 0.03447 -0.01340 0.05780
O10 0.00227 -0.00033 -0.00062
O11 0.00625 -0.00217 0.00908
O12 -0.00268 0.00070 0.00297
O13 0.31663 0.31499 -0.13244
O14 -0.00612 0.00828 -0.00056
O15 -0.00058 -0.01234 0.00201
O16 -0.00214 0.00344 -0.00424
O17 0.00653 0.01392 -0.00185
O18 0.00346 -0.00108 0.00423
O19 0.00056 -0.00146 -0.00332
O20 -0.00219 0.00202 0.00848
O21 -0.00127 0.00059 0.00242
O22 0.00730 -0.00277 0.00236
O23 0.00818 -0.00134 0.00717
O24 0.00272 -0.00322 -0.00069
O25 0.02958 -0.01575 0.06111
O26 -0.00746 0.00328 0.00457
O27 -0.00388 -0.00358 -0.00125
O28 0.00407 -0.01220 0.00127
O29 -0.00874 -0.06439 -0.01561
O30 -0.00935 0.00254 -0.00461
O31 -0.00009 -0.05521 -0.01935
O32 -0.00070 0.00741 0.00194
O33 -0.05927 0.03138 -0.01090
O34 0.00314 -0.01094 -0.01342
O35 -0.06976 0.03360 -0.00497
O36 -0.00805 -0.00079 0.01279
O37 -0.00267 -0.00033 -0.00954
O38 0.00455 0.00096 -0.00524
O39 0.00085 -0.00664 0.00717
O40 0.00111 0.00431 -0.00251
O41 -0.00273 -0.00274 -0.00005
O42 -0.00102 0.00388 0.00295
V1 0.00223 -0.00654 -0.00263
V2 -0.00009 -0.00090 0.00978
V3 0.00026 0.01596 0.00193
V4 0.00561 -0.00860 -0.01497
V5 0.00370 0.00684 0.00584
V6 0.01273 -0.00178 -0.00774
V7 -0.00104 -0.00271 -0.00216
V8 0.01140 0.04672 -0.00016
V9 0.05488 -0.01700 0.00847
V10 -0.12876 -0.13268 0.05235
V11 -0.11889 -0.12947 0.03727
V12 0.00040 0.00016 -0.00868
Nb1 -0.04097 0.00159 -0.02870
Nb2 -0.03945 0.00558 -0.02585
Nb3 -0.02049 0.00649 -0.00409
Nb4 0.00857 -0.00389 0.01272
Sn1 -0.00238 0.00184 0.00156
Sn2 -0.00033 0.00048 0.00063

O13 moved by 0.00575 -0.00143 0.01378
O1 -0.00036 0.00173 0.00514
O2 -0.00821 -0.00258 -0.00243
O3 0.00215 -0.00324 -0.00322
O4 0.00634 -0.00046 0.00336
O5 0.00081 -0.00089 -0.00173
O6 0.00445 -0.00460 -0.00304
O7 -0.00009 0.00143 0.00278
O8 -0.00395 0.00283 0.00951
O9 -0.00658 -0.00982 0.00634
O10 0.00604 -0.00174 -0.00161
O11 0.00236 -0.00168 0.00554
O12 -0.00291 0.00140 0.00226
O13 0.00786 0.02915 -0.05986
O14 -0.00409 0.00536 -0.00241
O15 -0.00116 -0.00350 0.00283
O16 -0.00143 0.00518 -0.00415
O17 0.00281 0.00288 0.00343
O18 0.00495 -0.00177 0.00306
O19 -0.00028 -0.00045 -0.00326
O20 0.00000 -0.00059 -0.00032
O21 -0.00235 0.00090 0.00365
O22 0.00101 -0.00306 0.00614
O23 0.00405 -0.00089 0.00360
O24 0.00252 -0.00246 -0.00152
O25 -0.00782 -0.01166 0.00752
O26 -0.00383 0.00185 0.00549
O27 -0.00012 -0.00009 -0.00098
O28 0.00286 -0.00780 0.00178
O29 0.00156 -0.00507 -0.00505
O30 -0.00605 -0.00178 -0.00391
O31 0.00658 0.00470 -0.00642
O32 0.00394 0.00316 0.00282
O33 0.00521 0.00693 -0.00828
O34 0.00586 -0.00473 -0.01483
O35 -0.00723 0.01086 -0.00255
O36 -0.00577 0.00433 0.01177
O37 -0.00176 0.00395 -0.00954
O38 0.00046 0.00022 -0.00560
O39 0.00230 -0.00273 0.00807
O40 -0.00415 0.00412 -0.00237
O41 0.00125 0.00115 0.00025
O42 0.00069 0.00213 0.00123
V1 0.00098 -0.00570 -0.00562
V2 0.00559 0.00348 0.00809
V3 -0.00255 0.00664 -0.00092
V4 -0.00105 -0.00395 -0.00883
V5 0.00107 -0.00290 0.00344
V6 0.00623 0.00252 0.00069
V7 -0.00230 -0.00222 -0.00527
V8 0.00165 0.00024 0.00024
V9 0.00034 -0.00218 -0.00022
V10 -0.00300 -0.01617 0.03926
V11 0.00692 -0.00965 0.03079
V12 -0.00232 -0.00297 -0.00708
Nb1 -0.00725 0.00110 -0.01178
Nb2 -0.00641 0.00582 -0.00693
Nb3 -0.01364 0.01081 -0.00519
Nb4 0.00515 -0.00787 0.01491
Sn1 0.00031 0.00089 0.00054
Sn2 0.00237 -0.00057 0.00032

O13 moved by -0.00575 0.00143 -0.01378
O1 -0.00202 -0.00154 -0.00319
O2 -0.00669 -0.00221 -0.00293
O3 0.00185 0.00196 -0.00365
O4 0.00628 -0.00057 0.00321
O5 0.00203 -0.00190 -0.00242
O6 -0.00263 0.00192 -0.00216
O7 -0.00173 0.00232 0.00263
O8 -0.00195 0.00173 0.00355
O9 0.00571 0.01202 -0.01066
O10 0.00552 -0.00155 -0.00277
O11 -0.00273 -0.00003 -0.00223
O12 -0.00278 0.00138 0.00110
O13 -0.00728 -0.03121 0.06165
O14 -0.00341 0.00451 -0.00281
O15 -0.00134 0.00189 0.00244
O16 -0.00155 0.00506 -0.00425
O17 0.00109 -0.00038 -0.00626
O18 0.00653 -0.00134 0.00264
O19 -0.00196 0.00055 -0.00350
O20 0.00238 -0.00197 -0.00660
O21 -0.00096 -0.00029 0.00297
O22 -0.00546 0.00381 0.00615
O23 -0.00099 0.00079 -0.00381
O24 0.00277 -0.00255 -0.00262
O25 0.00607 0.00999 -0.00698
O26 -0.00434 0.00197 0.00514
O27 -0.00100 -0.00076 -0.00100
O28 0.00200 -0.00432 0.00271
O29 -0.00728 -0.00199 0.00913
O30 -0.00685 -0.00292 -0.00341
O31 -0.00159 0.00550 0.00603
O32 0.00325 0.00207 0.00330
O33 0.01104 -0.01129 0.00393
O34 0.00639 -0.00389 -0.01393
O35 -0.00234 -0.00671 0.00859
O36 -0.00515 0.00485 0.01209
O37 -0.00077 0.00416 -0.00787
O38 0.00315 -0.00258 -0.00058
O39 0.00305 -0.00243 0.00921
O40 -0.00172 0.00110 0.00221
O41 -0.00002 0.00011 0.00043
O42 0.00127 0.00149 0.00087
V1 0.00360 0.00084 0.00449
V2 0.01125 -0.00019 -0.00219
V3 -0.00164 0.00403 -0.00255
V4 -0.00363 -0.00333 -0.00519
V5 0.00218 -0.00544 0.00143
V6 0.00370 0.00298 0.00485
V7 0.00053 0.00511 0.00537
V8 -0.00105 -0.00251 -0.00006
V9 -0.00397 -0.00070 -0.00222
V10 -0.00155 0.01703 -0.03825
V11 -0.00998 0.00923 -0.03657
V12 -0.00313 -0.00312 -0.00608
Nb1 0.00629 -0.00787 0.00600
Nb2 0.00494 -0.00318 0.01179
Nb3 -0.00736 0.00624 -0.01499
Nb4 0.00392 -0.00811 0.01581
Sn1 -0.00087 0.00189 0.00123
Sn2 0.00094 0.00034 0.00073

O14 moved by 0.01500 -0.00001 0.00001
O1 -0.00041 0.00102 0.00014
O2 -0.00555 -0.00067 0.00047
O3 0.00186 -0.00422 -0.00452
O4 0.00547 -0.00123 0.00401
O5 -0.00072 0.00066 -0.00346
O6 0.00215 -0.00201 -0.00470
O7 0.00118 0.00111 0.00378
O8 0.00333 -0.00871 -0.00569
O9 -0.00166 0.00162 -0.00431
O10 0.00619 -0.00189 -0.00175
O11 0.00161 -0.00174 0.00289
O12 -0.00344 0.00086 0.00145
O13 0.00212 0.00068 -0.00020
O14 -0.06768 0.10364 0.00217
O15 0.00017 -0.00118 0.00245
O16 -0.02075 0.00509 -0.00525
O17 0.00347 0.00172 -0.00144
O18 -0.01193 0.00577 0.00210
O19 -0.00128 -0.00170 -0.00340
O20 0.00277 -0.00137 -0.00408
O21 -0.00145 -0.00134 0.00340
O22 -0.00005 0.00004 0.00475
O23 0.00695 0.00137 -0.00239
O24 0.00433 -0.01013 0.00860
O25 0.00652 0.00056 -0.00170
O26 -0.00324 -0.00984 0.01542
O27 0.00121 0.00120 -0.00193
O28 0.00233 -0.00627 0.00191
O29 -0.00293 -0.00559 0.00111
O30 -0.00730 -0.00346 -0.00303
O31 0.00295 0.00577 -0.00068
O32 0.00557 0.00460 0.00611
O33 0.01082 -0.00286 -0.00123
O34 0.01199 -0.01115 -0.02264
O35 -0.00741 0.00393 0.00160
O36 -0.00529 0.00436 0.01133
O37 -0.00015 0.00343 -0.00831
O38 0.00115 -0.00181 -0.00408
O39 0.00179 -0.00239 0.00696
O40 -0.00259 0.00255 0.00127
O41 0.00059 -0.00113 0.00066
O42 0.00074 0.00286 0.00103
V1 0.00076 -0.00575 0.00351
V2 0.00889 0.00246 0.00442
V3 -0.00378 0.00666 0.00014
V4 0.04246 -0.04183 -0.00618
V5 -0.00031 -0.00115 0.00188
V6 0.00221 0.00013 0.00150
V7 -0.00284 0.00397 -0.00119
V8 -0.00163 0.00097 0.00527
V9 0.00073 -0.00227 -0.00675
V10 -0.00514 0.00022 0.00300
V11 -0.00189 -0.00257 0.00091
V12 -0.00177 -0.00309 -0.00610
Nb1 -0.00472 0.00120 0.00741
Nb2 -0.01198 0.00157 0.00083
Nb3 -0.01372 0.00614 -0.01132
Nb4 0.04206 -0.04984 0.01125
Sn1 0.00302 0.00068 -0.00682
Sn2 0.00423 0.01033 -0.00060

O14 moved by -0.01500 0.00001 -0.00001
O1 -0.00200 -0.00088 0.00172
O2 -0.00928 -0.00407 -0.00584
O3 0.00214 0.00307 -0.00232
O4 0.00718 0.00020 0.00254
O5 0.00356 -0.00345 -0.00070
O6 -0.00042 -0.00060 -0.00047
O7 -0.00295 0.00264 0.00163
O8 -0.00928 0.01310 0.01873
O9 0.00088 0.00088 -0.00040
O10 0.00539 -0.00144 -0.00233
O11 -0.00201 0.00005 0.00040
O12 -0.00224 0.00191 0.00195
O13 -0.00173 -0.00290 0.00176
O14 0.06025 -0.09407 -0.00737
O15 -0.00267 -0.00052 0.00282
O16 0.01778 0.00520 -0.00313
O17 0.00045 0.00078 -0.00128
O18 0.02332 -0.00899 0.00357
O19 -0.00099 0.00181 -0.00336
O20 -0.00043 -0.00118 -0.00276
O21 -0.00189 0.00197 0.00323
O22 -0.00433 0.00065 0.00755
O23 -0.00380 -0.00146 0.00214
O24 0.00101 0.00525 -0.01268
O25 -0.00849 -0.00253 0.00267
O26 -0.00504 0.01354 -0.00521
O27 -0.00238 -0.00209 -0.00003
O28 0.00253 -0.00583 0.00258
O29 -0.00284 -0.00170 0.00283
O30 -0.00568 -0.00126 -0.00433
O31 0.00207 0.00468 0.00045
O32 0.00166 0.00065 -0.00001
O33 0.00498 -0.00131 -0.00333
O34 0.00038 0.00265 -0.00629
O35 -0.00171 -0.00002 0.00466
O36 -0.00565 0.00483 0.01258
O37 -0.00254 0.00473 -0.00926
O38 0.00245 -0.00053 -0.00209
O39 0.00372 -0.00283 0.01049
O40 -0.00327 0.00265 -0.00144
O41 0.00071 0.00245 -0.00001
O42 0.00126 0.00068 0.00107
V1 0.00387 0.00097 -0.00457
V2 0.00809 0.00080 0.00144
V3 -0.00044 0.00398 -0.00375
V4 -0.04779 0.03670 -0.00746
V5 0.00357 -0.00721 0.00312
V6 0.00759 0.00544 0.00391
V7 0.00104 -0.00115 0.00128
V8 0.00223 -0.00326 -0.00508
V9 -0.00434 -0.00063 0.00441
V10 -0.00100 -0.00108 -0.00061
V11 0.00060 0.00403 -0.00787
V12 -0.00374 -0.00296 -0.00707
Nb1 0.00393 -0.00807 -0.01308
Nb2 0.01043 0.00117 0.00388
Nb3 -0.00744 0.01092 -0.00885
Nb4 -0.03218 0.03213 0.01931
Sn1 -0.00364 0.00209 0.00861
Sn2 -0.00087 -0.01057 0.00162

O14 moved by 0.00549 0.01396 -0.00002
O1 -0.00526 -0.01388 0.00062
O2 -0.00986 -0.01170 -0.00334
O3 0.00266 0.01418 0.00111
O4 0.01123 0.00539 0.00045
O5 0.01461 -0.00578 -0.00808
O6 -0.00413 0.00087 0.00506
O7 -0.00803 0.00406 -0.00107
O8 -0.04383 0.01531 0.07230
O9 0.00304 0.00015 0.00405
O10 0.00605 -0.00179 0.00080
O11 -0.00693 0.00235 -0.00232
O12 0.00077 0.00698 0.00503
O13 -0.00118 -0.00291 0.00144
O14 0.06463 -0.50216 -0.03798
O15 -0.00412 -0.00070 0.00375
O16 0.04725 0.04668 -0.00161
O17 -0.00059 -0.00042 -0.00067
O18 0.05178 0.04443 0.00761
O19 -0.00385 0.01078 -0.00478
O20 0.00101 -0.00253 -0.00139
O21 -0.00331 0.00972 0.00200
O22 -0.00105 -0.00137 0.00710
O23 0.00414 -0.00257 -0.00098
O24 -0.01635 0.00928 -0.06012
O25 0.00096 -0.00521 0.00187
O26 -0.02569 0.01666 -0.05938
O27 0.00012 0.00011 -0.00151
O28 0.00247 0.00076 0.00452
O29 -0.00202 0.00829 0.00628
O30 -0.00183 0.00403 -0.00650
O31 0.00022 -0.00668 -0.00144
O32 0.00321 -0.00935 0.00729
O33 -0.00501 0.00048 -0.00638
O34 -0.03884 0.00484 0.04795
O35 0.01093 -0.00489 0.00193
O36 -0.00692 0.00654 0.01500
O37 -0.00586 0.00666 -0.01053
O38 0.00510 0.00465 -0.00084
O39 0.00406 -0.00208 0.01332
O40 -0.00339 0.00201 -0.00277
O41 -0.00129 0.00629 0.00017
O42 0.00182 0.00235 0.00231
V1 -0.00559 0.01089 0.00510
V2 0.00563 -0.00720 -0.00148
V3 0.00111 -0.00363 -0.00681
V4 -0.01865 0.21100 0.00454
V5 0.01138 -0.01600 0.00526
V6 0.00464 0.00837 -0.00143
V7 0.00697 -0.00730 0.00396
V8 0.01231 -0.01159 -0.02333
V9 -0.00345 0.00707 0.02364
V10 0.00301 -0.00771 -0.00466
V11 -0.00792 0.01678 -0.00187
V12 -0.00765 -0.00802 -0.01009
Nb1 0.02042 -0.01598 -0.04341
Nb2 -0.00304 0.00988 -0.00036
Nb3 -0.01271 0.01092 -0.01343
Nb4 -0.01947 0.19562 0.02478
Sn1 -0.00421 0.00698 0.03072
Sn2 -0.01950 -0.05995 0.00852

O14 moved by -0.00549 -0.01396 0.00002
O1 0.00295 0.01435 0.00144
O2 -0.00524 0.00661 -0.00179
O3 0.00127 -0.01585 -0.00799
O4 0.00144 -0.00633 0.00619
O5 -0.01186 0.00291 0.00408
O6 0.00566 -0.00340 -0.00968
O7 0.00598 -0.00040 0.00648
O8 0.03801 -0.01030 -0.05926
O9 -0.00329 0.00220 -0.00779
O10 0.00510 -0.00164 -0.00771
O11 0.00659 -0.00405 0.00571
O12 -0.00655 -0.00418 -0.00202
O13 0.00172 0.00082 0.00004
O14 -0.07233 0.51427 0.03223
O15 0.00167 -0.00075 0.00148
O16 -0.04971 -0.03607 -0.00685
O17 0.00449 0.00299 -0.00217
O18 -0.04084 -0.04806 -0.00208
O19 0.00198 -0.01068 -0.00194
O20 0.00182 -0.00022 -0.00634
O21 -0.00017 -0.00905 0.00450
O22 -0.00312 0.00196 0.00461
O23 -0.00121 0.00242 0.00080
O24 0.02135 -0.01444 0.05527
O25 -0.00313 0.00347 -0.00209
O26 0.01849 -0.01266 0.07431
O27 -0.00117 -0.00097 -0.00047
O28 0.00241 -0.01313 -0.00005
O29 -0.00330 -0.01449 -0.00237
O30 -0.01188 -0.01032 -0.00059
O31 0.00435 0.01576 0.00117
O32 0.00467 0.01640 -0.00164
O33 0.02261 -0.00492 0.00201
O34 0.05023 -0.01337 -0.07524
O35 -0.02133 0.00929 0.00423
O36 -0.00384 0.00251 0.00857
O37 0.00388 0.00102 -0.00603
O38 -0.00150 -0.00703 -0.00579
O39 0.00064 -0.00276 0.00320
O40 -0.00250 0.00323 0.00320
O41 0.00237 -0.00512 0.00054
O42 -0.00001 0.00219 -0.00009
V1 0.01023 -0.01583 -0.00655
V2 0.01190 0.01109 0.00743
V3 -0.00510 0.01457 0.00379
V4 0.01801 -0.23717 -0.02210
V5 -0.00830 0.00764 -0.00086
V6 0.00587 -0.00377 0.00820
V7 -0.00856 0.01013 -0.00380
V8 -0.01164 0.00942 0.02328
V9 -0.00059 -0.01053 -0.02654
V10 -0.00992 0.00652 0.00641
V11 0.00692 -0.01495 -0.00414
V12 0.00230 0.00148 -0.00304
Nb1 -0.02149 0.00916 0.03653
Nb2 0.00154 -0.00724 0.00643
Nb3 -0.00872 0.00588 -0.00677
Nb4 0.02445 -0.19451 0.00805
Sn1 0.00380 -0.00382 -0.02947
Sn2 0.02261 0.05973 -0.00696

O14 moved by 0.00575 -0.00143 0.01378
O1 -0.00081 0.00223 0.00121
O2 -0.00178 -0.00088 0.00255
O3 0.00195 -0.00164 -0.00365
O4 0.00614 -0.00087 0.00375
O5 -0.00359 -0.00180 0.00107
O6 0.00077 -0.00118 -0.00228
O7 -0.00051 0.00159 0.00330
O8 0.00044 0.00755 -0.00237
O9 -0.00039 0.00134 -0.00179
O10 0.00700 -0.00199 0.00099
O11 0.00015 -0.00105 0.00167
O12 -0.00318 0.00105 0.00090
O13 -0.00041 -0.00158 0.00100
O14 -0.03327 0.06199 -0.04397
O15 -0.00078 -0.00102 0.00209
O16 -0.00825 0.00595 -0.00554
O17 0.00240 0.00114 -0.00186
O18 -0.00205 0.00184 0.00071
O19 -0.00108 -0.00095 -0.00356
O20 0.00264 -0.00177 -0.00551
O21 -0.00186 -0.00042 0.00307
O22 -0.00033 -0.00029 0.00374
O23 0.00107 0.00061 -0.00256
O24 0.00298 -0.01413 -0.00649
O25 -0.00106 -0.00002 -0.00229
O26 -0.00237 -0.01879 0.00022
O27 -0.00149 -0.00121 -0.00055
O28 0.00214 -0.00451 0.00250
O29 -0.00281 -0.00419 0.00184
O30 -0.00663 -0.00273 -0.00327
O31 0.00252 0.00634 0.00008
O32 0.00988 0.00322 0.00991
O33 0.00908 -0.00267 -0.00159
O34 0.01095 -0.00075 -0.02312
O35 -0.00832 0.00204 0.00478
O36 -0.00552 0.00453 0.01207
O37 -0.00067 0.00378 -0.00847
O38 0.00159 -0.00156 -0.00358
O39 0.00237 -0.00247 0.00879
O40 -0.00199 0.00224 0.00301
O41 0.00090 0.00011 0.00011
O42 0.00079 0.00344 0.00127
V1 0.00763 -0.00451 -0.00016
V2 0.00896 0.00128 0.00254
V3 -0.00191 0.00635 -0.00221
V4 0.01764 -0.02561 0.03193
V5 0.00049 -0.00273 0.00265
V6 -0.00116 -0.00039 0.00038
V7 -0.00164 0.00251 0.00048
V8 -0.00044 -0.00059 0.00145
V9 -0.00186 0.00095 -0.00670
V10 -0.00352 0.00048 0.00038
V11 0.00373 -0.00118 -0.00260
V12 -0.00211 -0.00358 -0.00659
Nb1 -0.00158 -0.00366 -0.00106
Nb2 -0.00274 0.00132 0.00702
Nb3 -0.01688 0.00517 -0.01237
Nb4 0.01705 -0.02669 0.04176
Sn1 -0.00089 0.00424 -0.00591
Sn2 0.00262 0.00412 0.00078

O14 moved by -0.00575 0.00143 -0.01378
O1 -0.00160 -0.00210 0.00064
O2 -0.01314 -0.00387 -0.00802
O3 0.00207 0.00056 -0.00319
O4 0.00646 -0.00018 0.00280
O5 0.00651 -0.00097 -0.00527
O6 0.00101 -0.00145 -0.00296
O7 -0.00127 0.00220 0.00211
O8 -0.00630 -0.00305 0.01544
O9 -0.00038 0.00115 -0.00292
O10 0.00462 -0.00131 -0.00500
O11 -0.00055 -0.00065 0.00162
O12 -0.00248 0.00172 0.00255
O13 0.00081 -0.00063 0.00056
O14 0.02569 -0.05210 0.03888
O15 -0.00173 -0.00076 0.00315
O16 0.00518 0.00431 -0.00286
O17 0.00152 0.00136 -0.00085
O18 0.01358 -0.00496 0.00505
O19 -0.00122 0.00102 -0.00321
O20 -0.00035 -0.00076 -0.00126
O21 -0.00147 0.00106 0.00357
O22 -0.00409 0.00098 0.00861
O23 0.00200 -0.00073 0.00238
O24 0.00228 0.00937 0.00242
O25 -0.00078 -0.00192 0.00320
O26 -0.00578 0.02212 0.00996
O27 0.00030 0.00032 -0.00141
O28 0.00272 -0.00757 0.00200
O29 -0.00302 -0.00326 0.00213
O30 -0.00623 -0.00182 -0.00410
O31 0.00257 0.00432 -0.00034
O32 -0.00263 0.00185 -0.00361
O33 0.00690 -0.00157 -0.00292
O34 0.00140 -0.00793 -0.00599
O35 -0.00103 0.00193 0.00143
O36 -0.00547 0.00473 0.01201
O37 -0.00201 0.00447 -0.00929
O38 0.00201 -0.00079 -0.00254
O39 0.00318 -0.00278 0.00881
O40 -0.00386 0.00298 -0.00323
O41 0.00041 0.00121 0.00054
O42 0.00121 0.00006 0.00082
V1 -0.00306 -0.00023 -0.00094
V2 0.00790 0.00195 0.00332
V3 -0.00232 0.00423 -0.00148
V4 -0.02283 0.02126 -0.04582
V5 0.00277 -0.00556 0.00244
V6 0.01103 0.00601 0.00497
V7 -0.00017 0.00029 -0.00041
V8 0.00102 -0.00174 -0.00122
V9 -0.00172 -0.00377 0.00430
V10 -0.00273 -0.00120 0.00206
V11 -0.00488 0.00244 -0.00436
V12 -0.00331 -0.00244 -0.00667
Nb1 0.00075 -0.00323 -0.00456
Nb2 0.00120 0.00143 -0.00240
Nb3 -0.00423 0.01188 -0.00777
Nb4 -0.00746 0.00799 -0.01113
Sn1 0.00028 -0.00150 0.00777
Sn2 0.00074 -0.00438 0.00018

O15 moved by 0.01500 -0.00001 0.00001
O1 -0.00069 0.00470 0.00269
O2 -0.00762 -0.00298 -0.00326
O3 0.00197 0.00015 -0.00394
O4 0.00649 -0.00062 0.00275
O5 0.00601 -0.00322 -0.00213
O6 0.00080 -0.00104 -0.00235
O7 -0.00183 0.00223 0.00133
O8 -0.00188 0.00256 0.00519
O9 0.00015 0.00136 -0.00175
O10 0.00571 -0.00157 -0.00167
O11 -0.00039 -0.00004 0.00097
O12 -0.00294 0.00119 0.00094
O13 -0.00067 -0.00149 0.00120
O14 -0.00236 0.00136 -0.00306
O15 -0.08338 -0.01843 0.02554
O16 0.00126 0.00630 -0.00399
O17 0.00838 0.01431 -0.00014
O18 0.00573 -0.00132 0.00279
O19 -0.01229 -0.01254 -0.01381
O20 -0.00387 -0.00277 -0.00010
O21 -0.00240 0.00148 0.00317
O22 0.00784 0.00737 -0.01278
O23 0.01796 0.00815 0.01642
O24 0.01027 -0.00220 -0.00515
O25 -0.00555 -0.01051 0.00418
O26 -0.00375 0.00197 0.00536
O27 -0.00432 -0.00356 0.00110
O28 0.00296 -0.00997 0.00198
O29 -0.00273 -0.00188 0.00275
O30 -0.00701 -0.00243 -0.00365
O31 0.00231 0.00450 0.00061
O32 0.00625 0.00408 0.00321
O33 0.00670 -0.00127 -0.00259
O34 0.01218 -0.00454 -0.01129
O35 -0.00310 0.00141 0.00355
O36 -0.00572 0.00479 0.01299
O37 -0.00160 0.00766 -0.00427
O38 0.00206 -0.00119 -0.00164
O39 0.00343 -0.00291 0.01026
O40 -0.00369 0.00269 -0.00236
O41 0.00178 0.01223 0.00355
O42 0.00087 0.00247 0.00112
V1 -0.00006 -0.00001 -0.01387
V2 0.00837 0.00347 0.00209
V3 0.00135 0.00680 -0.00237
V4 -0.00396 -0.00234 -0.00616
V5 0.04810 -0.03731 -0.01252
V6 0.00593 0.00289 0.00239
V7 -0.00397 -0.00920 0.00010
V8 -0.00118 -0.00271 -0.00535
V9 -0.00241 -0.00260 -0.00128
V10 -0.00221 -0.00195 0.00025
V11 -0.00046 0.00201 -0.00595
V12 -0.00248 -0.00323 -0.00690
Nb1 -0.00169 -0.00702 -0.00189
Nb2 0.02590 0.03545 -0.00232
Nb3 -0.01680 0.01266 -0.00207
Nb4 -0.00688 -0.00530 0.01549
Sn1 -0.00343 0.00316 0.00591
Sn2 0.00254 -0.00127 0.00067

O15 moved by -0.01500 0.00001 -0.00001
O1 -0.00173 -0.00463 -0.00088
O2 -0.00717 -0.00175 -0.00211
O3 0.00204 -0.00120 -0.00289
O4 0.00617 -0.00040 0.00379
O5 -0.00316 0.00043 -0.00205
O6 0.00092 -0.00158 -0.00283
O7 0.00008 0.00155 0.00408
O8 -0.00391 0.00195 0.00766
O9 -0.00106 0.00120 -0.00319
O10 0.00589 -0.00179 -0.00199
O11 0.00003 -0.00167 0.00237
O12 -0.00272 0.00158 0.00250
O13 0.00106 -0.00073 0.00035
O14 -0.00519 0.00863 -0.00214
O15 0.07974 0.01858 -0.01896
O16 -0.00423 0.00398 -0.00439
O17 -0.00442 -0.01151 -0.00253
O18 0.00560 -0.00189 0.00291
O19 0.01007 0.01294 0.00721
O20 0.00612 0.00028 -0.00658
O21 -0.00100 -0.00083 0.00347
O22 -0.01224 -0.00683 0.02531
O23 -0.01524 -0.00855 -0.01689
O24 -0.00481 -0.00275 0.00088
O25 0.00377 0.00846 -0.00301
O26 -0.00442 0.00194 0.00453
O27 0.00313 0.00267 -0.00307
O28 0.00191 -0.00208 0.00252
O29 -0.00317 -0.00558 0.00120
O30 -0.00601 -0.00224 -0.00376
O31 0.00282 0.00616 -0.00086
O32 0.00105 0.00116 0.00286
O33 0.00865 -0.00279 -0.00206
O34 0.00018 -0.00411 -0.01752
O35 -0.00562 0.00241 0.00280
O36 -0.00527 0.00444 0.01101
O37 -0.00130 0.00064 -0.01373
O38 0.00151 -0.00111 -0.00449
O39 0.00220 -0.00235 0.00737
O40 -0.00213 0.00247 0.00214
O41 -0.00054 -0.01082 -0.00286
O42 0.00115 0.00096 0.00096
V1 0.00466 -0.00476 0.01292
V2 0.00870 -0.00027 0.00379
V3 -0.00558 0.00377 -0.00135
V4 -0.00045 -0.00504 -0.00748
V5 -0.04419 0.02649 0.01628
V6 0.00374 0.00278 0.00280
V7 0.00218 0.01192 -0.00015
V8 0.00191 0.00035 0.00557
V9 -0.00115 -0.00031 -0.00102
V10 -0.00369 0.00109 0.00235
V11 -0.00101 -0.00061 -0.00114
V12 -0.00304 -0.00277 -0.00629
Nb1 0.00095 0.00013 -0.00358
Nb2 -0.02677 -0.03232 0.00678
Nb3 -0.00453 0.00439 -0.01811
Nb4 0.01590 -0.01074 0.01520
Sn1 0.00277 -0.00039 -0.00401
Sn2 0.00082 0.00103 0.00026

O15 moved by 0.00549 0.01396 -0.00002
O1 0.00123 0.01216 0.00423
O2 -0.01287 -0.00639 -0.00264
O3 0.00233 -0.00102 -0.00787
O4 0.00438 -0.00307 0.00293
O5 0.00890 -0.00528 -0.00198
O6 -0.00058 0.00030 -0.00002
O7 -0.00045 -0.00028 0.00161
O8 -0.00015 0.00443 0.00185
O9 0.00008 0.00243 -0.00142
O10 0.00748 -0.00193 0.00473
O11 0.00043 0.00317 -0.00182
O12 -0.00772 0.00268 -0.00901
O13 0.00800 0.00699 -0.00430
O14 -0.00350 0.00388 -0.00281
O15 -0.04549 -0.36885 -0.08737
O16 -0.00632 -0.00021 -0.00414
O17 0.02649 0.09141 0.00758
O18 0.00501 0.00608 0.00188
O19 -0.06916 0.02693 -0.01257
O20 -0.01902 0.02792 0.04067
O21 -0.00174 0.00365 0.00261
O22 0.03062 -0.00310 -0.04342
O23 0.03653 0.00338 0.03339
O24 0.00521 -0.00499 -0.00839
O25 -0.03306 0.02290 -0.04592
O26 -0.00444 0.00681 0.00615
O27 -0.00868 -0.00964 0.00232
O28 0.00204 -0.01933 0.00289
O29 0.00103 0.01089 0.00734
O30 -0.00790 0.00111 -0.00177
O31 0.00120 -0.01482 -0.00505
O32 0.00835 0.00558 0.00353
O33 0.00369 0.00132 -0.00247
O34 0.01432 -0.00901 -0.01336
O35 -0.00767 0.00421 0.00257
O36 -0.00570 0.00528 0.01705
O37 0.02302 -0.01787 0.05793
O38 0.00014 0.00011 0.00519
O39 0.00404 -0.00338 0.01076
O40 -0.00501 0.00196 -0.00374
O41 0.06404 0.06786 -0.02580
O42 -0.00230 0.01851 0.00297
V1 -0.00371 0.00400 -0.02801
V2 0.01046 0.00457 -0.00612
V3 0.00200 0.01520 0.00006
V4 -0.00451 -0.01351 -0.00364
V5 -0.00322 0.16378 0.07400
V6 0.02211 -0.00952 -0.02077
V7 -0.03090 -0.06370 0.00125
V8 -0.02341 0.00690 -0.01858
V9 0.00054 -0.00953 -0.00554
V10 -0.00545 -0.01648 -0.00227
V11 0.00321 0.00342 0.03048
V12 0.00434 -0.01189 -0.00571
Nb1 -0.00332 -0.01489 0.00137
Nb2 0.00442 0.04232 0.00762
Nb3 -0.02225 0.02633 0.00835
Nb4 0.00196 0.00081 0.02101
Sn1 -0.00294 0.01047 0.00553
Sn2 0.03385 -0.01108 0.00664

O15 moved by -0.00549 -0.01396 0.00002
O1 -0.00368 -0.01207 -0.00245
O2 -0.00168 0.00185 -0.00273
O3 0.00169 0.00006 0.00113
O4 0.00820 0.00192 0.00362
O5 -0.00604 0.00250 -0.00220
O6 0.00226 -0.00290 -0.00521
O7 -0.00115 0.00404 0.00391
O8 -0.00560 0.00007 0.01086
O9 -0.00123 0.00022 -0.00390
O10 0.00412 -0.00140 -0.00813
O11 -0.00099 -0.00483 0.00489
O12 0.00214 0.00001 0.01260
O13 -0.00768 -0.00927 0.00591
O14 -0.00413 0.00639 -0.00235
O15 0.04873 0.36797 0.08181
O16 0.00325 0.01039 -0.00422
O17 -0.02305 -0.09018 -0.01017
O18 0.00633 -0.00923 0.00384
O19 0.06590 -0.02698 0.00544
O20 0.02181 -0.03095 -0.04840
O21 -0.00147 -0.00312 0.00410
O22 -0.03541 0.00420 0.05655
O23 -0.03403 -0.00337 -0.03400
O24 -0.00023 0.00003 0.00415
O25 0.03236 -0.02502 0.04822
O26 -0.00376 -0.00290 0.00335
O27 0.00748 0.00872 -0.00413
O28 0.00280 0.00732 0.00160
O29 -0.00718 -0.01932 -0.00351
O30 -0.00509 -0.00563 -0.00569
O31 0.00417 0.02660 0.00497
O32 -0.00115 -0.00054 0.00253
O33 0.01152 -0.00541 -0.00223
O34 -0.00205 0.00016 -0.01615
O35 -0.00089 -0.00041 0.00382
O36 -0.00546 0.00404 0.00742
O37 -0.02581 0.02548 -0.07551
O38 0.00338 -0.00238 -0.01120
O39 0.00219 -0.00212 0.00759
O40 -0.00076 0.00315 0.00346
O41 -0.06260 -0.06615 0.02659
O42 0.00439 -0.01532 -0.00093
V1 0.00830 -0.00883 0.02713
V2 0.00668 -0.00146 0.01198
V3 -0.00642 -0.00449 -0.00451
V4 0.00018 0.00591 -0.00981
V5 0.00545 -0.15680 -0.05985
V6 -0.01291 0.01533 0.02615
V7 0.02907 0.06677 -0.00106
V8 0.02372 -0.00923 0.01885
V9 -0.00404 0.00665 0.00333
V10 -0.00036 0.01608 0.00528
V11 -0.00473 -0.00248 -0.03840
V12 -0.00982 0.00609 -0.00768
Nb1 0.00292 0.00787 -0.00647
Nb2 -0.00999 -0.05398 -0.00199
Nb3 0.00095 -0.00925 -0.02860
Nb4 0.00757 -0.01705 0.00992
Sn1 0.00226 -0.00774 -0.00372
Sn2 -0.03042 0.01096 -0.00586

O15 moved by 0.00575 -0.00143 0.01378
O1 -0.00046 0.00610 0.00303
O2 -0.00831 -0.00265 -0.00256
O3 0.00146 -0.00452 -0.00240
O4 0.00592 -0.00122 0.00348
O5 0.00572 -0.00311 -0.00154
O6 -0.00063 -0.00067 -0.00012
O7 -0.00246 0.00159 0.00441
O8 -0.00156 0.00240 0.00414
O9 0.00092 0.00083 -0.00011
O10 0.00635 -0.00152 0.00086
O11 -0.00161 0.00004 -0.00142
O12 -0.00306 0.00101 -0.00028
O13 -0.00042 -0.00169 0.00148
O14 -0.00333 0.00469 -0.00312
O15 -0.00982 -0.06401 -0.12129
O16 -0.00224 0.00398 -0.00478
O17 0.00421 0.00637 0.00181
O18 0.00593 -0.00025 0.00230
O19 -0.02056 -0.00268 -0.01592
O20 -0.00248 0.01021 0.00171
O21 -0.00097 0.00047 0.00296
O22 -0.01012 -0.00554 0.01021
O23 0.01509 0.00786 0.00960
O24 0.00040 -0.00251 -0.00620
O25 -0.00111 -0.01288 0.00183
O26 -0.00449 0.00268 0.00414
O27 -0.00014 -0.00136 0.00297
O28 0.00163 -0.00566 0.00284
O29 -0.00202 -0.00123 0.00323
O30 -0.00681 -0.00157 -0.00315
O31 0.00295 0.00374 0.00101
O32 0.00251 0.00198 0.00354
O33 0.00700 -0.00170 -0.00196
O34 0.01212 -0.00532 -0.01419
O35 -0.00323 0.00151 0.00367
O36 -0.00575 0.00487 0.01419
O37 0.00054 0.01877 0.00831
O38 0.00175 -0.00114 -0.00147
O39 0.00442 -0.00346 0.01224
O40 -0.00268 0.00224 0.00233
O41 0.01387 0.01081 -0.00963
O42 0.00032 0.00518 0.00153
V1 -0.00324 -0.00383 -0.01134
V2 0.00982 0.00111 -0.00029
V3 -0.00108 0.01055 -0.01110
V4 -0.00357 -0.00543 -0.00420
V5 0.01539 0.08368 0.09934
V6 0.00868 -0.00079 -0.00340
V7 -0.00500 -0.00558 0.00456
V8 -0.00699 -0.00104 -0.00738
V9 -0.00167 -0.00192 -0.00303
V10 -0.00281 -0.00164 -0.00193
V11 -0.00166 0.00266 -0.00638
V12 -0.00160 -0.00426 -0.00758
Nb1 -0.00038 -0.00460 -0.00281
Nb2 -0.00650 -0.04524 0.02703
Nb3 -0.00723 0.00884 -0.01418
Nb4 0.00219 -0.00674 0.02226
Sn1 0.00025 0.00278 -0.00040
Sn2 0.00656 -0.00124 0.00311

O15 moved by -0.00575 0.00143 -0.01378
O1 -0.00195 -0.00599 -0.00121
O2 -0.00652 -0.00210 -0.00281
O3 0.00257 0.00356 -0.00445
O4 0.00668 0.00015 0.00307
O5 -0.00288 0.00032 -0.00263
O6 0.00241 -0.00196 -0.00513
O7 0.00075 0.00220 0.00098
O8 -0.00426 0.00213 0.00877
O9 -0.00178 0.00171 -0.00475
O10 0.00528 -0.00181 -0.00479
O11 0.00125 -0.00173 0.00476
O12 -0.00261 0.00176 0.00374
O13 0.00084 -0.00050 0.00006
O14 -0.00420 0.00526 -0.00208
O15 0.00810 0.05931 0.12736
O16 -0.00074 0.00628 -0.00359
O17 -0.00015 -0.00344 -0.00450
O18 0.00547 -0.00288 0.00341
O19 0.01808 0.00269 0.00914
O20 0.00478 -0.01279 -0.00838
O21 -0.00242 0.00019 0.00367
O22 0.00570 0.00620 0.00202
O23 -0.01211 -0.00813 -0.00974
O24 0.00484 -0.00248 0.00200
O25 -0.00066 0.01072 -0.00084
O26 -0.00373 0.00119 0.00602
O27 -0.00117 0.00040 -0.00499
O28 0.00324 -0.00648 0.00165
O29 -0.00390 -0.00638 0.00073
O30 -0.00612 -0.00302 -0.00422
O31 0.00221 0.00710 -0.00126
O32 0.00472 0.00315 0.00257
O33 0.00884 -0.00250 -0.00260
O34 0.00026 -0.00346 -0.01486
O35 -0.00599 0.00245 0.00257
O36 -0.00531 0.00443 0.01001
O37 -0.00335 -0.00994 -0.02584
O38 0.00183 -0.00119 -0.00462
O39 0.00123 -0.00184 0.00553
O40 -0.00317 0.00296 -0.00261
O41 -0.01245 -0.00946 0.01023
O42 0.00167 -0.00163 0.00057
V1 0.00789 -0.00086 0.01023
V2 0.00712 0.00214 0.00616
V3 -0.00318 -0.00003 0.00742
V4 -0.00097 -0.00195 -0.00958
V5 -0.01270 -0.09047 -0.09471
V6 0.00113 0.00638 0.00869
V7 0.00318 0.00820 -0.00461
V8 0.00758 -0.00132 0.00757
V9 -0.00190 -0.00096 0.00067
V10 -0.00337 0.00094 0.00452
V11 0.00045 -0.00149 -0.00068
V12 -0.00378 -0.00178 -0.00572
Nb1 -0.00044 -0.00236 -0.00268
Nb2 0.00486 0.04909 -0.02308
Nb3 -0.01400 0.00830 -0.00587
Nb4 0.00688 -0.00928 0.00856
Sn1 -0.00091 0.00004 0.00229
Sn2 -0.00312 0.00095 -0.00218

O16 moved by 0.01500 -0.00001 0.00001
O1 -0.00177 -0.00114 0.00077
O2 -0.00331 0.00295 -0.00018
O3 0.00194 -0.00249 -0.00385
O4 -0.00072 -0.00733 0.00603
O5 -0.00515 -0.00078 -0.00179
O6 -0.00388 0.00034 0.00452
O7 0.00202 0.00102 0.00555
O8 -0.00704 0.00483 0.01315
O9 -0.00129 0.00167 -0.00280
O10 0.00647 -0.00139 0.00045
O11 -0.00077 -0.00096 0.00112
O12 -0.00700 0.01093 -0.02412
O13 0.00043 -0.00050 0.00081
O14 -0.02275 0.06426 0.00426
O15 0.00144 -0.00728 -0.00002
O16 -0.33555 -0.18558 -0.03108
O17 0.00217 0.00061 -0.00137
O18 0.01379 0.00658 0.00305
O19 0.04177 0.00499 0.00031
O20 0.00298 -0.00204 -0.00533
O21 -0.00665 -0.00477 0.00370
O22 0.00190 -0.00353 0.00564
O23 0.00274 -0.00367 -0.00561
O24 0.01586 -0.01169 0.04625
O25 0.00373 -0.00096 0.00251
O26 -0.00605 0.00493 -0.00211
O27 0.00194 0.00121 -0.00266
O28 0.00388 -0.00750 0.00885
O29 -0.00269 -0.00581 0.00101
O30 -0.00241 0.00210 -0.00352
O31 0.00393 0.00721 -0.00125
O32 -0.00067 -0.00088 0.00313
O33 0.00739 -0.00201 -0.00251
O34 0.03916 -0.01522 -0.05818
O35 -0.00390 0.00342 0.00238
O36 -0.00147 0.00286 0.00542
O37 0.00574 0.00137 -0.00111
O38 0.00328 0.00582 0.01499
O39 0.00074 -0.00227 0.00484
O40 -0.00237 0.00160 0.00299
O41 0.00683 0.00338 -0.00188
O42 0.00041 0.00632 0.00159
V1 0.00462 -0.00119 0.00688
V2 0.00506 -0.00066 -0.01032
V3 -0.00512 0.00596 0.00146
V4 -0.00107 -0.03353 -0.00899
V5 -0.02622 0.00649 -0.00318
V6 -0.00012 -0.00131 0.00096
V7 -0.00409 0.00302 0.00164
V8 -0.01262 0.00560 0.01831
V9 -0.00202 -0.00356 0.00151
V10 -0.00254 0.00030 0.00224
V11 -0.00326 -0.00364 -0.00334
V12 0.00676 -0.00499 0.00522
Nb1 0.00500 -0.00451 -0.01079
Nb2 -0.00964 0.00839 0.00445
Nb3 -0.01203 0.02129 -0.02195
Nb4 0.28449 0.13550 0.04127
Sn1 0.00656 -0.00183 -0.02088
Sn2 0.01113 -0.00197 0.00153

O16 moved by -0.01500 0.00001 -0.00001
O1 -0.00065 0.00127 0.00102
O2 -0.01147 -0.00771 -0.00523
O3 0.00211 0.00166 -0.00295
O4 0.01340 0.00632 0.00048
O5 0.00805 -0.00200 -0.00234
O6 0.00568 -0.00298 -0.00987
O7 -0.00372 0.00281 -0.00016
O8 0.00135 -0.00034 -0.00049
O9 0.00026 0.00094 -0.00235
O10 0.00517 -0.00195 -0.00394
O11 0.00040 -0.00072 0.00219
O12 0.00135 -0.00831 0.02788
O13 -0.00004 -0.00172 0.00075
O14 0.01575 -0.05512 -0.00954
O15 -0.00403 0.00515 0.00520
O16 0.35064 0.20800 0.02570
O17 0.00176 0.00187 -0.00131
O18 -0.00260 -0.00988 0.00267
O19 -0.04375 -0.00473 -0.00710
O20 -0.00076 -0.00048 -0.00130
O21 0.00365 0.00518 0.00304
O22 -0.00632 0.00420 0.00678
O23 0.00032 0.00352 0.00546
O24 -0.01083 0.00698 -0.05150
O25 -0.00538 -0.00111 -0.00116
O26 -0.00214 -0.00104 0.01189
O27 -0.00329 -0.00222 0.00076
O28 0.00091 -0.00455 -0.00435
O29 -0.00341 -0.00215 0.00295
O30 -0.01061 -0.00665 -0.00392
O31 0.00143 0.00403 0.00105
O32 0.00788 0.00600 0.00293
O33 0.00802 -0.00210 -0.00215
O34 -0.02737 0.00657 0.02974
O35 -0.00491 0.00042 0.00397
O36 -0.00972 0.00652 0.01909
O37 -0.00878 0.00715 -0.01724
O38 0.00009 -0.00822 -0.02123
O39 0.00525 -0.00317 0.01337
O40 -0.00344 0.00355 -0.00333
O41 -0.00527 -0.00183 0.00242
O42 0.00162 -0.00294 0.00049
V1 0.00014 -0.00350 -0.00799
V2 0.01213 0.00384 0.01642
V3 0.00086 0.00455 -0.00554
V4 -0.00331 0.02633 -0.00452
V5 0.02953 -0.01477 0.00875
V6 0.00978 0.00707 0.00418
V7 0.00193 -0.00029 -0.00162
V8 0.01330 -0.00813 -0.01837
V9 -0.00149 0.00066 -0.00383
V10 -0.00342 -0.00088 0.00060
V11 0.00189 0.00479 -0.00407
V12 -0.01229 -0.00094 -0.01881
Nb1 -0.00573 -0.00255 0.00566
Nb2 0.00804 -0.00535 -0.00018
Nb3 -0.00913 -0.00423 0.00186
Nb4 -0.29380 -0.16463 -0.01314
Sn1 -0.00742 0.00469 0.02310
Sn2 -0.00754 0.00310 -0.00093

O16 moved by 0.00549 0.01396 -0.00002
O1 -0.00143 0.00346 0.00209
O2 -0.00207 0.00410 -0.00005
O3 0.00155 -0.00408 -0.00442
O4 -0.00298 -0.01036 0.00561
O5 -0.00569 -0.00021 0.00085
O6 -0.00605 0.00110 0.00748
O7 0.00246 0.00064 0.00562
O8 -0.00827 0.00589 0.01467
O9 -0.00200 0.00225 -0.00326
O10 0.00640 -0.00100 -0.00004
O11 -0.00409 0.00053 -0.00435
O12 -0.00593 0.01257 -0.03655
O13 0.00087 0.00059 0.00076
O14 -0.01095 0.06803 0.00502
O15 0.00079 -0.00904 -0.00055
O16 -0.30472 -0.35163 -0.00089
O17 0.00274 0.00931 0.00077
O18 0.01663 0.00949 0.00312
O19 0.04137 -0.00007 0.00087
O20 0.00216 -0.00087 -0.00448
O21 -0.03386 0.02094 -0.00643
O22 -0.00254 -0.00010 0.00612
O23 -0.00136 0.00004 -0.00141
O24 0.01423 -0.02021 0.05508
O25 0.00315 -0.00005 0.00221
O26 -0.00590 0.00570 -0.00208
O27 -0.00012 -0.00082 -0.00148
O28 0.00413 -0.01899 0.00350
O29 -0.00324 -0.00610 0.00153
O30 -0.00011 0.00380 -0.00319
O31 0.00396 0.00816 -0.00084
O32 -0.00156 0.00328 -0.00071
O33 0.00658 -0.00109 -0.00274
O34 0.03986 -0.02604 -0.06904
O35 -0.00377 0.00457 0.00240
O36 -0.00039 0.00220 0.00312
O37 0.00579 0.00070 -0.00069
O38 0.01212 0.01386 0.03923
O39 0.00133 -0.00290 0.00487
O40 -0.00274 0.00146 0.00149
O41 0.00065 -0.00262 0.00109
O42 0.00027 0.00935 0.00163
V1 0.00697 -0.00338 -0.00021
V2 -0.00227 0.01015 -0.02179
V3 -0.00471 0.00864 0.00138
V4 -0.00158 -0.04104 -0.01046
V5 -0.02124 0.01163 -0.00428
V6 -0.00065 -0.00429 0.00069
V7 0.01458 -0.00426 0.00271
V8 -0.01458 0.00750 0.02095
V9 -0.00332 -0.00789 0.00210
V10 -0.00181 -0.00115 0.00208
V11 -0.00317 -0.00585 -0.00336
V12 0.01030 -0.00635 0.01203
Nb1 0.00960 -0.00853 -0.01116
Nb2 -0.00394 0.00039 0.00258
Nb3 -0.00475 0.02045 -0.00854
Nb4 0.22244 0.15946 0.03876
Sn1 0.00513 -0.00039 -0.02282
Sn2 0.03573 0.12903 -0.02662

O16 moved by -0.00549 -0.01396 0.00002
O1 -0.00098 -0.00325 -0.00025
O2 -0.01271 -0.00885 -0.00533
O3 0.00246 0.00308 -0.00240
O4 0.01567 0.00935 0.00092
O5 0.00859 -0.00257 -0.00496
O6 0.00766 -0.00368 -0.01254
O7 -0.00421 0.00314 -0.00021
O8 0.00249 -0.00136 -0.00186
O9 0.00099 0.00036 -0.00180
O10 0.00514 -0.00239 -0.00371
O11 0.00368 -0.00220 0.00762
O12 0.00032 -0.00991 0.03972
O13 -0.00047 -0.00280 0.00079
O14 0.00324 -0.05850 -0.01032
O15 -0.00333 0.00705 0.00575
O16 0.31307 0.35230 -0.00139
O17 0.00121 -0.00672 -0.00344
O18 -0.00538 -0.01285 0.00261
O19 -0.04317 0.00016 -0.00762
O20 0.00012 -0.00166 -0.00222
O21 0.03025 -0.02031 0.01301
O22 -0.00181 0.00078 0.00610
O23 0.00439 -0.00013 0.00129
O24 -0.00901 0.01560 -0.06018
O25 -0.00483 -0.00199 -0.00097
O26 -0.00218 -0.00174 0.01213
O27 -0.00120 -0.00018 -0.00042
O28 0.00067 0.00672 0.00089
O29 -0.00271 -0.00147 0.00240
O30 -0.01309 -0.00869 -0.00421
O31 0.00125 0.00261 0.00063
O32 0.00905 0.00231 0.00667
O33 0.00859 -0.00290 -0.00199
O34 -0.02776 0.01776 0.04083
O35 -0.00475 -0.00078 0.00403
O36 -0.01063 0.00705 0.02100
O37 -0.00870 0.00762 -0.01724
O38 -0.00861 -0.01584 -0.04482
O39 0.00445 -0.00244 0.01294
O40 -0.00306 0.00366 -0.00169
O41 0.00078 0.00405 -0.00049
O42 0.00175 -0.00584 0.00047
V1 -0.00225 -0.00138 -0.00098
V2 0.01957 -0.00674 0.02768
V3 0.00050 0.00198 -0.00523
V4 -0.00287 0.03375 -0.00323
V5 0.02451 -0.01990 0.00957
V6 0.01031 0.00990 0.00454
V7 -0.01655 0.00697 -0.00266
V8 0.01520 -0.00989 -0.02086
V9 -0.00028 0.00484 -0.00437
V10 -0.00399 0.00027 0.00064
V11 0.00158 0.00728 -0.00388
V12 -0.01585 0.00035 -0.02533
Nb1 -0.01021 0.00146 0.00574
Nb2 0.00229 0.00248 0.00190
Nb3 -0.01667 -0.00350 -0.01142
Nb4 -0.22887 -0.18253 -0.01022
Sn1 -0.00590 0.00325 0.02478
Sn2 -0.02780 -0.11318 0.02353

O16 moved by 0.00575 -0.00143 0.01378
O1 -0.00124 0.00188 0.00166
O2 -0.00593 -0.00047 -0.00150
O3 0.00160 -0.00107 -0.00302
O4 0.00736 -0.00044 0.00550
O5 -0.00325 0.00156 0.00122
O6 -0.00353 0.00058 0.00459
O7 0.00036 0.00160 0.00437
O8 -0.00412 0.00327 0.00879
O9 -0.00088 0.00134 -0.00191
O10 0.00661 -0.00194 0.00166
O11 0.00068 -0.00131 0.00328
O12 -0.00479 -0.00564 0.01168
O13 0.00008 -0.00091 0.00092
O14 -0.01214 0.02668 -0.00111
O15 -0.00017 -0.00289 0.00115
O16 -0.13926 -0.03022 -0.07905
O17 0.00185 -0.00139 -0.00233
O18 0.00758 0.00033 0.00233
O19 0.01239 0.00250 -0.00510
O20 0.00195 -0.00191 -0.00482
O21 0.00540 -0.00950 0.00398
O22 0.00289 -0.00333 0.00290
O23 0.00026 0.00003 -0.00324
O24 0.01541 0.00280 0.00895
O25 0.00035 -0.00115 0.00051
O26 -0.00513 0.00287 0.00045
O27 -0.00154 -0.00100 -0.00058
O28 0.00630 -0.00382 0.01153
O29 -0.00353 -0.00530 0.00177
O30 -0.00231 0.00134 -0.00335
O31 0.00330 0.00734 -0.00003
O32 0.00265 -0.00250 0.00576
O33 0.00790 -0.00248 -0.00214
O34 0.01062 -0.01674 -0.03865
O35 -0.00489 0.00300 0.00287
O36 -0.00612 0.00485 0.01374
O37 0.00073 0.00392 -0.00733
O38 0.00524 0.00867 0.00855
O39 0.00198 -0.00288 0.00966
O40 -0.00146 0.00179 0.00463
O41 0.00472 0.00335 -0.00150
O42 0.00161 -0.00130 0.00112
V1 0.00769 -0.00524 0.00075
V2 0.00507 -0.00388 -0.00870
V3 -0.00187 0.00623 -0.00332
V4 -0.00073 -0.01377 -0.00572
V5 -0.00886 -0.00209 0.00257
V6 0.00201 0.00413 0.00075
V7 -0.00734 0.00404 0.00058
V8 -0.00195 -0.00032 0.00312
V9 -0.00154 -0.00142 -0.00064
V10 -0.00265 0.00054 0.00104
V11 -0.00084 -0.00195 -0.00379
V12 -0.00563 0.00007 -0.01306
Nb1 0.00161 -0.00537 -0.00938
Nb2 -0.00382 0.00578 0.00808
Nb3 -0.02049 0.02099 -0.02260
Nb4 0.13703 0.05993 0.06932
Sn1 -0.00057 -0.00195 -0.01074
Sn2 -0.00664 -0.04725 0.02376

O16 moved by -0.00575 0.00143 -0.01378
O1 -0.00119 -0.00176 0.00014
O2 -0.00883 -0.00424 -0.00388
O3 0.00244 0.00020 -0.00378
O4 0.00525 -0.00064 0.00104
O5 0.00616 -0.00439 -0.00543
O6 0.00524 -0.00319 -0.00980
O7 -0.00203 0.00221 0.00107
O8 -0.00167 0.00125 0.00403
O9 -0.00013 0.00127 -0.00320
O10 0.00502 -0.00140 -0.00526
O11 -0.00108 -0.00037 0.00001
O12 -0.00073 0.00853 -0.00828
O13 0.00033 -0.00128 0.00063
O14 0.00457 -0.01652 -0.00410
O15 -0.00237 0.00088 0.00405
O16 0.13807 0.04255 0.06847
O17 0.00209 0.00392 -0.00033
O18 0.00376 -0.00350 0.00339
O19 -0.01481 -0.00244 -0.00175
O20 0.00031 -0.00062 -0.00184
O21 -0.00875 0.01017 0.00271
O22 -0.00720 0.00396 0.00943
O23 0.00282 -0.00015 0.00309
O24 -0.01047 -0.00801 -0.01318
O25 -0.00197 -0.00089 0.00080
O26 -0.00307 0.00104 0.00936
O27 0.00022 0.00002 -0.00133
O28 -0.00133 -0.00816 -0.00676
O29 -0.00258 -0.00266 0.00217
O30 -0.01065 -0.00589 -0.00407
O31 0.00206 0.00391 -0.00018
O32 0.00457 0.00755 0.00034
O33 0.00759 -0.00165 -0.00251
O34 0.00179 0.00799 0.00937
O35 -0.00400 0.00089 0.00346
O36 -0.00500 0.00450 0.01063
O37 -0.00368 0.00456 -0.01098
O38 -0.00175 -0.01085 -0.01468
O39 0.00390 -0.00252 0.00845
O40 -0.00433 0.00334 -0.00488
O41 -0.00328 -0.00195 0.00211
O42 0.00041 0.00477 0.00097
V1 -0.00304 0.00056 -0.00185
V2 0.01206 0.00696 0.01464
V3 -0.00241 0.00430 -0.00072
V4 -0.00366 0.00625 -0.00790
V5 0.01218 -0.00617 0.00291
V6 0.00764 0.00154 0.00440
V7 0.00542 -0.00129 -0.00055
V8 0.00251 -0.00210 -0.00284
V9 -0.00198 -0.00147 -0.00165
V10 -0.00334 -0.00113 0.00179
V11 -0.00054 0.00303 -0.00357
V12 0.00022 -0.00608 -0.00031
Nb1 -0.00225 -0.00170 0.00406
Nb2 0.00206 -0.00283 -0.00370
Nb3 -0.00095 -0.00370 0.00228
Nb4 -0.12974 -0.07785 -0.03702
Sn1 -0.00014 0.00479 0.01270
Sn2 0.01028 0.04643 -0.02219

O17 moved by 0.01500 -0.00001 0.00001
O1 -0.00129 -0.00099 0.00203
O2 -0.00468 -0.00076 -0.00288
O3 0.00262 0.00209 -0.00255
O4 0.00568 -0.00067 0.00345
O5 0.00272 -0.00188 -0.00178
O6 -0.00016 -0.00090 0.00008
O7 -0.00167 0.00276 0.00253
O8 0.00118 0.00265 0.00988
O9 0.00163 0.00038 0.00014
O10 0.00512 -0.00154 -0.00384
O11 0.00120 0.00295 0.01044
O12 -0.00261 0.00129 0.00351
O13 -0.00371 -0.00449 0.00300
O14 -0.00228 0.00173 -0.00308
O15 0.00518 0.02312 0.00481
O16 -0.00127 0.00589 -0.00433
O17 -0.08057 -0.02288 0.01586
O18 0.00794 -0.00069 0.00296
O19 -0.00231 0.00130 -0.00367
O20 0.01086 0.00470 -0.02330
O21 -0.01770 -0.01307 -0.00735
O22 -0.00835 -0.00101 0.00945
O23 -0.00057 -0.00768 0.00423
O24 0.00310 -0.00210 -0.00159
O25 0.01601 0.00881 0.01721
O26 0.00041 0.00183 0.00384
O27 -0.00175 -0.00097 -0.00040
O28 0.00219 -0.00471 0.00242
O29 -0.00304 -0.00381 0.00146
O30 -0.00685 -0.00277 -0.00395
O31 0.00278 0.00833 0.00185
O32 0.00339 0.00197 0.00265
O33 0.00732 -0.00191 -0.00358
O34 0.00749 -0.00362 -0.01552
O35 -0.00081 0.00032 0.00370
O36 -0.00548 0.00477 0.01246
O37 -0.00129 0.00500 -0.00913
O38 0.00157 -0.00136 -0.00382
O39 0.00349 -0.00267 0.00985
O40 -0.00288 0.00268 -0.00005
O41 0.00501 0.01637 0.00261
O42 0.00180 -0.00325 0.00064
V1 0.00258 -0.00081 -0.00350
V2 0.00973 0.00125 0.00185
V3 -0.00154 0.00336 -0.00314
V4 -0.01095 -0.00163 -0.00709
V5 -0.00253 -0.01822 0.00113
V6 -0.00178 0.00771 0.01139
V7 0.04918 -0.02642 -0.01189
V8 -0.00075 -0.00316 -0.00012
V9 -0.00415 0.00000 0.00182
V10 0.00015 0.00169 0.00074
V11 -0.00224 0.00366 -0.01660
V12 -0.00309 -0.00038 -0.00771
Nb1 -0.00483 -0.00424 -0.01202
Nb2 0.02547 0.02303 -0.00242
Nb3 -0.00916 0.00837 -0.01058
Nb4 0.00181 -0.00753 0.01626
Sn1 -0.00137 -0.00033 0.00070
Sn2 0.00405 -0.00156 0.00091

O17 moved by -0.01500 0.00001 -0.00001
O1 -0.00109 0.00110 -0.00017
O2 -0.01012 -0.00396 -0.00248
O3 0.00141 -0.00320 -0.00427
O4 0.00694 -0.00036 0.00311
O5 0.00015 -0.00091 -0.00238
O6 0.00191 -0.00172 -0.00524
O7 -0.00011 0.00102 0.00288
O8 -0.00702 0.00184 0.00290
O9 -0.00240 0.00212 -0.00487
O10 0.00647 -0.00181 -0.00007
O11 -0.00137 -0.00472 -0.00684
O12 -0.00307 0.00147 -0.00007
O13 0.00406 0.00224 -0.00142
O14 -0.00526 0.00828 -0.00212
O15 -0.00759 -0.02483 0.00042
O16 -0.00170 0.00439 -0.00407
O17 0.08516 0.02220 -0.01995
O18 0.00342 -0.00250 0.00273
O19 0.00007 -0.00122 -0.00310
O20 -0.00847 -0.00713 0.01621
O21 0.01421 0.01344 0.01383
O22 0.00396 0.00167 0.00286
O23 0.00366 0.00759 -0.00447
O24 0.00217 -0.00289 -0.00259
O25 -0.01742 -0.01044 -0.01589
O26 -0.00869 0.00203 0.00630
O27 0.00056 0.00008 -0.00155
O28 0.00267 -0.00737 0.00207
O29 -0.00277 -0.00353 0.00248
O30 -0.00613 -0.00191 -0.00343
O31 0.00227 0.00222 -0.00207
O32 0.00386 0.00326 0.00345
O33 0.00836 -0.00223 -0.00099
O34 0.00478 -0.00501 -0.01336
O35 -0.00818 0.00355 0.00259
O36 -0.00548 0.00444 0.01152
O37 -0.00141 0.00320 -0.00855
O38 0.00201 -0.00098 -0.00234
O39 0.00204 -0.00254 0.00766
O40 -0.00298 0.00251 -0.00014
O41 -0.00344 -0.01500 -0.00210
O42 0.00020 0.00668 0.00145
V1 0.00203 -0.00393 0.00243
V2 0.00727 0.00200 0.00401
V3 -0.00267 0.00723 -0.00052
V4 0.00651 -0.00573 -0.00659
V5 0.00570 0.00978 0.00398
V6 0.01149 -0.00205 -0.00603
V7 -0.05167 0.03194 0.01337
V8 0.00135 0.00082 0.00032
V9 0.00055 -0.00288 -0.00419
V10 -0.00623 -0.00250 0.00168
V11 0.00092 -0.00218 0.00946
V12 -0.00237 -0.00562 -0.00551
Nb1 0.00379 -0.00257 0.00638
Nb2 -0.02773 -0.01994 0.00711
Nb3 -0.01203 0.00867 -0.00958
Nb4 0.00728 -0.00856 0.01449
Sn1 0.00074 0.00308 0.00112
Sn2 -0.00056 0.00134 0.00010

O17 moved by 0.00549 0.01396 -0.00002
O1 -0.00198 -0.02167 -0.00161
O2 -0.00211 0.00072 -0.00296
O3 0.00686 0.01085 0.00205
O4 0.00468 0.00236 0.00551
O5 -0.00355 0.00090 -0.00222
O6 -0.00079 -0.00098 0.00664
O7 -0.00263 0.00466 0.00321
O8 0.00481 -0.00198 0.00445
O9 0.00757 -0.00294 0.00664
O10 0.00426 -0.00187 -0.00566
O11 0.03752 -0.02332 0.07396
O12 -0.00436 0.00202 0.01055
O13 -0.00969 -0.01186 0.00569
O14 -0.00278 0.00188 -0.00326
O15 0.01335 0.09492 0.01233
O16 -0.00203 0.01363 -0.00585
O17 -0.05244 -0.37868 -0.10891
O18 0.00105 -0.00666 0.00234
O19 -0.00142 0.00349 -0.00361
O20 0.02965 -0.00326 -0.05284
O21 -0.07166 0.02618 -0.00512
O22 -0.02338 0.03051 0.04439
O23 -0.02278 0.02111 -0.03562
O24 0.00318 0.00300 0.00067
O25 0.03862 0.00425 0.03897
O26 -0.00322 0.00050 -0.00058
O27 0.00530 0.00625 -0.00489
O28 0.00005 0.00838 0.00389
O29 -0.00266 -0.00678 -0.00225
O30 -0.00878 -0.00542 -0.00388
O31 0.00377 0.01300 0.00398
O32 -0.00144 -0.00148 0.00251
O33 0.00999 -0.00461 -0.00255
O34 0.00920 -0.00065 -0.01768
O35 0.00294 -0.00226 0.00443
O36 -0.00661 0.00563 0.01461
O37 -0.00090 0.00915 -0.01254
O38 -0.00218 -0.00063 -0.01184
O39 0.00368 -0.00155 0.01007
O40 -0.00121 0.00250 0.00530
O41 0.06476 0.06794 -0.02722
O42 0.00212 -0.01419 0.00102
V1 0.00902 0.00194 0.02762
V2 0.01567 -0.00471 0.00178
V3 -0.00474 -0.00824 -0.00474
V4 -0.00438 0.00365 0.00009
V5 -0.02813 -0.06773 0.00077
V6 -0.00965 0.01977 0.02322
V7 0.00132 0.21755 0.08432
V8 -0.00099 -0.00826 0.00118
V9 -0.00485 0.00612 0.00216
V10 -0.00028 0.01197 -0.00147
V11 -0.00507 0.00965 -0.03364
V12 -0.00181 0.00312 -0.01551
Nb1 -0.04018 0.01487 -0.03332
Nb2 0.00923 -0.00355 0.00510
Nb3 0.00544 -0.00226 -0.02993
Nb4 -0.00018 -0.01927 0.01822
Sn1 0.00156 -0.00814 -0.00435
Sn2 0.03325 -0.00956 0.00634

O17 moved by -0.00549 -0.01396 0.00002
O1 -0.00042 0.02165 0.00346
O2 -0.01260 -0.00540 -0.00240
O3 -0.00282 -0.01189 -0.00883
O4 0.00795 -0.00336 0.00106
O5 0.00639 -0.00369 -0.00193
O6 0.00245 -0.00161 -0.01169
O7 0.00083 -0.00088 0.00221
O8 -0.01053 0.00655 0.00865
O9 -0.00844 0.00549 -0.01148
O10 0.00726 -0.00151 0.00172
O11 -0.03816 0.02240 -0.07111
O12 -0.00131 0.00076 -0.00711
O13 0.00978 0.00940 -0.00419
O14 -0.00470 0.00794 -0.00197
O15 -0.01541 -0.09480 -0.00706
O16 -0.00102 -0.00339 -0.00255
O17 0.05050 0.38891 0.11862
O18 0.01039 0.00358 0.00336
O19 -0.00103 -0.00326 -0.00320
O20 -0.02683 0.00031 0.04498
O21 0.06897 -0.02524 0.01209
O22 0.01841 -0.02921 -0.03108
O23 0.02537 -0.02117 0.03499
O24 0.00211 -0.00795 -0.00481
O25 -0.03929 -0.00640 -0.03692
O26 -0.00470 0.00340 0.01068
O27 -0.00646 -0.00712 0.00292
O28 0.00476 -0.02028 0.00063
O29 -0.00313 -0.00046 0.00608
O30 -0.00427 0.00064 -0.00354
O31 0.00130 -0.00247 -0.00416
O32 0.00866 0.00671 0.00354
O33 0.00551 0.00052 -0.00218
O34 0.00311 -0.00790 -0.01117
O35 -0.01162 0.00603 0.00192
O36 -0.00432 0.00355 0.00931
O37 -0.00173 -0.00096 -0.00493
O38 0.00571 -0.00164 0.00564
O39 0.00188 -0.00365 0.00741
O40 -0.00459 0.00264 -0.00539
O41 -0.06314 -0.06660 0.02758
O42 -0.00010 0.01751 0.00107
V1 -0.00438 -0.00657 -0.02856
V2 0.00150 0.00784 0.00408
V3 0.00053 0.01876 0.00109
V4 -0.00044 -0.01090 -0.01389
V5 0.03120 0.05865 0.00409
V6 0.01916 -0.01395 -0.01768
V7 -0.00222 -0.23476 -0.09529
V8 0.00150 0.00584 -0.00101
V9 0.00113 -0.00894 -0.00437
V10 -0.00559 -0.01288 0.00427
V11 0.00375 -0.00782 0.02610
V12 -0.00373 -0.00910 0.00231
Nb1 0.03944 -0.02182 0.02741
Nb2 -0.00754 0.01593 -0.00160
Nb3 -0.02645 0.01930 0.00949
Nb4 0.00927 0.00325 0.01253
Sn1 -0.00220 0.01082 0.00610
Sn2 -0.02964 0.00918 -0.00530

O17 moved by 0.00575 -0.00143 0.01378
O1 -0.00012 -0.00072 0.00247
O2 -0.00791 -0.00249 -0.00223
O3 0.00343 0.00198 -0.00206
O4 0.00595 0.00009 0.00384
O5 0.00277 -0.00185 -0.00159
O6 -0.00016 -0.00092 0.00125
O7 -0.00148 0.00236 0.00310
O8 0.00153 0.00150 0.00599
O9 0.00356 -0.00038 0.00303
O10 0.00617 -0.00199 0.00102
O11 0.00627 0.01419 0.02125
O12 -0.00289 0.00136 0.00329
O13 0.00144 -0.00156 0.00530
O14 -0.00334 0.00476 -0.00310
O15 0.00100 0.00762 0.00614
O16 -0.00137 0.00666 -0.00486
O17 -0.01150 -0.08666 -0.12621
O18 0.00474 -0.00285 0.00225
O19 -0.00091 0.00035 -0.00380
O20 -0.00573 -0.00746 -0.00065
O21 -0.02155 -0.00279 -0.00860
O22 -0.00743 0.01309 0.01309
O23 0.00359 -0.01016 0.00354
O24 0.00245 -0.00170 -0.00279
O25 0.01189 0.00879 0.00831
O26 -0.00547 0.00204 0.00079
O27 -0.00161 -0.00128 -0.00008
O28 0.00182 -0.00252 0.00280
O29 -0.00347 -0.00653 0.00363
O30 -0.00680 -0.00266 -0.00362
O31 0.00305 0.00981 0.00191
O32 0.00214 0.00163 0.00305
O33 0.00581 -0.00237 -0.00054
O34 0.00737 -0.00377 -0.01620
O35 -0.00033 0.00021 0.00394
O36 -0.00654 0.00508 0.01408
O37 -0.00221 0.00534 -0.01166
O38 0.00183 -0.00163 -0.00411
O39 0.00404 -0.00311 0.01117
O40 -0.00227 0.00262 0.00269
O41 0.01511 0.01077 -0.01090
O42 0.00055 0.00119 0.00136
V1 0.00104 -0.00066 -0.00468
V2 0.00981 0.00041 0.00072
V3 -0.00184 0.00399 -0.00483
V4 -0.00356 -0.00287 -0.00095
V5 -0.00254 -0.01232 0.00602
V6 0.00643 0.00349 -0.00087
V7 0.01695 0.09999 0.09978
V8 0.00013 -0.00223 -0.00036
V9 -0.00116 -0.00004 -0.00185
V10 -0.00197 0.00416 -0.00955
V11 -0.00605 -0.00089 -0.01313
V12 -0.00183 -0.00282 -0.00924
Nb1 -0.01341 -0.00154 -0.01375
Nb2 -0.00830 -0.03855 0.02339
Nb3 -0.00611 0.00453 -0.01663
Nb4 0.00299 -0.01027 0.01789
Sn1 -0.00046 0.00053 -0.00119
Sn2 0.00647 -0.00094 0.00292

O17 moved by -0.00575 0.00143 -0.01378
O1 -0.00226 0.00089 -0.00061
O2 -0.00687 -0.00222 -0.00314
O3 0.00056 -0.00309 -0.00478
O4 0.00669 -0.00113 0.00271
O5 0.00011 -0.00095 -0.00257
O6 0.00190 -0.00170 -0.00647
O7 -0.00025 0.00141 0.00232
O8 -0.00733 0.00301 0.00682
O9 -0.00446 0.00294 -0.00793
O10 0.00547 -0.00137 -0.00458
O11 -0.00669 -0.01641 -0.01844
O12 -0.00277 0.00140 0.00015
O13 -0.00095 -0.00060 -0.00366
O14 -0.00421 0.00531 -0.00209
O15 -0.00358 -0.00978 -0.00090
O16 -0.00162 0.00360 -0.00352
O17 0.01474 0.09156 0.12237
O18 0.00660 -0.00034 0.00346
O19 -0.00135 -0.00029 -0.00297
O20 0.00802 0.00498 -0.00594
O21 0.01830 0.00349 0.01520
O22 0.00305 -0.01237 -0.00085
O23 -0.00054 0.01020 -0.00371
O24 0.00281 -0.00330 -0.00141
O25 -0.01350 -0.01060 -0.00723
O26 -0.00272 0.00187 0.00902
O27 0.00037 0.00034 -0.00185
O28 0.00305 -0.00959 0.00169
O29 -0.00243 -0.00098 0.00034
O30 -0.00616 -0.00192 -0.00380
O31 0.00209 0.00090 -0.00214
O32 0.00510 0.00352 0.00305
O33 0.00955 -0.00169 -0.00408
O34 0.00492 -0.00491 -0.01276
O35 -0.00841 0.00361 0.00240
O36 -0.00446 0.00415 0.00998
O37 -0.00062 0.00291 -0.00619
O38 0.00176 -0.00069 -0.00198
O39 0.00162 -0.00216 0.00649
O40 -0.00357 0.00255 -0.00294
O41 -0.01378 -0.00938 0.01154
O42 0.00146 0.00227 0.00072
V1 0.00358 -0.00407 0.00356
V2 0.00719 0.00280 0.00514
V3 -0.00240 0.00664 0.00108
V4 -0.00086 -0.00457 -0.01264
V5 0.00577 0.00411 -0.00077
V6 0.00327 0.00214 0.00593
V7 -0.01817 -0.09842 -0.09858
V8 0.00050 -0.00011 0.00057
V9 -0.00237 -0.00287 -0.00047
V10 -0.00396 -0.00497 0.01199
V11 0.00459 0.00223 0.00605
V12 -0.00366 -0.00318 -0.00398
Nb1 0.01270 -0.00544 0.00834
Nb2 0.00651 0.04048 -0.01842
Nb3 -0.01516 0.01257 -0.00348
Nb4 0.00614 -0.00579 0.01285
Sn1 -0.00020 0.00225 0.00306
Sn2 -0.00307 0.00075 -0.00198

O18 moved by 0.01500 -0.00001 0.00001
O1 0.00144 0.00476 -0.00033
O2 -0.01212 -0.00676 -0.00258
O3 0.00188 -0.00671 -0.00520
O4 0.01117 0.00420 0.00368
O5 0.00063 0.00060 -0.00317
O6 0.00836 -0.00445 -0.01365
O7 0.00091 0.00103 0.00280
O8 0.03259 -0.00880 -0.04481
O9 -0.00219 0.00149 -0.00558
O10 0.00606 -0.00271 -0.00373
O11 0.00850 -0.00407 0.00987
O12 0.00077 0.00934 0.02346
O13 0.00262 0.00038 -0.00093
O14 -0.02168 0.06198 0.00207
O15 -0.00115 -0.00156 0.00272
O16 0.00677 0.01380 -0.00466
O17 0.00427 -0.00461 -0.00392
O18 -0.38241 -0.20146 -0.03802
O19 -0.00978 -0.00190 -0.00439
O20 0.00495 -0.00462 -0.00540
O21 0.03784 0.00399 0.00686
O22 0.00067 -0.00070 0.00296
O23 0.00524 -0.00024 0.00134
O24 0.00087 0.00023 -0.00852
O25 0.00055 -0.00555 -0.00506
O26 0.01354 -0.00678 0.05926
O27 -0.00042 0.00011 -0.00091
O28 0.00188 -0.00093 0.00283
O29 -0.00297 -0.00704 0.00051
O30 -0.01390 -0.01080 -0.00115
O31 0.00219 0.00624 0.00029
O32 0.00858 0.00944 0.00525
O33 0.01737 -0.00456 0.00114
O34 0.00230 -0.00230 -0.00989
O35 -0.01515 0.00388 0.00170
O36 -0.00982 0.00602 0.01882
O37 -0.00254 0.00449 -0.01090
O38 -0.00179 0.00903 -0.03577
O39 0.00231 -0.00255 0.00889
O40 -0.00241 0.00324 0.00229
O41 0.00582 0.00278 -0.00175
O42 0.00278 -0.00145 0.00612
V1 0.00041 -0.00759 -0.00157
V2 0.01776 0.00058 0.01921
V3 -0.00212 0.00821 -0.00096
V4 0.33052 0.15503 0.02690
V5 0.00118 -0.00314 0.00522
V6 0.00571 0.01224 -0.00228
V7 -0.02714 0.01168 -0.00481
V8 0.00417 -0.00256 -0.00444
V9 0.00182 -0.00397 -0.01957
V10 -0.00881 0.00246 0.00371
V11 0.00352 0.00045 0.00337
V12 -0.00859 -0.00309 -0.02220
Nb1 -0.02064 0.00906 0.02904
Nb2 -0.00943 0.00905 0.00608
Nb3 -0.01605 0.00293 -0.01171
Nb4 0.00632 -0.03642 0.01328
Sn1 -0.00074 -0.00057 0.00328
Sn2 0.00757 -0.01084 0.00487

O18 moved by -0.01500 0.00001 -0.00001
O1 -0.00378 -0.00447 0.00223
O2 -0.00287 0.00186 -0.00273
O3 0.00207 0.00523 -0.00168
O4 0.00155 -0.00513 0.00291
O5 0.00219 -0.00335 -0.00097
O6 -0.00655 0.00179 0.00844
O7 -0.00276 0.00267 0.00261
O8 -0.03798 0.01314 0.05702
O9 0.00160 0.00093 0.00123
O10 0.00544 -0.00063 -0.00105
O11 -0.00883 0.00234 -0.00652
O12 -0.00626 -0.00644 -0.01993
O13 -0.00218 -0.00256 0.00246
O14 0.01349 -0.05129 -0.00727
O15 -0.00132 0.00017 0.00259
O16 -0.00964 -0.00345 -0.00379
O17 -0.00032 0.00712 0.00115
O18 0.37186 0.18505 0.03993
O19 0.00716 0.00235 -0.00248
O20 -0.00246 0.00202 -0.00170
O21 -0.04149 -0.00355 -0.00030
O22 -0.00501 0.00139 0.00918
O23 -0.00215 0.00015 -0.00156
O24 0.00441 -0.00524 0.00434
O25 -0.00262 0.00371 0.00552
O26 -0.02129 0.01026 -0.04667
O27 -0.00065 -0.00092 -0.00107
O28 0.00298 -0.01116 0.00165
O29 -0.00256 0.00015 0.00341
O30 0.00079 0.00574 -0.00614
O31 0.00258 0.00367 -0.00053
O32 -0.00120 -0.00380 0.00087
O33 -0.00085 0.00025 -0.00554
O34 0.00985 -0.00616 -0.01860
O35 0.00545 0.00018 0.00443
O36 -0.00106 0.00309 0.00490
O37 0.00008 0.00346 -0.00627
O38 0.00546 -0.01127 0.02920
O39 0.00286 -0.00250 0.00808
O40 -0.00348 0.00200 -0.00229
O41 -0.00474 -0.00168 0.00249
O42 -0.00078 0.00513 -0.00399
V1 0.00413 0.00264 0.00042
V2 -0.00070 0.00278 -0.01306
V3 -0.00202 0.00255 -0.00233
V4 -0.31270 -0.14761 -0.03794
V5 0.00239 -0.00532 -0.00049
V6 0.00426 -0.00677 0.00797
V7 0.02537 -0.00871 0.00487
V8 -0.00348 0.00034 0.00456
V9 -0.00545 0.00097 0.01673
V10 0.00232 -0.00339 -0.00164
V11 -0.00463 0.00114 -0.00987
V12 0.00293 -0.00306 0.00885
Nb1 0.01953 -0.01565 -0.03466
Nb2 0.00787 -0.00653 -0.00092
Nb3 -0.00512 0.01395 -0.00846
Nb4 0.00280 0.02022 0.01739
Sn1 0.00022 0.00334 -0.00161
Sn2 -0.00471 0.00881 -0.00339

O18 moved by 0.00549 0.01396 -0.00002
O1 0.00117 0.00416 -0.00013
O2 -0.01305 -0.00516 -0.00462
O3 0.00161 -0.00645 -0.00467
O4 0.01343 0.00589 0.00387
O5 0.00094 0.00139 -0.00336
O6 0.00959 -0.00508 -0.01579
O7 0.00058 0.00169 0.00270
O8 0.02826 -0.01829 -0.05048
O9 -0.00204 0.00114 -0.00598
O10 0.00564 -0.00278 -0.00485
O11 0.00875 -0.00451 0.01025
O12 0.00903 0.01556 0.04333
O13 0.00112 -0.00102 -0.00012
O14 -0.00313 0.06954 0.00423
O15 -0.00097 0.00613 0.00458
O16 0.00921 0.01655 -0.00478
O17 0.00368 -0.00626 -0.00443
O18 -0.31851 -0.33656 -0.00584
O19 -0.03413 0.02147 -0.01334
O20 0.00256 -0.00270 -0.00547
O21 0.03669 0.00019 0.00699
O22 -0.00012 0.00028 0.00368
O23 0.00462 0.00046 0.00072
O24 0.00069 0.00114 -0.00960
O25 -0.00450 -0.00118 -0.00287
O26 0.00738 -0.01832 0.06901
O27 -0.00041 0.00073 -0.00084
O28 0.00187 0.00115 0.00283
O29 -0.00361 -0.00959 -0.00013
O30 -0.01581 -0.01354 -0.00125
O31 0.00257 0.01005 0.00151
O32 0.01004 0.01080 0.00533
O33 0.01848 -0.00506 0.00128
O34 0.00126 -0.00148 -0.00916
O35 -0.01630 0.00447 0.00361
O36 -0.01142 0.00644 0.02160
O37 -0.00497 0.00614 -0.01620
O38 -0.00041 0.00951 -0.04663
O39 0.00277 -0.00263 0.00991
O40 -0.00214 0.00367 0.00239
O41 0.00046 -0.00232 0.00077
O42 0.00296 -0.00964 0.00260
V1 0.00048 -0.00852 -0.00094
V2 0.02076 0.00030 0.02473
V3 -0.00169 0.00706 -0.00207
V4 0.24104 0.17113 0.01126
V5 0.01756 -0.00943 0.00702
V6 0.00968 0.01316 0.00496
V7 -0.02268 0.01566 -0.00573
V8 0.00672 -0.00454 -0.00483
V9 0.00041 -0.00345 -0.02158
V10 -0.00866 0.00521 0.00421
V11 0.00630 -0.00199 -0.00203
V12 -0.01523 0.00567 -0.03121
Nb1 -0.02175 0.01068 0.03005
Nb2 -0.00340 0.00182 0.00622
Nb3 -0.01731 0.00032 -0.01238
Nb4 0.00642 -0.04514 0.01229
Sn1 -0.00193 -0.00388 0.00418
Sn2 0.02944 0.09990 -0.01486

O18 moved by -0.00549 -0.01396 0.00002
O1 -0.00355 -0.00394 0.00205
O2 -0.00203 0.00014 -0.00069
O3 0.00238 0.00526 -0.00214
O4 -0.00077 -0.00689 0.00272
O5 0.00191 -0.00420 -0.00077
O6 -0.00798 0.00252 0.01088
O7 -0.00238 0.00201 0.00274
O8 -0.03444 0.02268 0.06349
O9 0.00140 0.00132 0.00160
O10 0.00571 -0.00061 -0.00080
O11 -0.00916 0.00284 -0.00696
O12 -0.01469 -0.01304 -0.04053
O13 -0.00064 -0.00113 0.00164
O14 -0.00398 -0.05927 -0.00939
O15 -0.00154 -0.00791 0.00063
O16 -0.01215 -0.00613 -0.00370
O17 0.00025 0.00882 0.00167
O18 0.31773 0.34283 0.00603
O19 0.03219 -0.02141 0.00662
O20 0.00008 0.00000 -0.00183
O21 -0.04054 0.00045 -0.00047
O22 -0.00411 0.00034 0.00832
O23 -0.00153 -0.00060 -0.00094
O24 0.00456 -0.00617 0.00535
O25 0.00259 -0.00079 0.00341
O26 -0.01540 0.02167 -0.05575
O27 -0.00076 -0.00164 -0.00111
O28 0.00298 -0.01334 0.00166
O29 -0.00215 0.00223 0.00400
O30 0.00243 0.00802 -0.00596
O31 0.00244 0.00039 -0.00168
O32 -0.00235 -0.00462 0.00064
O33 -0.00147 0.00065 -0.00571
O34 0.01101 -0.00718 -0.01975
O35 0.00621 -0.00024 0.00256
O36 0.00044 0.00279 0.00245
O37 0.00238 0.00201 -0.00142
O38 0.00392 -0.01176 0.04051
O39 0.00267 -0.00256 0.00760
O40 -0.00369 0.00153 -0.00225
O41 0.00079 0.00362 -0.00012
O42 -0.00100 0.01381 -0.00035
V1 0.00409 0.00374 -0.00020
V2 -0.00341 0.00322 -0.01875
V3 -0.00252 0.00367 -0.00159
V4 -0.22924 -0.17158 -0.02429
V5 -0.01422 0.00106 -0.00195
V6 0.00051 -0.00797 0.00109
V7 0.02094 -0.01291 0.00586
V8 -0.00612 0.00226 0.00499
V9 -0.00425 0.00031 0.01886
V10 0.00198 -0.00586 -0.00188
V11 -0.00728 0.00330 -0.00471
V12 0.00982 -0.01210 0.01786
Nb1 0.02102 -0.01767 -0.03633
Nb2 0.00163 0.00107 -0.00092
Nb3 -0.00417 0.01653 -0.00786
Nb4 0.00272 0.02918 0.01865
Sn1 0.00142 0.00684 -0.00257
Sn2 -0.03074 -0.11564 0.01945

O18 moved by 0.00575 -0.00143 0.01378
O1 -0.00041 0.00177 0.00097
O2 -0.00874 -0.00590 -0.00138
O3 0.00147 -0.00269 -0.00379
O4 0.01038 0.00287 0.00377
O5 0.00055 -0.00023 -0.00256
O6 0.00064 -0.00127 -0.00148
O7 0.00022 0.00128 0.00301
O8 -0.00208 -0.00813 -0.01494
O9 -0.00140 0.00115 -0.00206
O10 0.00694 -0.00251 0.00074
O11 0.00224 -0.00141 0.00405
O12 0.00186 0.01158 0.01606
O13 -0.00024 -0.00132 0.00084
O14 -0.01192 0.02725 -0.00269
O15 -0.00130 -0.00286 0.00184
O16 0.00104 0.00776 -0.00491
O17 0.00286 -0.00099 -0.00282
O18 -0.15746 -0.04131 -0.08120
O19 0.00268 -0.00685 -0.00364
O20 0.00478 -0.00405 -0.00666
O21 0.01276 0.00234 0.00249
O22 -0.00082 -0.00034 0.00425
O23 0.00242 -0.00009 -0.00052
O24 0.00176 -0.00155 -0.00577
O25 -0.00226 -0.00115 -0.00277
O26 0.01968 0.01178 0.01808
O27 -0.00073 -0.00024 -0.00085
O28 0.00281 -0.00797 0.00240
O29 -0.00326 -0.00491 0.00185
O30 -0.00596 -0.00294 -0.00172
O31 0.00239 0.00700 0.00059
O32 0.00547 0.00530 0.00400
O33 0.01099 -0.00293 -0.00063
O34 0.00482 -0.00345 -0.01273
O35 -0.00932 0.00421 0.00453
O36 -0.00863 0.00590 0.01741
O37 -0.00137 0.00397 -0.00853
O38 -0.00115 -0.00756 0.00514
O39 0.00270 -0.00272 0.00970
O40 -0.00240 0.00253 0.00266
O41 0.00414 0.00289 -0.00136
O42 0.00430 0.00008 0.00683
V1 0.00226 -0.00459 -0.00058
V2 0.00688 0.00385 -0.00203
V3 -0.00191 0.00640 -0.00233
V4 0.14736 0.05751 0.05681
V5 -0.00229 -0.00239 0.00361
V6 -0.00028 0.01151 -0.00343
V7 -0.01119 0.00415 0.00014
V8 0.00160 -0.00239 -0.00369
V9 -0.00252 -0.00459 -0.01089
V10 -0.00403 0.00124 0.00022
V11 0.00411 -0.00197 -0.00209
V12 -0.00798 -0.00456 -0.01842
Nb1 -0.00360 -0.00111 0.00124
Nb2 -0.00334 0.00568 0.00811
Nb3 -0.01350 0.00855 -0.01157
Nb4 0.00582 -0.01842 0.01596
Sn1 -0.00059 0.00080 0.00134
Sn2 -0.00725 -0.04397 0.01937

O18 moved by -0.00575 0.00143 -0.01378
O1 -0.00199 -0.00160 0.00091
O2 -0.00609 0.00118 -0.00398
O3 0.00251 0.00147 -0.00306
O4 0.00226 -0.00389 0.00279
O5 0.00232 -0.00257 -0.00159
O6 0.00108 -0.00134 -0.00364
O7 -0.00205 0.00248 0.00240
O8 -0.00387 0.01257 0.02792
O9 0.00067 0.00134 -0.00257
O10 0.00459 -0.00083 -0.00485
O11 -0.00263 -0.00029 -0.00073
O12 -0.00751 -0.00895 -0.01268
O13 0.00065 -0.00089 0.00070
O14 0.00433 -0.01737 -0.00251
O15 -0.00119 0.00125 0.00343
O16 -0.00403 0.00247 -0.00349
O17 0.00107 0.00348 0.00009
O18 0.16606 0.03560 0.08907
O19 -0.00498 0.00698 -0.00317
O20 -0.00249 0.00153 -0.00015
O21 -0.01611 -0.00174 0.00417
O22 -0.00353 0.00101 0.00798
O23 0.00065 -0.00002 0.00031
O24 0.00353 -0.00346 0.00165
O25 0.00039 -0.00081 0.00359
O26 -0.02703 -0.00753 -0.00756
O27 -0.00043 -0.00064 -0.00111
O28 0.00205 -0.00412 0.00209
O29 -0.00246 -0.00221 0.00209
O30 -0.00707 -0.00188 -0.00566
O31 0.00258 0.00325 -0.00084
O32 0.00185 0.00009 0.00209
O33 0.00475 -0.00122 -0.00392
O34 0.00742 -0.00511 -0.01600
O35 0.00027 -0.00030 0.00173
O36 -0.00226 0.00324 0.00639
O37 -0.00126 0.00411 -0.00891
O38 0.00463 0.00510 -0.01122
O39 0.00272 -0.00243 0.00759
O40 -0.00347 0.00266 -0.00281
O41 -0.00289 -0.00162 0.00203
O42 -0.00240 0.00344 -0.00491
V1 0.00233 -0.00020 -0.00052
V2 0.01015 -0.00057 0.00792
V3 -0.00227 0.00425 -0.00119
V4 -0.14944 -0.06285 -0.07221
V5 0.00562 -0.00600 0.00130
V6 0.01015 -0.00607 0.00888
V7 0.00939 -0.00128 -0.00006
V8 -0.00099 0.00013 0.00389
V9 -0.00111 0.00166 0.00848
V10 -0.00209 -0.00219 0.00211
V11 -0.00545 0.00351 -0.00472
V12 0.00243 -0.00144 0.00526
Nb1 0.00277 -0.00574 -0.00702
Nb2 0.00177 -0.00301 -0.00336
Nb3 -0.00772 0.00847 -0.00857
Nb4 0.00332 0.00245 0.01473
Sn1 -0.00001 0.00196 0.00042
Sn2 0.01047 0.04447 -0.01901

O19 moved by 0.01500 -0.00001 0.00001
O1 -0.00201 -0.00152 0.00048
O2 -0.00585 -0.00186 -0.00223
O3 0.00089 0.00037 -0.00441
O4 0.00992 0.00243 0.00391
O5 -0.00162 0.00079 -0.00144
O6 0.00638 -0.00357 -0.01253
O7 0.00024 0.00207 0.00221
O8 -0.00973 0.00424 0.01430
O9 0.00137 0.00022 0.00047
O10 0.00566 -0.00214 -0.00158
O11 -0.00567 0.00212 -0.00899
O12 0.01426 -0.00381 0.03850
O13 -0.00017 -0.00279 0.00168
O14 -0.00388 0.00185 -0.00281
O15 -0.01270 -0.06968 -0.02121
O16 0.04102 0.03344 -0.00419
O17 0.00081 0.00155 -0.00055
O18 -0.00270 -0.03363 0.00719
O19 -0.54809 0.18511 -0.08672
O20 0.00648 -0.00656 -0.01335
O21 0.02120 -0.00704 0.00603
O22 -0.01144 0.00161 0.01545
O23 -0.00628 0.00098 -0.00696
O24 0.00735 -0.00469 0.00393
O25 0.00440 -0.00588 0.00758
O26 -0.00866 0.00304 -0.00324
O27 -0.00090 0.00068 -0.00141
O28 -0.00003 0.00593 0.00020
O29 0.00061 0.00464 0.00578
O30 -0.01296 -0.00706 -0.00579
O31 0.00269 -0.00293 -0.00055
O32 0.00221 0.00202 0.00210
O33 0.00215 -0.00039 -0.00285
O34 0.01986 -0.00934 -0.02490
O35 0.00360 -0.00242 0.00370
O36 -0.01026 0.00756 0.02430
O37 0.01142 -0.00916 0.06006
O38 0.01124 -0.00537 -0.03895
O39 0.00356 -0.00200 0.00909
O40 -0.00353 0.00299 0.00029
O41 0.05558 0.04642 -0.02387
O42 0.00304 -0.00760 0.00013
V1 0.00665 -0.00544 0.00317
V2 0.01796 -0.00404 0.03237
V3 -0.00131 0.00394 0.00017
V4 0.02269 0.00946 -0.00429
V5 0.39323 -0.14358 0.04710
V6 -0.00175 0.00934 0.00735
V7 -0.03272 -0.01650 0.01693
V8 -0.02389 0.00346 -0.01721
V9 0.00005 0.00261 0.00206
V10 -0.00164 -0.00534 -0.00481
V11 -0.00763 0.01029 -0.00679
V12 -0.00879 0.00315 -0.02642
Nb1 0.00444 -0.00394 0.00164
Nb2 0.01246 0.03636 -0.00116
Nb3 -0.00005 0.00040 -0.01330
Nb4 -0.02402 -0.00932 0.01620
Sn1 -0.00163 -0.00211 -0.00085
Sn2 0.05650 -0.00941 0.00899

O19 moved by -0.01500 0.00001 -0.00001
O1 -0.00042 0.00163 0.00133
O2 -0.00887 -0.00285 -0.00314
O3 0.00310 -0.00132 -0.00232
O4 0.00271 -0.00350 0.00263
O5 0.00453 -0.00360 -0.00274
O6 -0.00473 0.00098 0.00741
O7 -0.00196 0.00170 0.00321
O8 0.00388 0.00022 -0.00138
O9 -0.00237 0.00238 -0.00553
O10 0.00591 -0.00125 -0.00197
O11 0.00518 -0.00378 0.01215
O12 -0.01984 0.00651 -0.03537
O13 0.00057 0.00057 -0.00012
O14 -0.00365 0.00800 -0.00239
O15 0.00961 0.06692 0.02584
O16 -0.04452 -0.02381 -0.00411
O17 0.00312 0.00103 -0.00210
O18 0.01420 0.03080 -0.00157
O19 0.53106 -0.17485 0.07764
O20 -0.00420 0.00401 0.00664
O21 -0.02429 0.00762 0.00067
O22 0.00707 -0.00090 -0.00314
O23 0.00933 -0.00110 0.00677
O24 -0.00211 -0.00030 -0.00821
O25 -0.00600 0.00381 -0.00627
O26 0.00056 0.00063 0.01303
O27 -0.00039 -0.00164 -0.00049
O28 0.00489 -0.01801 0.00427
O29 -0.00657 -0.01227 -0.00183
O30 -0.00008 0.00236 -0.00171
O31 0.00255 0.01377 0.00033
O32 0.00515 0.00328 0.00396
O33 0.01296 -0.00362 -0.00187
O34 -0.00753 0.00063 -0.00414
O35 -0.01207 0.00618 0.00271
O36 -0.00077 0.00169 -0.00009
O37 -0.01460 0.01743 -0.07658
O38 -0.00787 0.00327 0.03334
O39 0.00233 -0.00336 0.00887
O40 -0.00229 0.00213 -0.00053
O41 -0.05349 -0.04449 0.02420
O42 -0.00100 0.01106 0.00195
V1 -0.00201 0.00073 -0.00424
V2 -0.00091 0.00725 -0.02647
V3 -0.00293 0.00661 -0.00418
V4 -0.02720 -0.01643 -0.00947
V5 -0.36143 0.12172 -0.03727
V6 0.01131 -0.00366 -0.00219
V7 0.03073 0.01908 -0.01675
V8 0.02413 -0.00574 0.01718
V9 -0.00359 -0.00551 -0.00423
V10 -0.00414 0.00448 0.00752
V11 0.00603 -0.00888 -0.00048
V12 0.00330 -0.00913 0.01311
Nb1 -0.00492 -0.00307 -0.00711
Nb2 -0.01411 -0.03333 0.00553
Nb3 -0.02138 0.01665 -0.00682
Nb4 0.03320 -0.00662 0.01463
Sn1 0.00092 0.00492 0.00277
Sn2 -0.06604 0.01297 -0.01088

O19 moved by 0.00549 0.01396 -0.00002
O1 -0.00065 0.00224 0.00110
O2 -0.00763 -0.00205 -0.00279
O3 0.00198 -0.00250 -0.00458
O4 0.00661 -0.00047 0.00334
O5 0.00127 -0.00098 -0.00192
O6 0.00156 -0.00159 -0.00370
O7 -0.00027 0.00162 0.00281
O8 0.00028 0.00293 0.00079
O9 -0.00084 0.00146 -0.00316
O10 0.00575 -0.00168 -0.00236
O11 0.00031 -0.00094 0.00120
O12 -0.00098 -0.00151 0.00594
O13 0.00076 -0.00046 0.00044
O14 -0.00544 0.01523 -0.00183
O15 -0.01702 0.00556 -0.00053
O16 0.01848 0.01366 -0.00375
O17 0.00274 0.00429 -0.00088
O18 0.00051 0.00899 0.00056
O19 -0.03023 -0.05313 -0.00791
O20 0.00079 -0.00062 -0.00261
O21 0.00035 -0.00043 0.00342
O22 -0.00240 0.00223 0.00547
O23 0.00194 0.00056 0.00107
O24 0.00312 -0.00296 -0.00033
O25 -0.00233 0.00042 -0.00145
O26 -0.00384 0.01423 0.00831
O27 -0.00118 -0.00080 -0.00038
O28 0.00333 -0.00785 0.00028
O29 -0.00300 -0.00453 0.00180
O30 -0.00814 -0.00344 -0.00271
O31 0.00251 0.00587 0.00004
O32 0.00506 0.00485 0.00312
O33 0.00926 -0.00216 -0.00179
O34 0.00737 -0.00497 -0.01629
O35 -0.00643 0.00278 0.00324
O36 -0.00596 0.00460 0.01266
O37 -0.00531 0.00255 -0.00869
O38 0.00043 -0.00311 -0.00306
O39 0.00261 -0.00260 0.00837
O40 -0.00301 0.00284 -0.00042
O41 0.01278 -0.00643 0.00246
O42 0.00099 0.00106 0.00080
V1 0.00200 -0.00450 -0.00290
V2 0.00951 0.00558 0.00385
V3 -0.00183 0.00730 -0.00140
V4 -0.00392 -0.01999 -0.00218
V5 0.01330 0.03832 -0.00066
V6 0.00564 0.00238 0.00296
V7 -0.00552 -0.00263 0.00138
V8 -0.00008 -0.00110 0.00097
V9 -0.00170 -0.00345 -0.00469
V10 -0.00402 -0.00033 0.00165
V11 0.00058 -0.00083 -0.00245
V12 -0.00308 -0.00200 -0.00782
Nb1 -0.00259 -0.00320 0.00264
Nb2 -0.00048 -0.00733 0.00194
Nb3 -0.01258 0.00582 -0.00672
Nb4 -0.00123 -0.01472 0.01392
Sn1 -0.00060 0.00084 0.00022
Sn2 0.02047 0.00704 0.00317

O19 moved by -0.00549 -0.01396 0.00002
O1 -0.00176 -0.00210 0.00071
O2 -0.00716 -0.00269 -0.00259
O3 0.00206 0.00156 -0.00222
O4 0.00600 -0.00060 0.00320
O5 0.00161 -0.00183 -0.00227
O6 0.00018 -0.00103 -0.00155
O7 -0.00142 0.00219 0.00262
O8 -0.00602 0.00162 0.01195
O9 -0.00013 0.00113 -0.00189
O10 0.00584 -0.00167 -0.00139
O11 -0.00070 -0.00076 0.00210
O12 -0.00464 0.00428 -0.00245
O13 -0.00035 -0.00174 0.00111
O14 -0.00212 -0.00522 -0.00337
O15 0.01478 -0.00748 0.00575
O16 -0.02188 -0.00353 -0.00461
O17 0.00120 -0.00176 -0.00179
O18 0.01064 -0.01195 0.00509
O19 0.02994 0.05153 0.00154
O20 0.00148 -0.00190 -0.00409
O21 -0.00374 0.00109 0.00323
O22 -0.00194 -0.00157 0.00686
O23 0.00118 -0.00070 -0.00122
O24 0.00211 -0.00202 -0.00397
O25 0.00065 -0.00244 0.00267
O26 -0.00425 -0.00998 0.00183
O27 -0.00010 -0.00016 -0.00154
O28 0.00153 -0.00424 0.00424
O29 -0.00307 -0.00335 0.00215
O30 -0.00486 -0.00120 -0.00470
O31 0.00280 0.00528 -0.00026
O32 0.00223 0.00034 0.00299
O33 0.00636 -0.00200 -0.00281
O34 0.00492 -0.00384 -0.01290
O35 -0.00257 0.00115 0.00306
O36 -0.00514 0.00473 0.01166
O37 0.00237 0.00597 -0.00983
O38 0.00312 0.00080 -0.00306
O39 0.00321 -0.00278 0.00966
O40 -0.00280 0.00232 0.00017
O41 -0.01131 0.00755 -0.00175
O42 0.00102 0.00245 0.00129
V1 0.00264 -0.00019 0.00184
V2 0.00758 -0.00238 0.00205
V3 -0.00245 0.00325 -0.00257
V4 -0.00052 0.01237 -0.01144
V5 -0.01330 -0.04502 0.00555
V6 0.00407 0.00324 0.00228
V7 0.00377 0.00541 -0.00137
V8 0.00077 -0.00135 -0.00070
V9 -0.00185 0.00054 0.00232
V10 -0.00203 -0.00025 0.00113
V11 -0.00190 0.00192 -0.00485
V12 -0.00232 -0.00400 -0.00552
Nb1 0.00187 -0.00380 -0.00794
Nb2 -0.00128 0.01017 0.00250
Nb3 -0.00878 0.01128 -0.01349
Nb4 0.01038 -0.00135 0.01693
Sn1 -0.00009 0.00198 0.00172
Sn2 -0.01581 -0.00729 -0.00209

O19 moved by 0.00575 -0.00143 0.01378
O1 -0.00179 -0.00042 0.00121
O2 -0.00669 -0.00228 -0.00229
O3 0.00013 -0.00078 -0.00133
O4 0.01040 0.00269 0.00413
O5 0.00000 0.00007 -0.00162
O6 0.00074 -0.00149 -0.00272
O7 -0.00106 0.00226 0.00274
O8 -0.00745 0.00210 0.01240
O9 0.00088 0.00031 0.00062
O10 0.00613 -0.00195 -0.00027
O11 -0.00333 0.00062 -0.00367
O12 0.01633 -0.00345 0.03426
O13 -0.00015 -0.00188 0.00137
O14 -0.00364 0.00123 -0.00308
O15 -0.01409 -0.03538 -0.01606
O16 0.01784 0.01908 -0.00700
O17 0.00114 0.00095 -0.00140
O18 0.00180 -0.02553 0.00408
O19 -0.30185 0.10710 -0.09755
O20 0.00435 -0.00441 -0.00952
O21 0.01050 -0.00368 0.00456
O22 -0.00627 -0.00039 0.00993
O23 -0.00310 0.00081 -0.00457
O24 0.00488 -0.00338 -0.00004
O25 0.00135 -0.00308 0.00278
O26 -0.00726 0.00445 -0.00356
O27 -0.00057 0.00086 -0.00087
O28 0.00020 -0.00329 0.00359
O29 -0.00088 0.00170 0.00448
O30 -0.00932 -0.00246 -0.00279
O31 0.00255 0.00010 -0.00020
O32 0.00188 0.00145 0.00258
O33 0.00490 -0.00113 -0.00239
O34 0.01458 -0.00731 -0.02029
O35 -0.00041 0.00007 0.00331
O36 -0.00972 0.00694 0.02145
O37 0.02912 -0.01110 0.02737
O38 0.00036 -0.00072 -0.01571
O39 0.00355 -0.00240 0.01029
O40 -0.00283 0.00265 0.00191
O41 0.02526 0.03081 -0.01739
O42 0.00276 -0.00652 0.00045
V1 0.00423 -0.00564 0.00128
V2 0.01617 -0.00206 0.00719
V3 -0.00046 0.00318 -0.00365
V4 0.01485 0.00941 -0.00138
V5 0.20219 -0.08386 0.07230
V6 0.00051 0.00818 0.00444
V7 -0.01692 -0.00690 0.00913
V8 -0.01476 0.00140 -0.01358
V9 -0.00128 -0.00108 0.00044
V10 -0.00218 -0.00330 -0.00350
V11 -0.00411 0.00564 -0.00423
V12 -0.00921 0.00244 -0.02387
Nb1 0.00486 -0.00241 -0.00657
Nb2 0.00593 0.01943 0.00385
Nb3 -0.00453 0.00901 -0.01339
Nb4 -0.01009 -0.00748 0.01749
Sn1 -0.00132 -0.00168 -0.00067
Sn2 0.03492 -0.00752 0.01551

O19 moved by -0.00575 0.00143 -0.01378
O1 -0.00059 0.00061 0.00068
O2 -0.00821 -0.00250 -0.00305
O3 0.00387 -0.00050 -0.00554
O4 0.00217 -0.00376 0.00243
O5 0.00287 -0.00288 -0.00252
O6 0.00104 -0.00114 -0.00247
O7 -0.00078 0.00146 0.00267
O8 0.00155 0.00247 0.00067
O9 -0.00150 0.00214 -0.00508
O10 0.00542 -0.00138 -0.00416
O11 0.00296 -0.00234 0.00700
O12 -0.02242 0.00625 -0.03159
O13 0.00056 -0.00033 0.00018
O14 -0.00385 0.00861 -0.00213
O15 0.01132 0.03369 0.02119
O16 -0.02082 -0.00896 -0.00132
O17 0.00276 0.00154 -0.00135
O18 0.00968 0.02271 0.00163
O19 0.29621 -0.10461 0.09201
O20 -0.00197 0.00186 0.00261
O21 -0.01379 0.00429 0.00207
O22 0.00187 0.00110 0.00233
O23 0.00618 -0.00092 0.00438
O24 0.00040 -0.00164 -0.00406
O25 -0.00335 0.00120 -0.00215
O26 -0.00088 -0.00070 0.01426
O27 -0.00056 -0.00173 -0.00110
O28 0.00467 -0.00880 0.00088
O29 -0.00472 -0.00865 -0.00054
O30 -0.00366 -0.00237 -0.00455
O31 0.00231 0.00993 -0.00007
O32 0.00541 0.00393 0.00352
O33 0.01121 -0.00309 -0.00211
O34 -0.00232 -0.00124 -0.00839
O35 -0.00897 0.00391 0.00289
O36 -0.00110 0.00216 0.00222
O37 -0.03073 0.01871 -0.04428
O38 0.00328 -0.00165 0.00950
O39 0.00179 -0.00272 0.00688
O40 -0.00307 0.00258 -0.00206
O41 -0.02413 -0.02937 0.01801
O42 -0.00081 0.01025 0.00167
V1 0.00033 0.00085 -0.00242
V2 0.00069 0.00539 -0.00116
V3 -0.00373 0.00753 0.00022
V4 -0.01962 -0.01665 -0.01278
V5 -0.19194 0.07243 -0.06856
V6 0.00945 -0.00276 0.00110
V7 0.01520 0.00981 -0.00907
V8 0.01525 -0.00361 0.01371
V9 -0.00239 -0.00179 -0.00283
V10 -0.00411 0.00233 0.00568
V11 0.00293 -0.00407 -0.00242
V12 0.00380 -0.00858 0.01089
Nb1 -0.00583 -0.00438 0.00074
Nb2 -0.00740 -0.01685 0.00103
Nb3 -0.01654 0.00795 -0.00669
Nb4 0.01918 -0.00847 0.01322
Sn1 0.00077 0.00449 0.00239
Sn2 -0.03532 0.00825 -0.01423

O20 moved by 0.01500 -0.00001 0.00001
O1 0.00204 0.00635 0.00450
O2 0.02750 0.01698 -0.01702
O3 0.00302 0.00171 -0.00216
O4 0.00194 -0.00503 0.00335
O5 0.01498 -0.00510 0.00007
O6 -0.00005 -0.00051 -0.00021
O7 -0.00696 0.00695 0.00152
O8 -0.00094 0.00232 0.00700
O9 0.00450 0.00027 0.00021
O10 -0.02401 0.01170 -0.03653
O11 0.00389 0.00022 0.00739
O12 -0.00046 -0.00146 0.00951
O13 0.00268 0.00156 -0.00127
O14 -0.00215 0.00387 -0.00177
O15 -0.00619 -0.02094 -0.00143
O16 0.00037 0.00547 -0.00405
O17 0.01168 0.02770 -0.01003
O18 0.00942 -0.00158 0.00526
O19 0.00422 -0.00241 -0.00239
O20 -0.18302 0.05056 0.18009
O21 -0.00975 0.00346 0.00338
O22 0.02390 -0.01025 -0.02849
O23 0.03591 -0.01559 0.01011
O24 0.00439 -0.00045 0.00391
O25 -0.01654 0.00394 -0.00822
O26 -0.00236 0.00135 0.01020
O27 -0.00682 -0.00813 0.00447
O28 0.00313 -0.01091 0.00121
O29 -0.00288 -0.00566 0.00006
O30 -0.01132 -0.00836 -0.00486
O31 0.00195 0.00536 -0.00074
O32 0.00978 0.00992 0.00076
O33 0.01766 -0.00460 -0.00389
O34 0.00492 -0.00432 -0.01460
O35 -0.01453 0.00519 0.00017
O36 -0.00151 0.00161 0.00637
O37 -0.00406 0.00429 -0.01431
O38 0.00114 -0.00127 -0.00569
O39 0.00321 -0.00295 0.00926
O40 -0.00412 0.00558 -0.00905
O41 0.00205 0.00239 -0.00036
O42 0.00644 -0.04430 -0.00228
V1 -0.01195 0.00709 -0.02605
V2 0.01333 0.00584 0.00525
V3 0.00568 0.00472 -0.00600
V4 -0.01021 -0.00211 -0.01186
V5 -0.00048 0.00426 0.00919
V6 0.12886 -0.02555 -0.08955
V7 0.00280 -0.01516 -0.00907
V8 0.00152 0.00089 0.00514
V9 -0.00296 -0.00125 0.01414
V10 -0.01132 0.00122 0.00447
V11 0.00608 -0.00426 0.00603
V12 -0.00716 0.02168 -0.00556
Nb1 -0.01023 -0.00808 -0.00951
Nb2 0.01890 -0.00164 -0.00436
Nb3 -0.01945 0.00955 0.00671
Nb4 0.00123 -0.00906 0.01126
Sn1 -0.00989 -0.01403 0.00373
Sn2 0.00223 0.00097 -0.00343

O20 moved by -0.01500 0.00001 -0.00001
O1 -0.00448 -0.00619 -0.00259
O2 -0.04179 -0.02167 0.01114
O3 0.00095 -0.00308 -0.00469
O4 0.01071 0.00405 0.00325
O5 -0.01215 0.00233 -0.00421
O6 0.00167 -0.00206 -0.00467
O7 0.00505 -0.00323 0.00392
O8 -0.00514 0.00231 0.00639
O9 -0.00503 0.00215 -0.00450
O10 0.03482 -0.01473 0.03078
O11 -0.00421 -0.00193 -0.00402
O12 -0.00523 0.00425 -0.00616
O13 -0.00221 -0.00372 0.00278
O14 -0.00531 0.00571 -0.00348
O15 0.00379 0.01925 0.00656
O16 -0.00340 0.00472 -0.00440
O17 -0.00774 -0.02539 0.00738
O18 0.00219 -0.00140 0.00042
O19 -0.00635 0.00254 -0.00436
O20 0.18354 -0.05221 -0.18316
O21 0.00642 -0.00280 0.00320
O22 -0.02817 0.01081 0.04024
O23 -0.03346 0.01580 -0.01019
O24 0.00089 -0.00458 -0.00797
O25 0.01439 -0.00582 0.00834
O26 -0.00561 0.00253 0.00142
O27 0.00578 0.00734 -0.00646
O28 0.00172 -0.00125 0.00328
O29 -0.00270 -0.00113 0.00382
O30 -0.00205 0.00284 -0.00237
O31 0.00288 0.00444 0.00049
O32 -0.00208 -0.00376 0.00516
O33 -0.00116 0.00032 -0.00064
O34 0.00728 -0.00420 -0.01400
O35 0.00484 -0.00109 0.00606
O36 -0.00930 0.00749 0.01728
O37 0.00165 0.00363 -0.00283
O38 0.00243 -0.00107 -0.00081
O39 0.00194 -0.00207 0.00773
O40 -0.00174 -0.00035 0.00909
O41 -0.00089 -0.00117 0.00105
O42 -0.00450 0.04782 0.00444
V1 0.01647 -0.01196 0.02503
V2 0.00400 -0.00232 0.00073
V3 -0.00982 0.00603 0.00264
V4 0.00533 -0.00492 -0.00271
V5 0.00369 -0.01259 -0.00445
V6 -0.11604 0.02895 0.09018
V7 -0.00457 0.01798 0.00923
V8 -0.00089 -0.00307 -0.00494
V9 -0.00092 -0.00174 -0.01634
V10 0.00486 -0.00224 -0.00231
V11 -0.00714 0.00586 -0.01245
V12 0.00163 -0.02780 -0.00758
Nb1 0.00932 0.00131 0.00319
Nb2 -0.02047 0.00508 0.01182
Nb3 -0.00204 0.00730 -0.02683
Nb4 0.00793 -0.00677 0.01950
Sn1 0.00941 0.01670 -0.00218
Sn2 0.00100 -0.00127 0.00469

O20 moved by 0.00549 0.01396 -0.00002
O1 0.00031 -0.00214 0.00075
O2 -0.00490 -0.01366 -0.01588
O3 0.00266 0.00205 -0.00286
O4 0.00731 0.00088 0.00351
O5 0.00083 -0.00130 -0.00213
O6 0.00075 -0.00099 -0.00147
O7 -0.00105 0.00305 0.00173
O8 -0.00213 0.00211 0.00592
O9 0.00046 0.00096 -0.00114
O10 0.00820 -0.00509 0.00023
O11 0.00529 0.00311 0.00158
O12 -0.00360 0.00202 0.00072
O13 -0.00114 -0.00253 0.00140
O14 -0.00325 0.00343 -0.00289
O15 -0.00456 0.02197 0.01668
O16 -0.00152 0.00594 -0.00442
O17 0.01094 0.00705 -0.01344
O18 0.00402 -0.00173 0.00218
O19 -0.00408 0.00171 -0.00389
O20 -0.01785 -0.05896 -0.01489
O21 -0.00317 0.00254 0.00222
O22 -0.00661 0.00604 0.01404
O23 -0.00132 -0.00319 -0.00198
O24 0.00372 -0.00222 -0.00244
O25 0.00131 -0.00497 0.00695
O26 -0.00416 0.00205 0.00439
O27 -0.00245 0.00016 -0.00184
O28 0.00208 -0.00425 0.00261
O29 -0.00266 -0.00282 0.00211
O30 -0.00613 -0.00195 -0.00333
O31 0.00252 0.00509 0.00001
O32 0.00246 0.00116 0.00313
O33 0.00745 -0.00210 -0.00219
O34 0.00670 -0.00401 -0.01432
O35 -0.00295 0.00106 0.00356
O36 -0.00650 0.00557 0.01366
O37 -0.00004 0.00427 -0.00631
O38 0.00155 -0.00105 -0.00310
O39 0.00236 -0.00225 0.00824
O40 -0.00247 0.00230 0.00136
O41 0.00829 0.00807 -0.00333
O42 -0.00649 0.00403 0.01060
V1 0.00435 0.00111 0.00110
V2 0.00855 0.00028 0.00168
V3 -0.00079 0.00190 -0.00041
V4 -0.00183 -0.00226 -0.00554
V5 -0.00109 -0.01723 -0.00080
V6 0.02449 0.04130 -0.00223
V7 -0.00699 -0.01144 0.00390
V8 -0.00040 -0.00205 -0.00146
V9 -0.00209 -0.00087 -0.00271
V10 -0.00216 -0.00002 0.00026
V11 -0.00184 0.00262 -0.00616
V12 -0.00147 -0.00880 -0.00771
Nb1 -0.00571 -0.00443 -0.00566
Nb2 -0.00055 0.01910 0.01447
Nb3 -0.00798 0.00880 -0.01299
Nb4 0.00231 -0.00870 0.01509
Sn1 -0.00226 0.00159 0.00114
Sn2 0.00530 -0.00231 0.00224

O20 moved by -0.00549 -0.01396 0.00002
O1 -0.00271 0.00235 0.00112
O2 -0.00984 0.00870 0.01036
O3 0.00132 -0.00328 -0.00401
O4 0.00530 -0.00194 0.00304
O5 0.00202 -0.00150 -0.00203
O6 0.00103 -0.00163 -0.00374
O7 -0.00074 0.00071 0.00366
O8 -0.00373 0.00243 0.00704
O9 -0.00119 0.00153 -0.00350
O10 0.00352 0.00168 -0.00418
O11 -0.00582 -0.00494 0.00170
O12 -0.00208 0.00075 0.00265
O13 0.00155 0.00034 0.00014
O14 -0.00427 0.00651 -0.00232
O15 0.00193 -0.02333 -0.01111
O16 -0.00147 0.00428 -0.00397
O17 -0.00720 -0.00455 0.01102
O18 0.00743 -0.00139 0.00352
O19 0.00180 -0.00160 -0.00287
O20 0.02120 0.05667 0.00713
O21 -0.00015 -0.00195 0.00442
O22 0.00244 -0.00545 -0.00210
O23 0.00449 0.00305 0.00180
O24 0.00158 -0.00280 -0.00172
O25 -0.00328 0.00304 -0.00622
O26 -0.00402 0.00181 0.00596
O27 0.00126 -0.00104 -0.00013
O28 0.00279 -0.00792 0.00188
O29 -0.00305 -0.00432 0.00185
O30 -0.00679 -0.00270 -0.00403
O31 0.00243 0.00519 -0.00027
O32 0.00478 0.00408 0.00300
O33 0.00839 -0.00206 -0.00234
O34 0.00555 -0.00459 -0.01442
O35 -0.00623 0.00287 0.00266
O36 -0.00440 0.00358 0.01016
O37 -0.00255 0.00380 -0.01109
O38 0.00206 -0.00131 -0.00303
O39 0.00305 -0.00291 0.00907
O40 -0.00343 0.00291 -0.00157
O41 -0.00701 -0.00678 0.00398
O42 0.00867 -0.00057 -0.00870
V1 0.00026 -0.00591 -0.00226
V2 0.00832 0.00301 0.00418
V3 -0.00339 0.00877 -0.00308
V4 -0.00276 -0.00509 -0.00832
V5 0.00434 0.00887 0.00567
V6 -0.01656 -0.03502 0.01014
V7 0.00526 0.01433 -0.00391
V8 0.00098 -0.00021 0.00164
V9 -0.00152 -0.00205 0.00026
V10 -0.00401 -0.00092 0.00204
V11 0.00060 -0.00116 -0.00062
V12 -0.00403 0.00283 -0.00540
Nb1 0.00489 -0.00242 0.00005
Nb2 -0.00034 -0.01718 -0.01126
Nb3 -0.01317 0.00832 -0.00705
Nb4 0.00679 -0.00728 0.01560
Sn1 0.00165 0.00127 0.00068
Sn2 -0.00197 0.00211 -0.00123

O20 moved by 0.00575 -0.00143 0.01378
O1 0.00285 -0.00042 0.00033
O2 -0.03850 -0.03064 -0.01044
O3 0.00117 -0.00367 -0.00515
O4 0.01092 0.00398 0.00339
O5 -0.00515 -0.00037 -0.00286
O6 0.00039 -0.00109 -0.00173
O7 0.00294 -0.00327 0.00423
O8 -0.00186 0.00172 0.00159
O9 -0.00290 0.00188 -0.00165
O10 0.00857 -0.00427 0.05215
O11 -0.00266 0.00330 -0.00980
O12 -0.00543 0.00367 -0.00775
O13 -0.00705 -0.00834 0.00560
O14 -0.00371 0.00708 -0.00383
O15 -0.00002 0.03153 0.00780
O16 -0.00258 0.00475 -0.00493
O17 -0.01320 -0.02949 0.00203
O18 0.00590 -0.00274 0.00120
O19 -0.00767 0.00320 -0.00475
O20 0.09309 -0.05113 -0.25565
O21 0.00483 -0.00292 0.00289
O22 -0.03565 0.01584 0.05878
O23 -0.00889 0.00321 -0.02087
O24 0.00149 -0.00431 -0.01119
O25 0.02095 -0.00707 0.04953
O26 -0.00535 0.00264 0.00042
O27 0.00360 -0.00144 -0.00174
O28 0.00109 0.00152 0.00391
O29 -0.00276 -0.00150 0.00421
O30 -0.00157 0.00342 -0.00187
O31 0.00361 0.00899 0.00365
O32 -0.00372 -0.00568 0.00572
O33 -0.00337 0.00068 0.00014
O34 0.00841 -0.00347 -0.01415
O35 0.01190 -0.00392 0.00772
O36 -0.00967 0.00784 0.01908
O37 0.00211 0.00408 -0.00224
O38 0.00273 -0.00168 0.00081
O39 0.00361 -0.00298 0.01137
O40 -0.00097 -0.00057 0.01278
O41 0.00215 0.00173 -0.00074
O42 -0.00617 0.05226 0.00114
V1 -0.00117 -0.00227 0.01223
V2 0.00456 -0.00348 -0.00294
V3 -0.00562 0.01179 -0.00169
V4 -0.00110 -0.00581 0.00068
V5 0.00234 -0.01887 -0.00541
V6 -0.01993 0.01105 0.09350
V7 -0.00284 0.01684 0.01789
V8 -0.00321 -0.00505 -0.00788
V9 -0.00323 -0.00062 -0.02120
V10 0.00782 0.00035 -0.00588
V11 -0.01274 0.01052 -0.02887
V12 0.00267 -0.02897 -0.00782
Nb1 0.00285 -0.00543 0.00317
Nb2 -0.01022 0.01324 0.06376
Nb3 0.00306 0.00585 -0.03281
Nb4 0.00392 -0.01011 0.02137
Sn1 0.00718 0.01747 -0.00302
Sn2 0.00222 0.00113 0.00576

O20 moved by -0.00575 0.00143 -0.01378
O1 -0.00520 0.00077 0.00171
O2 0.02333 0.02582 0.00547
O3 0.00277 0.00203 -0.00171
O4 0.00174 -0.00491 0.00327
O5 0.00806 -0.00244 -0.00119
O6 0.00116 -0.00145 -0.00291
O7 -0.00500 0.00694 0.00122
O8 -0.00443 0.00300 0.01222
O9 0.00276 0.00040 -0.00195
O10 0.00290 0.00080 -0.05992
O11 0.00239 -0.00496 0.01319
O12 -0.00032 -0.00084 0.01094
O13 0.00740 0.00607 -0.00404
O14 -0.00364 0.00212 -0.00152
O15 -0.00236 -0.03262 -0.00266
O16 -0.00045 0.00540 -0.00360
O17 0.01694 0.03167 -0.00500
O18 0.00593 -0.00007 0.00442
O19 0.00564 -0.00301 -0.00200
O20 -0.09041 0.04761 0.24561
O21 -0.00812 0.00357 0.00363
O22 0.03119 -0.01510 -0.04639
O23 0.01217 -0.00343 0.02054
O24 0.00382 -0.00074 0.00715
O25 -0.02299 0.00526 -0.04875
O26 -0.00251 0.00121 0.01254
O27 -0.00457 0.00067 -0.00026
O28 0.00375 -0.01365 0.00058
O29 -0.00253 -0.00475 -0.00031
O30 -0.01197 -0.00952 -0.00523
O31 0.00095 0.00027 -0.00386
O32 0.01161 0.01241 0.00016
O33 0.02094 -0.00517 -0.00451
O34 0.00376 -0.00493 -0.01424
O35 -0.02224 0.00817 -0.00156
O36 -0.00106 0.00121 0.00439
O37 -0.00404 0.00361 -0.01430
O38 0.00088 -0.00073 -0.00757
O39 0.00106 -0.00184 0.00510
O40 -0.00490 0.00583 -0.01231
O41 -0.00108 -0.00055 0.00145
O42 0.00796 -0.04814 0.00119
V1 0.00550 -0.00267 -0.01366
V2 0.01284 0.00721 0.00893
V3 0.00161 -0.00091 -0.00133
V4 -0.00416 -0.00091 -0.01590
V5 0.00078 0.01032 0.00971
V6 0.03356 -0.00756 -0.08974
V7 0.00111 -0.01392 -0.01759
V8 0.00380 0.00289 0.00801
V9 -0.00093 -0.00236 0.01892
V10 -0.01468 -0.00137 0.00750
V11 0.01186 -0.00863 0.02252
V12 -0.00810 0.02250 -0.00534
Nb1 -0.00401 -0.00128 -0.01024
Nb2 0.00542 -0.00847 -0.05295
Nb3 -0.02438 0.01076 0.01246
Nb4 0.00512 -0.00555 0.00956
Sn1 -0.00748 -0.01456 0.00428
Sn2 0.00086 -0.00150 -0.00418

O21 moved by 0.01500 -0.00001 0.00001
O1 0.00010 -0.00504 0.00141
O2 -0.00813 -0.00259 -0.00313
O3 0.00613 0.00528 0.00007
O4 -0.00044 -0.00556 0.00098
O5 0.00712 -0.00517 -0.00249
O6 -0.00545 0.00189 0.01393
O7 -0.00410 0.00284 0.00263
O8 0.01078 -0.00317 -0.00668
O9 0.00570 -0.00026 0.00324
O10 0.00505 -0.00108 -0.00277
O11 0.02537 -0.01300 0.06959
O12 0.00857 -0.00232 -0.03746
O13 -0.00106 -0.00107 0.00054
O14 -0.00354 0.00323 -0.00310
O15 -0.00192 -0.00061 0.00372
O16 -0.00676 -0.02749 0.00234
O17 -0.01367 -0.06754 -0.02329
O18 0.04565 0.02463 0.00468
O19 0.02152 -0.00663 -0.00036
O20 -0.00684 0.00024 0.00703
O21 -0.51753 0.17131 -0.06050
O22 0.00375 -0.00515 -0.00267
O23 0.00603 -0.00449 0.00583
O24 -0.00212 -0.00125 -0.00796
O25 -0.00940 -0.00060 -0.00727
O26 0.00052 -0.00075 0.01230
O27 -0.00072 -0.00195 -0.00037
O28 0.00421 -0.01367 0.00187
O29 -0.00332 -0.00203 0.00099
O30 -0.00260 0.00055 -0.00303
O31 0.00196 0.00375 -0.00087
O32 0.00525 0.00306 0.00399
O33 0.01115 -0.00267 -0.00254
O34 -0.00090 -0.00239 -0.00790
O35 -0.00839 0.00427 0.00322
O36 -0.00033 0.00285 0.00156
O37 -0.00403 0.00666 -0.01710
O38 0.01765 -0.00437 0.03368
O39 0.00354 -0.00296 0.01038
O40 -0.00330 0.00192 -0.00123
O41 0.05405 0.04530 -0.02380
O42 -0.00133 0.01597 -0.00087
V1 -0.00305 0.00523 -0.00327
V2 0.00352 0.00580 -0.01887
V3 -0.00241 0.00190 -0.00633
V4 -0.02978 -0.00509 -0.00675
V5 -0.03050 -0.02325 0.01558
V6 0.01323 -0.00708 -0.00132
V7 0.34963 -0.12012 0.02517
V8 0.00298 -0.00185 0.00444
V9 -0.00345 -0.00405 -0.00272
V10 -0.00443 -0.00092 0.00072
V11 0.00451 -0.00137 0.00121
V12 0.00827 -0.01160 0.02500
Nb1 -0.03770 0.00515 -0.02704
Nb2 0.01440 0.03403 -0.00184
Nb3 -0.01751 0.01430 -0.00578
Nb4 0.02901 0.00594 0.01647
Sn1 0.00178 0.00646 0.00377
Sn2 0.06331 -0.01346 0.01294

O21 moved by -0.01500 0.00001 -0.00001
O1 -0.00247 0.00535 0.00053
O2 -0.00686 -0.00225 -0.00219
O3 -0.00220 -0.00683 -0.00697
O4 0.01303 0.00458 0.00571
O5 -0.00437 0.00242 -0.00162
O6 0.00718 -0.00450 -0.01905
O7 0.00224 0.00085 0.00279
O8 -0.01684 0.00778 0.01999
O9 -0.00628 0.00268 -0.00755
O10 0.00639 -0.00228 -0.00230
O11 -0.02578 0.01134 -0.06762
O12 -0.01407 0.00494 0.04017
O13 0.00145 -0.00117 0.00099
O14 -0.00396 0.00667 -0.00214
O15 -0.00052 -0.00080 0.00156
O16 0.00358 0.03734 -0.01069
O17 0.01829 0.07110 0.02112
O18 -0.03364 -0.02712 0.00096
O19 -0.02394 0.00685 -0.00644
O20 0.00940 -0.00291 -0.01427
O21 0.52862 -0.18102 0.06767
O22 -0.00812 0.00585 0.01482
O23 -0.00300 0.00441 -0.00609
O24 0.00744 -0.00349 0.00393
O25 0.00735 -0.00125 0.00770
O26 -0.00854 0.00458 -0.00086
O27 -0.00032 0.00115 -0.00163
O28 0.00064 0.00150 0.00262
O29 -0.00210 -0.00465 0.00285
O30 -0.01051 -0.00571 -0.00422
O31 0.00275 0.00590 0.00061
O32 0.00219 0.00271 0.00206
O33 0.00538 -0.00162 -0.00189
O34 0.01313 -0.00597 -0.02062
O35 -0.00130 -0.00019 0.00294
O36 -0.01046 0.00621 0.02199
O37 0.00176 0.00118 0.00030
O38 -0.01412 0.00206 -0.03978
O39 0.00150 -0.00204 0.00639
O40 -0.00259 0.00332 0.00131
O41 -0.05356 -0.04461 0.02481
O42 0.00325 -0.01221 0.00305
V1 0.00762 -0.01019 0.00212
V2 0.01348 -0.00235 0.02487
V3 -0.00173 0.00891 0.00318
V4 0.02490 -0.00213 -0.00772
V5 0.03385 0.01494 -0.01113
V6 -0.00312 0.01246 0.00718
V7 -0.37917 0.13638 -0.02832
V8 -0.00243 -0.00033 -0.00425
V9 -0.00036 0.00108 0.00022
V10 -0.00203 -0.00007 0.00136
V11 -0.00557 0.00313 -0.00768
V12 -0.01357 0.00539 -0.03814
Nb1 0.03714 -0.01195 0.02110
Nb2 -0.01602 -0.03169 0.00721
Nb3 -0.00360 0.00263 -0.01442
Nb4 -0.01974 -0.02240 0.01438
Sn1 -0.00225 -0.00377 -0.00234
Sn2 -0.04740 0.00976 -0.00860

O21 moved by 0.00549 0.01396 -0.00002
O1 -0.00117 0.00070 0.00107
O2 -0.00586 -0.00013 -0.00219
O3 0.00189 -0.00188 -0.00364
O4 0.00430 -0.00170 0.00473
O5 -0.00039 -0.00059 -0.00166
O6 0.00046 -0.00136 -0.00196
O7 0.00013 0.00175 0.00333
O8 -0.00157 0.00163 0.00419
O9 -0.00076 0.00125 -0.00281
O10 0.00558 -0.00146 -0.00281
O11 -0.00235 -0.00237 0.00219
O12 -0.00398 -0.00115 0.00115
O13 -0.00032 -0.00133 0.00129
O14 -0.00522 0.01429 -0.00185
O15 -0.00042 0.00220 0.00304
O16 -0.00789 0.01560 -0.00749
O17 -0.01637 0.00642 -0.00436
O18 0.02393 0.00647 0.00397
O19 0.00040 -0.00050 -0.00326
O20 0.00111 0.00040 -0.00393
O21 -0.03020 -0.05066 -0.00301
O22 -0.00278 0.00105 0.00680
O23 0.00052 0.00108 -0.00128
O24 0.00395 0.00877 0.00232
O25 -0.00072 -0.00025 0.00115
O26 -0.00339 0.00143 0.00745
O27 -0.00031 -0.00012 -0.00112
O28 0.00248 -0.00742 0.00180
O29 -0.00283 -0.00533 0.00089
O30 -0.00630 -0.00244 -0.00360
O31 0.00271 0.00657 0.00016
O32 0.00368 0.00355 0.00277
O33 0.00887 -0.00232 -0.00208
O34 0.00848 -0.00306 -0.01786
O35 -0.00509 0.00244 0.00318
O36 -0.00528 0.00434 0.01146
O37 -0.00105 0.00405 -0.00937
O38 0.00383 -0.00376 0.00118
O39 0.00266 -0.00259 0.00827
O40 -0.00283 0.00268 0.00033
O41 0.01214 -0.00710 0.00245
O42 0.00191 0.00137 -0.00105
V1 0.00354 -0.00366 0.00000
V2 0.00808 0.00306 0.00176
V3 -0.00297 0.00577 -0.00147
V4 -0.00870 -0.00990 -0.00856
V5 -0.00244 -0.00789 0.00369
V6 0.00319 0.00000 0.00521
V7 0.01327 0.04619 -0.00140
V8 -0.00079 -0.00088 0.00277
V9 -0.00220 -0.00219 -0.00179
V10 -0.00303 0.00131 0.00169
V11 -0.00063 -0.00119 -0.00508
V12 -0.00115 0.00073 -0.00517
Nb1 -0.00075 -0.00243 -0.00178
Nb2 -0.00105 -0.00703 0.00159
Nb3 -0.01000 0.00809 -0.00968
Nb4 0.00293 -0.02722 0.01951
Sn1 0.00039 -0.00093 -0.00441
Sn2 0.02038 0.00761 0.00327

O21 moved by -0.00549 -0.01396 0.00002
O1 -0.00122 -0.00055 0.00080
O2 -0.00902 -0.00466 -0.00318
O3 0.00211 0.00070 -0.00320
O4 0.00833 0.00068 0.00181
O5 0.00328 -0.00222 -0.00250
O6 0.00130 -0.00126 -0.00318
O7 -0.00196 0.00202 0.00207
O8 -0.00422 0.00288 0.00872
O9 0.00009 0.00121 -0.00175
O10 0.00599 -0.00186 -0.00140
O11 0.00207 0.00060 0.00147
O12 -0.00171 0.00392 0.00226
O13 0.00071 -0.00088 0.00026
O14 -0.00229 -0.00442 -0.00336
O15 -0.00207 -0.00387 0.00222
O16 0.00515 -0.00555 -0.00082
O17 0.01995 -0.00398 0.00163
O18 -0.01211 -0.00944 0.00173
O19 -0.00261 0.00058 -0.00350
O20 0.00120 -0.00293 -0.00290
O21 0.02495 0.05284 0.00938
O22 -0.00162 -0.00037 0.00549
O23 0.00256 -0.00120 0.00108
O24 0.00123 -0.01409 -0.00665
O25 -0.00123 -0.00167 -0.00040
O26 -0.00476 0.00240 0.00304
O27 -0.00085 -0.00075 -0.00085
O28 0.00239 -0.00469 0.00270
O29 -0.00291 -0.00189 0.00306
O30 -0.00663 -0.00226 -0.00374
O31 0.00228 0.00380 -0.00040
O32 0.00354 0.00169 0.00335
O33 0.00716 -0.00190 -0.00242
O34 0.00373 -0.00559 -0.01088
O35 -0.00425 0.00154 0.00302
O36 -0.00566 0.00485 0.01246
O37 -0.00155 0.00409 -0.00816
O38 -0.00022 0.00138 -0.00731
O39 0.00277 -0.00257 0.00911
O40 -0.00304 0.00254 -0.00051
O41 -0.01089 0.00867 -0.00187
O42 0.00007 0.00220 0.00312
V1 0.00103 -0.00111 -0.00110
V2 0.00882 0.00021 0.00406
V3 -0.00122 0.00484 -0.00209
V4 0.00397 0.00261 -0.00534
V5 0.00558 -0.00051 0.00130
V6 0.00672 0.00552 0.00025
V7 -0.01195 -0.04488 0.00180
V8 0.00142 -0.00143 -0.00262
V9 -0.00143 -0.00069 -0.00064
V10 -0.00323 -0.00213 0.00061
V11 -0.00053 0.00258 -0.00175
V12 -0.00434 -0.00677 -0.00804
Nb1 -0.00034 -0.00434 -0.00399
Nb2 -0.00042 0.00979 0.00316
Nb3 -0.01110 0.00897 -0.01046
Nb4 0.00616 0.01153 0.01115
Sn1 -0.00099 0.00372 0.00626
Sn2 -0.01819 -0.00793 -0.00244

O21 moved by 0.00575 -0.00143 0.01378
O1 -0.00033 -0.00266 0.00149
O2 -0.00871 -0.00339 -0.00299
O3 0.00402 0.00261 -0.00118
O4 0.00356 -0.00039 0.00484
O5 0.00385 -0.00273 -0.00253
O6 -0.00470 0.00127 0.00964
O7 -0.00198 0.00231 0.00287
O8 0.00532 -0.00092 -0.00096
O9 0.00386 -0.00013 0.00257
O10 0.00617 -0.00172 0.00045
O11 0.03182 -0.01366 0.03400
O12 -0.00525 0.00274 -0.01169
O13 -0.00006 -0.00025 0.00096
O14 -0.00346 0.00206 -0.00329
O15 -0.00178 -0.00181 0.00269
O16 -0.00268 -0.01945 -0.00161
O17 -0.01248 -0.03302 -0.01865
O18 0.02382 0.01091 0.00151
O19 0.01071 -0.00361 -0.00200
O20 -0.00219 -0.00189 0.00062
O21 -0.27660 0.09569 -0.08162
O22 0.00141 -0.00290 0.00084
O23 0.00358 -0.00202 0.00187
O24 -0.00046 0.00036 -0.00950
O25 -0.00569 -0.00061 -0.00415
O26 -0.00206 0.00076 0.00701
O27 -0.00085 -0.00108 -0.00057
O28 0.00405 -0.01321 0.00208
O29 -0.00436 -0.00212 0.00429
O30 -0.00196 0.00124 -0.00289
O31 0.00230 0.00560 -0.00005
O32 0.00429 0.00231 0.00384
O33 0.00805 -0.00191 -0.00222
O34 0.00185 -0.00488 -0.01026
O35 -0.00601 0.00339 0.00339
O36 -0.00519 0.00454 0.01094
O37 -0.00312 0.00553 -0.01308
O38 0.01999 -0.00443 0.02975
O39 0.00346 -0.00311 0.01101
O40 -0.00271 0.00234 0.00085
O41 0.02296 0.02963 -0.01685
O42 -0.00101 0.00369 0.00259
V1 -0.00008 0.00099 -0.00121
V2 0.00236 0.00568 -0.01608
V3 -0.00216 0.00358 -0.00533
V4 -0.01582 -0.00332 -0.00480
V5 -0.01402 -0.01245 0.00950
V6 0.00871 0.00317 -0.00096
V7 0.17537 -0.06763 0.06017
V8 0.00316 -0.00161 -0.00124
V9 -0.00269 -0.00382 -0.00258
V10 -0.00234 -0.00268 -0.00260
V11 0.00160 -0.00232 -0.00154
V12 0.00588 -0.00707 -0.00233
Nb1 -0.02208 0.00160 -0.02028
Nb2 0.00613 0.01883 0.00327
Nb3 -0.01531 0.01344 -0.00887
Nb4 0.02108 0.00683 0.02072
Sn1 -0.00009 0.00164 0.00243
Sn2 0.03884 -0.00998 0.01771

O21 moved by -0.00575 0.00143 -0.01378
O1 -0.00208 0.00284 0.00034
O2 -0.00607 -0.00133 -0.00237
O3 0.00000 -0.00365 -0.00563
O4 0.00907 -0.00066 0.00171
O5 -0.00099 -0.00006 -0.00164
O6 0.00634 -0.00385 -0.01469
O7 0.00028 0.00147 0.00257
O8 -0.01114 0.00546 0.01384
O9 -0.00486 0.00272 -0.00758
O10 0.00542 -0.00165 -0.00413
O11 -0.03294 0.01229 -0.03080
O12 -0.00043 0.00001 0.01513
O13 0.00047 -0.00194 0.00059
O14 -0.00410 0.00797 -0.00192
O15 -0.00073 -0.00005 0.00254
O16 -0.00028 0.02940 -0.00677
O17 0.01672 0.03572 0.01610
O18 -0.01245 -0.01396 0.00412
O19 -0.01306 0.00369 -0.00480
O20 0.00448 -0.00066 -0.00736
O21 0.27486 -0.09672 0.08663
O22 -0.00573 0.00355 0.01141
O23 -0.00049 0.00189 -0.00203
O24 0.00571 -0.00527 0.00526
O25 0.00398 -0.00140 0.00531
O26 -0.00607 0.00316 0.00295
O27 -0.00041 0.00013 -0.00135
O28 0.00083 0.00100 0.00240
O29 -0.00160 -0.00547 -0.00034
O30 -0.01104 -0.00592 -0.00451
O31 0.00290 0.00520 -0.00018
O32 0.00305 0.00300 0.00222
O33 0.00733 -0.00216 -0.00244
O34 0.01043 -0.00386 -0.01876
O35 -0.00274 0.00046 0.00296
O36 -0.00586 0.00473 0.01323
O37 0.00028 0.00279 -0.00488
O38 -0.01608 0.00214 -0.03524
O39 0.00225 -0.00221 0.00679
O40 -0.00310 0.00280 -0.00104
O41 -0.02145 -0.02840 0.01750
O42 0.00303 -0.00024 -0.00049
V1 0.00473 -0.00574 0.00012
V2 0.01471 -0.00240 0.02180
V3 -0.00209 0.00703 0.00149
V4 0.01139 -0.00409 -0.00888
V5 0.01721 0.00411 -0.00421
V6 0.00095 0.00252 0.00614
V7 -0.18273 0.07274 -0.05895
V8 -0.00254 -0.00075 0.00142
V9 -0.00088 0.00085 0.00027
V10 -0.00356 0.00186 0.00527
V11 -0.00306 0.00363 -0.00563
V12 -0.01132 0.00107 -0.01106
Nb1 0.02146 -0.00862 0.01481
Nb2 -0.00785 -0.01594 0.00128
Nb3 -0.00611 0.00368 -0.01130
Nb4 -0.01186 -0.02288 0.01017
Sn1 -0.00060 0.00113 -0.00061
Sn2 -0.03158 0.00881 -0.01684

O22 moved by 0.01500 -0.00001 0.00001
O1 -0.00218 -0.00135 0.00011
O2 -0.00039 0.00413 -0.00515
O3 0.00190 -0.00212 -0.00524
O4 0.00188 -0.00581 0.00080
O5 -0.00394 0.00033 -0.00478
O6 0.00618 -0.00441 -0.01102
O7 0.00529 0.00019 -0.00046
O8 -0.00394 0.00253 0.00656
O9 -0.00035 0.00122 -0.00265
O10 0.00322 0.00037 -0.01239
O11 -0.00425 -0.00022 -0.00460
O12 -0.00333 0.00117 0.00038
O13 -0.00633 -0.00872 0.00620
O14 -0.00160 0.00514 -0.00142
O15 0.00882 0.03098 -0.00692
O16 0.00259 0.00304 -0.00068
O17 -0.00425 -0.01874 -0.00653
O18 0.00865 -0.00049 0.00321
O19 -0.01032 0.00345 -0.00357
O20 0.02743 -0.01648 -0.05242
O21 0.00426 -0.00267 0.00443
O22 -0.20557 0.05724 0.20618
O23 -0.00970 0.00293 -0.00426
O24 0.00428 -0.00254 -0.00173
O25 0.03908 -0.01882 0.01014
O26 -0.00218 0.00329 0.01111
O27 0.00141 0.00202 -0.00276
O28 0.00786 -0.05879 -0.00120
O29 -0.00231 -0.00173 0.00288
O30 -0.01110 -0.00665 -0.00407
O31 0.00471 0.00761 0.00371
O32 0.04112 0.02836 -0.00591
O33 0.00210 0.00331 -0.00388
O34 0.01011 -0.00435 -0.01519
O35 0.00862 -0.00185 0.00592
O36 -0.00587 0.00470 0.01289
O37 0.00106 0.00555 -0.00341
O38 0.00400 -0.00402 0.00414
O39 0.00488 -0.00293 0.00852
O40 -0.03015 0.01610 -0.03752
O41 0.00260 0.00292 -0.00039
O42 0.00218 -0.00454 -0.00011
V1 0.00742 -0.00532 0.00597
V2 0.00416 0.02789 0.00614
V3 -0.00772 0.00572 0.00251
V4 -0.00685 -0.00542 -0.01165
V5 0.00667 -0.02175 -0.00804
V6 -0.00633 0.00482 0.02185
V7 -0.00294 0.00988 0.00709
V8 -0.00510 -0.00325 -0.00338
V9 -0.01071 -0.01629 0.00354
V10 0.00586 -0.00200 -0.00191
V11 -0.01374 0.01197 -0.02919
V12 0.00100 0.00193 -0.00460
Nb1 0.00167 -0.00094 0.00520
Nb2 0.02602 0.00003 0.00202
Nb3 0.11047 -0.02347 -0.11504
Nb4 -0.00600 -0.00748 0.01230
Sn1 -0.00336 0.00259 0.02223
Sn2 0.00299 0.00175 -0.00401

O22 moved by -0.01500 0.00001 -0.00001
O1 -0.00016 0.00168 0.00191
O2 -0.01475 -0.00911 -0.00016
O3 0.00203 0.00051 -0.00164
O4 0.01081 0.00490 0.00583
O5 0.00686 -0.00314 0.00071
O6 -0.00460 0.00185 0.00628
O7 -0.00734 0.00350 0.00587
O8 -0.00225 0.00214 0.00705
O9 0.00008 0.00111 -0.00119
O10 0.00809 -0.00376 0.00632
O11 0.00392 -0.00150 0.00802
O12 -0.00241 0.00164 0.00282
O13 0.00666 0.00648 -0.00466
O14 -0.00578 0.00426 -0.00389
O15 -0.01126 -0.03183 0.01208
O16 -0.00560 0.00714 -0.00783
O17 0.00803 0.02129 0.00381
O18 0.00312 -0.00241 0.00245
O19 0.00827 -0.00330 -0.00315
O20 -0.02456 0.01374 0.04480
O21 -0.00761 0.00331 0.00212
O22 0.20254 -0.05765 -0.19815
O23 0.01281 -0.00303 0.00425
O24 0.00106 -0.00251 -0.00229
O25 -0.04044 0.01655 -0.01018
O26 -0.00573 0.00056 0.00124
O27 -0.00242 -0.00282 0.00076
O28 -0.00301 0.04682 0.00567
O29 -0.00298 -0.00448 0.00103
O30 -0.00232 0.00086 -0.00305
O31 -0.00016 0.00163 -0.00393
O32 -0.03379 -0.02205 0.01224
O33 0.01493 -0.00763 -0.00060
O34 0.00202 -0.00399 -0.01309
O35 -0.01857 0.00599 0.00033
O36 -0.00483 0.00430 0.01047
O37 -0.00316 0.00205 -0.01303
O38 -0.00039 0.00162 -0.01079
O39 -0.00015 -0.00189 0.00790
O40 0.02465 -0.01111 0.03803
O41 -0.00151 -0.00172 0.00110
O42 -0.00029 0.00855 0.00228
V1 -0.00301 0.00040 -0.00730
V2 0.01313 -0.02428 -0.00017
V3 0.00373 0.00511 -0.00549
V4 0.00169 -0.00142 -0.00328
V5 -0.00345 0.01326 0.01213
V6 0.01679 0.00025 -0.01546
V7 0.00128 -0.00697 -0.00697
V8 0.00575 0.00112 0.00354
V9 0.00666 0.01339 -0.00605
V10 -0.01247 0.00078 0.00366
V11 0.01282 -0.01003 0.02269
V12 -0.00651 -0.00824 -0.00846
Nb1 -0.00274 -0.00576 -0.01195
Nb2 -0.02686 0.00158 0.00108
Nb3 -0.13474 0.04236 0.10117
Nb4 0.01508 -0.00829 0.01847
Sn1 0.00298 0.00021 -0.02090
Sn2 0.00010 -0.00202 0.00547

O22 moved by 0.00549 0.01396 -0.00002
O1 -0.00112 0.00007 0.00096
O2 -0.00805 -0.00312 -0.00252
O3 0.00227 0.00047 -0.00341
O4 0.00616 -0.00060 0.00346
O5 0.00265 -0.00206 -0.00199
O6 0.00003 -0.00070 -0.00117
O7 -0.00123 0.00189 0.00252
O8 -0.00236 0.00243 0.00617
O9 -0.00083 0.00155 -0.00312
O10 0.00597 -0.00177 -0.00114
O11 0.00128 -0.00086 0.00397
O12 -0.00325 0.00161 0.00129
O13 -0.00251 -0.00070 -0.00023
O14 -0.00328 0.00358 -0.00284
O15 0.00918 0.00444 -0.01042
O16 -0.00361 0.00535 -0.00497
O17 -0.00147 0.02408 0.01314
O18 0.00574 -0.00085 0.00275
O19 -0.00339 0.00276 -0.00457
O20 0.00080 0.00285 -0.00033
O21 -0.00458 0.00195 0.00288
O22 -0.02421 -0.05156 0.00289
O23 0.00204 -0.00370 0.00491
O24 0.00288 -0.00239 -0.00276
O25 -0.00325 -0.00514 -0.00032
O26 -0.00319 0.00230 0.00482
O27 -0.00140 -0.00129 -0.00073
O28 -0.00116 -0.01036 0.00775
O29 -0.00246 -0.00120 0.00266
O30 -0.00641 -0.00182 -0.00348
O31 0.00392 0.00208 -0.00056
O32 0.00392 -0.00758 -0.00964
O33 0.00710 -0.00016 -0.00378
O34 0.00684 -0.00442 -0.01453
O35 -0.00376 0.00168 0.00329
O36 -0.00547 0.00492 0.01275
O37 0.00506 0.01062 -0.01028
O38 0.00130 -0.00076 -0.00290
O39 0.00300 -0.00268 0.00917
O40 -0.00061 0.00079 0.00115
O41 0.00922 0.00874 -0.00384
O42 0.00071 0.00251 0.00130
V1 0.00155 -0.00098 -0.00160
V2 0.00967 -0.00105 0.00166
V3 -0.00157 0.00515 -0.00192
V4 -0.00403 -0.00423 -0.00714
V5 -0.00441 -0.01700 0.00774
V6 0.00641 0.00352 0.00085
V7 -0.00422 -0.01129 -0.00245
V8 -0.00331 -0.00162 -0.00229
V9 -0.00381 -0.00167 -0.00090
V10 -0.00115 -0.00427 0.00280
V11 0.00159 0.00535 -0.00226
V12 -0.00224 -0.00385 -0.00722
Nb1 -0.00135 -0.00439 -0.00395
Nb2 0.00183 0.01656 0.00553
Nb3 0.00246 0.04440 -0.00527
Nb4 0.00488 -0.00655 0.01634
Sn1 -0.00053 0.00170 -0.00001
Sn2 0.00576 -0.00272 0.00174

O22 moved by -0.00549 -0.01396 0.00002
O1 -0.00128 0.00013 0.00090
O2 -0.00678 -0.00163 -0.00285
O3 0.00172 -0.00166 -0.00345
O4 0.00649 -0.00043 0.00308
O5 0.00021 -0.00074 -0.00219
O6 0.00167 -0.00190 -0.00395
O7 -0.00053 0.00184 0.00290
O8 -0.00347 0.00210 0.00673
O9 0.00002 0.00097 -0.00164
O10 0.00559 -0.00160 -0.00270
O11 -0.00169 -0.00082 -0.00073
O12 -0.00244 0.00117 0.00206
O13 0.00295 -0.00150 0.00179
O14 -0.00426 0.00641 -0.00236
O15 -0.01144 -0.00614 0.01530
O16 0.00058 0.00487 -0.00342
O17 0.00553 -0.02192 -0.01616
O18 0.00564 -0.00229 0.00294
O19 0.00110 -0.00261 -0.00222
O20 0.00130 -0.00526 -0.00602
O21 0.00129 -0.00133 0.00376
O22 0.01883 0.05234 0.01055
O23 0.00109 0.00360 -0.00502
O24 0.00240 -0.00262 -0.00143
O25 0.00131 0.00321 0.00124
O26 -0.00494 0.00163 0.00530
O27 0.00021 0.00037 -0.00122
O28 0.00593 -0.00185 -0.00314
O29 -0.00330 -0.00599 0.00129
O30 -0.00664 -0.00294 -0.00391
O31 0.00111 0.00823 0.00032
O32 0.00338 0.01314 0.01586
O33 0.00836 -0.00394 -0.00079
O34 0.00541 -0.00416 -0.01422
O35 -0.00505 0.00217 0.00301
O36 -0.00545 0.00424 0.01111
O37 -0.00756 -0.00230 -0.00721
O38 0.00228 -0.00156 -0.00324
O39 0.00251 -0.00252 0.00824
O40 -0.00539 0.00447 -0.00148
O41 -0.00792 -0.00741 0.00448
O42 0.00128 0.00105 0.00080
V1 0.00305 -0.00379 0.00047
V2 0.00740 0.00431 0.00418
V3 -0.00264 0.00553 -0.00166
V4 -0.00044 -0.00315 -0.00658
V5 0.00759 0.00860 -0.00266
V6 0.00340 0.00203 0.00433
V7 0.00240 0.01410 0.00256
V8 0.00388 -0.00064 0.00242
V9 0.00024 -0.00131 -0.00146
V10 -0.00486 0.00328 -0.00042
V11 -0.00304 -0.00381 -0.00461
V12 -0.00327 -0.00221 -0.00590
Nb1 0.00059 -0.00251 -0.00163
Nb2 -0.00434 -0.01322 0.00054
Nb3 -0.02179 -0.02823 -0.01747
Nb4 0.00431 -0.00945 0.01435
Sn1 -0.00011 0.00111 0.00189
Sn2 -0.00237 0.00250 -0.00071

O22 moved by 0.00575 -0.00143 0.01378
O1 0.00074 0.00854 0.00468
O2 -0.01353 -0.00828 0.00030
O3 0.00215 0.00073 -0.00173
O4 0.01033 0.00391 0.00605
O5 0.01330 -0.00539 0.00095
O6 -0.00458 0.00185 0.00713
O7 -0.00856 0.00400 0.00601
O8 -0.00139 0.00273 0.00659
O9 0.00202 0.00048 0.00185
O10 0.00780 -0.00326 0.00899
O11 0.00365 -0.00117 0.00739
O12 -0.00211 0.00079 0.00415
O13 0.00376 -0.00298 0.00079
O14 -0.00415 0.00669 -0.00383
O15 -0.01550 -0.03016 0.00702
O16 -0.00009 0.00444 -0.00568
O17 0.00271 0.02645 0.00435
O18 0.00419 -0.00233 0.00221
O19 0.00383 -0.00282 -0.00354
O20 -0.01936 0.01234 0.04317
O21 -0.00692 0.00274 0.00223
O22 0.10077 -0.04770 -0.22322
O23 0.01889 -0.00347 0.04584
O24 0.00191 -0.00255 -0.00222
O25 -0.01481 0.00421 -0.02392
O26 -0.00529 0.00115 -0.00220
O27 -0.00765 -0.00742 0.00358
O28 -0.00261 0.04341 0.00346
O29 -0.00319 -0.00631 0.00067
O30 -0.00316 0.00038 -0.00312
O31 0.00718 0.00258 -0.00087
O32 -0.02929 -0.02934 -0.00711
O33 0.01092 -0.00676 -0.00082
O34 0.00539 -0.00431 -0.01660
O35 -0.00944 0.00260 0.00194
O36 -0.00564 0.00486 0.01277
O37 -0.00124 0.00903 -0.01920
O38 -0.00019 0.00049 -0.01067
O39 0.00197 -0.00261 0.01057
O40 0.00399 -0.00096 0.04265
O41 0.00159 0.00107 -0.00075
O42 -0.00019 0.00734 0.00229
V1 -0.00735 0.00303 -0.02144
V2 0.01393 -0.02068 -0.00034
V3 0.00556 0.00731 -0.00806
V4 -0.00113 -0.00512 -0.00182
V5 0.00027 0.01025 0.01956
V6 0.01744 0.00014 -0.01632
V7 -0.00054 -0.00915 -0.00583
V8 0.00122 -0.00208 0.00220
V9 0.00398 0.01176 -0.00596
V10 -0.00645 0.00625 -0.00046
V11 -0.00431 0.00180 0.01192
V12 -0.00585 -0.00687 -0.01057
Nb1 -0.00552 -0.00962 -0.01329
Nb2 -0.00493 0.00188 0.02789
Nb3 -0.06100 0.03366 0.10688
Nb4 0.00574 -0.01001 0.02016
Sn1 -0.00098 0.00091 -0.02178
Sn2 0.00171 0.00154 0.00509

O22 moved by -0.00575 0.00143 -0.01378
O1 -0.00314 -0.00844 -0.00279
O2 -0.00147 0.00338 -0.00563
O3 0.00182 -0.00208 -0.00513
O4 0.00237 -0.00484 0.00054
O5 -0.01056 0.00263 -0.00507
O6 0.00620 -0.00444 -0.01204
O7 0.00665 -0.00028 -0.00059
O8 -0.00468 0.00189 0.00677
O9 -0.00261 0.00197 -0.00622
O10 0.00359 -0.00013 -0.01421
O11 -0.00401 -0.00054 -0.00403
O12 -0.00359 0.00202 -0.00082
O13 -0.00334 0.00076 0.00075
O14 -0.00331 0.00296 -0.00142
O15 0.01321 0.02898 -0.00168
O16 -0.00292 0.00574 -0.00275
O17 0.00119 -0.02406 -0.00703
O18 0.00741 -0.00067 0.00347
O19 -0.00603 0.00295 -0.00320
O20 0.02188 -0.01500 -0.05064
O21 0.00359 -0.00211 0.00436
O22 -0.10354 0.04791 0.23534
O23 -0.01616 0.00335 -0.04704
O24 0.00340 -0.00249 -0.00184
O25 0.01270 -0.00605 0.02458
O26 -0.00267 0.00277 0.01364
O27 0.00663 0.00663 -0.00560
O28 0.00752 -0.05554 0.00098
O29 -0.00240 -0.00046 0.00322
O30 -0.01022 -0.00586 -0.00414
O31 -0.00229 0.00722 0.00067
O32 0.03687 0.03521 0.01286
O33 0.00529 0.00259 -0.00378
O34 0.00681 -0.00415 -0.01197
O35 0.00009 0.00140 0.00438
O36 -0.00519 0.00422 0.01087
O37 -0.00124 -0.00119 0.00216
O38 0.00376 -0.00284 0.00421
O39 0.00321 -0.00240 0.00636
O40 -0.01007 0.00624 -0.04221
O41 -0.00039 0.00019 0.00144
O42 0.00213 -0.00355 -0.00015
V1 0.01196 -0.00790 0.02040
V2 0.00338 0.02424 0.00633
V3 -0.00971 0.00340 0.00478
V4 -0.00371 -0.00196 -0.01267
V5 0.00301 -0.01871 -0.01503
V6 -0.00738 0.00518 0.02235
V7 -0.00119 0.01202 0.00591
V8 -0.00057 -0.00014 -0.00199
V9 -0.00786 -0.01479 0.00358
V10 0.00019 -0.00735 0.00265
V11 0.00306 -0.00005 -0.01846
V12 0.00030 0.00067 -0.00254
Nb1 0.00469 0.00286 0.00708
Nb2 0.00573 -0.00042 -0.02472
Nb3 0.03623 -0.01522 -0.12436
Nb4 0.00337 -0.00584 0.01053
Sn1 0.00049 0.00187 0.02334
Sn2 0.00152 -0.00179 -0.00387

O23 moved by 0.01500 -0.00001 0.00001
O1 -0.00031 0.04316 0.01318
O2 0.00093 0.00393 -0.00315
O3 0.00162 -0.00009 -0.00499
O4 0.00521 -0.00466 0.00383
O5 0.03173 -0.01516 0.02162
O6 -0.00348 0.00200 0.00455
O7 -0.00640 0.00429 0.00223
O8 0.00094 0.00639 0.00216
O9 0.00466 0.00075 0.00444
O10 0.00266 0.00005 -0.00740
O11 -0.00683 0.00231 -0.00840
O12 -0.00220 -0.00098 0.00102
O13 -0.00486 -0.00637 0.00511
O14 0.00163 0.00555 -0.00530
O15 0.01561 0.03125 0.01395
O16 -0.00030 0.00151 -0.00652
O17 -0.00026 -0.02410 -0.00090
O18 0.00955 0.00035 0.00243
O19 -0.00896 0.00359 -0.00483
O20 0.03650 -0.01841 -0.03180
O21 0.00288 -0.00258 0.00333
O22 -0.01358 0.00536 0.03054
O23 -0.16638 0.03471 -0.10845
O24 0.00542 -0.00301 -0.00560
O25 0.03637 -0.01176 0.04016
O26 -0.00482 0.00302 0.00244
O27 -0.03416 -0.02238 0.00061
O28 0.00119 -0.00230 0.00322
O29 -0.00239 -0.00378 0.00291
O30 -0.00819 -0.00415 -0.00337
O31 0.00327 0.01046 0.00468
O32 0.00229 0.00247 0.00286
O33 0.00953 -0.00290 -0.00183
O34 0.01022 -0.00421 -0.01650
O35 -0.00034 -0.00036 0.00537
O36 -0.00499 0.00388 0.01333
O37 0.00076 0.00388 -0.00381
O38 0.00209 -0.00186 -0.00198
O39 0.00555 -0.00440 0.01469
O40 0.00060 0.00176 0.00893
O41 0.00279 0.00309 -0.00118
O42 0.00259 -0.00627 -0.00007
V1 0.06486 -0.01775 0.02519
V2 0.01282 0.00071 -0.00245
V3 0.00981 0.01396 -0.00906
V4 -0.01005 -0.00953 0.00030
V5 0.00550 -0.02167 -0.00582
V6 -0.00762 0.00653 0.02323
V7 -0.00098 0.01162 0.01325
V8 -0.00557 -0.00174 -0.00475
V9 -0.00366 0.00023 0.00010
V10 -0.00318 0.00328 -0.00661
V11 -0.00268 0.00389 -0.02754
V12 -0.00274 0.00511 -0.00697
Nb1 -0.00263 -0.02751 -0.00227
Nb2 0.04031 -0.00618 0.01232
Nb3 -0.00356 0.00554 -0.02301
Nb4 -0.00459 -0.00508 0.02395
Sn1 -0.01695 0.00251 -0.00406
Sn2 0.00276 0.00202 0.00267

O23 moved by -0.01500 0.00001 -0.00001
O1 -0.00193 -0.04218 -0.01090
O2 -0.01568 -0.00861 -0.00221
O3 0.00235 -0.00126 -0.00190
O4 0.00744 0.00362 0.00276
O5 -0.02836 0.01233 -0.02635
O6 0.00504 -0.00452 -0.00940
O7 0.00440 -0.00051 0.00318
O8 -0.00680 -0.00180 0.01083
O9 -0.00521 0.00173 -0.00881
O10 0.00871 -0.00337 0.00263
O11 0.00631 -0.00392 0.01149
O12 -0.00347 0.00370 0.00230
O13 0.00514 0.00403 -0.00346
O14 -0.00916 0.00424 0.00005
O15 -0.01763 -0.03183 -0.00839
O16 -0.00270 0.00869 -0.00193
O17 0.00401 0.02610 -0.00191
O18 0.00203 -0.00340 0.00324
O19 0.00657 -0.00339 -0.00197
O20 -0.03302 0.01524 0.02383
O21 -0.00615 0.00317 0.00327
O22 0.00895 -0.00458 -0.01801
O23 0.16304 -0.03337 0.10411
O24 -0.00007 -0.00201 0.00138
O25 -0.03717 0.00957 -0.03856
O26 -0.00324 0.00090 0.00840
O27 0.03254 0.02111 -0.00219
O28 0.00364 -0.00974 0.00130
O29 -0.00323 -0.00317 0.00103
O30 -0.00506 -0.00104 -0.00392
O31 0.00163 -0.00031 -0.00481
O32 0.00521 0.00329 0.00315
O33 0.00650 -0.00129 -0.00272
O34 0.00207 -0.00429 -0.01216
O35 -0.00878 0.00426 0.00097
O36 -0.00586 0.00523 0.01042
O37 -0.00325 0.00413 -0.01334
O38 0.00150 -0.00049 -0.00431
O39 -0.00019 -0.00078 0.00261
O40 -0.00641 0.00341 -0.00879
O41 -0.00149 -0.00174 0.00180
O42 -0.00059 0.00976 0.00216
V1 -0.06029 0.01291 -0.02632
V2 0.00446 0.00265 0.00824
V3 -0.01360 -0.00295 0.00546
V4 0.00522 0.00232 -0.01430
V5 -0.00215 0.01289 0.01046
V6 0.01734 -0.00105 -0.01707
V7 -0.00078 -0.00862 -0.01287
V8 0.00605 -0.00050 0.00479
V9 -0.00012 -0.00318 -0.00246
V10 -0.00301 -0.00422 0.00868
V11 0.00133 -0.00215 0.02023
V12 -0.00282 -0.01108 -0.00617
Nb1 0.00169 0.02015 -0.00368
Nb2 -0.03757 0.00735 -0.00364
Nb3 -0.01767 0.01136 0.00260
Nb4 0.01362 -0.01088 0.00695
Sn1 0.01612 0.00028 0.00562
Sn2 0.00056 -0.00220 -0.00145

O23 moved by 0.00549 0.01396 -0.00002
O1 0.00342 -0.00866 0.01678
O2 -0.00731 -0.00265 -0.00235
O3 0.00272 0.00362 -0.00288
O4 0.00598 -0.00064 0.00330
O5 -0.00049 -0.00337 -0.00133
O6 -0.00002 -0.00046 -0.00084
O7 -0.00002 0.00165 0.00261
O8 -0.00064 0.00698 0.00884
O9 0.00079 0.00110 -0.00089
O10 0.00585 -0.00192 -0.00186
O11 0.00029 -0.00051 0.00328
O12 -0.00376 0.00266 0.00100
O13 -0.00071 -0.00206 0.00121
O14 -0.00049 0.00222 -0.00376
O15 0.01277 0.01105 0.01168
O16 -0.00440 0.00523 -0.00338
O17 -0.00584 0.01595 -0.00598
O18 0.00690 -0.00027 0.00282
O19 -0.00302 0.00157 -0.00341
O20 -0.00079 -0.00475 -0.00379
O21 -0.00415 0.00202 0.00335
O22 -0.00359 -0.00259 0.00988
O23 -0.02697 -0.05761 0.02340
O24 0.00293 -0.00256 -0.00186
O25 0.00381 0.00083 0.00413
O26 -0.00388 0.00253 0.00368
O27 -0.00165 0.00268 -0.01742
O28 0.00226 -0.00510 0.00247
O29 -0.00262 -0.00255 0.00213
O30 -0.00652 -0.00212 -0.00369
O31 0.00239 0.00424 -0.00032
O32 0.00312 0.00187 0.00277
O33 0.00776 -0.00208 -0.00244
O34 0.00695 -0.00439 -0.01474
O35 -0.00373 0.00143 0.00327
O36 -0.00547 0.00477 0.01200
O37 -0.00067 0.00396 -0.00682
O38 0.00165 -0.00096 -0.00299
O39 0.00257 -0.00165 0.00746
O40 -0.00289 0.00254 -0.00004
O41 0.00502 0.00529 -0.00179
O42 0.00081 0.00248 0.00112
V1 0.00909 0.04757 -0.03611
V2 0.00911 0.00072 0.00188
V3 -0.00637 -0.00010 0.00005
V4 -0.00804 -0.00650 -0.00391
V5 0.00045 -0.01406 -0.00180
V6 0.00491 0.00291 0.00225
V7 -0.00128 -0.00858 -0.00304
V8 -0.00018 -0.00156 -0.00004
V9 -0.00213 -0.00105 -0.00036
V10 -0.00294 -0.00057 0.00031
V11 -0.00061 0.00320 -0.00535
V12 -0.00174 -0.00391 -0.00602
Nb1 -0.00201 -0.00984 -0.00820
Nb2 0.01474 0.00882 0.00941
Nb3 -0.00928 0.00880 -0.01076
Nb4 0.00400 -0.00393 0.01639
Sn1 -0.00066 0.00201 0.00051
Sn2 0.00458 -0.00368 0.00017

O23 moved by -0.00549 -0.01396 0.00002
O1 -0.00576 0.00896 -0.01516
O2 -0.00753 -0.00209 -0.00300
O3 0.00127 -0.00486 -0.00398
O4 0.00664 -0.00042 0.00326
O5 0.00368 0.00046 -0.00284
O6 0.00180 -0.00217 -0.00437
O7 -0.00178 0.00209 0.00280
O8 -0.00526 -0.00257 0.00403
O9 -0.00151 0.00139 -0.00373
O10 0.00574 -0.00141 -0.00223
O11 -0.00069 -0.00115 -0.00003
O12 -0.00194 0.00012 0.00233
O13 0.00114 -0.00013 0.00034
O14 -0.00708 0.00775 -0.00143
O15 -0.01488 -0.01247 -0.00623
O16 0.00137 0.00500 -0.00500
O17 0.00990 -0.01366 0.00337
O18 0.00452 -0.00287 0.00288
O19 0.00075 -0.00146 -0.00335
O20 0.00303 0.00226 -0.00302
O21 0.00084 -0.00141 0.00326
O22 -0.00084 0.00325 0.00235
O23 0.03015 0.05875 -0.02617
O24 0.00237 -0.00245 -0.00234
O25 -0.00590 -0.00266 -0.00355
O26 -0.00431 0.00132 0.00667
O27 0.00047 -0.00359 0.01510
O28 0.00261 -0.00703 0.00202
O29 -0.00310 -0.00463 0.00182
O30 -0.00640 -0.00254 -0.00366
O31 0.00258 0.00606 0.00008
O32 0.00409 0.00334 0.00335
O33 0.00814 -0.00210 -0.00209
O34 0.00530 -0.00421 -0.01401
O35 -0.00552 0.00253 0.00294
O36 -0.00545 0.00440 0.01186
O37 -0.00192 0.00412 -0.01058
O38 0.00196 -0.00140 -0.00314
O39 0.00285 -0.00351 0.00985
O40 -0.00297 0.00267 -0.00011
O41 -0.00374 -0.00399 0.00245
O42 0.00117 0.00109 0.00098
V1 -0.00405 -0.05350 0.03863
V2 0.00776 0.00255 0.00396
V3 0.00217 0.01078 -0.00356
V4 0.00353 -0.00080 -0.00996
V5 0.00282 0.00566 0.00666
V6 0.00494 0.00262 0.00311
V7 -0.00052 0.01147 0.00320
V8 0.00078 -0.00071 0.00020
V9 -0.00147 -0.00184 -0.00206
V10 -0.00327 -0.00034 0.00199
V11 -0.00061 -0.00176 -0.00139
V12 -0.00371 -0.00214 -0.00710
Nb1 0.00107 0.00295 0.00261
Nb2 -0.01727 -0.00623 -0.00512
Nb3 -0.01182 0.00828 -0.00939
Nb4 0.00513 -0.01208 0.01436
Sn1 -0.00007 0.00080 0.00125
Sn2 -0.00122 0.00345 0.00086

O23 moved by 0.00575 -0.00143 0.01378
O1 0.00620 0.08628 0.02926
O2 0.00336 0.00587 -0.00311
O3 0.00088 -0.00388 -0.00730
O4 0.00466 -0.00760 0.00421
O5 0.07572 -0.02925 0.00698
O6 -0.00676 0.00456 0.00950
O7 -0.01270 0.00612 0.00237
O8 0.00347 0.00191 -0.00891
O9 0.00790 0.00124 0.00828
O10 0.00246 0.00037 -0.00410
O11 -0.01174 0.00543 -0.01890
O12 -0.00249 -0.00189 -0.00285
O13 -0.00649 -0.00861 0.00764
O14 -0.00388 0.00562 -0.00522
O15 0.01966 0.03855 0.01245
O16 -0.00567 0.00424 -0.00623
O17 0.00580 -0.04752 -0.00250
O18 0.00843 -0.00068 0.00175
O19 -0.01067 0.00493 -0.00550
O20 0.02500 -0.01346 -0.04022
O21 0.00599 -0.00441 0.00267
O22 -0.01083 0.00935 0.06549
O23 -0.16111 0.07991 -0.44376
O24 0.00638 -0.00327 -0.01406
O25 0.04537 -0.01621 0.05638
O26 -0.00642 0.00251 0.00121
O27 -0.06069 -0.05254 0.02516
O28 -0.00004 0.00297 0.00485
O29 -0.00265 -0.00486 0.00407
O30 -0.00813 -0.00353 -0.00283
O31 0.00461 0.01444 0.00799
O32 -0.00065 -0.00058 0.00480
O33 0.01017 -0.00377 -0.00078
O34 0.01003 -0.00386 -0.01507
O35 0.00104 -0.00114 0.00664
O36 -0.00459 0.00348 0.01504
O37 0.00201 0.00416 -0.00179
O38 0.00263 -0.00183 0.00107
O39 0.00863 -0.00756 0.02298
O40 0.00418 0.00009 0.01935
O41 0.00290 0.00292 -0.00152
O42 0.00275 -0.00643 -0.00032
V1 0.09501 -0.07115 0.33891
V2 0.01519 -0.00217 -0.00851
V3 0.02573 0.02950 -0.01863
V4 -0.00503 -0.00279 0.00542
V5 0.00502 -0.02679 -0.00812
V6 -0.00821 0.00529 0.02196
V7 -0.00142 0.02246 0.02655
V8 -0.01001 -0.00174 -0.01088
V9 -0.00284 0.00196 -0.00377
V10 -0.00401 0.00594 -0.01229
V11 -0.00445 0.00392 -0.03778
V12 -0.00170 0.00792 -0.00542
Nb1 -0.00742 -0.04654 0.00859
Nb2 -0.03187 0.01250 -0.01302
Nb3 0.00424 0.00209 -0.04448
Nb4 0.00374 -0.00875 0.03035
Sn1 -0.02928 0.00577 -0.00879
Sn2 0.00262 0.00053 0.00471

O23 moved by -0.00575 0.00143 -0.01378
O1 -0.00857 -0.08752 -0.02762
O2 -0.01815 -0.01062 -0.00223
O3 0.00312 0.00282 0.00051
O4 0.00802 0.00663 0.00233
O5 -0.07419 0.02696 -0.01104
O6 0.00850 -0.00719 -0.01474
O7 0.01101 -0.00235 0.00307
O8 -0.00917 0.00281 0.02185
O9 -0.00890 0.00134 -0.01331
O10 0.00920 -0.00372 0.00077
O11 0.01130 -0.00703 0.02208
O12 -0.00310 0.00459 0.00642
O13 0.00679 0.00631 -0.00603
O14 -0.00353 0.00452 -0.00002
O15 -0.02203 -0.03980 -0.00732
O16 0.00286 0.00591 -0.00221
O17 -0.00197 0.04941 -0.00030
O18 0.00294 -0.00247 0.00395
O19 0.00817 -0.00484 -0.00133
O20 -0.02318 0.01106 0.03328
O21 -0.00924 0.00499 0.00398
O22 0.00630 -0.00846 -0.05181
O23 0.16631 -0.08525 0.47469
O24 -0.00114 -0.00172 0.00997
O25 -0.04640 0.01401 -0.05432
O26 -0.00180 0.00143 0.00831
O27 0.06012 0.05206 -0.02685
O28 0.00489 -0.01495 -0.00035
O29 -0.00331 -0.00281 -0.00012
O30 -0.00481 -0.00097 -0.00461
O31 0.00063 -0.00346 -0.00817
O32 0.00776 0.00555 0.00126
O33 0.00504 -0.00028 -0.00389
O34 0.00236 -0.00488 -0.01406
O35 -0.00956 0.00489 -0.00029
O36 -0.00646 0.00580 0.00914
O37 -0.00489 0.00417 -0.01619
O38 0.00092 -0.00047 -0.00717
O39 -0.00289 0.00222 -0.00519
O40 -0.01000 0.00504 -0.01960
O41 -0.00152 -0.00154 0.00214
O42 -0.00072 0.00983 0.00241
V1 -0.09773 0.07321 -0.37498
V2 0.00184 0.00530 0.01439
V3 -0.02994 -0.01888 0.01480
V4 0.00045 -0.00496 -0.01877
V5 -0.00157 0.01837 0.01336
V6 0.01789 0.00041 -0.01709
V7 -0.00040 -0.01968 -0.02628
V8 0.01058 -0.00066 0.01111
V9 -0.00069 -0.00481 0.00149
V10 -0.00180 -0.00666 0.01494
V11 0.00287 -0.00256 0.03038
V12 -0.00386 -0.01392 -0.00793
Nb1 0.00689 0.03970 -0.01423
Nb2 0.03539 -0.01102 0.01987
Nb3 -0.02527 0.01500 0.02422
Nb4 0.00502 -0.00722 0.00041
Sn1 0.02882 -0.00305 0.01068
Sn2 0.00079 -0.00060 -0.00378

O24 moved by 0.01500 -0.00001 0.00001
O1 -0.00107 -0.00253 0.00037
O2 -0.00525 0.00761 0.00161
O3 0.00190 -0.00568 -0.00375
O4 0.00442 0.00058 0.00031
O5 0.01751 -0.00902 -0.01142
O6 0.00038 -0.00154 -0.00161
O7 0.01428 -0.00244 0.01575
O8 -0.00080 0.00071 0.00306
O9 -0.00007 0.00078 -0.00146
O10 0.00662 -0.00165 0.00071
O11 0.00049 -0.00228 0.00173
O12 -0.00285 0.00294 -0.00156
O13 0.00003 -0.00113 0.00071
O14 -0.00211 -0.01597 -0.00510
O15 0.00625 -0.00086 -0.00291
O16 0.01187 0.01232 0.00521
O17 0.00244 0.00162 -0.00172
O18 0.00396 -0.00293 0.00248
O19 0.00363 -0.00123 -0.00304
O20 0.00295 -0.00083 -0.00540
O21 -0.00644 0.00361 0.00227
O22 -0.00055 -0.00005 0.00456
O23 0.00427 -0.00083 0.00279
O24 -0.14381 0.06389 -0.11036
O25 -0.00235 -0.00027 -0.00247
O26 -0.00322 0.00101 0.00688
O27 0.00497 0.00412 -0.00316
O28 0.00276 -0.00693 0.00311
O29 -0.00257 -0.00103 0.00280
O30 -0.00604 -0.00200 -0.00347
O31 0.00171 0.00255 -0.00023
O32 0.00444 0.00289 0.00418
O33 0.00682 -0.00158 -0.00208
O34 -0.02273 0.00835 0.00252
O35 -0.00417 0.00173 0.00363
O36 -0.00572 0.00485 0.01270
O37 -0.00343 0.00483 -0.01013
O38 0.00256 -0.00065 -0.00079
O39 0.00489 -0.00352 0.01328
O40 -0.00317 0.00235 0.00167
O41 0.00185 -0.00288 -0.00221
O42 0.00037 0.00639 0.00136
V1 -0.00886 -0.00024 -0.00128
V2 0.00772 0.00188 0.00065
V3 -0.01596 0.01000 -0.00460
V4 -0.00385 0.00549 -0.00506
V5 -0.00228 -0.00038 0.00957
V6 -0.00042 -0.00342 0.00042
V7 0.00344 0.00587 0.00179
V8 0.00292 -0.00304 -0.00919
V9 -0.00183 -0.00194 -0.00363
V10 -0.00225 -0.00201 -0.00012
V11 0.00033 0.00257 -0.00143
V12 -0.00183 -0.00683 -0.00485
Nb1 -0.00134 0.00274 -0.00271
Nb2 -0.00700 -0.00274 0.00676
Nb3 -0.01263 0.00988 -0.01292
Nb4 0.12804 -0.06498 0.15713
Sn1 0.02232 -0.01013 -0.05281
Sn2 -0.00149 -0.00801 0.00143

O24 moved by -0.01500 0.00001 -0.00001
O1 -0.00133 0.00268 0.00148
O2 -0.00944 -0.01224 -0.00690
O3 0.00209 0.00453 -0.00310
O4 0.00821 -0.00155 0.00622
O5 -0.01436 0.00607 0.00705
O6 0.00131 -0.00106 -0.00349
O7 -0.01610 0.00620 -0.01047
O8 -0.00504 0.00383 0.00986
O9 -0.00078 0.00176 -0.00335
O10 0.00494 -0.00173 -0.00455
O11 -0.00087 0.00058 0.00159
O12 -0.00283 -0.00015 0.00496
O13 0.00037 -0.00109 0.00084
O14 -0.00549 0.02601 -0.00011
O15 -0.00889 -0.00087 0.00826
O16 -0.01488 -0.00224 -0.01333
O17 0.00149 0.00087 -0.00100
O18 0.00743 -0.00022 0.00321
O19 -0.00591 0.00135 -0.00373
O20 -0.00062 -0.00172 -0.00141
O21 0.00310 -0.00304 0.00435
O22 -0.00377 0.00070 0.00767
O23 -0.00118 0.00070 -0.00296
O24 0.14972 -0.06738 0.10118
O25 0.00055 -0.00171 0.00346
O26 -0.00490 0.00293 0.00321
O27 -0.00616 -0.00503 0.00121
O28 0.00210 -0.00516 0.00139
O29 -0.00322 -0.00618 0.00112
O30 -0.00706 -0.00282 -0.00394
O31 0.00333 0.00780 0.00000
O32 0.00294 0.00252 0.00190
O33 0.00856 -0.00247 -0.00256
O34 0.03473 -0.01677 -0.03122
O35 -0.00454 0.00209 0.00271
O36 -0.00522 0.00431 0.01116
O37 0.00070 0.00327 -0.00739
O38 0.00101 -0.00166 -0.00540
O39 0.00064 -0.00166 0.00410
O40 -0.00267 0.00281 -0.00180
O41 -0.00052 0.00428 0.00287
O42 0.00164 -0.00289 0.00074
V1 0.01345 -0.00450 0.00015
V2 0.00941 0.00136 0.00523
V3 0.01177 0.00065 0.00105
V4 -0.00060 -0.01291 -0.00868
V5 0.00552 -0.00802 -0.00460
V6 0.01003 0.00900 0.00487
V7 -0.00534 -0.00302 -0.00172
V8 -0.00231 0.00077 0.00935
V9 -0.00178 -0.00101 0.00132
V10 -0.00366 0.00101 0.00256
V11 -0.00182 -0.00101 -0.00552
V12 -0.00370 0.00079 -0.00828
Nb1 0.00059 -0.00963 -0.00290
Nb2 0.00535 0.00556 -0.00210
Nb3 -0.00872 0.00718 -0.00726
Nb4 -0.11838 0.04733 -0.12177
Sn1 -0.02377 0.01300 0.05483
Sn2 0.00491 0.00781 -0.00039

O24 moved by 0.00549 0.01396 -0.00002
O1 -0.00113 0.00042 0.00090
O2 0.00156 0.01455 0.00792
O3 0.00171 -0.00142 -0.00401
O4 0.01736 0.00922 -0.00831
O5 0.00175 -0.00479 -0.00238
O6 0.00071 -0.00119 -0.00299
O7 0.00097 -0.00117 0.00485
O8 -0.00443 0.00310 0.00805
O9 -0.00102 0.00171 -0.00266
O10 0.00701 -0.00189 0.00091
O11 -0.00231 0.00120 -0.00089
O12 -0.00118 0.00151 0.00341
O13 0.00068 -0.00060 0.00062
O14 -0.01025 0.01207 -0.01081
O15 0.00175 -0.00348 0.00021
O16 -0.00538 -0.00685 0.00686
O17 0.00249 0.00674 -0.00028
O18 0.00764 0.00059 0.00290
O19 -0.00146 -0.00011 -0.00326
O20 0.00370 -0.00156 -0.00675
O21 -0.00233 0.01267 0.00656
O22 -0.00167 0.00035 0.00564
O23 0.00207 -0.00021 0.00037
O24 0.01043 -0.07243 0.01309
O25 -0.00001 -0.00024 -0.00069
O26 -0.00471 0.00288 0.00350
O27 0.00015 -0.00014 -0.00127
O28 0.00243 -0.00664 0.00219
O29 -0.00271 -0.00260 0.00249
O30 -0.00589 -0.00122 -0.00385
O31 0.00242 0.00413 -0.00060
O32 0.00287 0.00177 0.00308
O33 0.00662 -0.00154 -0.00215
O34 0.00927 -0.00625 -0.01704
O35 -0.00386 0.00190 0.00315
O36 -0.00320 0.00405 0.00921
O37 -0.00067 0.00347 -0.00833
O38 0.00220 -0.00119 -0.00247
O39 0.00289 -0.00273 0.00849
O40 -0.00332 0.00212 -0.00034
O41 -0.00478 -0.00063 0.00386
O42 0.00015 0.01089 0.00164
V1 0.00101 -0.00206 -0.00097
V2 0.00800 0.00123 0.00310
V3 -0.00390 0.00703 -0.00110
V4 -0.00096 -0.01119 -0.00744
V5 0.00455 0.00155 0.00179
V6 -0.00574 -0.00634 0.00081
V7 0.00800 -0.00913 -0.00184
V8 -0.00136 0.00024 0.00275
V9 -0.00160 -0.00212 -0.00165
V10 -0.00246 -0.00195 0.00078
V11 -0.00129 0.00076 -0.00211
V12 -0.01214 -0.01144 -0.00613
Nb1 0.00308 -0.00508 -0.00196
Nb2 -0.00609 -0.00185 0.00566
Nb3 -0.01002 0.00970 -0.00994
Nb4 -0.00233 0.03734 -0.02584
Sn1 -0.00126 0.01847 0.02624
Sn2 -0.00404 -0.00161 -0.00301

O24 moved by -0.00549 -0.01396 0.00002
O1 -0.00127 -0.00023 0.00095
O2 -0.01645 -0.01963 -0.01352
O3 0.00230 0.00032 -0.00284
O4 -0.00470 -0.01022 0.01465
O5 0.00102 0.00203 -0.00173
O6 0.00111 -0.00145 -0.00231
O7 -0.00268 0.00498 0.00058
O8 -0.00140 0.00144 0.00487
O9 0.00025 0.00078 -0.00206
O10 0.00462 -0.00140 -0.00497
O11 0.00190 -0.00287 0.00415
O12 -0.00447 0.00125 0.00007
O13 -0.00027 -0.00160 0.00093
O14 0.00284 -0.00208 0.00578
O15 -0.00429 0.00169 0.00505
O16 0.00235 0.01688 -0.01514
O17 0.00143 -0.00419 -0.00242
O18 0.00379 -0.00373 0.00281
O19 -0.00086 0.00017 -0.00351
O20 -0.00142 -0.00096 0.00001
O21 -0.00094 -0.01180 0.00019
O22 -0.00280 0.00037 0.00677
O23 0.00098 0.00010 -0.00058
O24 -0.00438 0.06547 -0.01610
O25 -0.00184 -0.00170 0.00163
O26 -0.00355 0.00093 0.00677
O27 -0.00137 -0.00076 -0.00067
O28 0.00243 -0.00547 0.00229
O29 -0.00316 -0.00498 0.00147
O30 -0.00694 -0.00329 -0.00352
O31 0.00272 0.00668 0.00035
O32 0.00423 0.00325 0.00307
O33 0.00948 -0.00272 -0.00235
O34 0.00332 -0.00264 -0.01225
O35 -0.00560 0.00212 0.00303
O36 -0.00779 0.00521 0.01490
O37 -0.00200 0.00480 -0.00951
O38 0.00140 -0.00118 -0.00363
O39 0.00269 -0.00253 0.00917
O40 -0.00255 0.00311 0.00009
O41 0.00604 0.00193 -0.00316
O42 0.00184 -0.00738 0.00046
V1 0.00367 -0.00273 -0.00011
V2 0.00881 0.00201 0.00277
V3 -0.00036 0.00358 -0.00261
V4 -0.00364 0.00384 -0.00639
V5 -0.00128 -0.00979 0.00332
V6 0.01565 0.01193 0.00456
V7 -0.00972 0.01184 0.00186
V8 0.00188 -0.00255 -0.00241
V9 -0.00198 -0.00072 -0.00075
V10 -0.00386 0.00133 0.00170
V11 0.00017 0.00037 -0.00491
V12 0.00670 0.00542 -0.00715
Nb1 -0.00393 -0.00181 -0.00354
Nb2 0.00460 0.00456 -0.00111
Nb3 -0.01097 0.00738 -0.01019
Nb4 0.01032 -0.05178 0.05453
Sn1 0.00053 -0.01506 -0.02329
Sn2 0.00740 0.00144 0.00390

O24 moved by 0.00575 -0.00143 0.01378
O1 0.00031 0.00686 0.00244
O2 0.01062 0.03267 0.00667
O3 0.00093 -0.01290 -0.00602
O4 -0.02394 -0.03160 0.01803
O5 -0.02578 0.00850 -0.00391
O6 -0.00094 -0.00108 0.00123
O7 0.03859 -0.00852 0.02564
O8 0.00496 -0.00177 -0.00731
O9 0.00046 0.00047 0.00098
O10 0.00838 -0.00215 0.00771
O11 -0.00050 -0.00207 -0.00323
O12 -0.00682 0.00465 -0.01809
O13 -0.00125 -0.00203 0.00178
O14 0.00740 -0.06589 -0.01790
O15 -0.00104 -0.00583 -0.00307
O16 0.04993 0.04904 -0.00506
O17 0.00260 0.00336 -0.00222
O18 -0.00119 -0.00741 0.00093
O19 0.00655 -0.00087 -0.00360
O20 0.00712 -0.00357 -0.01554
O21 -0.00910 0.00693 -0.00193
O22 -0.00125 -0.00059 0.00509
O23 -0.00061 0.00114 -0.00946
O24 -0.16505 0.09041 -0.49469
O25 -0.00659 -0.00118 -0.00364
O26 -0.00178 -0.00070 0.01150
O27 0.00263 0.00207 -0.00220
O28 0.00347 -0.00873 0.00525
O29 -0.00236 0.00354 0.00557
O30 -0.00478 -0.00137 -0.00206
O31 0.00020 -0.00002 0.00174
O32 0.00749 0.00350 0.00705
O33 0.00494 -0.00075 -0.00099
O34 -0.03827 0.01365 0.04543
O35 -0.00317 0.00089 0.00524
O36 -0.01195 0.00719 0.02250
O37 -0.00477 0.00515 -0.00730
O38 0.00440 0.00020 0.00649
O39 0.00830 -0.00525 0.02300
O40 -0.00132 0.00188 0.01005
O41 0.00243 0.00203 -0.00356
O42 0.00066 0.00447 0.00055
V1 0.00864 -0.01161 0.00642
V2 0.00512 0.00309 -0.00753
V3 -0.02690 0.02038 -0.00783
V4 -0.00807 0.02786 0.00097
V5 0.00116 -0.00165 0.01031
V6 -0.01600 -0.00661 0.00179
V7 0.00241 0.00143 0.00895
V8 0.00951 -0.00948 -0.03368
V9 -0.00194 -0.00268 -0.01082
V10 -0.00036 -0.00447 -0.00524
V11 0.00243 0.00618 -0.00430
V12 0.02500 0.00261 0.00161
Nb1 -0.00327 0.00269 0.00288
Nb2 0.00185 0.00243 0.01809
Nb3 -0.01801 0.01173 -0.02373
Nb4 0.17362 -0.12346 0.34681
Sn1 -0.01090 0.01728 0.08030
Sn2 -0.00417 -0.02009 0.01189

O24 moved by -0.00575 0.00143 -0.01378
O1 -0.00271 -0.00659 -0.00058
O2 -0.02522 -0.03744 -0.01185
O3 0.00312 0.01198 -0.00077
O4 0.03665 0.03073 -0.01152
O5 0.02815 -0.01110 0.00002
O6 0.00265 -0.00152 -0.00638
O7 -0.04081 0.01237 -0.02065
O8 -0.01068 0.00627 0.02003
O9 -0.00138 0.00211 -0.00593
O10 0.00325 -0.00122 -0.01132
O11 0.00016 0.00035 0.00658
O12 0.00114 -0.00191 0.02150
O13 0.00165 -0.00017 -0.00023
O14 -0.01491 0.07476 0.01220
O15 -0.00133 0.00389 0.00818
O16 -0.05191 -0.03792 -0.00345
O17 0.00134 -0.00088 -0.00048
O18 0.01244 0.00417 0.00476
O19 -0.00870 0.00090 -0.00317
O20 -0.00482 0.00105 0.00882
O21 0.00566 -0.00646 0.00848
O22 -0.00306 0.00123 0.00714
O23 0.00367 -0.00125 0.00918
O24 0.15381 -0.08299 0.47636
O25 0.00482 -0.00081 0.00469
O26 -0.00636 0.00459 -0.00151
O27 -0.00403 -0.00315 0.00034
O28 0.00141 -0.00337 -0.00074
O29 -0.00358 -0.01108 -0.00159
O30 -0.00822 -0.00327 -0.00534
O31 0.00497 0.01078 -0.00198
O32 -0.00015 0.00171 -0.00094
O33 0.01049 -0.00333 -0.00365
O34 0.04953 -0.02200 -0.07328
O35 -0.00566 0.00296 0.00112
O36 0.00084 0.00210 0.00177
O37 0.00183 0.00323 -0.01076
O38 -0.00082 -0.00248 -0.01252
O39 -0.00255 -0.00006 -0.00513
O40 -0.00450 0.00330 -0.01008
O41 -0.00093 -0.00072 0.00410
O42 0.00134 -0.00092 0.00154
V1 -0.00365 0.00678 -0.00743
V2 0.01193 0.00011 0.01332
V3 0.02273 -0.00978 0.00389
V4 0.00359 -0.03500 -0.01457
V5 0.00194 -0.00655 -0.00481
V6 0.02549 0.01212 0.00334
V7 -0.00437 0.00156 -0.00891
V8 -0.00868 0.00697 0.03348
V9 -0.00162 -0.00023 0.00845
V10 -0.00559 0.00365 0.00786
V11 -0.00379 -0.00482 -0.00282
V12 -0.03027 -0.00854 -0.01497
Nb1 0.00245 -0.00977 -0.00828
Nb2 -0.00356 0.00037 -0.01344
Nb3 -0.00344 0.00540 0.00352
Nb4 -0.15071 0.09753 -0.29136
Sn1 0.01330 -0.01732 -0.08942
Sn2 0.00766 0.01968 -0.01083

O25 moved by 0.01500 -0.00001 0.00001
O1 0.00066 0.00744 0.00515
O2 -0.00930 -0.00338 -0.00274
O3 0.00267 0.00012 -0.00235
O4 0.00573 -0.00147 0.00322
O5 0.00738 -0.00396 -0.00060
O6 0.00044 -0.00163 0.00001
O7 0.00098 0.00100 0.00302
O8 0.00188 0.00128 0.00157
O9 0.00285 -0.00023 0.00314
O10 0.00907 -0.00300 0.01008
O11 0.00425 -0.00146 0.00840
O12 -0.00249 0.00069 0.00285
O13 -0.03042 -0.02193 0.00370
O14 0.00368 0.00439 -0.00588
O15 -0.00591 -0.03409 0.00108
O16 0.00302 0.00756 -0.00461
O17 0.01851 0.03623 0.00909
O18 0.00710 -0.00629 0.00024
O19 0.00397 -0.00369 -0.00343
O20 -0.01433 0.00736 0.02789
O21 -0.01005 0.00388 0.00202
O22 0.03714 -0.01761 -0.02676
O23 0.03804 -0.00922 0.03329
O24 0.00124 -0.00093 -0.00757
O25 -0.21154 0.04230 -0.10329
O26 -0.00211 0.00133 0.00001
O27 -0.00629 -0.00660 0.00431
O28 0.00375 -0.01430 0.00124
O29 -0.00429 -0.00858 0.00054
O30 -0.00746 -0.00514 -0.00373
O31 0.00103 0.03805 0.01386
O32 0.01269 0.00922 0.00262
O33 0.00154 0.00042 -0.00301
O34 0.01277 0.00394 -0.01922
O35 0.02255 -0.01191 0.02655
O36 -0.00876 0.00679 0.01781
O37 -0.00807 0.00755 -0.02013
O38 0.00263 -0.00379 -0.00244
O39 0.00800 -0.00438 0.01700
O40 -0.00646 0.00412 -0.00497
O41 0.00265 0.00274 -0.00120
O42 -0.00009 0.00565 0.00181
V1 -0.00251 0.00131 -0.02690
V2 0.00888 0.00997 0.00095
V3 -0.00248 0.00871 -0.01089
V4 -0.01004 0.00080 0.00205
V5 0.00112 0.00874 0.01813
V6 0.01204 0.00004 -0.01440
V7 0.00229 -0.01769 -0.00986
V8 0.00055 -0.01377 -0.00231
V9 -0.01554 -0.00073 -0.00554
V10 0.01106 0.01018 -0.00470
V11 0.03694 -0.00091 -0.03554
V12 0.00001 -0.00458 -0.01076
Nb1 -0.01013 -0.00523 -0.00721
Nb2 0.11362 -0.02588 0.07336
Nb3 -0.02553 0.01207 0.01185
Nb4 -0.00850 -0.01896 0.02715
Sn1 -0.00310 0.00401 0.00357
Sn2 0.00272 0.00340 0.00243

O25 moved by -0.01500 0.00001 -0.00001
O1 -0.00312 -0.00743 -0.00342
O2 -0.00539 -0.00131 -0.00265
O3 0.00135 -0.00102 -0.00447
O4 0.00694 0.00042 0.00332
O5 -0.00458 0.00119 -0.00361
O6 0.00121 -0.00095 -0.00518
O7 -0.00267 0.00279 0.00240
O8 -0.00767 0.00324 0.01121
O9 -0.00402 0.00292 -0.00850
O10 0.00247 -0.00039 -0.01364
O11 -0.00472 -0.00021 -0.00522
O12 -0.00315 0.00207 0.00063
O13 0.03117 0.02006 -0.00249
O14 -0.01114 0.00565 0.00066
O15 0.00363 0.03253 0.00425
O16 -0.00607 0.00270 -0.00376
O17 -0.01484 -0.03438 -0.01190
O18 0.00416 0.00309 0.00547
O19 -0.00639 0.00379 -0.00337
O20 0.01698 -0.01007 -0.03492
O21 0.00680 -0.00327 0.00466
O22 -0.04229 0.01870 0.03982
O23 -0.03572 0.00924 -0.03394
O24 0.00402 -0.00407 0.00336
O25 0.21935 -0.04755 0.11347
O26 -0.00604 0.00266 0.00971
O27 0.00505 0.00569 -0.00630
O28 0.00109 0.00235 0.00327
O29 -0.00174 0.00084 0.00341
O30 -0.00566 0.00044 -0.00372
O31 0.00417 -0.02716 -0.01433
O32 -0.00540 -0.00400 0.00340
O33 0.01357 -0.00443 -0.00178
O34 -0.00052 -0.01265 -0.00978
O35 -0.03124 0.01565 -0.01966
O36 -0.00226 0.00247 0.00635
O37 0.00512 0.00080 0.00210
O38 0.00087 0.00159 -0.00367
O39 -0.00214 -0.00101 0.00092
O40 0.00074 0.00094 0.00481
O41 -0.00124 -0.00135 0.00183
O42 0.00215 -0.00230 0.00025
V1 0.00726 -0.00603 0.02621
V2 0.00842 -0.00690 0.00497
V3 -0.00180 0.00183 0.00700
V4 0.00580 -0.00823 -0.01563
V5 0.00217 -0.01712 -0.01291
V6 -0.00258 0.00572 0.01970
V7 -0.00423 0.02061 0.01000
V8 0.00008 0.01152 0.00255
V9 0.01208 -0.00220 0.00338
V10 -0.01707 -0.01124 0.00773
V11 -0.03777 0.00206 0.02773
V12 -0.00556 -0.00136 -0.00245
Nb1 0.00973 -0.00183 0.00206
Nb2 -0.12439 0.03202 -0.07732
Nb3 0.00413 0.00500 -0.03236
Nb4 0.01772 0.00283 0.00354
Sn1 0.00240 -0.00124 -0.00165
Sn2 0.00075 -0.00370 -0.00158

O25 moved by 0.00549 0.01396 -0.00002
O1 -0.00125 -0.00093 0.00072
O2 -0.00789 -0.00308 -0.00310
O3 0.00230 0.00070 -0.00336
O4 0.00645 -0.00017 0.00315
O5 0.00235 -0.00189 -0.00226
O6 0.00086 -0.00117 -0.00248
O7 -0.00114 0.00198 0.00240
O8 -0.00195 0.00198 0.00559
O9 -0.00070 0.00167 -0.00346
O10 0.00574 -0.00160 -0.00207
O11 0.00103 -0.00105 0.00426
O12 -0.00314 0.00169 0.00142
O13 0.00026 0.00155 -0.01257
O14 0.00047 -0.00030 -0.00400
O15 -0.01186 0.01455 -0.00353
O16 0.00025 0.00698 -0.00440
O17 0.01684 0.01584 0.00865
O18 0.00202 -0.00167 0.00368
O19 -0.00373 0.00194 -0.00333
O20 0.00006 -0.00393 -0.00078
O21 -0.00442 0.00221 0.00313
O22 -0.00400 -0.00403 0.00613
O23 0.00518 0.00216 0.00172
O24 0.00279 -0.00147 -0.00451
O25 -0.03856 -0.05967 0.01838
O26 -0.00380 0.00183 0.00569
O27 -0.00134 -0.00122 -0.00069
O28 0.00222 -0.00516 0.00243
O29 -0.00282 -0.00153 0.00239
O30 -0.00672 -0.00231 -0.00364
O31 0.00504 -0.00689 0.01181
O32 0.00366 0.00194 0.00358
O33 0.00914 -0.00245 -0.00233
O34 0.01244 0.00383 -0.01342
O35 -0.00764 0.00049 0.00312
O36 -0.00569 0.00484 0.01261
O37 -0.00132 0.00446 -0.00734
O38 0.00085 0.00010 -0.00356
O39 0.00320 -0.00264 0.00966
O40 -0.00292 0.00233 -0.00018
O41 0.00570 0.00605 -0.00216
O42 0.00085 0.00229 0.00122
V1 0.00203 -0.00030 -0.00174
V2 0.00936 0.00051 0.00332
V3 -0.00174 0.00495 -0.00220
V4 -0.00214 0.00169 -0.00593
V5 0.00157 -0.01510 -0.00095
V6 0.00607 0.00311 0.00245
V7 -0.00206 -0.01103 -0.00502
V8 0.00043 -0.00391 -0.00474
V9 -0.00177 -0.00069 -0.00164
V10 -0.00660 -0.00403 0.00327
V11 0.00523 0.04681 -0.03885
V12 -0.00249 -0.00371 -0.00690
Nb1 -0.00165 -0.00357 -0.00275
Nb2 0.02742 0.01174 0.01895
Nb3 -0.01042 0.00899 -0.01067
Nb4 -0.00617 -0.01148 0.02163
Sn1 -0.00089 0.00173 0.00281
Sn2 0.00504 -0.00397 0.00036

O25 moved by -0.00549 -0.01396 0.00002
O1 -0.00114 0.00116 0.00113
O2 -0.00693 -0.00168 -0.00227
O3 0.00171 -0.00176 -0.00348
O4 0.00619 -0.00088 0.00340
O5 0.00058 -0.00093 -0.00190
O6 0.00082 -0.00142 -0.00263
O7 -0.00061 0.00180 0.00302
O8 -0.00388 0.00256 0.00730
O9 -0.00020 0.00089 -0.00144
O10 0.00577 -0.00178 -0.00186
O11 -0.00145 -0.00062 -0.00103
O12 -0.00252 0.00108 0.00200
O13 0.00011 -0.00376 0.01442
O14 -0.00794 0.01018 -0.00123
O15 0.00916 -0.01622 0.00860
O16 -0.00322 0.00328 -0.00399
O17 -0.01326 -0.01351 -0.01154
O18 0.00940 -0.00147 0.00200
O19 0.00141 -0.00186 -0.00345
O20 0.00224 0.00143 -0.00590
O21 0.00109 -0.00158 0.00351
O22 -0.00016 0.00460 0.00600
O23 -0.00179 -0.00241 -0.00162
O24 0.00248 -0.00352 0.00025
O25 0.03559 0.05663 -0.01630
O26 -0.00429 0.00211 0.00452
O27 0.00006 0.00024 -0.00122
O28 0.00265 -0.00698 0.00206
O29 -0.00310 -0.00596 0.00157
O30 -0.00641 -0.00253 -0.00374
O31 0.00010 0.01754 -0.01187
O32 0.00378 0.00353 0.00246
O33 0.00631 -0.00162 -0.00230
O34 0.00002 -0.01229 -0.01551
O35 -0.00135 0.00346 0.00320
O36 -0.00533 0.00440 0.01152
O37 -0.00145 0.00381 -0.01051
O38 0.00272 -0.00241 -0.00257
O39 0.00246 -0.00266 0.00809
O40 -0.00290 0.00282 0.00000
O41 -0.00436 -0.00471 0.00280
O42 0.00115 0.00128 0.00088
V1 0.00257 -0.00442 0.00047
V2 0.00782 0.00276 0.00255
V3 -0.00247 0.00569 -0.00159
V4 -0.00237 -0.00902 -0.00786
V5 0.00171 0.00679 0.00609
V6 0.00369 0.00244 0.00286
V7 0.00021 0.01385 0.00514
V8 0.00018 0.00157 0.00486
V9 -0.00178 -0.00231 -0.00067
V10 0.00067 0.00320 -0.00068
V11 -0.00681 -0.04457 0.02925
V12 -0.00297 -0.00233 -0.00634
Nb1 0.00097 -0.00345 -0.00274
Nb2 -0.02749 -0.00881 -0.01325
Nb3 -0.01106 0.00808 -0.00944
Nb4 0.01510 -0.00459 0.00925
Sn1 0.00020 0.00110 -0.00093
Sn2 -0.00167 0.00374 0.00063

O25 moved by 0.00575 -0.00143 0.01378
O1 0.00195 0.01182 0.00863
O2 -0.01139 -0.00498 -0.00081
O3 0.00311 0.00078 -0.00093
O4 0.00585 -0.00139 0.00408
O5 0.00914 -0.00492 0.00123
O6 -0.00002 -0.00198 0.00293
O7 0.00264 0.00009 0.00440
O8 0.00113 0.00222 0.00470
O9 0.00727 -0.00287 0.01175
O10 0.01288 -0.00488 0.02394
O11 0.00742 -0.00199 0.01280
O12 -0.00164 0.00047 0.00597
O13 -0.06013 -0.05238 0.02585
O14 -0.00326 0.00783 -0.00535
O15 0.00103 -0.06402 -0.00207
O16 0.00184 0.00672 -0.00521
O17 0.02262 0.04603 0.00683
O18 0.00182 -0.00490 0.00032
O19 0.00745 -0.00629 -0.00417
O20 -0.01296 0.01221 0.06217
O21 -0.01186 0.00514 0.00140
O22 0.02423 -0.01147 -0.03617
O23 0.05273 -0.01453 0.05266
O24 -0.00061 -0.00203 -0.00720
O25 -0.18283 0.08029 -0.38331
O26 -0.00276 0.00160 -0.01045
O27 -0.00921 -0.01007 0.00797
O28 0.00373 -0.01373 0.00113
O29 -0.00527 -0.01635 -0.00185
O30 -0.00786 -0.00737 -0.00387
O31 0.00351 0.07458 0.03342
O32 0.01439 0.01026 0.00239
O33 -0.00496 0.00180 -0.00276
O34 0.01306 -0.00106 -0.02828
O35 0.06744 -0.02776 0.01886
O36 -0.01198 0.00903 0.02334
O37 -0.01252 0.01103 -0.03176
O38 0.00259 -0.00521 -0.00597
O39 0.01207 -0.00555 0.02304
O40 -0.00707 0.00413 -0.00196
O41 0.00204 0.00177 -0.00130
O42 -0.00114 0.01040 0.00320
V1 -0.00448 0.00263 -0.04119
V2 0.01016 0.01332 0.00130
V3 -0.00388 0.01068 -0.01842
V4 -0.00200 -0.00438 0.00792
V5 0.00025 0.02244 0.03417
V6 0.01893 -0.00322 -0.03763
V7 0.00175 -0.02306 -0.01382
V8 -0.00256 -0.02390 0.00246
V9 -0.02647 0.00269 -0.00883
V10 0.02848 0.02793 -0.01434
V11 0.04268 -0.04197 0.20976
V12 0.00185 -0.00726 -0.01652
Nb1 -0.01731 -0.00630 -0.01722
Nb2 0.04172 -0.00933 0.06008
Nb3 -0.02472 0.00955 0.01020
Nb4 0.00159 -0.01131 0.03056
Sn1 -0.00266 0.00569 -0.00262
Sn2 0.00218 0.00328 0.00447

O25 moved by -0.00575 0.00143 -0.01378
O1 -0.00434 -0.01171 -0.00669
O2 -0.00376 -0.00005 -0.00449
O3 0.00091 -0.00182 -0.00582
O4 0.00681 0.00037 0.00255
O5 -0.00641 0.00213 -0.00532
O6 0.00166 -0.00059 -0.00779
O7 -0.00422 0.00350 0.00107
O8 -0.00748 0.00253 0.00915
O9 -0.00776 0.00529 -0.01591
O10 -0.00164 0.00150 -0.03058
O11 -0.00774 0.00030 -0.00933
O12 -0.00399 0.00233 -0.00239
O13 0.05951 0.04941 -0.02434
O14 -0.00432 0.00143 0.00007
O15 -0.00330 0.06260 0.00748
O16 -0.00496 0.00344 -0.00325
O17 -0.01854 -0.04358 -0.00929
O18 0.00982 0.00221 0.00541
O19 -0.00991 0.00656 -0.00266
O20 0.01583 -0.01517 -0.07065
O21 0.00855 -0.00445 0.00521
O22 -0.02779 0.01185 0.04817
O23 -0.05016 0.01452 -0.05338
O24 0.00585 -0.00303 0.00309
O25 0.18953 -0.08140 0.36908
O26 -0.00513 0.00227 0.02313
O27 0.00802 0.00910 -0.00986
O28 0.00113 0.00146 0.00333
O29 -0.00053 0.00812 0.00542
O30 -0.00550 0.00160 -0.00330
O31 0.00144 -0.06132 -0.03263
O32 -0.00658 -0.00391 0.00352
O33 0.02292 -0.00644 -0.00157
O34 -0.00073 -0.00787 -0.00115
O35 -0.07648 0.03144 -0.01240
O36 0.00080 0.00031 0.00112
O37 0.00952 -0.00282 0.01367
O38 0.00092 0.00287 -0.00072
O39 -0.00619 0.00026 -0.00514
O40 0.00117 0.00113 0.00202
O41 -0.00062 -0.00028 0.00188
O42 0.00302 -0.00619 -0.00098
V1 0.00913 -0.00734 0.03991
V2 0.00718 -0.00961 0.00479
V3 -0.00055 0.00014 0.01443
V4 -0.00297 -0.00256 -0.02313
V5 0.00309 -0.03094 -0.02884
V6 -0.00851 0.00821 0.04437
V7 -0.00363 0.02561 0.01381
V8 0.00296 0.02123 -0.00200
V9 0.02184 -0.00555 0.00634
V10 -0.03537 -0.02783 0.01671
V11 -0.03980 0.03821 -0.19484
V12 -0.00720 0.00091 0.00285
Nb1 0.01644 -0.00071 0.01055
Nb2 -0.05632 0.01568 -0.06202
Nb3 0.00322 0.00736 -0.02997
Nb4 0.00784 -0.00411 0.00042
Sn1 0.00215 -0.00269 0.00410
Sn2 0.00117 -0.00388 -0.00322

O26 moved by 0.01500 -0.00001 0.00001
O1 -0.00181 -0.00115 0.00141
O2 -0.00716 -0.00260 -0.00168
O3 0.00192 0.00127 -0.00258
O4 0.00694 -0.00003 0.00371
O5 0.00069 -0.00138 -0.00144
O6 -0.00146 -0.00029 0.00097
O7 -0.00113 0.00196 0.00319
O8 -0.03251 0.01562 0.02279
O9 0.00284 0.00011 0.00334
O10 0.00349 -0.00270 -0.00387
O11 -0.00334 0.00041 -0.00071
O12 -0.00199 0.00211 0.00394
O13 0.00352 0.00131 -0.00008
O14 -0.00283 -0.01927 -0.00360
O15 -0.00090 -0.00142 0.00201
O16 -0.00349 0.00383 -0.00468
O17 0.00660 0.00026 -0.00486
O18 0.02307 0.00404 0.02122
O19 -0.00577 0.00210 -0.00474
O20 0.00294 -0.00202 -0.00582
O21 0.00291 -0.00078 0.00353
O22 -0.00022 0.00052 0.00375
O23 0.00073 0.00052 -0.00220
O24 0.00347 -0.00346 -0.00007
O25 0.00112 -0.00156 0.00106
O26 -0.16541 0.07158 -0.16217
O27 -0.00068 -0.00052 -0.00101
O28 0.00191 -0.00367 0.00251
O29 -0.00280 -0.00616 0.00179
O30 -0.01164 -0.00650 -0.00460
O31 0.00307 0.00518 0.00018
O32 0.00621 0.01169 0.00603
O33 0.01941 -0.00468 0.00757
O34 0.00832 -0.00553 -0.01732
O35 -0.00095 -0.00024 -0.00342
O36 -0.00609 0.00468 0.01337
O37 -0.00091 0.00311 -0.00913
O38 0.00133 0.00012 -0.00763
O39 0.00305 -0.00284 0.00964
O40 -0.00218 0.00259 0.00281
O41 0.00327 -0.00258 -0.00239
O42 0.00133 0.00217 0.00206
V1 0.00363 -0.00181 0.00090
V2 0.01347 0.00087 0.00445
V3 -0.00191 0.00467 -0.00286
V4 0.14798 -0.06297 0.16067
V5 0.00428 0.00133 0.00471
V6 0.00375 0.00302 0.00244
V7 -0.00608 0.00454 0.00716
V8 -0.00069 0.00074 0.00001
V9 0.01814 -0.00617 -0.02951
V10 -0.01329 0.00345 -0.00307
V11 -0.00574 0.00089 -0.00365
V12 -0.00366 -0.00352 -0.00934
Nb1 0.00492 -0.00724 -0.01712
Nb2 -0.00593 0.00007 0.00681
Nb3 -0.01517 0.00321 -0.01240
Nb4 0.00284 0.00176 0.01778
Sn1 -0.00007 0.00126 -0.00237
Sn2 -0.00129 -0.00994 0.00249

O26 moved by -0.01500 0.00001 -0.00001
O1 -0.00059 0.00134 0.00048
O2 -0.00777 -0.00223 -0.00367
O3 0.00206 -0.00253 -0.00427
O4 0.00576 -0.00095 0.00287
O5 0.00216 -0.00142 -0.00270
O6 0.00308 -0.00228 -0.00592
O7 -0.00069 0.00175 0.00224
O8 0.02678 -0.01120 -0.00968
O9 -0.00356 0.00239 -0.00792
O10 0.00795 -0.00072 -0.00087
O11 0.00294 -0.00210 0.00401
O12 -0.00369 0.00068 -0.00058
O13 -0.00307 -0.00349 0.00162
O14 -0.00460 0.02902 -0.00161
O15 -0.00158 -0.00019 0.00325
O16 0.00045 0.00636 -0.00375
O17 -0.00258 0.00225 0.00207
O18 -0.01181 -0.00696 -0.01618
O19 0.00351 -0.00189 -0.00203
O20 -0.00048 -0.00058 -0.00123
O21 -0.00622 0.00140 0.00308
O22 -0.00402 0.00012 0.00830
O23 0.00234 -0.00063 0.00198
O24 0.00182 -0.00157 -0.00407
O25 -0.00299 -0.00039 -0.00026
O26 0.15651 -0.06915 0.17895
O27 -0.00047 -0.00037 -0.00095
O28 0.00295 -0.00843 0.00198
O29 -0.00291 -0.00087 0.00211
O30 -0.00165 0.00120 -0.00273
O31 0.00190 0.00491 -0.00040
O32 0.00138 -0.00577 -0.00008
O33 -0.00351 0.00056 -0.01208
O34 0.00391 -0.00299 -0.01137
O35 -0.00811 0.00419 0.00993
O36 -0.00480 0.00443 0.01040
O37 -0.00169 0.00491 -0.00822
O38 0.00224 -0.00241 0.00124
O39 0.00233 -0.00228 0.00760
O40 -0.00366 0.00257 -0.00279
O41 -0.00200 0.00379 0.00302
O42 0.00063 0.00155 0.00006
V1 0.00096 -0.00299 -0.00201
V2 0.00386 0.00251 0.00151
V3 -0.00226 0.00606 -0.00064
V4 -0.15229 0.05740 -0.17981
V5 -0.00094 -0.00973 0.00019
V6 0.00623 0.00236 0.00331
V7 0.00428 -0.00166 -0.00702
V8 0.00131 -0.00297 0.00016
V9 -0.02157 0.00306 0.02685
V10 0.00715 -0.00447 0.00538
V11 0.00428 0.00078 -0.00319
V12 -0.00190 -0.00262 -0.00380
Nb1 -0.00566 0.00033 0.01115
Nb2 0.00423 0.00264 -0.00177
Nb3 -0.00632 0.01370 -0.00782
Nb4 0.00635 -0.01763 0.01297
Sn1 -0.00050 0.00154 0.00403
Sn2 0.00455 0.00968 -0.00135

O26 moved by 0.00549 0.01396 -0.00002
O1 -0.00135 -0.00063 0.00070
O2 -0.00791 -0.00284 -0.00281
O3 0.00209 -0.00020 -0.00307
O4 0.00678 0.00015 0.00322
O5 0.00180 -0.00135 -0.00219
O6 0.00205 -0.00176 -0.00419
O7 -0.00147 0.00219 0.00283
O8 -0.00108 -0.00012 0.00370
O9 -0.00034 0.00134 -0.00285
O10 0.00438 -0.00347 -0.00073
O11 0.00036 -0.00135 0.00217
O12 -0.00252 0.00138 0.00218
O13 0.00042 -0.00115 0.00070
O14 -0.01446 0.01519 -0.01733
O15 -0.00111 0.00385 0.00370
O16 0.00055 0.00724 -0.00437
O17 0.00355 -0.00056 -0.00267
O18 0.00413 -0.01633 0.02093
O19 -0.00168 0.01228 -0.00059
O20 0.00129 -0.00119 -0.00337
O21 -0.00247 0.00039 0.00328
O22 -0.00019 0.00022 0.00388
O23 0.00223 0.00040 -0.00073
O24 0.00207 -0.00152 -0.00352
O25 -0.00089 -0.00105 0.00052
O26 0.00217 -0.07686 0.04378
O27 -0.00026 -0.00009 -0.00108
O28 0.00203 -0.00168 0.00249
O29 -0.00312 -0.00388 0.00152
O30 -0.00257 -0.00080 -0.01075
O31 0.00263 0.00493 -0.00010
O32 0.00805 0.01244 0.01065
O33 0.00835 -0.00354 -0.00122
O34 0.00446 -0.00356 -0.01297
O35 -0.00427 0.00038 0.00280
O36 -0.00552 0.00461 0.01166
O37 -0.00236 0.00551 -0.01063
O38 0.00254 -0.00116 -0.00303
O39 0.00242 -0.00235 0.00862
O40 -0.00237 0.00237 0.00121
O41 -0.00431 -0.00056 0.00328
O42 0.00107 0.00137 0.00118
V1 0.00180 -0.00248 0.00040
V2 0.00450 -0.00182 0.00466
V3 -0.00178 0.00453 -0.00217
V4 -0.00415 0.06028 -0.06195
V5 0.01002 -0.01285 0.00130
V6 0.00498 0.00342 0.00223
V7 0.00179 0.00559 -0.00098
V8 0.00215 -0.00200 0.00043
V9 0.00354 0.01594 0.01148
V10 -0.00315 0.00026 0.00186
V11 -0.00145 0.00159 -0.00384
V12 -0.00318 -0.00324 -0.00658
Nb1 -0.00160 -0.00210 -0.00065
Nb2 -0.00399 -0.00124 0.00432
Nb3 -0.01668 0.00326 -0.01120
Nb4 0.00635 -0.01643 0.01463
Sn1 -0.00027 0.00082 0.00114
Sn2 -0.00404 -0.00177 -0.00190

O26 moved by -0.00549 -0.01396 0.00002
O1 -0.00104 0.00084 0.00126
O2 -0.00716 -0.00211 -0.00253
O3 0.00187 -0.00119 -0.00377
O4 0.00590 -0.00110 0.00340
O5 0.00106 -0.00145 -0.00192
O6 -0.00056 -0.00076 -0.00049
O7 -0.00050 0.00154 0.00260
O8 -0.00535 0.00492 0.01012
O9 -0.00015 0.00109 -0.00132
O10 0.00693 0.00000 -0.00484
O11 -0.00078 -0.00033 0.00117
O12 -0.00320 0.00144 0.00111
O13 0.00000 -0.00105 0.00083
O14 0.00673 -0.00551 0.01171
O15 -0.00135 -0.00535 0.00156
O16 -0.00358 0.00296 -0.00412
O17 0.00036 0.00299 -0.00015
O18 0.00751 0.01368 -0.01542
O19 -0.00049 -0.01245 -0.00630
O20 0.00131 -0.00149 -0.00397
O21 -0.00084 0.00025 0.00329
O22 -0.00398 0.00038 0.00799
O23 0.00082 -0.00050 0.00045
O24 0.00324 -0.00351 -0.00059
O25 -0.00120 -0.00085 -0.00011
O26 -0.01089 0.08297 -0.03453
O27 -0.00079 -0.00073 -0.00092
O28 0.00282 -0.01046 0.00201
O29 -0.00240 -0.00264 0.00243
O30 -0.01107 -0.00507 0.00366
O31 0.00217 0.00462 -0.00017
O32 -0.00015 -0.00573 -0.00454
O33 0.00803 -0.00067 -0.00342
O34 0.00772 -0.00495 -0.01558
O35 -0.00511 0.00363 0.00358
O36 -0.00529 0.00450 0.01202
O37 0.00015 0.00236 -0.00632
O38 0.00100 -0.00116 -0.00359
O39 0.00257 -0.00263 0.00826
O40 -0.00346 0.00281 -0.00096
O41 0.00555 0.00180 -0.00263
O42 0.00085 0.00260 0.00099
V1 0.00272 -0.00238 -0.00153
V2 0.01310 0.00542 0.00130
V3 -0.00229 0.00619 -0.00107
V4 0.00068 -0.06951 0.05052
V5 -0.00697 0.00451 0.00333
V6 0.00524 0.00174 0.00394
V7 -0.00350 -0.00270 0.00116
V8 -0.00156 -0.00020 -0.00029
V9 -0.00747 -0.01922 -0.01442
V10 -0.00317 -0.00144 0.00019
V11 0.00014 0.00029 -0.00273
V12 -0.00230 -0.00304 -0.00660
Nb1 0.00087 -0.00479 -0.00603
Nb2 0.00241 0.00398 0.00120
Nb3 -0.00496 0.01351 -0.00907
Nb4 0.00276 0.00057 0.01619
Sn1 -0.00018 0.00202 0.00036
Sn2 0.00723 0.00135 0.00330

O26 moved by 0.00575 -0.00143 0.01378
O1 -0.00305 -0.00289 0.00477
O2 -0.00907 -0.00489 0.00095
O3 0.00193 0.00631 0.00090
O4 0.00863 0.00110 0.00559
O5 0.00020 -0.00198 0.00068
O6 -0.00996 0.00327 0.01727
O7 -0.00124 0.00138 0.00475
O8 -0.05112 0.02267 0.08464
O9 0.01327 -0.00378 0.02340
O10 0.00297 -0.00187 -0.01744
O11 -0.00604 0.00174 0.00053
O12 0.00036 0.00344 0.01129
O13 0.00261 0.00025 0.00022
O14 0.00756 -0.07658 -0.01745
O15 -0.00055 -0.00015 0.00101
O16 -0.00894 -0.00013 -0.00668
O17 0.00263 -0.00406 -0.00689
O18 0.06198 0.04528 0.00592
O19 -0.01042 0.00612 -0.00921
O20 0.00684 -0.00445 -0.01314
O21 0.00658 -0.00040 0.00275
O22 0.00343 -0.00160 -0.00562
O23 -0.00201 -0.00021 -0.00315
O24 0.00464 -0.00536 0.00464
O25 -0.00478 0.00103 -0.01468
O26 -0.21900 0.13253 -0.46246
O27 -0.00194 -0.00208 0.00030
O28 0.00160 -0.00496 0.00223
O29 -0.00297 -0.01823 -0.00293
O30 -0.03305 -0.03658 0.01001
O31 0.00309 0.01795 0.00512
O32 0.02024 0.04176 0.00438
O33 0.07147 -0.01709 0.01960
O34 0.01425 -0.00705 -0.02744
O35 -0.05517 0.01934 -0.00295
O36 -0.00871 0.00545 0.01902
O37 -0.00270 0.00418 -0.01579
O38 -0.00112 0.00016 -0.02480
O39 0.00545 -0.00407 0.01478
O40 -0.00080 0.00370 0.01263
O41 0.00430 0.00176 -0.00440
O42 0.00107 0.00684 0.00466
V1 0.00572 0.00107 -0.00222
V2 0.03516 0.01169 0.00660
V3 -0.00237 0.00421 -0.00911
V4 0.18952 -0.12853 0.38780
V5 0.00463 -0.00267 0.01305
V6 0.00760 -0.00078 0.00859
V7 -0.00418 0.00420 0.01128
V8 -0.00181 0.00090 0.00183
V9 -0.00474 -0.00332 0.00846
V10 -0.03939 0.02176 -0.01130
V11 0.02046 -0.01574 0.00407
V12 -0.00576 -0.00527 -0.01955
Nb1 0.01403 -0.01712 -0.06673
Nb2 -0.00033 0.00421 0.02368
Nb3 -0.02506 -0.00419 -0.01271
Nb4 -0.00203 0.02508 0.02793
Sn1 0.00106 0.00202 -0.01322
Sn2 -0.00492 -0.02540 0.01450

O26 moved by -0.00575 0.00143 -0.01378
O1 0.00072 0.00322 -0.00268
O2 -0.00646 -0.00043 -0.00620
O3 0.00203 -0.00762 -0.00764
O4 0.00418 -0.00195 0.00106
O5 0.00253 -0.00081 -0.00474
O6 0.01147 -0.00594 -0.02178
O7 -0.00042 0.00211 0.00074
O8 0.04514 -0.01810 -0.07077
O9 -0.01339 0.00596 -0.02683
O10 0.00783 -0.00136 0.00948
O11 0.00579 -0.00345 0.00300
O12 -0.00601 -0.00059 -0.00786
O13 -0.00208 -0.00234 0.00124
O14 -0.01462 0.08587 0.01284
O15 -0.00194 -0.00126 0.00424
O16 0.00579 0.01020 -0.00183
O17 0.00106 0.00647 0.00407
O18 -0.05063 -0.04854 -0.00016
O19 0.00802 -0.00536 0.00244
O20 -0.00395 0.00164 0.00527
O21 -0.00995 0.00106 0.00378
O22 -0.00764 0.00236 0.01729
O23 0.00504 0.00004 0.00299
O24 0.00064 0.00026 -0.00877
O25 0.00238 -0.00269 0.01435
O26 0.23077 -0.14344 0.51085
O27 0.00076 0.00109 -0.00217
O28 0.00328 -0.00747 0.00224
O29 -0.00251 0.01016 0.00636
O30 0.01950 0.03041 -0.01785
O31 0.00155 -0.00702 -0.00494
O32 -0.01309 -0.03521 0.00167
O33 -0.05087 0.01181 -0.02304
O34 -0.00179 -0.00148 -0.00155
O35 0.04229 -0.01431 0.00862
O36 -0.00238 0.00371 0.00502
O37 -0.00005 0.00385 -0.00186
O38 0.00474 -0.00251 0.01806
O39 -0.00002 -0.00107 0.00262
O40 -0.00515 0.00160 -0.01242
O41 -0.00324 -0.00029 0.00508
O42 0.00068 -0.00211 -0.00246
V1 -0.00110 -0.00589 0.00077
V2 -0.01780 -0.00744 -0.00067
V3 -0.00197 0.00675 0.00531
V4 -0.21413 0.13573 -0.44077
V5 -0.00094 -0.00642 -0.00780
V6 0.00358 0.00568 -0.00109
V7 0.00272 -0.00141 -0.01123
V8 0.00254 -0.00305 -0.00162
V9 0.00063 0.00123 -0.00894
V10 0.03098 -0.02139 0.01315
V11 -0.01998 0.01625 -0.01027
V12 0.00032 -0.00145 0.00603
Nb1 -0.01517 0.01017 0.05923
Nb2 -0.00092 -0.00139 -0.01754
Nb3 0.00389 0.02049 -0.00706
Nb4 0.01100 -0.04023 0.00320
Sn1 -0.00150 0.00106 0.01447
Sn2 0.00784 0.02482 -0.01302

O27 moved by 0.01500 -0.00001 0.00001
O1 0.00256 0.06743 0.02243
O2 -0.00281 -0.00467 -0.00111
O3 0.00551 0.06801 0.01695
O4 0.01075 -0.00304 0.00483
O5 0.05286 -0.01090 -0.00205
O6 0.00250 0.00629 -0.00133
O7 0.05205 -0.00704 0.00324
O8 -0.00167 0.00990 0.00853
O9 0.00166 0.00589 -0.00100
O10 0.00818 -0.00746 0.00048
O11 0.00216 0.00291 0.00386
O12 -0.00102 -0.00431 0.00312
O13 0.00299 0.00134 0.00035
O14 -0.00193 0.00492 -0.00436
O15 -0.00492 -0.00809 0.00388
O16 0.00112 0.00470 -0.00627
O17 0.00085 0.00803 -0.00124
O18 0.00586 -0.00133 0.00266
O19 -0.00138 -0.00038 -0.00333
O20 -0.00507 -0.00081 0.00363
O21 -0.00184 0.00067 0.00316
O22 -0.00018 -0.00130 -0.00272
O23 -0.03144 0.01192 -0.05031
O24 0.00816 -0.00388 -0.00090
O25 -0.00655 0.00043 -0.00632
O26 -0.00411 0.00230 0.00370
O27 -0.27927 -0.20871 0.12306
O28 0.00455 -0.00561 0.00020
O29 -0.00263 0.00431 0.00295
O30 -0.00594 -0.00193 -0.00376
O31 -0.00032 -0.00166 0.00221
O32 0.00640 0.00210 0.00080
O33 0.00668 -0.00151 -0.00262
O34 0.00739 -0.00582 -0.02120
O35 -0.00552 0.00171 0.00324
O36 -0.00990 0.00369 0.01634
O37 -0.00273 0.00425 -0.01094
O38 0.00173 -0.00069 -0.00496
O39 -0.02475 0.01075 -0.03829
O40 0.00260 0.00106 0.00023
O41 0.00187 0.00184 0.00047
O42 0.00096 -0.00069 0.00117
V1 0.12601 0.06263 -0.04595
V2 0.00663 -0.00251 0.00412
V3 0.12078 0.07326 -0.04785
V4 -0.00328 -0.00706 -0.00624
V5 0.00165 -0.00199 0.00284
V6 0.00517 0.00967 -0.00454
V7 -0.00206 -0.00387 -0.00313
V8 0.02066 -0.00573 0.01074
V9 -0.00091 -0.00005 0.00068
V10 -0.00423 -0.00748 -0.00138
V11 -0.00015 0.00194 -0.00146
V12 -0.00235 0.00403 -0.01202
Nb1 -0.02474 -0.08483 0.00102
Nb2 0.03299 -0.00388 0.01920
Nb3 -0.01944 0.01135 0.00047
Nb4 -0.00310 -0.00517 0.02406
Sn1 -0.05094 0.01358 -0.01266
Sn2 0.00193 0.00142 0.00327

O27 moved by -0.01500 0.00001 -0.00001
O1 -0.00475 -0.06782 -0.02100
O2 -0.01217 -0.00023 -0.00424
O3 -0.00173 -0.06882 -0.02342
O4 0.00204 0.00216 0.00174
O5 -0.05081 0.00796 -0.00194
O6 -0.00072 -0.00894 -0.00388
O7 -0.05300 0.01090 0.00202
O8 -0.00428 -0.00531 0.00461
O9 -0.00247 -0.00338 -0.00370
O10 0.00327 0.00418 -0.00473
O11 -0.00249 -0.00463 -0.00049
O12 -0.00457 0.00701 0.00024
O13 -0.00253 -0.00350 0.00118
O14 -0.00559 0.00497 -0.00084
O15 0.00243 0.00648 0.00131
O16 -0.00410 0.00555 -0.00215
O17 0.00308 -0.00551 -0.00149
O18 0.00556 -0.00182 0.00302
O19 -0.00087 0.00049 -0.00346
O20 0.00742 -0.00172 -0.01061
O21 -0.00147 -0.00004 0.00345
O22 -0.00413 0.00196 0.01492
O23 0.03525 -0.01190 0.05073
O24 -0.00288 -0.00113 -0.00319
O25 0.00469 -0.00238 0.00719
O26 -0.00401 0.00158 0.00679
O27 0.27838 0.20812 -0.12524
O28 0.00032 -0.00650 0.00427
O29 -0.00306 -0.01143 0.00097
O30 -0.00708 -0.00290 -0.00358
O31 0.00527 0.01194 -0.00233
O32 0.00092 0.00330 0.00527
O33 0.00914 -0.00264 -0.00196
O34 0.00483 -0.00272 -0.00751
O35 -0.00364 0.00224 0.00307
O36 -0.00095 0.00538 0.00749
O37 0.00004 0.00381 -0.00651
O38 0.00186 -0.00164 -0.00127
O39 0.02944 -0.01597 0.05481
O40 -0.00845 0.00412 -0.00041
O41 -0.00063 -0.00056 0.00020
O42 0.00102 0.00426 0.00093
V1 -0.12869 -0.07494 0.04898
V2 0.01034 0.00576 0.00182
V3 -0.11805 -0.05531 0.04058
V4 -0.00125 -0.00022 -0.00776
V5 0.00165 -0.00634 0.00214
V6 0.00488 -0.00418 0.01007
V7 0.00026 0.00670 0.00316
V8 -0.01982 0.00347 -0.01058
V9 -0.00270 -0.00290 -0.00311
V10 -0.00189 0.00650 0.00375
V11 -0.00118 -0.00051 -0.00546
V12 -0.00339 -0.01005 -0.00112
Nb1 0.02395 0.07804 -0.00679
Nb2 -0.03483 0.00655 -0.01428
Nb3 -0.00180 0.00572 -0.02054
Nb4 0.01227 -0.01083 0.00659
Sn1 0.05032 -0.01081 0.01440
Sn2 0.00137 -0.00162 -0.00211

O27 moved by 0.00549 0.01396 -0.00002
O1 0.01391 0.08561 0.01981
O2 -0.00397 -0.00680 -0.00080
O3 0.01598 0.08745 0.01515
O4 0.00893 -0.00572 0.00512
O5 0.06322 -0.02825 0.00558
O6 0.00325 0.00796 -0.00172
O7 0.06195 -0.02474 0.01116
O8 -0.00110 0.01175 0.00869
O9 0.00230 0.00744 -0.00087
O10 0.00374 -0.00351 0.00066
O11 0.00305 0.00415 0.00454
O12 -0.00479 -0.00072 0.00442
O13 0.00367 0.00199 0.00017
O14 -0.00152 0.00479 -0.00470
O15 -0.00546 -0.01153 0.00244
O16 0.00107 0.00404 -0.00624
O17 0.00109 0.01064 -0.00123
O18 0.00632 -0.00039 0.00289
O19 -0.00012 -0.00081 -0.00259
O20 -0.00820 0.00231 0.00126
O21 -0.00313 0.00131 0.00330
O22 0.00087 -0.00200 -0.00547
O23 -0.03053 0.01540 -0.06151
O24 0.00890 -0.00438 -0.00088
O25 -0.00873 0.00104 -0.00927
O26 -0.00408 0.00243 0.00343
O27 -0.29687 -0.30537 0.15317
O28 0.00508 -0.00611 -0.00027
O29 -0.00236 0.00692 0.00324
O30 -0.00549 -0.00109 -0.00376
O31 -0.00069 -0.00536 0.00058
O32 0.00638 0.00153 0.00069
O33 0.00521 -0.00084 -0.00270
O34 0.00776 -0.00637 -0.02288
O35 -0.00431 0.00143 0.00389
O36 -0.01457 0.00793 0.01618
O37 -0.00309 0.00421 -0.01202
O38 0.00178 -0.00055 -0.00506
O39 -0.02323 0.01460 -0.04930
O40 0.00331 0.00056 -0.00018
O41 0.00210 0.00204 0.00053
O42 -0.00055 0.00731 0.00184
V1 0.11493 0.11084 -0.05580
V2 0.00566 -0.00344 0.00451
V3 0.11674 0.12198 -0.06172
V4 -0.00400 -0.00818 -0.00599
V5 0.00041 0.00034 0.00338
V6 0.01229 0.00322 -0.00433
V7 -0.00189 -0.00616 -0.00399
V8 0.02412 -0.00644 0.01722
V9 -0.00014 -0.00081 -0.00092
V10 -0.00402 -0.01018 -0.00174
V11 -0.00139 0.00381 0.00010
V12 0.00560 -0.00203 -0.01354
Nb1 -0.03199 -0.10646 0.00225
Nb2 0.03790 -0.00439 0.02910
Nb3 -0.02061 0.01271 0.00309
Nb4 -0.00387 -0.00398 0.02597
Sn1 -0.05939 0.01824 -0.01553
Sn2 0.00258 0.00061 0.00066

O27 moved by -0.00549 -0.01396 0.00002
O1 -0.01654 -0.08657 -0.01825
O2 -0.01099 0.00187 -0.00456
O3 -0.01180 -0.08757 -0.02171
O4 0.00387 0.00486 0.00143
O5 -0.06126 0.02623 -0.01003
O6 -0.00143 -0.01062 -0.00363
O7 -0.06273 0.02769 -0.00544
O8 -0.00488 -0.00715 0.00451
O9 -0.00335 -0.00484 -0.00419
O10 0.00765 0.00027 -0.00467
O11 -0.00333 -0.00587 -0.00110
O12 -0.00072 0.00333 -0.00100
O13 -0.00316 -0.00410 0.00134
O14 -0.00604 0.00520 -0.00049
O15 0.00295 0.00974 0.00263
O16 -0.00404 0.00623 -0.00217
O17 0.00288 -0.00805 -0.00146
O18 0.00501 -0.00281 0.00280
O19 -0.00220 0.00090 -0.00423
O20 0.01056 -0.00479 -0.00823
O21 -0.00016 -0.00070 0.00333
O22 -0.00514 0.00265 0.01768
O23 0.03437 -0.01545 0.06235
O24 -0.00365 -0.00061 -0.00323
O25 0.00706 -0.00305 0.01043
O26 -0.00404 0.00150 0.00682
O27 0.29610 0.30476 -0.15542
O28 -0.00020 -0.00603 0.00474
O29 -0.00352 -0.01442 0.00067
O30 -0.00757 -0.00370 -0.00362
O31 0.00583 0.01612 -0.00056
O32 0.00098 0.00388 0.00537
O33 0.01027 -0.00322 -0.00197
O34 0.00450 -0.00226 -0.00605
O35 -0.00457 0.00245 0.00253
O36 0.00361 0.00117 0.00790
O37 0.00021 0.00401 -0.00583
O38 0.00177 -0.00173 -0.00117
O39 0.02813 -0.01983 0.06571
O40 -0.00911 0.00458 -0.00006
O41 -0.00081 -0.00073 0.00013
O42 0.00256 -0.00378 0.00026
V1 -0.12316 -0.12637 0.06154
V2 0.01135 0.00668 0.00150
V3 -0.10862 -0.10083 0.05160
V4 -0.00036 0.00082 -0.00794
V5 0.00294 -0.00856 0.00190
V6 -0.00228 0.00226 0.00981
V7 0.00003 0.00895 0.00393
V8 -0.02313 0.00413 -0.01702
V9 -0.00341 -0.00221 -0.00148
V10 -0.00193 0.00927 0.00445
V11 -0.00011 -0.00261 -0.00735
V12 -0.01139 -0.00389 0.00026
Nb1 0.03135 0.09955 -0.00782
Nb2 -0.04005 0.00712 -0.02433
Nb3 -0.00080 0.00440 -0.02318
Nb4 0.01303 -0.01207 0.00474
Sn1 0.05871 -0.01544 0.01734
Sn2 0.00075 -0.00079 0.00049

O27 moved by 0.00575 -0.00143 0.01378
O1 0.00113 -0.00803 -0.00717
O2 -0.00756 -0.00171 -0.00311
O3 0.00415 -0.00890 -0.01147
O4 0.00647 0.00041 0.00287
O5 -0.00612 0.00788 -0.00822
O6 0.00069 -0.00246 -0.00323
O7 -0.00882 0.01114 -0.00355
O8 -0.00306 0.00109 0.00568
O9 -0.00121 0.00069 -0.00322
O10 0.00470 -0.00041 -0.00432
O11 -0.00104 -0.00128 0.00059
O12 -0.00430 0.00307 -0.00082
O13 0.00128 -0.00023 0.00058
O14 -0.00411 0.00483 -0.00234
O15 -0.00047 -0.00041 0.00667
O16 -0.00224 0.00514 -0.00382
O17 0.00210 -0.00091 -0.00107
O18 0.00575 -0.00152 0.00288
O19 -0.00178 0.00068 -0.00308
O20 0.00450 -0.00427 -0.00400
O21 -0.00103 0.00000 0.00338
O22 -0.00329 0.00077 0.00898
O23 -0.00806 -0.01330 0.00881
O24 0.00232 -0.00240 -0.00212
O25 0.00241 -0.00224 0.00536
O26 -0.00412 0.00199 0.00589
O27 0.02649 0.05021 -0.07748
O28 0.00200 -0.00608 0.00260
O29 -0.00290 -0.00488 0.00205
O30 -0.00656 -0.00236 -0.00362
O31 0.00371 0.00858 0.00593
O32 0.00284 0.00267 0.00348
O33 0.00853 -0.00232 -0.00217
O34 0.00562 -0.00404 -0.01250
O35 -0.00584 0.00266 0.00344
O36 -0.00163 0.00127 0.01044
O37 -0.00044 0.00375 -0.00658
O38 0.00174 -0.00111 -0.00244
O39 -0.00897 -0.01529 0.01466
O40 -0.00320 0.00269 0.00031
O41 0.00130 0.00127 0.00014
O42 0.00145 -0.00005 0.00062
V1 0.00249 -0.02027 0.04431
V2 0.00888 0.00217 0.00258
V3 0.00056 -0.01174 0.04390
V4 -0.00204 -0.00303 -0.00727
V5 0.00073 -0.00712 -0.00114
V6 0.00254 0.00432 0.00733
V7 -0.00130 0.00236 0.00118
V8 -0.00340 0.00175 -0.00552
V9 -0.00098 -0.00226 -0.00140
V10 -0.00372 0.00009 0.00195
V11 -0.00148 -0.00381 -0.00966
V12 -0.00545 -0.00160 -0.00124
Nb1 0.00384 0.00757 -0.00206
Nb2 -0.00822 0.00638 -0.00687
Nb3 -0.00899 0.00831 -0.01282
Nb4 0.00582 -0.00815 0.01338
Sn1 0.00598 -0.00067 0.00399
Sn2 0.00234 -0.00092 0.00030

O27 moved by -0.00575 0.00143 -0.01378
O1 -0.00353 0.00824 0.00907
O2 -0.00721 -0.00299 -0.00225
O3 -0.00015 0.00773 0.00457
O4 0.00617 -0.00146 0.00368
O5 0.00906 -0.01071 0.00411
O6 0.00100 -0.00013 -0.00188
O7 0.00700 -0.00736 0.00891
O8 -0.00274 0.00343 0.00718
O9 0.00035 0.00186 -0.00163
O10 0.00683 -0.00295 0.00053
O11 0.00064 -0.00042 0.00269
O12 -0.00136 -0.00031 0.00422
O13 -0.00090 -0.00200 0.00098
O14 -0.00343 0.00518 -0.00286
O15 -0.00203 -0.00136 -0.00135
O16 -0.00077 0.00509 -0.00457
O17 0.00183 0.00342 -0.00163
O18 0.00562 -0.00164 0.00282
O19 -0.00050 -0.00058 -0.00369
O20 -0.00218 0.00170 -0.00274
O21 -0.00232 0.00063 0.00326
O22 -0.00106 -0.00010 0.00327
O23 0.01081 0.01288 -0.00884
O24 0.00295 -0.00261 -0.00208
O25 -0.00419 0.00025 -0.00433
O26 -0.00400 0.00195 0.00413
O27 -0.02771 -0.05114 0.07558
O28 0.00286 -0.00602 0.00190
O29 -0.00292 -0.00242 0.00189
O30 -0.00651 -0.00241 -0.00379
O31 0.00134 0.00187 -0.00627
O32 0.00451 0.00268 0.00260
O33 0.00686 -0.00174 -0.00246
O34 0.00664 -0.00457 -0.01633
O35 -0.00288 0.00116 0.00289
O36 -0.00934 0.00795 0.01348
O37 -0.00231 0.00443 -0.01106
O38 0.00183 -0.00120 -0.00371
O39 0.01490 0.01035 0.00274
O40 -0.00264 0.00246 -0.00047
O41 0.00004 0.00007 0.00050
O42 0.00056 0.00352 0.00147
V1 0.00370 0.01708 -0.04652
V2 0.00824 0.00107 0.00327
V3 -0.00633 0.02084 -0.04653
V4 -0.00241 -0.00436 -0.00641
V5 0.00252 -0.00123 0.00618
V6 0.00713 0.00129 -0.00206
V7 -0.00051 0.00044 -0.00110
V8 0.00400 -0.00407 0.00573
V9 -0.00261 -0.00068 -0.00091
V10 -0.00220 -0.00102 0.00054
V11 0.00001 0.00535 0.00267
V12 -0.00006 -0.00440 -0.01194
Nb1 -0.00458 -0.01448 -0.00347
Nb2 0.00658 -0.00358 0.01147
Nb3 -0.01235 0.00875 -0.00735
Nb4 0.00335 -0.00788 0.01734
Sn1 -0.00664 0.00343 -0.00217
Sn2 0.00106 0.00071 0.00070

O28 moved by 0.01500 -0.00001 0.00001
O1 -0.00142 -0.00288 -0.00015
O2 -0.00792 -0.00279 -0.00214
O3 0.00261 -0.00047 -0.00458
O4 0.00831 0.00092 0.00635
O5 0.00326 -0.00206 -0.00121
O6 0.00681 -0.01165 -0.01307
O7 -0.00307 0.00407 0.00110
O8 -0.00193 0.00154 0.00415
O9 0.00144 0.00035 -0.00126
O10 0.00530 -0.00186 -0.00255
O11 -0.00144 -0.00052 -0.00059
O12 -0.00238 0.00121 0.00309
O13 -0.00012 -0.00275 0.00121
O14 -0.00385 0.00504 -0.00287
O15 -0.00072 -0.00142 0.00148
O16 0.00000 0.00641 -0.00054
O17 0.00172 -0.00119 -0.00219
O18 0.00516 -0.00195 0.00346
O19 -0.00360 0.00200 -0.00458
O20 0.00188 -0.00194 -0.00524
O21 0.00013 -0.00034 0.00425
O22 0.00322 -0.00566 -0.00224
O23 0.00031 0.00023 -0.00224
O24 0.00298 -0.00264 -0.00108
O25 0.00035 -0.00171 0.00114
O26 -0.00460 0.00170 0.00447
O27 0.00155 0.00157 -0.00213
O28 -0.06160 0.08114 0.00619
O29 -0.00182 -0.00397 0.00186
O30 -0.02650 0.00573 -0.00408
O31 0.00339 0.00432 -0.00033
O32 -0.01746 0.00241 0.00227
O33 0.00824 -0.00352 -0.00226
O34 0.00754 -0.00416 -0.01459
O35 -0.00478 0.00051 0.00299
O36 -0.00421 0.00465 0.01167
O37 0.00478 0.00641 -0.01397
O38 0.00206 -0.01207 0.00556
O39 0.00699 -0.00062 0.00469
O40 -0.00187 -0.00459 0.00788
O41 0.00309 0.00300 -0.00095
O42 0.00088 0.00228 0.00092
V1 0.00072 -0.00167 0.00154
V2 0.05708 -0.03383 0.00360
V3 -0.00348 0.00187 0.00366
V4 -0.00209 -0.00326 -0.00549
V5 0.00026 -0.00745 0.00897
V6 0.00525 0.00297 0.00383
V7 -0.00257 0.00175 0.00213
V8 -0.00547 -0.00097 -0.00095
V9 0.00058 0.00774 -0.00246
V10 -0.00468 0.00214 0.00014
V11 -0.00174 0.00355 -0.00401
V12 -0.00581 -0.00504 -0.00819
Nb1 -0.00464 0.00087 0.00680
Nb2 -0.00379 0.00544 0.00986
Nb3 0.02815 -0.02847 -0.01179
Nb4 0.00174 -0.01018 0.01389
Sn1 0.00281 0.00082 -0.00532
Sn2 0.00500 -0.00105 -0.00608

O28 moved by -0.01500 0.00001 -0.00001
O1 -0.00097 0.00306 0.00203
O2 -0.00693 -0.00195 -0.00321
O3 0.00138 -0.00080 -0.00229
O4 0.00432 -0.00194 0.00022
O5 -0.00041 -0.00072 -0.00294
O6 -0.00498 0.00918 0.00788
O7 0.00126 -0.00035 0.00430
O8 -0.00393 0.00300 0.00882
O9 -0.00212 0.00212 -0.00331
O10 0.00626 -0.00148 -0.00154
O11 0.00106 -0.00119 0.00390
O12 -0.00332 0.00157 0.00024
O13 0.00052 0.00054 0.00034
O14 -0.00366 0.00490 -0.00233
O15 -0.00177 -0.00019 0.00380
O16 -0.00298 0.00383 -0.00788
O17 0.00220 0.00369 -0.00054
O18 0.00626 -0.00119 0.00223
O19 0.00134 -0.00187 -0.00217
O20 0.00046 -0.00061 -0.00160
O21 -0.00345 0.00096 0.00237
O22 -0.00768 0.00627 0.01460
O23 0.00276 -0.00034 0.00204
O24 0.00232 -0.00238 -0.00304
O25 -0.00229 -0.00021 -0.00039
O26 -0.00355 0.00217 0.00587
O27 -0.00269 -0.00244 0.00016
O28 0.06642 -0.09303 -0.00176
O29 -0.00382 -0.00299 0.00210
O30 0.01352 -0.01039 -0.00325
O31 0.00150 0.00574 0.00007
O32 0.02472 0.00285 0.00381
O33 0.00747 -0.00061 -0.00229
O34 0.00469 -0.00436 -0.01404
O35 -0.00424 0.00337 0.00327
O36 -0.00665 0.00446 0.01205
O37 -0.00719 0.00164 -0.00338
O38 0.00164 0.00987 -0.01167
O39 -0.00174 -0.00452 0.01252
O40 -0.00408 0.00968 -0.00813
O41 -0.00182 -0.00170 0.00161
O42 0.00111 0.00126 0.00117
V1 0.00387 -0.00314 -0.00266
V2 -0.03942 0.03493 0.00208
V3 -0.00071 0.00883 -0.00711
V4 -0.00248 -0.00407 -0.00836
V5 0.00299 -0.00096 -0.00411
V6 0.00457 0.00258 0.00156
V7 0.00078 0.00109 -0.00204
V8 0.00607 -0.00127 0.00112
V9 -0.00420 -0.01064 0.00008
V10 -0.00142 -0.00319 0.00208
V11 0.00040 -0.00190 -0.00271
V12 0.00029 -0.00102 -0.00490
Nb1 0.00373 -0.00766 -0.01250
Nb2 0.00229 -0.00277 -0.00506
Nb3 -0.05002 0.04731 -0.00810
Nb4 0.00740 -0.00581 0.01678
Sn1 -0.00341 0.00193 0.00709
Sn2 -0.00165 0.00085 0.00710

O28 moved by 0.00549 0.01396 -0.00002
O1 -0.00015 0.01467 0.00595
O2 -0.00254 0.00385 -0.00514
O3 -0.00205 -0.01589 -0.00354
O4 0.00238 -0.01102 0.00274
O5 -0.00511 0.00041 -0.00566
O6 -0.04507 0.01170 0.06581
O7 0.01290 -0.00263 -0.00395
O8 -0.00673 0.00495 0.01506
O9 -0.00853 0.00490 -0.00644
O10 0.00863 0.00153 0.00294
O11 0.00299 -0.00159 0.00870
O12 -0.00366 0.00088 -0.00076
O13 -0.00072 0.00477 0.00018
O14 -0.00405 0.01219 -0.00032
O15 -0.00475 -0.01305 0.00291
O16 -0.00222 -0.00672 -0.00123
O17 0.00313 0.01421 0.00287
O18 0.01020 0.00361 -0.00031
O19 0.00903 -0.00552 -0.00631
O20 -0.00314 0.00214 0.00595
O21 -0.00812 0.00148 -0.00045
O22 -0.04907 0.01338 0.07485
O23 0.00456 -0.00034 0.00670
O24 0.00192 -0.00280 -0.00418
O25 -0.00803 0.00265 -0.00306
O26 -0.00209 0.00540 0.00516
O27 0.00057 0.00011 -0.00162
O28 0.06004 -0.50117 -0.03340
O29 -0.00508 -0.00340 0.00270
O30 0.04419 0.05056 -0.00031
O31 0.00044 0.00822 0.00119
O32 0.05636 0.04992 0.00575
O33 0.00569 0.00669 -0.00309
O34 0.00693 -0.00596 -0.01346
O35 -0.00610 0.01162 0.00237
O36 -0.00533 0.00335 0.01352
O37 -0.00046 0.00083 -0.00958
O38 -0.01882 0.01376 -0.06206
O39 0.00552 -0.00520 0.00769
O40 -0.02352 0.01487 -0.05745
O41 0.00025 -0.00053 0.00050
O42 0.00137 0.00518 0.00273
V1 0.00431 -0.01089 -0.00622
V2 -0.01051 0.22053 0.00846
V3 -0.01066 0.01945 0.00428
V4 -0.00461 -0.01287 -0.01057
V5 -0.00351 0.00942 0.00585
V6 0.00086 -0.00451 -0.00393
V7 0.00152 -0.00520 -0.00554
V8 -0.00186 0.00327 -0.00083
V9 -0.02220 -0.06047 0.00744
V10 0.00457 -0.01022 0.00527
V11 0.00684 -0.01191 -0.00041
V12 -0.00024 0.00068 -0.00860
Nb1 0.02374 -0.01535 -0.04579
Nb2 0.02179 -0.01289 -0.03669
Nb3 -0.03158 0.18721 -0.00117
Nb4 0.00420 -0.00632 0.01143
Sn1 -0.00321 0.00734 0.03038
Sn2 -0.00118 0.01070 0.03265

O28 moved by -0.00549 -0.01396 0.00002
O1 -0.00227 -0.01450 -0.00413
O2 -0.01217 -0.00851 -0.00022
O3 0.00605 0.01475 -0.00330
O4 0.01004 0.00994 0.00361
O5 0.00802 -0.00320 0.00151
O6 0.04619 -0.01456 -0.07011
O7 -0.01453 0.00652 0.00930
O8 0.00097 -0.00045 -0.00226
O9 0.00749 -0.00231 0.00135
O10 0.00304 -0.00489 -0.00620
O11 -0.00336 -0.00012 -0.00540
O12 -0.00200 0.00186 0.00422
O13 0.00112 -0.00698 0.00138
O14 -0.00356 -0.00192 -0.00485
O15 0.00225 0.01129 0.00233
O16 -0.00054 0.01694 -0.00690
O17 0.00082 -0.01170 -0.00554
O18 0.00111 -0.00681 0.00599
O19 -0.01140 0.00548 -0.00041
O20 0.00539 -0.00464 -0.01263
O21 0.00471 -0.00086 0.00706
O22 0.04533 -0.01260 -0.06346
O23 -0.00149 0.00023 -0.00690
O24 0.00334 -0.00218 -0.00004
O25 0.00641 -0.00467 0.00433
O26 -0.00613 -0.00147 0.00433
O27 -0.00175 -0.00097 -0.00035
O28 -0.05502 0.48674 0.03839
O29 -0.00097 -0.00451 0.00121
O30 -0.05608 -0.05400 -0.00702
O31 0.00485 0.00296 -0.00138
O32 -0.04981 -0.04542 0.00027
O33 0.00973 -0.01079 -0.00157
O34 0.00543 -0.00281 -0.01569
O35 -0.00273 -0.00773 0.00397
O36 -0.00578 0.00594 0.01073
O37 -0.00266 0.00751 -0.00836
O38 0.02190 -0.01612 0.05480
O39 0.00044 -0.00013 0.01015
O40 0.01811 -0.00968 0.05808
O41 0.00104 0.00179 0.00017
O42 0.00069 -0.00197 -0.00067
V1 0.00031 0.00610 0.00517
V2 0.02333 -0.19820 -0.00068
V3 0.00619 -0.00892 -0.00797
V4 0.00030 0.00531 -0.00285
V5 0.00696 -0.01762 -0.00078
V6 0.00865 0.01030 0.00892
V7 -0.00331 0.00802 0.00556
V8 0.00248 -0.00567 0.00105
V9 0.01863 0.05738 -0.00968
V10 -0.01051 0.00964 -0.00249
V11 -0.00822 0.01296 -0.00692
V12 -0.00504 -0.00642 -0.00461
Nb1 -0.02429 0.00844 0.04029
Nb2 -0.02362 0.01567 0.04125
Nb3 0.01413 -0.18712 -0.02131
Nb4 0.00476 -0.00998 0.01928
Sn1 0.00260 -0.00481 -0.02844
Sn2 0.00451 -0.01058 -0.03165

O28 moved by 0.00575 -0.00143 0.01378
O1 -0.00124 -0.00049 0.00085
O2 -0.00736 -0.00257 -0.00226
O3 0.00228 0.00140 -0.00307
O4 0.01219 0.00057 0.00872
O5 0.00179 -0.00170 -0.00153
O6 0.00306 0.00483 -0.00960
O7 -0.00610 0.00118 0.00621
O8 -0.00323 0.00247 0.00705
O9 -0.00022 0.00119 -0.00253
O10 0.00557 -0.00195 -0.00241
O11 -0.00008 -0.00082 0.00245
O12 -0.00173 0.00094 0.00529
O13 0.00044 -0.00155 0.00052
O14 -0.00409 0.00667 -0.00232
O15 -0.00092 0.00084 0.00288
O16 0.00521 0.00578 0.00347
O17 0.00191 0.00047 -0.00147
O18 0.00553 -0.00191 0.00340
O19 -0.00508 0.00021 -0.00159
O20 0.00093 -0.00115 -0.00294
O21 -0.00062 -0.00038 0.00405
O22 0.00176 0.00310 -0.00118
O23 0.00160 -0.00003 0.00054
O24 0.00363 -0.00288 0.00116
O25 -0.00053 -0.00113 0.00056
O26 -0.00424 0.00165 0.00460
O27 -0.00170 -0.00141 -0.00044
O28 -0.02666 0.04413 -0.04042
O29 -0.00257 -0.00401 0.00150
O30 -0.01481 0.00167 -0.00546
O31 0.00284 0.00465 -0.00062
O32 -0.00362 0.00323 0.00235
O33 0.00755 -0.00267 -0.00257
O34 0.00749 -0.00457 -0.01587
O35 -0.00446 0.00115 0.00285
O36 -0.00429 0.00437 0.01075
O37 -0.00144 0.00489 -0.01127
O38 0.00359 -0.02077 -0.00705
O39 0.00244 -0.00192 0.00609
O40 -0.00320 -0.00895 -0.00596
O41 -0.00002 0.00007 0.00069
O42 0.00079 0.00353 0.00135
V1 0.00254 -0.00141 -0.00145
V2 0.02976 -0.02297 0.04008
V3 0.00348 0.00343 -0.00125
V4 -0.00156 -0.00415 -0.00735
V5 0.00581 -0.00602 0.00302
V6 0.00530 0.00218 0.00225
V7 -0.00130 0.00246 -0.00097
V8 -0.00071 -0.00118 0.00298
V9 -0.00096 0.00193 -0.00134
V10 -0.00358 0.00049 0.00193
V11 -0.00150 0.00207 -0.00285
V12 -0.00887 -0.00612 -0.00933
Nb1 -0.00103 -0.00424 -0.00221
Nb2 -0.00187 0.00127 0.00330
Nb3 0.00354 -0.00234 0.01641
Nb4 -0.00178 -0.01147 0.01260
Sn1 -0.00117 0.00460 -0.00542
Sn2 0.00152 0.00334 -0.00717

O28 moved by -0.00575 0.00143 -0.01378
O1 -0.00116 0.00065 0.00101
O2 -0.00749 -0.00219 -0.00310
O3 0.00173 -0.00254 -0.00378
O4 0.00052 -0.00161 -0.00205
O5 0.00108 -0.00110 -0.00263
O6 -0.00126 -0.00740 0.00426
O7 0.00426 0.00255 -0.00075
O8 -0.00262 0.00207 0.00591
O9 -0.00051 0.00129 -0.00213
O10 0.00601 -0.00138 -0.00174
O11 -0.00031 -0.00088 0.00084
O12 -0.00393 0.00183 -0.00188
O13 -0.00004 -0.00066 0.00103
O14 -0.00342 0.00322 -0.00289
O15 -0.00159 -0.00258 0.00237
O16 -0.00830 0.00447 -0.01204
O17 0.00201 0.00206 -0.00124
O18 0.00591 -0.00121 0.00230
O19 0.00285 -0.00011 -0.00519
O20 0.00141 -0.00139 -0.00388
O21 -0.00273 0.00102 0.00257
O22 -0.00623 -0.00244 0.01362
O23 0.00148 -0.00009 -0.00073
O24 0.00164 -0.00213 -0.00534
O25 -0.00137 -0.00080 0.00028
O26 -0.00393 0.00220 0.00579
O27 0.00052 0.00052 -0.00152
O28 0.03159 -0.05623 0.04480
O29 -0.00320 -0.00328 0.00246
O30 0.00174 -0.00635 -0.00195
O31 0.00218 0.00580 0.00037
O32 0.01098 0.00199 0.00379
O33 0.00838 -0.00154 -0.00194
O34 0.00476 -0.00407 -0.01297
O35 -0.00478 0.00282 0.00336
O36 -0.00665 0.00483 0.01319
O37 -0.00121 0.00328 -0.00630
O38 -0.00008 0.01891 0.00094
O39 0.00304 -0.00327 0.01134
O40 -0.00266 0.01393 0.00566
O41 0.00131 0.00124 -0.00004
O42 0.00119 0.00007 0.00075
V1 0.00205 -0.00335 0.00035
V2 -0.01224 0.02327 -0.03414
V3 -0.00764 0.00719 -0.00233
V4 -0.00305 -0.00316 -0.00653
V5 -0.00259 -0.00229 0.00197
V6 0.00456 0.00335 0.00317
V7 -0.00049 0.00034 0.00105
V8 0.00131 -0.00112 -0.00279
V9 -0.00264 -0.00479 -0.00106
V10 -0.00264 -0.00131 0.00043
V11 0.00028 -0.00069 -0.00403
V12 0.00336 0.00002 -0.00387
Nb1 0.00013 -0.00261 -0.00337
Nb2 0.00036 0.00144 0.00138
Nb3 -0.02516 0.02210 -0.03636
Nb4 0.01092 -0.00449 0.01814
Sn1 0.00056 -0.00177 0.00721
Sn2 0.00183 -0.00362 0.00818

O29 moved by 0.01500 -0.00001 0.00001
O1 -0.00087 0.00159 0.00157
O2 -0.00774 -0.00239 -0.00268
O3 0.00175 -0.00247 -0.00288
O4 0.00758 0.00062 0.00336
O5 0.00089 -0.00090 -0.00208
O6 0.00341 -0.00103 0.00056
O7 -0.00096 0.00163 0.00280
O8 -0.00355 0.00249 0.00846
O9 -0.00050 0.00456 0.00281
O10 0.00629 -0.00176 -0.00074
O11 0.00100 -0.00148 0.00347
O12 -0.00366 0.00157 -0.00096
O13 -0.00581 0.00739 0.00900
O14 -0.00370 0.00557 -0.00248
O15 -0.00090 0.00326 0.00380
O16 -0.00114 0.00477 -0.00482
O17 0.00191 0.00158 -0.00177
O18 0.00562 -0.00201 0.00247
O19 0.00245 -0.00120 -0.00289
O20 0.00120 -0.00109 -0.00348
O21 -0.00227 0.00057 0.00202
O22 -0.00175 0.00064 0.00541
O23 0.00184 0.00010 0.00024
O24 0.00287 -0.00240 -0.00159
O25 -0.00211 -0.00049 -0.00130
O26 -0.00389 0.00160 0.00465
O27 -0.00038 -0.00007 -0.00100
O28 0.00342 -0.00858 0.00193
O29 -0.07350 -0.00018 0.01708
O30 -0.00383 -0.00112 -0.00352
O31 0.00021 0.00529 -0.00058
O32 0.00366 0.00236 0.00316
O33 -0.00493 -0.02147 -0.01552
O34 0.00311 -0.00546 -0.01120
O35 -0.00331 0.00184 0.00327
O36 0.00011 0.00767 0.00076
O37 0.00809 0.00766 0.00278
O38 0.00617 -0.00126 -0.00390
O39 -0.00129 -0.00600 0.00748
O40 -0.00312 0.00241 0.00040
O41 -0.00249 -0.00199 0.00280
O42 0.00136 -0.00115 0.00065
V1 0.00223 -0.00388 -0.00137
V2 0.00043 0.00312 0.00182
V3 -0.00141 0.00638 -0.00121
V4 -0.00176 -0.00365 -0.00751
V5 0.00012 -0.00335 -0.00769
V6 0.00439 0.00438 0.00225
V7 0.00226 0.00301 -0.00077
V8 0.02284 0.01530 -0.00387
V9 -0.00414 -0.00153 -0.00162
V10 0.06428 -0.01852 -0.00995
V11 -0.00330 0.00022 -0.00092
V12 -0.00599 -0.00139 -0.00064
Nb1 -0.00244 -0.00305 -0.01001
Nb2 -0.00079 -0.00172 0.00377
Nb3 -0.01118 0.00997 -0.00978
Nb4 0.00467 -0.00753 0.01520
Sn1 -0.00036 0.00030 0.00042
Sn2 -0.00109 0.00123 0.00430

O29 moved by -0.01500 0.00001 -0.00001
O1 -0.00158 -0.00150 0.00022
O2 -0.00704 -0.00236 -0.00270
O3 0.00227 0.00159 -0.00394
O4 0.00503 -0.00171 0.00319
O5 0.00201 -0.00192 -0.00211
O6 -0.00170 -0.00153 -0.00564
O7 -0.00069 0.00211 0.00262
O8 -0.00226 0.00204 0.00436
O9 -0.00074 -0.00183 -0.00825
O10 0.00530 -0.00159 -0.00305
O11 -0.00144 -0.00019 -0.00024
O12 -0.00197 0.00118 0.00447
O13 0.00596 -0.00956 -0.00732
O14 -0.00385 0.00438 -0.00272
O15 -0.00163 -0.00527 0.00141
O16 -0.00186 0.00549 -0.00357
O17 0.00203 0.00099 -0.00088
O18 0.00577 -0.00111 0.00324
O19 -0.00485 0.00132 -0.00391
O20 0.00109 -0.00144 -0.00324
O21 -0.00110 0.00008 0.00461
O22 -0.00260 0.00000 0.00690
O23 0.00125 -0.00024 -0.00042
O24 0.00237 -0.00260 -0.00267
O25 0.00046 -0.00157 0.00258
O26 -0.00427 0.00231 0.00538
O27 -0.00093 -0.00094 -0.00092
O28 0.00144 -0.00353 0.00257
O29 0.06702 -0.00440 -0.01129
O30 -0.00914 -0.00349 -0.00388
O31 0.00498 0.00580 0.00046
O32 0.00362 0.00283 0.00293
O33 0.02063 0.01778 0.01105
O34 0.00926 -0.00326 -0.01804
O35 -0.00564 0.00207 0.00305
O36 -0.01128 0.00158 0.02373
O37 -0.01136 0.00049 -0.02105
O38 -0.00251 -0.00101 -0.00220
O39 0.00722 0.00061 0.01053
O40 -0.00269 0.00272 -0.00065
O41 0.00394 0.00344 -0.00221
O42 0.00065 0.00471 0.00143
V1 0.00243 -0.00076 0.00032
V2 0.01657 0.00005 0.00398
V3 -0.00289 0.00426 -0.00275
V4 -0.00273 -0.00375 -0.00618
V5 0.00317 -0.00501 0.01314
V6 0.00530 0.00122 0.00302
V7 -0.00411 -0.00035 0.00085
V8 -0.02190 -0.01758 0.00398
V9 0.00052 -0.00139 -0.00070
V10 -0.06973 0.01410 0.01082
V11 0.00203 0.00102 -0.00643
V12 0.00057 -0.00465 -0.01274
Nb1 0.00205 -0.00408 0.00474
Nb2 -0.00096 0.00466 0.00066
Nb3 -0.01013 0.00721 -0.01038
Nb4 0.00444 -0.00848 0.01567
Sn1 -0.00036 0.00256 0.00149
Sn2 0.00454 -0.00153 -0.00337

O29 moved by 0.00549 0.01396 -0.00002
O1 0.00154 0.00723 0.00494
O2 -0.00743 0.00084 -0.00079
O3 0.00084 -0.01999 -0.00587
O4 0.00857 0.00231 0.00410
O5 0.00010 0.00055 -0.00116
O6 0.00465 -0.00485 -0.00514
O7 -0.00828 0.00460 0.00230
O8 -0.00304 0.00209 0.01168
O9 0.03209 -0.02190 0.05065
O10 0.00609 -0.00182 0.00967
O11 0.00535 -0.00403 0.00886
O12 -0.00531 0.00121 -0.00430
O13 0.04406 0.04431 -0.01251
O14 -0.00527 0.01640 -0.00128
O15 0.00076 0.01390 0.00587
O16 -0.00318 0.00352 -0.00508
O17 0.00197 -0.00171 -0.00440
O18 0.00304 -0.00542 0.00234
O19 0.00742 -0.00359 -0.00169
O20 -0.00030 0.00006 -0.00141
O21 -0.00061 -0.00183 0.00375
O22 -0.00054 0.00224 0.00214
O23 0.00122 0.00120 -0.00040
O24 0.00485 -0.00220 0.00411
O25 -0.00546 0.00277 -0.00959
O26 -0.00608 0.00222 -0.00607
O27 0.00639 0.00679 -0.00428
O28 0.00233 -0.00609 0.00202
O29 -0.02503 -0.45728 -0.18490
O30 -0.01013 -0.00698 -0.00443
O31 0.00205 0.02053 0.00219
O32 0.00420 0.00958 0.00196
O33 -0.06231 0.01506 -0.01445
O34 -0.00529 0.01214 0.01100
O35 0.00405 -0.00010 0.00405
O36 0.01301 0.00325 -0.01795
O37 0.02301 0.00153 0.02160
O38 0.00095 -0.00271 -0.00759
O39 -0.01852 0.01404 -0.02276
O40 -0.00409 0.00627 0.00258
O41 -0.00637 -0.00800 0.00649
O42 0.00154 -0.01149 0.00074
V1 -0.00069 -0.01255 -0.00285
V2 0.01084 0.00693 0.00817
V3 0.00471 0.00550 0.02436
V4 0.00423 -0.00823 -0.00362
V5 -0.00544 -0.00277 -0.02501
V6 0.00378 0.00840 -0.00719
V7 0.00169 0.01306 -0.00591
V8 0.01100 0.02282 -0.00563
V9 0.01764 -0.00603 0.00280
V10 0.01150 0.36752 0.17445
V11 -0.02472 -0.02219 0.00709
V12 -0.01045 0.00603 0.00837
Nb1 -0.03080 0.01476 -0.02389
Nb2 0.00201 -0.00990 0.00960
Nb3 -0.01216 -0.00158 -0.00816
Nb4 0.01220 -0.01673 0.00096
Sn1 0.00308 -0.00675 -0.00491
Sn2 -0.00127 0.00703 0.00436

O29 moved by -0.00549 -0.01396 0.00002
O1 -0.00408 -0.00751 -0.00347
O2 -0.00810 -0.00655 -0.00472
O3 0.00349 0.02164 -0.00045
O4 0.00404 -0.00373 0.00250
O5 0.00285 -0.00356 -0.00314
O6 -0.00320 0.00249 -0.00013
O7 0.00837 -0.00130 0.00334
O8 -0.00347 0.00284 0.00210
O9 -0.03427 0.02462 -0.05740
O10 0.00489 -0.00163 -0.01823
O11 -0.00597 0.00263 -0.00584
O12 0.00012 0.00145 0.00912
O13 -0.04344 -0.04613 0.01414
O14 -0.00213 -0.00828 -0.00419
O15 -0.00363 -0.01853 -0.00124
O16 0.00016 0.00713 -0.00332
O17 0.00203 0.00450 0.00212
O18 0.00914 0.00325 0.00349
O19 -0.01155 0.00423 -0.00555
O20 0.00328 -0.00303 -0.00631
O21 -0.00284 0.00267 0.00308
O22 -0.00368 -0.00186 0.01020
O23 0.00210 -0.00164 0.00051
O24 0.00002 -0.00266 -0.00943
O25 0.00497 -0.00543 0.01279
O26 -0.00158 0.00166 0.02094
O27 -0.00903 -0.00907 0.00288
O28 0.00248 -0.00593 0.00247
O29 0.02185 0.42326 0.17097
O30 -0.00338 0.00129 -0.00261
O31 0.00493 -0.00024 -0.00077
O32 0.00372 -0.00344 0.00398
O33 0.08272 -0.02119 0.01019
O34 0.01932 -0.02274 -0.04569
O35 -0.01843 0.00590 0.00165
O36 -0.02665 0.00747 0.04759
O37 -0.03095 0.00948 -0.04692
O38 0.00212 0.00061 0.00130
O39 0.02972 -0.02151 0.04765
O40 -0.00129 -0.00132 -0.00270
O41 0.00928 0.01085 -0.00630
O42 0.00037 0.01685 0.00154
V1 0.00589 0.00908 0.00183
V2 0.00714 -0.00391 -0.00202
V3 -0.01044 0.00555 -0.03272
V4 -0.01015 0.00183 -0.01281
V5 0.00965 -0.00627 0.03535
V6 0.00741 -0.00390 0.01508
V7 -0.00414 -0.01147 0.00573
V8 -0.01117 -0.03092 0.00675
V9 -0.02173 0.00301 -0.00546
V10 -0.02243 -0.33989 -0.15255
V11 0.02589 0.01838 -0.01789
V12 0.00568 -0.01259 -0.02430
Nb1 0.03169 -0.02388 0.01926
Nb2 -0.00511 0.01513 -0.00575
Nb3 -0.00980 0.01899 -0.01224
Nb4 -0.00376 0.00110 0.03230
Sn1 -0.00439 0.01087 0.00725
Sn2 0.00544 -0.00862 -0.00398

O29 moved by 0.00575 -0.00143 0.01378
O1 0.00054 0.00344 0.00246
O2 -0.00745 -0.00145 -0.00217
O3 0.00264 -0.00444 -0.00263
O4 0.00552 -0.00071 0.00370
O5 0.00063 -0.00088 -0.00173
O6 0.00471 -0.00240 -0.00391
O7 -0.00064 0.00174 0.00297
O8 -0.00364 0.00255 0.01064
O9 0.01120 0.01254 0.02232
O10 0.00625 -0.00167 0.00148
O11 0.00376 -0.00261 0.00767
O12 -0.00295 0.00105 0.00290
O13 0.01369 0.00683 -0.00909
O14 -0.00434 0.00850 -0.00205
O15 -0.00059 0.00452 0.00427
O16 -0.00210 0.00504 -0.00422
O17 0.00145 -0.00222 0.00016
O18 0.00474 -0.00279 0.00301
O19 0.00298 -0.00157 -0.00246
O20 -0.00029 -0.00058 -0.00079
O21 -0.00285 -0.00010 0.00528
O22 -0.00130 0.00060 0.00458
O23 0.00256 -0.00031 0.00178
O24 0.00330 -0.00230 0.00080
O25 -0.00241 -0.00018 -0.00245
O26 -0.00388 0.00134 0.00211
O27 -0.00026 -0.00010 -0.00086
O28 0.00274 -0.00635 0.00179
O29 -0.01623 -0.13961 -0.13705
O30 -0.00671 -0.00265 -0.00437
O31 0.00096 0.00542 -0.00185
O32 0.00352 0.00332 0.00272
O33 -0.01699 -0.00754 -0.01721
O34 0.00286 0.00335 -0.00914
O35 -0.00169 0.00131 0.00305
O36 -0.00862 0.00001 0.01268
O37 0.00673 0.00852 -0.00191
O38 0.00027 -0.00125 -0.00620
O39 0.00052 -0.00681 0.00652
O40 -0.00339 0.00319 -0.00057
O41 0.00179 0.00010 0.00648
O42 0.00057 0.00081 0.00127
V1 0.00216 -0.00477 -0.00332
V2 0.00683 0.00262 0.00810
V3 -0.00247 0.00717 -0.00076
V4 -0.00023 -0.00490 -0.00793
V5 -0.00424 -0.00707 -0.00614
V6 0.00525 0.00314 -0.00109
V7 -0.00022 0.00694 -0.01202
V8 0.00149 -0.02347 0.01949
V9 0.00160 -0.00215 0.00116
V10 0.01756 0.14375 0.12318
V11 -0.00552 -0.00310 0.00004
V12 -0.00102 -0.00233 -0.00808
Nb1 -0.01725 0.00176 -0.01542
Nb2 -0.00005 0.00019 0.00212
Nb3 -0.01133 0.00662 -0.00790
Nb4 0.00738 -0.01181 0.01005
Sn1 0.00015 0.00019 -0.00116
Sn2 0.00233 0.00154 -0.00035

O29 moved by -0.00575 0.00143 -0.01378
O1 -0.00292 -0.00323 -0.00060
O2 -0.00742 -0.00334 -0.00320
O3 0.00135 0.00328 -0.00423
O4 0.00711 -0.00033 0.00286
O5 0.00222 -0.00191 -0.00243
O6 -0.00297 -0.00021 -0.00126
O7 -0.00111 0.00201 0.00245
O8 -0.00225 0.00201 0.00240
O9 -0.01193 -0.00955 -0.02658
O10 0.00530 -0.00166 -0.00577
O11 -0.00416 0.00092 -0.00440
O12 -0.00272 0.00172 0.00049
O13 -0.01344 -0.00922 0.01072
O14 -0.00318 0.00137 -0.00316
O15 -0.00193 -0.00635 0.00095
O16 -0.00088 0.00521 -0.00418
O17 0.00249 0.00481 -0.00289
O18 0.00671 -0.00031 0.00269
O19 -0.00530 0.00168 -0.00432
O20 0.00266 -0.00199 -0.00610
O21 -0.00046 0.00073 0.00131
O22 -0.00308 0.00008 0.00771
O23 0.00052 0.00019 -0.00197
O24 0.00198 -0.00271 -0.00500
O25 0.00059 -0.00179 0.00341
O26 -0.00425 0.00253 0.00844
O27 -0.00094 -0.00080 -0.00109
O28 0.00212 -0.00577 0.00270
O29 0.01148 0.12939 0.14221
O30 -0.00629 -0.00213 -0.00297
O31 0.00411 0.00520 0.00162
O32 0.00378 0.00201 0.00336
O33 0.03296 0.00318 0.01270
O34 0.00946 -0.01207 -0.01981
O35 -0.00761 0.00269 0.00318
O36 -0.00239 0.00920 0.01134
O37 -0.00951 -0.00040 -0.01580
O38 0.00330 -0.00108 0.00004
O39 0.00506 0.00146 0.01106
O40 -0.00245 0.00199 0.00041
O41 -0.00056 0.00118 -0.00601
O42 0.00142 0.00280 0.00083
V1 0.00246 -0.00002 0.00222
V2 0.01019 0.00067 -0.00222
V3 -0.00176 0.00347 -0.00289
V4 -0.00438 -0.00241 -0.00605
V5 0.00755 -0.00119 0.01124
V6 0.00462 0.00238 0.00661
V7 -0.00162 -0.00422 0.01223
V8 -0.00078 0.02165 -0.01952
V9 -0.00530 -0.00075 -0.00356
V10 -0.02463 -0.14224 -0.12216
V11 0.00440 0.00448 -0.00710
V12 -0.00445 -0.00374 -0.00510
Nb1 0.01638 -0.00861 0.00976
Nb2 -0.00159 0.00259 0.00258
Nb3 -0.00988 0.01046 -0.01229
Nb4 0.00170 -0.00415 0.02075
Sn1 -0.00077 0.00263 0.00298
Sn2 0.00102 -0.00180 0.00137

O30 moved by 0.01500 -0.00001 0.00001
O1 -0.00146 -0.00585 -0.00123
O2 -0.00283 0.00230 -0.00211
O3 0.00440 0.00369 -0.00519
O4 0.00277 -0.00430 0.00366
O5 0.00322 -0.00203 -0.00194
O6 0.03943 -0.01192 -0.05532
O7 -0.00220 0.00392 0.00153
O8 0.00336 -0.00106 -0.00490
O9 0.00943 -0.00275 0.00540
O10 0.00892 0.00240 0.01505
O11 -0.00184 -0.00067 -0.00216
O12 -0.00195 0.00024 0.00563
O13 0.00454 0.00018 -0.00046
O14 -0.00449 0.01033 -0.00199
O15 -0.00172 -0.00197 0.00229
O16 0.00257 0.01052 -0.00083
O17 0.00155 -0.00103 -0.00188
O18 -0.00144 -0.00832 0.00581
O19 -0.00746 0.00090 -0.00371
O20 -0.00338 0.00081 0.00401
O21 0.00221 -0.00098 0.00632
O22 -0.00657 0.00219 0.01188
O23 0.00003 0.00042 -0.00127
O24 0.00315 -0.00216 -0.00034
O25 -0.00196 -0.00073 -0.00098
O26 -0.00884 0.00815 -0.01960
O27 0.00007 0.00051 -0.00118
O28 -0.01721 0.05521 0.00802
O29 -0.00003 -0.00797 0.00012
O30 -0.42314 -0.19540 -0.04728
O31 0.00220 0.00609 0.00017
O32 0.01622 0.02035 0.00179
O33 0.03813 0.00164 0.00079
O34 0.00782 -0.00451 -0.01543
O35 -0.01286 -0.00268 0.00328
O36 -0.00321 0.00238 0.01346
O37 -0.00023 0.00017 -0.01448
O38 0.01755 -0.00836 0.04875
O39 0.00494 -0.00195 0.00856
O40 -0.00454 0.00510 -0.00505
O41 0.00336 0.00249 -0.00148
O42 0.00298 -0.00156 0.00546
V1 0.00211 -0.00009 0.00118
V2 0.38147 0.17324 0.03777
V3 -0.00371 0.00010 -0.00157
V4 0.00595 -0.00619 0.00901
V5 0.00291 -0.00313 0.01083
V6 -0.00010 0.00134 -0.01181
V7 -0.00434 0.00259 0.00271
V8 -0.00476 0.00209 0.00111
V9 0.00032 -0.03001 0.00472
V10 -0.02659 0.00828 -0.00431
V11 0.00042 0.00091 -0.00115
V12 -0.00427 0.00634 -0.01579
Nb1 -0.02277 0.00894 0.03010
Nb2 0.00573 0.00018 -0.00430
Nb3 -0.01129 -0.02080 -0.01407
Nb4 -0.00046 -0.01290 0.01335
Sn1 -0.00041 -0.00099 0.00318
Sn2 0.00832 -0.00368 -0.02418

O30 moved by -0.01500 0.00001 -0.00001
O1 -0.00085 0.00623 0.00326
O2 -0.01251 -0.00745 -0.00321
O3 -0.00050 -0.00539 -0.00166
O4 0.00993 0.00346 0.00295
O5 -0.00042 -0.00075 -0.00214
O6 -0.03848 0.00963 0.05168
O7 0.00022 -0.00029 0.00391
O8 -0.00973 0.00581 0.01884
O9 -0.00974 0.00510 -0.00919
O10 0.00223 -0.00585 -0.02200
O11 0.00152 -0.00105 0.00558
O12 -0.00381 0.00260 -0.00248
O13 -0.00395 -0.00222 0.00193
O14 -0.00289 -0.00113 -0.00334
O15 -0.00071 0.00072 0.00301
O16 -0.00568 -0.00045 -0.00772
O17 0.00233 0.00348 -0.00099
O18 0.01338 0.00558 -0.00019
O19 0.00543 -0.00069 -0.00300
O20 0.00619 -0.00357 -0.01173
O21 -0.00559 0.00162 0.00018
O22 0.00245 -0.00162 -0.00020
O23 0.00304 -0.00052 0.00100
O24 0.00218 -0.00290 -0.00373
O25 -0.00033 -0.00107 0.00100
O26 0.00092 -0.00442 0.03287
O27 -0.00106 -0.00131 -0.00084
O28 0.02281 -0.06829 -0.00357
O29 -0.00529 0.00165 0.00374
O30 0.43541 0.20652 0.04427
O31 0.00237 0.00307 -0.00042
O32 -0.00827 -0.01357 0.00405
O33 -0.02043 -0.00590 -0.00517
O34 0.00432 -0.00384 -0.01289
O35 0.00293 0.00663 0.00300
O36 -0.00755 0.00662 0.00999
O37 -0.00185 0.00751 -0.00205
O38 -0.01417 0.00626 -0.05670
O39 -0.00020 -0.00292 0.00791
O40 -0.00131 0.00014 0.00554
O41 -0.00232 -0.00133 0.00221
O42 -0.00117 0.00585 -0.00327
V1 0.00235 -0.00487 -0.00241
V2 -0.39049 -0.18690 -0.03566
V3 -0.00032 0.01085 -0.00143
V4 -0.01131 -0.00052 -0.02450
V5 0.00032 -0.00544 -0.00656
V6 0.01087 0.00361 0.01876
V7 0.00274 0.00035 -0.00254
V8 0.00545 -0.00415 -0.00100
V9 -0.00426 0.02748 -0.00728
V10 0.01972 -0.00941 0.00611
V11 -0.00165 0.00096 -0.00510
V12 -0.00111 -0.01285 0.00274
Nb1 0.02191 -0.01580 -0.03742
Nb2 -0.00727 0.00244 0.01034
Nb3 -0.01015 0.03772 -0.00615
Nb4 0.00964 -0.00271 0.01751
Sn1 0.00006 0.00387 -0.00189
Sn2 -0.00537 0.00340 0.02602

O30 moved by 0.00549 0.01396 -0.00002
O1 -0.00179 -0.00619 -0.00105
O2 0.00003 0.00468 -0.00187
O3 0.00425 0.00337 -0.00495
O4 0.00198 -0.00224 0.00153
O5 0.00273 -0.00128 -0.00213
O6 0.03530 -0.02162 -0.06333
O7 -0.00189 0.00487 0.00141
O8 0.00585 -0.00241 -0.00932
O9 0.00935 -0.00320 0.00463
O10 0.01533 0.00608 0.03810
O11 -0.00146 -0.00112 -0.00245
O12 -0.00234 0.00007 0.00443
O13 -0.00095 -0.00475 0.00162
O14 -0.00504 0.01437 -0.00165
O15 -0.00153 0.00248 0.00369
O16 0.00408 0.01185 -0.00053
O17 0.00131 -0.00254 -0.00216
O18 -0.00463 -0.01195 0.00580
O19 -0.00768 0.00098 -0.00171
O20 -0.00587 0.00193 0.00806
O21 0.00255 -0.00129 0.00660
O22 -0.00728 0.00294 0.01299
O23 -0.00032 0.00079 -0.00132
O24 0.00326 -0.00150 -0.00048
O25 -0.00402 0.00035 -0.00396
O26 -0.00911 0.00743 -0.03551
O27 0.00021 0.00127 -0.00111
O28 0.00240 0.06581 0.01043
O29 -0.00044 -0.00899 0.00026
O30 -0.34193 -0.29145 -0.02419
O31 0.00160 0.01052 0.00123
O32 0.02221 0.03083 0.00177
O33 0.03144 -0.00113 0.00070
O34 0.00720 -0.00382 -0.01499
O35 -0.02735 0.01743 -0.00451
O36 -0.00487 0.00372 0.01161
O37 -0.00319 0.00334 -0.00960
O38 0.01146 -0.01700 0.05831
O39 0.00481 -0.00135 0.00816
O40 -0.00452 0.00569 -0.00588
O41 0.00149 0.00064 -0.00045
O42 0.00320 -0.01181 0.00166
V1 0.00276 -0.00101 0.00093
V2 0.28364 0.19008 0.02681
V3 -0.00377 -0.00147 -0.00131
V4 0.00998 -0.00815 0.01838
V5 0.00516 -0.00472 0.00366
V6 -0.00754 0.01092 -0.02253
V7 -0.00396 0.00487 0.00248
V8 -0.00155 -0.00151 0.00102
V9 0.01232 0.03672 -0.00822
V10 -0.01989 0.01089 -0.00528
V11 0.01388 -0.00283 0.00021
V12 -0.00081 0.00806 -0.00742
Nb1 -0.02446 0.01140 0.03414
Nb2 0.00896 -0.00341 -0.00615
Nb3 -0.01483 -0.03206 -0.01592
Nb4 -0.00101 -0.01614 0.01257
Sn1 -0.00176 -0.00518 0.00423
Sn2 0.00708 -0.00228 -0.02749

O30 moved by -0.00549 -0.01396 0.00002
O1 -0.00056 0.00645 0.00302
O2 -0.01522 -0.00975 -0.00344
O3 -0.00031 -0.00491 -0.00191
O4 0.01072 0.00143 0.00506
O5 0.00012 -0.00150 -0.00195
O6 -0.03388 0.01947 0.05944
O7 -0.00018 -0.00113 0.00406
O8 -0.01212 0.00712 0.02305
O9 -0.00980 0.00560 -0.00870
O10 -0.00408 -0.00945 -0.04431
O11 0.00113 -0.00060 0.00583
O12 -0.00342 0.00276 -0.00129
O13 0.00140 0.00254 -0.00009
O14 -0.00237 -0.00505 -0.00365
O15 -0.00089 -0.00367 0.00161
O16 -0.00712 -0.00166 -0.00800
O17 0.00258 0.00491 -0.00071
O18 0.01638 0.00909 -0.00016
O19 0.00570 -0.00083 -0.00499
O20 0.00862 -0.00468 -0.01569
O21 -0.00591 0.00193 -0.00007
O22 0.00345 -0.00244 -0.00166
O23 0.00337 -0.00089 0.00101
O24 0.00208 -0.00354 -0.00357
O25 0.00186 -0.00223 0.00419
O26 0.00132 -0.00358 0.04828
O27 -0.00121 -0.00205 -0.00090
O28 0.00202 -0.07806 -0.00597
O29 -0.00492 0.00280 0.00367
O30 0.34672 0.28488 0.02141
O31 0.00301 -0.00141 -0.00152
O32 -0.01324 -0.02225 0.00380
O33 -0.01461 -0.00295 -0.00540
O34 0.00490 -0.00459 -0.01337
O35 0.01781 -0.01330 0.01093
O36 -0.00592 0.00536 0.01183
O37 0.00116 0.00446 -0.00688
O38 -0.00781 0.01515 -0.06599
O39 -0.00014 -0.00348 0.00837
O40 -0.00121 -0.00055 0.00657
O41 -0.00046 0.00049 0.00120
O42 -0.00136 0.01579 0.00041
V1 0.00171 -0.00390 -0.00209
V2 -0.28676 -0.19478 -0.02349
V3 -0.00018 0.01220 -0.00176
V4 -0.01500 0.00135 -0.03353
V5 -0.00199 -0.00382 0.00050
V6 0.01794 -0.00566 0.02920
V7 0.00235 -0.00187 -0.00232
V8 0.00228 -0.00069 -0.00090
V9 -0.01426 -0.03326 0.00454
V10 0.01357 -0.01217 0.00728
V11 -0.01524 0.00501 -0.00671
V12 -0.00452 -0.01454 -0.00545
Nb1 0.02359 -0.01821 -0.04096
Nb2 -0.01070 0.00611 0.01225
Nb3 -0.00785 0.04818 -0.00445
Nb4 0.01014 0.00041 0.01830
Sn1 0.00137 0.00795 -0.00302
Sn2 -0.00406 0.00200 0.02909

O30 moved by 0.00575 -0.00143 0.01378
O1 -0.00148 -0.00179 0.00044
O2 -0.00502 -0.00020 -0.00222
O3 0.00280 0.00089 -0.00352
O4 0.00557 -0.00391 0.00488
O5 0.00250 -0.00202 -0.00175
O6 0.00091 -0.01275 -0.02514
O7 -0.00161 0.00257 0.00225
O8 -0.00351 0.00221 0.00733
O9 0.00240 0.00057 0.00041
O10 0.00915 0.00600 0.00109
O11 -0.00076 -0.00094 0.00211
O12 -0.00160 0.00073 0.00597
O13 0.00292 0.00039 -0.00034
O14 -0.00334 0.00310 -0.00262
O15 -0.00136 0.00014 0.00304
O16 -0.00017 0.00715 -0.00281
O17 0.00164 0.00063 -0.00128
O18 0.00600 -0.00187 0.00497
O19 -0.00501 0.00202 -0.00185
O20 -0.00115 0.00005 0.00085
O21 0.00008 -0.00020 0.00481
O22 -0.00384 0.00122 0.00844
O23 0.00131 -0.00006 0.00035
O24 0.00298 -0.00271 0.00000
O25 -0.00089 -0.00106 0.00027
O26 -0.00630 -0.00256 0.01215
O27 -0.00052 -0.00035 -0.00093
O28 -0.00636 0.01608 0.00263
O29 -0.00191 -0.00602 0.00047
O30 -0.19258 -0.06258 -0.08956
O31 0.00270 0.00533 -0.00016
O32 0.00655 0.00718 -0.00071
O33 0.02135 -0.00084 -0.00247
O34 0.00700 -0.00457 -0.01559
O35 -0.00619 -0.00440 0.00303
O36 -0.00336 0.00287 0.01226
O37 -0.00233 0.00400 -0.01182
O38 0.02429 0.00712 0.00988
O39 0.00372 -0.00267 0.00868
O40 -0.00368 0.00341 -0.00237
O41 0.00035 0.00054 0.00037
O42 0.00364 0.00364 0.00655
V1 0.00212 -0.00140 -0.00082
V2 0.18181 0.07815 0.07369
V3 -0.00257 0.00389 -0.00195
V4 -0.00330 -0.00178 -0.01105
V5 0.00532 -0.00616 0.00448
V6 0.00313 -0.00206 -0.00380
V7 -0.00153 0.00240 -0.00095
V8 -0.00141 0.00070 0.00260
V9 -0.00617 -0.03469 0.02435
V10 -0.01312 0.00265 0.00121
V11 -0.00226 0.00103 -0.00244
V12 -0.00799 0.00336 -0.01519
Nb1 -0.00429 -0.00130 0.00092
Nb2 0.00114 -0.00005 -0.00163
Nb3 -0.00990 -0.00152 -0.01087
Nb4 0.00214 -0.00791 0.01435
Sn1 0.00004 0.00172 0.00099
Sn2 0.00198 -0.00337 -0.01201

O30 moved by -0.00575 0.00143 -0.01378
O1 -0.00094 0.00193 0.00139
O2 -0.00975 -0.00452 -0.00315
O3 0.00121 -0.00194 -0.00332
O4 0.00708 0.00284 0.00169
O5 0.00039 -0.00079 -0.00242
O6 0.00079 0.01027 0.02007
O7 -0.00015 0.00119 0.00317
O8 -0.00235 0.00234 0.00561
O9 -0.00331 0.00201 -0.00535
O10 0.00241 -0.00928 -0.00496
O11 0.00034 -0.00075 0.00117
O12 -0.00406 0.00204 -0.00252
O13 -0.00251 -0.00258 0.00188
O14 -0.00420 0.00683 -0.00258
O15 -0.00115 -0.00195 0.00221
O16 -0.00285 0.00306 -0.00559
O17 0.00229 0.00191 -0.00141
O18 0.00540 -0.00125 0.00073
O19 0.00274 -0.00194 -0.00493
O20 0.00344 -0.00258 -0.00759
O21 -0.00345 0.00085 0.00182
O22 -0.00044 -0.00057 0.00376
O23 0.00178 -0.00007 -0.00053
O24 0.00229 -0.00230 -0.00419
O25 -0.00082 -0.00096 0.00087
O26 -0.00171 0.00660 -0.00205
O27 -0.00071 -0.00059 -0.00101
O28 0.01127 -0.02808 0.00186
O29 -0.00398 -0.00132 0.00348
O30 0.18220 0.06014 0.07968
O31 0.00244 0.00518 -0.00008
O32 0.00087 -0.00163 0.00676
O33 -0.00613 -0.00315 -0.00232
O34 0.00527 -0.00408 -0.01332
O35 -0.00238 0.00820 0.00347
O36 -0.00757 0.00631 0.01173
O37 -0.00047 0.00425 -0.00593
O38 -0.02152 -0.00971 -0.01628
O39 0.00192 -0.00261 0.00895
O40 -0.00214 0.00172 0.00221
O41 0.00099 0.00081 0.00027
O42 -0.00154 -0.00005 -0.00429
V1 0.00250 -0.00332 -0.00026
V2 -0.16691 -0.07705 -0.06573
V3 -0.00165 0.00673 -0.00180
V4 -0.00119 -0.00557 -0.00277
V5 -0.00206 -0.00217 0.00063
V6 0.00657 0.00758 0.00911
V7 -0.00026 0.00037 0.00100
V8 0.00201 -0.00300 -0.00238
V9 0.00278 0.03124 -0.02618
V10 0.00730 -0.00366 0.00139
V11 0.00064 0.00051 -0.00469
V12 0.00239 -0.00930 0.00189
Nb1 0.00362 -0.00566 -0.00641
Nb2 -0.00288 0.00288 0.00621
Nb3 -0.01159 0.01849 -0.00931
Nb4 0.00704 -0.00807 0.01638
Sn1 -0.00070 0.00109 0.00084
Sn2 0.00139 0.00314 0.01306

O31 moved by 0.01500 -0.00001 0.00001
O1 -0.00131 0.00052 0.00061
O2 -0.00717 -0.00242 -0.00314
O3 0.00237 0.00323 -0.00232
O4 0.00654 -0.00107 0.00273
O5 0.00067 -0.00108 -0.00336
O6 0.00119 -0.00116 -0.00319
O7 0.00328 0.00053 0.00277
O8 -0.00285 0.00244 0.00634
O9 -0.00150 0.00178 -0.00388
O10 0.00606 -0.00203 -0.00183
O11 0.00009 -0.00070 0.00195
O12 -0.00261 0.00144 0.00222
O13 -0.00828 0.00512 0.00937
O14 -0.00345 0.00267 -0.00297
O15 -0.00165 -0.00237 0.00316
O16 -0.00025 0.00602 -0.00403
O17 0.00216 0.00252 -0.00083
O18 0.00538 -0.00166 0.00280
O19 -0.00116 -0.00023 -0.00336
O20 0.00055 -0.00097 -0.00166
O21 -0.00211 0.00074 0.00328
O22 0.00018 0.00086 0.01045
O23 0.00251 -0.00057 0.00156
O24 0.00189 -0.00233 -0.00434
O25 -0.00233 0.00234 0.00285
O26 -0.00361 0.00193 0.00575
O27 -0.00350 -0.00280 0.00127
O28 0.00338 -0.00885 0.00191
O29 -0.00531 -0.00410 0.00138
O30 -0.00665 -0.00294 -0.00360
O31 -0.07185 0.02089 0.02462
O32 0.00664 0.00411 0.00324
O33 0.00845 -0.00194 -0.00225
O34 0.01106 -0.00017 -0.02563
O35 -0.01362 -0.01803 -0.01002
O36 -0.00832 0.00337 0.01464
O37 -0.00496 0.00081 -0.00962
O38 0.00169 -0.00151 -0.00264
O39 0.01310 0.00142 0.01996
O40 0.00472 0.00253 -0.00207
O41 0.00076 0.00098 0.00030
O42 0.00111 0.00207 0.00110
V1 0.00558 -0.00104 -0.00130
V2 0.00827 0.00348 0.00306
V3 -0.00461 0.00634 -0.01134
V4 -0.00258 -0.00257 -0.00695
V5 0.00238 -0.00326 0.00280
V6 0.00486 0.00279 0.00194
V7 -0.00101 0.00016 -0.00059
V8 0.02288 0.01529 -0.00369
V9 -0.00494 -0.00150 -0.00186
V10 -0.00464 -0.00030 0.00367
V11 0.06749 -0.02897 -0.02070
V12 -0.00262 -0.00241 -0.00680
Nb1 -0.00040 -0.00639 -0.00153
Nb2 -0.00075 0.00091 -0.00441
Nb3 -0.02110 0.01068 -0.01218
Nb4 0.00144 -0.00659 0.02085
Sn1 -0.00320 0.00279 0.00525
Sn2 0.00167 -0.00080 0.00021

O31 moved by -0.01500 0.00001 -0.00001
O1 -0.00110 -0.00040 0.00120
O2 -0.00766 -0.00236 -0.00223
O3 0.00164 -0.00421 -0.00450
O4 0.00612 0.00004 0.00383
O5 0.00222 -0.00173 -0.00079
O6 0.00050 -0.00142 -0.00195
O7 -0.00496 0.00318 0.00265
O8 -0.00298 0.00211 0.00657
O9 0.00056 0.00081 -0.00112
O10 0.00550 -0.00134 -0.00211
O11 -0.00049 -0.00098 0.00134
O12 -0.00303 0.00132 0.00126
O13 0.00891 -0.00735 -0.00792
O14 -0.00409 0.00724 -0.00223
O15 -0.00086 0.00046 0.00207
O16 -0.00275 0.00424 -0.00437
O17 0.00180 0.00006 -0.00183
O18 0.00601 -0.00146 0.00291
O19 -0.00119 0.00036 -0.00342
O20 0.00176 -0.00158 -0.00509
O21 -0.00126 -0.00009 0.00336
O22 -0.00452 -0.00025 0.00167
O23 0.00062 0.00043 -0.00171
O24 0.00336 -0.00267 0.00012
O25 0.00082 -0.00446 -0.00131
O26 -0.00453 0.00199 0.00443
O27 0.00221 0.00179 -0.00318
O28 0.00147 -0.00321 0.00259
O29 -0.00055 -0.00357 0.00245
O30 -0.00641 -0.00180 -0.00379
O31 0.07799 -0.01300 -0.02659
O32 0.00066 0.00120 0.00282
O33 0.00717 -0.00219 -0.00238
O34 0.00135 -0.00842 -0.00359
O35 0.00454 0.02145 0.01616
O36 -0.00272 0.00585 0.00952
O37 0.00198 0.00746 -0.00830
O38 0.00187 -0.00077 -0.00350
O39 -0.00707 -0.00653 -0.00208
O40 -0.01074 0.00258 0.00194
O41 0.00063 0.00042 0.00032
O42 0.00089 0.00150 0.00100
V1 -0.00095 -0.00362 0.00018
V2 0.00884 -0.00031 0.00281
V3 0.00035 0.00438 0.00748
V4 -0.00191 -0.00478 -0.00685
V5 0.00092 -0.00511 0.00245
V6 0.00490 0.00280 0.00337
V7 -0.00082 0.00255 0.00063
V8 -0.02261 -0.01771 0.00397
V9 0.00138 -0.00143 -0.00047
V10 -0.00146 -0.00051 -0.00096
V11 -0.06977 0.03372 0.01531
V12 -0.00289 -0.00364 -0.00648
Nb1 -0.00027 -0.00065 -0.00395
Nb2 -0.00122 0.00204 0.00889
Nb3 -0.00011 0.00642 -0.00790
Nb4 0.00769 -0.00939 0.00998
Sn1 0.00251 0.00004 -0.00344
Sn2 0.00175 0.00051 0.00075

O31 moved by 0.00549 0.01396 -0.00002
O1 -0.00136 -0.00314 -0.00285
O2 -0.01040 -0.00700 -0.00327
O3 0.00452 0.01745 0.00029
O4 0.00446 -0.00311 0.00277
O5 0.00281 -0.00378 -0.00189
O6 0.00233 0.00065 -0.00707
O7 0.01001 -0.00191 0.00368
O8 -0.00497 0.00402 0.00897
O9 -0.00705 0.00581 -0.01467
O10 0.00267 -0.00120 -0.01743
O11 -0.00096 0.00084 0.00085
O12 0.00018 0.00140 0.01080
O13 0.04298 0.04432 -0.01122
O14 -0.00329 -0.00848 -0.00311
O15 -0.00279 -0.02382 -0.00072
O16 0.00064 0.00793 -0.00297
O17 0.00480 0.00874 0.00308
O18 0.00689 0.00285 0.00475
O19 -0.01025 0.00325 -0.00522
O20 0.00139 -0.00148 0.00117
O21 -0.00306 0.00257 0.00435
O22 0.00143 -0.00383 0.00447
O23 0.00735 -0.00355 0.00706
O24 -0.00024 -0.00260 -0.00829
O25 0.03005 -0.02399 0.05666
O26 -0.00365 0.00196 0.02086
O27 -0.00918 -0.01033 0.00536
O28 0.00211 -0.00442 0.00210
O29 -0.00570 0.00089 0.00273
O30 -0.00559 0.00278 -0.00334
O31 -0.01029 -0.39835 -0.16184
O32 0.00016 -0.00299 0.00327
O33 0.02277 -0.00611 -0.00067
O34 0.02705 -0.00709 -0.05231
O35 -0.07860 0.01981 -0.00999
O36 -0.02074 0.02109 0.04419
O37 -0.02600 0.02381 -0.05031
O38 0.00037 0.00251 -0.00084
O39 0.03632 -0.00793 0.04731
O40 -0.00277 0.00035 -0.00492
O41 0.00940 0.00975 -0.00356
O42 -0.00057 0.01626 0.00254
V1 0.00539 0.01082 -0.00579
V2 0.00758 -0.00772 0.00513
V3 -0.01257 0.00734 -0.03354
V4 -0.00502 0.00102 -0.01859
V5 0.00758 -0.00442 0.03575
V6 0.01283 -0.00428 0.00824
V7 -0.00460 -0.01026 -0.00196
V8 0.01179 0.02527 -0.00560
V9 0.01642 -0.00578 0.00006
V10 -0.02973 -0.01654 0.01722
V11 0.00759 0.32051 0.14387
V12 0.00612 -0.01178 -0.02547
Nb1 0.00427 -0.01758 0.00602
Nb2 -0.03194 0.02173 -0.02099
Nb3 -0.00806 0.01496 -0.00498
Nb4 -0.00313 0.00182 0.03173
Sn1 -0.00384 0.01024 0.00469
Sn2 0.00609 -0.00932 -0.00661

O31 moved by -0.00549 -0.01396 0.00002
O1 -0.00115 0.00302 0.00421
O2 -0.00523 0.00119 -0.00226
O3 -0.00008 -0.01552 -0.00653
O4 0.00792 0.00140 0.00383
O5 0.00021 0.00072 -0.00251
O6 -0.00083 -0.00293 0.00188
O7 -0.00972 0.00521 0.00200
O8 -0.00162 0.00098 0.00496
O9 0.00465 -0.00241 0.00741
O10 0.00819 -0.00223 0.00817
O11 0.00027 -0.00217 0.00209
O12 -0.00526 0.00118 -0.00565
O13 -0.04225 -0.04649 0.01251
O14 -0.00407 0.01625 -0.00238
O15 -0.00013 0.01867 0.00527
O16 -0.00354 0.00278 -0.00544
O17 -0.00072 -0.00567 -0.00533
O18 0.00541 -0.00485 0.00111
O19 0.00596 -0.00266 -0.00207
O20 0.00165 -0.00150 -0.00891
O21 -0.00046 -0.00166 0.00243
O22 -0.00554 0.00422 0.00804
O23 -0.00401 0.00309 -0.00693
O24 0.00504 -0.00224 0.00275
O25 -0.03027 0.02167 -0.05306
O26 -0.00394 0.00196 -0.00530
O27 0.00625 0.00781 -0.00678
O28 0.00276 -0.00783 0.00236
O29 -0.00265 -0.01914 -0.00040
O30 -0.00799 -0.00855 -0.00364
O31 0.01207 0.43589 0.17907
O32 0.00790 0.00932 0.00269
O33 -0.00042 -0.00012 -0.00309
O34 -0.01210 -0.00381 0.01640
O35 0.06427 -0.01340 0.01597
O36 0.00683 -0.00971 -0.01284
O37 0.01786 -0.01245 0.02379
O38 0.00281 -0.00456 -0.00542
O39 -0.02416 0.00019 -0.02147
O40 -0.00231 0.00455 0.00476
O41 -0.00643 -0.00686 0.00362
O42 0.00240 -0.01043 -0.00020
V1 -0.00009 -0.01422 0.00507
V2 0.01032 0.01084 0.00101
V3 0.00678 0.00396 0.02450
V4 -0.00108 -0.00729 0.00177
V5 -0.00311 -0.00433 -0.02488
V6 -0.00137 0.00845 -0.00001
V7 0.00218 0.01154 0.00200
V8 -0.01048 -0.02353 0.00530
V9 -0.02074 0.00260 -0.00282
V10 0.02064 0.02168 -0.01026
V11 -0.00281 -0.34660 -0.17031
V12 -0.01022 0.00519 0.00859
Nb1 -0.00333 0.00798 -0.01078
Nb2 0.02837 -0.01633 0.02432
Nb3 -0.01439 0.00261 -0.01554
Nb4 0.01129 -0.01719 0.00207
Sn1 0.00238 -0.00576 -0.00209
Sn2 -0.00195 0.00750 0.00690

O31 moved by 0.00575 -0.00143 0.01378
O1 -0.00160 -0.00385 0.00282
O2 -0.00858 -0.00377 -0.00248
O3 0.00271 0.00466 -0.00178
O4 0.00583 -0.00055 0.00339
O5 0.00022 -0.00185 0.00016
O6 0.00169 -0.00115 -0.00418
O7 0.00314 0.00028 0.00327
O8 -0.00459 0.00295 0.00941
O9 -0.00197 0.00196 -0.00503
O10 0.00561 -0.00223 -0.00613
O11 0.00078 -0.00109 0.00358
O12 -0.00214 0.00161 0.00462
O13 0.01372 0.00775 -0.00845
O14 -0.00417 0.00398 -0.00244
O15 -0.00060 -0.00440 0.00351
O16 -0.00226 0.00490 -0.00382
O17 0.00355 0.00433 0.00003
O18 0.00595 -0.00051 0.00334
O19 -0.00067 -0.00005 -0.00308
O20 0.00046 -0.00081 0.00063
O21 -0.00241 0.00083 0.00360
O22 0.00205 -0.00087 0.00556
O23 0.00573 -0.00184 0.00594
O24 0.00251 -0.00285 -0.00057
O25 0.00823 0.00918 0.02370
O26 -0.00350 0.00190 0.00971
O27 0.00115 -0.00071 0.00460
O28 0.00267 -0.00608 0.00183
O29 -0.00411 -0.00280 0.00022
O30 -0.00670 -0.00240 -0.00361
O31 -0.00495 -0.12174 -0.13790
O32 0.00349 0.00270 0.00235
O33 0.01141 -0.00277 -0.00230
O34 0.00221 -0.00959 -0.01360
O35 -0.02969 -0.00364 -0.01195
O36 -0.00890 0.01117 0.01713
O37 -0.00322 -0.00001 -0.01039
O38 0.00137 -0.00059 -0.00390
O39 0.01109 0.00196 0.01493
O40 -0.00505 0.00261 -0.00350
O41 0.00081 0.00089 0.00050
O42 0.00036 0.00601 0.00164
V1 0.00230 0.00330 -0.01371
V2 0.00810 0.00015 0.00502
V3 -0.00848 0.00266 -0.00948
V4 -0.00218 -0.00324 -0.01123
V5 0.00109 -0.00239 0.00305
V6 0.00743 0.00080 0.00220
V7 -0.00099 -0.00076 -0.00264
V8 0.00184 -0.02360 0.01986
V9 0.00108 -0.00267 0.00037
V10 -0.00817 -0.00429 0.00495
V11 0.01559 0.13763 0.11878
V12 -0.00018 -0.00678 -0.01189
Nb1 0.00043 -0.00423 -0.00336
Nb2 -0.01641 0.00582 -0.01069
Nb3 -0.01272 0.00968 -0.00429
Nb4 0.00689 -0.00726 0.01354
Sn1 0.00086 0.00305 -0.00047
Sn2 0.00192 -0.00137 -0.00143

O31 moved by -0.00575 0.00143 -0.01378
O1 -0.00080 0.00397 -0.00090
O2 -0.00634 -0.00105 -0.00286
O3 0.00126 -0.00595 -0.00508
O4 0.00685 -0.00042 0.00320
O5 0.00260 -0.00094 -0.00426
O6 -0.00006 -0.00143 -0.00079
O7 -0.00497 0.00342 0.00215
O8 -0.00138 0.00163 0.00376
O9 0.00126 0.00054 0.00046
O10 0.00586 -0.00115 0.00152
O11 -0.00115 -0.00062 -0.00024
O12 -0.00357 0.00118 -0.00132
O13 -0.01314 -0.00977 0.00991
O14 -0.00334 0.00584 -0.00279
O15 -0.00185 0.00291 0.00180
O16 -0.00079 0.00529 -0.00462
O17 0.00035 -0.00188 -0.00279
O18 0.00556 -0.00256 0.00235
O19 -0.00151 0.00020 -0.00367
O20 0.00199 -0.00178 -0.00766
O21 -0.00092 -0.00021 0.00300
O22 -0.00632 0.00151 0.00649
O23 -0.00264 0.00172 -0.00612
O24 0.00280 -0.00218 -0.00349
O25 -0.01020 -0.01157 -0.02343
O26 -0.00455 0.00201 0.00115
O27 -0.00215 -0.00010 -0.00644
O28 0.00218 -0.00603 0.00266
O29 -0.00143 -0.00395 0.00372
O30 -0.00657 -0.00282 -0.00368
O31 0.00860 0.13408 0.13647
O32 0.00407 0.00316 0.00360
O33 0.00440 -0.00132 -0.00235
O34 0.00999 0.00114 -0.01485
O35 0.02072 0.00764 0.01831
O36 -0.00192 -0.00205 0.00645
O37 0.00073 0.00804 -0.00669
O38 0.00221 -0.00172 -0.00245
O39 -0.00580 -0.00693 0.00203
O40 -0.00079 0.00256 0.00348
O41 0.00040 0.00037 0.00018
O42 0.00161 -0.00234 0.00048
V1 0.00228 -0.00805 0.01241
V2 0.00915 0.00321 0.00091
V3 0.00429 0.00802 0.00616
V4 -0.00248 -0.00397 -0.00293
V5 0.00211 -0.00605 0.00160
V6 0.00249 0.00464 0.00347
V7 -0.00076 0.00366 0.00272
V8 -0.00134 0.02091 -0.01949
V9 -0.00478 -0.00035 -0.00271
V10 0.00202 0.00303 -0.00267
V11 -0.01612 -0.13785 -0.12402
V12 -0.00539 0.00064 -0.00116
Nb1 -0.00121 -0.00259 -0.00261
Nb2 0.01488 -0.00319 0.01576
Nb3 -0.00871 0.00727 -0.01590
Nb4 0.00235 -0.00869 0.01704
Sn1 -0.00139 -0.00027 0.00211
Sn2 0.00137 0.00115 0.00260

O32 moved by 0.01500 -0.00001 0.00001
O1 -0.00143 -0.00162 0.00070
O2 -0.01438 -0.00942 -0.00002
O3 0.00136 -0.00249 -0.00374
O4 0.01037 0.00471 0.00599
O5 0.00481 -0.00257 0.00090
O6 -0.00406 0.00121 0.00464
O7 -0.00828 0.00240 0.00251
O8 -0.00840 0.00452 0.01528
O9 -0.00075 0.00126 -0.00224
O10 0.00000 0.00377 -0.02850
O11 -0.00150 -0.00044 0.00082
O12 -0.00230 0.00179 0.00336
O13 0.00580 0.00148 -0.00093
O14 -0.00168 0.00287 0.00317
O15 0.00139 0.00342 0.00079
O16 -0.00583 0.00089 -0.00397
O17 0.00172 -0.00418 -0.00350
O18 0.01102 0.00350 0.00320
O19 -0.00253 0.00218 -0.00445
O20 0.00760 -0.00504 -0.01527
O21 -0.00005 -0.00029 0.00333
O22 0.03577 -0.01437 -0.04787
O23 -0.00002 0.00007 -0.00406
O24 0.00343 -0.00356 0.00171
O25 0.00780 -0.00451 0.00734
O26 -0.00153 0.00566 0.02501
O27 0.00225 0.00138 -0.00288
O28 -0.01892 0.05968 0.00984
O29 -0.00273 -0.00301 0.00176
O30 0.00537 0.01084 -0.00423
O31 0.00536 -0.00056 -0.00237
O32 -0.38833 -0.20425 -0.03371
O33 0.00554 -0.00889 -0.00070
O34 0.00932 -0.00715 -0.01273
O35 0.02794 0.00876 0.00592
O36 -0.00395 0.00424 0.01084
O37 0.00154 0.00463 -0.00874
O38 0.00011 0.00171 -0.00939
O39 0.00332 -0.00595 0.00196
O40 0.01290 -0.00860 0.05262
O41 0.00110 0.00144 0.00023
O42 0.00030 0.00819 0.00186
V1 -0.00102 -0.00177 0.00215
V2 0.00785 -0.02859 -0.00031
V3 0.00012 0.00696 0.00716
V4 -0.00683 -0.00596 -0.02269
V5 -0.00003 -0.00946 0.00286
V6 0.01401 -0.00108 0.01880
V7 -0.00080 0.00360 0.00170
V8 -0.00491 0.00245 0.00136
V9 0.00070 -0.02582 0.00479
V10 -0.00578 0.00042 0.00314
V11 -0.02527 0.00962 -0.00794
V12 -0.00732 -0.00795 -0.00846
Nb1 0.00593 -0.00448 -0.01248
Nb2 -0.02323 0.01419 0.03426
Nb3 0.33680 0.19467 0.01721
Nb4 0.00208 0.00400 0.00236
Sn1 0.00709 -0.00187 -0.02238
Sn2 0.00115 -0.00266 0.00396

O32 moved by -0.01500 0.00001 -0.00001
O1 -0.00091 0.00192 0.00135
O2 -0.00107 0.00416 -0.00526
O3 0.00257 0.00084 -0.00311
O4 0.00236 -0.00556 0.00070
O5 -0.00196 -0.00024 -0.00493
O6 0.00546 -0.00369 -0.00904
O7 0.00625 0.00121 0.00285
O8 0.00189 0.00028 -0.00114
O9 0.00054 0.00105 -0.00141
O10 0.01111 -0.00706 0.02064
O11 0.00113 -0.00126 0.00259
O12 -0.00343 0.00106 -0.00012
O13 -0.00550 -0.00380 0.00251
O14 -0.00558 0.00604 -0.00855
O15 -0.00380 -0.00461 0.00446
O16 0.00276 0.00916 -0.00452
O17 0.00212 0.00651 0.00060
O18 0.00106 -0.00613 0.00245
O19 0.00046 -0.00194 -0.00233
O20 -0.00463 0.00219 0.00724
O21 -0.00323 0.00091 0.00320
O22 -0.03942 0.01474 0.05872
O23 0.00303 -0.00018 0.00375
O24 0.00191 -0.00152 -0.00573
O25 -0.01019 0.00273 -0.00758
O26 -0.00614 -0.00171 -0.01084
O27 -0.00317 -0.00213 0.00084
O28 0.02319 -0.07090 -0.00526
O29 -0.00259 -0.00327 0.00210
O30 -0.01915 -0.01731 -0.00276
O31 -0.00076 0.00986 0.00220
O32 0.37618 0.19613 0.03659
O33 0.01217 0.00454 -0.00363
O34 0.00290 -0.00125 -0.01576
O35 -0.03928 -0.00455 0.00022
O36 -0.00681 0.00482 0.01273
O37 -0.00349 0.00310 -0.00790
O38 0.00344 -0.00410 0.00236
O39 0.00141 0.00112 0.01455
O40 -0.01855 0.01359 -0.05119
O41 -0.00003 -0.00024 0.00048
O42 0.00151 -0.00363 0.00039
V1 0.00542 -0.00317 -0.00338
V2 0.00975 0.03220 0.00632
V3 -0.00426 0.00396 -0.01012
V4 0.00117 -0.00060 0.00669
V5 0.00318 0.00082 0.00154
V6 -0.00306 0.00573 -0.01142
V7 -0.00082 -0.00062 -0.00150
V8 0.00545 -0.00462 -0.00123
V9 -0.00494 0.02228 -0.00745
V10 -0.00100 -0.00140 -0.00139
V11 0.02474 -0.00789 0.00170
V12 0.00185 0.00135 -0.00482
Nb1 -0.00681 -0.00230 0.00510
Nb2 0.02167 -0.01141 -0.02764
Nb3 -0.33751 -0.16277 -0.03462
Nb4 0.00681 -0.01949 0.02856
Sn1 -0.00725 0.00480 0.02340
Sn2 0.00187 0.00224 -0.00225

O32 moved by 0.00549 0.01396 -0.00002
O1 -0.00174 -0.00357 0.00019
O2 -0.01762 -0.01360 -0.00018
O3 0.00177 0.00316 -0.00209
O4 0.01204 0.00638 0.00616
O5 0.00529 -0.00295 0.00114
O6 -0.00460 0.00186 0.00526
O7 -0.00906 0.00304 0.00585
O8 -0.01106 0.00561 0.01930
O9 -0.00384 0.00274 -0.00662
O10 -0.00105 0.00336 -0.04461
O11 -0.00201 0.00005 0.00055
O12 -0.00226 0.00264 0.00273
O13 0.00002 -0.00373 0.00125
O14 -0.00117 -0.00921 -0.00187
O15 0.00113 0.00310 0.00104
O16 -0.00632 0.00511 -0.00774
O17 0.00138 -0.00455 -0.00317
O18 0.01385 0.00576 0.00356
O19 -0.00219 0.00324 -0.00445
O20 0.01016 -0.00668 -0.01993
O21 -0.00082 0.00084 0.00308
O22 0.03547 -0.02491 -0.05871
O23 0.00042 -0.00046 -0.00441
O24 0.00309 -0.00370 0.00008
O25 0.00854 -0.00561 0.00782
O26 0.00481 0.00964 0.04848
O27 -0.00011 -0.00088 -0.00157
O28 -0.00529 0.06537 0.01060
O29 -0.00317 0.00310 0.00323
O30 0.01310 0.02185 -0.00427
O31 0.00500 -0.00349 -0.00275
O32 -0.33099 -0.29778 -0.01647
O33 -0.01355 0.01373 -0.00966
O34 0.00616 -0.00479 -0.01442
O35 0.02713 0.00400 0.00737
O36 -0.00446 0.00499 0.01111
O37 0.00160 0.00530 -0.00895
O38 0.00043 0.00266 -0.00910
O39 -0.00042 -0.00249 0.00750
O40 0.01054 -0.01798 0.06539
O41 0.00122 0.00236 0.00032
O42 -0.00015 0.01279 0.00208
V1 -0.00049 0.00107 0.00208
V2 0.00409 -0.03808 -0.00208
V3 0.00279 0.00480 -0.00117
V4 -0.01403 0.00424 -0.03483
V5 0.00013 -0.01128 0.00301
V6 0.01824 -0.00341 0.02868
V7 0.00006 0.00238 0.00147
V8 -0.00097 -0.00152 0.00073
V9 0.00496 0.04222 -0.00874
V10 0.01054 -0.00537 0.00508
V11 -0.02109 0.01518 -0.00950
V12 -0.00787 -0.01161 -0.00874
Nb1 0.00994 -0.00876 -0.01348
Nb2 -0.02639 0.01774 0.03904
Nb3 0.26547 0.21061 0.00983
Nb4 0.00824 0.00413 0.01653
Sn1 0.00567 -0.00039 -0.02578
Sn2 -0.00055 -0.00824 0.00473

O32 moved by -0.00549 -0.01396 0.00002
O1 -0.00063 0.00387 0.00177
O2 0.00265 0.00871 -0.00516
O3 0.00215 -0.00472 -0.00478
O4 0.00061 -0.00736 0.00047
O5 -0.00241 0.00015 -0.00524
O6 0.00576 -0.00430 -0.00948
O7 0.00705 0.00068 -0.00049
O8 0.00494 -0.00094 -0.00584
O9 0.00313 -0.00024 0.00213
O10 0.01241 -0.00658 0.03923
O11 0.00164 -0.00176 0.00285
O12 -0.00346 0.00015 0.00055
O13 0.00035 0.00154 0.00030
O14 -0.00626 0.01905 -0.00323
O15 -0.00359 -0.00460 0.00423
O16 0.00325 0.00491 -0.00069
O17 0.00252 0.00704 0.00040
O18 -0.00225 -0.00872 0.00210
O19 0.00015 -0.00318 -0.00233
O20 -0.00760 0.00402 0.01267
O21 -0.00254 -0.00022 0.00348
O22 -0.03950 0.02513 0.06993
O23 0.00263 0.00036 0.00417
O24 0.00224 -0.00134 -0.00409
O25 -0.01046 0.00366 -0.00715
O26 -0.01273 -0.00563 -0.03706
O27 -0.00089 0.00012 -0.00046
O28 0.01045 -0.07792 -0.00613
O29 -0.00235 -0.00949 0.00076
O30 -0.02784 -0.02924 -0.00299
O31 -0.00020 0.01296 0.00246
O32 0.32200 0.30528 0.01793
O33 0.02913 -0.01780 0.00502
O34 0.00607 -0.00379 -0.01405
O35 -0.03613 -0.00037 -0.00064
O36 -0.00628 0.00409 0.01249
O37 -0.00371 0.00252 -0.00797
O38 0.00298 -0.00490 0.00217
O39 0.00538 -0.00249 0.00918
O40 -0.01632 0.02263 -0.06438
O41 -0.00005 -0.00115 0.00037
O42 0.00209 -0.00894 0.00006
V1 0.00497 -0.00600 -0.00324
V2 0.01467 0.04227 0.00812
V3 -0.00687 0.00599 -0.00183
V4 0.00932 -0.01161 0.02022
V5 0.00292 0.00297 0.00160
V6 -0.00825 0.00869 -0.02256
V7 -0.00175 0.00051 -0.00140
V8 0.00144 -0.00062 -0.00053
V9 -0.01084 -0.05336 0.00802
V10 -0.01634 0.00388 -0.00277
V11 0.01943 -0.01320 0.00271
V12 0.00237 0.00539 -0.00441
Nb1 -0.01045 0.00186 0.00683
Nb2 0.02470 -0.01499 -0.03364
Nb3 -0.26808 -0.18446 -0.02761
Nb4 0.00070 -0.01979 0.01385
Sn1 -0.00606 0.00318 0.02724
Sn2 0.00377 0.00810 -0.00320

O32 moved by 0.00575 -0.00143 0.01378
O1 -0.00146 -0.00023 0.00123
O2 -0.00710 -0.00257 -0.00065
O3 0.00193 0.00106 -0.00273
O4 0.00767 0.00120 0.00449
O5 0.00254 -0.00176 -0.00058
O6 -0.00083 -0.00018 0.00017
O7 -0.00577 0.00495 0.00664
O8 -0.00613 0.00393 0.01226
O9 0.00023 0.00096 -0.00139
O10 0.00423 -0.00678 0.00352
O11 -0.00027 -0.00087 0.00246
O12 -0.00229 0.00105 0.00446
O13 0.00344 0.00097 -0.00051
O14 -0.00045 0.00906 0.00560
O15 -0.00024 0.00090 0.00248
O16 -0.00271 -0.00023 -0.00144
O17 0.00156 -0.00073 -0.00192
O18 0.00892 0.00118 0.00322
O19 -0.00247 0.00100 -0.00379
O20 0.00074 -0.00137 -0.00272
O21 -0.00022 -0.00061 0.00370
O22 0.00143 -0.01257 -0.01712
O23 0.00090 -0.00022 0.00049
O24 0.00395 -0.00321 0.00278
O25 0.00156 -0.00134 0.00246
O26 -0.00116 0.00900 0.00885
O27 -0.00152 -0.00114 -0.00057
O28 -0.00631 0.01700 0.00448
O29 -0.00271 -0.00510 0.00133
O30 -0.00448 0.00037 -0.00728
O31 0.00367 0.00388 -0.00145
O32 -0.15668 -0.05596 -0.06800
O33 0.01119 -0.01126 -0.00146
O34 0.00976 -0.00692 -0.01497
O35 0.00632 0.00475 0.00142
O36 -0.00497 0.00433 0.01131
O37 -0.00073 0.00411 -0.00945
O38 0.00095 -0.00052 -0.00632
O39 0.00186 -0.00261 0.00552
O40 0.01255 0.00886 0.01058
O41 0.00069 0.00075 0.00041
O42 0.00137 0.00008 0.00123
V1 0.00238 -0.00139 -0.00193
V2 0.00926 -0.00853 0.00258
V3 0.00340 0.00273 -0.00024
V4 -0.00393 -0.01071 -0.01471
V5 0.00144 -0.00602 0.00266
V6 0.00374 0.00445 -0.00147
V7 -0.00117 0.00254 -0.00039
V8 -0.00135 0.00092 0.00338
V9 -0.00349 -0.03363 0.02765
V10 -0.00777 0.00132 0.00199
V11 -0.00964 0.00221 -0.00300
V12 -0.00505 -0.00257 -0.00819
Nb1 0.00113 -0.00543 -0.00873
Nb2 -0.00476 0.00369 0.00670
Nb3 0.13960 0.08580 0.04310
Nb4 -0.00429 0.00210 0.00185
Sn1 -0.00052 -0.00148 -0.01083
Sn2 0.00209 0.00075 0.00081

O32 moved by -0.00575 0.00143 -0.01378
O1 -0.00093 0.00041 0.00064
O2 -0.00775 -0.00219 -0.00471
O3 0.00204 -0.00236 -0.00415
O4 0.00498 -0.00219 0.00207
O5 0.00033 -0.00103 -0.00357
O6 0.00255 -0.00243 -0.00529
O7 0.00389 -0.00119 -0.00120
O8 0.00031 0.00059 0.00066
O9 -0.00096 0.00153 -0.00326
O10 0.00727 0.00333 -0.00751
O11 -0.00010 -0.00084 0.00085
O12 -0.00341 0.00173 -0.00116
O13 -0.00306 -0.00320 0.00207
O14 -0.00717 0.00078 -0.01105
O15 -0.00225 -0.00250 0.00281
O16 -0.00026 0.01053 -0.00701
O17 0.00236 0.00325 -0.00081
O18 0.00246 -0.00436 0.00247
O19 0.00028 -0.00089 -0.00295
O20 0.00160 -0.00117 -0.00412
O21 -0.00314 0.00124 0.00291
O22 -0.00582 0.01317 0.02939
O23 0.00218 0.00011 -0.00069
O24 0.00133 -0.00180 -0.00694
O25 -0.00349 -0.00059 -0.00167
O26 -0.00698 -0.00520 0.00145
O27 0.00040 0.00029 -0.00141
O28 0.01120 -0.02925 0.00003
O29 -0.00291 -0.00172 0.00264
O30 -0.00855 -0.00518 -0.00013
O31 0.00120 0.00602 0.00116
O32 0.16239 0.05957 0.07633
O33 0.00428 0.00719 -0.00323
O34 0.00238 -0.00153 -0.01357
O35 -0.01506 -0.00094 0.00500
O36 -0.00586 0.00477 0.01234
O37 -0.00180 0.00386 -0.00773
O38 0.00266 -0.00182 0.00016
O39 0.00345 -0.00250 0.01154
O40 -0.01805 -0.00342 -0.01075
O41 0.00055 0.00052 0.00027
O42 0.00062 0.00346 0.00086
V1 0.00217 -0.00343 0.00083
V2 0.00774 0.01188 0.00328
V3 -0.00753 0.00796 -0.00311
V4 -0.00063 0.00350 0.00088
V5 0.00178 -0.00234 0.00210
V6 0.00607 0.00111 0.00686
V7 -0.00059 0.00030 0.00046
V8 0.00198 -0.00316 -0.00324
V9 -0.00026 0.03104 -0.03035
V10 0.00185 -0.00251 0.00026
V11 0.00819 -0.00040 -0.00374
V12 -0.00050 -0.00350 -0.00484
Nb1 -0.00200 -0.00135 0.00305
Nb2 0.00325 -0.00105 -0.00196
Nb3 -0.15943 -0.06706 -0.06510
Nb4 0.01360 -0.01828 0.02898
Sn1 -0.00007 0.00422 0.01256
Sn2 0.00123 -0.00095 0.00025

O33 moved by 0.01500 -0.00001 0.00001
O1 0.00261 0.00667 0.00472
O2 -0.01877 -0.01250 -0.00474
O3 0.00311 -0.00457 -0.00239
O4 0.00724 -0.00003 0.00307
O5 -0.00231 -0.00064 -0.00181
O6 0.01405 -0.00553 -0.01432
O7 0.00722 -0.00344 0.00279
O8 -0.01458 0.00815 0.03237
O9 0.03151 -0.01273 0.06508
O10 0.00839 -0.00383 -0.06606
O11 0.00407 -0.00132 0.00587
O12 -0.00242 0.00259 0.00341
O13 0.05941 0.04702 -0.02202
O14 -0.00050 -0.01220 -0.00459
O15 -0.00218 -0.00514 0.00119
O16 -0.00176 0.00438 -0.00396
O17 0.00149 0.00405 -0.00289
O18 0.01527 0.00657 0.00337
O19 -0.00684 0.00397 -0.00414
O20 0.01143 -0.00613 -0.02194
O21 0.00142 0.00021 0.00225
O22 -0.00840 0.00222 0.01155
O23 0.00276 -0.00100 0.00209
O24 0.00157 -0.00378 -0.00496
O25 -0.00690 0.00274 -0.01245
O26 0.00804 -0.00228 0.06914
O27 -0.00194 -0.00335 0.00024
O28 0.00279 -0.00858 0.00169
O29 -0.01663 -0.07922 -0.02832
O30 0.02297 0.01071 -0.00004
O31 0.00347 0.01944 0.00505
O32 -0.00020 -0.01873 0.00601
O33 -0.46427 0.17508 -0.04740
O34 0.01295 -0.00972 -0.02735
O35 0.00256 -0.00105 0.00291
O36 -0.01519 0.00726 0.02547
O37 -0.01104 0.00755 -0.02112
O38 0.00661 -0.00425 -0.00166
O39 0.01173 -0.00895 0.02096
O40 -0.00711 0.00624 -0.00193
O41 0.00003 0.00202 -0.00115
O42 -0.00192 0.02457 0.00054
V1 0.00285 -0.00516 -0.00623
V2 -0.01864 0.00220 0.00578
V3 -0.00955 0.01498 -0.00904
V4 -0.01741 0.00705 -0.04684
V5 0.00885 -0.00689 0.01152
V6 0.02301 -0.01040 0.04740
V7 -0.00183 -0.00099 0.00188
V8 0.00706 0.01606 -0.00401
V9 0.01726 -0.00387 -0.00360
V10 0.37056 -0.13128 0.03660
V11 -0.02382 -0.02863 0.00846
V12 0.00411 -0.01597 -0.01462
Nb1 -0.03754 0.00306 -0.03553
Nb2 0.00237 0.00269 0.01538
Nb3 0.01296 0.01968 -0.00975
Nb4 -0.00097 0.00191 0.02472
Sn1 0.00203 0.00941 0.00143
Sn2 -0.00104 -0.00632 0.00188

O33 moved by -0.01500 0.00001 -0.00001
O1 -0.00498 -0.00647 -0.00278
O2 0.00327 0.00697 -0.00080
O3 0.00094 0.00396 -0.00428
O4 0.00563 -0.00092 0.00349
O5 0.00492 -0.00215 -0.00236
O6 -0.01235 0.00282 0.00941
O7 -0.00821 0.00675 0.00270
O8 0.00812 -0.00329 -0.01830
O9 -0.03221 0.01513 -0.06842
O10 0.00208 0.00041 0.05722
O11 -0.00439 -0.00031 -0.00252
O12 -0.00316 0.00028 0.00026
O13 -0.05917 -0.04930 0.02365
O14 -0.00671 0.02085 -0.00070
O15 -0.00042 0.00281 0.00389
O16 -0.00143 0.00576 -0.00448
O17 0.00237 -0.00150 0.00020
O18 -0.00309 -0.00900 0.00230
O19 0.00393 -0.00349 -0.00279
O20 -0.00845 0.00322 0.01391
O21 -0.00463 0.00045 0.00435
O22 0.00390 -0.00145 0.00072
O23 0.00030 0.00080 -0.00226
O24 0.00358 -0.00130 0.00041
O25 0.00465 -0.00449 0.01252
O26 -0.01521 0.00596 -0.05396
O27 0.00041 0.00205 -0.00197
O28 0.00213 -0.00399 0.00280
O29 0.00928 0.06757 0.03090
O30 -0.03603 -0.01607 -0.00839
O31 0.00188 -0.00556 -0.00435
O32 0.00702 0.02440 -0.00043
O33 0.46103 -0.16754 0.04144
O34 -0.00007 0.00080 -0.00290
O35 -0.01856 0.00704 0.00258
O36 0.00349 0.00234 -0.00018
O37 0.00699 0.00122 0.00166
O38 -0.00304 0.00189 -0.00469
O39 -0.00477 0.00318 -0.00159
O40 0.00119 -0.00156 0.00191
O41 0.00163 -0.00027 0.00160
O42 0.00370 -0.01952 0.00157
V1 0.00203 0.00060 0.00493
V2 0.03529 0.00184 -0.00010
V3 0.00464 -0.00395 0.00396
V4 0.01133 -0.01387 0.03037
V5 -0.00512 -0.00183 -0.00503
V6 -0.01193 0.01519 -0.03908
V7 -0.00016 0.00347 -0.00171
V8 -0.00621 -0.01843 0.00403
V9 -0.02472 0.00321 0.00138
V10 -0.34770 0.11864 -0.03051
V11 0.02602 0.02732 -0.01553
V12 -0.00947 0.00903 0.00071
Nb1 0.03667 -0.01045 0.02893
Nb2 -0.00367 0.00061 -0.00982
Nb3 -0.03420 -0.00235 -0.01069
Nb4 0.00989 -0.01721 0.00694
Sn1 -0.00269 -0.00589 0.00047
Sn2 0.00443 0.00554 -0.00061

O33 moved by 0.00549 0.01396 -0.00002
O1 -0.00135 -0.00126 0.00077
O2 -0.01023 -0.00435 -0.00115
O3 0.00204 0.00082 -0.00306
O4 0.00825 0.00195 0.00384
O5 0.00231 -0.00154 -0.00143
O6 0.00190 -0.00163 -0.00410
O7 -0.00231 0.00245 0.00317
O8 -0.00412 0.00249 0.00814
O9 -0.00287 0.00013 -0.00313
O10 0.00458 -0.00360 -0.00724
O11 -0.00079 -0.00073 0.00094
O12 -0.00289 0.00172 0.00131
O13 0.00914 -0.01147 0.00412
O14 -0.00340 0.00208 -0.00320
O15 -0.00088 0.00064 0.00260
O16 -0.00156 0.00570 -0.00445
O17 0.00196 -0.00038 -0.00257
O18 0.00679 -0.00083 0.00287
O19 -0.00166 0.00072 -0.00337
O20 0.00238 -0.00199 -0.00581
O21 -0.00109 0.00023 0.00332
O22 0.00066 0.00089 0.00132
O23 0.00129 -0.00006 -0.00071
O24 0.00268 -0.00251 -0.00196
O25 -0.00072 -0.00096 -0.00071
O26 -0.00231 -0.00005 0.01371
O27 -0.00057 -0.00041 -0.00094
O28 0.00121 0.00239 0.00292
O29 -0.02579 -0.00545 -0.00403
O30 0.00759 0.00201 -0.00258
O31 0.00305 0.00719 0.00054
O32 -0.00398 0.01298 -0.00076
O33 -0.00119 -0.06590 -0.00600
O34 0.00624 -0.00416 -0.01508
O35 -0.00589 0.00237 0.00362
O36 -0.00542 0.00611 0.01126
O37 -0.00177 0.00504 -0.00888
O38 0.00229 -0.00153 -0.00210
O39 0.00290 -0.00238 0.00921
O40 -0.00160 0.01457 0.00432
O41 0.00022 0.00066 0.00062
O42 0.00173 0.00214 -0.00075
V1 0.00165 -0.00169 -0.00033
V2 0.00354 -0.00404 0.00218
V3 -0.00134 0.00417 -0.00251
V4 -0.00424 -0.00113 -0.01081
V5 0.00199 -0.00634 0.00133
V6 0.00790 0.00609 0.00687
V7 -0.00064 0.00282 0.00098
V8 0.00137 -0.00453 -0.00076
V9 0.01285 0.00909 -0.00290
V10 0.00488 0.06036 0.00516
V11 -0.00269 -0.00243 -0.00237
V12 -0.00494 -0.00587 -0.00449
Nb1 0.00055 -0.00330 -0.00271
Nb2 -0.00304 0.00207 0.00817
Nb3 -0.01080 -0.01009 -0.00499
Nb4 0.00460 -0.00750 0.01660
Sn1 0.00035 -0.00041 -0.00444
Sn2 0.00121 -0.00136 0.00041

O33 moved by -0.00549 -0.01396 0.00002
O1 -0.00109 0.00136 0.00102
O2 -0.00449 -0.00034 -0.00422
O3 0.00198 -0.00172 -0.00376
O4 0.00440 -0.00299 0.00271
O5 0.00059 -0.00128 -0.00274
O6 -0.00027 -0.00095 -0.00102
O7 0.00059 0.00135 0.00226
O8 -0.00161 0.00200 0.00455
O9 0.00170 0.00255 -0.00235
O10 0.00707 0.00023 0.00385
O11 0.00036 -0.00094 0.00230
O12 -0.00275 0.00103 0.00219
O13 -0.00867 0.00900 -0.00250
O14 -0.00418 0.00803 -0.00197
O15 -0.00164 -0.00259 0.00262
O16 -0.00145 0.00456 -0.00393
O17 0.00199 0.00292 -0.00009
O18 0.00451 -0.00237 0.00284
O19 -0.00069 -0.00066 -0.00342
O20 -0.00015 -0.00051 -0.00079
O21 -0.00228 0.00041 0.00333
O22 -0.00494 -0.00021 0.01092
O23 0.00180 -0.00008 0.00054
O24 0.00257 -0.00248 -0.00228
O25 -0.00088 -0.00110 0.00207
O26 -0.00586 0.00400 -0.00414
O27 -0.00072 -0.00056 -0.00098
O28 0.00365 -0.01447 0.00157
O29 0.02017 -0.00217 0.00801
O30 -0.02097 -0.00672 -0.00489
O31 0.00223 0.00379 -0.00077
O32 0.01100 -0.00773 0.00674
O33 0.01841 0.06009 0.00155
O34 0.00607 -0.00458 -0.01400
O35 -0.00267 0.00137 0.00281
O36 -0.00561 0.00317 0.01291
O37 -0.00116 0.00334 -0.00921
O38 0.00124 -0.00073 -0.00400
O39 0.00294 -0.00298 0.00872
O40 -0.00411 -0.00912 -0.00444
O41 0.00120 0.00073 0.00000
O42 0.00030 0.00124 0.00284
V1 0.00300 -0.00298 -0.00071
V2 0.01370 0.00722 0.00367
V3 -0.00292 0.00637 -0.00143
V4 -0.00009 -0.00637 -0.00263
V5 0.00128 -0.00191 0.00403
V6 0.00166 -0.00037 -0.00184
V7 -0.00121 -0.00009 -0.00094
V8 -0.00080 0.00209 0.00100
V9 -0.01531 -0.01187 0.00081
V10 -0.01396 -0.05939 -0.00273
V11 0.00122 0.00376 -0.00496
V12 -0.00058 -0.00008 -0.00878
Nb1 -0.00098 -0.00379 -0.00246
Nb2 0.00123 0.00084 -0.00380
Nb3 -0.01057 0.02693 -0.01508
Nb4 0.00457 -0.00858 0.01415
Sn1 -0.00106 0.00319 0.00631
Sn2 0.00226 0.00114 0.00048

O33 moved by 0.00575 -0.00143 0.01378
O1 0.00084 0.00382 0.00323
O2 -0.01354 -0.00520 -0.00058
O3 0.00275 -0.00308 -0.00265
O4 0.00573 -0.00122 0.00318
O5 0.00005 -0.00113 -0.00172
O6 0.00860 -0.00375 -0.00949
O7 0.00278 -0.00043 0.00254
O8 -0.01077 0.00619 0.02337
O9 0.03282 -0.01233 0.02965
O10 -0.00165 0.00010 -0.03191
O11 0.00333 -0.00159 0.00598
O12 -0.00209 0.00170 0.00456
O13 0.02488 0.02810 -0.01474
O14 -0.00143 -0.00656 -0.00363
O15 -0.00187 -0.00268 0.00240
O16 -0.00175 0.00450 -0.00386
O17 0.00059 0.00289 0.00036
O18 0.01269 0.00412 0.00369
O19 -0.00381 0.00233 -0.00355
O20 0.00398 -0.00266 -0.00809
O21 -0.00069 0.00056 0.00306
O22 -0.00646 0.00018 0.01067
O23 0.00245 -0.00079 0.00221
O24 0.00242 -0.00305 -0.00199
O25 -0.00404 0.00075 -0.00541
O26 0.00981 -0.00202 0.04847
O27 -0.00135 -0.00191 -0.00028
O28 0.00269 -0.00865 0.00160
O29 -0.01834 -0.04196 -0.02066
O30 0.00710 0.00432 -0.00313
O31 0.00275 0.01152 0.00200
O32 0.00429 -0.01465 0.00421
O33 -0.22748 0.08928 -0.07782
O34 0.00980 -0.00720 -0.02123
O35 -0.00097 0.00097 -0.00055
O36 -0.01012 0.00480 0.01846
O37 -0.00647 0.00598 -0.01544
O38 0.00417 -0.00269 -0.00324
O39 0.00715 -0.00571 0.01401
O40 -0.00558 0.00693 -0.00495
O41 0.00039 0.00189 -0.00004
O42 -0.00177 0.00998 0.00364
V1 0.00238 -0.00370 -0.00452
V2 -0.00574 0.00253 0.00583
V3 -0.00569 0.01015 -0.00483
V4 -0.01309 0.00349 -0.03399
V5 0.00497 -0.00700 0.00672
V6 0.01993 -0.00531 0.01462
V7 -0.00039 -0.00139 -0.00260
V8 0.00325 0.00879 -0.00046
V9 0.00916 -0.00818 0.01893
V10 0.17643 -0.06561 0.06404
V11 -0.01067 -0.01213 0.00235
V12 0.00110 -0.00543 -0.01239
Nb1 -0.02312 0.00076 -0.02397
Nb2 0.00306 0.00247 0.00333
Nb3 0.00517 0.02126 -0.00560
Nb4 0.00102 -0.00143 0.01912
Sn1 0.00041 0.00339 0.00078
Sn2 -0.00002 -0.00433 0.00026

O33 moved by -0.00575 0.00143 -0.01378
O1 -0.00321 -0.00360 -0.00129
O2 -0.00168 0.00009 -0.00476
O3 0.00122 0.00185 -0.00417
O4 0.00704 0.00030 0.00342
O5 0.00272 -0.00166 -0.00241
O6 -0.00701 0.00115 0.00468
O7 -0.00446 0.00400 0.00290
O8 0.00458 -0.00150 -0.00983
O9 -0.03286 0.01451 -0.03391
O10 0.01266 -0.00354 0.02514
O11 -0.00367 -0.00010 -0.00264
O12 -0.00360 0.00113 -0.00122
O13 -0.02484 -0.03037 0.01637
O14 -0.00595 0.01589 -0.00164
O15 -0.00062 0.00103 0.00283
O16 -0.00135 0.00565 -0.00461
O17 0.00331 -0.00042 -0.00317
O18 -0.00092 -0.00695 0.00197
O19 0.00146 -0.00206 -0.00324
O20 -0.00126 -0.00009 0.00052
O21 -0.00258 0.00007 0.00352
O22 0.00222 0.00050 0.00127
O23 0.00060 0.00067 -0.00246
O24 0.00286 -0.00200 -0.00221
O25 0.00187 -0.00260 0.00567
O26 -0.01778 0.00595 -0.03590
O27 0.00019 0.00096 -0.00165
O28 0.00217 -0.00354 0.00290
O29 0.01222 0.03405 0.02426
O30 -0.02031 -0.00994 -0.00443
O31 0.00208 -0.00083 -0.00200
O32 0.00319 0.02113 0.00157
O33 0.24097 -0.09191 0.07525
O34 0.00255 -0.00132 -0.00764
O35 -0.01060 0.00374 0.00675
O36 -0.00088 0.00439 0.00550
O37 0.00372 0.00214 -0.00208
O38 -0.00059 0.00035 -0.00324
O39 -0.00162 0.00047 0.00342
O40 -0.00029 -0.00189 0.00514
O41 0.00090 -0.00052 0.00067
O42 0.00363 -0.00571 -0.00147
V1 0.00223 -0.00109 0.00334
V2 0.02296 0.00112 0.00003
V3 0.00137 0.00071 0.00114
V4 0.00783 -0.01042 0.01889
V5 -0.00163 -0.00154 -0.00166
V6 -0.00937 0.01037 -0.00778
V7 -0.00140 0.00421 0.00275
V8 -0.00259 -0.01104 0.00056
V9 -0.01382 0.00560 -0.02094
V10 -0.17714 0.06296 -0.06308
V11 0.01056 0.01327 -0.00902
V12 -0.00661 -0.00106 -0.00089
Nb1 0.02234 -0.00772 0.01758
Nb2 -0.00456 0.00036 0.00227
Nb3 -0.02671 -0.00450 -0.01474
Nb4 0.00811 -0.01426 0.01186
Sn1 -0.00091 -0.00039 0.00080
Sn2 0.00328 0.00392 0.00108

O34 moved by 0.01500 -0.00001 0.00001
O1 -0.00110 -0.00091 -0.00024
O2 -0.01156 -0.00725 -0.00473
O3 0.00177 -0.00108 -0.00370
O4 0.01142 0.00421 0.00158
O5 0.00710 -0.00324 -0.00430
O6 0.00025 -0.00099 -0.00226
O7 -0.00555 0.00331 0.00025
O8 0.00134 -0.00037 -0.00037
O9 -0.00356 0.00231 -0.00724
O10 0.00523 -0.00166 -0.00465
O11 0.00044 -0.00102 0.00280
O12 -0.00366 0.00351 -0.00514
O13 0.00250 0.00124 -0.00023
O14 0.00200 -0.04528 -0.00498
O15 0.00466 0.00551 0.00724
O16 0.03190 0.02832 -0.01104
O17 0.00329 0.00400 -0.00031
O18 0.00192 -0.00535 0.00262
O19 0.01250 -0.00404 -0.00036
O20 -0.00001 -0.00020 -0.00032
O21 -0.00868 0.00562 0.00214
O22 0.00186 -0.00050 0.00361
O23 0.00564 -0.00081 0.00226
O24 -0.02625 0.01208 -0.03645
O25 0.00575 0.00310 0.00556
O26 -0.00188 -0.00067 0.01291
O27 0.00068 0.00082 -0.00194
O28 0.00384 -0.00584 0.00317
O29 -0.00597 -0.01543 -0.00152
O30 -0.00483 -0.00188 -0.00338
O31 0.00742 0.02383 -0.00441
O32 0.00688 0.00152 0.00557
O33 0.01445 -0.00458 -0.00132
O34 -0.23270 0.06647 0.23372
O35 -0.01373 0.00559 0.00239
O36 0.00530 -0.00100 -0.00622
O37 0.02605 -0.00854 -0.00361
O38 0.00316 0.00054 0.00155
O39 -0.00265 -0.00140 0.00704
O40 -0.00196 0.00249 -0.00007
O41 -0.00456 -0.00906 0.00644
O42 0.00133 -0.00056 0.00067
V1 -0.00301 -0.00096 0.00088
V2 0.00567 0.00020 -0.00017
V3 0.00120 0.00317 0.00218
V4 -0.00722 0.01957 -0.00547
V5 -0.01694 0.00944 -0.02117
V6 0.00988 0.00488 0.00383
V7 0.00765 0.00109 -0.00478
V8 0.01824 -0.00439 -0.00786
V9 -0.00073 -0.00058 -0.00405
V10 -0.00675 0.00551 0.00768
V11 0.00318 -0.01596 -0.00721
V12 -0.00942 -0.00341 0.00316
Nb1 0.00044 -0.00200 0.00289
Nb2 -0.01251 -0.00452 -0.00337
Nb3 -0.01884 0.00952 -0.01160
Nb4 0.19892 -0.06342 -0.17078
Sn1 -0.00324 0.00385 0.01891
Sn2 -0.00656 -0.01483 0.00418

O34 moved by -0.01500 0.00001 -0.00001
O1 -0.00130 0.00107 0.00209
O2 -0.00330 0.00246 -0.00063
O3 0.00223 -0.00008 -0.00315
O4 0.00121 -0.00526 0.00498
O5 -0.00423 0.00043 0.00014
O6 0.00146 -0.00161 -0.00287
O7 0.00374 0.00044 0.00515
O8 -0.00721 0.00492 0.01336
O9 0.00275 0.00021 0.00249
O10 0.00631 -0.00169 0.00039
O11 -0.00083 -0.00067 0.00049
O12 -0.00201 -0.00073 0.00853
O13 -0.00208 -0.00344 0.00178
O14 -0.00952 0.05497 -0.00018
O15 -0.00726 -0.00742 -0.00209
O16 -0.03465 -0.01811 0.00234
O17 0.00063 -0.00149 -0.00240
O18 0.00953 0.00226 0.00308
O19 -0.01488 0.00419 -0.00646
O20 0.00237 -0.00236 -0.00655
O21 0.00535 -0.00502 0.00451
O22 -0.00622 0.00116 0.00864
O23 -0.00256 0.00068 -0.00246
O24 0.03110 -0.01682 0.03209
O25 -0.00752 -0.00508 -0.00463
O26 -0.00624 0.00456 -0.00239
O27 -0.00186 -0.00172 -0.00002
O28 0.00100 -0.00627 0.00133
O29 0.00019 0.00792 0.00534
O30 -0.00824 -0.00296 -0.00396
O31 -0.00232 -0.01329 0.00427
O32 0.00044 0.00389 0.00050
O33 0.00149 0.00039 -0.00327
O34 0.24119 -0.07273 -0.25376
O35 0.00452 -0.00161 0.00389
O36 -0.01631 0.01027 0.03023
O37 -0.02953 0.01710 -0.01399
O38 0.00039 -0.00287 -0.00774
O39 0.00821 -0.00384 0.01038
O40 -0.00389 0.00269 -0.00008
O41 0.00596 0.01050 -0.00584
O42 0.00065 0.00421 0.00144
V1 0.00759 -0.00379 -0.00196
V2 0.01143 0.00309 0.00606
V3 -0.00540 0.00748 -0.00576
V4 0.00261 -0.02686 -0.00849
V5 0.02031 -0.01790 0.02658
V6 -0.00001 0.00061 0.00166
V7 -0.00952 0.00172 0.00484
V8 -0.01773 0.00240 0.00942
V9 -0.00291 -0.00237 0.00168
V10 0.00056 -0.00626 -0.00518
V11 -0.00453 0.01724 0.00027
V12 0.00395 -0.00267 -0.01638
Nb1 -0.00121 -0.00490 -0.00854
Nb2 0.01084 0.00738 0.00807
Nb3 -0.00238 0.00754 -0.00858
Nb4 -0.18498 0.04454 0.19158
Sn1 0.00262 -0.00102 -0.01709
Sn2 0.00999 0.01452 -0.00319

O34 moved by 0.00549 0.01396 -0.00002
O1 -0.00098 0.00103 0.00095
O2 -0.00770 -0.00274 -0.00255
O3 0.00200 -0.00034 -0.00332
O4 0.00608 -0.00101 0.00334
O5 0.00164 -0.00163 -0.00219
O6 0.00100 -0.00101 -0.00248
O7 0.00021 0.00113 0.00280
O8 -0.00367 0.00301 0.00777
O9 0.00056 0.00111 -0.00084
O10 0.00558 -0.00157 -0.00216
O11 -0.00062 -0.00051 0.00087
O12 -0.00275 0.00150 0.00161
O13 0.00616 0.00437 -0.00167
O14 -0.00798 -0.00165 0.00395
O15 0.00080 -0.00317 0.00289
O16 0.00059 -0.00434 -0.01682
O17 0.00316 0.00564 -0.00025
O18 0.00612 -0.00073 0.00311
O19 -0.00078 -0.00013 -0.00327
O20 0.00068 -0.00054 -0.00140
O21 -0.00257 0.00284 0.00170
O22 -0.00085 -0.00002 0.00516
O23 0.00302 -0.00037 0.00137
O24 0.00382 -0.00362 -0.00213
O25 0.00923 0.00532 0.00331
O26 -0.00440 0.00216 0.00539
O27 -0.00160 -0.00155 -0.00060
O28 0.00305 -0.00752 0.00210
O29 -0.00522 0.00934 0.01067
O30 -0.00615 -0.00162 -0.00369
O31 0.00819 0.00970 -0.00887
O32 0.00209 0.00274 0.00245
O33 0.00525 -0.00081 -0.00267
O34 -0.01511 -0.05426 -0.01742
O35 -0.00587 0.00441 0.00196
O36 -0.00653 0.00123 0.01469
O37 -0.00197 0.00090 -0.00778
O38 0.00290 -0.00076 -0.00245
O39 0.00384 -0.00457 0.01271
O40 -0.00285 0.00262 -0.00073
O41 -0.00238 0.00200 -0.00099
O42 0.00081 0.00336 0.00115
V1 0.00242 -0.00202 -0.00138
V2 0.00662 0.00105 0.00193
V3 -0.00254 0.00703 -0.00345
V4 -0.00121 -0.00702 -0.00819
V5 0.00460 0.00112 0.00263
V6 0.00579 0.00155 0.00145
V7 0.00115 -0.00398 0.00131
V8 -0.00035 0.02321 0.00547
V9 0.00099 -0.00341 -0.00033
V10 -0.00464 -0.00900 -0.00112
V11 -0.00667 -0.01110 0.00059
V12 -0.00213 -0.00383 -0.00666
Nb1 -0.00075 -0.00466 -0.00386
Nb2 -0.00954 -0.00004 -0.00272
Nb3 -0.01087 0.01034 -0.00882
Nb4 0.02261 0.03078 0.01543
Sn1 -0.00066 0.00181 0.00069
Sn2 -0.00161 -0.00181 0.00133

O34 moved by -0.00549 -0.01396 0.00002
O1 -0.00144 -0.00089 0.00087
O2 -0.00706 -0.00196 -0.00281
O3 0.00203 -0.00063 -0.00350
O4 0.00654 -0.00007 0.00321
O5 0.00120 -0.00116 -0.00199
O6 0.00074 -0.00161 -0.00275
O7 -0.00186 0.00263 0.00264
O8 -0.00214 0.00152 0.00508
O9 -0.00151 0.00146 -0.00416
O10 0.00604 -0.00177 -0.00150
O11 0.00020 -0.00117 0.00238
O12 -0.00289 0.00125 0.00190
O13 -0.00577 -0.00659 0.00323
O14 0.00051 0.01195 -0.00926
O15 -0.00333 0.00126 0.00233
O16 -0.00360 0.01437 0.00827
O17 0.00077 -0.00311 -0.00243
O18 0.00525 -0.00242 0.00260
O19 -0.00161 0.00022 -0.00352
O20 0.00160 -0.00199 -0.00532
O21 -0.00077 -0.00220 0.00492
O22 -0.00354 0.00071 0.00720
O23 0.00005 0.00024 -0.00156
O24 0.00161 -0.00146 -0.00186
O25 -0.01115 -0.00753 -0.00219
O26 -0.00380 0.00175 0.00449
O27 0.00032 0.00058 -0.00132
O28 0.00181 -0.00458 0.00239
O29 -0.00085 -0.01702 -0.00658
O30 -0.00680 -0.00294 -0.00371
O31 -0.00313 0.00132 0.00896
O32 0.00513 0.00237 0.00363
O33 0.01030 -0.00332 -0.00194
O34 0.02942 0.04555 -0.01381
O35 -0.00307 -0.00056 0.00435
O36 -0.00457 0.00805 0.00958
O37 -0.00093 0.00746 -0.01033
O38 0.00068 -0.00156 -0.00364
O39 0.00204 -0.00084 0.00520
O40 -0.00297 0.00254 0.00047
O41 0.00374 -0.00060 0.00159
O42 0.00121 0.00010 0.00093
V1 0.00225 -0.00268 0.00032
V2 0.01039 0.00214 0.00392
V3 -0.00178 0.00359 -0.00046
V4 -0.00320 -0.00050 -0.00546
V5 -0.00126 -0.00943 0.00268
V6 0.00386 0.00410 0.00374
V7 -0.00298 0.00672 -0.00121
V8 0.00133 -0.02605 -0.00617
V9 -0.00454 0.00052 -0.00199
V10 -0.00137 0.00837 0.00381
V11 0.00541 0.01238 -0.00789
V12 -0.00334 -0.00214 -0.00663
Nb1 0.00007 -0.00235 -0.00151
Nb2 0.00793 0.00286 0.00721
Nb3 -0.01037 0.00677 -0.01133
Nb4 -0.01580 -0.04627 0.01823
Sn1 -0.00001 0.00097 0.00111
Sn2 0.00504 0.00162 -0.00044

O34 moved by 0.00575 -0.00143 0.01378
O1 -0.00090 0.00172 0.00247
O2 -0.00380 0.00184 -0.00029
O3 0.00297 0.00517 -0.00069
O4 0.00108 -0.00547 0.00545
O5 -0.00527 0.00074 0.00042
O6 0.00187 -0.00104 -0.00231
O7 0.00821 -0.00140 0.00532
O8 -0.00637 0.00456 0.01369
O9 0.00356 0.00026 0.00348
O10 0.00681 -0.00231 0.00262
O11 0.00164 -0.00160 0.00503
O12 -0.00175 -0.00026 0.00876
O13 -0.00002 -0.00146 0.00032
O14 -0.00828 0.04819 -0.00320
O15 0.00405 0.00206 0.00347
O16 -0.02812 -0.02239 -0.01667
O17 0.00152 -0.00086 -0.00254
O18 0.00826 0.00071 0.00311
O19 -0.00500 0.00060 -0.00384
O20 0.00057 -0.00077 -0.00217
O21 0.00131 -0.00352 0.00415
O22 -0.00150 0.00024 0.00308
O23 0.00102 0.00019 0.00136
O24 0.00603 -0.00480 0.03537
O25 -0.00338 0.00265 -0.00889
O26 -0.00569 0.00321 -0.00307
O27 -0.00633 -0.00585 0.00256
O28 0.00272 -0.00450 0.00139
O29 -0.00095 0.01530 0.00586
O30 -0.00701 -0.00281 -0.00424
O31 -0.00606 -0.01540 0.00097
O32 0.00670 0.00162 0.00279
O33 0.00021 0.00055 -0.00356
O34 0.13157 -0.06019 -0.27349
O35 0.00250 -0.00215 0.00400
O36 -0.01641 0.01194 0.03121
O37 -0.00332 0.00332 -0.01868
O38 0.00130 -0.00236 -0.00935
O39 0.01170 -0.00338 0.03864
O40 -0.00319 0.00256 0.00029
O41 0.00260 -0.00234 0.00091
O42 0.00026 0.00480 0.00168
V1 0.00860 -0.00171 -0.00568
V2 0.00827 0.00013 0.00619
V3 -0.00776 0.00976 -0.01751
V4 0.00281 -0.02130 -0.00738
V5 -0.00412 -0.00307 0.00924
V6 0.00150 0.00073 -0.00235
V7 -0.00251 0.00712 -0.00113
V8 -0.01152 0.00405 0.04348
V9 -0.00199 0.00069 0.00137
V10 0.00020 -0.01063 -0.00598
V11 -0.00071 0.01561 0.00882
V12 0.00530 -0.00322 -0.01697
Nb1 -0.00539 -0.00756 -0.01155
Nb2 0.00066 -0.00296 0.00627
Nb3 -0.01299 0.00631 -0.00614
Nb4 -0.08003 0.02740 0.18445
Sn1 -0.00088 0.00005 -0.01819
Sn2 0.00548 0.01119 -0.00238

O34 moved by -0.00575 0.00143 -0.01378
O1 -0.00152 -0.00160 -0.00066
O2 -0.01109 -0.00669 -0.00508
O3 0.00110 -0.00588 -0.00604
O4 0.01145 0.00433 0.00112
O5 0.00816 -0.00357 -0.00458
O6 -0.00022 -0.00152 -0.00279
O7 -0.00968 0.00510 0.00015
O8 0.00042 0.00005 -0.00059
O9 -0.00458 0.00238 -0.00859
O10 0.00466 -0.00108 -0.00717
O11 -0.00204 -0.00007 -0.00172
O12 -0.00384 0.00299 -0.00505
O13 0.00044 -0.00074 0.00123
O14 0.00071 -0.03841 -0.00199
O15 -0.00663 -0.00414 0.00168
O16 0.02518 0.03279 0.00844
O17 0.00243 0.00341 -0.00013
O18 0.00324 -0.00372 0.00261
O19 0.00258 -0.00050 -0.00298
O20 0.00181 -0.00181 -0.00470
O21 -0.00469 0.00415 0.00251
O22 -0.00276 0.00038 0.00911
O23 0.00211 -0.00036 -0.00147
O24 -0.00036 -0.00038 -0.03977
O25 0.00183 -0.00468 0.01019
O26 -0.00236 0.00074 0.01386
O27 0.00490 0.00473 -0.00443
O28 0.00214 -0.00761 0.00308
O29 -0.00513 -0.02383 -0.00220
O30 -0.00624 -0.00225 -0.00309
O31 0.01136 0.02701 -0.00105
O32 0.00082 0.00404 0.00317
O33 0.01598 -0.00485 -0.00106
O34 -0.12177 0.05162 0.24368
O35 -0.01192 0.00623 0.00233
O36 0.00502 -0.00242 -0.00604
O37 0.00017 0.00528 0.00016
O38 0.00220 0.00009 0.00309
O39 -0.00530 -0.00203 -0.01954
O40 -0.00258 0.00255 -0.00044
O41 -0.00113 0.00381 -0.00031
O42 0.00170 -0.00090 0.00046
V1 -0.00389 -0.00286 0.00455
V2 0.00907 0.00315 -0.00021
V3 0.00332 0.00095 0.01319
V4 -0.00744 0.01398 -0.00679
V5 0.00739 -0.00527 -0.00367
V6 0.00843 0.00462 0.00798
V7 0.00064 -0.00440 0.00113
V8 0.00999 -0.00538 -0.04129
V9 -0.00172 -0.00368 -0.00369
V10 -0.00645 0.01037 0.00903
V11 -0.00049 -0.01477 -0.01625
V12 -0.01047 -0.00295 0.00321
Nb1 0.00483 0.00030 0.00597
Nb2 -0.00260 0.00601 -0.00175
Nb3 -0.00855 0.01073 -0.01401
Nb4 0.09319 -0.04488 -0.15601
Sn1 0.00020 0.00293 0.01991
Sn2 -0.00200 -0.01150 0.00327

O35 moved by 0.01500 -0.00001 0.00001
O1 -0.00170 0.00311 -0.00047
O2 0.00011 0.00445 -0.00224
O3 0.00112 -0.00421 -0.00449
O4 0.00621 -0.00105 0.00344
O5 0.00415 -0.00144 -0.00318
O6 -0.00613 0.00072 0.00519
O7 -0.00553 0.00486 0.00290
O8 0.00604 -0.00142 -0.00885
O9 -0.00653 0.00496 -0.01377
O10 0.01840 -0.00563 0.05097
O11 0.00114 -0.00168 0.00389
O12 -0.00384 0.00030 -0.00120
O13 0.05777 0.04703 -0.02100
O14 -0.00664 0.02320 -0.00326
O15 -0.00009 -0.00514 0.00340
O16 -0.00123 0.00513 -0.00494
O17 0.00559 0.00747 0.00213
O18 -0.00425 -0.00977 0.00096
O19 0.00637 -0.00495 -0.00270
O20 -0.00857 0.00452 0.01939
O21 -0.00523 0.00115 0.00331
O22 0.01123 -0.00428 -0.00494
O23 0.00594 -0.00065 0.00376
O24 0.00289 -0.00164 -0.00092
O25 0.02565 -0.01456 0.06555
O26 -0.00028 0.00093 -0.04707
O27 -0.00172 0.00027 -0.00199
O28 0.00217 -0.00776 0.00207
O29 -0.00179 0.00686 0.00565
O30 -0.01452 -0.02430 -0.00480
O31 -0.00608 -0.06603 -0.03057
O32 0.03786 0.02394 0.00254
O33 0.02187 -0.00873 -0.00169
O34 -0.00273 -0.00243 -0.00283
O35 -0.48352 0.16519 -0.05027
O36 0.00093 -0.00025 0.00068
O37 0.00547 -0.00171 0.00188
O38 -0.00252 0.00244 -0.00670
O39 -0.00664 0.00027 -0.00125
O40 0.00265 -0.00079 0.00231
O41 -0.00049 -0.00196 0.00137
O42 0.00334 -0.01322 -0.00053
V1 0.00166 -0.00451 0.00115
V2 0.03193 0.01043 0.00327
V3 0.00515 0.00311 0.00444
V4 0.01127 -0.01281 0.03098
V5 -0.00442 0.00475 -0.00412
V6 -0.00883 0.01294 -0.03000
V7 -0.00057 -0.00149 -0.00531
V8 0.00620 0.01739 -0.00317
V9 0.03232 -0.00746 0.00448
V10 -0.02849 -0.02624 0.01483
V11 0.36416 -0.11959 0.03694
V12 -0.00726 0.00559 0.00140
Nb1 0.00373 -0.00388 0.00662
Nb2 -0.03571 0.00743 -0.02818
Nb3 -0.04101 0.00619 -0.00896
Nb4 0.01246 -0.01868 0.00943
Sn1 -0.00300 -0.00348 0.00181
Sn2 0.00355 0.00709 0.00259

O35 moved by -0.01500 0.00001 -0.00001
O1 -0.00061 -0.00293 0.00230
O2 -0.01585 -0.01003 -0.00312
O3 0.00298 0.00368 -0.00216
O4 0.00661 0.00008 0.00318
O5 -0.00142 -0.00140 -0.00095
O6 0.00789 -0.00329 -0.01020
O7 0.00441 -0.00146 0.00261
O8 -0.01261 0.00633 0.02309
O9 0.00618 -0.00260 0.00986
O10 -0.00816 0.00250 -0.06070
O11 -0.00152 0.00008 -0.00061
O12 -0.00167 0.00254 0.00505
O13 -0.05732 -0.04928 0.02248
O14 -0.00064 -0.01474 -0.00199
O15 -0.00250 0.00271 0.00163
O16 -0.00198 0.00504 -0.00349
O17 -0.00168 -0.00495 -0.00491
O18 0.01641 0.00745 0.00486
O19 -0.00938 0.00545 -0.00425
O20 0.01165 -0.00748 -0.02758
O21 0.00208 -0.00050 0.00331
O22 -0.01556 0.00503 0.01695
O23 -0.00291 0.00045 -0.00401
O24 0.00227 -0.00345 -0.00356
O25 -0.02750 0.01270 -0.06612
O26 -0.00707 0.00308 0.06254
O27 0.00017 -0.00161 0.00023
O28 0.00260 -0.00428 0.00242
O29 -0.00456 -0.01769 -0.00254
O30 0.00163 0.01837 -0.00267
O31 0.01256 0.08134 0.03187
O32 -0.02988 -0.01758 0.00355
O33 0.00091 0.00258 -0.00177
O34 0.01569 -0.00674 -0.02761
O35 0.49426 -0.17287 0.05903
O36 -0.01270 0.00988 0.02493
O37 -0.00948 0.01065 -0.02167
O38 0.00608 -0.00425 0.00017
O39 0.01368 -0.00618 0.02077
O40 -0.00844 0.00602 -0.00208
O41 0.00216 0.00370 -0.00094
O42 -0.00165 0.01844 0.00280
V1 0.00311 0.00008 -0.00232
V2 -0.01448 -0.00724 0.00304
V3 -0.00996 0.00795 -0.00952
V4 -0.01706 0.00611 -0.04787
V5 0.00822 -0.01341 0.01081
V6 0.02059 -0.00846 0.03840
V7 -0.00146 0.00402 0.00559
V8 -0.00573 -0.02001 0.00350
V9 -0.03192 0.00275 -0.00599
V10 0.01911 0.02827 -0.01208
V11 -0.39569 0.13259 -0.04851
V12 0.00204 -0.01244 -0.01569
Nb1 -0.00475 -0.00364 -0.01328
Nb2 0.03411 -0.00404 0.03401
Nb3 0.02003 0.01023 -0.01120
Nb4 -0.00352 0.00357 0.02216
Sn1 0.00240 0.00694 -0.00027
Sn2 -0.00017 -0.00808 -0.00154

O35 moved by 0.00549 0.01396 -0.00002
O1 -0.00119 -0.00159 -0.00038
O2 -0.00678 -0.00201 -0.00268
O3 0.00243 0.00131 -0.00336
O4 0.00633 -0.00012 0.00315
O5 0.00203 -0.00153 -0.00209
O6 0.00364 -0.00045 -0.00750
O7 -0.00122 0.00247 0.00286
O8 -0.00197 0.00177 0.00458
O9 -0.00009 0.00129 -0.00332
O10 0.00714 -0.00359 0.00360
O11 -0.00050 -0.00076 0.00095
O12 -0.00277 0.00137 0.00194
O13 0.00896 -0.01068 0.00398
O14 -0.00300 0.00403 -0.00441
O15 -0.00128 0.00008 0.00285
O16 0.00008 0.00733 -0.00375
O17 0.00181 0.00004 -0.00152
O18 0.00361 -0.00293 0.00391
O19 -0.00227 0.00052 -0.00311
O20 0.00047 -0.00122 -0.00235
O21 -0.00091 0.00028 0.00385
O22 -0.00085 -0.00019 0.00429
O23 0.00097 -0.00001 -0.00078
O24 0.00255 -0.00223 -0.00260
O25 -0.00386 -0.00253 0.00049
O26 -0.00490 0.00078 0.00275
O27 -0.00122 -0.00065 -0.00057
O28 0.00101 0.00350 0.00302
O29 -0.00259 -0.00232 0.00249
O30 -0.01355 0.00699 -0.00686
O31 -0.01932 0.00217 -0.00716
O32 0.02230 0.00992 0.00321
O33 0.00784 -0.00220 -0.00185
O34 0.00613 -0.00241 -0.01558
O35 -0.02739 -0.05788 -0.00054
O36 -0.00543 0.00470 0.01176
O37 -0.00149 0.00445 -0.00881
O38 0.00232 0.01066 0.00022
O39 0.00256 -0.00191 0.00939
O40 -0.00243 0.00211 0.00121
O41 0.00080 0.00091 0.00026
O42 0.00120 -0.00013 0.00072
V1 0.00263 -0.00078 0.00040
V2 0.00861 -0.01417 0.00794
V3 -0.00196 0.00314 -0.00375
V4 -0.00045 -0.00024 -0.00444
V5 0.00240 -0.00526 0.00233
V6 0.00350 0.00464 0.00032
V7 -0.00148 0.00186 0.00033
V8 0.00162 -0.00397 -0.00108
V9 0.01108 0.00810 -0.00253
V10 -0.00584 -0.00330 0.00256
V11 0.01937 0.05478 0.00200
V12 -0.00282 -0.00255 -0.00614
Nb1 -0.00253 -0.00331 0.00289
Nb2 -0.00051 0.00204 0.00277
Nb3 -0.01640 0.00172 -0.01125
Nb4 0.00226 -0.01076 0.01869
Sn1 -0.00077 0.00059 0.00067
Sn2 0.00213 -0.00188 -0.00400

O35 moved by -0.00549 -0.01396 0.00002
O1 -0.00123 0.00174 0.00219
O2 -0.00797 -0.00270 -0.00270
O3 0.00159 -0.00224 -0.00345
O4 0.00630 -0.00095 0.00339
O5 0.00086 -0.00128 -0.00209
O6 -0.00199 -0.00218 0.00239
O7 -0.00046 0.00133 0.00257
O8 -0.00380 0.00275 0.00821
O9 -0.00095 0.00133 -0.00182
O10 0.00448 0.00023 -0.00713
O11 0.00010 -0.00092 0.00233
O12 -0.00287 0.00139 0.00156
O13 -0.00866 0.00874 -0.00249
O14 -0.00456 0.00601 -0.00081
O15 -0.00125 -0.00210 0.00236
O16 -0.00308 0.00292 -0.00463
O17 0.00215 0.00253 -0.00114
O18 0.00772 -0.00025 0.00179
O19 -0.00006 -0.00048 -0.00368
O20 0.00178 -0.00129 -0.00425
O21 -0.00247 0.00037 0.00279
O22 -0.00344 0.00084 0.00798
O23 0.00214 -0.00013 0.00063
O24 0.00269 -0.00277 -0.00167
O25 0.00233 0.00042 0.00113
O26 -0.00330 0.00315 0.00706
O27 -0.00009 -0.00033 -0.00134
O28 0.00385 -0.01563 0.00148
O29 -0.00346 -0.00550 0.00146
O30 0.00077 -0.01178 -0.00050
O31 0.02426 0.00880 0.00691
O32 -0.01459 -0.00461 0.00284
O33 0.00750 -0.00186 -0.00281
O34 0.00618 -0.00638 -0.01360
O35 0.01615 0.06348 0.00658
O36 -0.00565 0.00460 0.01251
O37 -0.00145 0.00397 -0.00937
O38 0.00115 -0.01329 -0.00645
O39 0.00328 -0.00348 0.00862
O40 -0.00335 0.00302 -0.00144
O41 0.00061 0.00048 0.00036
O42 0.00082 0.00358 0.00137
V1 0.00203 -0.00391 -0.00147
V2 0.00848 0.01758 -0.00215
V3 -0.00231 0.00742 -0.00023
V4 -0.00395 -0.00721 -0.00914
V5 0.00087 -0.00296 0.00307
V6 0.00613 0.00104 0.00479
V7 -0.00037 0.00084 -0.00031
V8 -0.00099 0.00161 0.00127
V9 -0.01563 -0.01104 0.00005
V10 -0.00013 0.00258 0.00027
V11 -0.01722 -0.05522 -0.00887
V12 -0.00264 -0.00343 -0.00717
Nb1 0.00194 -0.00376 -0.00823
Nb2 -0.00141 0.00092 0.00151
Nb3 -0.00506 0.01540 -0.00891
Nb4 0.00688 -0.00531 0.01216
Sn1 0.00005 0.00223 0.00126
Sn2 0.00131 0.00164 0.00493

O35 moved by 0.00575 -0.00143 0.01378
O1 -0.00260 0.00185 0.00312
O2 -0.00171 0.00263 -0.00193
O3 0.00137 -0.00250 -0.00354
O4 0.00617 -0.00092 0.00353
O5 0.00214 -0.00112 -0.00231
O6 -0.00373 -0.00161 0.00323
O7 -0.00314 0.00362 0.00297
O8 -0.00060 0.00125 0.00295
O9 -0.00373 0.00304 -0.00765
O10 0.02060 -0.00611 0.03534
O11 0.00083 -0.00158 0.00410
O12 -0.00308 0.00086 0.00141
O13 0.02496 0.02784 -0.01406
O14 -0.00649 0.01230 -0.00047
O15 -0.00042 -0.00339 0.00335
O16 -0.00231 0.00427 -0.00464
O17 0.00401 0.00500 0.00079
O18 0.00048 -0.00399 0.00390
O19 0.00264 -0.00221 -0.00310
O20 -0.00567 0.00276 0.01215
O21 -0.00315 0.00069 0.00347
O22 0.00587 -0.00243 -0.00067
O23 0.00548 -0.00090 0.00416
O24 0.00320 -0.00226 0.00037
O25 0.03138 -0.01473 0.03400
O26 -0.00864 0.00369 -0.01965
O27 -0.00090 0.00060 -0.00114
O28 0.00236 -0.00856 0.00176
O29 -0.00224 0.00213 0.00351
O30 -0.00903 -0.02032 -0.00495
O31 -0.01099 -0.03299 -0.02326
O32 0.01866 0.01376 0.00013
O33 0.01372 -0.00443 -0.00588
O34 0.00164 -0.00451 -0.00812
O35 -0.25616 0.09444 -0.07799
O36 -0.00181 0.00180 0.00536
O37 0.00249 0.00097 -0.00332
O38 -0.00097 0.00330 -0.00935
O39 -0.00287 -0.00068 0.00238
O40 -0.00020 0.00091 0.00036
O41 -0.00021 -0.00086 0.00106
O42 0.00274 -0.00868 0.00020
V1 0.00280 -0.00533 -0.00364
V2 0.02430 0.01258 0.00762
V3 0.00131 0.00275 0.00157
V4 0.00925 -0.01005 0.00393
V5 -0.00156 0.00044 -0.00092
V6 -0.00519 0.00961 -0.02041
V7 -0.00074 0.00001 -0.00391
V8 0.00293 0.00942 -0.00010
V9 0.01437 -0.00919 0.02235
V10 -0.01338 -0.01280 0.00786
V11 0.18801 -0.06426 0.06458
V12 -0.00575 0.00289 -0.00293
Nb1 0.00392 -0.00251 -0.00362
Nb2 -0.02340 0.00525 -0.01799
Nb3 -0.02677 0.00803 -0.00796
Nb4 0.00956 -0.00953 0.00990
Sn1 -0.00183 -0.00215 0.00055
Sn2 0.00208 0.00185 0.00149

O35 moved by -0.00575 0.00143 -0.01378
O1 0.00022 -0.00166 -0.00121
O2 -0.01341 -0.00764 -0.00342
O3 0.00263 0.00142 -0.00326
O4 0.00656 -0.00005 0.00305
O5 0.00066 -0.00168 -0.00184
O6 0.00541 -0.00101 -0.00821
O7 0.00154 -0.00001 0.00246
O8 -0.00552 0.00342 0.01052
O9 0.00314 -0.00059 0.00328
O10 -0.00913 0.00274 -0.04107
O11 -0.00120 -0.00010 -0.00077
O12 -0.00255 0.00194 0.00209
O13 -0.02425 -0.03004 0.01554
O14 -0.00094 -0.00287 -0.00478
O15 -0.00208 0.00157 0.00186
O16 -0.00078 0.00591 -0.00378
O17 -0.00009 -0.00249 -0.00354
O18 0.01123 0.00113 0.00180
O19 -0.00509 0.00247 -0.00371
O20 0.00823 -0.00542 -0.01936
O21 -0.00014 -0.00005 0.00314
O22 -0.01021 0.00313 0.01281
O23 -0.00243 0.00077 -0.00436
O24 0.00206 -0.00278 -0.00459
O25 -0.03390 0.01309 -0.03344
O26 0.00076 0.00025 0.03193
O27 -0.00035 -0.00161 -0.00076
O28 0.00248 -0.00360 0.00273
O29 -0.00361 -0.01028 0.00013
O30 -0.00395 0.01488 -0.00246
O31 0.01653 0.04459 0.02347
O32 -0.01132 -0.00801 0.00590
O33 0.00443 -0.00041 0.00153
O34 0.01079 -0.00415 -0.02100
O35 0.25057 -0.09229 0.08255
O36 -0.00930 0.00743 0.01884
O37 -0.00552 0.00726 -0.01464
O38 0.00455 -0.00550 0.00299
O39 0.00872 -0.00466 0.01543
O40 -0.00564 0.00429 -0.00037
O41 0.00158 0.00229 -0.00046
O42 -0.00084 0.01272 0.00195
V1 0.00186 0.00060 0.00249
V2 -0.00707 -0.00915 -0.00159
V3 -0.00568 0.00807 -0.00548
V4 -0.01432 0.00298 -0.01890
V5 0.00497 -0.00894 0.00626
V6 0.01564 -0.00442 0.02674
V7 -0.00110 0.00274 0.00404
V8 -0.00231 -0.01170 0.00031
V9 -0.01737 0.00592 -0.02487
V10 0.00615 0.01259 -0.00543
V11 -0.19547 0.06743 -0.07020
V12 0.00025 -0.00919 -0.01048
Nb1 -0.00479 -0.00451 -0.00254
Nb2 0.02176 -0.00236 0.02307
Nb3 0.00560 0.00885 -0.01218
Nb4 -0.00042 -0.00615 0.02103
Sn1 0.00123 0.00510 0.00112
Sn2 0.00125 -0.00230 -0.00038

O36 moved by 0.01500 -0.00001 0.00001
O1 0.00000 0.00261 0.00203
O2 -0.01061 -0.00547 -0.00279
O3 0.00677 0.00456 -0.00006
O4 0.04140 0.02077 -0.01043
O5 -0.00523 0.00333 -0.00271
O6 0.00429 -0.00209 -0.00492
O7 0.01171 -0.00161 0.00486
O8 -0.00383 0.00309 0.00925
O9 0.00632 0.00438 0.00257
O10 0.00814 -0.00404 0.00585
O11 0.00369 -0.00173 0.00363
O12 -0.03162 0.01422 -0.02664
O13 0.00214 0.00087 -0.00016
O14 -0.00355 0.00326 -0.00291
O15 -0.00140 -0.00101 0.00238
O16 0.00261 0.00902 -0.00606
O17 0.00202 0.00004 -0.00257
O18 0.00136 -0.00611 0.00075
O19 -0.00586 0.00154 -0.00592
O20 0.00508 -0.00395 -0.00994
O21 0.00339 -0.00150 0.00137
O22 -0.00265 0.00053 0.00605
O23 0.00193 -0.00019 0.00083
O24 0.00235 0.00004 -0.00870
O25 -0.00409 0.00001 -0.00482
O26 -0.00466 0.00210 0.00175
O27 -0.00513 -0.00858 0.00429
O28 0.00365 -0.00622 0.00299
O29 0.00270 0.01476 -0.00205
O30 -0.00432 -0.00272 -0.00236
O31 -0.00024 -0.00759 -0.00403
O32 0.00515 0.00312 0.00297
O33 -0.00154 0.00174 -0.00310
O34 0.01699 -0.00969 -0.03125
O35 0.00225 -0.00064 0.00414
O36 -0.23443 0.06655 0.24268
O37 -0.00541 0.00457 -0.01128
O38 0.00249 -0.00136 -0.00336
O39 0.02710 -0.01406 0.01224
O40 -0.00163 0.00450 0.00473
O41 0.00192 0.00191 -0.00072
O42 0.00517 -0.04193 -0.00197
V1 0.01017 -0.00264 -0.00528
V2 0.00284 0.00269 0.00247
V3 -0.01972 0.01708 -0.02122
V4 0.00291 -0.00201 -0.00526
V5 0.00449 -0.00661 0.00654
V6 0.00014 0.02483 0.00343
V7 -0.00575 0.00307 0.00179
V8 0.01056 -0.00093 0.00062
V9 -0.00048 -0.00082 -0.00316
V10 0.00007 -0.01737 -0.00275
V11 -0.00466 0.00733 0.00328
V12 0.19076 -0.05289 -0.18070
Nb1 -0.01209 -0.00810 -0.00831
Nb2 0.00022 0.00287 0.00850
Nb3 -0.01373 0.00703 -0.01291
Nb4 -0.00150 -0.00853 0.02462
Sn1 -0.00874 -0.01500 0.00293
Sn2 0.00009 0.00295 0.01877

O36 moved by -0.01500 0.00001 -0.00001
O1 -0.00240 -0.00245 -0.00019
O2 -0.00420 0.00071 -0.00259
O3 -0.00267 -0.00552 -0.00672
O4 -0.02941 -0.02196 0.01749
O5 0.00810 -0.00611 -0.00148
O6 -0.00255 -0.00052 -0.00028
O7 -0.01338 0.00534 0.00057
O8 -0.00201 0.00145 0.00367
O9 -0.00721 -0.00180 -0.00744
O10 0.00343 0.00069 -0.00985
O11 -0.00408 0.00005 -0.00032
O12 0.02644 -0.01174 0.03016
O13 -0.00174 -0.00308 0.00171
O14 -0.00398 0.00666 -0.00229
O15 -0.00111 -0.00077 0.00288
O16 -0.00557 0.00126 -0.00232
O17 0.00191 0.00250 -0.00012
O18 0.01004 0.00298 0.00496
O19 0.00362 -0.00147 -0.00083
O20 -0.00278 0.00141 0.00319
O21 -0.00674 0.00214 0.00527
O22 -0.00171 0.00015 0.00625
O23 0.00116 0.00006 -0.00100
O24 0.00292 -0.00505 0.00455
O25 0.00231 -0.00200 0.00587
O26 -0.00350 0.00179 0.00846
O27 0.00383 0.00755 -0.00619
O28 0.00123 -0.00587 0.00150
O29 -0.00860 -0.02229 0.00592
O30 -0.00865 -0.00199 -0.00502
O31 0.00531 0.01840 0.00389
O32 0.00216 0.00216 0.00312
O33 0.01723 -0.00591 -0.00149
O34 -0.00465 0.00090 0.00222
O35 -0.01131 0.00457 0.00216
O36 0.22738 -0.05959 -0.22833
O37 0.00265 0.00367 -0.00636
O38 0.00109 -0.00095 -0.00276
O39 -0.02086 0.00847 0.00529
O40 -0.00418 0.00067 -0.00495
O41 -0.00061 -0.00060 0.00138
O42 -0.00312 0.04570 0.00398
V1 -0.00548 -0.00211 0.00420
V2 0.01414 0.00054 0.00341
V3 0.01537 -0.00634 0.01726
V4 -0.00743 -0.00533 -0.00855
V5 -0.00125 -0.00170 -0.00151
V6 0.00964 -0.01927 0.00192
V7 0.00396 -0.00029 -0.00177
V8 -0.00989 -0.00153 -0.00136
V9 -0.00313 -0.00207 0.00083
V10 -0.00607 0.01668 0.00530
V11 0.00336 -0.00605 -0.01038
V12 -0.20079 0.04962 0.17781
Nb1 0.01137 0.00108 0.00281
Nb2 -0.00188 -0.00009 -0.00393
Nb3 -0.00758 0.01002 -0.00726
Nb4 0.01056 -0.00748 0.00614
Sn1 0.00804 0.01792 -0.00105
Sn2 0.00330 -0.00322 -0.01784

O36 moved by 0.00549 0.01396 -0.00002
O1 -0.00036 0.00351 0.00186
O2 -0.00644 -0.00101 -0.00231
O3 0.00328 -0.00280 -0.00345
O4 0.01365 -0.01096 -0.01315
O5 0.00068 0.00060 -0.00324
O6 0.00180 -0.00154 -0.00322
O7 -0.00080 0.00183 0.00272
O8 -0.00333 0.00279 0.00823
O9 0.00747 0.00558 -0.00005
O10 0.00505 -0.00129 -0.00320
O11 0.00087 -0.00124 0.00288
O12 -0.00279 -0.00078 0.00017
O13 0.00506 0.00338 -0.00118
O14 -0.00389 0.00625 -0.00252
O15 -0.00118 -0.00010 0.00285
O16 -0.00172 0.00475 -0.00426
O17 0.00207 0.00175 -0.00139
O18 0.00556 -0.00195 0.00295
O19 -0.00011 -0.00053 -0.00316
O20 -0.00001 -0.00025 -0.00139
O21 -0.00134 0.00002 0.00318
O22 -0.00213 0.00065 0.00625
O23 0.00108 0.00029 -0.00073
O24 0.00284 -0.00225 -0.00204
O25 -0.00029 -0.00105 0.00158
O26 -0.00413 0.00201 0.00564
O27 -0.00293 0.00036 -0.00175
O28 0.00296 -0.00751 0.00213
O29 0.00233 0.00071 -0.00566
O30 -0.00790 -0.00296 -0.00400
O31 0.00015 0.01519 0.00712
O32 0.00412 0.00386 0.00289
O33 0.00709 -0.00015 -0.00323
O34 0.00478 -0.00747 -0.01094
O35 -0.00695 0.00299 0.00281
O36 -0.03243 -0.04972 0.01298
O37 -0.00001 0.00247 -0.00460
O38 0.00177 -0.00117 -0.00389
O39 0.00174 -0.00461 0.00868
O40 -0.00178 0.00307 0.00069
O41 -0.00033 -0.00039 0.00068
O42 -0.00776 0.00149 0.01240
V1 0.00429 -0.00705 0.00049
V2 0.00874 0.00327 0.00404
V3 0.00006 0.00933 -0.00123
V4 -0.00179 -0.00449 -0.00827
V5 0.00130 -0.00297 0.00045
V6 0.00653 -0.00341 0.00144
V7 -0.00071 0.00208 -0.00063
V8 -0.00032 0.02126 0.00562
V9 0.00031 -0.00299 -0.00013
V10 -0.00844 -0.01067 0.00439
V11 -0.00158 -0.00608 -0.00539
V12 0.02380 0.04392 -0.01049
Nb1 -0.00748 -0.00419 -0.00696
Nb2 -0.00064 -0.00006 0.00102
Nb3 -0.01272 0.00779 -0.01120
Nb4 0.00525 -0.00873 0.01499
Sn1 -0.00365 -0.00128 0.00166
Sn2 0.00133 0.00045 0.00089

O36 moved by -0.00549 -0.01396 0.00002
O1 -0.00201 -0.00329 0.00006
O2 -0.00851 -0.00384 -0.00303
O3 0.00069 0.00143 -0.00341
O4 -0.00106 0.01028 0.01997
O5 0.00214 -0.00338 -0.00087
O6 -0.00013 -0.00105 -0.00176
O7 -0.00101 0.00186 0.00270
O8 -0.00265 0.00181 0.00499
O9 -0.00791 -0.00299 -0.00431
O10 0.00641 -0.00211 -0.00150
O11 -0.00122 -0.00047 0.00047
O12 -0.00307 0.00365 0.00289
O13 -0.00465 -0.00558 0.00273
O14 -0.00360 0.00353 -0.00272
O15 -0.00129 -0.00142 0.00243
O16 -0.00132 0.00545 -0.00419
O17 0.00184 0.00072 -0.00138
O18 0.00595 -0.00113 0.00272
O19 -0.00213 0.00071 -0.00361
O20 0.00249 -0.00236 -0.00570
O21 -0.00194 0.00058 0.00341
O22 -0.00216 0.00000 0.00583
O23 0.00199 -0.00039 0.00052
O24 0.00246 -0.00276 -0.00209
O25 -0.00172 -0.00085 -0.00101
O26 -0.00392 0.00189 0.00534
O27 0.00184 -0.00124 -0.00020
O28 0.00190 -0.00461 0.00237
O29 -0.00777 -0.00749 0.00933
O30 -0.00532 -0.00223 -0.00328
O31 0.00473 -0.00548 -0.00749
O32 0.00341 0.00196 0.00312
O33 0.00892 -0.00397 -0.00136
O34 0.00743 -0.00098 -0.01761
O35 -0.00226 0.00095 0.00349
O36 0.01975 0.05867 0.01290
O37 -0.00254 0.00549 -0.01254
O38 0.00183 -0.00118 -0.00247
O39 0.00350 -0.00046 0.00837
O40 -0.00409 0.00214 -0.00065
O41 0.00156 0.00167 -0.00001
O42 0.00957 0.00201 -0.01009
V1 0.00027 0.00220 -0.00167
V2 0.00843 0.00013 0.00187
V3 -0.00426 0.00145 -0.00213
V4 -0.00291 -0.00267 -0.00593
V5 0.00196 -0.00550 0.00431
V6 0.00343 0.00890 0.00429
V7 -0.00107 0.00081 0.00073
V8 0.00064 -0.02299 -0.00465
V9 -0.00407 0.00000 -0.00227
V10 0.00217 0.00948 -0.00219
V11 0.00028 0.00782 -0.00122
V12 -0.02700 -0.05063 -0.00567
Nb1 0.00654 -0.00259 0.00087
Nb2 -0.00090 0.00274 0.00413
Nb3 -0.00859 0.00916 -0.00898
Nb4 0.00395 -0.00720 0.01572
Sn1 0.00311 0.00397 -0.00003
Sn2 0.00195 -0.00065 0.00044

O36 moved by 0.00575 -0.00143 0.01378
O1 -0.00178 -0.00219 -0.00040
O2 -0.00509 -0.00024 -0.00260
O3 0.00507 0.00111 -0.00366
O4 -0.01951 -0.02920 -0.01095
O5 0.00520 -0.00539 -0.00153
O6 0.00123 -0.00139 -0.00521
O7 -0.00601 0.00287 0.00190
O8 -0.00308 0.00247 0.00663
O9 -0.00415 0.00393 -0.01116
O10 0.00391 -0.00033 -0.01004
O11 -0.00160 -0.00030 0.00228
O12 -0.00192 -0.00036 0.04671
O13 0.00012 -0.00134 0.00052
O14 -0.00435 0.00747 -0.00205
O15 -0.00064 0.00322 0.00481
O16 -0.00596 0.00046 -0.00155
O17 0.00231 0.00320 0.00023
O18 0.01014 0.00328 0.00549
O19 0.00777 -0.00334 -0.00004
O20 -0.00217 0.00120 0.00347
O21 -0.00901 0.00288 0.00568
O22 -0.00131 0.00073 0.00682
O23 0.00320 -0.00075 0.00249
O24 0.00324 -0.00448 0.00478
O25 0.00308 -0.00202 0.00704
O26 -0.00305 0.00131 0.01013
O27 0.00169 -0.00141 -0.00163
O28 0.00271 -0.00465 0.00161
O29 -0.01181 -0.02420 0.00361
O30 -0.00397 -0.00306 -0.00358
O31 0.00421 0.02540 0.00461
O32 0.00333 0.00232 0.00285
O33 0.01553 -0.00616 -0.00152
O34 -0.00575 0.00263 0.00406
O35 -0.01222 0.00483 0.00201
O36 0.11837 -0.04898 -0.25010
O37 0.00512 0.00404 0.01553
O38 0.00168 -0.00104 -0.00199
O39 -0.00124 -0.00201 0.00061
O40 -0.00323 0.00109 -0.00657
O41 -0.00441 -0.00420 0.00347
O42 -0.00301 0.04135 -0.00186
V1 -0.00074 0.00271 -0.00014
V2 0.00638 0.00006 0.00498
V3 -0.00360 0.00422 0.00593
V4 -0.00665 -0.00552 -0.01170
V5 -0.00280 0.00065 -0.01192
V6 0.00986 -0.01519 0.00264
V7 0.00541 0.00116 -0.00442
V8 -0.00246 -0.00129 0.02659
V9 -0.00264 -0.00010 0.00046
V10 -0.00309 0.01521 0.01249
V11 0.00304 -0.00995 -0.01155
V12 -0.08870 0.03642 0.18390
Nb1 0.00293 -0.00632 0.00237
Nb2 -0.00545 -0.00220 -0.00655
Nb3 -0.01157 0.00695 -0.00729
Nb4 0.01230 -0.00792 0.00533
Sn1 0.00472 0.01503 -0.00060
Sn2 0.00042 -0.00269 -0.02143

O36 moved by -0.00575 0.00143 -0.01378
O1 -0.00066 0.00230 0.00218
O2 -0.00974 -0.00456 -0.00280
O3 -0.00102 -0.00184 -0.00311
O4 0.03203 0.02784 0.01720
O5 -0.00229 0.00259 -0.00268
O6 0.00041 -0.00118 0.00007
O7 0.00443 0.00091 0.00354
O8 -0.00275 0.00207 0.00621
O9 0.00294 -0.00131 0.00588
O10 0.00761 -0.00308 0.00594
O11 0.00114 -0.00134 0.00089
O12 -0.00412 0.00327 -0.04253
O13 0.00031 -0.00084 0.00103
O14 -0.00317 0.00227 -0.00318
O15 -0.00194 -0.00555 0.00031
O16 0.00302 0.00987 -0.00681
O17 0.00165 -0.00060 -0.00286
O18 0.00127 -0.00634 0.00022
O19 -0.01038 0.00347 -0.00683
O20 0.00452 -0.00378 -0.01027
O21 0.00560 -0.00220 0.00097
O22 -0.00302 -0.00009 0.00550
O23 -0.00011 0.00060 -0.00269
O24 0.00194 -0.00048 -0.00925
O25 -0.00460 -0.00010 -0.00552
O26 -0.00504 0.00264 0.00021
O27 -0.00309 0.00035 -0.00027
O28 0.00215 -0.00745 0.00290
O29 0.00560 0.01552 0.00020
O30 -0.00917 -0.00174 -0.00382
O31 0.00127 -0.01326 -0.00455
O32 0.00411 0.00307 0.00323
O33 0.00034 0.00191 -0.00310
O34 0.01843 -0.01170 -0.03428
O35 0.00298 -0.00080 0.00433
O36 -0.12565 0.05767 0.27340
O37 -0.00866 0.00457 -0.03495
O38 0.00183 -0.00122 -0.00409
O39 0.00748 -0.00359 0.01801
O40 -0.00252 0.00401 0.00638
O41 0.00601 0.00578 -0.00292
O42 0.00512 -0.03763 0.00384
V1 0.00544 -0.00737 -0.00083
V2 0.01088 0.00314 0.00086
V3 -0.00065 0.00635 -0.01021
V4 0.00209 -0.00177 -0.00215
V5 0.00625 -0.00900 0.01790
V6 -0.00010 0.02081 0.00284
V7 -0.00732 0.00139 0.00453
V8 0.00467 -0.00211 -0.02803
V9 -0.00098 -0.00287 -0.00279
V10 -0.00304 -0.01538 -0.00942
V11 -0.00426 0.01060 0.00378
V12 0.07828 -0.04061 -0.19365
Nb1 -0.00331 -0.00089 -0.00759
Nb2 0.00358 0.00538 0.01093
Nb3 -0.00995 0.01017 -0.01297
Nb4 -0.00340 -0.00802 0.02592
Sn1 -0.00552 -0.01215 0.00262
Sn2 0.00308 0.00228 0.02233

O37 moved by 0.01500 -0.00001 0.00001
O1 -0.00068 0.00049 0.00181
O2 -0.00779 -0.00253 -0.00255
O3 0.00251 0.00087 -0.00169
O4 0.00394 -0.00152 0.00315
O5 0.00231 -0.00177 -0.00193
O6 0.00345 -0.00223 -0.00494
O7 0.00000 0.00123 0.00307
O8 -0.00255 0.00172 0.00750
O9 0.00435 -0.00018 0.00404
O10 0.00599 -0.00194 0.00045
O11 0.00233 -0.00189 0.00577
O12 -0.00119 0.00072 0.00545
O13 0.00123 -0.00007 -0.00007
O14 -0.00247 -0.00089 -0.00306
O15 -0.00122 0.02564 0.00745
O16 0.00578 0.01015 -0.00426
O17 0.00211 0.00173 -0.00219
O18 0.00456 -0.00469 0.00303
O19 0.01206 -0.00895 0.02259
O20 -0.00148 0.00108 0.00132
O21 -0.00453 0.00172 0.00274
O22 0.00016 0.00620 0.00549
O23 0.00347 -0.00015 0.00300
O24 0.00046 -0.00097 -0.00471
O25 -0.00745 0.00155 -0.00829
O26 -0.00355 0.00053 0.00332
O27 -0.00207 -0.00197 0.00054
O28 0.00833 -0.00714 -0.00041
O29 0.00683 0.02037 0.00906
O30 -0.00569 -0.00527 -0.00534
O31 -0.00094 -0.01571 -0.00299
O32 0.00627 0.00477 0.00281
O33 -0.00094 0.00113 -0.00385
O34 0.03437 -0.01595 -0.02936
O35 0.00263 -0.00099 0.00414
O36 -0.00952 0.00735 0.02157
O37 -0.14095 0.03196 -0.08693
O38 0.00348 -0.00177 -0.00376
O39 0.01058 -0.00470 0.01727
O40 -0.00392 0.00349 -0.00263
O41 -0.02197 -0.01434 -0.00404
O42 0.00002 0.00395 0.00135
V1 0.00136 -0.00177 -0.00449
V2 0.00347 0.00633 0.00703
V3 -0.00183 0.00618 -0.00896
V4 -0.00160 0.00206 -0.00631
V5 0.06294 -0.01580 0.02026
V6 0.00671 0.00178 -0.00155
V7 0.00556 0.00605 -0.00452
V8 0.05731 -0.00985 0.02690
V9 -0.00106 -0.00041 -0.00004
V10 0.00068 -0.01460 -0.00715
V11 -0.00371 0.01160 0.00675
V12 0.00261 -0.00432 -0.01245
Nb1 -0.00807 -0.00179 -0.00716
Nb2 0.00213 -0.01416 0.00300
Nb3 -0.01838 0.00013 -0.00371
Nb4 -0.00648 -0.00584 0.02805
Sn1 -0.00057 0.00236 0.00210
Sn2 -0.00941 0.00100 -0.00166

O37 moved by -0.01500 0.00001 -0.00001
O1 -0.00174 -0.00038 0.00001
O2 -0.00717 -0.00243 -0.00283
O3 0.00155 -0.00146 -0.00500
O4 0.00879 0.00049 0.00343
O5 0.00058 -0.00106 -0.00225
O6 -0.00188 -0.00027 -0.00003
O7 -0.00136 0.00233 0.00241
O8 -0.00346 0.00290 0.00569
O9 -0.00547 0.00286 -0.00923
O10 0.00542 -0.00152 -0.00523
O11 -0.00274 0.00024 -0.00247
O12 -0.00439 0.00202 -0.00179
O13 -0.00079 -0.00211 0.00160
O14 -0.00505 0.01045 -0.00220
O15 -0.00123 -0.02709 -0.00202
O16 -0.00875 0.00019 -0.00418
O17 0.00186 0.00091 -0.00047
O18 0.00696 0.00169 0.00268
O19 -0.01417 0.00927 -0.02997
O20 0.00392 -0.00367 -0.00825
O21 0.00112 -0.00104 0.00390
O22 -0.00427 -0.00571 0.00646
O23 -0.00027 -0.00002 -0.00305
O24 0.00470 -0.00398 0.00032
O25 0.00586 -0.00361 0.00959
O26 -0.00440 0.00342 0.00775
O27 0.00053 0.00070 -0.00233
O28 -0.00363 -0.00491 0.00495
O29 -0.01278 -0.02907 -0.00531
O30 -0.00768 0.00002 -0.00197
O31 0.00615 0.02766 0.00301
O32 0.00145 0.00114 0.00314
O33 0.01709 -0.00538 -0.00080
O34 -0.02106 0.00682 -0.00049
O35 -0.01200 0.00505 0.00224
O36 -0.00178 0.00193 0.00311
O37 0.13217 -0.02203 0.06259
O38 0.00003 -0.00046 -0.00262
O39 -0.00366 -0.00115 0.00171
O40 -0.00183 0.00159 0.00256
O41 0.02338 0.01589 0.00461
O42 0.00197 -0.00012 0.00078
V1 0.00337 -0.00274 0.00330
V2 0.01395 -0.00314 -0.00102
V3 -0.00265 0.00471 0.00419
V4 -0.00309 -0.00914 -0.00802
V5 -0.05941 0.00646 -0.01166
V6 0.00330 0.00361 0.00730
V7 -0.00735 -0.00340 0.00452
V8 -0.05288 0.00687 -0.02367
V9 -0.00273 -0.00262 -0.00226
V10 -0.00684 0.01434 0.01028
V11 0.00247 -0.01076 -0.01428
V12 -0.00815 -0.00178 -0.00111
Nb1 0.00762 -0.00561 0.00149
Nb2 -0.00428 0.01692 0.00170
Nb3 -0.00333 0.01703 -0.01643
Nb4 0.01560 -0.01011 0.00323
Sn1 -0.00024 0.00066 -0.00029
Sn2 0.01268 -0.00140 0.00263

O37 moved by 0.00549 0.01396 -0.00002
O1 -0.00099 0.00134 0.00091
O2 -0.00758 -0.00235 -0.00282
O3 0.00205 -0.00064 -0.00372
O4 0.00577 -0.00131 0.00285
O5 0.00139 -0.00143 -0.00235
O6 0.00144 -0.00157 -0.00348
O7 0.00016 0.00162 0.00266
O8 -0.00301 0.00252 0.00627
O9 -0.00016 0.00136 -0.00194
O10 0.00560 -0.00154 -0.00286
O11 -0.00084 0.00024 -0.00061
O12 -0.00312 0.00144 0.00102
O13 0.00372 0.00241 -0.00064
O14 -0.00398 0.00591 -0.00248
O15 0.00189 -0.01400 0.01523
O16 -0.00154 0.00448 -0.00375
O17 0.00276 0.00615 -0.00036
O18 0.00569 -0.00103 0.00281
O19 -0.00864 -0.00026 -0.00341
O20 0.00044 -0.00028 -0.00162
O21 -0.00016 -0.00017 0.00337
O22 0.00019 0.00821 0.01111
O23 0.00220 -0.00019 0.00090
O24 0.00267 -0.00290 -0.00241
O25 -0.00025 -0.00081 0.00260
O26 -0.00484 0.00329 0.00547
O27 -0.00086 -0.00083 -0.00089
O28 0.00680 -0.01073 0.00072
O29 0.00420 0.00056 0.00744
O30 -0.00965 -0.00257 -0.00285
O31 -0.00189 0.01604 -0.00197
O32 0.00524 0.00447 0.00289
O33 0.00762 -0.00126 -0.00212
O34 0.00429 -0.00703 -0.01549
O35 -0.00758 0.00343 0.00296
O36 -0.00647 0.00398 0.01459
O37 -0.02586 -0.05628 0.03771
O38 0.00177 -0.00131 -0.00192
O39 0.00393 -0.00677 0.01139
O40 -0.00242 0.00339 -0.00185
O41 0.00486 0.00684 -0.01671
O42 0.00083 0.00300 0.00119
V1 0.00227 -0.00276 -0.00091
V2 0.00901 0.00698 0.00322
V3 -0.00288 0.00594 -0.00267
V4 -0.00178 -0.00513 -0.00661
V5 0.00996 0.05048 -0.05396
V6 0.00579 0.00157 0.00233
V7 -0.00714 -0.00620 0.00303
V8 0.01920 0.01462 0.00698
V9 0.00005 -0.00436 -0.00176
V10 -0.00499 -0.00598 -0.00038
V11 0.00016 -0.00772 -0.00654
V12 -0.00152 -0.00295 -0.00659
Nb1 -0.00012 -0.00452 -0.00118
Nb2 -0.00018 -0.00362 -0.00486
Nb3 -0.02079 0.00353 -0.00593
Nb4 0.00469 -0.00759 0.01502
Sn1 -0.00083 0.00215 0.00267
Sn2 0.00345 0.00009 0.00027

O37 moved by -0.00549 -0.01396 0.00002
O1 -0.00141 -0.00115 0.00098
O2 -0.00729 -0.00243 -0.00252
O3 0.00193 -0.00065 -0.00314
O4 0.00690 0.00031 0.00372
O5 0.00148 -0.00136 -0.00179
O6 0.00026 -0.00103 -0.00160
O7 -0.00199 0.00210 0.00275
O8 -0.00289 0.00203 0.00678
O9 -0.00053 0.00112 -0.00263
O10 0.00593 -0.00182 -0.00143
O11 0.00046 -0.00194 0.00391
O12 -0.00255 0.00133 0.00236
O13 -0.00332 -0.00463 0.00218
O14 -0.00353 0.00396 -0.00273
O15 -0.00431 0.01266 -0.01011
O16 -0.00143 0.00576 -0.00466
O17 0.00116 -0.00364 -0.00238
O18 0.00577 -0.00211 0.00288
O19 0.00679 0.00025 -0.00332
O20 0.00193 -0.00228 -0.00530
O21 -0.00317 0.00079 0.00325
O22 -0.00459 -0.00776 0.00092
O23 0.00088 0.00009 -0.00111
O24 0.00262 -0.00211 -0.00173
O25 -0.00169 -0.00109 -0.00189
O26 -0.00329 0.00059 0.00504
O27 -0.00027 -0.00004 -0.00108
O28 -0.00201 -0.00132 0.00379
O29 -0.00963 -0.00757 -0.00343
O30 -0.00342 -0.00230 -0.00449
O31 0.00688 -0.00598 0.00182
O32 0.00209 0.00096 0.00319
O33 0.00825 -0.00291 -0.00246
O34 0.00791 -0.00146 -0.01328
O35 -0.00156 0.00049 0.00331
O36 -0.00444 0.00513 0.00916
O37 0.02369 0.06587 -0.05741
O38 0.00184 -0.00104 -0.00436
O39 0.00147 0.00163 0.00571
O40 -0.00346 0.00179 0.00176
O41 -0.00361 -0.00553 0.01701
O42 0.00115 0.00059 0.00092
V1 0.00230 -0.00206 -0.00022
V2 0.00803 -0.00372 0.00268
V3 -0.00130 0.00478 -0.00076
V4 -0.00282 -0.00212 -0.00734
V5 -0.00682 -0.06042 0.06198
V6 0.00409 0.00393 0.00315
V7 0.00533 0.00901 -0.00293
V8 -0.01941 -0.01683 -0.00700
V9 -0.00371 0.00144 -0.00062
V10 -0.00116 0.00502 0.00266
V11 -0.00146 0.00933 -0.00020
V12 -0.00403 -0.00314 -0.00655
Nb1 -0.00073 -0.00229 -0.00464
Nb2 -0.00145 0.00618 0.00985
Nb3 -0.00024 0.01359 -0.01424
Nb4 0.00444 -0.00837 0.01569
Sn1 0.00025 0.00061 -0.00096
Sn2 -0.00028 -0.00027 0.00080

O37 moved by 0.00575 -0.00143 0.01378
O1 -0.00020 0.00105 0.00335
O2 -0.00776 -0.00219 -0.00143
O3 0.00317 0.00215 0.00101
O4 0.00139 -0.00349 0.00523
O5 0.00353 -0.00254 -0.00065
O6 0.00128 -0.00106 0.00000
O7 -0.00041 0.00056 0.00447
O8 -0.00270 0.00130 0.01079
O9 0.00899 -0.00145 0.01037
O10 0.00646 -0.00204 0.00310
O11 0.00665 -0.00476 0.01522
O12 0.00261 -0.00108 0.01636
O13 0.00101 -0.00051 -0.00050
O14 -0.00248 -0.00070 -0.00308
O15 0.00307 0.07427 0.02464
O16 0.00883 0.01263 -0.00485
O17 0.00186 -0.00263 -0.00465
O18 0.00372 -0.00849 0.00344
O19 0.06682 -0.02703 0.01473
O20 -0.00459 0.00378 0.00653
O21 -0.01093 0.00343 0.00246
O22 0.00322 -0.00121 -0.00787
O23 0.00648 0.00015 0.00686
O24 0.00026 -0.00077 -0.00101
O25 -0.01366 0.00526 -0.02071
O26 -0.00374 -0.00072 -0.00084
O27 -0.00349 -0.00388 0.00263
O28 -0.00028 -0.00461 0.00092
O29 0.01090 0.03190 0.00873
O30 -0.01161 -0.00353 -0.00482
O31 0.00124 -0.03706 -0.00587
O32 0.00465 0.00383 0.00218
O33 -0.00382 0.00288 -0.00461
O34 0.02307 -0.00968 -0.03320
O35 0.00719 -0.00280 0.00400
O36 -0.00988 0.01066 0.04399
O37 -0.12669 0.09219 -0.49131
O38 0.00366 -0.00172 -0.01416
O39 0.01558 -0.00444 0.02254
O40 -0.00598 0.00215 -0.00117
O41 -0.05371 -0.04697 0.01796
O42 -0.00122 0.00913 0.00274
V1 -0.00005 -0.00059 -0.01032
V2 0.01373 0.00032 0.01121
V3 -0.00150 0.00753 -0.01606
V4 0.00037 0.00569 -0.00496
V5 0.06874 -0.08337 0.40368
V6 0.00895 -0.00129 -0.00778
V7 0.02200 0.02288 -0.01559
V8 0.00934 -0.00287 0.01441
V9 -0.00101 -0.00160 0.00173
V10 0.00016 -0.02163 -0.01275
V11 -0.00621 0.02304 0.02082
V12 0.00862 -0.00721 -0.03115
Nb1 -0.01556 -0.00082 -0.01973
Nb2 -0.00336 -0.03582 0.01661
Nb3 -0.00589 0.01235 0.00010
Nb4 -0.00634 -0.00769 0.02621
Sn1 0.00092 0.00369 -0.00491
Sn2 -0.02539 0.00540 -0.00510

O37 moved by -0.00575 0.00143 -0.01378
O1 -0.00227 -0.00116 -0.00173
O2 -0.00760 -0.00327 -0.00401
O3 0.00107 -0.00155 -0.00751
O4 0.01122 0.00216 0.00137
O5 -0.00064 -0.00039 -0.00359
O6 0.00021 -0.00131 -0.00500
O7 -0.00005 0.00269 0.00109
O8 -0.00375 0.00357 0.00297
O9 -0.01082 0.00452 -0.01667
O10 0.00455 -0.00147 -0.01077
O11 -0.00728 0.00329 -0.01221
O12 -0.00800 0.00376 -0.01204
O13 -0.00049 -0.00159 0.00201
O14 -0.00496 0.00936 -0.00229
O15 -0.00566 -0.07894 -0.01985
O16 -0.01200 -0.00230 -0.00359
O17 0.00213 0.00545 0.00221
O18 0.00834 0.00621 0.00234
O19 -0.07152 0.02823 -0.02190
O20 0.00747 -0.00666 -0.01412
O21 0.00756 -0.00269 0.00427
O22 -0.00722 0.00187 0.02008
O23 -0.00321 -0.00048 -0.00680
O24 0.00483 -0.00419 -0.00375
O25 0.01283 -0.00771 0.02328
O26 -0.00385 0.00466 0.01487
O27 0.00128 0.00193 -0.00420
O28 0.00531 -0.00753 0.00347
O29 -0.01813 -0.04597 -0.00595
O30 -0.00194 -0.00251 -0.00233
O31 0.00487 0.05448 0.00680
O32 0.00355 0.00283 0.00366
O33 0.02330 -0.00817 0.00038
O34 -0.01000 0.00025 0.00109
O35 -0.01959 0.00797 0.00201
O36 -0.00263 -0.00075 -0.01590
O37 0.11985 -0.08953 0.50386
O38 -0.00032 -0.00042 0.00785
O39 -0.00594 -0.00224 -0.00016
O40 0.00046 0.00285 0.00113
O41 0.05684 0.04996 -0.01750
O42 0.00312 -0.00411 -0.00050
V1 0.00508 -0.00329 0.00923
V2 0.00381 0.00304 -0.00509
V3 -0.00371 0.00382 0.00937
V4 -0.00597 -0.01236 -0.01105
V5 -0.06791 0.08215 -0.43302
V6 0.00189 0.00593 0.01515
V7 -0.02423 -0.02100 0.01574
V8 -0.00463 -0.00032 -0.01231
V9 -0.00318 -0.00149 -0.00425
V10 -0.00772 0.02436 0.01798
V11 0.00634 -0.02528 -0.03048
V12 -0.01351 0.00075 0.01611
Nb1 0.01600 -0.00770 0.01439
Nb2 0.00063 0.04023 -0.01262
Nb3 -0.01651 0.00458 -0.02019
Nb4 0.01531 -0.00799 0.00588
Sn1 -0.00202 0.00006 0.00691
Sn2 0.02944 -0.00658 0.00583

O38 moved by 0.01500 -0.00001 0.00001
O1 -0.00113 0.00194 0.00183
O2 -0.00702 -0.00191 -0.00230
O3 0.00138 -0.00221 -0.00296
O4 0.00692 -0.00039 0.00434
O5 0.00110 -0.00115 -0.00163
O6 -0.02601 0.00987 0.01412
O7 -0.00167 0.00190 0.00332
O8 -0.00425 0.00317 0.00942
O9 -0.00369 0.00254 -0.00455
O10 0.00651 -0.00144 -0.00011
O11 0.00292 -0.00212 0.00761
O12 -0.00267 0.00103 0.00373
O13 0.00194 -0.00480 -0.00179
O14 -0.00439 0.00869 -0.00220
O15 -0.00095 -0.00274 0.00223
O16 0.00014 0.01569 0.00006
O17 0.00175 -0.00289 -0.00166
O18 0.00207 -0.00243 0.00115
O19 0.00849 -0.00517 -0.00957
O20 0.00057 -0.00133 -0.00221
O21 0.01418 -0.00373 0.01581
O22 0.00011 -0.00109 0.00278
O23 0.00182 -0.00034 0.00069
O24 0.00340 -0.00238 0.00046
O25 0.00001 -0.00238 0.00089
O26 -0.00439 0.00299 0.00239
O27 -0.00066 -0.00045 -0.00099
O28 0.00259 -0.02805 0.00189
O29 0.00138 -0.00601 -0.00175
O30 0.00927 0.00141 0.01541
O31 0.00246 0.00398 -0.00064
O32 0.00223 0.00234 0.00265
O33 0.01250 -0.00332 -0.00194
O34 0.00752 -0.00365 -0.01545
O35 -0.00859 0.00416 0.00226
O36 -0.00476 0.00426 0.01156
O37 0.00035 0.00336 -0.00747
O38 -0.14212 0.05792 -0.13489
O39 0.00171 -0.00190 0.00645
O40 -0.00206 0.00166 0.00209
O41 0.00515 0.00434 -0.00136
O42 0.00134 0.00114 0.00183
V1 0.00255 -0.00334 -0.00160
V2 0.13605 -0.04514 0.14016
V3 -0.00069 0.00603 -0.00012
V4 0.00018 -0.00627 -0.00558
V5 -0.00645 -0.00281 0.00235
V6 0.00421 0.00268 0.00029
V7 -0.01366 0.00632 -0.00398
V8 -0.00255 -0.00173 0.00193
V9 -0.00488 -0.00927 -0.00092
V10 -0.00778 0.00344 0.00780
V11 0.00279 0.00660 -0.00133
V12 -0.00448 -0.00186 -0.00933
Nb1 0.00489 -0.00671 -0.01627
Nb2 -0.00207 0.00633 0.00215
Nb3 -0.01212 0.01794 -0.00767
Nb4 -0.00026 -0.01396 0.01302
Sn1 -0.00016 0.00087 -0.00226
Sn2 0.01897 -0.00964 -0.04017

O38 moved by -0.01500 0.00001 -0.00001
O1 -0.00126 -0.00173 0.00007
O2 -0.00789 -0.00291 -0.00305
O3 0.00260 0.00094 -0.00389
O4 0.00576 -0.00060 0.00224
O5 0.00176 -0.00164 -0.00251
O6 0.02743 -0.01231 -0.01908
O7 -0.00017 0.00182 0.00210
O8 -0.00173 0.00142 0.00376
O9 0.00301 -0.00005 0.00000
O10 0.00495 -0.00197 -0.00447
O11 -0.00332 0.00043 -0.00432
O12 -0.00302 0.00176 -0.00036
O13 -0.00153 0.00268 0.00336
O14 -0.00311 0.00110 -0.00304
O15 -0.00153 0.00112 0.00304
O16 -0.00307 -0.00543 -0.00843
O17 0.00217 0.00540 -0.00109
O18 0.00940 -0.00063 0.00453
O19 -0.01056 0.00521 0.00267
O20 0.00186 -0.00126 -0.00479
O21 -0.01762 0.00437 -0.00936
O22 -0.00440 0.00173 0.00933
O23 0.00125 0.00023 -0.00091
O24 0.00190 -0.00264 -0.00458
O25 -0.00193 0.00044 -0.00014
O26 -0.00365 0.00092 0.00847
O27 -0.00048 -0.00043 -0.00098
O28 0.00218 0.01593 0.00257
O29 -0.00712 -0.00095 0.00573
O30 -0.02228 -0.00671 -0.02209
O31 0.00246 0.00608 0.00040
O32 0.00533 0.00347 0.00335
O33 0.00336 -0.00080 -0.00267
O34 0.00472 -0.00489 -0.01324
O35 -0.00049 -0.00031 0.00407
O36 -0.00612 0.00485 0.01221
O37 -0.00291 0.00467 -0.00983
O38 0.14643 -0.05909 0.12326
O39 0.00363 -0.00323 0.01076
O40 -0.00379 0.00352 -0.00211
O41 -0.00391 -0.00306 0.00202
O42 0.00064 0.00255 0.00030
V1 0.00203 -0.00147 0.00048
V2 -0.11880 0.04723 -0.12989
V3 -0.00348 0.00468 -0.00334
V4 -0.00481 -0.00091 -0.00859
V5 0.00969 -0.00558 0.00247
V6 0.00572 0.00273 0.00535
V7 0.01193 -0.00350 0.00410
V8 0.00317 -0.00049 -0.00177
V9 0.00115 0.00626 -0.00142
V10 0.00166 -0.00452 -0.00553
V11 -0.00425 -0.00495 -0.00547
V12 -0.00107 -0.00426 -0.00382
Nb1 -0.00571 -0.00015 0.01034
Nb2 0.00047 -0.00362 0.00285
Nb3 -0.00928 -0.00102 -0.01252
Nb4 0.00935 -0.00196 0.01772
Sn1 -0.00041 0.00193 0.00394
Sn2 -0.01629 0.00958 0.04181

O38 moved by 0.00549 0.01396 -0.00002
O1 -0.00109 0.00066 0.00124
O2 -0.00675 -0.00137 -0.00278
O3 0.00188 -0.00167 -0.00372
O4 0.00557 -0.00122 0.00317
O5 0.00071 -0.00098 -0.00189
O6 0.00204 -0.00291 -0.00443
O7 -0.00045 0.00199 0.00262
O8 -0.00075 0.00141 0.00329
O9 -0.00028 0.00098 -0.00254
O10 0.00615 -0.00174 -0.00015
O11 0.00038 -0.00113 0.00198
O12 -0.00304 0.00097 0.00203
O13 -0.00495 -0.00226 0.00370
O14 -0.00462 0.01250 -0.00193
O15 -0.00121 -0.00034 0.00268
O16 0.00557 0.02101 0.00565
O17 0.00171 0.00032 -0.00179
O18 0.01386 0.00501 -0.00754
O19 -0.00165 -0.00226 -0.00351
O20 0.00079 -0.00108 -0.00330
O21 0.00108 -0.00254 0.00569
O22 -0.00403 0.00127 0.00796
O23 0.00103 0.00031 -0.00020
O24 0.00339 -0.00263 -0.00006
O25 -0.00307 0.00077 -0.00210
O26 -0.00310 0.00185 0.00476
O27 -0.00020 -0.00001 -0.00107
O28 -0.00757 0.00484 -0.01161
O29 -0.00148 -0.00616 0.00045
O30 -0.00758 -0.01436 0.01319
O31 0.00219 0.00851 0.00076
O32 0.00572 0.00502 0.00273
O33 0.00663 -0.00182 -0.00241
O34 0.00822 -0.00435 -0.01675
O35 -0.00282 0.01368 0.00714
O36 -0.00545 0.00461 0.01206
O37 -0.00137 0.00399 -0.00877
O38 0.00376 -0.08332 0.01160
O39 0.00322 -0.00215 0.00781
O40 -0.00362 0.00351 -0.00173
O41 0.00117 0.00079 0.00013
O42 0.00110 0.00075 0.00095
V1 0.00272 -0.00342 -0.00103
V2 0.01011 0.05660 -0.04218
V3 -0.00267 0.00524 -0.00060
V4 -0.00956 -0.00999 -0.00528
V5 0.00106 -0.00390 0.00227
V6 0.00407 0.00290 0.00213
V7 -0.00280 0.00320 0.00019
V8 -0.00170 -0.00220 0.00164
V9 -0.00656 -0.00307 -0.00313
V10 0.00007 0.00375 0.00110
V11 0.00723 -0.00739 -0.00447
V12 -0.00224 -0.00187 -0.00679
Nb1 -0.00199 -0.00184 -0.00026
Nb2 0.00281 -0.00030 0.00264
Nb3 -0.00895 -0.00042 -0.01049
Nb4 -0.00396 -0.01555 0.01361
Sn1 -0.00025 0.00054 0.00087
Sn2 0.00153 0.01728 0.02645

O38 moved by -0.00549 -0.01396 0.00002
O1 -0.00132 -0.00054 0.00059
O2 -0.00805 -0.00335 -0.00259
O3 0.00213 0.00059 -0.00313
O4 0.00707 0.00019 0.00338
O5 0.00217 -0.00182 -0.00228
O6 -0.00002 0.00017 -0.00108
O7 -0.00132 0.00178 0.00279
O8 -0.00501 0.00309 0.00950
O9 -0.00052 0.00154 -0.00227
O10 0.00544 -0.00160 -0.00363
O11 -0.00079 -0.00056 0.00126
O12 -0.00263 0.00180 0.00138
O13 0.00529 0.00003 -0.00210
O14 -0.00292 -0.00251 -0.00327
O15 -0.00130 -0.00142 0.00257
O16 -0.00861 -0.01115 -0.01428
O17 0.00222 0.00219 -0.00091
O18 -0.00244 -0.00813 0.01307
O19 -0.00065 0.00236 -0.00323
O20 0.00150 -0.00145 -0.00345
O21 -0.00446 0.00320 0.00093
O22 -0.00035 -0.00059 0.00435
O23 0.00205 -0.00043 0.00000
O24 0.00188 -0.00236 -0.00415
O25 0.00125 -0.00272 0.00309
O26 -0.00507 0.00202 0.00527
O27 -0.00100 -0.00090 -0.00088
O28 0.01269 -0.01710 0.01641
O29 -0.00435 -0.00119 0.00352
O30 -0.00542 0.00946 -0.02045
O31 0.00288 0.00205 -0.00101
O32 0.00151 0.00015 0.00337
O33 0.00888 -0.00230 -0.00216
O34 0.00403 -0.00430 -0.01209
O35 -0.00597 -0.00954 -0.00073
O36 -0.00552 0.00460 0.01191
O37 -0.00137 0.00423 -0.00892
O38 0.00041 0.07918 -0.01596
O39 0.00237 -0.00310 0.00975
O40 -0.00223 0.00166 0.00153
O41 0.00015 0.00053 0.00051
O42 0.00090 0.00272 0.00113
V1 0.00189 -0.00131 -0.00004
V2 0.00574 -0.05167 0.04557
V3 -0.00156 0.00536 -0.00308
V4 0.00504 0.00261 -0.00838
V5 0.00224 -0.00442 0.00279
V6 0.00565 0.00275 0.00312
V7 0.00101 -0.00040 -0.00009
V8 0.00232 -0.00013 -0.00147
V9 0.00300 0.00029 0.00078
V10 -0.00607 -0.00460 0.00134
V11 -0.00854 0.00875 -0.00257
V12 -0.00324 -0.00416 -0.00637
Nb1 0.00109 -0.00499 -0.00501
Nb2 -0.00439 0.00305 0.00197
Nb3 -0.01227 0.01755 -0.00967
Nb4 0.01315 -0.00047 0.01711
Sn1 -0.00040 0.00223 0.00098
Sn2 0.00185 -0.01692 -0.02475

O38 moved by 0.00575 -0.00143 0.01378
O1 -0.00106 0.00720 0.00510
O2 -0.00538 -0.00075 -0.00052
O3 -0.00038 -0.00478 -0.00013
O4 0.00951 0.00068 0.00680
O5 -0.00021 -0.00030 -0.00023
O6 -0.04540 0.01656 0.06711
O7 -0.00151 0.00138 0.00508
O8 -0.01259 0.00711 0.02568
O9 -0.00757 0.00397 -0.00380
O10 0.00917 -0.00121 0.01011
O11 0.00881 -0.00448 0.02082
O12 -0.00071 0.00029 0.01378
O13 0.00260 -0.00095 -0.00343
O14 -0.00486 0.00850 -0.00235
O15 0.00017 0.00609 0.00434
O16 0.01514 0.04278 0.00493
O17 0.00118 -0.00874 -0.00313
O18 -0.02640 -0.03376 0.02052
O19 -0.03037 0.01127 -0.00327
O20 -0.00134 -0.00045 0.00218
O21 0.03817 -0.01010 0.02563
O22 0.00582 -0.00291 -0.00606
O23 0.00285 -0.00059 0.00382
O24 0.00503 -0.00270 0.00745
O25 0.00016 -0.00239 -0.00232
O26 -0.00829 0.00411 -0.01498
O27 -0.00230 -0.00163 0.00023
O28 0.01140 -0.07782 -0.01036
O29 -0.00178 -0.00805 -0.00263
O30 0.04920 0.04312 -0.00018
O31 0.00277 0.00589 -0.00105
O32 -0.00240 -0.00088 0.00150
O33 0.01172 -0.00230 -0.00261
O34 0.01075 -0.00503 -0.02254
O35 -0.00979 0.00617 -0.00210
O36 -0.00536 0.00389 0.01266
O37 -0.00102 0.00506 -0.01854
O38 -0.18580 0.09806 -0.49802
O39 -0.00032 -0.00266 0.00642
O40 -0.00048 0.00012 0.00691
O41 0.00268 0.00198 -0.00017
O42 0.00255 -0.00253 0.00359
V1 0.00400 -0.00586 -0.00670
V2 0.18143 -0.11528 0.36138
V3 0.00176 0.00889 -0.00255
V4 0.02994 0.00121 -0.00008
V5 0.00985 -0.01349 0.01156
V6 0.00024 0.00494 -0.01017
V7 -0.02542 0.01696 -0.01093
V8 0.00103 -0.00031 0.00830
V9 -0.00662 -0.02242 0.00696
V10 -0.00491 0.00212 0.01067
V11 0.00165 0.00366 0.00501
V12 -0.00972 0.00126 -0.01865
Nb1 0.01891 -0.01647 -0.05865
Nb2 -0.00521 0.00547 0.00435
Nb3 -0.01677 0.03919 0.00017
Nb4 -0.01416 -0.01879 0.01320
Sn1 -0.00065 -0.00086 -0.01087
Sn2 0.00030 0.01053 0.04071

O38 moved by -0.00575 0.00143 -0.01378
O1 -0.00133 -0.00691 -0.00319
O2 -0.00953 -0.00409 -0.00481
O3 0.00432 0.00348 -0.00669
O4 0.00323 -0.00166 -0.00019
O5 0.00305 -0.00249 -0.00389
O6 0.04597 -0.01873 -0.07083
O7 -0.00032 0.00233 0.00037
O8 0.00648 -0.00245 -0.01230
O9 0.00661 -0.00137 -0.00102
O10 0.00222 -0.00222 -0.01484
O11 -0.00917 0.00278 -0.01745
O12 -0.00497 0.00252 -0.01019
O13 -0.00202 -0.00131 0.00489
O14 -0.00267 0.00131 -0.00289
O15 -0.00264 -0.00769 0.00093
O16 -0.01806 -0.03269 -0.01317
O17 0.00278 0.01132 0.00042
O18 0.03804 0.03098 -0.01493
O19 0.02778 -0.01097 -0.00330
O20 0.00379 -0.00215 -0.00919
O21 -0.04199 0.01077 -0.01939
O22 -0.00991 0.00349 0.01792
O23 0.00026 0.00047 -0.00399
O24 0.00027 -0.00234 -0.01154
O25 -0.00193 0.00038 0.00327
O26 0.00033 -0.00017 0.02607
O27 0.00113 0.00071 -0.00219
O28 -0.00661 0.06453 0.01425
O29 -0.00386 0.00086 0.00645
O30 -0.06122 -0.04732 -0.00727
O31 0.00225 0.00423 0.00079
O32 0.01015 0.00709 0.00441
O33 0.00420 -0.00182 -0.00203
O34 0.00151 -0.00351 -0.00623
O35 0.00079 -0.00249 0.00841
O36 -0.00552 0.00523 0.01115
O37 -0.00163 0.00305 0.00096
O38 0.17253 -0.08705 0.47196
O39 0.00573 -0.00250 0.01085
O40 -0.00528 0.00498 -0.00675
O41 -0.00151 -0.00076 0.00088
O42 -0.00056 0.00628 -0.00143
V1 0.00060 0.00103 0.00554
V2 -0.14923 0.10777 -0.32593
V3 -0.00589 0.00186 -0.00095
V4 -0.03445 -0.00831 -0.01432
V5 -0.00631 0.00498 -0.00650
V6 0.00968 0.00042 0.01584
V7 0.02367 -0.01414 0.01092
V8 -0.00043 -0.00194 -0.00803
V9 0.00283 0.01888 -0.00917
V10 -0.00134 -0.00306 -0.00799
V11 -0.00328 -0.00173 -0.01196
V12 0.00407 -0.00738 0.00538
Nb1 -0.01918 0.00933 0.05216
Nb2 0.00333 -0.00271 0.00066
Nb3 -0.00503 -0.02206 -0.02033
Nb4 0.02322 0.00278 0.01751
Sn1 0.00008 0.00368 0.01243
Sn2 0.00502 -0.01354 -0.04959

O39 moved by 0.01500 -0.00001 0.00001
O1 -0.00107 0.00034 -0.00028
O2 -0.00902 -0.00647 -0.00256
O3 0.00249 0.03330 0.00409
O4 0.01440 0.00507 0.00302
O5 -0.00187 0.00009 -0.00261
O6 0.00329 0.00208 -0.00536
O7 0.02289 -0.00983 0.02823
O8 -0.00594 0.00484 0.01169
O9 -0.00824 0.00469 -0.01275
O10 0.00611 -0.00324 -0.00472
O11 0.00203 -0.00076 0.00506
O12 -0.00466 0.00283 -0.00080
O13 0.00164 0.00038 -0.00010
O14 -0.00487 0.00704 -0.00234
O15 -0.00088 -0.00055 0.00431
O16 -0.00378 0.00430 -0.00449
O17 0.00262 0.00202 -0.00022
O18 0.00532 -0.00162 0.00293
O19 -0.00091 -0.00057 -0.00291
O20 0.00166 -0.00182 -0.00237
O21 -0.00075 -0.00006 0.00363
O22 0.00029 -0.00048 0.00456
O23 0.00461 -0.00146 0.00472
O24 0.00478 -0.00318 0.00265
O25 0.00449 -0.00260 0.00853
O26 -0.00371 0.00172 0.00861
O27 -0.02798 -0.01749 -0.00431
O28 0.00683 -0.00512 0.00015
O29 -0.00747 -0.02860 -0.00109
O30 -0.00430 -0.00085 -0.00354
O31 0.01287 0.03426 0.00796
O32 0.00483 -0.00064 0.00127
O33 0.01624 -0.00546 -0.00126
O34 0.00101 -0.00145 -0.00345
O35 -0.01459 0.00573 0.00150
O36 0.01773 -0.00520 -0.00282
O37 0.00488 0.00318 -0.00137
O38 0.00066 -0.00026 -0.00568
O39 -0.14383 0.03096 -0.10525
O40 -0.00040 0.00191 -0.00190
O41 -0.00046 -0.00062 0.00179
O42 0.00238 -0.00412 0.00059
V1 0.01022 0.00370 -0.00547
V2 0.00440 -0.00416 0.00814
V3 0.06821 -0.01526 0.05279
V4 -0.00030 -0.00457 -0.01203
V5 0.00269 -0.00307 -0.00351
V6 0.00611 0.00868 0.00386
V7 -0.00214 0.00165 -0.00452
V8 0.05533 -0.01181 0.02145
V9 -0.00126 -0.00043 -0.00076
V10 -0.00604 0.01246 0.01386
V11 0.00416 -0.01594 -0.01373
V12 -0.01398 -0.00081 0.00590
Nb1 0.00170 -0.02281 0.00004
Nb2 -0.00956 0.00387 -0.00385
Nb3 -0.01737 0.01241 -0.00449
Nb4 0.01087 -0.00959 0.00883
Sn1 -0.01406 0.00277 -0.00158
Sn2 0.00171 0.00059 0.00190

O39 moved by -0.01500 0.00001 -0.00001
O1 -0.00138 -0.00032 0.00204
O2 -0.00591 0.00156 -0.00285
O3 0.00145 -0.03449 -0.01108
O4 -0.00182 -0.00625 0.00356
O5 0.00480 -0.00295 -0.00158
O6 -0.00181 -0.00457 0.00046
O7 -0.02460 0.01329 -0.02208
O8 0.00000 -0.00026 0.00131
O9 0.00702 -0.00200 0.00738
O10 0.00528 -0.00016 -0.00006
O11 -0.00257 -0.00086 -0.00195
O12 -0.00085 -0.00013 0.00457
O13 -0.00122 -0.00258 0.00166
O14 -0.00266 0.00256 -0.00292
O15 -0.00171 -0.00199 0.00074
O16 0.00071 0.00598 -0.00393
O17 0.00134 0.00060 -0.00240
O18 0.00623 -0.00129 0.00279
O19 -0.00190 0.00088 -0.00400
O20 0.00082 -0.00082 -0.00464
O21 -0.00264 0.00075 0.00304
O22 -0.00452 0.00103 0.00761
O23 -0.00148 0.00128 -0.00488
O24 0.00038 -0.00178 -0.00714
O25 -0.00588 0.00040 -0.00686
O26 -0.00426 0.00228 0.00240
O27 0.02653 0.01622 0.00246
O28 -0.00191 -0.00698 0.00434
O29 0.00128 0.01906 0.00473
O30 -0.00909 -0.00433 -0.00378
O31 -0.00756 -0.02163 -0.00789
O32 0.00282 0.00645 0.00471
O33 0.00009 0.00113 -0.00334
O34 0.01172 -0.00739 -0.02661
O35 0.00507 -0.00158 0.00486
O36 -0.02987 0.01501 0.02821
O37 -0.00928 0.00583 -0.01844
O38 0.00282 -0.00196 -0.00052
O39 0.15680 -0.03786 0.12852
O40 -0.00535 0.00315 0.00185
O41 0.00224 0.00241 -0.00134
O42 -0.00039 0.00808 0.00155
V1 -0.00557 -0.00822 0.00446
V2 0.01316 0.00734 -0.00231
V3 -0.07345 0.02666 -0.05899
V4 -0.00445 -0.00263 -0.00219
V5 0.00082 -0.00554 0.01012
V6 0.00384 -0.00339 0.00199
V7 0.00018 0.00079 0.00469
V8 -0.05883 0.01011 -0.02413
V9 -0.00249 -0.00266 -0.00159
V10 -0.00023 -0.01232 -0.01050
V11 -0.00536 0.01641 0.00574
V12 0.00863 -0.00528 -0.01984
Nb1 -0.00183 0.01577 -0.00546
Nb2 0.00750 -0.00043 0.00835
Nb3 -0.00424 0.00478 -0.01587
Nb4 -0.00174 -0.00635 0.02244
Sn1 0.01345 0.00028 0.00357
Sn2 0.00192 -0.00113 -0.00100

O39 moved by 0.00549 0.01396 -0.00002
O1 -0.00037 0.00483 0.00170
O2 -0.00748 -0.00211 -0.00267
O3 0.00672 -0.01056 0.01227
O4 0.00607 -0.00114 0.00357
O5 0.00296 -0.00186 -0.00213
O6 0.00289 0.00333 -0.00007
O7 -0.00591 0.00128 0.00383
O8 -0.00359 0.00321 0.00813
O9 0.00033 0.00152 -0.00071
O10 0.00514 -0.00057 -0.00195
O11 0.00060 -0.00087 0.00269
O12 -0.00279 0.00103 0.00160
O13 0.00365 0.00233 -0.00061
O14 -0.00390 0.00607 -0.00244
O15 -0.00127 -0.00114 0.00240
O16 -0.00188 0.00446 -0.00465
O17 0.00219 0.00257 -0.00130
O18 0.00560 -0.00152 0.00276
O19 -0.00027 -0.00032 -0.00327
O20 0.00097 -0.00099 -0.00336
O21 -0.00173 0.00030 0.00311
O22 -0.00179 0.00022 0.00561
O23 0.00089 0.00107 -0.00235
O24 0.00252 -0.00252 -0.00256
O25 -0.00067 -0.00093 0.00103
O26 -0.00422 0.00206 0.00468
O27 0.00198 0.00567 -0.01895
O28 0.00589 -0.00895 0.00108
O29 -0.00758 0.00653 -0.00018
O30 -0.00501 -0.00076 -0.00379
O31 0.00979 0.01010 0.00511
O32 0.00063 0.00252 0.00393
O33 0.00532 -0.00077 -0.00240
O34 0.00530 -0.00552 -0.01155
O35 -0.00538 0.00290 0.00320
O36 -0.00717 0.00285 0.01164
O37 -0.00040 0.00005 -0.00649
O38 0.00209 -0.00064 -0.00441
O39 -0.02013 -0.06369 0.04933
O40 -0.00296 0.00252 0.00061
O41 0.00040 0.00024 0.00048
O42 0.00079 0.00263 0.00115
V1 -0.00385 -0.00969 0.00240
V2 0.00248 -0.00148 0.00562
V3 0.00180 0.05985 -0.05360
V4 -0.00157 -0.00474 -0.00746
V5 0.00106 -0.00335 0.00158
V6 0.00563 0.00160 0.00285
V7 -0.00096 0.00095 -0.00058
V8 0.01950 0.01409 0.00652
V9 0.00017 -0.00424 -0.00151
V10 -0.00280 -0.00830 -0.00120
V11 -0.00220 -0.00516 -0.00547
V12 -0.00230 -0.00282 -0.00720
Nb1 -0.00155 -0.01004 -0.00775
Nb2 -0.00033 0.00034 0.00346
Nb3 -0.01043 0.01305 -0.00974
Nb4 0.00549 -0.00767 0.01541
Sn1 0.00040 0.00173 0.00074
Sn2 0.00123 0.00044 0.00182

O39 moved by -0.00549 -0.01396 0.00002
O1 -0.00204 -0.00471 0.00014
O2 -0.00728 -0.00255 -0.00270
O3 -0.00275 0.00922 -0.01889
O4 0.00655 0.00008 0.00297
O5 -0.00011 -0.00092 -0.00204
O6 -0.00111 -0.00584 -0.00505
O7 0.00379 0.00260 0.00162
O8 -0.00219 0.00131 0.00471
O9 -0.00117 0.00098 -0.00412
O10 0.00652 -0.00276 -0.00163
O11 -0.00100 -0.00084 0.00059
O12 -0.00289 0.00174 0.00180
O13 -0.00326 -0.00455 0.00217
O14 -0.00366 0.00401 -0.00274
O15 -0.00124 -0.00063 0.00285
O16 -0.00112 0.00578 -0.00374
O17 0.00175 -0.00005 -0.00140
O18 0.00574 -0.00167 0.00294
O19 -0.00202 0.00040 -0.00350
O20 0.00130 -0.00153 -0.00334
O21 -0.00162 0.00033 0.00352
O22 -0.00259 0.00047 0.00672
O23 0.00220 -0.00120 0.00219
O24 0.00273 -0.00247 -0.00166
O25 -0.00112 -0.00104 0.00000
O26 -0.00400 0.00183 0.00515
O27 -0.00320 -0.00663 0.01741
O28 -0.00097 -0.00318 0.00340
O29 0.00165 -0.01375 0.00408
O30 -0.00792 -0.00380 -0.00362
O31 -0.00494 0.00034 -0.00546
O32 0.00660 0.00259 0.00217
O33 0.01006 -0.00329 -0.00225
O34 0.00698 -0.00311 -0.01727
O35 -0.00340 0.00093 0.00314
O36 -0.00371 0.00632 0.01232
O37 -0.00235 0.00816 -0.01118
O38 0.00151 -0.00167 -0.00168
O39 0.02577 0.05692 -0.02893
O40 -0.00291 0.00266 -0.00081
O41 0.00093 0.00109 0.00016
O42 0.00123 0.00078 0.00092
V1 0.00853 0.00498 -0.00351
V2 0.01441 0.00465 0.00023
V3 -0.00638 -0.04767 0.04612
V4 -0.00285 -0.00271 -0.00613
V5 0.00219 -0.00495 0.00349
V6 0.00401 0.00406 0.00230
V7 -0.00085 0.00185 0.00065
V8 -0.01815 -0.01643 -0.00599
V9 -0.00372 0.00136 -0.00082
V10 -0.00313 0.00735 0.00364
V11 0.00076 0.00660 -0.00153
V12 -0.00320 -0.00316 -0.00593
Nb1 0.00083 0.00327 0.00223
Nb2 -0.00129 0.00242 0.00107
Nb3 -0.01079 0.00408 -0.01045
Nb4 0.00368 -0.00840 0.01530
Sn1 -0.00091 0.00098 0.00117
Sn2 0.00217 -0.00063 -0.00085

O39 moved by 0.00575 -0.00143 0.01378
O1 -0.00143 -0.00370 -0.00262
O2 -0.01033 -0.01015 -0.00227
O3 0.00862 0.07902 0.01991
O4 0.01700 0.00696 0.00295
O5 -0.00766 0.00156 -0.00259
O6 0.00584 -0.00264 -0.01600
O7 0.07242 -0.02510 0.01133
O8 -0.00919 0.00736 0.01701
O9 -0.01488 0.00832 -0.02437
O10 0.00549 -0.00414 -0.01078
O11 0.00475 -0.00028 0.00880
O12 -0.00443 0.00300 0.00289
O13 0.00177 0.00024 -0.00047
O14 -0.00602 0.01099 -0.00116
O15 -0.00016 -0.00036 0.00645
O16 -0.00633 0.00243 -0.00244
O17 0.00310 0.00255 0.00119
O18 0.00586 -0.00079 0.00386
O19 -0.00176 -0.00083 -0.00182
O20 0.00203 -0.00223 -0.00034
O21 0.00049 -0.00083 0.00488
O22 -0.00101 0.00024 0.00797
O23 0.00876 -0.00436 0.01346
O24 0.00780 -0.00469 0.01176
O25 0.00925 -0.00383 0.01530
O26 -0.00304 0.00161 0.01370
O27 -0.05617 -0.04872 0.01925
O28 0.00022 -0.00532 0.00039
O29 -0.00634 -0.05173 -0.00430
O30 -0.00565 -0.00205 -0.00378
O31 0.01688 0.04910 0.00861
O32 -0.00138 0.00273 0.00171
O33 0.02317 -0.00798 -0.00103
O34 0.00301 0.00099 0.01819
O35 -0.01968 0.00837 0.00051
O36 0.00728 0.00003 -0.00303
O37 0.00674 0.00479 0.00050
O38 -0.00092 -0.00097 -0.00506
O39 -0.16530 0.10156 -0.53070
O40 0.00105 0.00155 -0.01071
O41 -0.00119 -0.00191 0.00344
O42 0.00230 -0.00279 0.00067
V1 0.02593 0.01973 -0.01516
V2 0.01025 0.00360 0.01214
V3 0.10908 -0.09147 0.46169
V4 0.00102 -0.00673 -0.01904
V5 0.00291 -0.00208 -0.00788
V6 0.00865 0.01053 0.00648
V7 -0.00357 0.00249 -0.00997
V8 0.00848 -0.00598 0.00947
V9 -0.00165 -0.00227 0.00052
V10 -0.00886 0.02537 0.02784
V11 0.00469 -0.02498 -0.02029
V12 -0.01415 -0.00265 0.00286
Nb1 -0.00158 -0.04337 0.01214
Nb2 -0.01780 0.00572 -0.01468
Nb3 -0.00703 0.00829 0.00159
Nb4 0.01714 -0.01251 -0.00882
Sn1 -0.02754 0.00698 -0.00614
Sn2 0.00308 0.00131 -0.00402

O39 moved by -0.00575 0.00143 -0.01378
O1 -0.00102 0.00361 0.00421
O2 -0.00506 0.00462 -0.00317
O3 -0.00454 -0.07717 -0.02630
O4 -0.00416 -0.00807 0.00363
O5 0.01052 -0.00445 -0.00167
O6 -0.00440 0.00008 0.01087
O7 -0.07164 0.02780 -0.00599
O8 0.00281 -0.00251 -0.00337
O9 0.01303 -0.00532 0.01807
O10 0.00556 0.00072 0.00348
O11 -0.00532 -0.00122 -0.00575
O12 -0.00103 -0.00027 0.00119
O13 -0.00126 -0.00236 0.00201
O14 -0.00142 -0.00231 -0.00421
O15 -0.00257 -0.00315 -0.00158
O16 0.00326 0.00802 -0.00599
O17 0.00090 0.00027 -0.00367
O18 0.00608 -0.00167 0.00190
O19 -0.00184 0.00150 -0.00524
O20 0.00082 -0.00063 -0.00720
O21 -0.00385 0.00159 0.00184
O22 -0.00321 0.00019 0.00426
O23 -0.00546 0.00404 -0.01337
O24 -0.00274 -0.00024 -0.01661
O25 -0.01009 0.00136 -0.01276
O26 -0.00468 0.00234 -0.00012
O27 0.05312 0.04622 -0.02099
O28 0.00445 -0.00681 0.00416
O29 -0.00062 0.03768 0.00717
O30 -0.00791 -0.00361 -0.00331
O31 -0.01066 -0.03183 -0.00753
O32 0.00908 0.00360 0.00428
O33 -0.00382 0.00271 -0.00311
O34 0.01038 -0.01025 -0.05097
O35 0.00735 -0.00323 0.00545
O36 -0.01920 0.00984 0.02987
O37 -0.01322 0.00491 -0.02308
O38 0.00428 -0.00121 -0.00119
O39 0.17073 -0.10029 0.51521
O40 -0.00658 0.00345 0.01055
O41 0.00354 0.00432 -0.00318
O42 -0.00034 0.00742 0.00153
V1 -0.02087 -0.02364 0.01403
V2 0.00760 -0.00025 -0.00628
V3 -0.10653 0.09390 -0.42807
V4 -0.00646 0.00005 0.00333
V5 0.00110 -0.00704 0.01619
V6 0.00215 -0.00561 0.00077
V7 0.00132 -0.00057 0.01009
V8 -0.01175 0.00415 -0.01080
V9 -0.00240 -0.00094 -0.00312
V10 0.00124 -0.02255 -0.02282
V11 -0.00465 0.02289 0.01065
V12 0.00877 -0.00364 -0.01731
Nb1 0.00187 0.03485 -0.01705
Nb2 0.01502 -0.00136 0.01892
Nb3 -0.01439 0.00895 -0.02189
Nb4 -0.00834 -0.00316 0.04101
Sn1 0.02620 -0.00331 0.00818
Sn2 0.00081 -0.00240 0.00482

O40 moved by 0.01500 -0.00001 0.00001
O1 -0.00134 -0.00440 0.00069
O2 -0.00984 -0.00206 -0.00506
O3 0.00218 -0.00351 -0.00410
O4 0.00881 0.01007 0.00782
O5 0.01762 -0.00594 0.01110
O6 0.00313 -0.00288 -0.00595
O7 0.01571 -0.00609 -0.00724
O8 -0.00354 0.00213 0.00763
O9 0.00078 -0.00032 -0.00161
O10 0.00529 -0.00057 -0.00532
O11 -0.00007 -0.00114 0.00223
O12 -0.00189 0.00147 0.00469
O13 0.00069 -0.00559 -0.00123
O14 -0.00342 0.00425 -0.00179
O15 -0.00204 -0.00267 0.00308
O16 -0.00098 0.00503 -0.00291
O17 0.00199 0.00302 -0.00052
O18 0.00632 -0.00094 0.00324
O19 -0.00170 0.00019 -0.00298
O20 0.00004 -0.00030 -0.00081
O21 -0.00202 0.00056 0.00370
O22 -0.02950 0.01364 0.02658
O23 0.00506 -0.00138 0.00601
O24 0.00242 -0.00282 -0.00025
O25 -0.00468 0.00050 -0.00263
O26 -0.00334 0.00224 0.00776
O27 0.00499 0.00411 -0.00313
O28 0.00356 -0.02893 -0.00088
O29 -0.00294 -0.00465 0.00144
O30 -0.00818 -0.00370 -0.00394
O31 0.01015 0.00141 -0.00609
O32 0.01943 0.01123 0.01379
O33 0.00407 0.00087 -0.00307
O34 0.00706 -0.00454 -0.01498
O35 0.00075 0.00035 0.00359
O36 -0.00414 0.00529 0.01094
O37 -0.00220 0.00490 -0.01139
O38 0.00265 -0.00228 -0.00099
O39 0.00498 -0.00348 0.01139
O40 -0.15847 0.07129 -0.11107
O41 0.00072 0.00082 0.00020
O42 0.00032 0.00685 0.00154
V1 -0.01231 0.00235 -0.00422
V2 0.00705 0.01180 0.00485
V3 -0.01321 0.00771 -0.00242
V4 -0.00314 -0.00361 -0.00944
V5 0.00272 -0.00340 0.00451
V6 0.00676 -0.00098 0.00398
V7 -0.00063 0.00044 -0.00067
V8 -0.00370 -0.00250 0.00215
V9 -0.00531 -0.00890 -0.00082
V10 0.00151 0.00536 0.00282
V11 -0.00534 0.00694 0.00440
V12 -0.00828 -0.00951 -0.00901
Nb1 -0.00172 0.00253 -0.00292
Nb2 0.00558 -0.00264 -0.01131
Nb3 0.11473 -0.04994 0.13247
Nb4 0.00282 -0.00669 0.01214
Sn1 0.02218 -0.01029 -0.05305
Sn2 0.00187 -0.00074 -0.00300

O40 moved by -0.01500 0.00001 -0.00001
O1 -0.00105 0.00460 0.00123
O2 -0.00509 -0.00282 -0.00027
O3 0.00179 0.00218 -0.00276
O4 0.00375 -0.01114 -0.00130
O5 -0.01473 0.00314 -0.01509
O6 -0.00149 0.00030 0.00100
O7 -0.01789 0.00997 0.01289
O8 -0.00247 0.00247 0.00562
O9 -0.00139 0.00277 -0.00279
O10 0.00615 -0.00282 0.00038
O11 -0.00030 -0.00057 0.00112
O12 -0.00383 0.00133 -0.00141
O13 -0.00031 0.00331 0.00277
O14 -0.00406 0.00543 -0.00347
O15 -0.00043 0.00116 0.00220
O16 -0.00205 0.00518 -0.00554
O17 0.00192 -0.00057 -0.00226
O18 0.00524 -0.00210 0.00243
O19 -0.00047 -0.00005 -0.00378
O20 0.00247 -0.00233 -0.00634
O21 -0.00131 0.00007 0.00289
O22 0.02545 -0.01316 -0.01456
O23 -0.00198 0.00127 -0.00621
O24 0.00288 -0.00221 -0.00389
O25 0.00264 -0.00240 0.00318
O26 -0.00467 0.00168 0.00343
O27 -0.00609 -0.00496 0.00116
O28 0.00135 0.01681 0.00540
O29 -0.00264 -0.00215 0.00249
O30 -0.00509 -0.00160 -0.00334
O31 -0.00517 0.00843 0.00575
O32 -0.01190 -0.00514 -0.00814
O33 0.01210 -0.00500 -0.00149
O34 0.00515 -0.00394 -0.01361
O35 -0.01008 0.00363 0.00272
O36 -0.00673 0.00383 0.01278
O37 -0.00024 0.00306 -0.00575
O38 0.00094 -0.00007 -0.00539
O39 0.00022 -0.00158 0.00560
O40 0.15227 -0.06785 0.11669
O41 0.00048 0.00044 0.00047
O42 0.00163 -0.00308 0.00059
V1 0.01685 -0.00718 0.00304
V2 0.01017 -0.00835 0.00107
V3 0.00909 0.00300 -0.00089
V4 -0.00163 -0.00350 -0.00488
V5 0.00050 -0.00502 0.00020
V6 0.00325 0.00629 0.00187
V7 -0.00112 0.00244 0.00078
V8 0.00431 0.00026 -0.00198
V9 0.00148 0.00590 -0.00160
V10 -0.00766 -0.00645 -0.00066
V11 0.00411 -0.00519 -0.01104
V12 0.00287 0.00335 -0.00412
Nb1 0.00085 -0.00934 -0.00319
Nb2 -0.00711 0.00533 0.01649
Nb3 -0.13674 0.06868 -0.15776
Nb4 0.00635 -0.00920 0.01863
Sn1 -0.02190 0.01296 0.05435
Sn2 0.00139 0.00048 0.00423

O40 moved by 0.00549 0.01396 -0.00002
O1 -0.00147 -0.00079 0.00046
O2 0.00304 0.00682 -0.01382
O3 0.00209 -0.00007 -0.00342
O4 0.01539 0.01653 0.01413
O5 0.00354 -0.00440 -0.00004
O6 -0.00075 -0.00048 -0.00084
O7 -0.00083 -0.00176 0.00246
O8 -0.00325 0.00245 0.00643
O9 -0.00280 0.00317 -0.00500
O10 0.00687 -0.00189 -0.00205
O11 -0.00078 -0.00045 0.00139
O12 -0.00175 0.00128 0.00446
O13 -0.00546 -0.00223 0.00406
O14 -0.00367 0.00410 -0.00275
O15 -0.00142 -0.00220 0.00227
O16 -0.00222 0.00437 -0.00420
O17 0.00207 0.00182 -0.00106
O18 0.00651 -0.00044 0.00279
O19 -0.00093 0.00021 -0.00335
O20 0.00353 -0.00234 -0.00699
O21 -0.00246 0.00074 0.00351
O22 0.00040 -0.00155 0.00398
O23 0.00203 -0.00031 -0.00002
O24 0.00233 -0.00304 -0.00209
O25 -0.00079 -0.00130 0.00015
O26 -0.00373 0.00185 0.00703
O27 0.00003 -0.00027 -0.00121
O28 -0.00387 0.00053 -0.00623
O29 -0.00309 -0.00026 0.00282
O30 -0.00486 -0.00070 -0.00364
O31 0.00531 0.00184 -0.00246
O32 -0.00087 -0.01031 0.01585
O33 0.00986 0.00934 0.00136
O34 0.00638 -0.00430 -0.01460
O35 -0.00557 0.00209 0.00304
O36 -0.00317 0.00458 0.00934
O37 -0.00080 0.00483 -0.01051
O38 0.00126 -0.00029 -0.00436
O39 0.00305 -0.00281 0.00908
O40 0.00460 -0.06899 0.01518
O41 0.00120 0.00124 0.00016
O42 0.00007 0.01124 0.00175
V1 0.00054 -0.00063 -0.00014
V2 0.00968 -0.00542 0.00229
V3 -0.00319 0.00565 -0.00223
V4 -0.00320 -0.00372 -0.00741
V5 0.00114 -0.00431 0.00424
V6 -0.00366 -0.00549 0.00394
V7 -0.00050 0.00026 -0.00028
V8 -0.00262 -0.00239 0.00215
V9 -0.00677 -0.00190 -0.00384
V10 0.00470 -0.00935 0.00006
V11 0.00295 0.00595 -0.00344
V12 -0.01316 -0.01213 -0.00816
Nb1 0.00335 -0.00524 -0.00230
Nb2 -0.00247 0.00332 0.00546
Nb3 -0.01711 0.05781 -0.05524
Nb4 0.00501 -0.00688 0.01541
Sn1 -0.00156 0.01766 0.02656
Sn2 0.00187 -0.00108 -0.00018

O40 moved by -0.00549 -0.01396 0.00002
O1 -0.00094 0.00098 0.00140
O2 -0.01792 -0.01162 0.00866
O3 0.00192 -0.00108 -0.00343
O4 -0.00269 -0.01722 -0.00733
O5 -0.00069 0.00159 -0.00413
O6 0.00247 -0.00213 -0.00432
O7 -0.00084 0.00548 0.00289
O8 -0.00257 0.00208 0.00648
O9 0.00199 -0.00067 0.00022
O10 0.00470 -0.00145 -0.00184
O11 0.00039 -0.00125 0.00191
O12 -0.00391 0.00148 -0.00101
O13 0.00592 0.00004 -0.00255
O14 -0.00387 0.00589 -0.00245
O15 -0.00110 0.00040 0.00298
O16 -0.00078 0.00587 -0.00419
O17 0.00187 0.00074 -0.00164
O18 0.00489 -0.00271 0.00291
O19 -0.00134 -0.00013 -0.00341
O20 -0.00127 -0.00017 0.00030
O21 -0.00090 -0.00011 0.00313
O22 -0.00502 0.00238 0.00859
O23 0.00106 0.00019 -0.00013
O24 0.00295 -0.00198 -0.00209
O25 -0.00106 -0.00066 0.00081
O26 -0.00442 0.00206 0.00307
O27 -0.00122 -0.00064 -0.00074
O28 0.00861 -0.01268 0.01054
O29 -0.00273 -0.00707 0.00113
O30 -0.00817 -0.00401 -0.00375
O31 -0.00022 0.00862 0.00219
O32 0.00825 0.01585 -0.00985
O33 0.00554 -0.01367 -0.00610
O34 0.00589 -0.00434 -0.01426
O35 -0.00327 0.00177 0.00328
O36 -0.00776 0.00460 0.01457
O37 -0.00192 0.00335 -0.00716
O38 0.00232 -0.00202 -0.00180
O39 0.00252 -0.00242 0.00845
O40 -0.01121 0.07621 -0.01654
O41 0.00012 0.00008 0.00048
O42 0.00192 -0.00770 0.00035
V1 0.00408 -0.00415 -0.00098
V2 0.00739 0.00866 0.00359
V3 -0.00108 0.00501 -0.00143
V4 -0.00130 -0.00367 -0.00634
V5 0.00211 -0.00398 0.00084
V6 0.01344 0.01106 0.00132
V7 -0.00130 0.00251 0.00033
V8 0.00319 0.00010 -0.00193
V9 0.00320 -0.00111 0.00152
V10 -0.01076 0.00851 0.00245
V11 -0.00437 -0.00451 -0.00350
V12 0.00758 0.00607 -0.00501
Nb1 -0.00415 -0.00164 -0.00328
Nb2 0.00097 -0.00062 -0.00104
Nb3 -0.00315 -0.04241 0.03715
Nb4 0.00412 -0.00913 0.01530
Sn1 0.00102 -0.01552 -0.02580
Sn2 0.00151 0.00086 0.00115

O40 moved by 0.00575 -0.00143 0.01378
O1 -0.00198 -0.01061 -0.00116
O2 -0.03797 -0.03501 0.01283
O3 0.00368 0.00642 -0.00177
O4 0.02509 0.03543 0.01251
O5 0.04197 -0.01231 0.02069
O6 0.00894 -0.00501 -0.01518
O7 -0.02918 0.01191 0.00024
O8 -0.00538 0.00289 0.01159
O9 0.00051 -0.00003 -0.00518
O10 0.00098 0.00079 -0.02188
O11 0.00077 -0.00129 0.00511
O12 -0.00011 0.00112 0.01170
O13 0.00166 -0.00068 -0.00273
O14 -0.00239 0.00140 -0.00001
O15 -0.00359 -0.00433 0.00583
O16 0.00166 0.00558 -0.00008
O17 0.00205 0.00720 0.00235
O18 0.00795 0.00012 0.00504
O19 -0.00106 -0.00034 -0.00141
O20 -0.00777 0.00395 0.01458
O21 -0.00287 0.00121 0.00499
O22 -0.04817 0.02098 0.07275
O23 0.01102 -0.00370 0.01827
O24 0.00414 -0.00342 0.00787
O25 -0.00679 0.00123 -0.00036
O26 -0.00126 0.00230 0.01716
O27 0.00200 0.00122 -0.00164
O28 0.01087 -0.07567 -0.01304
O29 -0.00258 -0.00237 0.00114
O30 -0.01219 -0.00728 -0.00464
O31 0.00364 0.00043 -0.00552
O32 0.05786 0.05228 0.00191
O33 0.00397 0.00316 -0.00683
O34 0.00650 -0.00503 -0.01443
O35 0.00004 0.00173 0.00299
O36 -0.00075 0.00371 0.00349
O37 -0.00426 0.00357 -0.01023
O38 0.00407 -0.00401 0.00368
O39 0.00215 -0.00168 0.00045
O40 -0.16484 0.08883 -0.47884
O41 -0.00094 -0.00037 0.00141
O42 0.00015 0.00686 0.00146
V1 -0.02366 0.01292 -0.00918
V2 0.00281 0.03305 0.01075
V3 0.00394 -0.00292 0.00438
V4 -0.00627 -0.00184 -0.01900
V5 0.00461 -0.00081 0.00099
V6 0.03463 0.00627 0.00954
V7 0.00064 -0.00148 -0.00536
V8 0.00077 -0.00034 0.00893
V9 -0.00817 -0.02115 0.00607
V10 -0.00047 0.00094 0.00906
V11 -0.00252 0.00421 0.00503
V12 -0.02314 -0.01407 -0.00830
Nb1 -0.00478 0.00098 0.00074
Nb2 0.01672 -0.01198 -0.04883
Nb3 0.15091 -0.11035 0.30088
Nb4 -0.00220 -0.00412 0.00237
Sn1 -0.01279 0.02165 0.08891
Sn2 0.00138 -0.00218 -0.01211

O40 moved by -0.00575 0.00143 -0.01378
O1 -0.00043 0.01073 0.00304
O2 0.02289 0.02993 -0.01812
O3 0.00028 -0.00789 -0.00512
O4 -0.01258 -0.03632 -0.00612
O5 -0.03860 0.00944 -0.02439
O6 -0.00734 0.00243 0.01028
O7 0.02783 -0.00841 0.00487
O8 -0.00059 0.00168 0.00157
O9 -0.00117 0.00248 0.00072
O10 0.01052 -0.00410 0.01702
O11 -0.00116 -0.00042 -0.00182
O12 -0.00562 0.00167 -0.00845
O13 -0.00137 -0.00147 0.00434
O14 -0.00510 0.00835 -0.00525
O15 0.00116 0.00290 -0.00057
O16 -0.00472 0.00463 -0.00839
O17 0.00185 -0.00481 -0.00514
O18 0.00358 -0.00318 0.00063
O19 -0.00111 0.00048 -0.00535
O20 0.01032 -0.00660 -0.02180
O21 -0.00046 -0.00059 0.00159
O22 0.04471 -0.02069 -0.06171
O23 -0.00797 0.00359 -0.01853
O24 0.00117 -0.00162 -0.01219
O25 0.00491 -0.00317 0.00105
O26 -0.00683 0.00156 -0.00613
O27 -0.00296 -0.00193 -0.00042
O28 -0.00600 0.06469 0.01804
O29 -0.00302 -0.00448 0.00281
O30 -0.00088 0.00219 -0.00265
O31 0.00104 0.00967 0.00539
O32 -0.05156 -0.04768 0.00432
O33 0.01236 -0.00720 0.00240
O34 0.00568 -0.00345 -0.01412
O35 -0.00967 0.00232 0.00325
O36 -0.01012 0.00538 0.02020
O37 0.00183 0.00437 -0.00683
O38 -0.00050 0.00167 -0.01009
O39 0.00309 -0.00341 0.01671
O40 0.17612 -0.09678 0.49283
O41 0.00215 0.00163 -0.00074
O42 0.00182 -0.00321 0.00066
V1 0.02812 -0.01777 0.00813
V2 0.01434 -0.02993 -0.00491
V3 -0.00844 0.01377 -0.00781
V4 0.00152 -0.00531 0.00482
V5 -0.00144 -0.00765 0.00366
V6 -0.02473 -0.00095 -0.00365
V7 -0.00238 0.00440 0.00550
V8 -0.00014 -0.00186 -0.00886
V9 0.00440 0.01850 -0.00858
V10 -0.00574 -0.00216 -0.00690
V11 0.00156 -0.00274 -0.01191
V12 0.01779 0.00804 -0.00475
Nb1 0.00401 -0.00768 -0.00677
Nb2 -0.01859 0.01482 0.05438
Nb3 -0.18648 0.13796 -0.34587
Nb4 0.01144 -0.01181 0.02842
Sn1 0.00931 -0.01597 -0.07611
Sn2 0.00188 0.00193 0.01339

O41 moved by 0.01500 -0.00001 0.00001
O1 -0.00238 0.00651 0.00103
O2 -0.00719 -0.00217 -0.00289
O3 -0.00189 -0.00786 -0.00260
O4 0.00924 -0.00055 0.00160
O5 0.00131 -0.00109 -0.00219
O6 0.00290 -0.00264 -0.01101
O7 -0.00083 0.00149 0.00266
O8 -0.00963 0.00237 0.01405
O9 -0.00655 0.00296 -0.00910
O10 0.00576 -0.00135 -0.00302
O11 -0.03276 0.01020 -0.04970
O12 0.00212 0.00008 0.00254
O13 0.00302 0.00141 0.00055
O14 -0.00389 0.00310 -0.00248
O15 -0.00002 0.06637 0.02331
O16 0.00447 0.00259 -0.00265
O17 0.00608 0.06858 0.01978
O18 0.01094 -0.00388 0.00422
O19 0.05278 -0.00856 -0.00013
O20 0.00258 0.00638 -0.00145
O21 0.05253 -0.00836 0.00409
O22 -0.00012 0.00872 0.00731
O23 0.00372 0.00377 0.00175
O24 0.00378 -0.00872 -0.00143
O25 0.00121 0.00362 0.00185
O26 -0.00140 -0.00436 0.00732
O27 0.00059 0.00064 -0.00068
O28 0.00487 -0.00746 0.00035
O29 -0.00625 -0.01078 0.00390
O30 -0.00385 -0.00251 -0.00525
O31 0.00273 0.01366 0.00094
O32 0.00435 0.00324 0.00285
O33 0.00656 -0.00216 -0.00241
O34 0.00088 -0.00557 -0.01050
O35 -0.00529 0.00247 0.00296
O36 -0.00427 0.00318 0.00578
O37 -0.02377 0.01758 -0.05785
O38 0.00624 -0.00233 -0.00272
O39 0.00153 -0.00241 0.00694
O40 -0.00273 0.00307 -0.00184
O41 -0.29223 -0.21234 0.12099
O42 0.00280 0.00117 -0.00042
V1 0.00119 -0.00745 -0.00345
V2 0.00152 0.00456 0.01043
V3 -0.00218 0.00782 -0.00162
V4 -0.00160 0.00413 -0.01471
V5 0.12523 0.06245 -0.03571
V6 0.00339 -0.00018 0.00326
V7 0.13130 0.07234 -0.05066
V8 0.02035 -0.00629 0.01154
V9 -0.00108 -0.00054 0.00097
V10 -0.00205 0.00100 0.00381
V11 -0.00189 -0.00653 -0.00630
V12 -0.00945 -0.00069 0.00008
Nb1 0.03332 -0.00924 0.01397
Nb2 -0.02573 -0.07906 0.00610
Nb3 -0.01486 0.00403 -0.00806
Nb4 0.00548 0.00050 0.01014
Sn1 -0.00037 0.00260 0.00377
Sn2 -0.05047 0.01249 -0.01001

O41 moved by -0.01500 0.00001 -0.00001
O1 -0.00005 -0.00638 0.00081
O2 -0.00758 -0.00254 -0.00247
O3 0.00589 0.00675 -0.00416
O4 0.00337 -0.00052 0.00496
O5 0.00153 -0.00170 -0.00196
O6 -0.00126 0.00006 0.00592
O7 -0.00091 0.00227 0.00278
O8 0.00382 0.00212 -0.00103
O9 0.00560 -0.00038 0.00414
O10 0.00581 -0.00202 -0.00090
O11 0.03168 -0.01202 0.05235
O12 -0.00778 0.00268 0.00082
O13 -0.00267 -0.00367 0.00103
O14 -0.00365 0.00688 -0.00273
O15 -0.00224 -0.06861 -0.01847
O16 -0.00761 0.00752 -0.00574
O17 -0.00234 -0.06548 -0.02204
O18 0.00057 0.00088 0.00148
O19 -0.05611 0.00853 -0.00656
O20 -0.00020 -0.00897 -0.00546
O21 -0.05493 0.00913 0.00239
O22 -0.00426 -0.00802 0.00502
O23 -0.00068 -0.00388 -0.00199
O24 0.00139 0.00380 -0.00274
O25 -0.00288 -0.00564 -0.00069
O26 -0.00665 0.00822 0.00286
O27 -0.00179 -0.00155 -0.00127
O28 -0.00003 -0.00463 0.00416
O29 0.00037 0.00327 -0.00010
O30 -0.00923 -0.00229 -0.00213
O31 0.00239 -0.00304 -0.00116
O32 0.00300 0.00215 0.00319
O33 0.00896 -0.00193 -0.00229
O34 0.01135 -0.00300 -0.01848
O35 -0.00351 0.00137 0.00343
O36 -0.00669 0.00603 0.01825
O37 0.02159 -0.00933 0.04095
O38 -0.00269 0.00005 -0.00338
O39 0.00415 -0.00286 0.01073
O40 -0.00309 0.00207 0.00169
O41 0.29386 0.21404 -0.11978
O42 -0.00078 0.00235 0.00250
V1 0.00346 0.00272 0.00242
V2 0.01565 -0.00133 -0.00461
V3 -0.00210 0.00277 -0.00219
V4 -0.00311 -0.01147 0.00088
V5 -0.12913 -0.07853 0.04439
V6 0.00627 0.00575 0.00213
V7 -0.12610 -0.06217 0.04647
V8 -0.02000 0.00399 -0.01134
V9 -0.00258 -0.00239 -0.00323
V10 -0.00386 -0.00174 -0.00113
V11 0.00044 0.00799 -0.00084
V12 0.00397 -0.00532 -0.01325
Nb1 -0.03373 0.00232 -0.01961
Nb2 0.02397 0.08182 -0.00146
Nb3 -0.00644 0.01307 -0.01218
Nb4 0.00392 -0.01659 0.02063
Sn1 -0.00024 0.00017 -0.00204
Sn2 0.05390 -0.01275 0.01101

O41 moved by 0.00549 0.01396 -0.00002
O1 -0.00216 0.00929 0.00108
O2 -0.00670 -0.00106 -0.00263
O3 -0.00256 -0.01154 -0.00374
O4 0.00916 -0.00124 0.00165
O5 -0.00030 -0.00033 -0.00197
O6 0.00404 -0.00328 -0.01398
O7 0.00034 0.00105 0.00330
O8 -0.01350 0.00584 0.01123
O9 -0.00894 0.00361 -0.01200
O10 0.00584 -0.00122 -0.00347
O11 -0.03352 0.01333 -0.06182
O12 0.00278 -0.00033 0.00240
O13 0.00380 0.00218 0.00040
O14 -0.00552 0.01074 -0.00173
O15 0.00980 0.08614 0.02248
O16 0.00307 -0.00017 -0.00240
O17 0.01824 0.08796 0.01696
O18 0.00965 -0.00624 0.00437
O19 0.06059 -0.02633 0.00800
O20 0.00330 0.00833 -0.00151
O21 0.06023 -0.02763 0.01328
O22 0.00065 0.01066 0.00704
O23 0.00457 0.00510 0.00221
O24 -0.00032 -0.00466 0.00093
O25 0.00193 0.00531 0.00192
O26 -0.00605 -0.00045 0.00795
O27 0.00093 0.00092 -0.00063
O28 0.00550 -0.00858 -0.00017
O29 -0.00672 -0.01472 0.00226
O30 -0.00373 -0.00289 -0.00524
O31 0.00292 0.01649 0.00126
O32 0.00462 0.00415 0.00289
O33 0.00815 -0.00251 -0.00167
O34 -0.00487 0.00012 -0.01190
O35 -0.00711 0.00332 0.00276
O36 -0.00390 0.00264 0.00409
O37 -0.02345 0.02073 -0.06843
O38 0.00683 -0.00279 -0.00299
O39 0.00101 -0.00243 0.00563
O40 -0.00265 0.00325 -0.00187
O41 -0.30522 -0.30707 0.14799
O42 0.00321 0.00082 -0.00072
V1 0.00143 -0.00996 -0.00425
V2 0.00033 0.00604 0.01257
V3 -0.00319 0.01006 -0.00086
V4 0.00586 -0.00158 -0.01472
V5 0.11928 0.10818 -0.04614
V6 0.00260 -0.00124 0.00369
V7 0.12637 0.12150 -0.06242
V8 0.02340 -0.00673 0.01838
V9 -0.00049 -0.00147 -0.00086
V10 -0.00324 0.00299 0.00531
V11 -0.00160 -0.00962 -0.00662
V12 -0.01008 0.00040 0.00172
Nb1 0.03868 -0.00962 0.02406
Nb2 -0.03343 -0.10150 0.00745
Nb3 -0.01597 0.00303 -0.00755
Nb4 0.01499 -0.00576 0.00801
Sn1 0.00042 0.00178 0.00076
Sn2 -0.05926 0.01695 -0.01176

O41 moved by -0.00549 -0.01396 0.00002
O1 -0.00028 -0.00920 0.00075
O2 -0.00799 -0.00359 -0.00273
O3 0.00657 0.01046 -0.00294
O4 0.00344 0.00015 0.00491
O5 0.00310 -0.00245 -0.00219
O6 -0.00240 0.00068 0.00886
O7 -0.00205 0.00271 0.00215
O8 0.00768 -0.00139 0.00179
O9 0.00790 -0.00102 0.00693
O10 0.00575 -0.00215 -0.00025
O11 0.03236 -0.01511 0.06407
O12 -0.00844 0.00309 0.00096
O13 -0.00351 -0.00449 0.00121
O14 -0.00204 -0.00071 -0.00347
O15 -0.01243 -0.08893 -0.01755
O16 -0.00622 0.01024 -0.00597
O17 -0.01406 -0.08430 -0.01939
O18 0.00184 0.00325 0.00133
O19 -0.06385 0.02728 -0.01516
O20 -0.00089 -0.01094 -0.00547
O21 -0.06278 0.02746 -0.00629
O22 -0.00512 -0.00993 0.00545
O23 -0.00160 -0.00519 -0.00254
O24 0.00543 -0.00015 -0.00509
O25 -0.00348 -0.00737 -0.00057
O26 -0.00193 0.00422 0.00200
O27 -0.00212 -0.00182 -0.00133
O28 -0.00067 -0.00347 0.00469
O29 0.00081 0.00707 0.00142
O30 -0.00929 -0.00179 -0.00217
O31 0.00222 -0.00578 -0.00147
O32 0.00265 0.00109 0.00316
O33 0.00723 -0.00156 -0.00306
O34 0.01714 -0.00863 -0.01710
O35 -0.00152 0.00046 0.00364
O36 -0.00706 0.00656 0.01993
O37 0.02124 -0.01254 0.05191
O38 -0.00328 0.00051 -0.00306
O39 0.00478 -0.00286 0.01212
O40 -0.00318 0.00187 0.00169
O41 0.30719 0.30906 -0.14652
O42 -0.00117 0.00259 0.00279
V1 0.00325 0.00522 0.00330
V2 0.01680 -0.00288 -0.00676
V3 -0.00113 0.00047 -0.00302
V4 -0.01057 -0.00575 0.00094
V5 -0.12921 -0.12785 0.05742
V6 0.00691 0.00690 0.00165
V7 -0.11550 -0.10806 0.05544
V8 -0.02318 0.00441 -0.01820
V9 -0.00316 -0.00140 -0.00134
V10 -0.00257 -0.00362 -0.00251
V11 0.00009 0.01111 -0.00064
V12 0.00457 -0.00635 -0.01487
Nb1 -0.03890 0.00274 -0.02963
Nb2 0.03165 0.10427 -0.00292
Nb3 -0.00522 0.01410 -0.01273
Nb4 -0.00550 -0.01043 0.02278
Sn1 -0.00103 0.00094 0.00094
Sn2 0.06274 -0.01720 0.01272

O41 moved by 0.00575 -0.00143 0.01378
O1 -0.00102 -0.00193 0.00121
O2 -0.00735 -0.00230 -0.00261
O3 0.00274 -0.00005 0.00010
O4 0.00555 -0.00060 0.00357
O5 0.00201 -0.00169 -0.00203
O6 -0.00019 -0.00093 0.00023
O7 -0.00153 0.00242 0.00300
O8 0.00088 -0.00091 0.00614
O9 0.00317 -0.00003 0.00241
O10 0.00575 -0.00166 -0.00115
O11 -0.00819 -0.01259 0.00995
O12 -0.00313 0.00145 0.00174
O13 0.00139 -0.00016 0.00049
O14 -0.00330 0.00329 -0.00302
O15 0.00104 -0.00837 -0.00457
O16 -0.00139 0.00618 -0.00454
O17 0.00424 -0.00728 -0.00947
O18 0.00557 -0.00086 0.00252
O19 -0.00661 0.00994 -0.01054
O20 0.00090 -0.00238 -0.00395
O21 -0.00768 0.01035 -0.00410
O22 -0.00232 -0.00102 0.00534
O23 0.00076 -0.00052 -0.00096
O24 0.00111 -0.00053 -0.00450
O25 -0.00181 -0.00156 -0.00047
O26 -0.00527 0.00338 0.00251
O27 -0.00009 0.00003 -0.00112
O28 0.00197 -0.00576 0.00261
O29 -0.00151 -0.00001 0.00866
O30 -0.00723 -0.00241 -0.00343
O31 0.00247 0.00399 -0.00003
O32 0.00361 0.00261 0.00315
O33 0.00627 -0.00133 -0.00205
O34 0.01069 -0.00879 -0.01501
O35 -0.00382 0.00162 0.00326
O36 -0.00605 0.00488 0.01374
O37 -0.01266 -0.00718 -0.00544
O38 0.00164 -0.00111 -0.00278
O39 0.00375 -0.00290 0.01081
O40 -0.00304 0.00266 0.00047
O41 0.01910 0.04389 -0.07001
O42 0.00065 0.00169 0.00128
V1 0.00195 -0.00145 0.00041
V2 0.00987 0.00128 0.00075
V3 -0.00301 0.00255 -0.00523
V4 -0.00490 -0.00242 -0.00179
V5 0.01213 -0.01292 0.04246
V6 0.00519 0.00340 0.00213
V7 -0.00681 -0.02093 0.04785
V8 -0.00244 0.00140 -0.00574
V9 -0.00083 -0.00200 -0.00132
V10 -0.00409 -0.00536 -0.00503
V11 -0.00135 0.00127 -0.00272
V12 -0.00152 -0.00312 -0.00817
Nb1 -0.00778 0.00118 -0.01183
Nb2 0.00354 0.01207 0.00302
Nb3 -0.00992 0.00906 -0.01052
Nb4 0.00102 -0.00642 0.02119
Sn1 0.00026 0.00070 0.00054
Sn2 0.00765 -0.00185 0.00254

O41 moved by -0.00575 0.00143 -0.01378
O1 -0.00138 0.00213 0.00066
O2 -0.00748 -0.00243 -0.00275
O3 0.00124 -0.00117 -0.00702
O4 0.00709 -0.00042 0.00299
O5 0.00085 -0.00110 -0.00212
O6 0.00196 -0.00170 -0.00543
O7 -0.00027 0.00133 0.00240
O8 -0.00673 0.00548 0.00678
O9 -0.00390 0.00251 -0.00705
O10 0.00584 -0.00167 -0.00279
O11 0.00812 0.01116 -0.00678
O12 -0.00256 0.00132 0.00164
O13 -0.00097 -0.00204 0.00105
O14 -0.00422 0.00670 -0.00218
O15 -0.00354 0.00677 0.00990
O16 -0.00159 0.00407 -0.00386
O17 -0.00033 0.00975 0.00670
O18 0.00582 -0.00232 0.00318
O19 0.00442 -0.00988 0.00386
O20 0.00140 -0.00014 -0.00282
O21 0.00429 -0.00971 0.01067
O22 -0.00206 0.00170 0.00694
O23 0.00232 0.00041 0.00077
O24 0.00417 -0.00447 0.00036
O25 -0.00010 -0.00037 0.00128
O26 -0.00290 0.00047 0.00767
O27 -0.00107 -0.00091 -0.00084
O28 0.00289 -0.00634 0.00188
O29 -0.00417 -0.00709 -0.00458
O30 -0.00570 -0.00224 -0.00395
O31 0.00248 0.00626 -0.00023
O32 0.00361 0.00259 0.00296
O33 0.00941 -0.00280 -0.00250
O34 0.00158 0.00016 -0.01368
O35 -0.00523 0.00227 0.00298
O36 -0.00485 0.00427 0.01007
O37 0.00976 0.01502 -0.01192
O38 0.00197 -0.00124 -0.00337
O39 0.00165 -0.00225 0.00646
O40 -0.00284 0.00255 -0.00067
O41 -0.01818 -0.04284 0.07038
O42 0.00134 0.00181 0.00081
V1 0.00265 -0.00336 -0.00154
V2 0.00704 0.00197 0.00512
V3 -0.00117 0.00813 0.00175
V4 0.00038 -0.00494 -0.01200
V5 -0.00709 0.00629 -0.03842
V6 0.00460 0.00218 0.00316
V7 0.00355 0.02227 -0.04662
V8 0.00306 -0.00366 0.00590
V9 -0.00274 -0.00089 -0.00105
V10 -0.00201 0.00436 0.00731
V11 0.00004 0.00025 -0.00407
V12 -0.00399 -0.00291 -0.00495
Nb1 0.00690 -0.00801 0.00620
Nb2 -0.00507 -0.00941 0.00170
Nb3 -0.01120 0.00802 -0.00960
Nb4 0.00809 -0.00960 0.00950
Sn1 -0.00087 0.00205 0.00124
Sn2 -0.00431 0.00166 -0.00151

O42 moved by 0.01500 -0.00001 0.00001
O1 0.00008 0.00041 0.00081
O2 -0.02484 0.00202 -0.00373
O3 0.00329 -0.00050 -0.00354
O4 -0.01087 0.00320 0.00288
O5 0.00137 -0.00297 -0.00215
O6 0.00272 -0.00160 -0.00392
O7 -0.00075 0.00031 0.00265
O8 -0.00127 0.00212 0.00559
O9 0.00577 0.00255 -0.00432
O10 0.00671 -0.01275 0.00660
O11 0.00510 0.00067 -0.00067
O12 -0.00179 -0.00932 0.01138
O13 0.00184 0.00040 -0.00007
O14 -0.00406 0.00613 -0.00259
O15 -0.00140 -0.00444 0.00161
O16 -0.00213 0.00455 -0.00335
O17 0.00277 0.00215 -0.00208
O18 0.00742 -0.00020 0.00590
O19 0.00087 -0.00076 -0.00238
O20 0.00664 -0.01149 -0.01445
O21 -0.00398 0.00220 0.00228
O22 -0.00092 -0.00048 0.00427
O23 0.00316 -0.00088 0.00104
O24 0.00200 -0.00317 -0.00228
O25 -0.00197 -0.00072 -0.00119
O26 -0.00371 0.00196 0.00500
O27 -0.00065 -0.00211 -0.00064
O28 0.00231 -0.00564 0.00211
O29 -0.00257 -0.00314 0.00142
O30 -0.00453 -0.00079 -0.00159
O31 0.00266 0.00358 -0.00099
O32 0.00315 0.00177 0.00355
O33 0.00469 -0.00009 -0.00399
O34 0.00647 -0.00465 -0.01536
O35 -0.00168 0.00108 0.00410
O36 -0.00135 -0.00643 0.00463
O37 -0.00240 0.00431 -0.01076
O38 0.00211 -0.00116 -0.00151
O39 0.00421 -0.00340 0.00954
O40 -0.00356 0.00182 -0.00083
O41 0.00245 0.00231 -0.00062
O42 -0.06629 0.09031 0.00432
V1 0.00067 0.00010 -0.00159
V2 0.00549 -0.00037 0.00158
V3 -0.00409 0.00784 -0.00270
V4 -0.00481 -0.00609 -0.00784
V5 -0.00010 -0.00286 0.00446
V6 0.04927 -0.03303 0.00434
V7 -0.00237 -0.00193 0.00423
V8 -0.00166 0.00104 0.00554
V9 0.00077 -0.00195 -0.00585
V10 -0.00406 -0.00373 0.00533
V11 -0.00267 0.00133 -0.00194
V12 0.04022 -0.03207 -0.00988
Nb1 -0.01052 -0.00348 -0.00362
Nb2 -0.00491 0.00627 0.01155
Nb3 -0.01056 0.00911 -0.00879
Nb4 0.00552 -0.00799 0.01578
Sn1 0.00217 0.01145 -0.00004
Sn2 0.00460 -0.00086 -0.00721

O42 moved by -0.01500 0.00001 -0.00001
O1 -0.00250 -0.00025 0.00101
O2 0.01007 -0.00666 -0.00163
O3 0.00072 -0.00051 -0.00328
O4 0.02352 -0.00431 0.00365
O5 0.00149 0.00017 -0.00202
O6 -0.00107 -0.00099 -0.00120
O7 -0.00095 0.00345 0.00278
O8 -0.00455 0.00242 0.00728
O9 -0.00668 0.00007 -0.00079
O10 0.00493 0.00951 -0.01024
O11 -0.00558 -0.00238 0.00400
O12 -0.00392 0.01193 -0.00795
O13 -0.00143 -0.00260 0.00162
O14 -0.00351 0.00387 -0.00261
O15 -0.00111 0.00252 0.00362
O16 -0.00089 0.00570 -0.00503
O17 0.00119 0.00041 -0.00059
O18 0.00391 -0.00297 -0.00019
O19 -0.00321 0.00084 -0.00441
O20 -0.00426 0.00908 0.00767
O21 0.00064 -0.00157 0.00436
O22 -0.00337 0.00113 0.00796
O23 -0.00006 0.00075 -0.00121
O24 0.00325 -0.00184 -0.00196
O25 0.00031 -0.00132 0.00243
O26 -0.00439 0.00201 0.00497
O27 -0.00061 0.00114 -0.00129
O28 0.00254 -0.00646 0.00239
O29 -0.00340 -0.00445 0.00251
O30 -0.00863 -0.00405 -0.00584
O31 0.00257 0.00721 0.00077
O32 0.00431 0.00369 0.00247
O33 0.01053 -0.00392 -0.00075
O34 0.00583 -0.00406 -0.01367
O35 -0.00690 0.00271 0.00235
O36 -0.00975 0.01550 0.01951
O37 -0.00049 0.00402 -0.00722
O38 0.00142 -0.00111 -0.00465
O39 0.00156 -0.00195 0.00829
O40 -0.00224 0.00329 0.00066
O41 -0.00107 -0.00094 0.00126
O42 0.06822 -0.08651 -0.00221
V1 0.00397 -0.00481 0.00051
V2 0.01177 0.00361 0.00434
V3 -0.00016 0.00278 -0.00116
V4 0.00042 -0.00132 -0.00585
V5 0.00338 -0.00542 0.00083
V6 -0.03888 0.03654 0.00070
V7 0.00052 0.00469 -0.00422
V8 0.00227 -0.00340 -0.00534
V9 -0.00435 -0.00102 0.00357
V10 -0.00175 0.00285 -0.00257
V11 0.00111 0.00006 -0.00529
V12 -0.04640 0.02788 -0.00323
Nb1 0.00991 -0.00355 -0.00182
Nb2 0.00311 -0.00339 -0.00702
Nb3 -0.01097 0.00795 -0.01141
Nb4 0.00366 -0.00805 0.01501
Sn1 -0.00285 -0.00864 0.00191
Sn2 -0.00117 0.00062 0.00818

O42 moved by 0.00549 0.01396 -0.00002
O1 -0.00362 -0.00070 0.00214
O2 0.04011 0.04402 0.00217
O3 -0.00078 -0.00201 -0.00241
O4 0.05427 0.04716 0.00519
O5 -0.00068 0.00881 -0.00297
O6 0.00142 -0.00269 -0.00088
O7 -0.00330 0.01203 0.00180
O8 -0.00379 0.00127 0.00983
O9 0.00350 -0.00344 0.00070
O10 -0.01987 0.01288 -0.07232
O11 0.00251 -0.00380 0.00106
O12 -0.02249 0.01682 -0.05568
O13 -0.00036 -0.00220 0.00111
O14 -0.00270 0.00447 -0.00145
O15 -0.00053 0.01479 0.00711
O16 0.00260 0.01077 -0.00822
O17 -0.00239 -0.01257 -0.00181
O18 0.00346 -0.01123 0.00235
O19 -0.00888 0.00251 -0.00753
O20 -0.03953 0.01384 0.06309
O21 0.01069 -0.00454 -0.00123
O22 -0.00765 0.00314 0.01342
O23 -0.00543 0.00327 -0.00443
O24 0.00676 0.00467 -0.00022
O25 0.00205 -0.00176 0.00594
O26 -0.00349 0.00129 0.01108
O27 -0.00274 0.00538 -0.00110
O28 0.00284 -0.00249 0.00415
O29 -0.00518 -0.01576 0.00051
O30 -0.00931 -0.01490 -0.00077
O31 0.00253 0.01686 0.00489
O32 0.00916 0.01179 0.00009
O33 0.02830 -0.00926 -0.00405
O34 0.00395 -0.00178 -0.01041
O35 -0.01910 0.00582 -0.00094
O36 -0.04415 0.01629 0.06701
O37 0.00074 0.00429 -0.00293
O38 0.00131 -0.00195 -0.00713
O39 -0.00299 0.00050 0.00595
O40 0.00142 0.00997 0.00394
O41 0.00068 0.00058 0.00008
O42 0.05874 -0.47587 -0.02518
V1 0.01052 -0.01261 0.00282
V2 0.00958 0.00624 0.00186
V3 0.00777 -0.00505 0.00139
V4 -0.00270 0.00272 -0.01272
V5 0.00564 -0.01349 -0.00301
V6 -0.01148 0.21790 0.01701
V7 -0.00778 0.01532 0.00541
V8 0.01292 -0.01199 -0.02495
V9 -0.00659 0.00404 0.02319
V10 -0.01336 0.01718 0.00260
V11 0.00623 -0.00692 -0.00892
V12 -0.01663 0.16034 -0.00149
Nb1 -0.00352 0.00591 -0.00833
Nb2 0.02132 -0.01357 -0.03696
Nb3 -0.01421 -0.00084 -0.01564
Nb4 -0.00019 -0.01423 0.01300
Sn1 -0.02419 -0.06425 0.00765
Sn2 -0.00137 0.00700 0.03509

O42 moved by -0.00549 -0.01396 0.00002
O1 0.00125 0.00080 -0.00018
O2 -0.05452 -0.04833 -0.00740
O3 0.00474 0.00066 -0.00441
O4 -0.04245 -0.04890 0.00137
O5 0.00369 -0.01167 -0.00108
O6 0.00014 0.00015 -0.00380
O7 0.00115 -0.00829 0.00360
O8 -0.00248 0.00341 0.00386
O9 -0.00400 0.00576 -0.00451
O10 0.03047 -0.01642 0.06432
O11 -0.00272 0.00215 0.00219
O12 0.01720 -0.01391 0.05998
O13 0.00070 -0.00009 0.00046
O14 -0.00466 0.00465 -0.00386
O15 -0.00191 -0.01612 -0.00182
O16 -0.00565 -0.00060 -0.00025
O17 0.00625 0.01485 -0.00106
O18 0.00813 0.00840 0.00312
O19 0.00685 -0.00232 0.00081
O20 0.04183 -0.01687 -0.06995
O21 -0.01399 0.00526 0.00770
O22 0.00345 -0.00254 -0.00160
O23 0.00850 -0.00340 0.00421
O24 -0.00141 -0.00970 -0.00363
O25 -0.00431 -0.00008 -0.00587
O26 -0.00435 0.00260 0.00152
O27 0.00174 -0.00618 -0.00090
O28 0.00198 -0.00951 0.00035
O29 -0.00015 0.00945 0.00340
O30 -0.00406 0.00891 -0.00630
O31 0.00207 -0.00753 -0.00516
O32 -0.00123 -0.00514 0.00578
O33 -0.01122 0.00480 -0.00031
O34 0.00824 -0.00666 -0.01806
O35 0.00897 -0.00162 0.00717
O36 0.03427 -0.00709 -0.04481
O37 -0.00286 0.00353 -0.01383
O38 0.00230 -0.00041 0.00049
O39 0.00783 -0.00543 0.01065
O40 -0.00731 -0.00477 -0.00382
O41 0.00053 0.00072 0.00058
O42 -0.05642 0.47741 0.02746
V1 -0.00612 0.00786 -0.00401
V2 0.00771 -0.00272 0.00403
V3 -0.01179 0.01572 -0.00453
V4 -0.00229 -0.00934 -0.00228
V5 -0.00254 0.00491 0.00748
V6 0.01785 -0.19325 -0.00836
V7 0.00594 -0.01243 -0.00501
V8 -0.01241 0.00993 0.02540
V9 0.00235 -0.00682 -0.02526
V10 0.00686 -0.01828 -0.00094
V11 -0.00713 0.00884 0.00262
V12 0.01472 -0.18361 -0.01308
Nb1 0.00259 -0.01269 0.00155
Nb2 -0.02276 0.01634 0.04272
Nb3 -0.00725 0.01745 -0.00451
Nb4 0.00922 -0.00140 0.01776
Sn1 0.02382 0.06716 -0.00629
Sn2 0.00460 -0.00763 -0.03371

O42 moved by 0.00575 -0.00143 0.01378
O1 -0.00079 -0.00008 0.00043
O2 -0.01631 -0.00140 -0.00469
O3 0.00246 -0.00059 -0.00393
O4 -0.00074 0.00106 0.00148
O5 0.00113 -0.00224 -0.00238
O6 0.00256 -0.00181 -0.00486
O7 -0.00066 0.00089 0.00253
O8 -0.00142 0.00183 0.00426
O9 -0.00085 0.00217 -0.00490
O10 0.00714 -0.02012 -0.00610
O11 -0.00064 -0.00013 -0.00065
O12 -0.00087 -0.01608 -0.00090
O13 -0.00051 -0.00164 0.00104
O14 -0.00399 0.00663 -0.00237
O15 -0.00132 -0.00209 0.00237
O16 -0.00164 0.00469 -0.00353
O17 0.00237 0.00316 -0.00114
O18 0.01139 -0.00032 0.00813
O19 -0.00032 -0.00049 -0.00278
O20 0.00456 0.00357 -0.01253
O21 -0.00571 0.00025 0.00550
O22 -0.00223 0.00041 0.00638
O23 0.00189 -0.00028 -0.00006
O24 0.00223 -0.00304 -0.00292
O25 -0.00101 -0.00088 0.00088
O26 -0.00311 0.00172 0.00785
O27 -0.00028 -0.00101 -0.00122
O28 0.00223 -0.00454 0.00252
O29 -0.00289 -0.00252 0.00224
O30 -0.00130 -0.00130 0.00052
O31 0.00263 0.00478 -0.00033
O32 0.00344 0.00197 0.00358
O33 0.00437 -0.00220 -0.00014
O34 0.00616 -0.00453 -0.01453
O35 -0.00376 0.00159 0.00365
O36 -0.00248 0.01099 0.00289
O37 -0.00166 0.00421 -0.00879
O38 0.00269 -0.00147 0.00017
O39 0.00347 -0.00297 0.00920
O40 -0.00321 0.00206 -0.00054
O41 0.00006 0.00015 0.00062
O42 -0.03015 0.06052 -0.04613
V1 0.00155 -0.00112 -0.00006
V2 0.00272 -0.00097 0.00069
V3 -0.00337 0.00666 -0.00172
V4 -0.00818 -0.00664 -0.00896
V5 0.00139 -0.00298 0.00222
V6 0.02566 -0.01944 0.04052
V7 0.00359 -0.00064 0.00039
V8 -0.00041 -0.00072 0.00156
V9 -0.00231 0.00028 -0.00679
V10 0.00147 -0.00232 0.00180
V11 -0.00079 0.00151 -0.00415
V12 0.01253 -0.02152 0.02888
Nb1 -0.00221 -0.00373 0.00185
Nb2 -0.00202 0.00143 0.00418
Nb3 -0.01004 0.00839 -0.01049
Nb4 0.00520 -0.00830 0.01535
Sn1 0.00107 0.00675 0.00113
Sn2 0.00126 0.00242 -0.00725

O42 moved by -0.00575 0.00143 -0.01378
O1 -0.00160 0.00025 0.00142
O2 0.00137 -0.00336 -0.00071
O3 0.00155 -0.00051 -0.00291
O4 0.01341 -0.00212 0.00510
O5 0.00172 -0.00056 -0.00179
O6 -0.00076 -0.00083 -0.00041
O7 -0.00108 0.00290 0.00288
O8 -0.00440 0.00270 0.00865
O9 0.00007 0.00032 0.00020
O10 0.00445 0.01727 0.00218
O11 0.00026 -0.00156 0.00394
O12 -0.00472 0.01846 0.00427
O13 0.00093 -0.00055 0.00051
O14 -0.00354 0.00334 -0.00283
O15 -0.00120 0.00026 0.00286
O16 -0.00131 0.00558 -0.00486
O17 0.00156 -0.00063 -0.00157
O18 0.00013 -0.00282 -0.00232
O19 -0.00196 0.00054 -0.00399
O20 -0.00223 -0.00609 0.00564
O21 0.00233 0.00036 0.00116
O22 -0.00222 0.00030 0.00600
O23 0.00118 0.00015 -0.00013
O24 0.00303 -0.00196 -0.00130
O25 -0.00086 -0.00106 0.00001
O26 -0.00513 0.00210 0.00243
O27 -0.00093 0.00011 -0.00072
O28 0.00264 -0.00761 0.00196
O29 -0.00298 -0.00501 0.00172
O30 -0.01160 -0.00321 -0.00798
O31 0.00249 0.00598 0.00008
O32 0.00367 0.00305 0.00257
O33 0.01172 -0.00203 -0.00439
O34 0.00615 -0.00422 -0.01450
O35 -0.00567 0.00242 0.00254
O36 -0.00853 -0.00175 0.02134
O37 -0.00103 0.00406 -0.00903
O38 0.00091 -0.00089 -0.00627
O39 0.00210 -0.00229 0.00847
O40 -0.00265 0.00316 0.00031
O41 0.00126 0.00116 0.00003
O42 0.03211 -0.05679 0.04811
V1 0.00307 -0.00365 -0.00104
V2 0.01413 0.00424 0.00517
V3 -0.00087 0.00394 -0.00199
V4 0.00353 -0.00075 -0.00487
V5 0.00187 -0.00527 0.00292
V6 -0.01531 0.02227 -0.03515
V7 -0.00536 0.00343 -0.00031
V8 0.00100 -0.00163 -0.00137
V9 -0.00126 -0.00314 0.00438
V10 -0.00779 0.00167 0.00065
V11 -0.00032 -0.00035 -0.00284
V12 -0.01840 0.01799 -0.04211
Nb1 0.00133 -0.00315 -0.00738
Nb2 0.00047 0.00132 0.00048
Nb3 -0.01098 0.00872 -0.00965
Nb4 0.00384 -0.00773 0.01546
Sn1 -0.00169 -0.00394 0.00073
Sn2 0.00210 -0.00263 0.00820

V1 moved by 0.01500 -0.00001 0.00001
O1 0.04952 -0.01847 -0.00411
O2 -0.03228 -0.01595 -0.00469
O3 -0.00200 -0.03236 -0.00971
O4 0.00713 0.01779 0.00023
O5 0.35790 -0.11949 0.00746
O6 -0.00102 -0.00387 -0.00156
O7 -0.03354 0.00967 0.00046
O8 0.00093 -0.00538 0.00171
O9 0.00321 -0.00130 -0.00102
O10 0.00009 0.00351 -0.00388
O11 -0.00037 -0.00126 0.00105
O12 0.00039 0.00862 0.00353
O13 0.00092 -0.00127 -0.00098
O14 -0.00536 -0.00273 0.00303
O15 -0.00358 -0.00633 -0.00299
O16 0.00070 0.00915 0.00109
O17 0.00225 0.00834 -0.00212
O18 0.00377 -0.00286 0.00344
O19 0.00316 -0.00201 -0.00330
O20 -0.01315 0.00661 -0.00047
O21 -0.00696 0.00373 0.00329
O22 0.00300 -0.00252 -0.00663
O23 0.06360 -0.01722 0.07755
O24 -0.00847 0.00046 0.00944
O25 -0.00575 0.00066 -0.00472
O26 -0.00281 0.00091 0.00803
O27 0.13045 0.08182 -0.04916
O28 0.00087 -0.00335 0.00344
O29 -0.00298 -0.00707 0.00152
O30 -0.00656 -0.00162 -0.00377
O31 0.00575 0.00681 -0.00128
O32 0.00038 0.00086 0.00433
O33 0.00810 -0.00291 -0.00248
O34 0.00086 -0.00213 -0.00520
O35 -0.00510 0.00254 0.00402
O36 0.00232 0.00369 0.00526
O37 -0.00236 0.00444 -0.01106
O38 0.00204 -0.00082 -0.00127
O39 0.01057 -0.01230 0.02974
O40 -0.01737 0.00635 -0.02173
O41 -0.00051 0.00009 0.00038
O42 -0.00064 0.01137 0.00189
V1 -0.73148 0.03410 -0.03213
V2 0.01031 0.00075 0.00102
V3 0.06953 0.07290 -0.03411
V4 -0.00298 0.00787 -0.01148
V5 0.00230 0.00229 0.00873
V6 0.03337 -0.00560 -0.00161
V7 0.00253 -0.00524 -0.00058
V8 -0.00916 0.00195 -0.00669
V9 -0.00003 -0.00220 -0.00451
V10 -0.00341 0.00451 0.00342
V11 -0.00214 -0.00048 0.00051
V12 -0.01457 -0.02412 -0.00051
Nb1 -0.00075 0.03059 0.00042
Nb2 0.02477 -0.00769 0.03997
Nb3 -0.00492 0.00643 0.00206
Nb4 0.01605 -0.01120 -0.01482
Sn1 0.10393 -0.02435 0.02614
Sn2 -0.00043 -0.00476 -0.00462

V1 moved by -0.01500 0.00001 -0.00001
O1 -0.05320 0.01922 0.00596
O2 0.01786 0.01138 -0.00061
O3 0.00591 0.03095 0.00287
O4 0.00552 -0.01896 0.00635
O5 -0.38545 0.13099 -0.01276
O6 0.00292 0.00103 -0.00393
O7 0.03219 -0.00617 0.00506
O8 -0.00699 0.00998 0.01145
O9 -0.00440 0.00385 -0.00410
O10 0.01150 -0.00679 0.00035
O11 0.00010 -0.00054 0.00241
O12 -0.00608 -0.00600 -0.00018
O13 -0.00052 -0.00091 0.00251
O14 -0.00222 0.01300 -0.00831
O15 0.00120 0.00467 0.00822
O16 -0.00378 0.00103 -0.00954
O17 0.00173 -0.00588 -0.00058
O18 0.00753 -0.00033 0.00223
O19 -0.00550 0.00211 -0.00349
O20 0.01541 -0.00904 -0.00673
O21 0.00374 -0.00317 0.00334
O22 -0.00738 0.00323 0.01927
O23 -0.06153 0.01782 -0.07678
O24 0.01382 -0.00550 -0.01390
O25 0.00411 -0.00267 0.00587
O26 -0.00539 0.00300 0.00185
O27 -0.12424 -0.07347 0.04229
O28 0.00402 -0.00886 0.00104
O29 -0.00287 -0.00038 0.00240
O30 -0.00635 -0.00296 -0.00362
O31 -0.00068 0.00384 0.00110
O32 0.00687 0.00433 0.00177
O33 0.00721 -0.00112 -0.00214
O34 0.01147 -0.00653 -0.02375
O35 -0.00364 0.00130 0.00229
O36 -0.01334 0.00549 0.01879
O37 -0.00043 0.00376 -0.00663
O38 0.00152 -0.00149 -0.00490
O39 -0.00505 0.00705 -0.01233
O40 0.01176 -0.00129 0.02184
O41 0.00182 0.00119 0.00028
O42 0.00265 -0.00788 0.00020
V1 0.76305 -0.06603 0.03716
V2 0.00654 0.00254 0.00502
V3 -0.07374 -0.06152 0.03023
V4 -0.00125 -0.01553 -0.00219
V5 0.00098 -0.01062 -0.00366
V6 -0.02379 0.01103 0.00668
V7 -0.00446 0.00815 0.00054
V8 0.00984 -0.00424 0.00687
V9 -0.00351 -0.00076 0.00211
V10 -0.00241 -0.00546 -0.00076
V11 0.00067 0.00181 -0.00754
V12 0.00916 0.01833 -0.01274
Nb1 0.00064 -0.03606 -0.00611
Nb2 -0.02773 0.01074 -0.03541
Nb3 -0.01635 0.01073 -0.02255
Nb4 -0.00686 -0.00486 0.04599
Sn1 -0.10646 0.02779 -0.02489
Sn2 0.00385 0.00464 0.00572

V1 moved by 0.00549 0.01396 -0.00002
O1 -0.00832 0.21360 0.12892
O2 -0.00805 0.00284 -0.00321
O3 -0.01038 -0.07341 -0.01415
O4 0.00799 0.00131 0.00302
O5 0.02241 0.03986 -0.00294
O6 0.00854 -0.01694 -0.01947
O7 -0.02943 0.00714 0.00164
O8 -0.01636 -0.00770 0.02537
O9 -0.01732 -0.00474 -0.01932
O10 0.00701 0.00262 -0.00092
O11 0.00831 -0.01402 0.01675
O12 0.00269 -0.00703 0.00085
O13 0.00251 0.00224 -0.00365
O14 -0.00746 0.01643 0.00012
O15 0.00015 0.00307 -0.00118
O16 0.00036 0.00517 -0.00583
O17 0.00347 0.00735 -0.00020
O18 0.00034 -0.00630 0.00235
O19 -0.00240 -0.00170 -0.00558
O20 0.00498 0.00154 -0.00611
O21 0.00356 -0.00252 0.00329
O22 -0.00295 0.00174 0.00832
O23 0.01094 0.04982 -0.03463
O24 0.00056 -0.00187 -0.00788
O25 0.00070 0.00038 0.00211
O26 -0.00302 0.00128 0.01025
O27 0.11711 0.12676 -0.05759
O28 0.00252 -0.01380 0.00247
O29 -0.00415 -0.01452 -0.00099
O30 -0.00447 -0.00186 -0.00351
O31 0.00470 0.01712 0.00601
O32 0.00323 0.00563 0.00455
O33 0.00571 -0.00076 -0.00232
O34 0.00544 -0.00355 -0.01069
O35 -0.00713 0.00465 0.00161
O36 -0.00273 -0.00033 0.01398
O37 -0.00101 0.00347 -0.00795
O38 0.00101 -0.00178 -0.00571
O39 0.01081 -0.01552 0.03465
O40 -0.00390 0.00407 0.00562
O41 -0.00464 -0.00533 0.00272
O42 0.00267 -0.00569 0.00055
V1 -0.23496 -0.58855 -0.00202
V2 0.00195 0.01042 0.01301
V3 0.08706 0.11004 -0.03771
V4 0.01237 -0.00583 -0.02402
V5 0.00693 0.00104 0.00541
V6 0.00131 0.00005 0.00402
V7 -0.00524 0.00695 -0.01403
V8 -0.00948 0.00567 -0.01358
V9 -0.00131 -0.00619 -0.00396
V10 0.00278 0.00354 0.01780
V11 -0.00121 -0.01367 -0.00166
V12 -0.01369 0.00991 -0.01001
Nb1 0.04744 0.16333 -0.00926
Nb2 -0.00900 -0.01077 0.00246
Nb3 -0.00901 0.00901 -0.01655
Nb4 0.00726 -0.01771 0.01507
Sn1 0.01432 -0.00534 0.00481
Sn2 -0.00154 0.00935 0.00885

V1 moved by -0.00549 -0.01396 0.00002
O1 0.00832 -0.23257 -0.13946
O2 -0.00714 -0.00788 -0.00215
O3 0.01424 0.07216 0.00740
O4 0.00485 -0.00193 0.00353
O5 -0.01821 -0.04319 -0.00216
O6 -0.00686 0.01432 0.01444
O7 0.02741 -0.00344 0.00378
O8 0.01048 0.01261 -0.01225
O9 0.01670 0.00725 0.01496
O10 0.00428 -0.00591 -0.00412
O11 -0.00873 0.01242 -0.01349
O12 -0.00816 0.00961 0.00251
O13 -0.00209 -0.00446 0.00525
O14 -0.00002 -0.00692 -0.00535
O15 -0.00251 -0.00426 0.00647
O16 -0.00340 0.00510 -0.00259
O17 0.00042 -0.00513 -0.00260
O18 0.01126 0.00326 0.00330
O19 0.00015 0.00190 -0.00123
O20 -0.00234 -0.00423 -0.00125
O21 -0.00685 0.00314 0.00329
O22 -0.00137 -0.00107 0.00388
O23 -0.00647 -0.04955 0.03255
O24 0.00467 -0.00313 0.00394
O25 -0.00248 -0.00236 -0.00126
O26 -0.00504 0.00261 0.00092
O27 -0.10463 -0.11703 0.04812
O28 0.00232 0.00175 0.00204
O29 -0.00137 0.00769 0.00489
O30 -0.00871 -0.00333 -0.00373
O31 0.00012 -0.00721 -0.00611
O32 0.00421 0.00015 0.00148
O33 0.01060 -0.00348 -0.00220
O34 0.00673 -0.00486 -0.01774
O35 -0.00233 -0.00065 0.00470
O36 -0.00802 0.00934 0.00964
O37 -0.00144 0.00442 -0.00908
O38 0.00259 -0.00057 -0.00067
O39 -0.00568 0.01043 -0.01774
O40 -0.00211 0.00116 -0.00582
O41 0.00581 0.00659 -0.00206
O42 -0.00070 0.00936 0.00158
V1 0.21964 0.59222 0.02498
V2 0.01517 -0.00708 -0.00715
V3 -0.08996 -0.09857 0.03372
V4 -0.01735 -0.00110 0.01000
V5 -0.00362 -0.00964 -0.00072
V6 0.00892 0.00531 0.00205
V7 0.00357 -0.00400 0.01432
V8 0.01009 -0.00783 0.01359
V9 -0.00246 0.00324 0.00150
V10 -0.00919 -0.00458 -0.01575
V11 -0.00001 0.01536 -0.00521
V12 0.00770 -0.01604 -0.00324
Nb1 -0.04819 -0.17100 0.00285
Nb2 0.00648 0.01362 0.00221
Nb3 -0.01211 0.00787 -0.00365
Nb4 0.00200 0.00185 0.01542
Sn1 -0.01391 0.00790 -0.00307
Sn2 0.00472 -0.00965 -0.00748

V1 moved by 0.00575 -0.00143 0.01378
O1 0.00913 0.05788 0.09898
O2 -0.02085 -0.01149 -0.00170
O3 0.00186 -0.00620 -0.00028
O4 0.00778 0.00786 0.00267
O5 0.16200 -0.06117 0.05210
O6 0.00626 -0.00622 -0.01120
O7 0.00325 0.00022 0.00311
O8 -0.00840 0.00626 0.02455
O9 -0.00721 -0.00050 -0.01067
O10 0.00981 -0.00352 0.00482
O11 0.01048 -0.00728 0.02088
O12 -0.00031 0.00279 0.01011
O13 0.00106 0.00036 -0.00470
O14 -0.00030 0.00472 -0.00120
O15 -0.01479 -0.02595 -0.00734
O16 0.00615 0.00447 -0.00361
O17 -0.00086 0.03254 -0.00183
O18 0.00457 -0.00162 0.00349
O19 0.00424 -0.00434 -0.00308
O20 -0.02894 0.01276 0.02208
O21 -0.00694 0.00359 0.00384
O22 0.00623 -0.00451 -0.02362
O23 0.05389 -0.06171 0.39593
O24 -0.00253 -0.00146 0.01077
O25 -0.02758 0.00807 -0.03153
O26 -0.00221 0.00205 0.00414
O27 -0.00174 -0.02081 0.04515
O28 0.00370 -0.01057 0.00033
O29 -0.00353 -0.00570 -0.00055
O30 -0.00529 -0.00157 -0.00461
O31 0.00290 -0.00075 -0.01442
O32 0.00510 0.00359 0.00106
O33 0.00301 -0.00030 -0.00400
O34 0.00524 -0.00479 -0.01662
O35 -0.00284 0.00221 0.00005
O36 -0.00680 0.00748 0.01126
O37 -0.00531 0.00527 -0.01785
O38 0.00099 -0.00106 -0.00789
O39 0.00046 -0.00056 0.00236
O40 -0.01221 0.00573 -0.01691
O41 -0.00206 -0.00166 0.00196
O42 -0.00084 0.01045 0.00275
V1 -0.32162 0.08185 -0.65528
V2 0.00420 0.00436 0.01237
V3 -0.01363 -0.00353 0.00609
V4 -0.00506 -0.01043 -0.01255
V5 0.00308 0.01372 0.01509
V6 0.02232 -0.00122 -0.02272
V7 0.00042 -0.01630 -0.02007
V8 0.00577 -0.00349 0.00993
V9 -0.00262 -0.00286 0.00096
V10 0.00242 -0.00018 0.01301
V11 0.00046 0.00484 0.03122
V12 -0.00455 -0.01737 -0.01250
Nb1 0.01067 0.04923 -0.02265
Nb2 0.12766 -0.03423 0.09206
Nb3 -0.01579 0.01114 0.01742
Nb4 -0.00319 -0.00558 0.00179
Sn1 0.04358 -0.00795 0.00881
Sn2 -0.00068 0.00339 -0.00183

V1 moved by -0.00575 0.00143 -0.01378
O1 -0.01108 -0.06133 -0.09601
O2 0.00572 0.00647 -0.00364
O3 0.00211 0.00479 -0.00648
O4 0.00494 -0.00878 0.00390
O5 -0.16435 0.06025 -0.05339
O6 -0.00451 0.00362 0.00607
O7 -0.00475 0.00333 0.00233
O8 0.00226 -0.00148 -0.01083
O9 0.00649 0.00300 0.00614
O10 0.00164 0.00006 -0.01000
O11 -0.01067 0.00554 -0.01725
O12 -0.00543 0.00005 -0.00678
O13 -0.00050 -0.00240 0.00619
O14 -0.00708 0.00489 -0.00404
O15 0.01216 0.02442 0.01252
O16 -0.00900 0.00567 -0.00485
O17 0.00465 -0.02977 -0.00099
O18 0.00704 -0.00136 0.00219
O19 -0.00637 0.00445 -0.00367
O20 0.03092 -0.01515 -0.02905
O21 0.00361 -0.00294 0.00276
O22 -0.01052 0.00512 0.03523
O23 -0.04400 0.05479 -0.36040
O24 0.00775 -0.00355 -0.01453
O25 0.02538 -0.00989 0.03179
O26 -0.00573 0.00188 0.00736
O27 0.00112 0.02001 -0.04596
O28 0.00120 -0.00172 0.00411
O29 -0.00195 -0.00084 0.00444
O30 -0.00802 -0.00385 -0.00265
O31 0.00174 0.01033 0.01445
O32 0.00263 0.00255 0.00486
O33 0.01324 -0.00385 -0.00058
O34 0.00691 -0.00364 -0.01185
O35 -0.00666 0.00182 0.00625
O36 -0.00402 0.00155 0.01224
O37 0.00295 0.00253 0.00094
O38 0.00259 -0.00129 0.00136
O39 0.00437 -0.00432 0.01399
O40 0.00644 -0.00056 0.01694
O41 0.00317 0.00285 -0.00123
O42 0.00275 -0.00653 -0.00059
V1 0.32311 -0.07773 0.61155
V2 0.01296 -0.00083 -0.00626
V3 0.00897 0.01377 -0.00865
V4 0.00015 0.00323 -0.00206
V5 0.00023 -0.02197 -0.01048
V6 -0.01199 0.00645 0.02831
V7 -0.00214 0.01895 0.01994
V8 -0.00492 0.00138 -0.00961
V9 -0.00123 -0.00022 -0.00332
V10 -0.00876 -0.00119 -0.01076
V11 -0.00165 -0.00327 -0.03782
V12 -0.00096 0.01109 -0.00056
Nb1 -0.01142 -0.05558 0.01622
Nb2 -0.12743 0.03628 -0.08537
Nb3 -0.00581 0.00587 -0.03727
Nb4 0.01212 -0.01019 0.02865
Sn1 -0.04421 0.01081 -0.00693
Sn2 0.00386 -0.00358 0.00307

V2 moved by 0.01500 -0.00001 0.00001
O1 0.00023 0.01824 0.00779
O2 -0.01352 -0.00761 -0.00391
O3 -0.00421 -0.01435 0.00084
O4 0.00566 0.00377 -0.00188
O5 -0.00494 0.00134 -0.00345
O6 0.12335 -0.02505 -0.08962
O7 0.00850 -0.00332 0.00273
O8 -0.01287 0.00831 0.02808
O9 -0.01652 0.00774 -0.01134
O10 0.00003 -0.00611 -0.02226
O11 0.00662 -0.00240 0.01436
O12 -0.00510 0.00286 -0.00563
O13 0.00152 0.00780 -0.00193
O14 -0.00332 0.00101 -0.00256
O15 -0.00141 0.00151 0.00452
O16 -0.00517 -0.00551 -0.00780
O17 0.00318 0.00829 0.00022
O18 0.01536 0.00804 -0.00197
O19 0.00849 -0.00266 0.00088
O20 0.00622 -0.00309 -0.01062
O21 -0.00667 0.00181 -0.00113
O22 -0.00635 0.00320 0.01351
O23 0.00569 -0.00089 0.00528
O24 0.00186 -0.00263 -0.00545
O25 -0.00103 -0.00010 0.00172
O26 0.00076 -0.00442 0.03363
O27 -0.00235 -0.00268 -0.00013
O28 0.05075 -0.04356 0.00110
O29 -0.01071 0.00205 0.00401
O30 0.39276 0.16008 0.04356
O31 0.00205 0.00315 -0.00087
O32 0.00299 -0.00166 0.00356
O33 -0.01781 0.00273 -0.00597
O34 0.00316 -0.00512 -0.01346
O35 0.01764 -0.00670 0.00953
O36 -0.01112 0.00690 0.01194
O37 -0.00614 0.00650 -0.00025
O38 0.12875 -0.04762 0.11591
O39 -0.00214 -0.00689 0.01105
O40 -0.00431 0.00431 -0.00508
O41 -0.00676 -0.00548 0.00436
O42 -0.00226 0.00457 -0.00359
V1 0.00414 -0.01037 -0.00705
V2 -0.74668 -0.07669 -0.03894
V3 -0.00305 0.02228 -0.00463
V4 -0.01026 -0.00194 -0.03151
V5 0.00869 -0.00384 -0.01486
V6 0.01296 0.00531 0.02067
V7 0.00366 0.00065 -0.00731
V8 0.01398 -0.00122 -0.00063
V9 0.02541 0.07143 -0.01321
V10 0.02714 -0.01881 0.00880
V11 -0.01431 -0.00610 -0.00324
V12 0.00963 -0.01154 0.00817
Nb1 0.04275 -0.02944 -0.08520
Nb2 -0.00588 -0.00383 0.00039
Nb3 -0.00503 -0.01107 -0.01436
Nb4 0.01052 -0.00157 0.01838
Sn1 -0.00224 0.00235 0.00646
Sn2 -0.01228 0.00803 0.03836

V2 moved by -0.01500 0.00001 -0.00001
O1 -0.00254 -0.01788 -0.00575
O2 -0.00196 0.00233 -0.00139
O3 0.00811 0.01255 -0.00775
O4 0.00709 -0.00451 0.00850
O5 0.00775 -0.00412 -0.00060
O6 -0.12554 0.02539 0.09341
O7 -0.01064 0.00698 0.00275
O8 0.00635 -0.00347 -0.01384
O9 0.01626 -0.00544 0.00759
O10 0.01103 0.00261 0.01446
O11 -0.00693 0.00067 -0.01096
O12 -0.00068 0.00000 0.00871
O13 -0.00115 -0.01016 0.00352
O14 -0.00399 0.00792 -0.00283
O15 -0.00099 -0.00258 0.00078
O16 0.00200 0.01555 -0.00083
O17 0.00068 -0.00593 -0.00312
O18 -0.00319 -0.01057 0.00752
O19 -0.01031 0.00284 -0.00756
O20 -0.00326 0.00025 0.00259
O21 0.00325 -0.00116 0.00760
O22 0.00247 -0.00271 -0.00223
O23 -0.00264 0.00079 -0.00560
O24 0.00347 -0.00243 0.00138
O25 -0.00140 -0.00165 -0.00200
O26 -0.00847 0.00811 -0.01930
O27 0.00147 0.00197 -0.00193
O28 -0.04578 0.03096 0.00347
O29 0.00559 -0.00838 -0.00020
O30 -0.37914 -0.14918 -0.04606
O31 0.00248 0.00599 0.00067
O32 0.00487 0.00875 0.00230
O33 0.03582 -0.00752 0.00169
O34 0.00896 -0.00322 -0.01485
O35 -0.02852 0.01106 -0.00341
O36 0.00034 0.00218 0.01148
O37 0.00417 0.00126 -0.01598
O38 -0.12575 0.04774 -0.12830
O39 0.00675 0.00224 0.00520
O40 -0.00144 0.00088 0.00598
O41 0.00771 0.00658 -0.00358
O42 0.00403 -0.00012 0.00573
V1 0.00026 0.00537 0.00584
V2 0.74093 0.05662 0.03719
V3 -0.00088 -0.01147 0.00188
V4 0.00454 -0.00451 0.01547
V5 -0.00552 -0.00481 0.01878
V6 -0.00197 -0.00047 -0.01324
V7 -0.00520 0.00237 0.00748
V8 -0.01332 -0.00104 0.00072
V9 -0.02954 -0.07355 0.01024
V10 -0.03425 0.01807 -0.00696
V11 0.01376 0.00796 -0.00299
V12 -0.01497 0.00486 -0.02110
Nb1 -0.04372 0.02279 0.07813
Nb2 0.00430 0.00647 0.00622
Nb3 -0.01665 0.02856 -0.00580
Nb4 -0.00134 -0.01398 0.01257
Sn1 0.00198 0.00055 -0.00542
Sn2 0.01524 -0.00835 -0.03631

V2 moved by 0.00549 0.01396 -0.00002
O1 -0.00082 -0.00321 -0.00135
O2 -0.01452 -0.01048 -0.00193
O3 0.00327 0.00971 -0.00143
O4 0.01575 0.00828 0.00693
O5 0.00394 -0.00256 -0.00049
O6 0.02382 0.03733 -0.00342
O7 -0.00680 0.00014 0.00793
O8 -0.00632 0.00500 0.01275
O9 -0.00311 0.00277 -0.00577
O10 -0.00142 -0.00604 -0.02153
O11 -0.00005 -0.00013 0.00189
O12 -0.00239 0.00268 0.00180
O13 0.00823 0.00195 -0.00156
O14 -0.00286 -0.00577 -0.00421
O15 0.00043 0.00207 0.00225
O16 -0.00495 0.01036 -0.00912
O17 0.00212 -0.00215 -0.00240
O18 0.00821 0.00103 0.00364
O19 -0.00286 0.00505 -0.00277
O20 0.00687 -0.00483 -0.01322
O21 0.00026 0.00080 0.00416
O22 0.02062 -0.01086 -0.02528
O23 0.00215 -0.00093 -0.00149
O24 0.00255 -0.00304 -0.00201
O25 0.00715 -0.00500 0.00937
O26 -0.00307 -0.00355 0.02484
O27 -0.00514 -0.00493 0.00113
O28 -0.00942 0.19232 0.01369
O29 -0.00460 0.00283 0.00354
O30 0.31370 0.18402 0.03604
O31 0.00432 -0.00504 -0.00376
O32 -0.02482 -0.02779 0.00169
O33 -0.00208 -0.00578 -0.00379
O34 0.00371 -0.00469 -0.01516
O35 0.01264 -0.02083 0.01140
O36 -0.00659 0.00656 0.01027
O37 0.00104 0.00868 -0.00892
O38 0.00579 0.05155 -0.04662
O39 -0.00403 -0.00527 0.01403
O40 0.00595 -0.00753 0.02489
O41 0.00075 0.00185 0.00064
O42 -0.00201 0.00787 -0.00200
V1 0.00219 0.00371 0.00103
V2 -0.34128 -0.61429 -0.00978
V3 0.00883 0.00568 -0.01545
V4 -0.00528 0.00522 -0.02164
V5 0.00146 -0.01243 0.00105
V6 0.01501 0.00568 0.02010
V7 -0.00139 0.00191 0.00030
V8 0.00729 -0.00208 0.00057
V9 0.04145 0.08427 -0.01300
V10 -0.00018 -0.00787 0.00432
V11 -0.02815 0.02063 -0.00928
V12 -0.00635 -0.01698 -0.00193
Nb1 -0.00011 -0.01303 -0.00335
Nb2 -0.02061 0.01240 0.02240
Nb3 -0.02770 0.13126 0.00889
Nb4 0.00993 -0.00123 0.02140
Sn1 -0.00079 0.00554 -0.01693
Sn2 0.00029 -0.01085 -0.00340

V2 moved by -0.00549 -0.01396 0.00002
O1 -0.00151 0.00378 0.00337
O2 -0.00067 0.00545 -0.00344
O3 0.00058 -0.01145 -0.00539
O4 -0.00317 -0.00931 -0.00042
O5 -0.00116 -0.00021 -0.00365
O6 -0.02152 -0.04041 -0.00095
O7 0.00507 0.00356 -0.00257
O8 -0.00008 -0.00022 0.00126
O9 0.00225 -0.00020 0.00129
O10 0.01261 0.00258 0.01519
O11 -0.00022 -0.00158 0.00167
O12 -0.00333 0.00014 0.00143
O13 -0.00759 -0.00384 0.00299
O14 -0.00457 0.01522 -0.00106
O15 -0.00293 -0.00378 0.00298
O16 0.00184 -0.00051 0.00067
O17 0.00181 0.00482 -0.00033
O18 0.00375 -0.00364 0.00193
O19 0.00098 -0.00505 -0.00402
O20 -0.00416 0.00213 0.00575
O21 -0.00380 -0.00011 0.00229
O22 -0.02494 0.01156 0.03739
O23 0.00097 0.00080 0.00131
O24 0.00272 -0.00201 -0.00220
O25 -0.00912 0.00308 -0.00872
O26 -0.00480 0.00738 -0.01208
O27 0.00411 0.00412 -0.00316
O28 0.01924 -0.22441 -0.01118
O29 -0.00115 -0.00991 0.00033
O30 -0.30407 -0.18267 -0.04013
O31 0.00063 0.01508 0.00354
O32 0.03265 0.03448 0.00425
O33 0.01890 0.00148 -0.00076
O34 0.00854 -0.00395 -0.01359
O35 -0.02212 0.02430 -0.00485
O36 -0.00437 0.00263 0.01368
O37 -0.00353 -0.00064 -0.00830
O38 -0.00119 -0.05576 0.03981
O39 0.00940 0.00023 0.00301
O40 -0.01178 0.01280 -0.02475
O41 0.00040 -0.00065 0.00007
O42 0.00387 -0.00367 0.00415
V1 0.00232 -0.00872 -0.00223
V2 0.32760 0.63472 0.01493
V3 -0.01313 0.00528 0.01238
V4 0.00008 -0.01219 0.00626
V5 0.00170 0.00420 0.00362
V6 -0.00450 -0.00068 -0.01343
V7 -0.00023 0.00085 -0.00031
V8 -0.00669 -0.00007 -0.00047
V9 -0.04491 -0.08703 0.01030
V10 -0.00621 0.00683 -0.00184
V11 0.02638 -0.01911 0.00242
V12 0.00105 0.01063 -0.01127
Nb1 0.00014 0.00572 -0.00442
Nb2 0.01889 -0.00968 -0.01711
Nb3 0.00663 -0.11606 -0.02946
Nb4 -0.00077 -0.01450 0.00945
Sn1 0.00036 -0.00262 0.01868
Sn2 0.00276 0.01079 0.00566

V2 moved by 0.00575 -0.00143 0.01378
O1 -0.00129 -0.01344 -0.00524
O2 -0.01009 -0.00517 -0.00428
O3 0.00680 0.01082 -0.00722
O4 -0.00109 0.00243 -0.00257
O5 0.00381 -0.00230 -0.00338
O6 -0.03974 0.01854 0.11137
O7 -0.00102 0.00384 0.00165
O8 0.00907 -0.00354 -0.01577
O9 0.01527 -0.00516 0.00483
O10 0.00215 -0.00315 -0.01030
O11 -0.00898 0.00259 -0.02177
O12 -0.00603 0.00291 -0.01208
O13 -0.00652 -0.00177 0.00724
O14 -0.00237 -0.00037 -0.00387
O15 -0.00228 -0.00890 -0.00034
O16 -0.01488 -0.01931 -0.01369
O17 0.00149 0.00377 -0.00244
O18 0.02405 0.01762 -0.00869
O19 0.02979 -0.01129 -0.00971
O20 0.00476 -0.00372 -0.01232
O21 -0.02383 0.00759 -0.00835
O22 -0.00319 0.00022 0.00747
O23 -0.00167 0.00057 -0.00696
O24 0.00023 -0.00151 -0.01295
O25 -0.00345 0.00081 -0.00046
O26 -0.00083 0.00109 0.01772
O27 0.00010 0.00006 -0.00148
O28 0.02453 -0.03847 0.03717
O29 -0.00714 0.00324 0.00874
O30 0.15946 0.05726 0.06690
O31 0.00243 0.00762 0.00212
O32 0.00328 0.00021 0.00385
O33 0.00028 -0.00132 -0.00224
O34 0.00232 -0.00452 -0.00969
O35 0.00365 0.00538 0.01016
O36 -0.00825 0.00663 0.01467
O37 -0.00004 0.00353 0.00091
O38 0.17075 -0.11245 0.31998
O39 0.00633 -0.00344 0.01673
O40 -0.00258 0.00294 0.00232
O41 0.00452 0.00485 -0.00240
O42 -0.00130 0.00156 -0.00237
V1 0.00132 0.00432 0.00772
V2 -0.29510 0.02870 -0.65273
V3 -0.00755 -0.00338 -0.00704
V4 -0.02667 -0.00681 -0.00254
V5 -0.01602 0.00448 -0.00314
V6 0.00939 0.00662 0.01581
V7 0.01452 -0.00976 0.01811
V8 0.00084 -0.00267 -0.01120
V9 0.00338 0.02779 -0.01128
V10 0.00443 -0.00368 -0.01868
V11 0.00305 -0.01141 -0.01107
V12 0.01324 -0.00647 0.00741
Nb1 -0.04391 0.01926 0.07977
Nb2 0.00408 0.00430 0.01127
Nb3 -0.01037 0.00700 -0.01666
Nb4 0.02045 0.00288 0.02377
Sn1 -0.00045 -0.00085 0.00749
Sn2 -0.00315 0.01340 0.10969

V2 moved by -0.00575 0.00143 -0.01378
O1 -0.00105 0.01385 0.00726
O2 -0.00502 0.00019 -0.00101
O3 -0.00289 -0.01240 0.00041
O4 0.01364 -0.00319 0.00911
O5 -0.00102 -0.00044 -0.00070
O6 0.03585 -0.01866 -0.11190
O7 -0.00091 -0.00013 0.00385
O8 -0.01542 0.00829 0.02960
O9 -0.01599 0.00765 -0.00917
O10 0.00919 -0.00030 0.00481
O11 0.00877 -0.00436 0.02523
O12 0.00030 -0.00011 0.01547
O13 0.00704 -0.00051 -0.00580
O14 -0.00510 0.00995 -0.00142
O15 -0.00015 0.00756 0.00562
O16 0.01202 0.02984 0.00537
O17 0.00241 -0.00150 -0.00040
O18 -0.01275 -0.02084 0.01454
O19 -0.03240 0.01163 0.00310
O20 -0.00214 0.00103 0.00497
O21 0.02090 -0.00707 0.01516
O22 -0.00069 0.00025 0.00397
O23 0.00475 -0.00068 0.00675
O24 0.00511 -0.00350 0.00893
O25 0.00140 -0.00274 0.00086
O26 -0.00712 0.00283 -0.00597
O27 -0.00118 -0.00090 -0.00050
O28 -0.02031 0.02678 -0.03379
O29 0.00172 -0.01003 -0.00498
O30 -0.16919 -0.05879 -0.07644
O31 0.00239 0.00202 -0.00237
O32 0.00442 0.00625 0.00197
O33 0.01637 -0.00300 -0.00229
O34 0.00994 -0.00395 -0.01894
O35 -0.01334 -0.00143 -0.00396
O36 -0.00264 0.00250 0.00906
O37 -0.00222 0.00437 -0.01805
O38 -0.18340 0.12215 -0.35653
O39 -0.00137 -0.00152 0.00010
O40 -0.00312 0.00218 -0.00169
O41 -0.00330 -0.00358 0.00307
O42 0.00320 0.00224 0.00451
V1 0.00324 -0.00927 -0.00896
V2 0.33120 -0.04432 0.69017
V3 0.00351 0.01419 0.00378
V4 0.02217 -0.00002 -0.01219
V5 0.01944 -0.01317 0.00795
V6 0.00085 -0.00126 -0.00970
V7 -0.01658 0.01287 -0.01805
V8 -0.00020 0.00045 0.01142
V9 -0.00745 -0.03137 0.00889
V10 -0.01095 0.00274 0.02106
V11 -0.00430 0.01341 0.00457
V12 -0.01855 0.00027 -0.02062
Nb1 0.04325 -0.02619 -0.08691
Nb2 -0.00585 -0.00145 -0.00555
Nb3 -0.01155 0.01077 -0.00347
Nb4 -0.01156 -0.01892 0.00700
Sn1 -0.00003 0.00353 -0.00627
Sn2 0.00670 -0.01420 -0.11097

V3 moved by 0.01500 -0.00001 0.00001
O1 -0.00542 -0.03148 -0.00533
O2 -0.00672 0.01559 -0.00517
O3 0.04848 -0.01859 -0.00517
O4 -0.02011 -0.01460 0.00148
O5 -0.03134 0.00690 -0.00388
O6 0.00531 -0.00872 -0.00708
O7 0.37789 -0.13082 0.01277
O8 -0.00481 -0.00030 0.00762
O9 -0.00033 0.00064 -0.00235
O10 0.00816 0.00536 -0.00040
O11 0.00308 -0.00341 0.00302
O12 -0.00715 0.00565 0.00153
O13 -0.00220 -0.00265 0.00111
O14 -0.00537 0.00884 -0.00131
O15 0.00229 0.00246 0.00260
O16 -0.00452 0.00347 -0.00286
O17 0.00255 -0.00180 -0.00165
O18 0.00580 -0.00098 0.00309
O19 -0.00026 0.00016 -0.00190
O20 0.00913 -0.00301 -0.01108
O21 -0.00194 -0.00054 0.00328
O22 -0.00787 0.00318 0.01697
O23 0.01323 -0.00918 0.02447
O24 -0.01132 0.00105 -0.02306
O25 -0.00148 -0.00040 -0.00149
O26 -0.00381 0.00215 0.00561
O27 0.11528 0.06894 -0.03706
O28 0.00107 -0.01468 0.00804
O29 -0.00192 0.00445 0.00197
O30 -0.00825 -0.00399 -0.00353
O31 -0.00025 -0.00451 -0.00695
O32 0.00602 0.00740 0.00853
O33 0.00131 0.00152 -0.00273
O34 0.00940 -0.00587 -0.02184
O35 0.00251 -0.00072 0.00347
O36 -0.02277 0.01355 0.01839
O37 -0.00082 0.00286 -0.00743
O38 0.00323 -0.00234 0.00018
O39 0.07413 -0.02636 0.09376
O40 -0.01416 0.00589 0.01201
O41 0.00052 -0.00049 -0.00074
O42 -0.00101 0.01314 0.00170
V1 0.07389 0.06397 -0.03574
V2 0.00735 0.01411 -0.00125
V3 -0.74240 0.07468 -0.05255
V4 -0.00042 -0.00508 -0.00824
V5 -0.00137 -0.00490 0.00172
V6 -0.00600 -0.01842 0.00857
V7 -0.00035 0.00687 0.00218
V8 0.01841 -0.00549 0.02611
V9 -0.00447 -0.00539 -0.00444
V10 0.00238 -0.00753 0.00012
V11 -0.00180 0.01023 0.00438
V12 0.02788 -0.01173 -0.01473
Nb1 -0.00234 0.02878 -0.00078
Nb2 -0.01582 0.00344 -0.00750
Nb3 0.00157 0.00464 -0.04296
Nb4 0.01004 -0.01099 0.02596
Sn1 0.10473 -0.02428 0.02526
Sn2 0.00321 -0.00070 -0.00471

V3 moved by -0.01500 0.00001 -0.00001
O1 0.00313 0.03187 0.00720
O2 -0.00821 -0.02032 -0.00021
O3 -0.04340 0.01707 -0.00170
O4 0.03248 0.01351 0.00503
O5 0.03378 -0.00944 -0.00037
O6 -0.00334 0.00606 0.00171
O7 -0.34973 0.12024 -0.00620
O8 -0.00132 0.00511 0.00586
O9 -0.00067 0.00203 -0.00261
O10 0.00333 -0.00860 -0.00417
O11 -0.00321 0.00171 0.00050
O12 0.00145 -0.00292 0.00166
O13 0.00268 0.00053 0.00040
O14 -0.00216 0.00105 -0.00391
O15 -0.00478 -0.00426 0.00260
O16 0.00151 0.00677 -0.00559
O17 0.00140 0.00438 -0.00107
O18 0.00562 -0.00213 0.00258
O19 -0.00207 -0.00004 -0.00487
O20 -0.00660 0.00040 0.00393
O21 -0.00131 0.00112 0.00332
O22 0.00353 -0.00251 -0.00473
O23 -0.01001 0.00904 -0.02447
O24 0.01637 -0.00596 0.01855
O25 -0.00038 -0.00155 0.00234
O26 -0.00424 0.00176 0.00532
O27 -0.12372 -0.07893 0.03976
O28 0.00383 0.00234 -0.00346
O29 -0.00389 -0.01185 0.00190
O30 -0.00491 -0.00109 -0.00376
O31 0.00520 0.01506 0.00684
O32 0.00158 -0.00163 -0.00246
O33 0.01463 -0.00565 -0.00185
O34 0.00292 -0.00277 -0.00733
O35 -0.01178 0.00470 0.00286
O36 0.01208 -0.00460 0.00575
O37 -0.00199 0.00531 -0.01024
O38 0.00035 0.00002 -0.00647
O39 -0.06697 0.02023 -0.07670
O40 0.00825 -0.00069 -0.01176
O41 0.00078 0.00179 0.00140
O42 0.00300 -0.00956 0.00040
V1 -0.06928 -0.06943 0.03475
V2 0.00965 -0.01055 0.00725
V3 0.71123 -0.03693 0.04259
V4 -0.00407 -0.00222 -0.00611
V5 0.00466 -0.00341 0.00333
V6 0.01584 0.02371 -0.00278
V7 -0.00155 -0.00403 -0.00223
V8 -0.01693 0.00297 -0.02590
V9 0.00073 0.00233 0.00197
V10 -0.00846 0.00660 0.00252
V11 0.00054 -0.00891 -0.01135
V12 -0.03340 0.00588 0.00182
Nb1 0.00108 -0.03726 -0.00481
Nb2 0.01403 -0.00065 0.01243
Nb3 -0.02301 0.01236 0.02226
Nb4 -0.00088 -0.00502 0.00519
Sn1 -0.10350 0.02641 -0.02292
Sn2 0.00014 0.00050 0.00597

V3 moved by 0.00549 0.01396 -0.00002
O1 -0.01506 -0.06995 -0.01076
O2 -0.00648 -0.00158 -0.00303
O3 -0.00518 0.17994 0.12429
O4 0.00663 0.00545 0.00252
O5 -0.02716 0.00446 -0.00275
O6 -0.01387 -0.01038 0.01786
O7 0.01605 0.04105 0.00089
O8 0.00399 -0.01386 -0.01234
O9 0.01228 -0.01476 0.01714
O10 0.01154 -0.00915 -0.00255
O11 -0.01489 -0.00574 -0.01523
O12 -0.00157 0.00619 0.00365
O13 -0.00796 -0.00941 0.00447
O14 -0.00309 -0.00321 -0.00259
O15 0.00146 0.00951 0.00826
O16 -0.00188 0.00765 -0.00265
O17 0.00041 -0.01264 -0.00334
O18 0.00832 -0.00067 0.00302
O19 -0.00208 0.00260 -0.00428
O20 0.00341 -0.00506 0.00025
O21 -0.00506 0.00176 0.00310
O22 -0.00394 0.00107 0.01187
O23 0.01365 -0.01184 0.02929
O24 0.00194 -0.00119 0.00385
O25 0.00218 -0.00247 0.00380
O26 -0.00463 0.00146 0.00387
O27 0.09656 0.10923 -0.04396
O28 -0.00130 0.00642 0.00539
O29 -0.00168 -0.00129 0.00334
O30 -0.01211 -0.00769 -0.00354
O31 0.00255 0.00324 -0.00557
O32 0.00584 0.00304 0.00169
O33 0.01404 -0.00530 -0.00183
O34 0.00537 -0.00247 -0.01178
O35 -0.00403 -0.00034 0.00138
O36 -0.00106 0.00761 0.00892
O37 -0.00062 0.00408 -0.00705
O38 0.00295 -0.00187 0.00144
O39 0.00846 0.04986 -0.03867
O40 -0.00479 0.00319 -0.00525
O41 0.00304 0.00416 -0.00352
O42 0.00259 -0.00541 0.00052
V1 0.09055 0.10143 -0.03965
V2 0.02391 0.00007 -0.01478
V3 -0.20697 -0.54245 0.00340
V4 -0.01016 0.00565 0.00306
V5 0.00028 -0.01764 0.00337
V6 -0.00500 0.01525 -0.00080
V7 0.00512 0.00636 0.01730
V8 -0.00493 -0.00403 -0.00226
V9 -0.00584 0.00694 0.00406
V10 -0.00716 0.00861 -0.01485
V11 0.00420 0.01056 -0.00006
V12 -0.00752 -0.00644 -0.00487
Nb1 0.04190 0.16905 -0.01387
Nb2 -0.01628 0.01102 -0.01927
Nb3 -0.00762 -0.00225 -0.01117
Nb4 0.00530 -0.00723 0.00933
Sn1 0.01329 -0.00512 0.00404
Sn2 0.00210 -0.00549 -0.00315

V3 moved by -0.00549 -0.01396 0.00002
O1 0.01267 0.06985 0.01247
O2 -0.00844 -0.00346 -0.00231
O3 0.00720 -0.16480 -0.11996
O4 0.00621 -0.00632 0.00404
O5 0.03017 -0.00727 -0.00143
O6 0.01551 0.00748 -0.02290
O7 -0.01937 -0.03670 0.00545
O8 -0.00980 0.01841 0.02528
O9 -0.01314 0.01721 -0.02198
O10 -0.00018 0.00601 -0.00125
O11 0.01445 0.00397 0.01846
O12 -0.00397 -0.00350 -0.00019
O13 0.00842 0.00723 -0.00292
O14 -0.00444 0.01317 -0.00261
O15 -0.00400 -0.01127 -0.00309
O16 -0.00102 0.00265 -0.00576
O17 0.00352 0.01518 0.00061
O18 0.00299 -0.00255 0.00267
O19 -0.00020 -0.00250 -0.00253
O20 -0.00117 0.00258 -0.00703
O21 0.00168 -0.00110 0.00353
O22 -0.00035 -0.00042 0.00030
O23 -0.01052 0.01180 -0.02950
O24 0.00346 -0.00382 -0.00777
O25 -0.00401 0.00050 -0.00283
O26 -0.00355 0.00242 0.00605
O27 -0.11093 -0.12050 0.04918
O28 0.00618 -0.01833 -0.00092
O29 -0.00410 -0.00579 0.00063
O30 -0.00090 0.00305 -0.00385
O31 0.00244 0.00701 0.00538
O32 0.00143 0.00208 0.00435
O33 0.00129 0.00124 -0.00280
O34 0.00689 -0.00617 -0.01713
O35 -0.00469 0.00414 0.00499
O36 -0.00997 0.00161 0.01513
O37 -0.00222 0.00410 -0.01069
O38 0.00065 -0.00044 -0.00751
O39 -0.00453 -0.05576 0.05819
O40 -0.00099 0.00195 0.00488
O41 -0.00173 -0.00282 0.00411
O42 -0.00060 0.00894 0.00157
V1 -0.08720 -0.10681 0.03930
V2 -0.00675 0.00297 0.02035
V3 0.22218 0.54727 -0.02962
V4 0.00574 -0.01301 -0.01668
V5 0.00300 0.00930 0.00184
V6 0.01509 -0.00963 0.00618
V7 -0.00685 -0.00359 -0.01713
V8 0.00631 0.00163 0.00279
V9 0.00237 -0.00980 -0.00645
V10 0.00117 -0.00966 0.01721
V11 -0.00573 -0.00900 -0.00694
V12 0.00186 0.00042 -0.00845
Nb1 -0.04255 -0.17481 0.00866
Nb2 0.01471 -0.00832 0.02412
Nb3 -0.01377 0.01932 -0.00870
Nb4 0.00372 -0.00876 0.02136
Sn1 -0.01487 0.00810 -0.00234
Sn2 0.00126 0.00527 0.00416

V3 moved by 0.00575 -0.00143 0.01378
O1 -0.00270 -0.00704 0.00309
O2 -0.00506 0.00626 -0.00289
O3 0.01220 0.05146 0.09574
O4 -0.00836 -0.01033 0.00402
O5 0.00382 -0.00238 -0.00164
O6 -0.00513 0.00287 0.01473
O7 0.16287 -0.06215 0.05612
O8 0.00185 -0.00252 -0.00214
O9 0.01303 -0.00652 0.01858
O10 0.00789 -0.00001 0.00704
O11 -0.00484 -0.00280 -0.00470
O12 0.00119 -0.00051 0.00720
O13 -0.00287 -0.00346 0.00231
O14 -0.00265 0.00152 -0.00385
O15 -0.00031 0.00159 -0.00714
O16 0.00041 0.00623 -0.00608
O17 0.00130 -0.00098 -0.00387
O18 0.00623 -0.00159 0.00212
O19 0.00120 -0.00017 -0.00544
O20 0.00045 0.00120 -0.00513
O21 -0.00577 0.00179 0.00190
O22 -0.00058 -0.00014 0.00180
O23 -0.00140 0.00170 -0.00579
O24 -0.00587 0.00060 -0.01608
O25 -0.00938 0.00208 -0.01277
O26 -0.00478 0.00200 -0.00169
O27 -0.00204 -0.02135 0.04527
O28 0.00713 -0.00669 0.00326
O29 -0.00211 0.02555 0.00501
O30 -0.00666 -0.00232 -0.00372
O31 -0.00696 -0.02190 -0.00899
O32 0.01227 0.00181 0.00335
O33 -0.00129 0.00152 -0.00289
O34 0.01138 -0.00806 -0.03514
O35 0.00445 -0.00316 0.00384
O36 -0.03077 0.01534 0.03133
O37 -0.00794 0.00527 -0.01940
O38 0.00379 -0.00089 -0.00367
O39 0.08021 -0.08255 0.44635
O40 -0.00811 0.00369 0.01184
O41 0.00086 0.00094 -0.00333
O42 -0.00076 0.01031 0.00216
V1 -0.00585 -0.00818 0.00575
V2 0.00366 -0.00542 -0.00224
V3 -0.32803 0.11178 -0.68557
V4 -0.00540 -0.00119 0.00296
V5 0.00058 -0.00260 0.02086
V6 0.00164 -0.01039 -0.00345
V7 0.00428 0.00341 0.00963
V8 0.07523 -0.02077 0.05887
V9 -0.00383 0.00226 -0.00182
V10 0.00126 -0.01856 -0.01896
V11 -0.00013 0.02006 0.01231
V12 0.01548 -0.00618 -0.02850
Nb1 0.00733 0.05040 -0.02558
Nb2 0.00696 -0.00675 0.01791
Nb3 -0.02222 0.01113 -0.02164
Nb4 0.00015 -0.00615 0.03828
Sn1 0.04267 -0.00783 0.00765
Sn2 0.00004 -0.00125 0.00282

V3 moved by -0.00575 0.00143 -0.01378
O1 0.00027 0.00697 -0.00143
O2 -0.00991 -0.01123 -0.00247
O3 -0.00853 -0.04826 -0.10284
O4 0.02125 0.00947 0.00256
O5 -0.00144 -0.00027 -0.00258
O6 0.00676 -0.00557 -0.02006
O7 -0.15902 0.06377 -0.05332
O8 -0.00796 0.00718 0.01552
O9 -0.01447 0.00929 -0.02425
O10 0.00354 -0.00349 -0.01180
O11 0.00454 0.00109 0.00814
O12 -0.00687 0.00332 -0.00367
O13 0.00335 0.00132 -0.00080
O14 -0.00494 0.00835 -0.00134
O15 -0.00213 -0.00359 0.01213
O16 -0.00359 0.00396 -0.00230
O17 0.00269 0.00356 0.00125
O18 0.00525 -0.00140 0.00360
O19 -0.00380 0.00044 -0.00140
O20 0.00205 -0.00381 -0.00179
O21 0.00246 -0.00117 0.00477
O22 -0.00361 0.00072 0.01036
O23 0.00488 -0.00199 0.00622
O24 0.01101 -0.00557 0.01188
O25 0.00802 -0.00423 0.01442
O26 -0.00318 0.00199 0.01271
O27 -0.00017 0.01981 -0.04795
O28 -0.00237 -0.00539 0.00122
O29 -0.00388 -0.03504 -0.00144
O30 -0.00665 -0.00285 -0.00363
O31 0.01242 0.03446 0.00923
O32 -0.00485 0.00402 0.00264
O33 0.01754 -0.00584 -0.00173
O34 0.00111 -0.00042 0.00613
O35 -0.01392 0.00731 0.00250
O36 0.02015 -0.00631 -0.00726
O37 0.00423 0.00323 0.00077
O38 -0.00033 -0.00135 -0.00262
O39 -0.08065 0.08592 -0.46855
O40 0.00245 0.00136 -0.01224
O41 0.00064 0.00057 0.00389
O42 0.00278 -0.00665 -0.00006
V1 0.01129 0.00432 -0.00752
V2 0.01382 0.00876 0.00827
V3 0.32639 -0.11186 0.72699
V4 0.00084 -0.00609 -0.01738
V5 0.00284 -0.00589 -0.01497
V6 0.00826 0.01591 0.00920
V7 -0.00619 -0.00069 -0.00973
V8 -0.07579 0.01859 -0.05937
V9 0.00011 -0.00538 -0.00047
V10 -0.00749 0.01873 0.02249
V11 -0.00114 -0.01967 -0.02017
V12 -0.02130 0.00012 0.01549
Nb1 -0.00771 -0.05804 0.02031
Nb2 -0.00949 0.00985 -0.01363
Nb3 0.00088 0.00594 0.00172
Nb4 0.00935 -0.00994 -0.00767
Sn1 -0.04328 0.01072 -0.00613
Sn2 0.00349 0.00089 -0.00189

V4 moved by 0.01500 -0.00001 0.00001
O1 -0.00765 -0.01351 0.00432
O2 -0.00687 0.00197 -0.00770
O3 0.00298 0.01820 0.00274
O4 0.00081 -0.00500 0.00212
O5 0.01021 -0.00631 -0.00227
O6 -0.01169 0.00432 0.01896
O7 -0.00752 0.00498 0.00126
O8 0.13137 -0.02707 -0.08642
O9 0.00745 -0.00071 0.01022
O10 0.00417 -0.00043 -0.00194
O11 -0.01311 0.00414 -0.00681
O12 -0.00931 -0.00649 -0.02066
O13 -0.00688 -0.00675 0.00450
O14 0.04131 -0.03279 -0.00332
O15 -0.00305 -0.00255 0.00187
O16 -0.00030 0.00540 -0.00312
O17 -0.00691 0.00250 0.00089
O18 0.31565 0.11771 0.04140
O19 0.02381 -0.01149 0.00368
O20 -0.00655 0.00229 0.00154
O21 -0.02897 0.00433 0.00033
O22 -0.00640 0.00002 0.00916
O23 -0.00598 -0.00334 -0.00024
O24 0.00102 -0.00039 -0.00769
O25 -0.00905 0.00235 0.00416
O26 0.14643 -0.06127 0.16080
O27 -0.00160 -0.00184 -0.00048
O28 0.00263 -0.00883 0.00262
O29 -0.00223 0.00431 0.00483
O30 0.00162 0.00680 -0.00723
O31 0.00201 0.00273 0.00008
O32 0.00022 -0.00743 0.00158
O33 -0.00552 0.00122 -0.00731
O34 0.00109 -0.00120 -0.00616
O35 0.00887 -0.00148 0.00967
O36 -0.00031 0.00325 0.00478
O37 -0.00045 0.00425 -0.00518
O38 0.00415 -0.00984 0.02969
O39 0.00456 -0.00253 0.01151
O40 -0.00363 0.00191 -0.00396
O41 0.00128 0.00918 -0.00194
O42 -0.00168 0.00315 -0.00402
V1 0.00136 0.01395 -0.00165
V2 0.00156 0.00156 -0.02057
V3 -0.00005 -0.00383 -0.00685
V4 -0.69661 -0.01146 -0.07233
V5 -0.00958 -0.01138 0.00184
V6 0.01386 -0.00413 0.01144
V7 0.02919 -0.01525 0.00690
V8 -0.00266 -0.00374 -0.00209
V9 -0.01076 0.00457 0.02800
V10 0.00516 -0.00351 -0.00634
V11 0.00354 0.00360 -0.01542
V12 0.00410 -0.00118 0.01130
Nb1 0.03566 -0.03016 -0.08402
Nb2 0.02437 0.00137 -0.00060
Nb3 -0.00572 0.01546 -0.00786
Nb4 0.01080 -0.02995 0.01038
Sn1 -0.00204 0.00175 0.00759
Sn2 0.03184 0.07859 -0.01603

V4 moved by -0.01500 0.00001 -0.00001
O1 0.00532 0.01388 -0.00227
O2 -0.00844 -0.00721 0.00243
O3 0.00094 -0.01974 -0.00957
O4 0.01199 0.00416 0.00451
O5 -0.00730 0.00350 -0.00185
O6 0.01329 -0.00691 -0.02377
O7 0.00561 -0.00135 0.00418
O8 -0.13363 0.02866 0.09172
O9 -0.00788 0.00309 -0.01418
O10 0.00698 -0.00302 -0.00463
O11 0.01284 -0.00583 0.01036
O12 0.00367 0.00943 0.02401
O13 0.00738 0.00461 -0.00303
O14 -0.04880 0.04202 -0.00217
O15 0.00058 0.00104 0.00338
O16 -0.00249 0.00499 -0.00539
O17 0.01064 -0.00006 -0.00371
O18 -0.32749 -0.13434 -0.03981
O19 -0.02601 0.01179 -0.01051
O20 0.00935 -0.00509 -0.00912
O21 0.02583 -0.00356 0.00621
O22 0.00234 0.00051 0.00246
O23 0.00904 0.00309 0.00014
O24 0.00419 -0.00457 0.00331
O25 0.00690 -0.00431 -0.00421
O26 -0.15380 0.06207 -0.14113
O27 0.00050 0.00095 -0.00147
O28 0.00222 -0.00336 0.00187
O29 -0.00322 -0.01104 -0.00103
O30 -0.01537 -0.01299 0.00011
O31 0.00268 0.00690 -0.00026
O32 0.00789 0.01439 0.00434
O33 0.02308 -0.00570 0.00290
O34 0.01091 -0.00716 -0.02213
O35 -0.01938 0.00580 -0.00350
O36 -0.01057 0.00585 0.01895
O37 -0.00189 0.00364 -0.01182
O38 -0.00064 0.00768 -0.03668
O39 0.00047 -0.00249 0.00538
O40 -0.00221 0.00330 0.00438
O41 -0.00004 -0.00776 0.00253
O42 0.00358 0.00118 0.00634
V1 0.00307 -0.01876 0.00025
V2 0.01611 0.00213 0.02679
V3 -0.00404 0.01475 0.00356
V4 0.71111 0.02718 0.06383
V5 0.01279 0.00279 0.00294
V6 -0.00334 0.00918 -0.00498
V7 -0.03093 0.01795 -0.00687
V8 0.00339 0.00156 0.00209
V9 0.00661 -0.00788 -0.03115
V10 -0.01203 0.00258 0.00835
V11 -0.00439 -0.00189 0.00925
V12 -0.00969 -0.00539 -0.02476
Nb1 -0.03665 0.02326 0.07699
Nb2 -0.02597 0.00169 0.00653
Nb3 -0.01606 0.00120 -0.01237
Nb4 -0.00153 0.01340 0.02040
Sn1 0.00161 0.00120 -0.00609
Sn2 -0.02911 -0.08100 0.01792

V4 moved by 0.00549 0.01396 -0.00002
O1 0.00049 0.01004 0.00266
O2 0.00127 0.00602 0.00128
O3 0.00232 -0.00517 -0.00596
O4 -0.00023 -0.00770 0.00444
O5 -0.00512 -0.00277 0.00303
O6 -0.00239 0.00103 0.00277
O7 0.00195 0.00048 0.00445
O8 0.01708 0.03999 0.00075
O9 0.00005 0.00200 -0.00174
O10 0.00562 -0.00105 -0.00424
O11 -0.00190 0.00002 -0.00105
O12 -0.01059 -0.00627 -0.01498
O13 0.00097 0.00052 0.00082
O14 -0.02661 0.23991 0.01427
O15 -0.00062 -0.01170 -0.00105
O16 -0.02892 -0.02130 -0.00505
O17 0.00074 0.00830 0.00022
O18 0.25432 0.15775 0.03064
O19 0.01978 -0.02479 0.00513
O20 -0.00029 0.00090 -0.00442
O21 -0.01291 -0.00400 0.00260
O22 -0.00554 0.00043 0.00635
O23 -0.00690 -0.00192 0.00332
O24 0.01058 -0.01262 0.02312
O25 0.00039 0.00391 -0.00034
O26 -0.00595 0.06755 -0.04150
O27 -0.00420 -0.00436 0.00089
O28 0.00288 -0.01633 0.00079
O29 -0.00271 -0.00611 0.00113
O30 -0.00601 -0.00251 -0.00244
O31 0.00345 0.00838 0.00021
O32 -0.00031 0.00769 -0.00265
O33 0.01249 -0.00208 -0.00119
O34 0.02598 -0.01502 -0.03970
O35 -0.00836 0.00765 0.00330
O36 -0.00206 0.00249 0.00674
O37 0.00411 0.00064 -0.00117
O38 0.00016 -0.00966 0.01417
O39 0.00264 -0.00334 0.00686
O40 -0.00324 0.00229 0.00031
O41 0.00814 0.00293 -0.00233
O42 -0.00216 0.00890 -0.00218
V1 0.01297 -0.00318 -0.01315
V2 0.00703 0.01002 -0.00854
V3 -0.00281 0.01189 0.00041
V4 -0.26345 -0.63841 -0.00277
V5 -0.02483 0.01577 -0.00224
V6 0.00238 -0.01276 0.00783
V7 0.00157 -0.00590 0.00244
V8 -0.01042 0.00616 0.01179
V9 -0.00291 -0.00980 -0.00846
V10 -0.00532 0.00000 0.00151
V11 -0.00038 -0.00850 -0.00408
V12 0.00662 -0.00114 0.00689
Nb1 -0.00207 -0.01053 -0.00047
Nb2 0.01027 -0.00049 0.00326
Nb3 -0.00356 0.01518 -0.00471
Nb4 -0.01394 0.11398 0.03180
Sn1 0.00004 0.00514 -0.01733
Sn2 0.05043 0.09145 -0.01243

V4 moved by -0.00549 -0.01396 0.00002
O1 -0.00275 -0.00941 -0.00074
O2 -0.01611 -0.01077 -0.00653
O3 0.00163 0.00348 -0.00097
O4 0.01291 0.00671 0.00217
O5 0.00784 0.00000 -0.00708
O6 0.00435 -0.00372 -0.00822
O7 -0.00375 0.00321 0.00098
O8 -0.02396 -0.03490 0.01213
O9 -0.00077 0.00048 -0.00288
O10 0.00592 -0.00230 -0.00021
O11 0.00175 -0.00182 0.00457
O12 0.00501 0.00910 0.01858
O13 -0.00048 -0.00265 0.00068
O14 0.01346 -0.20968 -0.01752
O15 -0.00185 0.01031 0.00636
O16 0.02598 0.03139 -0.00339
O17 0.00325 -0.00575 -0.00300
O18 -0.26265 -0.16667 -0.02765
O19 -0.02244 0.02557 -0.01214
O20 0.00270 -0.00346 -0.00254
O21 0.00982 0.00455 0.00402
O22 0.00121 0.00025 0.00572
O23 0.00982 0.00176 -0.00332
O24 -0.00525 0.00753 -0.02711
O25 -0.00240 -0.00575 0.00076
O26 -0.00357 -0.06140 0.05232
O27 0.00302 0.00345 -0.00281
O28 0.00200 0.00410 0.00367
O29 -0.00290 -0.00091 0.00275
O30 -0.00719 -0.00266 -0.00482
O31 0.00140 0.00168 -0.00045
O32 0.00774 -0.00185 0.00865
O33 0.00383 -0.00217 -0.00324
O34 -0.01369 0.00646 0.01094
O35 -0.00129 -0.00353 0.00291
O36 -0.00884 0.00662 0.01703
O37 -0.00659 0.00733 -0.01613
O38 0.00340 0.00734 -0.02079
O39 0.00256 -0.00173 0.01015
O40 -0.00263 0.00294 -0.00031
O41 -0.00706 -0.00191 0.00308
O42 0.00414 -0.00529 0.00433
V1 -0.00827 -0.00187 0.01161
V2 0.01007 -0.00652 0.01477
V3 -0.00131 -0.00099 -0.00372
V4 0.28806 0.61293 -0.01071
V5 0.02871 -0.02426 0.00706
V6 0.00751 0.01819 -0.00230
V7 -0.00359 0.00900 -0.00252
V8 0.01107 -0.00833 -0.01150
V9 -0.00070 0.00656 0.00517
V10 -0.00106 -0.00095 0.00077
V11 -0.00073 0.00993 -0.00240
V12 -0.01222 -0.00490 -0.02027
Nb1 0.00044 0.00413 -0.00429
Nb2 -0.01173 0.00292 0.00187
Nb3 -0.01767 0.00177 -0.01533
Nb4 0.02251 -0.12849 -0.00082
Sn1 -0.00062 -0.00236 0.01877
Sn2 -0.04805 -0.09269 0.01386

V4 moved by 0.00575 -0.00143 0.01378
O1 0.00331 0.00984 -0.00288
O2 -0.01200 0.00222 -0.00845
O3 0.00231 -0.01479 -0.00950
O4 0.00313 -0.00317 0.00168
O5 0.00197 0.00044 -0.00369
O6 0.01358 -0.00694 -0.02395
O7 0.00069 0.00175 0.00121
O8 -0.03746 0.01340 0.10398
O9 -0.01329 0.00620 -0.03043
O10 0.00492 -0.00043 0.00346
O11 0.01320 -0.00652 0.00915
O12 -0.00676 -0.00207 -0.00672
O13 0.00278 0.00203 -0.00127
O14 0.01804 -0.02109 0.03607
O15 -0.00154 0.00251 0.00559
O16 -0.00025 0.00516 -0.00200
O17 -0.00200 0.00803 0.00609
O18 0.14256 0.03885 0.07036
O19 0.00965 0.00151 0.00376
O20 -0.00634 0.00317 0.00900
O21 -0.01180 0.00071 0.00381
O22 -0.00769 0.00150 0.01485
O23 0.00616 -0.00090 0.00871
O24 0.00283 -0.00173 -0.00021
O25 0.00342 -0.00209 0.01377
O26 0.22527 -0.15455 0.42999
O27 0.00005 0.00030 -0.00156
O28 0.00381 -0.01059 0.00105
O29 -0.00307 0.00495 0.00313
O30 0.01221 0.02091 -0.01392
O31 0.00197 -0.00638 -0.00498
O32 -0.01081 -0.02393 -0.00163
O33 -0.03317 0.00918 -0.01520
O34 0.00334 -0.00373 -0.00918
O35 0.03731 -0.01191 0.00092
O36 -0.00216 0.00269 0.00369
O37 -0.00083 0.00456 -0.00494
O38 0.00433 -0.00301 0.01583
O39 -0.00105 -0.00128 0.00052
O40 -0.00530 0.00272 -0.01299
O41 -0.00722 -0.00099 0.00734
O42 -0.00079 -0.00267 -0.00289
V1 -0.00344 -0.01050 -0.00501
V2 -0.01593 -0.00483 0.00715
V3 -0.00195 0.01102 0.00737
V4 -0.34307 0.09023 -0.74911
V5 0.00536 -0.01591 -0.00701
V6 0.01518 0.00387 0.00331
V7 0.00729 -0.00168 -0.02197
V8 0.00296 0.00025 0.00452
V9 0.00039 0.00973 0.08532
V10 0.02247 -0.01810 0.01956
V11 -0.02606 0.01413 -0.00802
V12 0.00190 0.00197 0.00637
Nb1 -0.03505 0.02095 0.08460
Nb2 0.00088 -0.00255 -0.02149
Nb3 0.00412 0.02123 -0.00147
Nb4 0.00595 -0.01385 0.00628
Sn1 -0.00121 -0.00218 0.00938
Sn2 0.00688 0.03234 -0.01743

V4 moved by -0.00575 0.00143 -0.01378
O1 -0.00567 -0.00954 0.00478
O2 -0.00306 -0.00745 0.00319
O3 0.00166 0.01352 0.00266
O4 0.00966 0.00227 0.00487
O5 0.00084 -0.00326 -0.00049
O6 -0.01182 0.00425 0.01886
O7 -0.00229 0.00180 0.00422
O8 0.03606 -0.01090 -0.09420
O9 0.01242 -0.00367 0.02590
O10 0.00629 -0.00287 -0.00960
O11 -0.01343 0.00480 -0.00573
O12 0.00107 0.00490 0.00992
O13 -0.00238 -0.00422 0.00281
O14 -0.02490 0.03008 -0.04030
O15 -0.00098 -0.00425 -0.00035
O16 -0.00259 0.00520 -0.00641
O17 0.00577 -0.00543 -0.00874
O18 -0.13426 -0.04501 -0.06305
O19 -0.01186 -0.00110 -0.01045
O20 0.00904 -0.00590 -0.01643
O21 0.00825 0.00001 0.00274
O22 0.00337 -0.00082 -0.00278
O23 -0.00300 0.00074 -0.00886
O24 0.00231 -0.00326 -0.00436
O25 -0.00547 0.00020 -0.01316
O26 -0.21390 0.14425 -0.38090
O27 -0.00128 -0.00131 -0.00034
O28 0.00107 -0.00168 0.00344
O29 -0.00269 -0.01273 0.00054
O30 -0.02512 -0.02598 0.00615
O31 0.00297 0.01725 0.00500
O32 0.01804 0.02961 0.00759
O33 0.05039 -0.01366 0.01065
O34 0.00881 -0.00473 -0.01947
O35 -0.04759 0.01613 0.00520
O36 -0.00890 0.00651 0.02035
O37 -0.00214 0.00364 -0.01283
O38 -0.00071 0.00067 -0.02190
O39 0.00676 -0.00400 0.01711
O40 -0.00059 0.00246 0.01297
O41 0.00843 0.00249 -0.00665
O42 0.00270 0.00701 0.00508
V1 0.00805 0.00574 0.00379
V2 0.03273 0.00838 -0.00128
V3 -0.00242 -0.00011 -0.01117
V4 0.31683 -0.07658 0.69812
V5 -0.00189 0.00710 0.01221
V6 -0.00490 0.00126 0.00320
V7 -0.00889 0.00429 0.02184
V8 -0.00220 -0.00259 -0.00446
V9 -0.00441 -0.01268 -0.08714
V10 -0.02910 0.01762 -0.01709
V11 0.02534 -0.01300 0.00111
V12 -0.00741 -0.00857 -0.01962
Nb1 0.03433 -0.02794 -0.09037
Nb2 -0.00246 0.00551 0.02675
Nb3 -0.02528 -0.00428 -0.01857
Nb4 0.00344 -0.00276 0.02455
Sn1 0.00065 0.00530 -0.00755
Sn2 -0.00368 -0.03273 0.01865

V5 moved by 0.01500 -0.00001 0.00001
O1 -0.00049 -0.00246 0.00076
O2 -0.00731 -0.00154 -0.00234
O3 0.00568 0.00226 -0.00368
O4 0.00237 -0.00291 0.00429
O5 0.00061 -0.00200 -0.00205
O6 -0.00434 0.00113 0.00765
O7 -0.00019 0.00169 0.00421
O8 0.00569 0.00125 -0.00115
O9 -0.00047 0.00172 -0.00363
O10 0.00592 -0.00154 -0.00262
O11 0.01144 -0.00963 0.02622
O12 -0.01561 0.00512 -0.01746
O13 -0.00197 -0.00253 0.00094
O14 -0.00571 0.01633 -0.00185
O15 0.04432 -0.02337 -0.00369
O16 -0.02923 -0.00848 -0.00543
O17 -0.00223 -0.02909 -0.00730
O18 0.00513 0.01569 0.00059
O19 0.36140 -0.12668 0.03754
O20 -0.00084 -0.00348 -0.00214
O21 -0.03365 0.00852 0.00066
O22 0.00269 -0.00805 0.00181
O23 0.00525 -0.00283 0.00148
O24 -0.00122 0.00218 -0.00025
O25 -0.00140 -0.00087 -0.00089
O26 -0.00148 0.00995 0.00816
O27 -0.00056 -0.00176 -0.00212
O28 0.00104 -0.01107 0.00682
O29 -0.00428 -0.01089 -0.00458
O30 -0.00528 0.00091 0.00015
O31 0.00317 0.01031 -0.00044
O32 0.00203 0.00184 0.00343
O33 0.01499 -0.00447 -0.00181
O34 -0.01269 0.00638 -0.01188
O35 -0.01088 0.00526 0.00252
O36 -0.00259 0.00311 0.00574
O37 0.05935 -0.01045 0.03863
O38 -0.00625 0.00136 0.00922
O39 0.00359 -0.00353 0.00903
O40 -0.00184 0.00167 0.00265
O41 0.13147 0.08866 -0.03578
O42 -0.00073 0.00687 0.00204
V1 0.00300 0.00299 0.00132
V2 0.01561 -0.00131 -0.01948
V3 -0.00508 0.00502 -0.00170
V4 -0.01348 -0.02797 -0.00094
V5 -0.71444 0.03648 -0.03322
V6 0.00725 0.00031 0.00165
V7 0.06865 0.06826 -0.03622
V8 0.00827 -0.00289 0.02464
V9 -0.00420 -0.00509 -0.00506
V10 -0.00438 0.00771 0.00807
V11 0.00416 -0.00446 -0.00258
V12 0.00361 -0.00676 0.00391
Nb1 -0.01574 -0.00138 -0.01271
Nb2 -0.00400 0.02939 0.00551
Nb3 -0.00982 0.02005 -0.01698
Nb4 0.03843 -0.01965 0.00622
Sn1 0.00186 0.00134 -0.00518
Sn2 0.10543 -0.02663 0.01929

V5 moved by -0.01500 0.00001 -0.00001
O1 -0.00191 0.00260 0.00115
O2 -0.00757 -0.00323 -0.00298
O3 -0.00173 -0.00362 -0.00315
O4 0.01027 0.00191 0.00233
O5 0.00214 -0.00074 -0.00205
O6 0.00610 -0.00376 -0.01278
O7 -0.00166 0.00202 0.00119
O8 -0.01175 0.00333 0.01451
O9 -0.00005 0.00068 -0.00065
O10 0.00557 -0.00179 -0.00225
O11 -0.01192 0.00791 -0.02304
O12 0.01010 -0.00244 0.02108
O13 0.00231 0.00024 0.00065
O14 -0.00179 -0.00642 -0.00336
O15 -0.04789 0.02231 0.00885
O16 0.02652 0.01875 -0.00296
O17 0.00602 0.03134 0.00453
O18 0.00644 -0.01882 0.00510
O19 -0.39322 0.14186 -0.04947
O20 0.00345 0.00065 -0.00527
O21 0.03069 -0.00817 0.00606
O22 -0.00738 0.00881 0.01062
O23 -0.00244 0.00274 -0.00190
O24 0.00657 -0.00716 -0.00359
O25 -0.00047 -0.00113 0.00163
O26 -0.00664 -0.00625 0.00286
O27 -0.00051 0.00096 0.00011
O28 0.00377 -0.00090 -0.00240
O29 -0.00112 0.00414 0.00844
O30 -0.00788 -0.00598 -0.00747
O31 0.00159 -0.00057 0.00019
O32 0.00529 0.00376 0.00261
O33 0.00132 0.00023 -0.00267
O34 0.02456 -0.01450 -0.01685
O35 0.00146 -0.00129 0.00367
O36 -0.00825 0.00599 0.01810
O37 -0.06287 0.01954 -0.05642
O38 0.00992 -0.00376 -0.01579
O39 0.00165 -0.00153 0.00789
O40 -0.00407 0.00357 -0.00267
O41 -0.12290 -0.07789 0.03212
O42 0.00271 -0.00327 0.00008
V1 0.00166 -0.00790 -0.00235
V2 0.00143 0.00469 0.02574
V3 0.00092 0.00565 -0.00155
V4 0.00879 0.02092 -0.01341
V5 0.74373 -0.07362 0.04940
V6 0.00263 0.00517 0.00429
V7 -0.07032 -0.06459 0.03612
V8 -0.00861 0.00097 -0.02455
V9 0.00045 0.00221 0.00271
V10 -0.00199 -0.00870 -0.00604
V11 -0.00540 0.00627 -0.00410
V12 -0.00915 0.00070 -0.01731
Nb1 0.01488 -0.00532 0.00658
Nb2 0.00309 -0.02527 -0.00059
Nb3 -0.01102 -0.00322 -0.00318
Nb4 -0.02921 0.00342 0.02408
Sn1 -0.00237 0.00136 0.00664
Sn2 -0.10391 0.02712 -0.01855

V5 moved by 0.00549 0.01396 -0.00002
O1 -0.00261 -0.01381 -0.00110
O2 -0.00481 -0.00144 -0.00270
O3 0.00492 0.00988 0.00222
O4 0.00571 0.00151 0.00455
O5 -0.00199 -0.00017 -0.00207
O6 -0.00098 -0.00070 0.00318
O7 -0.00193 0.00414 0.00214
O8 -0.00045 -0.00164 0.01089
O9 0.00304 -0.00040 0.00110
O10 0.00528 -0.00200 -0.00318
O11 0.01170 -0.01222 0.03165
O12 -0.00278 0.00208 0.00829
O13 -0.00831 -0.00963 0.00449
O14 -0.00169 -0.00377 -0.00338
O15 -0.01277 0.15527 0.11350
O16 -0.00191 0.01190 -0.00550
O17 -0.01264 -0.06775 -0.01240
O18 0.00651 -0.00081 0.00282
O19 0.01454 0.04077 -0.00629
O20 0.00818 -0.01819 -0.02258
O21 -0.03131 0.00669 0.00171
O22 -0.01663 -0.00897 0.02529
O23 -0.01305 -0.00464 -0.01603
O24 0.00472 0.00353 -0.00002
O25 0.01085 -0.01646 0.02028
O26 0.00208 -0.00593 0.00476
O27 0.00144 0.00274 -0.00481
O28 -0.00111 0.00668 0.00485
O29 -0.00256 -0.00468 -0.00351
O30 -0.00494 -0.00188 -0.00481
O31 0.00358 0.00647 0.00121
O32 -0.00179 -0.00303 0.00277
O33 0.00796 -0.00420 -0.00408
O34 0.01208 -0.00020 -0.01761
O35 0.00173 -0.00133 0.00371
O36 -0.00666 0.00625 0.01566
O37 0.01177 0.05838 -0.06570
O38 0.00009 -0.00049 -0.00832
O39 0.00423 -0.00260 0.01092
O40 -0.00179 0.00182 0.00390
O41 0.12000 0.12895 -0.04318
O42 0.00157 -0.00601 0.00106
V1 0.00851 0.00263 0.01588
V2 0.01154 -0.00799 0.00236
V3 -0.00382 -0.00800 -0.00130
V4 -0.01314 0.00994 -0.01123
V5 -0.22533 -0.54992 0.03956
V6 -0.00272 0.01223 0.01273
V7 0.08851 0.10704 -0.04216
V8 -0.00829 -0.00373 -0.00469
V9 -0.00539 0.00658 0.00452
V10 0.00199 0.00899 0.00414
V11 -0.00381 0.01045 -0.01906
V12 -0.00208 -0.00115 -0.01290
Nb1 -0.01577 0.00626 -0.02500
Nb2 0.04103 0.16993 -0.00660
Nb3 0.00615 0.00703 -0.02815
Nb4 -0.00191 -0.01364 0.01723
Sn1 0.00022 -0.00359 -0.00207
Sn2 0.01504 -0.00718 0.00301

V5 moved by -0.00549 -0.01396 0.00002
O1 0.00021 0.01394 0.00294
O2 -0.00993 -0.00324 -0.00266
O3 -0.00086 -0.01085 -0.00897
O4 0.00681 -0.00265 0.00200
O5 0.00488 -0.00265 -0.00210
O6 0.00265 -0.00189 -0.00826
O7 0.00023 -0.00037 0.00332
O8 -0.00531 0.00614 0.00205
O9 -0.00393 0.00296 -0.00601
O10 0.00632 -0.00133 -0.00061
O11 -0.01215 0.01046 -0.02834
O12 -0.00300 0.00071 -0.00506
O13 0.00865 0.00740 -0.00294
O14 -0.00583 0.01369 -0.00182
O15 0.01297 -0.17242 -0.11887
O16 -0.00128 -0.00181 -0.00286
O17 0.01657 0.07055 0.00985
O18 0.00499 -0.00200 0.00287
O19 -0.01498 -0.04141 -0.00111
O20 -0.00587 0.01562 0.01577
O21 0.02782 -0.00605 0.00495
O22 0.01236 0.00995 -0.01314
O23 0.01619 0.00457 0.01594
O24 0.00038 -0.00843 -0.00423
O25 -0.01257 0.01454 -0.01914
O26 -0.01000 0.00963 0.00540
O27 -0.00270 -0.00371 0.00293
O28 0.00594 -0.01894 -0.00032
O29 -0.00334 -0.00280 0.00739
O30 -0.00808 -0.00271 -0.00256
O31 0.00162 0.00419 -0.00147
O32 0.00910 0.00825 0.00330
O33 0.00757 0.00010 -0.00059
O34 0.00035 -0.00859 -0.01166
O35 -0.01061 0.00520 0.00260
O36 -0.00438 0.00305 0.00862
O37 -0.01265 -0.04932 0.04642
O38 0.00341 -0.00179 0.00235
O39 0.00163 -0.00276 0.00705
O40 -0.00407 0.00334 -0.00420
O41 -0.10456 -0.11632 0.03702
O42 0.00042 0.00961 0.00105
V1 -0.00394 -0.00731 -0.01706
V2 0.00561 0.01123 0.00331
V3 -0.00047 0.01861 -0.00272
V4 0.00824 -0.01735 -0.00269
V5 0.20683 0.54543 -0.01366
V6 0.01240 -0.00669 -0.00748
V7 -0.08909 -0.10364 0.04143
V8 0.00808 0.00149 0.00456
V9 0.00175 -0.00953 -0.00677
V10 -0.00794 -0.00976 -0.00145
V11 0.00250 -0.00910 0.01201
V12 -0.00321 -0.00492 -0.00038
Nb1 0.01501 -0.01320 0.01931
Nb2 -0.04278 -0.16812 0.01078
Nb3 -0.02758 0.01030 0.00830
Nb4 0.01116 -0.00240 0.01374
Sn1 -0.00086 0.00643 0.00390
Sn2 -0.01064 0.00670 -0.00204

V5 moved by 0.00575 -0.00143 0.01378
O1 -0.00186 -0.00236 -0.00184
O2 -0.00720 -0.00272 -0.00375
O3 0.00311 0.00206 -0.01303
O4 0.00805 0.00031 0.00136
O5 -0.00252 -0.00015 -0.00344
O6 0.00275 -0.00185 -0.00760
O7 0.00207 0.00140 0.00074
O8 -0.00325 0.00512 0.00397
O9 -0.00969 0.00480 -0.01602
O10 0.00471 -0.00170 -0.01015
O11 -0.00306 0.00097 -0.00430
O12 -0.01132 0.00472 -0.01376
O13 -0.00250 -0.00304 0.00234
O14 -0.00548 0.01366 -0.00147
O15 0.00608 0.04213 0.09835
O16 -0.01877 -0.00615 -0.00311
O17 0.00030 -0.00538 0.00115
O18 0.00801 0.00892 0.00226
O19 0.19004 -0.07704 0.06837
O20 0.00591 -0.00614 -0.01196
O21 0.00028 -0.00048 0.00382
O22 -0.00780 0.00656 0.02457
O23 -0.00272 -0.00211 -0.00578
O24 0.00740 -0.00447 0.00286
O25 0.01220 -0.00837 0.02280
O26 -0.00146 0.00439 0.01703
O27 -0.00062 -0.00070 -0.00474
O28 0.00826 -0.00871 0.00201
O29 -0.01343 -0.03314 -0.00750
O30 0.00144 -0.00313 -0.00341
O31 0.00302 0.03751 0.00350
O32 0.00455 0.00400 0.00310
O33 0.01873 -0.00733 -0.00135
O34 -0.02445 0.00826 0.00319
O35 -0.01469 0.00622 0.00248
O36 -0.00068 0.00065 -0.00748
O37 0.03840 -0.07404 0.44127
O38 -0.00169 -0.00031 0.01190
O39 -0.00302 -0.00158 -0.00018
O40 -0.00042 0.00315 -0.00149
O41 0.00614 -0.01305 0.04243
O42 0.00196 -0.00071 -0.00021
V1 0.00771 0.00033 0.00895
V2 -0.00395 0.00612 -0.00533
V3 -0.00372 0.00751 0.01590
V4 -0.00658 -0.01971 -0.01405
V5 -0.31722 0.11926 -0.71379
V6 0.00265 0.00464 0.01332
V7 -0.00833 -0.00430 0.00674
V8 0.07398 -0.02167 0.06362
V9 -0.00497 0.00077 -0.00296
V10 -0.00276 0.02024 0.01827
V11 0.00517 -0.01878 -0.02448
V12 -0.00635 -0.00206 0.01535
Nb1 0.00738 -0.01170 0.01377
Nb2 0.00708 0.05411 -0.02199
Nb3 -0.02219 -0.00136 -0.01401
Nb4 0.02500 -0.01196 -0.00821
Sn1 -0.00204 0.00090 0.00463
Sn2 0.05238 -0.01256 0.00731

V5 moved by -0.00575 0.00143 -0.01378
O1 -0.00060 0.00246 0.00361
O2 -0.00777 -0.00225 -0.00165
O3 0.00083 -0.00293 0.00645
O4 0.00471 -0.00134 0.00519
O5 0.00535 -0.00265 -0.00075
O6 -0.00124 -0.00067 0.00262
O7 -0.00354 0.00222 0.00472
O8 -0.00288 -0.00047 0.00926
O9 0.00842 -0.00208 0.01064
O10 0.00659 -0.00174 0.00479
O11 0.00226 -0.00248 0.00695
O12 0.00581 -0.00200 0.01729
O13 0.00288 0.00081 -0.00075
O14 -0.00204 -0.00401 -0.00378
O15 -0.00840 -0.04803 -0.09294
O16 0.01555 0.01621 -0.00533
O17 0.00364 0.00814 -0.00368
O18 0.00366 -0.01176 0.00343
O19 -0.20130 0.08087 -0.07331
O20 -0.00322 0.00341 0.00453
O21 -0.00313 0.00097 0.00288
O22 0.00359 -0.00579 -0.01217
O23 0.00569 0.00199 0.00543
O24 -0.00209 -0.00059 -0.00715
O25 -0.01346 0.00617 -0.02098
O26 -0.00646 -0.00038 -0.00540
O27 -0.00074 -0.00038 0.00287
O28 -0.00331 -0.00341 0.00248
O29 0.00707 0.02355 0.01095
O30 -0.01471 -0.00236 -0.00387
O31 0.00223 -0.02474 -0.00333
O32 0.00324 0.00214 0.00281
O33 -0.00206 0.00289 -0.00323
O34 0.03628 -0.01677 -0.03243
O35 0.00492 -0.00200 0.00386
O36 -0.01060 0.00857 0.03191
O37 -0.03974 0.07465 -0.42212
O38 0.00514 -0.00190 -0.01797
O39 0.00955 -0.00400 0.01877
O40 -0.00527 0.00194 0.00151
O41 -0.00405 0.01508 -0.04126
O42 0.00007 0.00452 0.00231
V1 -0.00301 -0.00503 -0.00986
V2 0.02124 -0.00272 0.01117
V3 -0.00072 0.00326 -0.02037
V4 0.00179 0.01255 -0.00050
V5 0.32674 -0.11991 0.67753
V6 0.00732 0.00071 -0.00705
V7 0.00565 0.00614 -0.00590
V8 -0.07225 0.01923 -0.06266
V9 0.00108 -0.00380 0.00057
V10 -0.00355 -0.01989 -0.01484
V11 -0.00624 0.01910 0.01637
V12 0.00070 -0.00398 -0.02867
Nb1 -0.00721 0.00443 -0.01916
Nb2 -0.00909 -0.05053 0.02645
Nb3 0.00030 0.01822 -0.00634
Nb4 -0.01566 -0.00394 0.03889
Sn1 0.00129 0.00209 -0.00277
Sn2 -0.04927 0.01218 -0.00605

V6 moved by 0.01500 -0.00001 0.00001
O1 -0.00933 0.00177 0.00336
O2 0.31270 0.14301 0.03350
O3 0.00010 -0.00243 -0.00404
O4 0.00691 -0.00026 0.00409
O5 -0.02517 0.00213 -0.00431
O6 -0.00424 -0.00116 0.00209
O7 0.02168 -0.00841 0.00932
O8 -0.01115 0.00578 0.01226
O9 -0.00912 0.00507 0.00230
O10 0.16858 -0.06980 0.15404
O11 -0.00803 -0.00429 0.00191
O12 -0.00439 0.00384 -0.00416
O13 -0.00693 -0.00673 0.00458
O14 -0.00633 0.00495 -0.00825
O15 -0.00005 0.01767 0.00805
O16 -0.00646 0.00117 -0.00563
O17 -0.00466 -0.01163 0.00172
O18 0.00666 0.00350 -0.00265
O19 -0.00758 0.00353 -0.00510
O20 0.12231 -0.02623 -0.08289
O21 0.00654 -0.00479 0.00352
O22 -0.01363 0.00655 0.02481
O23 -0.01111 0.00482 -0.00861
O24 -0.00263 -0.01204 -0.02340
O25 0.00625 -0.00258 0.01178
O26 -0.00517 0.00234 0.00874
O27 -0.00038 0.00712 -0.00275
O28 0.00275 -0.01039 0.00213
O29 -0.00319 -0.00525 0.00219
O30 -0.01204 -0.01427 -0.00448
O31 0.00234 0.01260 0.00330
O32 0.01225 0.01396 -0.00068
O33 0.02608 -0.00577 0.00624
O34 0.01107 -0.00513 -0.02029
O35 -0.01988 0.00647 -0.00173
O36 -0.01001 0.00788 0.01950
O37 0.00062 0.00413 -0.00549
O38 0.00112 -0.00176 -0.00827
O39 0.00368 -0.00216 0.01168
O40 -0.00123 -0.00734 0.03093
O41 -0.00073 -0.00104 0.00100
O42 0.04508 -0.03151 0.00162
V1 0.03084 -0.01772 0.00479
V2 0.01604 0.00967 0.00547
V3 -0.01315 -0.00106 -0.00129
V4 0.00606 -0.00957 -0.00064
V5 0.00395 -0.01334 -0.00224
V6 -0.69510 -0.03603 -0.08599
V7 -0.00091 0.01769 -0.00192
V8 -0.00197 -0.00426 -0.00316
V9 -0.01435 0.00398 0.02877
V10 0.00092 0.00175 -0.01302
V11 0.00927 -0.00220 -0.01086
V12 0.00453 -0.02381 -0.00987
Nb1 0.02603 -0.00393 -0.00739
Nb2 0.03326 -0.02750 -0.07266
Nb3 -0.01765 0.00854 -0.03139
Nb4 0.01059 -0.00427 0.03447
Sn1 0.02904 0.07961 -0.01372
Sn2 -0.00067 -0.00089 0.00866

V6 moved by -0.01500 0.00001 -0.00001
O1 0.00712 -0.00153 -0.00139
O2 -0.30634 -0.13338 -0.03542
O3 0.00388 0.00102 -0.00280
O4 0.00541 -0.00098 0.00254
O5 0.02781 -0.00506 0.00022
O6 0.00583 -0.00137 -0.00681
O7 -0.02358 0.01200 -0.00387
O8 0.00489 -0.00105 0.00136
O9 0.00876 -0.00265 -0.00589
O10 -0.15858 0.07024 -0.16846
O11 0.00768 0.00272 0.00129
O12 -0.00122 -0.00113 0.00776
O13 0.00729 0.00447 -0.00300
O14 -0.00107 0.00430 0.00285
O15 -0.00238 -0.01896 -0.00278
O16 0.00336 0.00893 -0.00285
O17 0.00850 0.01398 -0.00463
O18 0.00524 -0.00619 0.00825
O19 0.00544 -0.00331 -0.00164
O20 -0.12293 0.02656 0.08285
O21 -0.00993 0.00542 0.00306
O22 0.00919 -0.00581 -0.01265
O23 0.01406 -0.00493 0.00821
O24 0.00789 0.00691 0.01930
O25 -0.00855 0.00082 -0.01183
O26 -0.00278 0.00143 0.00391
O27 -0.00071 -0.00806 0.00082
O28 0.00210 -0.00181 0.00234
O29 -0.00217 -0.00138 0.00167
O30 -0.00123 0.00861 -0.00276
O31 0.00228 -0.00291 -0.00346
O32 -0.00461 -0.00776 0.00658
O33 -0.00813 0.00119 -0.01034
O34 0.00121 -0.00334 -0.00831
O35 0.00892 -0.00204 0.00775
O36 -0.00057 0.00109 0.00381
O37 -0.00281 0.00368 -0.01137
O38 0.00251 -0.00067 0.00168
O39 0.00130 -0.00280 0.00509
O40 -0.00463 0.01244 -0.03055
O41 0.00191 0.00231 -0.00034
O42 -0.04313 0.03525 0.00064
V1 -0.02628 0.01302 -0.00589
V2 0.00115 -0.00602 0.00039
V3 0.00902 0.01194 -0.00199
V4 -0.01129 0.00261 -0.01424
V5 -0.00077 0.00476 0.00679
V6 0.68824 0.01762 0.08872
V7 -0.00068 -0.01484 0.00229
V8 0.00247 0.00214 0.00347
V9 0.01042 -0.00672 -0.03060
V10 -0.00795 -0.00263 0.01449
V11 -0.00973 0.00371 0.00457
V12 -0.01003 0.01843 -0.00320
Nb1 -0.02705 -0.00310 0.00063
Nb2 -0.03448 0.03015 0.07862
Nb3 -0.00351 0.00826 0.01104
Nb4 -0.00150 -0.01128 -0.00340
Sn1 -0.02905 -0.07483 0.01485
Sn2 0.00381 0.00048 -0.00743

V6 moved by 0.00549 0.01396 -0.00002
O1 -0.00213 0.00693 0.00240
O2 0.26358 0.18586 0.02292
O3 0.00241 -0.00975 -0.00666
O4 -0.02264 -0.03039 0.00268
O5 -0.01025 -0.00642 -0.00273
O6 -0.00236 -0.00092 -0.00192
O7 0.01751 -0.01952 0.00987
O8 -0.00434 0.00441 0.00533
O9 -0.00055 0.00681 -0.00269
O10 0.00378 0.06610 -0.04589
O11 -0.00862 -0.00247 0.00552
O12 0.00596 -0.01083 0.02832
O13 0.00049 0.00015 0.00106
O14 -0.00718 0.01197 -0.00612
O15 -0.00076 -0.00610 -0.00019
O16 -0.00725 -0.00192 -0.00240
O17 0.00396 0.01134 0.00007
O18 0.01492 0.00722 0.00671
O19 0.00260 -0.00145 -0.00132
O20 0.02128 0.03700 -0.00909
O21 -0.00774 -0.00074 0.00755
O22 -0.00445 0.00257 0.00976
O23 0.00039 0.00054 -0.00250
O24 -0.00506 -0.01288 -0.01776
O25 -0.00106 -0.00010 -0.00016
O26 -0.00412 0.00269 0.00366
O27 0.00608 0.00057 -0.00306
O28 0.00272 -0.01509 0.00074
O29 -0.00130 0.00185 0.00247
O30 -0.00978 0.00156 -0.00732
O31 0.00223 0.00105 -0.00138
O32 0.00388 0.00238 0.00409
O33 0.00305 0.00443 -0.00132
O34 0.00991 -0.00657 -0.01933
O35 -0.00045 0.00156 0.00406
O36 0.01345 -0.00839 -0.01377
O37 -0.00124 0.00307 -0.01037
O38 0.00153 -0.00134 -0.00276
O39 0.00840 -0.00567 0.01477
O40 -0.00570 -0.00790 0.01576
O41 -0.00272 -0.00304 0.00207
O42 -0.01280 0.19819 0.01526
V1 0.00509 -0.00776 0.00075
V2 0.01405 0.00659 0.00679
V3 -0.02583 0.02322 -0.00445
V4 -0.00552 -0.01878 -0.00228
V5 0.00012 0.00267 0.00453
V6 -0.28823 -0.62885 0.00611
V7 0.00898 -0.00002 -0.01278
V8 -0.01065 0.00661 0.01371
V9 -0.00187 -0.00723 -0.00763
V10 -0.00165 -0.01241 -0.00071
V11 -0.00236 0.00202 -0.00235
V12 -0.01633 0.12346 0.00586
Nb1 0.01135 -0.00688 -0.00140
Nb2 -0.00460 -0.00447 0.00965
Nb3 -0.01184 0.01723 -0.02010
Nb4 0.01378 -0.00346 0.02927
Sn1 0.04874 0.09908 -0.01129
Sn2 0.00116 0.00221 -0.02009

V6 moved by -0.00549 -0.01396 0.00002
O1 -0.00032 -0.00676 -0.00044
O2 -0.25724 -0.18237 -0.02570
O3 0.00155 0.00824 -0.00022
O4 0.03514 0.02948 0.00392
O5 0.01283 0.00369 -0.00140
O6 0.00403 -0.00168 -0.00296
O7 -0.01905 0.02276 -0.00427
O8 -0.00170 0.00018 0.00796
O9 0.00003 -0.00445 -0.00136
O10 0.00903 -0.07148 0.04051
O11 0.00841 0.00082 -0.00241
O12 -0.01167 0.01371 -0.02506
O13 -0.00015 -0.00243 0.00052
O14 -0.00030 -0.00227 0.00084
O15 -0.00167 0.00499 0.00553
O16 0.00419 0.01210 -0.00607
O17 -0.00019 -0.00928 -0.00288
O18 -0.00340 -0.01027 -0.00114
O19 -0.00482 0.00163 -0.00545
O20 -0.01789 -0.04006 0.00216
O21 0.00451 0.00134 -0.00104
O22 -0.00014 -0.00180 0.00270
O23 0.00244 -0.00056 0.00209
O24 0.01025 0.00780 0.01342
O25 -0.00094 -0.00179 0.00075
O26 -0.00398 0.00114 0.00761
O27 -0.00704 -0.00121 0.00101
O28 0.00212 0.00301 0.00378
O29 -0.00421 -0.00867 0.00144
O30 -0.00343 -0.00702 0.00013
O31 0.00253 0.00886 0.00120
O32 0.00371 0.00363 0.00187
O33 0.01382 -0.00884 -0.00312
O34 0.00236 -0.00191 -0.00927
O35 -0.00947 0.00257 0.00206
O36 -0.02426 0.01753 0.03741
O37 -0.00109 0.00483 -0.00660
O38 0.00208 -0.00106 -0.00367
O39 -0.00324 0.00066 0.00223
O40 -0.00014 0.01307 -0.01539
O41 0.00398 0.00434 -0.00144
O42 0.01974 -0.21444 -0.01498
V1 -0.00028 0.00269 -0.00175
V2 0.00307 -0.00311 -0.00098
V3 0.02117 -0.01239 0.00116
V4 0.00074 0.01169 -0.01203
V5 0.00305 -0.01131 0.00005
V6 0.26838 0.64888 -0.00062
V7 -0.01084 0.00312 0.01331
V8 0.01122 -0.00885 -0.01363
V9 -0.00211 0.00454 0.00603
V10 -0.00491 0.01158 0.00254
V11 0.00143 -0.00042 -0.00429
V12 0.01138 -0.13099 -0.01914
Nb1 -0.01234 0.00031 -0.00493
Nb2 0.00384 0.00670 -0.00550
Nb3 -0.00940 -0.00043 -0.00043
Nb4 -0.00458 -0.01247 0.00174
Sn1 -0.04837 -0.09511 0.01261
Sn2 0.00213 -0.00250 0.02155

V6 moved by 0.00575 -0.00143 0.01378
O1 -0.00504 0.00732 0.00848
O2 0.12226 0.04173 0.05822
O3 0.00178 0.00187 -0.00050
O4 0.00718 -0.00025 0.00511
O5 -0.00785 -0.00090 -0.00139
O6 -0.00500 -0.00012 0.00710
O7 0.00874 0.00291 0.00891
O8 -0.01097 0.00648 0.02005
O9 0.00540 -0.00028 0.01259
O10 0.23134 -0.15088 0.37025
O11 0.00458 -0.00186 0.01143
O12 -0.00230 0.00236 0.00388
O13 0.00494 0.00368 -0.00220
O14 -0.00547 -0.00047 -0.00698
O15 -0.00091 -0.01562 -0.00330
O16 -0.00446 0.00285 -0.00632
O17 0.00704 0.01184 -0.00517
O18 0.00056 0.00390 -0.00366
O19 0.00010 0.00037 -0.00453
O20 -0.03367 0.01110 0.09240
O21 -0.00135 0.00225 0.00142
O22 0.01051 -0.00574 -0.01404
O23 0.01460 -0.00571 0.00765
O24 -0.00088 -0.00652 -0.00932
O25 -0.01347 0.00405 -0.02864
O26 -0.00488 0.00147 0.01250
O27 -0.00780 -0.00197 0.00545
O28 0.00356 -0.01368 0.00085
O29 -0.00354 -0.01610 -0.00305
O30 -0.02215 -0.02764 -0.00654
O31 0.00180 0.01335 0.00146
O32 0.02076 0.02716 -0.00630
O33 0.05622 -0.01583 -0.00509
O34 0.00884 -0.00591 -0.02221
O35 -0.04340 0.01417 -0.00846
O36 -0.00856 0.00536 0.01721
O37 -0.00457 0.00531 -0.01713
O38 -0.00070 -0.00101 -0.01740
O39 0.00350 -0.00228 0.01209
O40 -0.00103 0.00040 0.01771
O41 0.00102 0.00124 -0.00028
O42 0.02252 -0.02126 0.03764
V1 0.01012 -0.00590 -0.02184
V2 0.02635 0.01537 0.01116
V3 0.00055 -0.00446 -0.01024
V4 0.00892 -0.00230 -0.00819
V5 0.00169 0.00163 0.01190
V6 -0.32483 0.08000 -0.68049
V7 -0.00665 -0.00721 -0.00481
V8 0.00357 0.00041 0.00358
V9 -0.00449 0.00512 0.07983
V10 -0.03380 0.01490 -0.00396
V11 0.02208 -0.01656 0.01563
V12 -0.00044 -0.00998 -0.01329
Nb1 0.00082 -0.00622 -0.02903
Nb2 -0.03714 0.02957 0.08975
Nb3 -0.03206 0.00300 -0.00499
Nb4 0.00990 -0.00210 0.02980
Sn1 0.00582 0.03239 -0.01508
Sn2 0.00033 -0.00481 0.01037

V6 moved by -0.00575 0.00143 -0.01378
O1 0.00282 -0.00719 -0.00665
O2 -0.13504 -0.04372 -0.06524
O3 0.00222 -0.00314 -0.00634
O4 0.00527 -0.00094 0.00146
O5 0.01090 -0.00199 -0.00268
O6 0.00673 -0.00250 -0.01206
O7 -0.01066 0.00057 -0.00359
O8 0.00474 -0.00177 -0.00644
O9 -0.00581 0.00266 -0.01677
O10 -0.24130 0.16238 -0.41147
O11 -0.00501 0.00020 -0.00815
O12 -0.00325 0.00039 -0.00010
O13 -0.00453 -0.00590 0.00374
O14 -0.00193 0.00967 0.00171
O15 -0.00156 0.01409 0.00855
O16 0.00136 0.00727 -0.00209
O17 -0.00317 -0.00943 0.00238
O18 0.01108 -0.00655 0.00922
O19 -0.00247 -0.00008 -0.00224
O20 0.03177 -0.01158 -0.09636
O21 -0.00194 -0.00159 0.00521
O22 -0.01497 0.00653 0.02624
O23 -0.01164 0.00561 -0.00796
O24 0.00618 0.00147 0.00541
O25 0.01152 -0.00595 0.02905
O26 -0.00303 0.00229 0.00003
O27 0.00676 0.00094 -0.00746
O28 0.00128 0.00156 0.00365
O29 -0.00204 0.00864 0.00678
O30 0.00939 0.02255 -0.00097
O31 0.00301 -0.00283 -0.00149
O32 -0.01357 -0.02162 0.01245
O33 -0.03893 0.01134 0.00101
O34 0.00351 -0.00263 -0.00661
O35 0.03270 -0.00985 0.01472
O36 -0.00219 0.00366 0.00635
O37 0.00188 0.00274 -0.00031
O38 0.00435 -0.00136 0.01108
O39 0.00202 -0.00296 0.00527
O40 -0.00491 0.00487 -0.01800
O41 0.00025 0.00012 0.00091
O42 -0.02120 0.02544 -0.03638
V1 -0.00576 0.00129 0.02087
V2 -0.00952 -0.01191 -0.00541
V3 -0.00491 0.01557 0.00666
V4 -0.01390 -0.00468 -0.00684
V5 0.00166 -0.01021 -0.00692
V6 0.35944 -0.09577 0.72129
V7 0.00489 0.01003 0.00499
V8 -0.00306 -0.00254 -0.00328
V9 0.00074 -0.00776 -0.08249
V10 0.02700 -0.01550 0.00617
V11 -0.02270 0.01776 -0.02232
V12 -0.00531 0.00461 0.00000
Nb1 -0.00183 -0.00077 0.02268
Nb2 0.03555 -0.02679 -0.08450
Nb3 0.01134 0.01384 -0.01510
Nb4 -0.00084 -0.01335 0.00100
Sn1 -0.00626 -0.02948 0.01667
Sn2 0.00291 0.00423 -0.00935

V7 moved by 0.01500 -0.00001 0.00001
O1 -0.00090 0.00671 0.00014
O2 -0.00934 -0.00351 -0.00207
O3 0.00008 -0.00571 -0.00876
O4 0.00815 0.00319 0.00786
O5 -0.00380 0.00180 -0.00192
O6 0.00666 -0.00390 -0.01634
O7 0.00333 -0.00003 0.00286
O8 -0.01788 0.00995 0.00815
O9 -0.00499 0.00288 -0.00725
O10 0.00717 -0.00267 0.00091
O11 0.05827 -0.01549 0.06702
O12 -0.01174 0.00357 0.01479
O13 0.00103 -0.00134 -0.00112
O14 -0.00568 0.01404 -0.00167
O15 -0.00426 -0.03170 -0.00378
O16 -0.00450 0.02309 -0.00803
O17 0.05300 -0.01709 -0.00511
O18 -0.02070 -0.01468 0.00122
O19 -0.03301 0.00768 -0.00691
O20 0.00503 -0.00937 -0.00808
O21 0.37715 -0.13704 0.03486
O22 -0.00437 -0.00226 0.00719
O23 0.00135 -0.00036 -0.00070
O24 0.00702 0.00536 0.00064
O25 0.00247 -0.00349 0.00188
O26 -0.00926 0.00679 0.00393
O27 -0.00172 -0.00103 -0.00100
O28 0.00075 -0.00275 0.00285
O29 0.00030 -0.00190 0.00152
O30 -0.00997 -0.00433 -0.00311
O31 0.00241 0.00174 -0.00057
O32 0.00357 0.00354 0.00283
O33 0.00708 -0.00146 -0.00131
O34 0.01475 -0.00546 -0.01986
O35 -0.00415 0.00117 0.00304
O36 -0.01035 0.00669 0.02117
O37 0.00513 -0.00513 0.01277
O38 -0.01107 0.00183 -0.02437
O39 0.00161 -0.00222 0.00661
O40 -0.00269 0.00293 0.00155
O41 0.12583 0.07518 -0.04823
O42 -0.00044 -0.00519 0.00586
V1 0.00585 -0.00859 -0.00118
V2 0.01286 -0.00069 0.01802
V3 -0.00157 0.01157 0.00434
V4 0.02781 -0.01259 -0.01156
V5 0.07111 0.06338 -0.02695
V6 0.00470 0.01354 -0.00244
V7 -0.74415 0.06630 -0.04746
V8 -0.00829 0.00175 -0.00769
V9 -0.00021 -0.00190 -0.00488
V10 -0.00421 -0.00203 0.00458
V11 -0.00090 0.00571 -0.00126
V12 0.00466 -0.00457 -0.03130
Nb1 0.02202 -0.01157 0.03501
Nb2 -0.00174 0.03416 0.00606
Nb3 -0.00747 0.00748 -0.01170
Nb4 -0.00780 -0.03465 0.02184
Sn1 -0.00201 -0.00306 -0.00431
Sn2 0.10804 -0.02433 0.02140

V7 moved by -0.01500 0.00001 -0.00001
O1 -0.00154 -0.00647 0.00174
O2 -0.00545 -0.00121 -0.00326
O3 0.00378 0.00435 0.00191
O4 0.00456 -0.00415 -0.00124
O5 0.00653 -0.00453 -0.00222
O6 -0.00487 0.00125 0.01082
O7 -0.00508 0.00377 0.00256
O8 0.01214 -0.00555 0.00533
O9 0.00410 -0.00036 0.00249
O10 0.00446 -0.00066 -0.00484
O11 -0.05784 0.01302 -0.06439
O12 0.00599 -0.00078 -0.01114
O13 -0.00063 -0.00091 0.00270
O14 -0.00184 -0.00415 -0.00354
O15 0.00186 0.03033 0.00905
O16 0.00150 -0.01275 -0.00038
O17 -0.04786 0.01876 0.00237
O18 0.03178 0.01143 0.00442
O19 0.03039 -0.00732 0.00002
O20 -0.00244 0.00674 0.00098
O21 -0.35168 0.12277 -0.02456
O22 -0.00019 0.00317 0.00537
O23 0.00160 0.00036 0.00033
O24 -0.00172 -0.01024 -0.00470
O25 -0.00407 0.00156 -0.00082
O26 0.00108 -0.00299 0.00612
O27 0.00059 0.00020 -0.00098
O28 0.00409 -0.00928 0.00164
O29 -0.00602 -0.00536 0.00238
O30 -0.00294 -0.00030 -0.00427
O31 0.00256 0.00863 0.00034
O32 0.00357 0.00159 0.00326
O33 0.00863 -0.00270 -0.00323
O34 -0.00243 -0.00310 -0.00897
O35 -0.00486 0.00270 0.00319
O36 -0.00062 0.00250 0.00277
O37 -0.00769 0.01322 -0.03007
O38 0.01447 -0.00409 0.01789
O39 0.00383 -0.00295 0.01070
O40 -0.00317 0.00228 -0.00169
O41 -0.13160 -0.08305 0.05401
O42 0.00246 0.00847 -0.00368
V1 -0.00114 0.00368 0.00017
V2 0.00404 0.00388 -0.01180
V3 -0.00265 -0.00089 -0.00783
V4 -0.03232 0.00546 -0.00207
V5 -0.06789 -0.07250 0.03208
V6 0.00489 -0.00773 0.00779
V7 0.71685 -0.03548 0.03827
V8 0.00884 -0.00404 0.00787
V9 -0.00337 -0.00092 0.00259
V10 -0.00187 0.00120 -0.00225
V11 -0.00049 -0.00418 -0.00572
V12 -0.01020 -0.00143 0.01775
Nb1 -0.02150 0.00444 -0.04062
Nb2 -0.00045 -0.03287 -0.00110
Nb3 -0.01347 0.00953 -0.00858
Nb4 0.01682 0.01845 0.00892
Sn1 0.00138 0.00572 0.00598
Sn2 -0.10287 0.02347 -0.01988

V7 moved by 0.00549 0.01396 -0.00002
O1 0.00025 0.00660 0.00233
O2 -0.01290 -0.00744 -0.00298
O3 0.00337 0.00325 -0.00699
O4 0.00848 0.00000 0.00170
O5 0.00751 -0.00433 -0.00243
O6 -0.00026 0.00010 0.00019
O7 -0.00204 0.00039 0.00078
O8 0.00140 0.00557 0.00382
O9 0.00111 0.00267 -0.00109
O10 0.00684 -0.00231 0.00284
O11 0.00968 0.04847 -0.02696
O12 -0.00469 0.00220 -0.00453
O13 0.00237 0.00212 -0.00410
O14 -0.00209 -0.00126 -0.00314
O15 -0.01215 -0.07387 -0.00911
O16 -0.00111 0.00533 -0.00412
O17 -0.00788 0.24152 0.13995
O18 0.00567 0.00434 0.00217
O19 -0.02931 0.00531 -0.00597
O20 -0.01298 -0.01120 0.01638
O21 0.01165 0.04563 0.00267
O22 0.00495 -0.01644 -0.00918
O23 0.01088 -0.01393 0.01579
O24 0.00820 -0.01165 -0.00424
O25 -0.01734 -0.00749 -0.01651
O26 -0.00299 0.00676 0.00631
O27 -0.00599 -0.00638 0.00149
O28 0.00213 -0.01160 0.00272
O29 -0.00037 0.00809 0.00791
O30 -0.00674 -0.00010 -0.00262
O31 0.00155 -0.00585 -0.00311
O32 0.00564 0.00316 0.00329
O33 0.00521 0.00050 -0.00378
O34 0.00899 -0.01004 -0.01121
O35 -0.00675 0.00313 0.00302
O36 -0.00574 0.00540 0.01474
O37 0.00520 -0.00840 0.01806
O38 0.00174 -0.00003 0.00315
O39 0.00304 -0.00323 0.00972
O40 -0.00375 0.00189 -0.00214
O41 0.10404 0.11460 -0.05334
O42 -0.00260 0.01434 0.00357
V1 -0.00264 0.00329 -0.01523
V2 0.00939 0.00167 -0.00261
V3 0.00301 0.01062 0.00046
V4 -0.00668 -0.00839 -0.00535
V5 0.08844 0.10138 -0.03043
V6 0.01997 -0.00094 -0.01533
V7 -0.21141 -0.60263 -0.02492
V8 -0.00908 0.00554 -0.01324
V9 -0.00098 -0.00565 -0.00382
V10 -0.00417 -0.01489 0.00311
V11 0.00451 0.00517 0.01320
V12 -0.00073 -0.01347 -0.00580
Nb1 -0.00814 -0.01544 -0.00303
Nb2 0.04897 0.16896 -0.00520
Nb3 -0.01581 0.01801 -0.00149
Nb4 -0.00666 0.00664 0.01198
Sn1 -0.00373 0.01074 0.00937
Sn2 0.01352 -0.00644 0.00322

V7 moved by -0.00549 -0.01396 0.00002
O1 -0.00267 -0.00622 -0.00050
O2 -0.00185 0.00277 -0.00237
O3 0.00053 -0.00452 0.00016
O4 0.00416 -0.00113 0.00481
O5 -0.00470 0.00155 -0.00173
O6 0.00198 -0.00272 -0.00551
O7 0.00042 0.00335 0.00469
O8 -0.00731 -0.00099 0.00921
O9 -0.00244 0.00004 -0.00436
O10 0.00481 -0.00105 -0.00620
O11 -0.01159 -0.05033 0.03188
O12 -0.00090 0.00054 0.00787
O13 -0.00199 -0.00431 0.00558
O14 -0.00550 0.01145 -0.00203
O15 0.00974 0.07180 0.01421
O16 -0.00198 0.00459 -0.00421
O17 0.00949 -0.21915 -0.13009
O18 0.00582 -0.00738 0.00354
O19 0.02707 -0.00522 -0.00083
O20 0.01507 0.00835 -0.02287
O21 -0.01662 -0.04422 0.00481
O22 -0.00929 0.01714 0.02153
O23 -0.00773 0.01369 -0.01587
O24 -0.00320 0.00688 -0.00004
O25 0.01576 0.00537 0.01784
O26 -0.00504 -0.00291 0.00342
O27 0.00473 0.00541 -0.00340
O28 0.00275 -0.00059 0.00175
O29 -0.00566 -0.01587 -0.00408
O30 -0.00620 -0.00443 -0.00483
O31 0.00367 0.01681 0.00288
O32 0.00163 0.00198 0.00277
O33 0.00994 -0.00451 -0.00095
O34 0.00325 0.00137 -0.01787
O35 -0.00184 0.00068 0.00335
O36 -0.00526 0.00384 0.00934
O37 -0.00809 0.01679 -0.03606
O38 0.00193 -0.00226 -0.00900
O39 0.00277 -0.00212 0.00813
O40 -0.00207 0.00323 0.00187
O41 -0.11594 -0.12367 0.06179
O42 0.00464 -0.01076 -0.00151
V1 0.00723 -0.00806 0.01398
V2 0.00758 0.00156 0.00848
V3 -0.00736 0.00011 -0.00436
V4 0.00219 0.00089 -0.00840
V5 -0.08636 -0.11038 0.03642
V6 -0.01024 0.00645 0.02009
V7 0.22941 0.59568 0.00077
V8 0.00969 -0.00792 0.01359
V9 -0.00256 0.00270 0.00157
V10 -0.00160 0.01408 -0.00007
V11 -0.00595 -0.00386 -0.02042
V12 -0.00484 0.00747 -0.00727
Nb1 0.00858 0.00821 -0.00175
Nb2 -0.05089 -0.16517 0.00987
Nb3 -0.00558 -0.00079 -0.01861
Nb4 0.01627 -0.02273 0.01894
Sn1 0.00309 -0.00791 -0.00761
Sn2 -0.01097 0.00642 -0.00237

V7 moved by 0.00575 -0.00143 0.01378
O1 -0.00422 0.03062 0.00075
O2 -0.00852 -0.00223 -0.00190
O3 -0.01163 -0.02613 -0.01348
O4 0.01434 -0.00012 0.00397
O5 -0.00390 0.00179 -0.00132
O6 0.01043 -0.00564 -0.03318
O7 0.00494 -0.00228 0.00272
O8 -0.03483 0.01572 0.03285
O9 -0.02810 0.01070 -0.03202
O10 0.00766 -0.00153 -0.00328
O11 0.03366 -0.04743 0.35012
O12 -0.00654 0.00182 0.01696
O13 0.00107 0.00020 -0.00498
O14 -0.00584 0.01362 -0.00082
O15 -0.00130 -0.00534 0.00570
O16 -0.00132 0.01465 -0.00564
O17 0.01227 0.06520 0.09640
O18 -0.00967 -0.01150 0.00379
O19 0.00368 -0.00197 -0.00244
O20 -0.00416 0.00342 0.01442
O21 0.17812 -0.07149 0.06294
O22 0.00261 -0.00409 -0.00092
O23 0.01240 -0.00653 0.01855
O24 0.00550 -0.00074 0.00722
O25 -0.00692 -0.00284 -0.00734
O26 0.00011 -0.00009 0.01284
O27 -0.00337 -0.00285 0.00080
O28 0.00365 -0.01028 0.00003
O29 -0.00247 -0.00955 -0.01134
O30 -0.00554 -0.00205 -0.00533
O31 0.00198 0.00311 -0.00262
O32 0.00487 0.00385 0.00199
O33 0.00966 -0.00184 -0.00504
O34 0.00506 -0.00122 -0.01596
O35 -0.00929 0.00381 0.00145
O36 -0.00583 0.00406 0.01023
O37 -0.00331 0.00596 -0.01572
O38 -0.00730 0.00155 -0.02180
O39 -0.00199 -0.00132 -0.00044
O40 -0.00341 0.00276 -0.00428
O41 -0.00131 -0.01883 0.04579
O42 0.00458 0.00125 0.00191
V1 0.00376 -0.01927 -0.02043
V2 0.00351 0.00367 0.03088
V3 -0.00045 0.02352 0.01106
V4 0.01700 -0.00701 -0.03351
V5 -0.01103 -0.01433 0.01041
V6 0.00149 -0.00445 -0.00286
V7 -0.32470 0.08263 -0.61561
V8 0.00574 -0.00302 0.00990
V9 -0.00273 -0.00286 0.00035
V10 -0.00110 0.00342 0.03503
V11 0.00446 0.00138 0.00807
V12 -0.01302 -0.00005 -0.01845
Nb1 0.12517 -0.03904 0.08605
Nb2 0.00986 0.04967 -0.01791
Nb3 -0.01483 0.01103 -0.00045
Nb4 0.00316 -0.02663 0.00943
Sn1 -0.00271 0.00422 -0.00182
Sn2 0.05062 -0.00907 0.00826

V7 moved by -0.00575 0.00143 -0.01378
O1 0.00194 -0.03074 0.00116
O2 -0.00637 -0.00257 -0.00346
O3 0.01581 0.02500 0.00676
O4 -0.00193 -0.00087 0.00260
O5 0.00675 -0.00459 -0.00284
O6 -0.00861 0.00302 0.02829
O7 -0.00677 0.00609 0.00268
O8 0.02957 -0.01143 -0.02005
O9 0.02756 -0.00830 0.02768
O10 0.00391 -0.00177 -0.00109
O11 -0.03965 0.05177 -0.38162
O12 0.00089 0.00094 -0.01394
O13 -0.00080 -0.00256 0.00656
O14 -0.00163 -0.00383 -0.00442
O15 -0.00120 0.00367 -0.00055
O16 -0.00169 -0.00447 -0.00273
O17 -0.00865 -0.05908 -0.10017
O18 0.02127 0.00854 0.00190
O19 -0.00634 0.00222 -0.00438
O20 0.00661 -0.00616 -0.02171
O21 -0.17424 0.06910 -0.05850
O22 -0.00717 0.00483 0.01346
O23 -0.00951 0.00647 -0.01903
O24 -0.00020 -0.00429 -0.01146
O25 0.00514 0.00088 0.00831
O26 -0.00839 0.00395 -0.00228
O27 0.00229 0.00205 -0.00281
O28 0.00117 -0.00170 0.00451
O29 -0.00310 0.00247 0.01507
O30 -0.00740 -0.00265 -0.00194
O31 0.00294 0.00707 0.00238
O32 0.00228 0.00133 0.00414
O33 0.00662 -0.00246 0.00057
O34 0.00725 -0.00739 -0.01275
O35 -0.00018 0.00018 0.00474
O36 -0.00508 0.00515 0.01365
O37 0.00099 0.00202 -0.00122
O38 0.01082 -0.00390 0.01570
O39 0.00736 -0.00380 0.01773
O40 -0.00247 0.00247 0.00418
O41 0.00208 0.01985 -0.04620
O42 -0.00270 0.00235 0.00019
V1 0.00083 0.01469 0.01955
V2 0.01349 -0.00048 -0.02530
V3 -0.00385 -0.01309 -0.01460
V4 -0.02188 -0.00025 0.01993
V5 0.01484 0.00651 -0.00612
V6 0.00851 0.01013 0.00852
V7 0.32247 -0.08652 0.65657
V8 -0.00536 0.00070 -0.00989
V9 -0.00094 0.00006 -0.00285
V10 -0.00529 -0.00405 -0.03274
V11 -0.00551 0.00026 -0.01501
V12 0.00787 -0.00611 0.00547
Nb1 -0.12776 0.03282 -0.09321
Nb2 -0.01149 -0.04745 0.02293
Nb3 -0.00603 0.00597 -0.01987
Nb4 0.00585 0.01074 0.02130
Sn1 0.00219 -0.00152 0.00362
Sn2 -0.04708 0.00875 -0.00748

V8 moved by 0.01500 -0.00001 0.00001
O1 -0.00226 -0.00098 0.00103
O2 -0.00387 0.00269 -0.00245
O3 -0.00103 -0.02631 -0.01372
O4 -0.00667 -0.01156 0.00524
O5 0.00471 -0.00381 -0.00051
O6 -0.00493 -0.00225 0.00199
O7 -0.02670 0.01073 -0.00049
O8 -0.00150 0.00112 0.00151
O9 -0.00131 0.00085 -0.00588
O10 0.00449 0.00065 -0.00489
O11 -0.00615 0.00077 -0.00696
O12 -0.00012 -0.00102 0.01144
O13 -0.00935 -0.00924 0.00538
O14 -0.00566 0.01851 -0.00118
O15 -0.00278 -0.02548 -0.00719
O16 -0.01438 -0.00574 -0.00233
O17 0.00091 0.00031 -0.00123
O18 0.00955 0.00382 0.00322
O19 -0.02502 0.00900 -0.00875
O20 0.00238 -0.00249 -0.00788
O21 0.00103 -0.00194 0.00505
O22 -0.00762 -0.00135 0.00920
O23 -0.00427 0.00172 -0.00870
O24 0.00524 -0.00525 0.00643
O25 -0.00082 -0.00089 -0.00284
O26 -0.00503 0.00432 0.00357
O27 0.01973 0.01704 -0.01169
O28 -0.00334 -0.00613 0.00354
O29 0.01956 0.00011 -0.00574
O30 -0.01164 -0.00255 -0.00342
O31 0.02520 0.00783 -0.00758
O32 -0.00149 0.00354 0.00346
O33 0.01440 -0.00346 -0.00203
O34 0.02414 -0.01254 -0.03504
O35 0.00153 0.00098 0.00341
O36 0.00477 0.00017 0.00381
O37 0.05152 0.00360 -0.02568
O38 -0.00106 -0.00222 -0.00121
O39 0.06236 -0.00540 -0.00301
O40 -0.00694 0.00108 0.00194
O41 0.02078 0.01768 -0.00928
O42 -0.00100 0.01623 0.00259
V1 -0.00727 -0.00922 0.00853
V2 0.02218 0.00388 -0.00195
V3 0.01576 -0.00766 0.07236
V4 -0.00535 -0.01395 -0.00396
V5 0.00988 -0.01610 0.07684
V6 0.00271 -0.00816 0.00615
V7 -0.00942 -0.00525 0.00898
V8 -0.23657 0.01698 0.00153
V9 -0.00519 -0.00444 -0.00196
V10 -0.00514 0.01713 0.00785
V11 -0.00379 0.01680 0.00360
V12 0.02045 -0.01035 -0.04028
Nb1 0.01136 0.01124 0.00271
Nb2 0.00958 0.01510 0.00829
Nb3 0.00725 0.01207 -0.01551
Nb4 0.02724 -0.01541 -0.01764
Sn1 0.01390 0.00393 -0.00340
Sn2 0.01506 0.00121 -0.00529

V8 moved by -0.01500 0.00001 -0.00001
O1 -0.00013 0.00116 0.00083
O2 -0.01092 -0.00739 -0.00291
O3 0.00501 0.02508 0.00682
O4 0.01909 0.01038 0.00129
O5 -0.00183 0.00100 -0.00366
O6 0.00670 -0.00044 -0.00726
O7 0.02473 -0.00688 0.00588
O8 -0.00431 0.00339 0.01138
O9 0.00067 0.00160 0.00132
O10 0.00708 -0.00398 0.00096
O11 0.00576 -0.00248 0.01026
O12 -0.00552 0.00376 -0.00797
O13 0.00976 0.00704 -0.00383
O14 -0.00184 -0.00865 -0.00402
O15 0.00029 0.02381 0.01249
O16 0.01156 0.01609 -0.00601
O17 0.00301 0.00218 -0.00149
O18 0.00184 -0.00700 0.00249
O19 0.02294 -0.00902 0.00201
O20 -0.00010 -0.00003 0.00112
O21 -0.00439 0.00257 0.00159
O22 0.00321 0.00211 0.00319
O23 0.00735 -0.00182 0.00851
O24 0.00001 0.00026 -0.01065
O25 -0.00116 -0.00100 0.00358
O26 -0.00312 -0.00045 0.00659
O27 -0.02088 -0.01786 0.00968
O28 0.00821 -0.00600 0.00095
O29 -0.02537 -0.00676 0.00977
O30 -0.00135 -0.00223 -0.00397
O31 -0.02005 0.00211 0.00723
O32 0.00877 0.00181 0.00264
O33 0.00105 -0.00060 -0.00261
O34 -0.01179 0.00331 0.00467
O35 -0.01033 0.00286 0.00292
O36 -0.01581 0.00942 0.02130
O37 -0.05888 0.00579 0.00491
O38 0.00464 -0.00015 -0.00489
O39 -0.05155 -0.00105 0.02363
O40 0.00110 0.00414 -0.00218
O41 -0.01954 -0.01645 0.00998
O42 0.00296 -0.01259 -0.00050
V1 0.01181 0.00440 -0.00963
V2 -0.00517 -0.00044 0.00786
V3 -0.01955 0.01803 -0.07509
V4 0.00081 0.00665 -0.00979
V5 -0.00690 0.00804 -0.07266
V6 0.00707 0.01366 -0.00085
V7 0.00769 0.00811 -0.00890
V8 0.23640 -0.01912 -0.00092
V9 0.00161 0.00153 -0.00039
V10 -0.00088 -0.01822 -0.00553
V11 0.00237 -0.01518 -0.01044
V12 -0.02563 0.00435 0.02702
Nb1 -0.01230 -0.01794 -0.00828
Nb2 -0.01103 -0.01253 -0.00365
Nb3 -0.02853 0.00480 -0.00470
Nb4 -0.01839 -0.00065 0.04835
Sn1 -0.01443 -0.00113 0.00531
Sn2 -0.01179 -0.00144 0.00618

V8 moved by 0.00549 0.01396 -0.00002
O1 -0.00337 -0.00684 0.00015
O2 -0.00740 -0.00343 -0.00356
O3 -0.00013 -0.00143 -0.00546
O4 0.00856 0.00258 0.00289
O5 0.00154 -0.00162 -0.00145
O6 -0.00331 -0.00151 -0.00047
O7 -0.00540 0.00337 0.00188
O8 -0.00092 0.00055 0.00042
O9 -0.01342 0.00293 -0.02061
O10 0.00721 -0.00245 -0.00187
O11 -0.00281 -0.00042 -0.00184
O12 -0.00391 0.00262 -0.00302
O13 -0.03991 -0.03754 0.01567
O14 -0.00250 -0.00144 -0.00353
O15 -0.00323 -0.00184 0.00051
O16 0.00005 0.00733 -0.00456
O17 -0.00021 -0.00531 -0.00214
O18 0.00582 -0.00229 0.00201
O19 -0.00598 0.00194 -0.00482
O20 0.00350 -0.00340 -0.00994
O21 -0.00141 0.00005 0.00390
O22 -0.00613 -0.00002 0.00716
O23 -0.00115 0.00037 -0.00342
O24 0.00171 -0.00144 -0.00655
O25 -0.01223 0.00076 -0.01781
O26 -0.00264 0.00128 0.00573
O27 0.00223 0.00197 -0.00039
O28 0.00045 -0.00161 0.00308
O29 0.02143 0.02055 -0.02903
O30 -0.00549 -0.00394 -0.00311
O31 0.02554 0.02312 -0.02901
O32 0.00511 0.00115 0.00371
O33 0.02673 -0.01238 0.00020
O34 0.00966 0.01861 -0.01334
O35 0.01463 -0.00786 0.00561
O36 -0.00164 0.02489 0.01161
O37 0.01033 0.02297 -0.01176
O38 0.00011 -0.00229 -0.00140
O39 0.01425 0.01538 0.00609
O40 -0.00558 0.00122 0.00184
O41 0.00360 0.00355 0.00086
O42 0.00234 -0.00459 0.00003
V1 0.00185 0.00098 -0.00023
V2 0.01359 0.00134 -0.00043
V3 -0.00004 -0.00051 0.00577
V4 -0.00588 0.00079 -0.00266
V5 0.00315 -0.01067 0.01063
V6 0.00114 0.00762 0.00769
V7 -0.00148 0.00440 0.00083
V8 -0.06975 -0.22868 -0.00764
V9 -0.01972 0.00589 -0.00502
V10 0.00975 0.08075 0.02963
V11 0.00833 0.08039 0.02665
V12 -0.00894 -0.00177 0.00214
Nb1 0.01599 0.00013 0.00903
Nb2 0.01423 0.00550 0.01506
Nb3 -0.00366 0.00855 -0.01305
Nb4 -0.00130 -0.00693 0.02340
Sn1 0.00223 -0.00013 0.00177
Sn2 0.00446 -0.00122 0.00214

V8 moved by -0.00549 -0.01396 0.00002
O1 0.00090 0.00683 0.00151
O2 -0.00750 -0.00153 -0.00186
O3 0.00425 0.00133 -0.00123
O4 0.00425 -0.00369 0.00359
O5 0.00136 -0.00124 -0.00281
O6 0.00495 -0.00103 -0.00481
O7 0.00444 0.00013 0.00361
O8 -0.00498 0.00406 0.01249
O9 0.01190 -0.00022 0.01478
O10 0.00429 -0.00092 -0.00263
O11 0.00232 -0.00117 0.00499
O12 -0.00154 0.00013 0.00700
O13 0.04042 0.03543 -0.01414
O14 -0.00508 0.01106 -0.00174
O15 0.00061 -0.00098 0.00457
O16 -0.00319 0.00296 -0.00375
O17 0.00420 0.00803 -0.00038
O18 0.00567 -0.00064 0.00374
O19 0.00295 -0.00159 -0.00211
O20 -0.00111 0.00079 0.00316
O21 -0.00197 0.00064 0.00282
O22 0.00185 0.00061 0.00527
O23 0.00433 -0.00060 0.00338
O24 0.00336 -0.00356 0.00190
O25 0.01108 -0.00291 0.01989
O26 -0.00545 0.00263 0.00503
O27 -0.00405 -0.00350 -0.00132
O28 0.00440 -0.01047 0.00141
O29 -0.02566 -0.02359 0.03112
O30 -0.00758 -0.00073 -0.00423
O31 -0.02191 -0.01654 0.03062
O32 0.00226 0.00405 0.00235
O33 -0.01006 0.00785 -0.00471
O34 0.00285 -0.02728 -0.01608
O35 -0.02467 0.01220 0.00060
O36 -0.00966 -0.01560 0.01290
O37 -0.01428 -0.01388 -0.00807
O38 0.00332 0.00006 -0.00463
O39 -0.00718 -0.02149 0.01342
O40 -0.00004 0.00386 -0.00217
O41 -0.00166 -0.00159 -0.00044
O42 -0.00029 0.00845 0.00211
V1 0.00306 -0.00524 -0.00079
V2 0.00369 0.00169 0.00632
V3 -0.00483 0.01139 -0.01123
V4 0.00119 -0.00807 -0.01148
V5 0.00059 0.00212 -0.00370
V6 0.00878 -0.00214 -0.00201
V7 -0.00062 -0.00211 -0.00081
V8 0.06992 0.22600 0.00814
V9 0.01611 -0.00883 0.00263
V10 -0.01622 -0.07901 -0.02555
V11 -0.00918 -0.08182 -0.03534
V12 0.00328 -0.00426 -0.01595
Nb1 -0.01610 -0.00781 -0.01385
Nb2 -0.01652 -0.00195 -0.01121
Nb3 -0.01794 0.00878 -0.00713
Nb4 0.01067 -0.00903 0.00790
Sn1 -0.00328 0.00327 0.00042
Sn2 -0.00068 0.00066 -0.00152

V8 moved by 0.00575 -0.00143 0.01378
O1 -0.00150 0.00196 0.00099
O2 -0.00950 -0.00316 -0.00463
O3 -0.00406 -0.02783 -0.01415
O4 0.01937 0.00990 0.00096
O5 0.00603 -0.00091 -0.00444
O6 -0.00425 -0.00220 0.00317
O7 -0.02596 0.01182 -0.00284
O8 0.00164 -0.00072 -0.00434
O9 -0.00071 -0.00249 0.00139
O10 0.00547 -0.00063 0.00002
O11 -0.00620 0.00109 -0.01067
O12 -0.01071 0.00567 -0.02479
O13 0.00080 -0.00078 0.00112
O14 0.00004 -0.01347 -0.00511
O15 -0.00668 -0.02739 -0.00831
O16 0.00979 0.01430 -0.00599
O17 0.00152 0.00264 -0.00153
O18 0.00313 -0.00253 0.00067
O19 -0.02632 0.01061 -0.01180
O20 0.00603 -0.00491 -0.01482
O21 0.00342 0.00047 0.00109
O22 -0.00721 -0.00140 0.01057
O23 -0.00501 0.00225 -0.01243
O24 -0.00463 0.00209 -0.02736
O25 -0.00210 -0.00490 0.00344
O26 -0.00468 0.00340 0.00600
O27 0.01756 0.01981 -0.01398
O28 -0.00075 -0.00709 0.00593
O29 0.00075 -0.00828 0.02252
O30 -0.00786 -0.00179 -0.00149
O31 0.00589 -0.00060 0.02030
O32 0.00257 0.00345 0.00595
O33 0.00449 -0.00086 -0.00143
O34 0.00617 -0.00147 0.02269
O35 -0.00650 0.00244 0.00418
O36 -0.00124 0.00572 0.03658
O37 0.04171 -0.00021 -0.01236
O38 0.00248 -0.00062 0.00505
O39 0.04849 -0.00773 0.00512
O40 -0.00249 0.00338 0.00884
O41 0.01924 0.02131 -0.01245
O42 0.00501 -0.01838 -0.00161
V1 -0.00799 -0.01666 0.01446
V2 0.01316 0.00337 -0.00978
V3 0.02949 -0.01148 0.07713
V4 -0.00504 0.00378 0.00060
V5 0.02710 -0.02176 0.08459
V6 0.00124 0.01243 0.00972
V7 -0.01151 -0.01199 0.01550
V8 -0.09076 0.02110 -0.26848
V9 0.00038 -0.00441 -0.00638
V10 -0.00060 -0.00029 -0.00750
V11 0.00163 0.00270 -0.01162
V12 -0.03409 0.00825 0.04506
Nb1 0.01009 0.01420 0.00553
Nb2 0.01005 0.01901 0.01287
Nb3 -0.00408 0.01135 -0.02567
Nb4 -0.02595 0.00327 0.06214
Sn1 0.00509 -0.00763 0.01542
Sn2 0.00857 -0.00723 0.01635

V8 moved by -0.00575 0.00143 -0.01378
O1 -0.00087 -0.00168 0.00095
O2 -0.00522 -0.00143 -0.00070
O3 0.00795 0.02614 0.00718
O4 -0.00688 -0.01097 0.00559
O5 -0.00315 -0.00185 0.00030
O6 0.00596 -0.00047 -0.00824
O7 0.02370 -0.00794 0.00821
O8 -0.00739 0.00519 0.01719
O9 0.00032 0.00483 -0.00551
O10 0.00612 -0.00271 -0.00347
O11 0.00585 -0.00286 0.01404
O12 0.00497 -0.00292 0.02794
O13 -0.00043 -0.00146 0.00044
O14 -0.00755 0.02358 -0.00005
O15 0.00428 0.02622 0.01371
O16 -0.01266 -0.00405 -0.00241
O17 0.00237 -0.00024 -0.00128
O18 0.00817 -0.00077 0.00499
O19 0.02451 -0.01065 0.00512
O20 -0.00380 0.00243 0.00811
O21 -0.00678 0.00012 0.00550
O22 0.00288 0.00214 0.00161
O23 0.00804 -0.00230 0.01217
O24 0.00998 -0.00708 0.02342
O25 -0.00013 0.00311 -0.00317
O26 -0.00346 0.00050 0.00368
O27 -0.01849 -0.02039 0.01183
O28 0.00561 -0.00502 -0.00144
O29 -0.00611 0.00264 -0.01816
O30 -0.00522 -0.00308 -0.00592
O31 -0.00121 0.00926 -0.02100
O32 0.00477 0.00205 0.00010
O33 0.01003 -0.00289 -0.00335
O34 0.00774 -0.00804 -0.05356
O35 -0.00137 0.00107 0.00231
O36 -0.01085 0.00420 -0.01090
O37 -0.04862 0.00893 -0.00668
O38 0.00117 -0.00174 -0.01126
O39 -0.03894 0.00191 0.01344
O40 -0.00347 0.00183 -0.00895
O41 -0.01820 -0.02032 0.01330
O42 -0.00303 0.02176 0.00366
V1 0.01239 0.01156 -0.01555
V2 0.00388 0.00005 0.01563
V3 -0.03264 0.02175 -0.07904
V4 0.00068 -0.01116 -0.01406
V5 -0.02477 0.01380 -0.08146
V6 0.00836 -0.00679 -0.00472
V7 0.00992 0.01512 -0.01545
V8 0.09103 -0.02310 0.26938
V9 -0.00394 0.00146 0.00411
V10 -0.00495 -0.00185 0.00909
V11 -0.00352 0.00006 0.00555
V12 0.02840 -0.01412 -0.05750
Nb1 -0.01124 -0.02056 -0.01145
Nb2 -0.01129 -0.01680 -0.00785
Nb3 -0.01716 0.00551 0.00553
Nb4 0.03521 -0.01943 -0.03203
Sn1 -0.00549 0.01021 -0.01378
Sn2 -0.00543 0.00721 -0.01518

V9 moved by 0.01500 -0.00001 0.00001
O1 -0.00371 -0.00233 0.00223
O2 -0.00200 0.00029 -0.00523
O3 0.00127 0.00143 -0.00299
O4 0.00585 -0.00170 0.00310
O5 -0.00015 -0.00101 -0.00248
O6 -0.00826 -0.00061 0.00836
O7 0.00081 0.00146 0.00205
O8 -0.00262 0.00191 0.00309
O9 -0.01653 0.00705 -0.02422
O10 0.02690 -0.00335 -0.00047
O11 -0.00177 -0.00070 0.00107
O12 -0.00304 0.00135 0.00102
O13 -0.05034 -0.04234 0.01992
O14 -0.00130 0.00276 -0.00392
O15 -0.00187 0.00218 0.00342
O16 -0.00173 0.00360 -0.00404
O17 -0.00043 -0.00108 0.00002
O18 0.00915 -0.00076 0.00065
O19 0.00091 -0.00066 -0.00359
O20 -0.00005 -0.00108 -0.00409
O21 -0.00328 0.00051 0.00298
O22 -0.01083 0.00156 0.01628
O23 -0.00017 0.00028 -0.00059
O24 0.00269 -0.00228 -0.00212
O25 -0.01480 0.00447 -0.01972
O26 0.01564 0.00000 -0.00673
O27 0.00043 0.00117 -0.00037
O28 0.00480 -0.02889 -0.00021
O29 -0.00496 0.01964 0.00924
O30 -0.00449 0.01059 -0.00824
O31 -0.00088 0.02514 0.00648
O32 0.00660 0.01016 0.00080
O33 0.03145 0.00420 0.00285
O34 0.00704 -0.00161 -0.01421
O35 0.02419 0.00457 0.00678
O36 -0.00389 0.00638 0.01014
O37 0.00000 0.00544 -0.00686
O38 -0.00123 -0.00507 -0.00744
O39 0.00275 -0.00044 0.00818
O40 -0.00632 -0.00147 -0.00588
O41 0.00125 0.00162 0.00124
O42 0.00358 -0.00420 -0.00124
V1 0.00397 -0.00252 -0.00207
V2 0.03628 0.03697 0.00096
V3 -0.00438 0.00188 -0.00277
V4 -0.01061 -0.00167 0.00007
V5 -0.00092 -0.00705 -0.00061
V6 -0.00782 0.00802 0.00523
V7 0.00075 0.00174 -0.00161
V8 -0.00307 -0.01899 0.00200
V9 -0.26060 -0.02234 -0.01024
V10 0.09791 -0.02581 0.00607
V11 0.09532 -0.01937 0.00266
V12 -0.00450 -0.00174 -0.00460
Nb1 0.01946 -0.00686 -0.00048
Nb2 0.01809 -0.00291 0.00309
Nb3 0.01586 0.04616 -0.01014
Nb4 0.00196 -0.00858 0.01502
Sn1 -0.00034 0.00249 0.00643
Sn2 0.00201 0.00240 0.00569

V9 moved by -0.01500 0.00001 -0.00001
O1 0.00129 0.00250 -0.00046
O2 -0.01232 -0.00462 -0.00016
O3 0.00268 -0.00284 -0.00395
O4 0.00671 0.00064 0.00344
O5 0.00308 -0.00177 -0.00171
O6 0.00981 -0.00193 -0.01337
O7 -0.00287 0.00246 0.00334
O8 -0.00277 0.00245 0.00907
O9 0.01541 -0.00439 0.01896
O10 -0.01490 -0.00022 -0.00136
O11 0.00140 -0.00105 0.00225
O12 -0.00271 0.00137 0.00218
O13 0.05050 0.03994 -0.01828
O14 -0.00640 0.00811 -0.00112
O15 -0.00059 -0.00365 0.00194
O16 -0.00119 0.00667 -0.00435
O17 0.00438 0.00359 -0.00265
O18 0.00171 -0.00282 0.00506
O19 -0.00287 0.00057 -0.00310
O20 0.00197 -0.00128 -0.00200
O21 -0.00014 0.00011 0.00366
O22 0.00665 -0.00096 -0.00412
O23 0.00324 -0.00036 0.00036
O24 0.00265 -0.00268 -0.00190
O25 0.01320 -0.00658 0.02108
O26 -0.02420 0.00404 0.01449
O27 -0.00151 -0.00193 -0.00166
O28 0.00006 0.01683 0.00472
O29 -0.00071 -0.02548 -0.00493
O30 -0.00875 -0.01533 0.00031
O31 0.00582 -0.01618 -0.00705
O32 0.00057 -0.00507 0.00529
O33 -0.01139 -0.00949 -0.00632
O34 0.00492 -0.00683 -0.01393
O35 -0.03889 0.00080 -0.00143
O36 -0.00669 0.00265 0.01309
O37 -0.00211 0.00236 -0.00981
O38 0.00475 0.00295 0.00134
O39 0.00211 -0.00445 0.00841
O40 0.00051 0.00641 0.00564
O41 -0.00005 -0.00046 -0.00050
O42 -0.00145 0.00686 0.00319
V1 0.00059 -0.00233 0.00112
V2 -0.01875 -0.03411 0.00490
V3 0.00051 0.00860 -0.00024
V4 0.00711 -0.00634 -0.01227
V5 0.00387 -0.00110 0.00495
V6 0.01653 -0.00178 -0.00130
V7 -0.00251 0.00116 0.00153
V8 0.00366 0.01676 -0.00181
V9 0.25860 0.01965 0.00849
V10 -0.10080 0.02311 -0.00356
V11 -0.09926 0.02264 -0.00979
V12 -0.00111 -0.00393 -0.00807
Nb1 -0.02011 0.00012 -0.00448
Nb2 -0.01978 0.00548 0.00101
Nb3 -0.03782 -0.02881 -0.01009
Nb4 0.00731 -0.00780 0.01520
Sn1 -0.00034 0.00001 -0.00451
Sn2 0.00141 -0.00232 -0.00477

V9 moved by 0.00549 0.01396 -0.00002
O1 -0.00082 0.00661 0.00303
O2 -0.00713 -0.00171 -0.00554
O3 0.00039 -0.00874 -0.00444
O4 0.00412 -0.00533 0.00316
O5 -0.00132 -0.00087 -0.00353
O6 -0.01631 0.00337 0.02204
O7 0.00359 -0.00213 -0.00008
O8 -0.00149 0.00211 0.00434
O9 -0.00593 0.00382 -0.00711
O10 0.01054 0.01662 0.00304
O11 0.00100 -0.00125 0.00424
O12 -0.00338 0.00083 0.00007
O13 -0.00703 -0.00506 0.00349
O14 -0.00356 0.01321 0.00056
O15 -0.00255 -0.00723 0.00210
O16 -0.00350 -0.00099 -0.00383
O17 0.00239 0.00738 0.00070
O18 0.00475 -0.00223 -0.00024
O19 0.00341 -0.00364 -0.00500
O20 0.00087 -0.00069 -0.00280
O21 -0.00463 0.00059 0.00180
O22 -0.01948 0.00616 0.02990
O23 0.00247 -0.00017 0.00245
O24 0.00223 -0.00295 -0.00315
O25 -0.00556 0.00169 -0.00346
O26 -0.00112 0.02039 0.00261
O27 0.00121 0.00040 -0.00212
O28 0.01185 -0.07683 -0.00526
O29 -0.00352 0.00043 0.00344
O30 -0.03342 0.04371 -0.02187
O31 0.00105 0.00825 0.00080
O32 -0.01672 0.06647 -0.01642
O33 0.01236 0.01215 -0.00500
O34 0.00733 -0.00558 -0.01263
O35 0.00236 0.01401 0.00020
O36 -0.00427 0.00353 0.01217
O37 0.00025 0.00118 -0.00867
O38 -0.00637 -0.00156 -0.02245
O39 0.00369 -0.00499 0.00682
O40 -0.01121 0.00355 -0.01931
O41 0.00169 0.00056 -0.00031
O42 0.00148 0.00510 0.00270
V1 0.00221 -0.00695 -0.00267
V2 0.08525 0.07339 0.01021
V3 -0.00658 0.01390 0.00440
V4 0.00026 -0.01335 0.00332
V5 -0.00265 0.00409 0.00593
V6 0.00535 -0.00310 0.00713
V7 -0.00072 -0.00238 -0.00222
V8 -0.00370 0.00083 -0.00014
V9 -0.11642 -0.24458 0.01592
V10 0.01310 -0.00859 0.00281
V11 0.01363 -0.00688 -0.00119
V12 -0.00227 -0.00043 -0.00843
Nb1 0.01040 -0.00698 -0.01562
Nb2 0.01024 -0.00387 -0.01133
Nb3 0.06473 0.08368 -0.00068
Nb4 0.00366 -0.00497 0.00915
Sn1 0.00085 0.00776 0.01319
Sn2 0.00293 0.00828 0.01378

V9 moved by -0.00549 -0.01396 0.00002
O1 -0.00155 -0.00641 -0.00114
O2 -0.00754 -0.00278 0.00018
O3 0.00359 0.00719 -0.00251
O4 0.00838 0.00425 0.00335
O5 0.00416 -0.00189 -0.00064
O6 0.01845 -0.00609 -0.02764
O7 -0.00547 0.00587 0.00537
O8 -0.00412 0.00232 0.00828
O9 0.00550 -0.00150 0.00287
O10 0.00125 -0.02005 -0.00638
O11 -0.00133 -0.00049 -0.00092
O12 -0.00235 0.00191 0.00318
O13 0.00740 0.00284 -0.00193
O14 -0.00397 -0.00276 -0.00565
O15 0.00006 0.00590 0.00326
O16 0.00063 0.01124 -0.00450
O17 0.00150 -0.00491 -0.00345
O18 0.00651 -0.00113 0.00595
O19 -0.00556 0.00373 -0.00165
O20 0.00120 -0.00173 -0.00363
O21 0.00132 0.00000 0.00483
O22 0.01464 -0.00534 -0.01713
O23 0.00054 0.00011 -0.00266
O24 0.00309 -0.00203 -0.00089
O25 0.00338 -0.00347 0.00387
O26 -0.00736 -0.01647 0.00708
O27 -0.00220 -0.00112 0.00009
O28 -0.00693 0.06456 0.00972
O29 -0.00190 -0.00713 0.00056
O30 0.01858 -0.05649 0.01629
O31 0.00361 0.00152 -0.00108
O32 0.02563 -0.05240 0.02053
O33 0.00281 -0.01628 0.00043
O34 0.00485 -0.00290 -0.01573
O35 -0.01103 -0.01025 0.00632
O36 -0.00649 0.00554 0.01128
O37 -0.00260 0.00667 -0.00812
O38 0.01017 -0.00086 0.01651
O39 0.00141 -0.00001 0.00989
O40 0.00511 0.00174 0.01878
O41 -0.00056 0.00058 0.00102
O42 0.00051 -0.00209 -0.00068
V1 0.00235 0.00200 0.00154
V2 -0.07005 -0.07101 -0.00432
V3 0.00237 -0.00321 -0.00741
V4 -0.00465 0.00572 -0.01650
V5 0.00591 -0.01246 -0.00156
V6 0.00425 0.00898 -0.00247
V7 -0.00103 0.00536 0.00230
V8 0.00429 -0.00300 0.00031
V9 0.11321 0.24100 -0.01838
V10 -0.01952 0.00761 -0.00098
V11 -0.01458 0.00843 -0.00515
V12 -0.00314 -0.00540 -0.00441
Nb1 -0.01181 0.00058 0.01025
Nb2 -0.01119 0.00611 0.01576
Nb3 -0.08401 -0.06546 -0.01940
Nb4 0.00533 -0.01119 0.02120
Sn1 -0.00141 -0.00518 -0.01119
Sn2 0.00036 -0.00831 -0.01296

V9 moved by 0.00575 -0.00143 0.01378
O1 0.00024 0.00039 -0.00067
O2 -0.01981 -0.01419 -0.00786
O3 0.00161 -0.00296 -0.00540
O4 0.00871 0.00182 0.00277
O5 -0.00022 -0.00112 -0.00321
O6 0.00237 -0.00249 -0.00683
O7 0.00182 -0.00184 0.00271
O8 0.01275 -0.00458 -0.02346
O9 -0.01217 0.00523 -0.01931
O10 -0.01316 0.01874 0.03600
O11 0.00043 -0.00046 -0.00210
O12 -0.00552 0.00230 -0.00747
O13 -0.02846 -0.02437 0.01228
O14 -0.00788 0.02990 -0.00402
O15 -0.00153 -0.00343 0.00078
O16 0.00098 0.00726 -0.00448
O17 0.00366 0.00177 -0.00259
O18 -0.00937 -0.01458 -0.00189
O19 0.00202 -0.00443 -0.00339
O20 0.01467 -0.00824 -0.03038
O21 -0.00342 0.00033 0.00250
O22 0.00041 -0.00124 0.00118
O23 0.00194 0.00046 -0.00365
O24 0.00042 -0.00192 -0.01070
O25 -0.01027 0.00214 -0.01314
O26 -0.02137 0.02156 0.02024
O27 0.00129 -0.00030 -0.00157
O28 0.00131 0.00048 0.00321
O29 -0.00431 0.00956 0.00780
O30 0.00211 -0.01041 0.01838
O31 0.00078 0.01546 0.00465
O32 0.01284 -0.01046 0.02953
O33 0.01427 -0.00158 0.02066
O34 0.00384 -0.00127 -0.01091
O35 0.01221 -0.00135 0.02666
O36 -0.00690 0.00734 0.01396
O37 -0.00023 0.00419 -0.00591
O38 0.00147 -0.00469 0.00474
O39 0.00336 -0.00205 0.01070
O40 -0.00307 -0.00205 0.00635
O41 0.00275 0.00063 -0.00022
O42 -0.00228 0.02460 -0.00123
V1 0.00002 -0.00337 0.00222
V2 0.00189 0.00181 -0.00495
V3 -0.00558 0.00935 -0.00197
V4 0.02094 -0.01907 0.06739
V5 -0.00250 0.00073 0.00162
V6 0.02664 -0.01176 0.07180
V7 -0.00368 0.00053 0.00247
V8 -0.00141 -0.01243 -0.00437
V9 -0.10700 0.03425 -0.24755
V10 0.05702 -0.01515 0.00320
V11 0.05359 -0.00878 -0.00188
V12 0.00059 -0.01878 -0.00199
Nb1 0.00207 -0.00099 0.02427
Nb2 -0.00006 0.00483 0.02632
Nb3 -0.01922 0.00935 -0.01836
Nb4 0.00839 -0.02479 0.01871
Sn1 0.00352 0.01012 0.00468
Sn2 0.00651 0.00997 0.00367

V9 moved by -0.00575 0.00143 -0.01378
O1 -0.00265 -0.00023 0.00253
O2 0.00504 0.00943 0.00245
O3 0.00238 0.00193 -0.00140
O4 0.00402 -0.00279 0.00381
O5 0.00310 -0.00169 -0.00093
O6 -0.00094 -0.00002 0.00211
O7 -0.00357 0.00555 0.00275
O8 -0.01881 0.00921 0.03674
O9 0.01120 -0.00263 0.01439
O10 0.02358 -0.02098 -0.03447
O11 -0.00084 -0.00121 0.00541
O12 -0.00012 0.00049 0.01093
O13 0.02871 0.02203 -0.01067
O14 0.00038 -0.02020 -0.00116
O15 -0.00096 0.00162 0.00444
O16 -0.00407 0.00293 -0.00397
O17 0.00025 0.00072 -0.00012
O18 0.02089 0.01156 0.00762
O19 -0.00434 0.00460 -0.00341
O20 -0.01224 0.00563 0.02338
O21 0.00005 0.00032 0.00411
O22 -0.00451 0.00182 0.01071
O23 0.00113 -0.00060 0.00343
O24 0.00484 -0.00310 0.00651
O25 0.00857 -0.00419 0.01418
O26 0.01446 -0.01909 -0.01411
O27 -0.00254 -0.00068 -0.00036
O28 0.00354 -0.01255 0.00130
O29 -0.00167 -0.01701 -0.00392
O30 -0.01593 0.00541 -0.02594
O31 0.00443 -0.00478 -0.00478
O32 -0.00518 0.01637 -0.02345
O33 0.00304 -0.00294 -0.02513
O34 0.00846 -0.00738 -0.01806
O35 -0.02344 0.00601 -0.02016
O36 -0.00410 0.00189 0.01007
O37 -0.00260 0.00406 -0.01195
O38 0.00198 0.00253 -0.01135
O39 0.00231 -0.00323 0.00702
O40 -0.00267 0.00710 -0.00613
O41 -0.00140 0.00077 0.00085
O42 0.00428 -0.02099 0.00327
V1 0.00459 -0.00132 -0.00331
V2 0.01601 0.00162 0.01106
V3 0.00136 0.00133 -0.00188
V4 -0.02568 0.01193 -0.08260
V5 0.00578 -0.00916 0.00362
V6 -0.01687 0.01722 -0.06536
V7 0.00190 0.00221 -0.00240
V8 0.00202 0.01008 0.00457
V9 0.10433 -0.03749 0.24385
V10 -0.06211 0.01409 -0.00048
V11 -0.05548 0.01043 -0.00536
V12 -0.00617 0.01261 -0.01127
Nb1 -0.00250 -0.00616 -0.03027
Nb2 -0.00180 -0.00185 -0.02137
Nb3 -0.00295 0.00738 -0.00205
Nb4 0.00084 0.00898 0.01215
Sn1 -0.00414 -0.00728 -0.00301
Sn2 -0.00319 -0.01033 -0.00247

V10 moved by 0.01500 -0.00001 0.00001
O1 -0.00353 -0.00543 -0.00499
O2 -0.00311 0.00421 0.00225
O3 0.00220 0.00579 -0.00432
O4 0.00331 -0.00250 0.00386
O5 0.00700 -0.00354 -0.00214
O6 -0.01379 0.00610 0.00208
O7 -0.00796 0.00599 0.00265
O8 0.00492 -0.00178 -0.01275
O9 0.03448 -0.00697 0.03335
O10 0.00120 -0.00030 0.02437
O11 -0.00333 0.00023 -0.00238
O12 -0.00159 -0.00005 0.00510
O13 0.13572 0.07984 -0.04950
O14 -0.00585 0.01263 -0.00128
O15 -0.00056 -0.00382 0.00247
O16 -0.00116 0.00595 -0.00396
O17 0.00511 0.00280 -0.00146
O18 0.00030 -0.00524 0.00364
O19 0.00004 -0.00145 -0.00308
O20 -0.00694 0.00303 0.01240
O21 -0.00288 0.00084 0.00462
O22 0.00689 -0.00129 -0.00134
O23 0.00158 0.00021 -0.00128
O24 0.00340 -0.00203 0.00043
O25 0.01282 -0.01021 0.02817
O26 -0.01413 0.00588 -0.02711
O27 -0.00181 -0.00094 -0.00132
O28 0.00084 0.00266 0.00317
O29 0.06368 -0.01071 -0.00380
O30 -0.02977 -0.01166 -0.00616
O31 0.00073 -0.02123 -0.00759
O32 0.00154 0.01842 0.00012
O33 0.35255 -0.12566 0.02515
O34 0.00255 -0.00465 -0.00922
O35 -0.02924 0.00855 0.00313
O36 -0.00254 -0.00216 0.00986
O37 0.00235 0.00053 -0.00608
O38 -0.00307 0.00405 -0.00245
O39 -0.00021 -0.00114 0.00436
O40 0.00174 0.00899 0.00143
O41 0.00131 -0.00012 -0.00115
O42 -0.00027 -0.00805 0.00550
V1 0.00184 0.00424 0.00614
V2 0.03933 -0.00757 -0.00274
V3 0.00344 -0.00111 0.00000
V4 0.00599 -0.00914 0.01619
V5 0.00047 0.00157 0.00399
V6 0.00949 0.00264 -0.03132
V7 -0.00204 0.00044 0.00275
V8 -0.00168 0.01389 0.00475
V9 0.09756 -0.02280 0.01965
V10 -0.72839 0.03920 -0.01982
V11 0.06680 0.06605 -0.03753
V12 -0.00156 0.00864 -0.01227
Nb1 0.02723 -0.01461 0.04070
Nb2 -0.01679 0.00428 -0.01354
Nb3 -0.02511 -0.01710 -0.00370
Nb4 0.00752 -0.01094 0.01076
Sn1 -0.00258 -0.00415 -0.00323
Sn2 0.00399 0.00068 -0.00557

V10 moved by -0.01500 0.00001 -0.00001
O1 0.00129 0.00588 0.00698
O2 -0.01215 -0.00934 -0.00767
O3 0.00179 -0.00742 -0.00255
O4 0.00939 0.00158 0.00274
O5 -0.00427 0.00078 -0.00198
O6 0.01545 -0.00861 -0.00740
O7 0.00625 -0.00245 0.00276
O8 -0.01122 0.00653 0.02676
O9 -0.03477 0.00968 -0.03627
O10 0.01001 -0.00316 -0.03112
O11 0.00311 -0.00195 0.00584
O12 -0.00415 0.00289 -0.00188
O13 -0.12743 -0.07297 0.04606
O14 -0.00150 -0.00340 -0.00401
O15 -0.00192 0.00233 0.00279
O16 -0.00185 0.00424 -0.00450
O17 -0.00122 -0.00027 -0.00134
O18 0.01150 0.00240 0.00204
O19 -0.00231 0.00172 -0.00367
O20 0.00972 -0.00579 -0.02005
O21 -0.00035 -0.00022 0.00193
O22 -0.01126 0.00197 0.01343
O23 0.00148 -0.00033 0.00107
O24 0.00189 -0.00303 -0.00458
O25 -0.01518 0.00840 -0.02821
O26 0.00650 -0.00209 0.04028
O27 0.00071 0.00005 -0.00063
O28 0.00403 -0.01481 0.00133
O29 -0.07023 0.00559 0.00769
O30 0.01684 0.00629 -0.00133
O31 0.00386 0.03117 0.00750
O32 0.00595 -0.01234 0.00574
O33 -0.36578 0.13671 -0.03333
O34 0.00980 -0.00392 -0.01952
O35 0.01845 -0.00420 0.00312
O36 -0.00848 0.01134 0.01392
O37 -0.00485 0.00732 -0.01096
O38 0.00670 -0.00638 -0.00395
O39 0.00538 -0.00394 0.01262
O40 -0.00764 -0.00395 -0.00127
O41 -0.00019 0.00138 0.00178
O42 0.00214 0.01242 -0.00345
V1 0.00274 -0.00919 -0.00740
V2 -0.02236 0.01102 0.00852
V3 -0.00771 0.01214 -0.00332
V4 -0.01125 0.00231 -0.03172
V5 0.00291 -0.01011 0.00070
V6 0.00100 0.00243 0.03840
V7 0.00028 0.00238 -0.00256
V8 0.00253 -0.01545 -0.00482
V9 -0.10148 0.02006 -0.02214
V10 0.74607 -0.06850 0.03047
V11 -0.06690 -0.06387 0.03092
V12 -0.00381 -0.01526 -0.00086
Nb1 -0.02958 0.00808 -0.04745
Nb2 0.01544 -0.00160 0.01921
Nb3 0.00388 0.03404 -0.01664
Nb4 0.00145 -0.00465 0.02023
Sn1 0.00214 0.00717 0.00483
Sn2 -0.00084 -0.00110 0.00689

V10 moved by 0.00549 0.01396 -0.00002
O1 0.00086 0.00632 -0.00273
O2 -0.00535 -0.00201 -0.00422
O3 0.00341 0.00361 -0.00215
O4 0.00065 -0.00678 0.00252
O5 0.00124 -0.00314 -0.00434
O6 0.00607 0.00181 -0.00623
O7 0.00639 -0.00149 0.00245
O8 -0.00485 0.00421 0.01173
O9 0.01168 0.04422 -0.02148
O10 0.00379 -0.00055 -0.00964
O11 0.00137 0.00096 0.00270
O12 -0.00073 0.00050 0.00836
O13 0.12704 0.13066 -0.05678
O14 -0.00404 0.00054 -0.00224
O15 -0.00255 -0.01773 0.00032
O16 -0.00074 0.00458 -0.00365
O17 0.00504 0.01359 0.00367
O18 0.00620 0.00137 0.00423
O19 -0.00532 0.00109 -0.00408
O20 -0.00033 0.00013 0.00274
O21 -0.00252 0.00245 0.00190
O22 -0.00016 -0.00355 0.01066
O23 0.00515 -0.00158 0.00417
O24 0.00155 -0.00339 -0.00479
O25 0.01430 -0.01194 0.03410
O26 -0.00422 0.00278 0.01316
O27 -0.00764 -0.00782 0.00142
O28 0.00432 -0.01389 0.00139
O29 0.00827 0.34178 0.18024
O30 -0.00691 0.00273 -0.00388
O31 0.00209 -0.02381 -0.00856
O32 0.00365 0.00342 0.00309
O33 0.02333 0.05523 0.00213
O34 0.01029 -0.01540 -0.02687
O35 -0.03843 0.01132 0.00164
O36 -0.02020 -0.00140 0.03298
O37 -0.01345 0.00268 -0.02568
O38 0.00363 0.00350 -0.00141
O39 0.01321 -0.01441 0.02546
O40 0.00444 -0.00621 -0.00151
O41 0.00226 0.00316 -0.00537
O42 -0.00241 0.01685 0.00386
V1 0.00685 0.00232 0.00070
V2 0.00267 -0.00230 0.00482
V3 -0.00647 0.01454 -0.01624
V4 -0.00182 -0.00436 -0.01474
V5 0.00873 0.00456 0.02103
V6 0.00857 -0.00980 0.00297
V7 -0.00292 -0.01291 0.00379
V8 0.01616 0.07724 0.00339
V9 0.01247 -0.00858 0.00131
V10 -0.23353 -0.68245 -0.08010
V11 0.08420 0.07775 -0.04471
V12 0.01242 -0.00573 -0.02621
Nb1 -0.01472 -0.01653 -0.00700
Nb2 -0.01934 0.01137 -0.02290
Nb3 -0.02299 0.02302 -0.01431
Nb4 0.00207 0.00022 0.02249
Sn1 -0.00487 0.01170 0.00986
Sn2 0.00213 -0.00450 -0.00352

V10 moved by -0.00549 -0.01396 0.00002
O1 -0.00316 -0.00584 0.00457
O2 -0.00954 -0.00276 -0.00112
O3 0.00059 -0.00494 -0.00470
O4 0.01208 0.00575 0.00404
O5 0.00155 0.00038 0.00013
O6 -0.00423 -0.00445 0.00085
O7 -0.00794 0.00517 0.00297
O8 -0.00112 0.00040 0.00154
O9 -0.01120 -0.04158 0.01583
O10 0.00770 -0.00284 0.00539
O11 -0.00149 -0.00271 0.00090
O12 -0.00496 0.00226 -0.00498
O13 -0.11310 -0.12287 0.05145
O14 -0.00353 0.00943 -0.00295
O15 0.00003 0.01579 0.00492
O16 -0.00226 0.00571 -0.00477
O17 -0.00105 -0.01095 -0.00628
O18 0.00517 -0.00450 0.00148
O19 0.00293 -0.00097 -0.00272
O20 0.00268 -0.00268 -0.00954
O21 -0.00078 -0.00184 0.00477
O22 -0.00410 0.00415 0.00160
O23 -0.00201 0.00143 -0.00428
O24 0.00371 -0.00159 0.00055
O25 -0.01599 0.00980 -0.03282
O26 -0.00394 0.00116 -0.00265
O27 0.00631 0.00680 -0.00335
O28 0.00056 0.00168 0.00309
O29 -0.01039 -0.37314 -0.19310
O30 -0.00636 -0.00780 -0.00346
O31 0.00302 0.03541 0.00866
O32 0.00389 0.00244 0.00291
O33 -0.00643 -0.05996 -0.00764
O34 0.00200 0.00670 -0.00238
O35 0.02888 -0.00729 0.00471
O36 0.00937 0.01094 -0.00911
O37 0.01039 0.00572 0.00766
O38 -0.00021 -0.00571 -0.00488
O39 -0.00730 0.00917 -0.00754
O40 -0.00998 0.01114 0.00147
O41 -0.00087 -0.00180 0.00608
O42 0.00441 -0.01346 -0.00175
V1 -0.00212 -0.00715 -0.00181
V2 0.01463 0.00561 0.00131
V3 0.00220 -0.00368 0.01250
V4 -0.00264 -0.00299 0.00064
V5 -0.00547 -0.01293 -0.01580
V6 0.00139 0.01537 0.00239
V7 0.00102 0.01567 -0.00402
V8 -0.01545 -0.08012 -0.00322
V9 -0.01516 0.00546 -0.00368
V10 0.20657 0.69490 0.10907
V11 -0.08417 -0.07614 0.03669
V12 -0.01817 -0.00009 0.01328
Nb1 0.01296 0.00975 0.00085
Nb2 0.01744 -0.00841 0.02729
Nb3 0.00115 -0.00599 -0.00605
Nb4 0.00709 -0.01632 0.00837
Sn1 0.00410 -0.00889 -0.00791
Sn2 0.00130 0.00423 0.00453

V10 moved by 0.00575 -0.00143 0.01378
O1 -0.01435 -0.02846 -0.00868
O2 0.00092 -0.00019 -0.00172
O3 0.00011 0.03643 -0.00260
O4 0.00609 -0.00057 0.00349
O5 0.00798 -0.00531 -0.00222
O6 -0.03018 0.01099 0.02814
O7 -0.00727 0.00632 0.00351
O8 0.00842 -0.00441 -0.03089
O9 -0.00644 -0.02855 0.23693
O10 0.00382 -0.00176 0.01690
O11 -0.02307 0.00616 -0.02519
O12 -0.00091 0.00137 0.00185
O13 0.00349 -0.01358 0.03890
O14 -0.00310 0.00254 -0.00416
O15 -0.00199 -0.00383 -0.00018
O16 -0.00068 0.00587 -0.00492
O17 0.00241 -0.00212 -0.01270
O18 0.00571 -0.00167 0.00120
O19 -0.00600 0.00162 -0.00527
O20 0.00084 -0.00163 -0.00552
O21 -0.00251 0.00103 0.00037
O22 -0.00111 0.00257 0.00239
O23 -0.00570 0.00203 -0.01172
O24 0.00191 -0.00215 -0.00688
O25 -0.00237 0.00052 -0.00397
O26 -0.01222 0.00592 -0.01952
O27 -0.00291 -0.00195 0.00016
O28 0.00067 0.00254 0.00423
O29 0.01487 0.11939 0.12523
O30 -0.02152 -0.01139 -0.00325
O31 0.00418 0.00947 0.00184
O32 0.00514 0.01262 0.00196
O33 0.18397 -0.06965 0.06048
O34 0.01021 -0.00829 -0.02182
O35 0.00154 0.00005 0.00453
O36 -0.00661 0.00741 0.02237
O37 -0.00664 0.00463 -0.01805
O38 0.00551 -0.00192 0.00369
O39 0.01172 -0.00756 0.02551
O40 0.00004 0.00439 0.00766
O41 0.00305 0.00312 -0.00648
O42 0.00454 -0.00342 0.00175
V1 0.00368 0.01607 0.01476
V2 0.02980 -0.00187 -0.02290
V3 -0.00014 -0.01413 -0.02198
V4 -0.00563 -0.00293 0.02544
V5 0.00677 -0.00224 0.01551
V6 -0.00637 0.00756 -0.01124
V7 0.00194 0.00260 0.03340
V8 0.00423 0.02189 -0.00648
V9 0.04338 -0.00976 0.00759
V10 -0.31235 0.01143 -0.53912
V11 -0.01569 -0.01062 -0.00025
V12 -0.00837 -0.00459 -0.00930
Nb1 0.13690 -0.04428 0.09089
Nb2 0.00550 -0.00216 0.01579
Nb3 -0.01548 -0.01026 -0.01491
Nb4 0.00133 -0.00589 0.02383
Sn1 -0.00294 0.00212 -0.00055
Sn2 0.00189 -0.00155 0.00214

V10 moved by -0.00575 0.00143 -0.01378
O1 0.01169 0.02827 0.01042
O2 -0.01581 -0.00482 -0.00362
O3 0.00377 -0.03696 -0.00421
O4 0.00659 -0.00042 0.00312
O5 -0.00508 0.00243 -0.00192
O6 0.03102 -0.01326 -0.03243
O7 0.00553 -0.00257 0.00198
O8 -0.01455 0.00906 0.04395
O9 0.00918 0.02672 -0.21831
O10 0.00729 -0.00175 -0.02242
O11 0.02239 -0.00774 0.02825
O12 -0.00470 0.00143 0.00166
O13 -0.00300 0.01117 -0.03608
O14 -0.00431 0.00673 -0.00117
O15 -0.00054 0.00196 0.00534
O16 -0.00234 0.00438 -0.00356
O17 0.00139 0.00445 0.01015
O18 0.00599 -0.00121 0.00445
O19 0.00363 -0.00144 -0.00157
O20 0.00175 -0.00109 -0.00182
O21 -0.00093 -0.00033 0.00620
O22 -0.00302 -0.00201 0.00940
O23 0.00871 -0.00219 0.01141
O24 0.00333 -0.00285 0.00257
O25 0.00026 -0.00245 0.00438
O26 0.00454 -0.00191 0.03143
O27 0.00160 0.00092 -0.00204
O28 0.00416 -0.01459 0.00029
O29 -0.02029 -0.13224 -0.11995
O30 0.00771 0.00541 -0.00407
O31 0.00100 0.00162 -0.00186
O32 0.00293 -0.00589 0.00383
O33 -0.17542 0.06843 -0.06272
O34 0.00228 -0.00048 -0.00766
O35 -0.01094 0.00405 0.00184
O36 -0.00456 0.00197 0.00227
O37 0.00369 0.00379 -0.00018
O38 -0.00195 -0.00037 -0.01020
O39 -0.00588 0.00217 -0.00737
O40 -0.00581 0.00076 -0.00737
O41 -0.00155 -0.00156 0.00706
O42 -0.00254 0.00749 0.00045
V1 0.00100 -0.02046 -0.01576
V2 -0.01183 0.00541 0.02845
V3 -0.00413 0.02454 0.01776
V4 0.00053 -0.00391 -0.03992
V5 -0.00353 -0.00635 -0.00999
V6 0.01640 -0.00237 0.01726
V7 -0.00366 -0.00004 -0.03320
V8 -0.00332 -0.02377 0.00670
V9 -0.04697 0.00650 -0.00925
V10 0.30808 -0.00470 0.51089
V11 0.01393 0.01126 -0.00643
V12 0.00289 -0.00183 -0.00431
Nb1 -0.13460 0.03629 -0.09515
Nb2 -0.00693 0.00535 -0.01030
Nb3 -0.00648 0.02688 -0.00537
Nb4 0.00764 -0.00985 0.00744
Sn1 0.00233 0.00091 0.00210
Sn2 0.00145 0.00105 -0.00084

V11 moved by 0.01500 -0.00001 0.00001
O1 0.00219 0.00159 0.00036
O2 -0.01280 -0.00628 -0.00179
O3 0.00278 -0.00322 -0.00361
O4 0.00661 0.00022 0.00360
O5 0.00065 -0.00125 -0.00053
O6 0.01102 -0.00256 -0.01253
O7 -0.00019 0.00053 0.00267
O8 -0.01050 0.00593 0.02102
O9 0.01541 -0.00833 0.02534
O10 -0.00555 0.00241 -0.03303
O11 -0.00015 -0.00057 0.00060
O12 -0.00190 0.00179 0.00460
O13 0.12836 0.07609 -0.03443
O14 -0.00486 -0.00317 0.00172
O15 -0.00096 0.00342 0.00165
O16 -0.00404 0.00369 -0.00345
O17 0.00032 -0.00295 -0.00697
O18 0.01001 0.00456 0.00706
O19 -0.00802 0.00418 -0.00393
O20 0.00820 -0.00553 -0.02068
O21 0.00345 -0.00166 0.00341
O22 -0.01532 0.00798 0.00833
O23 -0.00064 0.00066 -0.00325
O24 0.00367 -0.00375 0.00079
O25 0.03641 -0.00952 0.02840
O26 -0.00880 0.00315 0.03076
O27 0.00000 -0.00151 -0.00212
O28 0.00132 0.00243 0.00274
O29 -0.00552 -0.02985 -0.00515
O30 -0.00570 0.01231 -0.00393
O31 0.07180 -0.01691 -0.01355
O32 -0.02127 -0.00863 0.00252
O33 -0.01632 0.00545 -0.00260
O34 0.01013 -0.01237 -0.01724
O35 0.39097 -0.13556 0.04251
O36 -0.00953 0.00519 0.01794
O37 -0.00442 0.00615 -0.01443
O38 0.00543 0.00601 -0.00152
O39 0.00760 -0.00621 0.01166
O40 -0.00772 0.00838 0.00066
O41 -0.00032 0.00030 -0.00014
O42 -0.00090 0.00996 0.00242
V1 0.00087 -0.00244 0.00133
V2 -0.00524 -0.02169 0.01071
V3 -0.00348 0.01118 -0.00024
V4 0.00142 -0.00481 -0.03754
V5 0.00650 -0.00963 0.00629
V6 0.01490 -0.00336 0.02328
V7 -0.00113 0.00717 0.00625
V8 -0.00288 0.00921 0.00537
V9 0.09515 -0.02480 0.01561
V10 0.06331 0.06347 -0.03590
V11 -0.76958 0.07705 -0.03058
V12 -0.00020 -0.00661 -0.01178
Nb1 -0.01873 -0.00002 -0.01639
Nb2 0.01842 -0.00686 0.04319
Nb3 0.02220 -0.00109 -0.01422
Nb4 0.00590 0.00441 0.00800
Sn1 0.00224 0.00231 -0.00493
Sn2 -0.00051 -0.00609 -0.00439

V11 moved by -0.01500 0.00001 -0.00001
O1 -0.00455 -0.00144 0.00157
O2 -0.00248 0.00115 -0.00356
O3 0.00121 0.00197 -0.00321
O4 0.00608 -0.00119 0.00302
O5 0.00211 -0.00156 -0.00355
O6 -0.00936 0.00001 0.00763
O7 -0.00152 0.00305 0.00275
O8 0.00413 -0.00117 -0.00715
O9 -0.01573 0.01073 -0.02927
O10 0.01647 -0.00569 0.02571
O11 -0.00024 -0.00111 0.00272
O12 -0.00377 0.00104 -0.00120
O13 -0.13597 -0.08778 0.04035
O14 -0.00250 0.01220 -0.00693
O15 -0.00155 -0.00480 0.00361
O16 0.00096 0.00646 -0.00501
O17 0.00346 0.00521 0.00416
O18 0.00193 -0.00725 -0.00132
O19 0.00561 -0.00386 -0.00286
O20 -0.00535 0.00270 0.01268
O21 -0.00670 0.00228 0.00318
O22 0.01104 -0.00745 0.00405
O23 0.00356 -0.00076 0.00291
O24 0.00163 -0.00131 -0.00490
O25 -0.03853 0.00718 -0.02870
O26 0.00095 0.00080 -0.01742
O27 -0.00107 0.00060 0.00019
O28 0.00352 -0.01465 0.00173
O29 -0.00002 0.02248 0.00882
O30 -0.00766 -0.01810 -0.00321
O31 -0.06563 0.02582 0.01363
O32 0.02876 0.01494 0.00340
O33 0.03426 -0.00998 -0.00182
O34 0.00239 0.00370 -0.01173
O35 -0.36971 0.12453 -0.03181
O36 -0.00155 0.00410 0.00619
O37 0.00174 0.00194 -0.00308
O38 -0.00185 -0.00816 -0.00508
O39 -0.00207 0.00107 0.00572
O40 0.00184 -0.00321 -0.00052
O41 0.00160 0.00108 0.00077
O42 0.00274 -0.00553 -0.00021
V1 0.00371 -0.00228 -0.00256
V2 0.02261 0.02515 -0.00454
V3 -0.00088 -0.00031 -0.00334
V4 -0.00669 -0.00203 0.02181
V5 -0.00311 0.00091 -0.00132
V6 -0.00418 0.00821 -0.01605
V7 -0.00065 -0.00427 -0.00603
V8 0.00330 -0.01202 -0.00502
V9 -0.09895 0.02152 -0.01783
V10 -0.07078 -0.06469 0.03830
V11 0.74272 -0.04727 0.01440
V12 -0.00516 0.00009 -0.00171
Nb1 0.01780 -0.00692 0.00976
Nb2 -0.01855 0.00940 -0.03726
Nb3 -0.04345 0.01805 -0.00590
Nb4 0.00307 -0.01985 0.02289
Sn1 -0.00267 0.00073 0.00646
Sn2 0.00371 0.00555 0.00564

V11 moved by 0.00549 0.01396 -0.00002
O1 0.00182 0.01288 0.00585
O2 -0.00718 0.00058 -0.00127
O3 0.00059 -0.01754 -0.00567
O4 0.00674 -0.00099 0.00364
O5 0.00048 0.00061 -0.00349
O6 0.00314 -0.00487 0.00168
O7 -0.00502 0.00266 0.00245
O8 -0.00440 0.00340 0.01280
O9 0.01675 -0.00977 0.03084
O10 0.00584 -0.00106 0.00566
O11 0.00338 -0.00239 0.00602
O12 -0.00390 0.00062 -0.00149
O13 0.11733 0.12947 -0.04008
O14 -0.00717 0.01927 0.00014
O15 0.00023 0.00307 0.00399
O16 -0.00647 -0.00046 -0.00525
O17 0.00416 0.00727 -0.00524
O18 0.00710 -0.00171 0.00146
O19 0.00520 -0.00316 -0.00285
O20 -0.00089 0.00095 0.00236
O21 -0.00186 -0.00157 0.00112
O22 0.00326 0.00371 0.00354
O23 0.00337 0.00174 0.00110
O24 0.00462 -0.00341 0.00376
O25 0.01071 0.04197 -0.02411
O26 -0.00571 0.00307 -0.00192
O27 0.00074 0.00184 -0.00623
O28 0.00456 -0.01625 0.00131
O29 -0.00431 -0.03464 -0.00690
O30 -0.00625 -0.00121 -0.00400
O31 -0.00397 0.35448 0.19046
O32 0.00290 0.00968 0.00188
O33 -0.02654 0.00780 -0.00373
O34 -0.00798 -0.01302 0.00592
O35 0.01608 0.05584 0.00961
O36 -0.00074 -0.00474 0.00029
O37 0.00753 -0.00769 0.00759
O38 0.00836 -0.00863 -0.00323
O39 -0.01009 -0.00402 -0.00783
O40 0.00103 0.00762 0.00179
O41 -0.00640 -0.00708 0.00271
O42 0.00082 -0.00345 0.00144
V1 0.00073 -0.01658 0.00339
V2 -0.00279 0.01552 -0.00158
V3 0.00605 0.01397 0.01586
V4 0.00156 -0.01417 -0.00661
V5 -0.00149 0.00527 -0.01197
V6 0.00570 0.00270 -0.00576
V7 0.00358 0.00627 0.00119
V8 0.01390 0.07817 0.00495
V9 0.01342 -0.00984 0.00334
V10 0.08120 0.07614 -0.04266
V11 -0.20823 -0.67898 -0.10838
V12 -0.00537 0.00401 0.00057
Nb1 -0.01993 0.00686 -0.02810
Nb2 -0.01523 -0.01218 -0.00319
Nb3 -0.01892 0.00482 -0.00929
Nb4 0.02092 -0.00962 -0.00471
Sn1 -0.00008 -0.00268 -0.00196
Sn2 -0.00284 0.00942 0.00874

V11 moved by -0.00549 -0.01396 0.00002
O1 -0.00430 -0.01285 -0.00410
O2 -0.00765 -0.00538 -0.00411
O3 0.00343 0.01665 -0.00115
O4 0.00590 -0.00010 0.00293
O5 0.00234 -0.00340 -0.00071
O6 -0.00157 0.00235 -0.00678
O7 0.00341 0.00105 0.00299
O8 -0.00151 0.00117 0.00019
O9 -0.01775 0.01250 -0.03600
O10 0.00573 -0.00238 -0.01019
O11 -0.00384 0.00073 -0.00280
O12 -0.00173 0.00212 0.00504
O13 -0.13118 -0.14271 0.04781
O14 -0.00035 -0.00930 -0.00540
O15 -0.00274 -0.00471 0.00124
O16 0.00336 0.01069 -0.00316
O17 -0.00033 -0.00504 0.00258
O18 0.00443 -0.00135 0.00422
O19 -0.00773 0.00336 -0.00395
O20 0.00339 -0.00361 -0.00958
O21 -0.00144 0.00218 0.00557
O22 -0.00773 -0.00302 0.00891
O23 -0.00056 -0.00182 -0.00157
O24 0.00066 -0.00158 -0.00794
O25 -0.01390 -0.04425 0.02578
O26 -0.00231 0.00087 0.01268
O27 -0.00203 -0.00282 0.00425
O28 0.00027 0.00423 0.00319
O29 -0.00165 0.02593 0.01043
O30 -0.00709 -0.00415 -0.00333
O31 0.00428 -0.32182 -0.17463
O32 0.00476 -0.00385 0.00411
O33 0.04310 -0.01211 -0.00089
O34 0.02015 0.00396 -0.03486
O35 -0.02659 -0.05146 -0.00248
O36 -0.01036 0.01405 0.02423
O37 -0.01072 0.01599 -0.02587
O38 -0.00508 0.00653 -0.00313
O39 0.01618 -0.00145 0.02586
O40 -0.00668 -0.00257 -0.00184
O41 0.00790 0.00857 -0.00211
O42 0.00120 0.00707 0.00065
V1 0.00399 0.01189 -0.00421
V2 0.02050 -0.01222 0.00769
V3 -0.01035 -0.00327 -0.01979
V4 -0.00633 0.00690 -0.00738
V5 0.00481 -0.01386 0.01728
V6 0.00408 0.00280 0.01155
V7 -0.00552 -0.00345 -0.00111
V8 -0.01344 -0.08008 -0.00466
V9 -0.01819 0.00700 -0.00563
V10 -0.08883 -0.07706 0.04636
V11 0.23011 0.67077 0.07651
V12 -0.00010 -0.01001 -0.01401
Nb1 0.01951 -0.01402 0.02275
Nb2 0.01452 0.01493 0.00844
Nb3 -0.00266 0.01221 -0.01114
Nb4 -0.01150 -0.00661 0.03526
Sn1 -0.00061 0.00556 0.00379
Sn2 0.00636 -0.00973 -0.00785

V11 moved by 0.00575 -0.00143 0.01378
O1 -0.00065 -0.00257 -0.01139
O2 -0.00728 -0.00255 -0.00452
O3 0.00124 -0.00373 -0.00625
O4 0.00703 0.00002 0.00255
O5 0.00092 -0.00089 -0.00494
O6 0.00210 0.00124 -0.00632
O7 -0.00551 0.00311 0.00109
O8 -0.00342 0.00215 0.00437
O9 -0.00079 0.00247 -0.00478
O10 -0.00337 0.00224 -0.02720
O11 -0.00706 0.00125 -0.00989
O12 -0.00376 0.00173 -0.00324
O13 0.00869 -0.00978 0.03400
O14 0.00033 -0.00076 -0.00213
O15 -0.00321 0.03512 0.00351
O16 -0.00175 0.00528 -0.00396
O17 -0.01069 -0.02572 -0.01042
O18 0.01368 0.00043 0.00346
O19 -0.00745 0.00461 -0.00307
O20 0.01317 -0.00957 -0.04127
O21 0.00460 -0.00356 0.00344
O22 -0.03158 0.01364 0.03277
O23 -0.02149 0.00673 -0.02551
O24 0.00464 -0.00234 -0.00293
O25 -0.01685 -0.02875 0.21525
O26 -0.00574 0.00193 0.02463
O27 0.00138 0.00157 -0.00755
O28 0.00114 0.00203 0.00380
O29 -0.00125 -0.00092 0.00311
O30 -0.00466 0.00555 -0.00300
O31 0.01483 0.12649 0.12004
O32 -0.01065 -0.00614 0.00467
O33 0.01290 -0.00308 -0.00144
O34 0.00581 -0.00120 -0.00328
O35 0.19551 -0.06947 0.06682
O36 -0.00135 0.00105 0.00501
O37 0.00601 -0.00083 0.00779
O38 0.00465 0.00089 0.00456
O39 -0.00270 -0.00252 0.00022
O40 0.00164 0.00176 0.00581
O41 -0.00141 -0.00060 0.00132
O42 0.00163 -0.00036 -0.00027
V1 0.00541 -0.00066 0.03299
V2 0.00413 -0.01479 -0.00141
V3 0.00345 0.00784 0.01046
V4 -0.01265 0.00096 -0.01992
V5 0.00475 -0.02322 -0.01671
V6 0.00238 0.00345 0.03483
V7 0.00063 0.01909 0.01482
V8 0.00381 0.02313 -0.00664
V9 0.04242 -0.01075 0.00454
V10 -0.01502 -0.00869 0.00311
V11 -0.31838 0.00831 -0.51277
V12 -0.00541 -0.00103 0.00100
Nb1 0.00439 -0.00798 0.01018
Nb2 0.12757 -0.03611 0.09887
Nb3 0.00881 0.00475 -0.03460
Nb4 -0.00419 -0.01072 0.01337
Sn1 -0.00051 0.00033 0.00383
Sn2 -0.00088 0.00013 -0.00083

V11 moved by -0.00575 0.00143 -0.01378
O1 -0.00160 0.00300 0.01313
O2 -0.00800 -0.00255 -0.00077
O3 0.00276 0.00245 -0.00055
O4 0.00566 -0.00100 0.00409
O5 0.00201 -0.00196 0.00086
O6 -0.00051 -0.00375 0.00162
O7 0.00377 0.00048 0.00437
O8 -0.00282 0.00260 0.00937
O9 0.00064 -0.00016 0.00112
O10 0.01448 -0.00561 0.02069
O11 0.00677 -0.00292 0.01334
O12 -0.00189 0.00107 0.00670
O13 -0.00811 0.00795 -0.03358
O14 -0.00779 0.01001 -0.00322
O15 0.00084 -0.03722 0.00175
O16 -0.00132 0.00488 -0.00453
O17 0.01484 0.02856 0.00776
O18 -0.00200 -0.00320 0.00220
O19 0.00517 -0.00440 -0.00374
O20 -0.01047 0.00688 0.03411
O21 -0.00797 0.00427 0.00313
O22 0.02797 -0.01330 -0.02127
O23 0.02484 -0.00694 0.02552
O24 0.00060 -0.00272 -0.00127
O25 0.01257 0.03125 -0.23797
O26 -0.00205 0.00196 -0.01197
O27 -0.00268 -0.00267 0.00566
O28 0.00372 -0.01431 0.00067
O29 -0.00441 -0.00677 0.00052
O30 -0.00884 -0.01147 -0.00414
O31 -0.01052 -0.11100 -0.12138
O32 0.01862 0.01275 0.00125
O33 0.00454 -0.00143 -0.00286
O34 0.00660 -0.00746 -0.02595
O35 -0.19747 0.07072 -0.06313
O36 -0.00976 0.00817 0.01923
O37 -0.00881 0.00895 -0.02556
O38 -0.00107 -0.00329 -0.01126
O39 0.00831 -0.00274 0.01734
O40 -0.00757 0.00351 -0.00557
O41 0.00272 0.00199 -0.00072
O42 0.00021 0.00476 0.00251
V1 -0.00092 -0.00393 -0.03427
V2 0.01327 0.01851 0.00736
V3 -0.00765 0.00321 -0.01425
V4 0.00757 -0.00781 0.00490
V5 -0.00144 0.01496 0.02202
V6 0.00839 0.00138 -0.02844
V7 -0.00244 -0.01658 -0.01479
V8 -0.00348 -0.02585 0.00678
V9 -0.04673 0.00781 -0.00760
V10 0.00872 0.00882 -0.00150
V11 0.31309 -0.01434 0.53665
V12 0.00004 -0.00542 -0.01456
Nb1 -0.00567 0.00083 -0.01704
Nb2 -0.13182 0.03973 -0.09523
Nb3 -0.03041 0.01206 0.01481
Nb4 0.01341 -0.00482 0.01777
Sn1 0.00000 0.00270 -0.00243
Sn2 0.00413 -0.00060 0.00224

V12 moved by 0.01500 -0.00001 0.00001
O1 -0.00335 -0.00363 0.00004
O2 -0.00761 -0.00281 -0.00211
O3 -0.00659 0.00068 -0.00128
O4 0.30312 0.12657 0.03320
O5 0.02493 -0.01209 0.00415
O6 -0.00679 0.00190 0.00231
O7 -0.02778 0.00585 -0.00008
O8 -0.00674 0.00174 0.00882
O9 -0.00991 -0.00301 -0.00202
O10 0.00395 0.00044 -0.00878
O11 -0.00740 0.00220 0.00654
O12 0.13137 -0.05352 0.12174
O13 -0.00187 -0.00366 0.00183
O14 -0.00275 -0.00091 -0.00298
O15 -0.00098 0.00688 0.00452
O16 0.00796 0.01530 -0.01029
O17 0.00154 0.00235 -0.00018
O18 0.00011 -0.01264 -0.00156
O19 -0.00705 0.00202 -0.00771
O20 -0.00325 0.00181 0.00460
O21 0.00918 -0.00223 0.00776
O22 0.00156 -0.00059 0.00108
O23 0.00154 0.00095 0.00106
O24 0.00357 -0.01286 0.02654
O25 0.00166 -0.00172 0.00377
O26 -0.00493 0.00178 0.00277
O27 0.00006 0.00860 -0.00327
O28 -0.00061 -0.00231 -0.00265
O29 -0.00595 -0.01038 0.00455
O30 -0.00813 -0.00002 -0.00829
O31 0.00245 0.01303 0.00351
O32 -0.00090 -0.00079 0.00210
O33 0.01512 -0.00718 -0.00138
O34 -0.00063 -0.00086 -0.00238
O35 -0.00950 0.00377 0.00196
O36 0.19301 -0.04749 -0.17204
O37 0.00428 0.00313 0.00150
O38 0.00014 -0.00003 -0.00983
O39 -0.00885 0.00242 0.00106
O40 -0.00849 -0.00629 -0.02080
O41 -0.00612 -0.00459 0.00390
O42 0.04425 -0.03176 -0.00366
V1 -0.00960 -0.00929 0.00177
V2 0.02073 -0.00693 0.01410
V3 0.02862 -0.01184 0.00387
V4 0.00435 0.00390 -0.00422
V5 0.00793 -0.00612 -0.00452
V6 0.01243 -0.01567 0.00067
V7 0.00656 0.00078 -0.01428
V8 0.02332 -0.01679 -0.04514
V9 -0.00364 -0.00033 0.00337
V10 -0.00215 0.01539 -0.00416
V11 0.00197 -0.00282 -0.00755
V12 -0.72522 -0.01453 0.04120
Nb1 0.02628 -0.00071 -0.00502
Nb2 -0.00317 -0.00428 -0.00099
Nb3 -0.00320 0.01036 0.00671
Nb4 -0.00686 -0.00573 -0.00290
Sn1 0.02942 0.07732 -0.01172
Sn2 -0.01138 0.00723 0.04079

V12 moved by -0.01500 0.00001 -0.00001
O1 0.00093 0.00371 0.00182
O2 -0.00692 -0.00168 -0.00324
O3 0.01044 -0.00192 -0.00555
O4 -0.31218 -0.14190 -0.02963
O5 -0.02210 0.00936 -0.00834
O6 0.00852 -0.00455 -0.00735
O7 0.02615 -0.00199 0.00548
O8 0.00093 0.00274 0.00407
O9 0.00914 0.00533 -0.00245
O10 0.00744 -0.00367 0.00407
O11 0.00707 -0.00400 -0.00349
O12 -0.13569 0.05322 -0.11209
O13 0.00222 0.00140 -0.00024
O14 -0.00475 0.01077 -0.00224
O15 -0.00152 -0.00852 0.00074
O16 -0.01113 -0.00528 0.00200
O17 0.00235 0.00004 -0.00257
O18 0.01151 0.00969 0.00730
O19 0.00492 -0.00191 0.00100
O20 0.00538 -0.00426 -0.01113
O21 -0.01275 0.00288 -0.00125
O22 -0.00599 0.00128 0.01125
O23 0.00148 -0.00106 -0.00131
O24 0.00167 0.00804 -0.03089
O25 -0.00357 -0.00023 -0.00294
O26 -0.00319 0.00208 0.00788
O27 -0.00114 -0.00933 0.00124
O28 0.00549 -0.00975 0.00725
O29 0.00025 0.00316 -0.00062
O30 -0.00495 -0.00498 0.00103
O31 0.00250 -0.00272 -0.00372
O32 0.00829 0.00629 0.00397
O33 0.00099 0.00296 -0.00317
O34 0.01292 -0.00769 -0.02642
O35 0.00019 0.00020 0.00427
O36 -0.19883 0.05268 0.18389
O37 -0.00697 0.00497 -0.01894
O38 0.00348 -0.00233 0.00370
O39 0.01435 -0.00759 0.01638
O40 0.00269 0.01157 0.02073
O41 0.00747 0.00597 -0.00330
O42 -0.04237 0.03599 0.00577
V1 0.01417 0.00447 -0.00275
V2 -0.00377 0.01035 -0.00849
V3 -0.03284 0.02233 -0.00749
V4 -0.00917 -0.01116 -0.00973
V5 -0.00475 -0.00231 0.00949
V6 -0.00246 0.02015 0.00476
V7 -0.00835 0.00213 0.01472
V8 -0.02285 0.01437 0.04529
V9 -0.00005 -0.00255 -0.00563
V10 -0.00417 -0.01615 0.00631
V11 -0.00314 0.00433 0.00067
V12 0.73553 0.03165 -0.04549
Nb1 -0.02707 -0.00582 -0.00064
Nb2 0.00179 0.00697 0.00557
Nb3 -0.01804 0.00654 -0.02709
Nb4 0.01618 -0.01024 0.03378
Sn1 -0.03041 -0.07644 0.01377
Sn2 0.01474 -0.00760 -0.04006

V12 moved by 0.00549 0.01396 -0.00002
O1 -0.00115 -0.00975 -0.00247
O2 -0.03483 -0.03114 -0.00511
O3 0.00110 0.00674 -0.00204
O4 0.24931 0.16940 0.03255
O5 0.02065 -0.02311 0.00473
O6 -0.00146 0.00088 -0.00282
O7 -0.01294 -0.00265 0.00169
O8 -0.00464 0.00198 0.00486
O9 -0.01184 0.00136 -0.00304
O10 0.01617 -0.01343 0.02700
O11 -0.00050 0.00399 0.00161
O12 -0.00190 0.05456 -0.03187
O13 -0.00307 -0.00429 0.00205
O14 -0.00352 -0.00172 -0.00374
O15 -0.00141 -0.00713 0.00123
O16 -0.00002 0.00614 -0.00274
O17 0.00426 0.00689 -0.00119
O18 0.00356 0.00327 0.00057
O19 0.00247 -0.00053 -0.00187
O20 0.02252 -0.01508 -0.03768
O21 -0.00579 0.00633 0.00487
O22 0.00391 -0.00270 -0.00168
O23 0.00912 -0.00355 0.00779
O24 -0.00057 -0.01330 0.01464
O25 -0.00134 -0.00139 -0.00160
O26 -0.00480 0.00196 0.00194
O27 0.00608 0.00112 -0.00324
O28 -0.00054 -0.00042 -0.00145
O29 -0.00255 0.00263 0.00397
O30 0.00175 0.00635 -0.00188
O31 0.00314 -0.00055 -0.00367
O32 -0.00222 -0.00543 0.00421
O33 -0.00189 -0.00205 0.00070
O34 0.00335 -0.00385 -0.01019
O35 0.00273 -0.00043 0.00523
O36 0.01801 0.05266 0.01244
O37 -0.00063 0.00440 -0.00869
O38 0.00227 0.00002 -0.00143
O39 0.00078 -0.00151 0.00565
O40 -0.01086 -0.00744 -0.01708
O41 0.00038 0.00129 0.00088
O42 -0.01330 0.18106 0.01072
V1 -0.02149 0.01586 -0.00376
V2 0.00550 -0.01249 0.00556
V3 0.00087 -0.00109 0.00027
V4 0.00230 0.00001 -0.00091
V5 0.00038 -0.00151 0.00292
V6 -0.01251 0.13213 0.01661
V7 0.00039 -0.00887 -0.00254
V8 0.00174 -0.00273 -0.00158
V9 -0.00130 0.00102 -0.01566
V10 0.00885 -0.00209 -0.00748
V11 -0.00314 0.00782 -0.00073
V12 -0.27716 -0.59777 -0.01354
Nb1 0.01519 -0.00683 0.00127
Nb2 -0.01930 0.01295 0.02504
Nb3 -0.00236 0.01389 0.00548
Nb4 0.00304 -0.00042 0.00380
Sn1 0.04854 0.09774 -0.01022
Sn2 0.00067 -0.00923 -0.00843

V12 moved by -0.00549 -0.01396 0.00002
O1 -0.00125 0.01001 0.00434
O2 0.02018 0.02634 -0.00027
O3 0.00298 -0.00779 -0.00482
O4 -0.25751 -0.17809 -0.02858
O5 -0.01815 0.02082 -0.00907
O6 0.00308 -0.00344 -0.00219
O7 0.01142 0.00633 0.00374
O8 -0.00118 0.00257 0.00798
O9 0.01078 0.00120 -0.00170
O10 -0.00465 0.00996 -0.03105
O11 0.00014 -0.00565 0.00151
O12 -0.00496 -0.05011 0.03525
O13 0.00342 0.00205 -0.00047
O14 -0.00401 0.01165 -0.00149
O15 -0.00111 0.00518 0.00396
O16 -0.00319 0.00384 -0.00556
O17 -0.00031 -0.00429 -0.00151
O18 0.00793 -0.00609 0.00513
O19 -0.00455 0.00059 -0.00479
O20 -0.02008 0.01238 0.03067
O21 0.00214 -0.00557 0.00175
O22 -0.00823 0.00335 0.01390
O23 -0.00608 0.00343 -0.00809
O24 0.00583 0.00837 -0.01910
O25 -0.00045 -0.00061 0.00261
O26 -0.00330 0.00199 0.00831
O27 -0.00739 -0.00224 0.00136
O28 0.00541 -0.01174 0.00597
O29 -0.00317 -0.00964 -0.00003
O30 -0.01491 -0.01130 -0.00543
O31 0.00189 0.01078 0.00340
O32 0.00977 0.01105 0.00179
O33 0.01715 -0.00194 -0.00538
O34 0.00902 -0.00487 -0.01882
O35 -0.01133 0.00421 0.00125
O36 -0.03051 -0.04289 0.01191
O37 -0.00219 0.00380 -0.00912
O38 0.00131 -0.00230 -0.00469
O39 0.00495 -0.00382 0.01200
O40 0.00515 0.01262 0.01722
O41 0.00102 0.00013 -0.00028
O42 0.01074 -0.15990 -0.00682
V1 0.02667 -0.02071 0.00270
V2 0.01172 0.01580 0.00021
V3 -0.00537 0.01196 -0.00409
V4 -0.00687 -0.00740 -0.01280
V5 0.00275 -0.00675 0.00227
V6 0.02167 -0.12503 -0.01100
V7 -0.00215 0.01150 0.00279
V8 -0.00160 0.00093 0.00249
V9 -0.00240 -0.00397 0.01331
V10 -0.01462 0.00087 0.00972
V11 0.00162 -0.00613 -0.00627
V12 0.30112 0.57859 0.00056
Nb1 -0.01579 -0.00033 -0.00677
Nb2 0.01762 -0.01001 -0.02015
Nb3 -0.01926 0.00319 -0.02592
Nb4 0.00630 -0.01552 0.02723
Sn1 -0.05003 -0.09607 0.01225
Sn2 0.00285 0.00873 0.00864

V12 moved by 0.00575 -0.00143 0.01378
O1 -0.00144 0.00187 0.00317
O2 -0.00591 -0.00135 -0.00090
O3 -0.00093 0.00466 0.00358
O4 0.12979 0.04870 0.06763
O5 0.01037 -0.00048 0.00461
O6 -0.00395 0.00123 0.00409
O7 -0.00963 0.00241 0.00298
O8 -0.00804 0.00312 0.01528
O9 0.00623 0.00060 0.00712
O10 0.00554 -0.00097 0.00041
O11 0.00334 -0.00181 0.01404
O12 0.18456 -0.12025 0.32826
O13 0.00126 -0.00045 0.00007
O14 -0.00289 -0.00047 -0.00319
O15 -0.00133 0.00404 0.00278
O16 0.01354 0.02357 -0.01647
O17 0.00058 -0.00730 -0.00390
O18 -0.01085 -0.02548 -0.00669
O19 -0.02239 0.00706 -0.01468
O20 -0.00207 0.00001 0.00194
O21 0.03262 -0.01151 -0.00382
O22 0.00058 -0.00110 -0.00013
O23 0.00037 0.00147 0.00120
O24 0.00491 -0.00592 0.01605
O25 -0.00348 -0.00014 -0.00564
O26 -0.00683 0.00289 -0.00755
O27 -0.00613 -0.00174 0.00533
O28 -0.00005 -0.00626 -0.00171
O29 0.00122 0.00613 0.00027
O30 -0.01648 -0.00002 -0.01055
O31 0.00238 -0.00669 -0.00516
O32 0.00077 0.00057 0.00135
O33 0.00467 0.00073 -0.00464
O34 0.01267 -0.00652 -0.02427
O35 0.00061 0.00029 0.00271
O36 -0.08681 0.03999 0.19899
O37 -0.00458 0.00578 -0.02620
O38 -0.00147 0.00002 -0.01707
O39 0.01030 -0.00602 0.01075
O40 -0.00673 -0.00086 -0.00811
O41 0.00403 0.00419 -0.00179
O42 0.01756 -0.02293 0.03611
V1 0.00540 -0.01277 -0.00815
V2 0.02743 -0.00134 0.01583
V3 0.00281 0.00355 -0.01824
V4 0.01691 0.00613 0.00047
V5 0.01436 -0.01546 0.01668
V6 0.00677 -0.00490 -0.00364
V7 -0.02058 0.01187 -0.00748
V8 -0.02112 0.01356 0.04796
V9 -0.00103 -0.00378 0.00604
V10 -0.00895 -0.01097 -0.00199
V11 -0.00403 0.00740 0.00498
V12 -0.25115 0.03329 -0.71396
Nb1 -0.00057 -0.00416 -0.02359
Nb2 0.00382 0.00236 0.00568
Nb3 -0.00485 0.01215 0.00366
Nb4 -0.01713 -0.01284 0.01435
Sn1 0.00714 0.03160 -0.01308
Sn2 -0.00116 0.01318 0.10820

V12 moved by -0.00575 0.00143 -0.01378
O1 -0.00098 -0.00173 -0.00128
O2 -0.00870 -0.00319 -0.00441
O3 0.00485 -0.00574 -0.01029
O4 -0.11985 -0.05310 -0.05925
O5 -0.00726 -0.00228 -0.00863
O6 0.00573 -0.00387 -0.00927
O7 0.00757 0.00140 0.00239
O8 0.00205 0.00144 -0.00211
O9 -0.00683 0.00187 -0.01167
O10 0.00583 -0.00231 -0.00525
O11 -0.00372 0.00008 -0.01057
O12 -0.17371 0.11117 -0.29737
O13 -0.00084 -0.00176 0.00147
O14 -0.00460 0.01019 -0.00203
O15 -0.00116 -0.00547 0.00254
O16 -0.01622 -0.01307 0.00789
O17 0.00330 0.00966 0.00116
O18 0.02206 0.02202 0.01218
O19 0.01974 -0.00683 0.00766
O20 0.00417 -0.00243 -0.00837
O21 -0.03537 0.01192 0.01025
O22 -0.00493 0.00178 0.01234
O23 0.00267 -0.00155 -0.00135
O24 0.00043 0.00085 -0.01973
O25 0.00157 -0.00180 0.00642
O26 -0.00130 0.00098 0.01815
O27 0.00488 0.00087 -0.00719
O28 0.00492 -0.00563 0.00622
O29 -0.00693 -0.01329 0.00363
O30 0.00359 -0.00508 0.00334
O31 0.00257 0.01695 0.00490
O32 0.00662 0.00495 0.00466
O33 0.01135 -0.00495 0.00002
O34 -0.00032 -0.00205 -0.00465
O35 -0.00986 0.00364 0.00356
O36 0.08303 -0.03368 -0.17950
O37 0.00185 0.00233 0.00870
O38 0.00507 -0.00236 0.01072
O39 -0.00471 0.00079 0.00658
O40 0.00083 0.00604 0.00769
O41 -0.00280 -0.00292 0.00247
O42 -0.01508 0.02657 -0.03312
V1 -0.00079 0.00783 0.00694
V2 -0.01060 0.00455 -0.00987
V3 -0.00690 0.00700 0.01442
V4 -0.02126 -0.01311 -0.01447
V5 -0.01079 0.00684 -0.01174
V6 0.00345 0.00928 0.00919
V7 0.01849 -0.00879 0.00736
V8 0.02180 -0.01595 -0.04713
V9 -0.00265 0.00100 -0.00820
V10 0.00271 0.01009 0.00437
V11 0.00276 -0.00587 -0.01178
V12 0.22390 -0.02063 0.67249
Nb1 -0.00030 -0.00262 0.01766
Nb2 -0.00523 0.00021 -0.00111
Nb3 -0.01635 0.00461 -0.02367
Nb4 0.02580 -0.00322 0.01628
Sn1 -0.00772 -0.02860 0.01478
Sn2 0.00419 -0.01302 -0.10447

Nb1 moved by 0.01500 -0.00001 0.00001
O1 0.02383 -0.00247 -0.01671
O2 -0.01619 -0.00141 -0.00114
O3 0.02645 -0.00081 -0.02013
O4 -0.00301 -0.00178 0.00406
O5 0.01629 -0.00705 -0.00215
O6 0.02557 -0.00655 -0.01680
O7 0.01257 -0.00272 0.00301
O8 0.01174 -0.00157 -0.00129
O9 0.11450 -0.01470 -0.00828
O10 0.00018 -0.00327 0.00102
O11 0.03424 0.00201 -0.05623
O12 -0.00791 -0.00151 0.00741
O13 0.03612 0.02828 -0.01852
O14 -0.00822 0.02949 0.00055
O15 -0.00266 -0.00381 0.00304
O16 0.00386 0.01360 -0.00351
O17 -0.00240 -0.04000 -0.01810
O18 -0.01465 -0.01693 0.00614
O19 0.00349 -0.00429 0.00000
O20 -0.00876 -0.00307 0.00435
O21 -0.03927 0.01485 -0.00324
O22 0.00006 -0.00163 -0.00047
O23 -0.00048 -0.00092 -0.00699
O24 0.00169 0.00169 -0.00446
O25 -0.01075 0.00151 -0.01326
O26 0.00111 -0.00139 0.01828
O27 -0.02510 -0.02490 0.01128
O28 -0.00172 0.02130 0.00613
O29 -0.00531 -0.03655 -0.01873
O30 -0.02883 -0.01923 -0.00054
O31 0.00261 0.00932 0.00118
O32 0.01005 0.01104 0.00289
O33 -0.02989 0.01351 -0.01004
O34 0.00699 -0.00521 -0.02058
O35 0.00016 -0.00215 0.00581
O36 -0.01736 0.00186 0.02021
O37 -0.00930 0.00760 -0.02256
O38 0.00694 -0.00481 0.01514
O39 0.00461 -0.00456 0.00607
O40 -0.00410 0.00706 -0.00405
O41 0.03434 0.02931 -0.01879
O42 -0.00919 0.00250 0.00345
V1 0.00165 0.04932 0.01694
V2 0.05167 -0.01581 -0.06439
V3 -0.00369 0.05152 0.01172
V4 0.03420 -0.01950 -0.06130
V5 -0.01382 -0.01460 0.01598
V6 0.03128 0.00534 -0.00686
V7 0.02094 -0.01629 0.12798
V8 0.01224 0.01139 0.00807
V9 0.01820 0.00262 -0.00659
V10 0.02540 -0.02607 0.13443
V11 -0.01919 -0.01333 0.00797
V12 0.02407 0.00301 -0.01748
Nb1 -0.33611 0.01566 -0.00992
Nb2 0.01948 0.02448 0.01024
Nb3 -0.01530 -0.01307 -0.00458
Nb4 0.00187 -0.02718 0.01915
Sn1 -0.01006 -0.00280 -0.00302
Sn2 0.02485 0.00361 -0.01184

Nb1 moved by -0.01500 0.00001 -0.00001
O1 -0.02680 0.00237 0.01836
O2 0.00127 -0.00356 -0.00422
O3 -0.02234 -0.00028 0.01302
O4 0.01566 0.00089 0.00255
O5 -0.01353 0.00429 -0.00198
O6 -0.02381 0.00340 0.00943
O7 -0.01407 0.00630 0.00243
O8 -0.01817 0.00679 0.01635
O9 -0.12709 0.02097 -0.00463
O10 0.01118 -0.00025 -0.00563
O11 -0.03001 -0.00484 0.06147
O12 0.00222 0.00433 -0.00405
O13 -0.03558 -0.03040 0.02008
O14 0.00064 -0.01948 -0.00577
O15 0.00017 0.00203 0.00219
O16 -0.00687 -0.00332 -0.00495
O17 0.00629 0.04223 0.01519
O18 0.02586 0.01371 -0.00047
O19 -0.00568 0.00436 -0.00679
O20 0.01121 0.00034 -0.01149
O21 0.03562 -0.01409 0.00974
O22 -0.00416 0.00219 0.01236
O23 0.00367 0.00072 0.00696
O24 0.00356 -0.00665 0.00022
O25 0.00888 -0.00353 0.01411
O26 -0.00897 0.00534 -0.00710
O27 0.02373 0.02379 -0.01314
O28 0.00660 -0.03352 -0.00164
O29 -0.00054 0.02886 0.02252
O30 0.01547 0.01384 -0.00675
O31 0.00248 0.00111 -0.00138
O32 -0.00219 -0.00478 0.00300
O33 0.04523 -0.01745 0.00536
O34 0.00526 -0.00344 -0.00837
O35 -0.00905 0.00604 0.00070
O36 0.00634 0.00744 0.00393
O37 0.00658 0.00058 0.00482
O38 -0.00343 0.00256 -0.02171
O39 0.00085 -0.00061 0.01131
O40 -0.00165 -0.00196 0.00417
O41 -0.03269 -0.02767 0.01920
O42 0.01115 0.00123 -0.00130
V1 0.00290 -0.05397 -0.01814
V2 -0.03440 0.01923 0.07036
V3 -0.00046 -0.04014 -0.01515
V4 -0.03842 0.01222 0.04658
V5 0.01684 0.00610 -0.01080
V6 -0.02130 0.00025 0.01255
V7 -0.02236 0.01864 -0.12567
V8 -0.01148 -0.01366 -0.00793
V9 -0.02189 -0.00583 0.00418
V10 -0.03142 0.02539 -0.13247
V11 0.01772 0.01487 -0.01497
V12 -0.02954 -0.00932 0.00411
Nb1 0.34303 -0.02520 0.01040
Nb2 -0.02128 -0.02126 -0.00510
Nb3 -0.00660 0.02997 -0.01565
Nb4 0.00731 0.01107 0.01175
Sn1 0.00936 0.00565 0.00465
Sn2 -0.02131 -0.00386 0.01316

Nb1 moved by 0.00549 0.01396 -0.00002
O1 0.03150 -0.00897 -0.05692
O2 -0.00384 -0.00433 -0.00112
O3 0.03702 0.02482 -0.06608
O4 0.00830 -0.00375 0.00468
O5 0.03852 -0.02284 -0.00106
O6 0.01060 0.01311 -0.00644
O7 0.03686 -0.02072 0.00368
O8 0.00328 0.01827 0.01022
O9 0.01716 0.01595 -0.00097
O10 0.00215 -0.00377 0.00197
O11 0.00631 0.01111 -0.00338
O12 -0.00709 -0.00102 0.00556
O13 0.00898 0.00642 -0.00026
O14 -0.00107 -0.00014 -0.00497
O15 -0.00504 -0.01209 0.00182
O16 -0.00043 0.00363 -0.00586
O17 -0.00035 0.00500 -0.00318
O18 0.00973 0.00253 0.00266
O19 0.00018 -0.00104 -0.00094
O20 -0.00683 -0.00122 -0.00081
O21 -0.00738 0.00342 0.00250
O22 0.00091 -0.00220 -0.00384
O23 -0.02144 0.00190 -0.03691
O24 0.00798 -0.00487 0.00049
O25 -0.00608 0.00043 -0.00661
O26 -0.00558 0.00342 -0.00224
O27 -0.08551 -0.08269 0.03877
O28 0.00490 -0.00955 -0.00020
O29 -0.00331 0.00308 0.00126
O30 -0.00312 0.00167 -0.00406
O31 -0.00010 -0.00454 -0.00046
O32 0.00500 0.00086 0.00087
O33 0.00031 0.00143 -0.00370
O34 0.00779 -0.00631 -0.02139
O35 -0.00300 0.00070 0.00522
O36 -0.01404 0.00438 0.01412
O37 -0.00259 0.00359 -0.01145
O38 0.00070 0.00025 -0.00802
O39 -0.01442 -0.00297 -0.02426
O40 0.00215 0.00025 0.00029
O41 0.00757 0.00701 -0.00017
O42 -0.00273 0.01124 0.00259
V1 0.03316 0.17287 0.06275
V2 -0.00009 -0.00432 0.01184
V3 0.02800 0.18127 0.06148
V4 -0.01349 -0.00717 0.00808
V5 -0.00210 0.00101 -0.00044
V6 0.01425 0.00014 -0.00381
V7 -0.00054 -0.01389 0.01205
V8 0.01818 0.00212 0.01475
V9 0.00223 -0.00251 0.00055
V10 -0.00295 -0.01904 0.01319
V11 -0.00424 0.00462 -0.00429
V12 0.00928 -0.00487 -0.01268
Nb1 -0.10569 -0.29585 -0.02233
Nb2 0.02842 0.00437 0.02419
Nb3 -0.01896 0.01374 0.00083
Nb4 -0.00247 -0.00221 0.02316
Sn1 -0.04253 0.02046 -0.01089
Sn2 0.00559 -0.00220 0.00013

Nb1 moved by -0.00549 -0.01396 0.00002
O1 -0.02979 0.01962 0.05683
O2 -0.01110 -0.00046 -0.00422
O3 -0.03743 -0.04176 0.06180
O4 0.00440 0.00274 0.00191
O5 -0.03546 0.01989 -0.00317
O6 -0.00963 -0.01569 0.00268
O7 -0.03864 0.02448 0.00184
O8 -0.00875 -0.01422 0.00161
O9 -0.01657 -0.01366 -0.00308
O10 0.00922 0.00044 -0.00637
O11 -0.00800 -0.01271 0.00587
O12 0.00151 0.00374 -0.00225
O13 -0.00826 -0.00836 0.00167
O14 -0.00651 0.01034 -0.00022
O15 0.00253 0.01046 0.00335
O16 -0.00257 0.00656 -0.00261
O17 0.00427 -0.00231 0.00044
O18 0.00159 -0.00570 0.00305
O19 -0.00235 0.00112 -0.00588
O20 0.00915 -0.00135 -0.00624
O21 0.00405 -0.00280 0.00406
O22 -0.00516 0.00283 0.01584
O23 0.02448 -0.00210 0.03649
O24 -0.00273 -0.00012 -0.00475
O25 0.00410 -0.00234 0.00730
O26 -0.00246 0.00048 0.01309
O27 0.08411 0.08158 -0.04061
O28 0.00004 -0.00293 0.00462
O29 -0.00236 -0.01036 0.00250
O30 -0.00988 -0.00666 -0.00331
O31 0.00501 0.01474 0.00034
O32 0.00246 0.00487 0.00516
O33 0.01538 -0.00548 -0.00088
O34 0.00442 -0.00221 -0.00726
O35 -0.00619 0.00328 0.00114
O36 0.00320 0.00469 0.00972
O37 -0.00002 0.00444 -0.00593
O38 0.00284 -0.00257 0.00153
O39 0.01965 -0.00203 0.04138
O40 -0.00795 0.00492 -0.00021
O41 -0.00638 -0.00577 0.00083
O42 0.00468 -0.00760 -0.00046
V1 -0.02849 -0.17505 -0.06277
V2 0.01668 0.00799 -0.00506
V3 -0.03207 -0.17223 -0.06561
V4 0.00929 -0.00050 -0.02289
V5 0.00535 -0.00933 0.00550
V6 -0.00412 0.00523 0.00939
V7 -0.00141 0.01670 -0.01214
V8 -0.01753 -0.00427 -0.01470
V9 -0.00584 -0.00063 -0.00302
V10 -0.00285 0.01777 -0.00991
V11 0.00281 -0.00323 -0.00263
V12 -0.01495 -0.00112 -0.00054
Nb1 0.10528 0.29441 0.01519
Nb2 -0.02982 -0.00175 -0.01884
Nb3 -0.00248 0.00341 -0.02100
Nb4 0.01169 -0.01392 0.00764
Sn1 0.04184 -0.01766 0.01254
Sn2 -0.00231 0.00213 0.00122

Nb1 moved by 0.00575 -0.00143 0.01378
O1 0.00338 0.00702 0.02115
O2 -0.00877 0.00102 0.00258
O3 0.00473 0.00018 0.02117
O4 0.00347 -0.00045 0.00774
O5 -0.00002 -0.00117 0.00081
O6 0.01572 -0.00390 0.01557
O7 -0.00353 0.00369 0.00590
O8 0.00623 0.00750 0.04874
O9 0.10484 -0.01653 0.01732
O10 0.00844 -0.00151 0.01758
O11 0.02377 0.00206 -0.03943
O12 -0.00020 0.00153 0.01796
O13 0.02953 0.03009 -0.02037
O14 0.00346 -0.02759 -0.00764
O15 -0.00079 0.00289 0.00308
O16 -0.00694 0.00340 -0.00795
O17 -0.00826 -0.04325 -0.01863
O18 0.02613 0.01260 -0.00171
O19 0.00476 0.00194 -0.00726
O20 -0.00815 -0.00249 0.00840
O21 -0.03915 0.01596 -0.00665
O22 0.00615 -0.00450 -0.00934
O23 0.00388 -0.00632 0.01122
O24 0.00187 0.00026 0.00231
O25 -0.00908 0.00182 -0.01718
O26 -0.01454 0.00780 -0.04376
O27 0.00140 0.00150 -0.00029
O28 0.00930 -0.04037 -0.00382
O29 -0.01038 -0.03620 -0.01818
O30 0.01464 0.01467 -0.00879
O31 0.00369 0.01497 0.00058
O32 -0.00168 -0.00018 -0.00017
O33 -0.03568 0.01542 -0.01246
O34 0.01159 -0.00771 -0.02745
O35 0.00544 0.00257 -0.00024
O36 -0.01470 0.00184 0.02199
O37 -0.00830 0.00876 -0.02880
O38 -0.00823 0.00420 -0.04466
O39 0.00742 -0.00904 0.02327
O40 -0.00382 0.00532 0.00187
O41 0.02941 0.03239 -0.02099
O42 -0.00380 -0.00288 0.00644
V1 0.00186 -0.00574 -0.02146
V2 -0.04743 0.02493 0.09135
V3 -0.00368 -0.00505 -0.02746
V4 -0.06049 0.02139 0.08988
V5 -0.01354 -0.02748 0.02675
V6 0.01171 0.00724 -0.02402
V7 0.04331 -0.01876 0.12674
V8 0.00869 0.01308 0.00931
V9 0.00818 -0.01304 0.02104
V10 0.04843 -0.02887 0.12951
V11 -0.01966 -0.02584 0.01849
V12 0.00562 0.00405 -0.03012
Nb1 -0.13759 0.01816 -0.37176
Nb2 0.01291 0.02884 0.01009
Nb3 -0.01552 0.02309 0.00402
Nb4 0.00172 0.00545 0.02505
Sn1 0.00204 -0.00565 -0.01131
Sn2 0.01025 -0.01311 0.02398

Nb1 moved by -0.00575 0.00143 -0.01378
O1 -0.00655 -0.00820 -0.01912
O2 -0.00630 -0.00606 -0.00792
O3 -0.00053 0.00009 -0.02836
O4 0.00920 -0.00047 -0.00111
O5 0.00269 -0.00154 -0.00491
O6 -0.01147 0.00003 -0.02472
O7 0.00202 -0.00014 -0.00046
O8 -0.01527 -0.00108 -0.03032
O9 -0.11777 0.02239 -0.02800
O10 0.00293 -0.00190 -0.02313
O11 -0.01942 -0.00479 0.04467
O12 -0.00550 0.00129 -0.01452
O13 -0.02902 -0.03230 0.02200
O14 -0.01091 0.03716 0.00236
O15 -0.00169 -0.00458 0.00217
O16 0.00390 0.00681 -0.00051
O17 0.01208 0.04551 0.01573
O18 -0.01453 -0.01556 0.00734
O19 -0.00695 -0.00177 0.00046
O20 0.01069 -0.00024 -0.01563
O21 0.03554 -0.01523 0.01320
O22 -0.01035 0.00508 0.02128
O23 -0.00071 0.00607 -0.01115
O24 0.00339 -0.00525 -0.00648
O25 0.00707 -0.00376 0.01774
O26 0.00677 -0.00400 0.05597
O27 -0.00265 -0.00250 -0.00161
O28 -0.00441 0.02797 0.00829
O29 0.00466 0.02833 0.02189
O30 -0.02771 -0.01991 0.00147
O31 0.00127 -0.00432 -0.00071
O32 0.00925 0.00619 0.00614
O33 0.05246 -0.01972 0.00800
O34 0.00072 -0.00092 -0.00153
O35 -0.01561 0.00167 0.00645
O36 0.00369 0.00742 0.00211
O37 0.00557 -0.00058 0.01109
O38 0.01161 -0.00645 0.03787
O39 -0.00195 0.00392 -0.00595
O40 -0.00199 -0.00014 -0.00178
O41 -0.02788 -0.03077 0.02142
O42 0.00571 0.00686 -0.00426
V1 0.00272 0.00062 0.01995
V2 0.06475 -0.02146 -0.08516
V3 -0.00060 0.01641 0.02405
V4 0.05494 -0.02815 -0.10437
V5 0.01661 0.01881 -0.02155
V6 -0.00143 -0.00192 0.03011
V7 -0.04424 0.02113 -0.12484
V8 -0.00798 -0.01536 -0.00914
V9 -0.01198 0.00993 -0.02360
V10 -0.05565 0.02862 -0.12770
V11 0.01891 0.02710 -0.02534
V12 -0.01105 -0.01039 0.01673
Nb1 0.14549 -0.02816 0.36815
Nb2 -0.01452 -0.02568 -0.00483
Nb3 -0.00595 -0.00610 -0.02411
Nb4 0.00740 -0.02132 0.00589
Sn1 -0.00263 0.00856 0.01287
Sn2 -0.00684 0.01272 -0.02259

Nb2 moved by 0.01500 -0.00001 0.00001
O1 -0.00541 -0.04166 -0.01662
O2 -0.02654 -0.01738 0.00073
O3 0.00068 -0.00350 -0.00287
O4 0.01190 0.00777 0.00381
O5 -0.03723 0.01249 -0.00644
O6 0.00351 -0.00313 -0.01005
O7 0.00324 -0.00190 0.00582
O8 -0.01303 0.00039 0.01440
O9 -0.01096 0.00394 -0.01581
O10 0.01143 -0.00498 0.01086
O11 -0.00228 -0.00138 -0.00637
O12 -0.00403 0.00551 -0.00214
O13 0.03484 0.02690 -0.01696
O14 -0.01483 0.00664 0.00001
O15 0.02515 -0.00335 -0.01474
O16 -0.01032 0.00525 -0.00369
O17 0.02883 -0.00024 -0.02057
O18 -0.00274 -0.00055 0.00379
O19 0.01208 -0.00453 -0.00214
O20 0.02135 -0.00975 -0.02238
O21 0.01359 -0.00600 0.00381
O22 0.02422 -0.00642 -0.01035
O23 0.03794 0.00236 -0.05382
O24 -0.00355 -0.00585 0.00320
O25 0.12349 -0.02002 0.00618
O26 -0.00895 0.00048 0.00805
O27 0.03329 0.02789 -0.02014
O28 -0.00062 0.01953 0.00501
O29 -0.00260 0.00022 0.00302
O30 -0.00011 0.00521 -0.00325
O31 0.00254 -0.02716 -0.02048
O32 -0.01868 -0.01556 0.00612
O33 0.01152 -0.00566 0.00030
O34 -0.00554 -0.00899 -0.00814
O35 -0.03982 0.01618 -0.00550
O36 -0.00427 0.00416 0.00638
O37 0.00204 0.00329 -0.01199
O38 0.00063 0.00315 -0.00706
O39 -0.00592 0.00128 -0.00547
O40 0.00331 -0.00167 0.01635
O41 -0.02405 -0.02439 0.01266
O42 -0.00302 0.02693 0.00400
V1 0.02817 -0.02070 0.12437
V2 0.00352 -0.01726 0.00861
V3 -0.01701 -0.00523 0.01249
V4 0.02264 -0.00164 -0.01587
V5 -0.00193 0.04161 0.01720
V6 0.03881 -0.01531 -0.05212
V7 -0.00146 0.05525 0.01755
V8 0.01049 0.01141 0.00868
V9 0.01682 0.00257 -0.00760
V10 -0.01939 -0.01396 0.01305
V11 0.01802 -0.02237 0.12820
V12 -0.00536 -0.02178 -0.00243
Nb1 0.01988 0.01984 0.00540
Nb2 -0.35645 0.03291 -0.00307
Nb3 0.03069 -0.01049 -0.07575
Nb4 0.03780 0.00063 0.00412
Sn1 0.02259 0.00420 -0.00929
Sn2 -0.00889 -0.00520 -0.00110

Nb2 moved by -0.01500 0.00001 -0.00001
O1 0.00306 0.04218 0.01871
O2 0.01198 0.01279 -0.00610
O3 0.00330 0.00230 -0.00398
O4 0.00069 -0.00887 0.00278
O5 0.04042 -0.01541 0.00240
O6 -0.00190 0.00058 0.00511
O7 -0.00511 0.00567 -0.00040
O8 0.00713 0.00429 -0.00124
O9 0.01030 -0.00144 0.01128
O10 -0.00005 0.00166 -0.01558
O11 0.00180 -0.00025 0.00951
O12 -0.00162 -0.00279 0.00558
O13 -0.03459 -0.02921 0.01851
O14 0.00735 0.00322 -0.00525
O15 -0.02771 0.00178 0.02027
O16 0.00734 0.00485 -0.00476
O17 -0.02441 0.00286 0.01806
O18 0.01423 -0.00241 0.00191
O19 -0.01465 0.00482 -0.00465
O20 -0.01838 0.00628 0.01305
O21 -0.01684 0.00659 0.00279
O22 -0.02874 0.00780 0.02507
O23 -0.03992 -0.00124 0.05150
O24 0.00886 0.00080 -0.00732
O25 -0.11438 0.01466 0.00299
O26 0.00090 0.00349 0.00256
O27 -0.03483 -0.02912 0.01845
O28 0.00546 -0.03166 -0.00052
O29 -0.00314 -0.00748 0.00088
O30 -0.01312 -0.01032 -0.00409
O31 0.00245 0.03794 0.02042
O32 0.02610 0.02118 -0.00013
O33 0.00440 0.00150 -0.00492
O34 0.01789 0.00032 -0.02079
O35 0.03106 -0.01237 0.01179
O36 -0.00665 0.00500 0.01756
O37 -0.00466 0.00479 -0.00535
O38 0.00292 -0.00546 0.00075
O39 0.01143 -0.00647 0.02292
O40 -0.00916 0.00685 -0.01636
O41 0.02554 0.02593 -0.01210
O42 0.00507 -0.02362 -0.00192
V1 -0.02406 0.01640 -0.12790
V2 0.01377 0.02064 -0.00274
V3 0.01306 0.01607 -0.01617
V4 -0.02738 -0.00583 0.00186
V5 0.00515 -0.05074 -0.01249
V6 -0.02939 0.02094 0.05841
V7 -0.00028 -0.05263 -0.01741
V8 -0.01004 -0.01373 -0.00848
V9 -0.02067 -0.00548 0.00539
V10 0.01322 0.01310 -0.01074
V11 -0.01935 0.02364 -0.13470
V12 -0.00015 0.01591 -0.01082
Nb1 -0.02067 -0.02708 -0.01138
Nb2 0.34862 -0.02796 0.00202
Nb3 -0.05190 0.02759 0.05579
Nb4 -0.02871 -0.01639 0.02679
Sn1 -0.02341 -0.00144 0.01090
Sn2 0.01234 0.00495 0.00222

Nb2 moved by 0.00549 0.01396 -0.00002
O1 -0.00365 0.00314 -0.00099
O2 -0.00205 0.00285 -0.00329
O3 -0.00183 -0.01192 -0.00391
O4 0.00722 -0.00212 0.00208
O5 -0.00466 0.00176 -0.00241
O6 0.00403 -0.00355 -0.01227
O7 0.00033 0.00108 0.00466
O8 -0.01151 0.00194 0.00952
O9 -0.00561 0.00270 -0.00894
O10 0.00374 -0.00004 -0.01097
O11 -0.02206 0.00116 -0.03498
O12 0.00199 -0.00079 0.00409
O13 0.00884 0.00640 0.00027
O14 -0.00765 0.01403 -0.00087
O15 0.04232 0.04194 -0.06224
O16 0.00162 0.00157 -0.00277
O17 0.02964 -0.02194 -0.05769
O18 0.00987 -0.00380 0.00427
O19 0.03615 -0.02323 -0.00037
O20 0.00511 0.01550 0.00482
O21 0.03436 -0.02233 0.00633
O22 0.00719 0.01283 0.00195
O23 0.01020 0.01057 -0.00346
O24 -0.00351 -0.00537 0.00236
O25 0.01485 0.01381 0.00119
O26 -0.00708 -0.00076 0.00972
O27 0.00704 0.00622 -0.00135
O28 0.00510 -0.01234 -0.00005
O29 -0.00565 -0.01312 0.00128
O30 -0.00525 -0.00399 -0.00501
O31 0.00191 0.01204 -0.00079
O32 0.00729 0.00768 0.00280
O33 0.01036 -0.00322 -0.00061
O34 -0.00373 -0.00519 -0.01418
O35 -0.01212 0.00567 0.00145
O36 -0.00363 0.00250 0.00518
O37 -0.01430 0.00439 -0.04205
O38 0.00593 -0.00310 -0.00269
O39 0.00136 -0.00289 0.00584
O40 -0.00427 0.00444 -0.00568
O41 -0.08332 -0.08184 0.03934
O42 0.00404 -0.00568 -0.00144
V1 0.00334 -0.01801 0.01245
V2 0.00187 0.00752 0.01117
V3 -0.00554 0.01030 -0.00486
V4 0.00649 -0.00448 -0.01444
V5 0.02570 0.17267 0.06703
V6 -0.00950 0.00137 0.02319
V7 0.03006 0.17467 0.05816
V8 0.01693 0.00212 0.01591
V9 0.00110 -0.00335 0.00104
V10 -0.00638 0.00351 0.00139
V11 -0.00154 -0.01803 0.00785
V12 -0.00886 0.00361 -0.00048
Nb1 0.02811 -0.00011 0.01814
Nb2 -0.10198 -0.29056 -0.02733
Nb3 -0.02163 0.00342 0.00141
Nb4 0.02082 -0.00793 0.00937
Sn1 0.00350 -0.00188 0.00022
Sn2 -0.04111 0.01816 -0.00841

Nb2 moved by -0.00549 -0.01396 0.00002
O1 0.00124 -0.00317 0.00284
O2 -0.01262 -0.00754 -0.00212
O3 0.00584 0.01076 -0.00284
O4 0.00538 0.00110 0.00452
O5 0.00749 -0.00454 -0.00169
O6 -0.00237 0.00096 0.00728
O7 -0.00217 0.00270 0.00081
O8 0.00573 0.00261 0.00359
O9 0.00489 -0.00023 0.00432
O10 0.00777 -0.00330 0.00658
O11 0.02170 -0.00278 0.03850
O12 -0.00763 0.00354 -0.00058
O13 -0.00875 -0.00887 0.00141
O14 0.00017 -0.00415 -0.00436
O15 -0.04024 -0.02778 0.06507
O16 -0.00467 0.00868 -0.00566
O17 -0.02995 0.01454 0.05712
O18 0.00161 0.00067 0.00142
O19 -0.03849 0.02332 -0.00651
O20 -0.00321 -0.01743 -0.01046
O21 -0.03792 0.02314 0.00038
O22 -0.01073 -0.01231 0.00885
O23 -0.00576 -0.01076 0.00406
O24 0.00865 0.00043 -0.00646
O25 -0.01800 -0.01548 -0.00097
O26 -0.00093 0.00461 0.00070
O27 -0.00815 -0.00706 -0.00059
O28 -0.00029 0.00048 0.00459
O29 -0.00009 0.00581 0.00254
O30 -0.00784 -0.00094 -0.00235
O31 0.00309 -0.00145 0.00071
O32 -0.00005 -0.00228 0.00328
O33 0.00553 -0.00097 -0.00403
O34 0.01596 -0.00332 -0.01471
O35 0.00319 -0.00182 0.00484
O36 -0.00728 0.00666 0.01869
O37 0.01179 0.00365 0.02463
O38 -0.00239 0.00077 -0.00364
O39 0.00416 -0.00231 0.01161
O40 -0.00153 0.00073 0.00569
O41 0.08493 0.08344 -0.03885
O42 -0.00198 0.00887 0.00349
V1 0.00144 0.01326 -0.01337
V2 0.01530 -0.00432 -0.00528
V3 0.00131 0.00030 0.00107
V4 -0.01132 -0.00273 0.00050
V5 -0.02258 -0.17950 -0.06135
V6 0.01885 0.00467 -0.01685
V7 -0.03200 -0.17455 -0.05916
V8 -0.01638 -0.00446 -0.01561
V9 -0.00486 0.00056 -0.00328
V10 0.00035 -0.00421 0.00113
V11 -0.00005 0.01978 -0.01574
V12 0.00332 -0.00946 -0.01276
Nb1 -0.02908 -0.00666 -0.02425
Nb2 0.09977 0.28716 0.03319
Nb3 0.00085 0.01332 -0.02230
Nb4 -0.01152 -0.00822 0.02150
Sn1 -0.00406 0.00450 0.00134
Sn2 0.04460 -0.01842 0.00950

Nb2 moved by 0.00575 -0.00143 0.01378
O1 -0.01080 -0.04507 -0.01707
O2 0.01122 0.01093 -0.00795
O3 0.00265 0.00297 -0.00289
O4 0.00186 -0.00228 0.00079
O5 -0.03543 0.01297 -0.00959
O6 0.00893 -0.00590 -0.01825
O7 0.00575 0.00291 -0.00153
O8 -0.01232 0.00104 0.01850
O9 -0.00885 0.00385 -0.01888
O10 -0.00506 0.00360 -0.04938
O11 0.00183 -0.00701 0.01334
O12 -0.00328 0.00320 0.00574
O13 0.03114 0.03099 -0.02103
O14 -0.00932 0.00181 0.00321
O15 0.00151 0.00002 0.02916
O16 -0.00343 0.00507 0.00086
O17 0.00625 0.00829 0.01960
O18 0.00506 0.00175 0.00779
O19 -0.00257 0.00158 -0.00033
O20 0.00363 0.00812 0.04874
O21 -0.00295 0.00076 0.00597
O22 0.00758 -0.00103 0.02655
O23 0.02176 0.00447 -0.04172
O24 0.00463 -0.00187 0.01387
O25 0.12318 -0.02298 0.03590
O26 -0.00180 0.00184 0.02482
O27 0.02821 0.03073 -0.02242
O28 0.00769 -0.03566 -0.00244
O29 -0.00124 0.00505 0.00205
O30 -0.01063 -0.00563 -0.00532
O31 -0.00336 -0.02796 -0.02135
O32 0.02230 0.01937 -0.00053
O33 0.02074 -0.00214 -0.00557
O34 -0.00300 -0.00904 -0.00611
O35 -0.04719 0.01936 -0.00765
O36 0.00052 0.00064 -0.00096
O37 0.00176 -0.00368 0.00627
O38 0.00057 0.00138 -0.00297
O39 -0.00595 0.00219 -0.01044
O40 -0.01281 0.00858 -0.03763
O41 0.00250 0.00249 0.00104
O42 0.00748 -0.02973 -0.00357
V1 0.04732 -0.02182 0.12343
V2 0.00459 0.01397 0.01642
V3 -0.01751 -0.01720 0.02216
V4 0.00403 -0.00062 -0.03269
V5 0.00064 -0.01293 -0.02425
V6 -0.04848 0.02990 0.09723
V7 -0.00105 -0.00238 -0.02115
V8 0.00824 0.01466 0.01126
V9 0.00628 -0.01335 0.01830
V10 -0.02460 -0.02514 0.02397
V11 0.04449 -0.02764 0.13003
V12 -0.00651 0.01210 0.00177
Nb1 0.01274 0.02438 0.00468
Nb2 -0.14615 0.01581 -0.38953
Nb3 -0.06098 0.03292 0.06979
Nb4 0.01647 0.00029 -0.01100
Sn1 0.00816 -0.01201 0.02194
Sn2 0.00357 -0.00693 -0.01101

Nb2 moved by -0.00575 0.00143 -0.01378
O1 0.00850 0.04546 0.01911
O2 -0.02619 -0.01582 0.00263
O3 0.00134 -0.00412 -0.00394
O4 0.01082 0.00126 0.00580
O5 0.03851 -0.01585 0.00549
O6 -0.00733 0.00337 0.01336
O7 -0.00754 0.00077 0.00698
O8 0.00626 0.00366 -0.00516
O9 0.00820 -0.00134 0.01443
O10 0.01621 -0.00684 0.04345
O11 -0.00230 0.00545 -0.01030
O12 -0.00236 -0.00044 -0.00231
O13 -0.03075 -0.03311 0.02245
O14 0.00187 0.00772 -0.00850
O15 -0.00419 -0.00321 -0.02360
O16 0.00038 0.00507 -0.00932
O17 -0.00153 -0.00444 -0.02256
O18 0.00660 -0.00460 -0.00210
O19 -0.00003 -0.00125 -0.00649
O20 0.00234 -0.01302 -0.06114
O21 -0.00021 -0.00021 0.00061
O22 -0.01415 0.00288 -0.01133
O23 -0.02367 -0.00356 0.03953
O24 0.00067 -0.00317 -0.01811
O25 -0.11228 0.01760 -0.02819
O26 -0.00623 0.00206 -0.01306
O27 -0.02962 -0.03195 0.02070
O28 -0.00286 0.02365 0.00695
O29 -0.00454 -0.01284 0.00173
O30 -0.00254 0.00034 -0.00197
O31 0.00837 0.03917 0.02138
O32 -0.01490 -0.01360 0.00658
O33 -0.00357 -0.00235 0.00118
O34 0.01538 0.00034 -0.02294
O35 0.03710 -0.01518 0.01382
O36 -0.01154 0.00858 0.02511
O37 -0.00456 0.01182 -0.02390
O38 0.00298 -0.00371 -0.00341
O39 0.01167 -0.00750 0.02816
O40 0.00712 -0.00345 0.03787
O41 -0.00109 -0.00101 -0.00045
O42 -0.00554 0.03357 0.00571
V1 -0.04359 0.01750 -0.12625
V2 0.01265 -0.01059 -0.01058
V3 0.01343 0.02819 -0.02604
V4 -0.00900 -0.00656 0.01811
V5 0.00272 0.00381 0.02917
V6 0.05924 -0.02491 -0.09098
V7 -0.00075 0.00544 0.02159
V8 -0.00771 -0.01693 -0.01108
V9 -0.01019 0.01050 -0.02056
V10 0.01773 0.02464 -0.02153
V11 -0.04469 0.02833 -0.13625
V12 0.00102 -0.01826 -0.01512
Nb1 -0.01353 -0.03168 -0.01079
Nb2 0.13474 -0.00928 0.39232
Nb3 0.03960 -0.01591 -0.09011
Nb4 -0.00739 -0.01600 0.04198
Sn1 -0.00886 0.01496 -0.02037
Sn2 -0.00021 0.00654 0.01221

Nb3 moved by 0.01500 -0.00001 0.00001
O1 0.00001 0.00785 0.00287
O2 0.00071 0.00647 -0.00700
O3 0.00180 0.00294 -0.00103
O4 0.00138 -0.01101 -0.00117
O5 -0.00437 0.00049 -0.00712
O6 -0.00415 0.00219 0.00641
O7 0.00700 0.00033 0.01221
O8 0.00105 0.00112 0.00170
O9 -0.00019 0.00226 -0.00029
O10 0.01042 -0.00812 0.01826
O11 0.00409 -0.00170 0.00753
O12 -0.00405 0.00177 -0.00342
O13 0.00178 0.00877 -0.00228
O14 -0.00668 0.00341 -0.00842
O15 -0.00726 -0.01054 0.00770
O16 -0.00298 0.01210 -0.01347
O17 0.00336 0.01775 0.00457
O18 0.00061 -0.00606 0.00153
O19 0.00978 -0.00606 -0.00194
O20 -0.00721 0.00470 0.01503
O21 -0.00863 0.00371 0.00133
O22 0.12223 -0.03663 -0.10588
O23 0.00852 -0.00150 0.01280
O24 0.00067 -0.00129 -0.00893
O25 -0.01591 0.00520 -0.00868
O26 -0.00801 -0.00276 -0.00738
O27 -0.00917 -0.00754 0.00369
O28 0.04141 -0.04543 -0.00240
O29 -0.00310 -0.00429 0.00116
O30 -0.00742 -0.00686 -0.00248
O31 -0.00840 0.01236 0.00308
O32 0.33071 0.15025 0.03949
O33 0.03252 -0.01162 0.00438
O34 -0.00210 -0.00122 -0.01290
O35 -0.03585 0.00811 -0.00121
O36 -0.00835 0.00350 0.01200
O37 -0.00857 -0.00436 -0.00014
O38 0.00049 0.00115 -0.00947
O39 -0.00414 0.00019 0.01501
O40 0.12335 -0.05565 0.12884
O41 -0.00354 -0.00359 0.00228
O42 0.00111 -0.00162 0.00116
V1 0.00784 -0.00312 -0.00833
V2 0.01484 -0.01924 -0.00085
V3 0.01014 0.00401 -0.01915
V4 0.00242 0.00224 0.00641
V5 0.00213 0.01348 -0.00846
V6 -0.00149 0.00373 -0.01690
V7 0.00223 -0.00507 -0.00660
V8 0.01817 -0.00030 -0.00018
V9 0.02465 0.06719 -0.01393
V10 -0.01794 -0.00791 0.00132
V11 0.03262 -0.02097 0.00238
V12 0.00457 0.00296 -0.00268
Nb1 -0.00485 -0.01045 -0.00814
Nb2 0.04037 -0.02717 -0.07143
Nb3 -0.68118 -0.02054 -0.03521
Nb4 0.02329 -0.01589 0.03608
Sn1 -0.01814 0.00918 0.03967
Sn2 -0.00261 -0.00091 0.00853

Nb3 moved by -0.01500 0.00001 -0.00001
O1 -0.00234 -0.00749 -0.00080
O2 -0.01624 -0.01181 0.00176
O3 0.00209 -0.00474 -0.00585
O4 0.01143 0.01020 0.00788
O5 0.00728 -0.00329 0.00310
O6 0.00530 -0.00457 -0.01047
O7 -0.00924 0.00331 -0.00695
O8 -0.00758 0.00369 0.01250
O9 -0.00001 0.00004 -0.00332
O10 0.00059 0.00485 -0.02622
O11 -0.00444 -0.00001 -0.00408
O12 -0.00168 0.00106 0.00668
O13 -0.00124 -0.01074 0.00372
O14 -0.00061 0.00563 0.00316
O15 0.00487 0.00944 -0.00239
O16 -0.00016 -0.00217 0.00502
O17 0.00049 -0.01542 -0.00746
O18 0.01148 0.00345 0.00411
O19 -0.01171 0.00623 -0.00484
O20 0.01017 -0.00756 -0.02309
O21 0.00531 -0.00309 0.00517
O22 -0.12293 0.03406 0.10959
O23 -0.00551 0.00141 -0.01311
O24 0.00468 -0.00379 0.00497
O25 0.01366 -0.00699 0.00867
O26 0.00033 0.00672 0.02148
O27 0.00831 0.00685 -0.00578
O28 -0.03668 0.03443 0.00697
O29 -0.00225 -0.00214 0.00267
O30 -0.00609 0.00047 -0.00452
O31 0.01277 -0.00282 -0.00321
O32 -0.34382 -0.15814 -0.03699
O33 -0.01454 0.00711 -0.00871
O34 0.01434 -0.00729 -0.01551
O35 0.02511 -0.00346 0.00739
O36 -0.00237 0.00552 0.01151
O37 0.00655 0.01187 -0.01625
O38 0.00295 -0.00343 0.00213
O39 0.00893 -0.00515 0.00121
O40 -0.12789 0.05798 -0.12242
O41 0.00452 0.00469 -0.00152
O42 0.00071 0.00616 0.00109
V1 -0.00347 -0.00190 0.00715
V2 0.00298 0.02196 0.00679
V3 -0.01422 0.00697 0.01655
V4 -0.00802 -0.00892 -0.02242
V5 0.00093 -0.02194 0.01253
V6 0.01252 0.00089 0.02430
V7 -0.00380 0.00811 0.00674
V8 -0.01759 -0.00166 0.00037
V9 -0.02904 -0.07134 0.01160
V10 0.01079 0.00690 0.00057
V11 -0.03330 0.02231 -0.00886
V12 -0.01012 -0.00950 -0.01057
Nb1 0.00409 0.00366 0.00050
Nb2 -0.04202 0.02978 0.07768
Nb3 0.67663 0.05885 0.02060
Nb4 -0.01437 0.00046 -0.00547
Sn1 0.01790 -0.00630 -0.03880
Sn2 0.00560 0.00056 -0.00666

Nb3 moved by 0.00549 0.01396 -0.00002
O1 -0.00103 -0.00448 -0.00048
O2 -0.00600 -0.00061 -0.00180
O3 0.00403 0.00438 -0.00343
O4 0.00359 0.00345 -0.00032
O5 0.00322 -0.00110 -0.00128
O6 0.02417 -0.01365 -0.03586
O7 -0.00345 0.00914 0.00509
O8 0.00242 -0.00095 -0.00243
O9 0.00948 -0.00316 0.00792
O10 0.00644 -0.00753 0.01175
O11 0.00040 -0.00165 0.00023
O12 -0.00304 0.00084 0.00193
O13 0.00835 0.00137 -0.00129
O14 -0.00697 0.00740 -0.00690
O15 0.00044 0.01225 0.00488
O16 0.00992 0.01506 0.00074
O17 0.00227 -0.00361 -0.00441
O18 -0.00110 -0.00923 0.00391
O19 -0.00467 -0.00191 0.00089
O20 -0.00068 0.00065 -0.00010
O21 0.00121 -0.00100 0.00498
O22 0.01204 0.03591 0.00849
O23 0.00139 0.00071 -0.00079
O24 0.00322 -0.00141 -0.00175
O25 -0.00326 0.00051 -0.00372
O26 -0.01022 -0.00311 -0.00889
O27 -0.00101 0.00020 -0.00028
O28 -0.02078 0.18868 0.02488
O29 -0.00152 -0.01422 -0.00190
O30 -0.03424 -0.03396 -0.00488
O31 0.00043 0.01271 0.00203
O32 0.28330 0.18780 0.03734
O33 0.02787 -0.02791 0.00661
O34 0.00404 -0.00172 -0.01629
O35 -0.01862 -0.00173 0.00119
O36 -0.00789 0.00411 0.01081
O37 -0.01173 -0.00107 0.00188
O38 0.01016 -0.01286 0.02050
O39 0.00347 0.00167 0.00910
O40 -0.01260 0.05451 -0.04915
O41 -0.00522 -0.00490 0.00297
O42 0.00151 -0.00848 -0.00023
V1 0.00221 -0.00127 0.00020
V2 -0.00777 0.12591 0.02103
V3 -0.00105 -0.00460 -0.00483
V4 0.00570 0.00288 0.00785
V5 0.01269 -0.00377 -0.01690
V6 0.00314 0.01173 -0.00839
V7 -0.00062 0.00895 0.00163
V8 0.01028 -0.00235 0.00144
V9 0.04240 0.08440 -0.01321
V10 -0.03236 0.02071 -0.00542
V11 0.00288 -0.00721 -0.00099
V12 0.00180 0.00361 -0.00166
Nb1 -0.02230 0.00716 0.01942
Nb2 -0.00360 -0.00688 0.00868
Nb3 -0.28230 -0.59154 -0.03306
Nb4 0.00260 -0.02438 0.02368
Sn1 -0.00294 -0.00866 -0.00262
Sn2 -0.00010 0.00418 -0.01885

Nb3 moved by -0.00549 -0.01396 0.00002
O1 -0.00137 0.00451 0.00237
O2 -0.00933 -0.00466 -0.00345
O3 -0.00005 -0.00560 -0.00340
O4 0.00917 -0.00413 0.00689
O5 -0.00019 -0.00174 -0.00271
O6 -0.02253 0.01100 0.03093
O7 0.00125 -0.00530 0.00034
O8 -0.00864 0.00563 0.01603
O9 -0.01014 0.00562 -0.01238
O10 0.00482 0.00421 -0.01803
O11 -0.00081 -0.00005 0.00308
O12 -0.00264 0.00198 0.00146
O13 -0.00814 -0.00385 0.00293
O14 -0.00042 0.00193 0.00164
O15 -0.00280 -0.01334 0.00038
O16 -0.01286 -0.00479 -0.00909
O17 0.00159 0.00574 0.00155
O18 0.01287 0.00635 0.00179
O19 0.00242 0.00206 -0.00759
O20 0.00352 -0.00346 -0.00772
O21 -0.00450 0.00161 0.00162
O22 -0.01661 -0.03494 0.00272
O23 0.00157 -0.00081 0.00031
O24 0.00210 -0.00363 -0.00229
O25 0.00150 -0.00253 0.00437
O26 0.00242 0.00706 0.02132
O27 -0.00001 -0.00099 -0.00173
O28 0.02114 -0.18414 -0.01790
O29 -0.00416 0.00728 0.00578
O30 0.02092 0.02810 -0.00233
O31 0.00457 -0.00260 -0.00223
O32 -0.29655 -0.18987 -0.03412
O33 -0.01151 0.02439 -0.01137
O34 0.00822 -0.00685 -0.01247
O35 0.00888 0.00585 0.00513
O36 -0.00301 0.00507 0.01298
O37 0.00903 0.00899 -0.01882
O38 -0.00661 0.01043 -0.02709
O39 0.00179 -0.00673 0.00792
O40 0.00609 -0.04774 0.04992
O41 0.00632 0.00608 -0.00222
O42 0.00041 0.01247 0.00238
V1 0.00224 -0.00348 -0.00121
V2 0.02471 -0.12096 -0.01481
V3 -0.00306 0.01517 0.00157
V4 -0.01084 -0.00974 -0.02296
V5 -0.00934 -0.00486 0.02119
V6 0.00732 -0.00653 0.01513
V7 -0.00105 -0.00590 -0.00148
V8 -0.00962 -0.00003 -0.00118
V9 -0.04701 -0.08794 0.01096
V10 0.02659 -0.02162 0.00776
V11 -0.00412 0.00897 -0.00593
V12 -0.00733 -0.00992 -0.01153
Nb1 0.02159 -0.01397 -0.02567
Nb2 0.00113 0.01007 -0.00187
Nb3 0.28882 0.59674 0.01278
Nb4 0.00639 0.00862 0.00710
Sn1 0.00265 0.01127 0.00326
Sn2 0.00323 -0.00450 0.01997

Nb3 moved by 0.00575 -0.00143 0.01378
O1 -0.00172 0.00223 -0.00025
O2 0.00920 0.01668 -0.01332
O3 0.00054 -0.01142 -0.00702
O4 -0.00980 -0.02396 -0.00710
O5 -0.01896 0.00529 -0.01295
O6 -0.00073 -0.00128 -0.00043
O7 0.03944 -0.01146 -0.00910
O8 0.00080 -0.00019 -0.00263
O9 -0.00262 0.00271 -0.00269
O10 0.00891 -0.00258 0.00783
O11 -0.00343 -0.00028 -0.00572
O12 -0.00622 0.00301 -0.01223
O13 -0.00548 -0.00104 0.00654
O14 -0.00576 0.00124 -0.00676
O15 0.00347 0.00923 -0.00115
O16 -0.01405 0.01264 -0.01579
O17 0.00203 -0.01068 -0.00699
O18 0.00283 -0.00429 0.00112
O19 0.00082 0.00224 -0.00487
O20 0.01336 -0.00805 -0.02622
O21 -0.00088 0.00067 0.00171
O22 -0.04891 0.02588 0.12033
O23 -0.00733 0.00320 -0.02369
O24 -0.00083 -0.00098 -0.01744
O25 0.01326 -0.00709 0.00755
O26 -0.00721 0.00017 -0.00052
O27 0.00553 0.00568 -0.00489
O28 0.01949 -0.03115 0.02669
O29 -0.00271 -0.00080 0.00426
O30 -0.00759 -0.00524 -0.00267
O31 -0.00400 0.01335 0.00839
O32 0.13831 0.05585 0.06154
O33 0.01712 0.00134 0.00463
O34 0.00153 -0.00142 -0.00884
O35 -0.01574 0.00344 0.00293
O36 -0.00903 0.00409 0.01594
O37 0.00260 0.00282 0.00184
O38 0.00262 -0.00030 0.00081
O39 0.00490 -0.00352 0.02064
O40 0.19180 -0.12988 0.32795
O41 0.00139 0.00123 -0.00020
O42 0.00219 -0.00459 -0.00030
V1 0.01605 -0.01371 0.01760
V2 0.00892 0.00031 -0.00335
V3 -0.02719 0.01652 -0.00694
V4 0.00087 0.00255 0.00527
V5 -0.00561 -0.01241 -0.00296
V6 -0.01720 0.00016 0.00864
V7 -0.00106 0.00703 0.00839
V8 0.00184 -0.00163 -0.01385
V9 0.00485 0.02829 -0.01265
V10 -0.00052 -0.01222 -0.00620
V11 0.00946 -0.00524 -0.02401
V12 0.01554 0.00832 0.00278
Nb1 0.00498 0.00134 0.00532
Nb2 -0.04366 0.02585 0.08011
Nb3 -0.30157 0.04817 -0.63932
Nb4 0.02877 -0.00949 0.03380
Sn1 -0.00412 0.01024 0.11081
Sn2 0.00052 -0.00688 0.00960

Nb3 moved by -0.00575 0.00143 -0.01378
O1 -0.00067 -0.00183 0.00219
O2 -0.02384 -0.02126 0.00783
O3 0.00340 0.01002 0.00017
O4 0.02220 0.02258 0.01345
O5 0.02147 -0.00798 0.00863
O6 0.00198 -0.00112 -0.00395
O7 -0.04048 0.01490 0.01425
O8 -0.00683 0.00483 0.01590
O9 0.00185 -0.00017 -0.00186
O10 0.00256 -0.00084 -0.01253
O11 0.00304 -0.00142 0.00903
O12 0.00050 -0.00025 0.01554
O13 0.00583 -0.00108 -0.00492
O14 -0.00172 0.00869 0.00154
O15 -0.00590 -0.01073 0.00634
O16 0.01130 -0.00277 0.00757
O17 0.00186 0.01302 0.00418
O18 0.00875 0.00130 0.00452
O19 -0.00311 -0.00212 -0.00196
O20 -0.01069 0.00533 0.01881
O21 -0.00238 -0.00011 0.00487
O22 0.04979 -0.02783 -0.11191
O23 0.01025 -0.00325 0.02341
O24 0.00613 -0.00404 0.01322
O25 -0.01500 0.00509 -0.00671
O26 -0.00081 0.00381 0.01150
O27 -0.00670 -0.00658 0.00294
O28 -0.01419 0.01921 -0.02136
O29 -0.00302 -0.00634 -0.00037
O30 -0.00559 -0.00003 -0.00459
O31 0.00880 -0.00292 -0.00840
O32 -0.13330 -0.05338 -0.05361
O33 -0.00084 -0.00546 -0.00909
O34 0.01081 -0.00718 -0.02002
O35 0.00625 0.00066 0.00339
O36 -0.00195 0.00505 0.00801
O37 -0.00511 0.00526 -0.01926
O38 0.00079 -0.00193 -0.00770
O39 0.00050 -0.00168 -0.00316
O40 -0.18206 0.12369 -0.30317
O41 -0.00010 0.00008 0.00085
O42 -0.00020 0.00823 0.00244
V1 -0.01117 0.00870 -0.01872
V2 0.00884 0.00186 0.00922
V3 0.02264 -0.00553 0.00322
V4 -0.00560 -0.00991 -0.01949
V5 0.00884 0.00395 0.00791
V6 0.02683 0.00509 -0.00282
V7 -0.00076 -0.00411 -0.00823
V8 -0.00126 -0.00058 0.01394
V9 -0.00849 -0.03091 0.01022
V10 -0.00569 0.01113 0.00850
V11 -0.01058 0.00655 0.01686
V12 -0.02076 -0.01420 -0.01596
Nb1 -0.00549 -0.00839 -0.01168
Nb2 0.04181 -0.02294 -0.07428
Nb3 0.26112 -0.01336 0.59295
Nb4 -0.01997 -0.00655 -0.00296
Sn1 0.00328 -0.00716 -0.10663
Sn2 0.00284 0.00690 -0.00809

Nb4 moved by 0.01500 -0.00001 0.00001
O1 -0.00156 0.00225 0.00237
O2 -0.01223 -0.01312 -0.00717
O3 0.00256 0.00749 -0.00190
O4 0.01683 0.00971 -0.00157
O5 0.00879 -0.00247 0.00562
O6 0.00519 -0.00256 -0.00867
O7 -0.00592 0.00350 -0.00225
O8 -0.00786 0.00558 0.01490
O9 0.00285 0.00037 0.00154
O10 0.00454 -0.00151 -0.00587
O11 -0.00097 0.00059 0.00185
O12 0.00009 -0.00827 0.02953
O13 -0.00260 -0.00429 0.00226
O14 0.03344 -0.03379 -0.00871
O15 -0.01250 0.00059 0.00498
O16 0.29703 0.13996 0.03546
O17 -0.00073 -0.00268 -0.00230
O18 0.00732 -0.00041 0.00359
O19 -0.02981 0.00502 -0.00686
O20 -0.00226 -0.00226 -0.00266
O21 0.02268 -0.01103 0.00995
O22 -0.01275 0.00482 0.01225
O23 -0.00758 0.00301 0.00351
O24 0.12521 -0.05628 0.11446
O25 -0.01396 -0.00714 0.00181
O26 -0.00575 0.00449 -0.00061
O27 -0.00834 -0.00653 0.00299
O28 -0.00040 -0.00528 -0.00351
O29 -0.00276 0.00467 0.00578
O30 -0.01161 -0.00646 -0.00466
O31 -0.00065 -0.00095 0.00303
O32 0.00137 0.00775 -0.00530
O33 0.00257 0.00008 -0.00364
O34 0.19546 -0.05746 -0.18882
O35 0.00329 -0.00362 0.00462
O36 -0.01156 0.00769 0.02342
O37 -0.01247 0.00852 -0.01564
O38 -0.00305 -0.00853 -0.02221
O39 0.00912 -0.00406 0.01981
O40 -0.00470 0.00374 -0.00674
O41 0.00139 0.01126 -0.00267
O42 0.00188 -0.00355 0.00086
V1 0.01375 -0.00412 -0.01404
V2 0.01447 0.00506 0.01831
V3 0.00338 0.00410 -0.00923
V4 0.00380 -0.02517 -0.01042
V5 0.03543 -0.02439 0.00854
V6 0.01108 0.01026 0.00683
V7 -0.01315 -0.00608 0.00283
V8 0.02318 -0.01653 -0.04427
V9 -0.00446 -0.00132 0.00394
V10 -0.00012 -0.00427 -0.00384
V11 0.00086 0.01744 -0.01177
V12 -0.01439 -0.00032 -0.02497
Nb1 -0.00319 -0.00998 -0.00528
Nb2 0.03240 0.00547 0.00178
Nb3 0.00827 -0.00085 0.00786
Nb4 -0.69321 -0.01919 0.04693
Sn1 -0.01728 0.00819 0.03907
Sn2 0.02962 0.07285 -0.01516

Nb4 moved by -0.01500 0.00001 -0.00001
O1 -0.00080 -0.00193 -0.00048
O2 -0.00280 0.00818 0.00176
O3 0.00144 -0.00872 -0.00495
O4 -0.00402 -0.01054 0.00804
O5 -0.00569 -0.00033 -0.00963
O6 -0.00338 -0.00007 0.00342
O7 0.00398 0.00025 0.00759
O8 0.00224 -0.00114 -0.00227
O9 -0.00356 0.00213 -0.00619
O10 0.00700 -0.00180 0.00151
O11 0.00064 -0.00229 0.00152
O12 -0.00572 0.01086 -0.02592
O13 0.00308 0.00215 -0.00076
O14 -0.04079 0.04269 0.00343
O15 0.01026 -0.00225 0.00026
O16 -0.28119 -0.11753 -0.04069
O17 0.00470 0.00533 -0.00040
O18 0.00381 -0.00297 0.00209
O19 0.02745 -0.00506 0.00011
O20 0.00452 -0.00021 -0.00403
O21 -0.02600 0.01161 -0.00329
O22 0.00835 -0.00409 -0.00008
O23 0.01061 -0.00304 -0.00341
O24 -0.12122 0.05414 -0.12451
O25 0.01218 0.00545 -0.00121
O26 -0.00227 -0.00076 0.01154
O27 0.00708 0.00556 -0.00488
O28 0.00524 -0.00694 0.00788
O29 -0.00294 -0.01186 -0.00187
O30 -0.00142 0.00162 -0.00267
O31 0.00558 0.01126 -0.00328
O32 0.00598 -0.00225 0.01129
O33 0.01347 -0.00427 -0.00087
O34 -0.18852 0.05288 0.17133
O35 -0.01272 0.00762 0.00161
O36 0.00063 0.00147 0.00046
O37 0.00978 -0.00043 -0.00193
O38 0.00660 0.00608 0.01595
O39 -0.00366 -0.00112 -0.00250
O40 -0.00119 0.00148 0.00650
O41 -0.00018 -0.01017 0.00342
O42 0.00009 0.00718 0.00124
V1 -0.00915 -0.00075 0.01255
V2 0.00252 -0.00161 -0.01224
V3 -0.00748 0.00663 0.00564
V4 -0.00858 0.01901 -0.00345
V5 -0.03222 0.01633 -0.00346
V6 -0.00097 -0.00477 -0.00139
V7 0.01144 0.00891 -0.00291
V8 -0.02241 0.01439 0.04451
V9 0.00082 -0.00164 -0.00649
V10 -0.00618 0.00334 0.00620
V11 -0.00194 -0.01610 0.00519
V12 0.00870 -0.00577 0.01165
Nb1 0.00214 0.00315 -0.00018
Nb2 -0.03405 -0.00317 0.00287
Nb3 -0.02930 0.01778 -0.02761
Nb4 0.68937 -0.01730 -0.02508
Sn1 0.01661 -0.00526 -0.03684
Sn2 -0.02595 -0.07136 0.01587

Nb4 moved by 0.00549 0.01396 -0.00002
O1 0.00073 0.00453 0.00095
O2 -0.01057 0.00065 -0.00584
O3 0.00223 -0.00532 -0.00459
O4 0.00823 0.00124 0.00457
O5 -0.00164 0.00527 -0.00026
O6 0.00679 -0.00410 -0.01078
O7 0.00170 0.00180 0.00365
O8 0.01738 -0.00997 -0.02526
O9 -0.00024 0.00067 -0.00404
O10 0.00487 -0.00211 -0.00485
O11 0.00784 -0.00457 0.01110
O12 -0.00477 -0.00820 0.01808
O13 -0.00390 -0.00513 0.00243
O14 -0.02574 0.19253 0.01405
O15 -0.00292 0.00746 0.00449
O16 0.25294 0.17156 0.03468
O17 0.00147 -0.01173 -0.00537
O18 -0.02006 -0.02775 0.00079
O19 -0.01298 -0.00427 -0.00428
O20 -0.00104 -0.00200 -0.00507
O21 0.02069 -0.02881 0.01287
O22 -0.00559 0.00323 0.00613
O23 0.00086 0.00405 -0.00032
O24 -0.00419 0.04164 -0.04211
O25 -0.01567 -0.00276 0.00158
O26 0.00429 -0.00902 0.03116
O27 -0.00084 0.00023 -0.00044
O28 -0.00064 -0.00308 -0.00225
O29 -0.00247 -0.00974 -0.00165
O30 -0.01313 -0.01031 -0.00268
O31 0.00270 0.01194 0.00210
O32 0.01372 0.01219 0.00655
O33 0.01488 -0.00427 -0.00031
O34 0.02699 0.03353 -0.01717
O35 -0.01203 0.00127 0.00641
O36 -0.00829 0.00520 0.01662
O37 -0.00354 0.00542 -0.01230
O38 -0.00561 -0.00922 -0.01939
O39 0.00370 -0.00225 0.00912
O40 -0.00240 0.00365 0.00102
O41 0.00902 0.00397 -0.00265
O42 0.00134 -0.00658 0.00003
V1 0.00355 -0.01156 -0.00277
V2 0.01653 0.00731 0.01781
V3 -0.00293 0.00670 -0.00140
V4 -0.01992 0.11688 0.00776
V5 0.00345 -0.01314 0.00514
V6 0.01045 0.00866 0.00888
V7 -0.03050 0.02311 -0.00505
V8 0.00204 -0.00329 -0.00188
V9 -0.00320 0.00179 -0.01580
V10 -0.00494 0.00764 0.00365
V11 0.01118 0.00091 -0.01482
V12 -0.00493 0.00470 -0.01853
Nb1 -0.01913 0.00697 0.01839
Nb2 0.01913 0.00015 0.00682
Nb3 -0.01141 -0.00852 -0.00333
Nb4 -0.26292 -0.57187 -0.00532
Sn1 -0.00234 -0.00819 -0.00358
Sn2 0.05182 0.09091 -0.01276

Nb4 moved by -0.00549 -0.01396 0.00002
O1 -0.00314 -0.00443 0.00092
O2 -0.00434 -0.00567 0.00052
O3 0.00178 0.00430 -0.00221
O4 0.00461 -0.00201 0.00190
O5 0.00481 -0.00818 -0.00390
O6 -0.00503 0.00149 0.00560
O7 -0.00370 0.00200 0.00165
O8 -0.02329 0.01461 0.03836
O9 -0.00047 0.00183 -0.00058
O10 0.00672 -0.00123 0.00076
O11 -0.00813 0.00286 -0.00762
O12 -0.00090 0.01089 -0.01442
O13 0.00437 0.00297 -0.00093
O14 0.02329 -0.19947 -0.02156
O15 0.00032 -0.00925 0.00078
O16 -0.23805 -0.15486 -0.04035
O17 0.00246 0.01409 0.00262
O18 0.03130 0.02468 0.00491
O19 0.01056 0.00442 -0.00250
O20 0.00336 -0.00056 -0.00166
O21 -0.02353 0.02861 -0.00598
O22 0.00126 -0.00260 0.00606
O23 0.00222 -0.00420 0.00029
O24 0.01035 -0.04819 0.03784
O25 0.01411 0.00086 -0.00095
O26 -0.01243 0.01297 -0.02075
O27 -0.00040 -0.00118 -0.00148
O28 0.00548 -0.00895 0.00672
O29 -0.00321 0.00286 0.00565
O30 0.00006 0.00550 -0.00470
O31 0.00220 -0.00201 -0.00239
O32 -0.00647 -0.00688 -0.00057
O33 0.00079 0.00016 -0.00432
O34 -0.01368 -0.04251 -0.01152
O35 0.00308 0.00261 -0.00016
O36 -0.00272 0.00406 0.00743
O37 0.00078 0.00274 -0.00529
O38 0.00908 0.00683 0.01296
O39 0.00178 -0.00291 0.00839
O40 -0.00348 0.00154 -0.00125
O41 -0.00758 -0.00240 0.00321
O42 0.00063 0.01019 0.00209
V1 0.00098 0.00693 0.00150
V2 0.00060 -0.00408 -0.01170
V3 -0.00114 0.00388 -0.00228
V4 0.01589 -0.12540 -0.02184
V5 0.00004 0.00456 -0.00003
V6 -0.00057 -0.00309 -0.00359
V7 0.02794 -0.02015 0.00504
V8 -0.00094 0.00056 0.00129
V9 -0.00036 -0.00473 0.01352
V10 -0.00118 -0.00875 -0.00134
V11 -0.01262 0.00085 0.00834
V12 -0.00070 -0.01083 0.00507
Nb1 0.01820 -0.01391 -0.02425
Nb2 -0.02085 0.00286 -0.00222
Nb3 -0.00979 0.02554 -0.01671
Nb4 0.24560 0.56912 0.03585
Sn1 0.00157 0.01122 0.00616
Sn2 -0.04753 -0.09014 0.01356

Nb4 moved by 0.00575 -0.00143 0.01378
O1 -0.00250 -0.00952 -0.00213
O2 -0.02325 -0.02582 -0.01251
O3 0.00191 0.00293 -0.00411
O4 0.02314 0.01839 -0.00693
O5 0.03852 -0.01396 -0.01217
O6 0.00461 -0.00329 -0.01045
O7 -0.01984 0.00793 -0.00798
O8 -0.00558 0.00291 0.01042
O9 -0.00296 0.00203 -0.00823
O10 0.00208 -0.00029 -0.01725
O11 -0.00165 0.00089 0.00241
O12 0.00056 -0.00138 0.01842
O13 0.00154 -0.00021 0.00011
O14 0.01042 -0.02157 0.02157
O15 -0.00571 0.00443 0.01077
O16 0.12137 0.05853 0.05137
O17 0.00166 0.00340 0.00102
O18 0.00708 -0.00085 0.00449
O19 -0.01105 0.00077 -0.00307
O20 -0.00368 -0.00044 0.00444
O21 0.00716 0.00224 0.01032
O22 -0.00912 0.00403 0.01492
O23 0.00557 -0.00127 0.01273
O24 0.17583 -0.11479 0.29635
O25 0.00573 -0.00150 0.01139
O26 -0.00340 0.00251 0.01196
O27 0.00430 0.00430 -0.00398
O28 0.00022 -0.00956 -0.00225
O29 -0.00294 -0.01418 -0.00275
O30 -0.00991 -0.00546 -0.00460
O31 0.00602 0.01363 -0.00164
O32 -0.01056 0.01013 -0.00885
O33 0.01321 -0.00298 -0.00298
O34 -0.08475 0.03439 0.15823
O35 -0.00632 0.00525 0.00089
O36 0.00080 0.00206 0.00194
O37 0.00581 0.00086 -0.00594
O38 -0.00163 -0.00433 -0.01068
O39 -0.00117 -0.00066 -0.00905
O40 -0.00670 0.00419 -0.01453
O41 -0.00475 -0.00060 0.00661
O42 0.00169 -0.00195 0.00060
V1 -0.02078 0.00848 -0.00653
V2 0.01279 0.00758 0.01556
V3 0.00977 -0.00493 0.01324
V4 -0.00275 -0.00672 -0.01542
V5 0.00740 -0.00678 -0.01502
V6 0.02428 0.01185 0.01183
V7 0.00287 -0.00965 -0.00717
V8 -0.02059 0.01231 0.04300
V9 -0.00298 -0.00778 0.00509
V10 -0.00606 0.00565 0.00948
V11 -0.00807 -0.00905 -0.00676
V12 -0.02398 -0.00759 -0.00743
Nb1 0.00363 -0.00080 0.00263
Nb2 0.00088 0.00127 -0.02032
Nb3 0.01670 0.00702 0.00718
Nb4 -0.21745 0.00714 -0.61616
Sn1 -0.00512 0.01130 0.10443
Sn2 0.00773 0.02947 -0.01652

Nb4 moved by -0.00575 0.00143 -0.01378
O1 0.00015 0.00987 0.00403
O2 0.00863 0.02145 0.00739
O3 0.00206 -0.00448 -0.00282
O4 -0.01082 -0.01966 0.01364
O5 -0.03637 0.01143 0.00827
O6 -0.00289 0.00066 0.00536
O7 0.01834 -0.00432 0.01357
O8 -0.00002 0.00149 0.00214
O9 0.00229 0.00043 0.00371
O10 0.00948 -0.00303 0.01291
O11 0.00130 -0.00264 0.00085
O12 -0.00634 0.00420 -0.01551
O13 -0.00115 -0.00200 0.00146
O14 -0.01832 0.03127 -0.02766
O15 0.00335 -0.00613 -0.00567
O16 -0.12141 -0.04505 -0.06132
O17 0.00228 -0.00086 -0.00378
O18 0.00410 -0.00252 0.00115
O19 0.00912 -0.00071 -0.00364
O20 0.00615 -0.00212 -0.01149
O21 -0.01075 -0.00165 -0.00386
O22 0.00468 -0.00332 -0.00262
O23 -0.00252 0.00120 -0.01311
O24 -0.18539 0.12039 -0.32506
O25 -0.00785 -0.00041 -0.01074
O26 -0.00457 0.00127 -0.00089
O27 -0.00538 -0.00514 0.00199
O28 0.00463 -0.00284 0.00671
O29 -0.00263 0.00732 0.00670
O30 -0.00314 0.00055 -0.00270
O31 -0.00120 -0.00369 0.00144
O32 0.01756 -0.00438 0.01467
O33 0.00264 -0.00112 -0.00156
O34 0.09099 -0.04032 -0.18363
O35 -0.00280 -0.00130 0.00543
O36 -0.01172 0.00704 0.02184
O37 -0.00851 0.00715 -0.01123
O38 0.00527 0.00198 0.00477
O39 0.00659 -0.00446 0.02613
O40 0.00080 0.00101 0.01450
O41 0.00607 0.00186 -0.00605
O42 0.00026 0.00570 0.00150
V1 0.02570 -0.01358 0.00560
V2 0.00417 -0.00400 -0.00984
V3 -0.01422 0.01587 -0.01659
V4 -0.00222 0.00072 0.00145
V5 -0.00426 -0.00148 0.02007
V6 -0.01469 -0.00666 -0.00630
V7 -0.00465 0.01264 0.00737
V8 0.02115 -0.01445 -0.04349
V9 -0.00075 0.00463 -0.00771
V10 -0.00006 -0.00677 -0.00734
V11 0.00679 0.01074 0.00001
V12 0.01886 0.00157 -0.00552
Nb1 -0.00466 -0.00585 -0.00816
Nb2 -0.00233 0.00127 0.02541
Nb3 -0.03749 0.01018 -0.02738
Nb4 0.24527 -0.04031 0.67308
Sn1 0.00488 -0.00881 -0.10523
Sn2 -0.00443 -0.02986 0.01770

Sn1 moved by 0.01500 -0.00001 0.00001
O1 0.00075 0.03268 0.00891
O2 -0.00366 0.01748 -0.00996
O3 0.00337 0.03274 0.00455
O4 0.01168 0.02425 -0.00469
O5 0.05185 -0.00617 0.02254
O6 0.00187 0.00203 -0.00259
O7 0.04223 0.00038 0.02503
O8 -0.00236 0.00575 0.00711
O9 0.00047 0.00444 -0.00182
O10 0.00287 -0.00604 -0.00815
O11 0.00090 0.00194 0.00258
O12 -0.00610 -0.00314 -0.00516
O13 0.00143 0.00064 0.00110
O14 -0.00037 -0.00074 -0.00526
O15 -0.00431 -0.00249 0.00428
O16 0.00554 0.00833 -0.00701
O17 0.00093 0.00372 -0.00080
O18 0.00528 -0.00307 0.00259
O19 -0.00239 0.00030 -0.00394
O20 -0.00844 0.00043 0.00877
O21 0.00036 0.00027 0.00272
O22 -0.00526 0.00134 0.00659
O23 -0.01508 0.00613 -0.02422
O24 0.02598 -0.01264 -0.02601
O25 -0.00367 -0.00052 -0.00094
O26 -0.00385 0.00183 0.00642
O27 -0.05126 -0.04402 0.02251
O28 0.00551 -0.01031 -0.00040
O29 -0.00291 0.00016 0.00282
O30 -0.00668 -0.00396 -0.00336
O31 -0.00033 0.00324 0.00210
O32 0.01071 0.00608 0.00021
O33 0.01037 -0.00230 -0.00255
O34 0.00318 -0.00350 -0.01368
O35 -0.00740 0.00261 0.00263
O36 -0.01380 0.00417 0.02094
O37 -0.00155 0.00359 -0.00731
O38 0.00195 -0.00114 -0.00359
O39 -0.01089 0.00340 -0.01402
O40 0.01874 -0.00738 -0.02189
O41 0.00061 0.00148 0.00103
O42 0.00348 -0.02503 -0.00126
V1 0.10803 -0.02883 0.00084
V2 0.00640 0.00191 0.00367
V3 0.10141 -0.02026 -0.00122
V4 -0.00415 -0.00253 -0.00711
V5 0.00377 -0.00444 -0.00019
V6 0.03415 0.04325 0.00142
V7 -0.00257 -0.00160 -0.00222
V8 0.01442 -0.00372 -0.00035
V9 -0.00188 -0.00023 0.00317
V10 -0.00547 -0.00428 -0.00106
V11 0.00187 -0.00006 -0.00492
V12 0.02689 0.03830 -0.00670
Nb1 -0.01007 -0.04492 -0.00062
Nb2 0.02215 -0.00367 0.00167
Nb3 -0.02845 0.01246 -0.00603
Nb4 -0.01247 -0.00338 0.01735
Sn1 -0.31466 -0.01659 0.00783
Sn2 0.00091 0.00159 0.00766

Sn1 moved by -0.01500 0.00001 -0.00001
O1 -0.00323 -0.03245 -0.00711
O2 -0.01100 -0.02261 0.00461
O3 0.00071 -0.03385 -0.01136
O4 0.00082 -0.02474 0.01118
O5 -0.03886 0.00032 -0.02353
O6 -0.00019 -0.00464 -0.00255
O7 -0.05424 0.00639 -0.02297
O8 -0.00340 -0.00123 0.00568
O9 -0.00139 -0.00187 -0.00313
O10 0.00866 0.00284 0.00427
O11 -0.00133 -0.00362 0.00066
O12 0.00051 0.00577 0.00876
O13 -0.00099 -0.00282 0.00045
O14 -0.00713 0.01061 0.00003
O15 0.00179 0.00056 0.00087
O16 -0.00843 0.00198 -0.00139
O17 0.00300 -0.00116 -0.00188
O18 0.00609 -0.00010 0.00312
O19 0.00007 -0.00024 -0.00285
O20 0.01065 -0.00287 -0.01540
O21 -0.00374 0.00040 0.00392
O22 0.00098 -0.00070 0.00559
O23 0.01808 -0.00621 0.02392
O24 -0.02005 0.00747 0.02134
O25 0.00197 -0.00150 0.00213
O26 -0.00433 0.00207 0.00355
O27 0.05001 0.04307 -0.02444
O28 -0.00070 -0.00166 0.00493
O29 -0.00306 -0.00785 0.00113
O30 -0.00633 -0.00068 -0.00405
O31 0.00554 0.00771 -0.00224
O32 -0.00354 -0.00095 0.00591
O33 0.00521 -0.00186 -0.00207
O34 0.00907 -0.00522 -0.01530
O35 -0.00156 0.00130 0.00368
O36 0.00285 0.00501 0.00312
O37 -0.00135 0.00476 -0.01074
O38 0.00161 -0.00116 -0.00251
O39 0.01673 -0.00879 0.03197
O40 -0.02523 0.01275 0.02217
O41 0.00075 -0.00012 -0.00041
O42 -0.00147 0.02850 0.00335
V1 -0.10233 0.02370 -0.00166
V2 0.01072 0.00125 0.00215
V3 -0.10671 0.03128 -0.00289
V4 -0.00036 -0.00483 -0.00651
V5 -0.00049 -0.00380 0.00555
V6 -0.02408 -0.03790 0.00392
V7 0.00079 0.00431 0.00230
V8 -0.01384 0.00138 0.00049
V9 -0.00164 -0.00265 -0.00548
V10 -0.00061 0.00359 0.00370
V11 -0.00323 0.00124 -0.00235
V12 -0.03273 -0.04401 -0.00665
Nb1 0.00938 0.03795 -0.00478
Nb2 -0.02381 0.00648 0.00294
Nb3 0.00743 0.00456 -0.01385
Nb4 0.02134 -0.01257 0.01317
Sn1 0.31412 0.01926 -0.00581
Sn2 0.00249 -0.00186 -0.00673

Sn1 moved by 0.00549 0.01396 -0.00002
O1 -0.00182 0.00194 0.00227
O2 -0.02446 0.08388 -0.02611
O3 0.00126 0.00094 -0.00198
O4 -0.00169 0.10697 -0.02351
O5 0.00843 0.00878 0.00102
O6 0.00245 -0.00265 -0.00224
O7 0.00863 0.01220 0.00661
O8 -0.00205 0.00114 0.00763
O9 0.00300 -0.00275 -0.00063
O10 -0.00474 -0.00125 -0.02490
O11 0.00217 -0.00415 0.00163
O12 -0.01287 0.00056 -0.02096
O13 0.00119 -0.00112 0.00009
O14 -0.00318 0.00837 0.00017
O15 -0.00074 0.00701 0.00484
O16 -0.00189 0.00573 -0.00746
O17 -0.00001 -0.00671 -0.00230
O18 0.00371 -0.00676 0.00242
O19 -0.00487 0.00084 -0.00528
O20 -0.01649 0.00509 0.02366
O21 0.00386 -0.00390 0.00091
O22 -0.00217 0.00055 0.00531
O23 -0.00344 0.00236 -0.00478
O24 0.00046 0.01451 0.01277
O25 0.00051 -0.00145 0.00307
O26 -0.00415 0.00137 0.00628
O27 -0.00777 -0.00403 0.00208
O28 0.00307 -0.00133 0.00540
O29 -0.00397 -0.01048 0.00067
O30 -0.00883 -0.00866 -0.00288
O31 0.00277 0.01176 0.00256
O32 0.00313 0.00339 0.00036
O33 0.01596 -0.00677 -0.00389
O34 0.00726 -0.00449 -0.01655
O35 -0.01046 0.00330 0.00145
O36 -0.02396 0.00791 0.03587
O37 -0.00058 0.00435 -0.00666
O38 0.00135 -0.00182 -0.00542
O39 -0.00118 -0.00043 0.00505
O40 -0.00568 0.02000 0.01783
O41 0.00178 0.00096 -0.00058
O42 0.01124 -0.07743 -0.00548
V1 0.01639 -0.00895 0.00079
V2 0.00853 0.00555 0.00102
V3 0.01252 -0.00158 -0.00081
V4 -0.00272 0.00048 -0.01055
V5 0.00240 -0.00926 0.00035
V6 0.08710 0.08603 0.01092
V7 -0.00565 0.01123 0.00500
V8 0.00792 -0.00477 -0.01042
V9 -0.00076 0.00502 0.00936
V10 -0.00920 0.01053 0.00444
V11 0.00104 -0.00396 -0.00596
V12 0.08021 0.08127 0.00107
Nb1 -0.00782 0.00197 -0.00548
Nb2 0.01012 -0.00462 -0.01299
Nb3 -0.01002 -0.00288 -0.00413
Nb4 0.00449 -0.01843 0.02219
Sn1 -0.13260 -0.32292 -0.00968
Sn2 0.00283 0.00756 0.01649

Sn1 moved by -0.00549 -0.01396 0.00002
O1 -0.00060 -0.00197 -0.00047
O2 0.00591 -0.10159 0.02305
O3 0.00276 -0.00184 -0.00480
O4 0.01850 -0.09446 0.02758
O5 -0.00626 -0.01155 -0.00542
O6 -0.00074 0.00004 -0.00287
O7 -0.00971 -0.00843 -0.00095
O8 -0.00384 0.00342 0.00536
O9 -0.00392 0.00532 -0.00418
O10 0.01639 -0.00208 0.02070
O11 -0.00249 0.00242 0.00166
O12 0.00711 0.00219 0.02435
O13 -0.00081 -0.00112 0.00147
O14 -0.00435 0.00135 -0.00543
O15 -0.00176 -0.00881 0.00040
O16 -0.00102 0.00463 -0.00095
O17 0.00395 0.00918 -0.00043
O18 0.00766 0.00362 0.00324
O19 0.00258 -0.00074 -0.00151
O20 0.01907 -0.00771 -0.03076
O21 -0.00718 0.00452 0.00566
O22 -0.00205 0.00007 0.00678
O23 0.00663 -0.00254 0.00475
O24 0.00498 -0.02007 -0.01790
O25 -0.00230 -0.00055 -0.00210
O26 -0.00399 0.00254 0.00408
O27 0.00656 0.00311 -0.00402
O28 0.00180 -0.01060 -0.00085
O29 -0.00189 0.00311 0.00329
O30 -0.00424 0.00379 -0.00446
O31 0.00233 -0.00119 -0.00280
O32 0.00419 0.00197 0.00568
O33 -0.00027 0.00266 -0.00071
O34 0.00494 -0.00417 -0.01229
O35 0.00145 0.00059 0.00492
O36 0.01282 0.00134 -0.01175
O37 -0.00216 0.00389 -0.01108
O38 0.00222 -0.00049 -0.00077
O39 0.00668 -0.00478 0.01241
O40 -0.00029 -0.01426 -0.01709
O41 -0.00041 0.00041 0.00121
O42 -0.00924 0.08098 0.00757
V1 -0.01205 0.00441 -0.00197
V2 0.00856 -0.00232 0.00482
V3 -0.01647 0.01200 -0.00284
V4 -0.00177 -0.00773 -0.00328
V5 0.00085 0.00091 0.00475
V6 -0.07814 -0.08135 -0.00523
V7 0.00375 -0.00842 -0.00484
V8 -0.00718 0.00238 0.01052
V9 -0.00291 -0.00789 -0.01174
V10 0.00323 -0.01139 -0.00199
V11 -0.00239 0.00540 -0.00105
V12 -0.08488 -0.08646 -0.01443
Nb1 0.00710 -0.00892 -0.00014
Nb2 -0.01201 0.00760 0.01790
Nb3 -0.01124 0.01982 -0.01570
Nb4 0.00451 0.00252 0.00827
Sn1 0.13149 0.32510 0.01167
Sn2 0.00056 -0.00787 -0.01532

Sn1 moved by 0.00575 -0.00143 0.01378
O1 0.00054 0.02147 0.00801
O2 -0.00020 -0.01353 0.01246
O3 0.00350 0.02157 0.00385
O4 0.01187 -0.01414 0.01822
O5 0.03073 -0.00517 0.02551
O6 -0.00260 0.00304 0.00378
O7 0.02784 -0.00101 0.03063
O8 -0.00596 0.00671 0.01314
O9 0.00204 0.00201 0.00133
O10 0.00751 -0.00641 0.00791
O11 0.00243 -0.00067 0.00609
O12 -0.00195 -0.00361 0.01102
O13 0.00255 -0.00176 -0.00033
O14 -0.00947 0.03457 -0.00458
O15 0.00196 0.00077 0.00027
O16 -0.01873 -0.00921 -0.01004
O17 0.00146 -0.00205 -0.00369
O18 0.00810 0.00075 0.00252
O19 -0.00280 -0.00003 -0.00428
O20 0.00168 -0.00207 -0.00616
O21 0.00141 -0.00565 0.00298
O22 0.01632 -0.00803 -0.02535
O23 -0.00930 0.00363 -0.01755
O24 -0.03832 0.03685 0.10125
O25 -0.00007 0.00030 -0.00519
O26 -0.00678 0.00344 -0.00590
O27 -0.03348 -0.02954 0.01564
O28 -0.00200 0.02281 0.00014
O29 -0.00297 -0.00614 0.00014
O30 -0.00436 -0.00033 -0.00411
O31 0.00499 0.00431 -0.00229
O32 -0.01400 -0.01321 -0.00276
O33 0.00890 -0.00716 -0.00299
O34 0.02126 -0.01058 -0.04019
O35 -0.00434 0.00149 0.00239
O36 -0.00509 0.00417 0.01054
O37 0.00005 0.00490 -0.01383
O38 -0.00094 -0.00008 -0.01359
O39 -0.00553 0.00070 -0.00737
O40 -0.04146 0.04079 0.09196
O41 0.00301 -0.00031 -0.00081
O42 0.00006 0.00614 0.00209
V1 0.06859 -0.01816 -0.00274
V2 0.01327 -0.01820 0.00598
V3 0.06238 -0.01033 -0.00416
V4 0.00304 -0.02381 -0.00333
V5 -0.00312 -0.00458 0.00706
V6 -0.00402 0.00458 -0.00926
V7 -0.00578 0.00949 -0.00109
V8 0.00151 0.00049 0.01753
V9 0.00298 0.00835 0.00225
V10 -0.00727 0.00665 0.00078
V11 -0.00500 0.00057 0.00193
V12 -0.01041 -0.00104 -0.01719
Nb1 -0.00748 -0.03154 -0.01376
Nb2 -0.00134 0.00291 0.02935
Nb3 0.01767 -0.00566 0.08236
Nb4 0.03215 -0.02324 0.10445
Sn1 -0.11191 0.01314 -0.40578
Sn2 0.00687 0.01063 0.00471

Sn1 moved by -0.00575 0.00143 -0.01378
O1 -0.00294 -0.02130 -0.00608
O2 -0.01480 0.00943 -0.01813
O3 0.00048 -0.02304 -0.01071
O4 0.00072 0.01234 -0.01125
O5 -0.02369 0.00126 -0.02914
O6 0.00428 -0.00565 -0.00875
O7 -0.03424 0.00587 -0.02580
O8 -0.00013 -0.00208 0.00026
O9 -0.00247 0.00037 -0.00548
O10 0.00383 0.00311 -0.01333
O11 -0.00279 -0.00106 -0.00269
O12 -0.00374 0.00633 -0.00758
O13 -0.00214 -0.00043 0.00187
O14 0.00200 -0.02482 -0.00077
O15 -0.00439 -0.00209 0.00504
O16 0.01571 0.01935 0.00154
O17 0.00242 0.00448 0.00089
O18 0.00355 -0.00374 0.00316
O19 0.00072 0.00016 -0.00244
O20 0.00075 -0.00050 -0.00087
O21 -0.00472 0.00622 0.00360
O22 -0.02067 0.00872 0.03746
O23 0.01235 -0.00373 0.01737
O24 0.04082 -0.03932 -0.09580
O25 -0.00208 -0.00214 0.00551
O26 -0.00122 0.00046 0.01739
O27 0.03248 0.02877 -0.01765
O28 0.00689 -0.03507 0.00445
O29 -0.00243 -0.00020 0.00382
O30 -0.00894 -0.00508 -0.00315
O31 -0.00034 0.00505 0.00198
O32 0.02159 0.01925 0.00881
O33 0.00748 0.00298 -0.00152
O34 -0.00906 0.00213 0.01179
O35 -0.00517 0.00254 0.00386
O36 -0.00557 0.00484 0.01282
O37 -0.00222 0.00287 -0.00291
O38 0.00456 -0.00231 0.00714
O39 0.01041 -0.00560 0.02394
O40 0.03829 -0.03819 -0.10146
O41 -0.00190 0.00148 0.00152
O42 0.00186 -0.00230 0.00005
V1 -0.06379 0.01319 0.00158
V2 0.00389 0.02184 -0.00001
V3 -0.06675 0.02115 0.00110
V4 -0.00792 0.01661 -0.01118
V5 0.00627 -0.00386 -0.00265
V6 0.01455 0.00079 0.01533
V7 0.00407 -0.00650 0.00117
V8 -0.00091 -0.00261 -0.01727
V9 -0.00687 -0.01140 -0.00465
V10 0.00092 -0.00793 0.00116
V11 0.00381 0.00131 -0.00831
V12 0.00456 -0.00530 0.00401
Nb1 0.00648 0.02486 0.00742
Nb2 -0.00005 -0.00041 -0.02414
Nb3 -0.03887 0.02244 -0.10367
Nb4 -0.02316 0.00750 -0.07273
Sn1 0.11187 -0.01028 0.40753
Sn2 -0.00364 -0.01080 -0.00348

Sn2 moved by 0.01500 -0.00001 0.00001
O1 -0.00228 0.00211 0.00140
O2 -0.00745 -0.00356 -0.00280
O3 -0.00096 -0.00226 -0.00175
O4 0.01264 0.00214 0.00087
O5 0.00351 -0.00203 -0.00281
O6 -0.00165 -0.00049 -0.00248
O7 -0.00197 0.00212 0.00221
O8 -0.01330 0.00352 0.01937
O9 -0.00336 0.00192 -0.00398
O10 0.00614 -0.00156 -0.00057
O11 -0.01595 0.00518 -0.02365
O12 0.01392 -0.00481 -0.01081
O13 0.00139 0.00059 0.00122
O14 -0.00128 -0.01852 -0.00504
O15 -0.00045 0.03340 0.01114
O16 0.00803 0.03528 -0.01413
O17 0.00429 0.03412 0.00630
O18 0.01170 0.02826 -0.00628
O19 0.06594 -0.00627 0.01014
O20 0.00163 0.00246 -0.00240
O21 0.04799 0.00083 0.01721
O22 -0.00079 0.00414 0.00615
O23 0.00271 0.00261 0.00071
O24 -0.00056 -0.00732 -0.00775
O25 0.00009 0.00227 0.00098
O26 -0.00703 -0.00310 -0.00119
O27 -0.00035 0.00047 -0.00028
O28 0.00578 -0.01049 0.00020
O29 -0.00573 -0.00612 0.00364
O30 0.00042 0.00110 -0.00588
O31 0.00251 0.00953 0.00066
O32 0.00324 0.00029 0.00342
O33 0.00502 -0.00154 -0.00290
O34 -0.00216 -0.00463 -0.00696
O35 -0.00256 0.00166 0.00279
O36 -0.00709 0.00497 0.01121
O37 -0.01246 0.01047 -0.03350
O38 0.01960 -0.00838 -0.01381
O39 0.00270 -0.00307 0.01001
O40 -0.00268 0.00271 -0.00060
O41 -0.05160 -0.04435 0.02396
O42 0.00387 -0.00247 -0.00106
V1 0.00016 -0.00485 -0.00246
V2 -0.00540 0.00561 0.00352
V3 -0.00051 0.00510 -0.00449
V4 0.02804 0.03726 -0.00953
V5 0.10685 -0.03172 0.01161
V6 0.00260 0.00322 0.00212
V7 0.10398 -0.02672 0.00615
V8 0.01376 -0.00371 0.00193
V9 -0.00137 -0.00015 0.00405
V10 -0.00062 -0.00087 0.00047
V11 -0.00277 -0.00344 -0.00574
V12 -0.01556 0.00086 -0.00352
Nb1 0.02259 -0.00830 -0.00346
Nb2 -0.01138 -0.04047 0.00429
Nb3 -0.01470 0.00853 -0.00953
Nb4 0.03247 0.03415 0.01487
Sn1 -0.00108 0.00294 0.00718
Sn2 -0.33849 -0.03864 -0.00044

Sn2 moved by -0.01500 0.00001 -0.00001
O1 -0.00012 -0.00196 0.00046
O2 -0.00737 -0.00116 -0.00256
O3 0.00495 0.00112 -0.00503
O4 -0.00012 -0.00325 0.00571
O5 -0.00062 -0.00080 -0.00135
O6 0.00332 -0.00210 -0.00258
O7 0.00018 0.00164 0.00320
O8 0.00755 0.00092 -0.00655
O9 0.00255 0.00059 -0.00079
O10 0.00549 -0.00174 -0.00331
O11 0.01567 -0.00694 0.02708
O12 -0.02007 0.00782 0.01483
O13 -0.00101 -0.00282 0.00033
O14 -0.00625 0.02853 -0.00016
O15 -0.00211 -0.03499 -0.00589
O16 -0.01070 -0.02528 0.00575
O17 -0.00030 -0.03168 -0.00899
O18 -0.00051 -0.03101 0.01194
O19 -0.05656 0.00300 -0.01439
O20 0.00062 -0.00499 -0.00429
O21 -0.06267 0.00286 -0.01332
O22 -0.00357 -0.00346 0.00611
O23 0.00040 -0.00273 -0.00086
O24 0.00579 0.00246 0.00350
O25 -0.00196 -0.00422 -0.00007
O26 -0.00112 0.00679 0.01147
O27 -0.00083 -0.00137 -0.00166
O28 -0.00087 -0.00177 0.00426
O29 -0.00003 -0.00128 0.00022
O30 -0.01319 -0.00561 -0.00149
O31 0.00251 0.00100 -0.00089
O32 0.00395 0.00482 0.00268
O33 0.01079 -0.00263 -0.00165
O34 0.01434 -0.00391 -0.02178
O35 -0.00660 0.00229 0.00345
O36 -0.00379 0.00420 0.01259
O37 0.00966 -0.00224 0.01576
O38 -0.01556 0.00580 0.00718
O39 0.00288 -0.00217 0.00752
O40 -0.00319 0.00248 0.00038
O41 0.05290 0.04566 -0.02332
O42 -0.00192 0.00612 0.00318
V1 0.00440 0.00011 0.00133
V2 0.02206 -0.00230 0.00198
V3 -0.00372 0.00551 0.00077
V4 -0.03297 -0.04429 -0.00435
V5 -0.10244 0.02288 -0.00631
V6 0.00722 0.00231 0.00311
V7 -0.10690 0.02997 -0.00638
V8 -0.01314 0.00140 -0.00166
V9 -0.00222 -0.00275 -0.00642
V10 -0.00552 0.00009 0.00202
V11 0.00158 0.00481 -0.00116
V12 0.01034 -0.00699 -0.00934
Nb1 -0.02345 0.00148 -0.00224
Nb2 0.00980 0.04317 0.00033
Nb3 -0.00649 0.00864 -0.01055
Nb4 -0.02300 -0.05058 0.01593
Sn1 0.00047 -0.00014 -0.00539
Sn2 0.34147 0.03864 0.00160

Sn2 moved by 0.00549 0.01396 -0.00002
O1 -0.00320 -0.00845 -0.00021
O2 -0.00847 -0.00692 -0.00264
O3 0.00240 0.00745 -0.00119
O4 0.00544 -0.00081 0.00054
O5 0.00684 -0.00606 -0.00495
O6 0.00148 -0.00122 -0.00423
O7 -0.00409 0.00252 0.00107
O8 -0.02214 0.00828 0.03513
O9 0.00095 0.00078 0.00013
O10 0.00577 -0.00193 -0.00080
O11 -0.00599 0.00204 -0.00464
O12 -0.00487 0.01903 0.01175
O13 0.00113 -0.00128 0.00019
O14 0.00684 -0.06729 -0.00984
O15 -0.00201 0.00092 0.00393
O16 -0.00239 0.13056 -0.03987
O17 0.00147 0.00454 0.00026
O18 0.00102 0.12788 -0.03161
O19 0.01044 0.00962 -0.00151
O20 0.00237 -0.00251 -0.00242
O21 0.00810 0.01197 0.00517
O22 0.00008 -0.00157 0.00673
O23 0.00390 -0.00339 -0.00049
O24 -0.00584 -0.00292 -0.02111
O25 0.00282 -0.00499 0.00244
O26 -0.01430 0.00212 -0.01869
O27 0.00088 0.00001 -0.00210
O28 0.00277 0.00322 0.00650
O29 -0.00267 0.00264 0.00446
O30 -0.00731 -0.00200 -0.00649
O31 0.00193 -0.00118 -0.00164
O32 0.00130 -0.00537 0.00419
O33 0.00118 -0.00088 -0.00441
O34 -0.01047 -0.00077 0.00582
O35 0.00337 -0.00275 0.00178
O36 -0.00320 0.00416 0.00792
O37 -0.00434 0.00615 -0.01222
O38 -0.00065 0.01660 0.01073
O39 0.00362 -0.00258 0.01080
O40 -0.00340 0.00187 -0.00216
O41 -0.00669 -0.00335 0.00358
O42 0.00137 0.00783 0.00394
V1 -0.00279 0.00791 0.00523
V2 0.01111 -0.01070 0.01228
V3 -0.00209 0.00014 -0.00420
V4 0.08368 0.07456 0.00051
V5 0.01478 -0.01120 0.00402
V6 0.00332 0.00557 -0.00160
V7 0.01555 -0.00674 0.00286
V8 0.00640 -0.00350 -0.00721
V9 0.00056 0.00642 0.01090
V10 -0.00123 -0.00537 -0.00119
V11 -0.00697 0.01095 -0.00047
V12 -0.00062 -0.01330 0.00369
Nb1 0.01166 -0.00889 -0.01805
Nb2 -0.00943 0.00626 0.00027
Nb3 -0.01286 0.01320 -0.01607
Nb4 0.08150 0.07126 0.02400
Sn1 0.00097 0.00907 0.01407
Sn2 -0.15897 -0.38765 0.01709

Sn2 moved by -0.00549 -0.01396 0.00002
O1 0.00079 0.00868 0.00210
O2 -0.00632 0.00219 -0.00269
O3 0.00159 -0.00860 -0.00566
O4 0.00712 -0.00032 0.00602
O5 -0.00401 0.00330 0.00087
O6 0.00012 -0.00135 -0.00076
O7 0.00232 0.00121 0.00435
O8 0.01608 -0.00369 -0.02195
O9 -0.00177 0.00175 -0.00486
O10 0.00583 -0.00142 -0.00324
O11 0.00550 -0.00369 0.00778
O12 -0.00088 -0.01582 -0.00764
O13 -0.00069 -0.00089 0.00135
O14 -0.01438 0.07724 0.00464
O15 -0.00050 -0.00284 0.00126
O16 -0.00479 -0.13566 0.03532
O17 0.00248 -0.00184 -0.00293
O18 0.01459 -0.11649 0.03421
O19 -0.01354 -0.00954 -0.00542
O20 -0.00002 -0.00005 -0.00440
O21 -0.01073 -0.01132 0.00163
O22 -0.00446 0.00225 0.00551
O23 -0.00089 0.00331 0.00031
O24 0.01121 -0.00205 0.01696
O25 -0.00458 0.00298 -0.00150
O26 0.00603 0.00174 0.02906
O27 -0.00211 -0.00097 0.00017
O28 0.00208 -0.01551 -0.00207
O29 -0.00312 -0.00993 -0.00054
O30 -0.00564 -0.00268 -0.00089
O31 0.00312 0.01159 0.00141
O32 0.00597 0.01071 0.00186
O33 0.01455 -0.00323 -0.00026
O34 0.02290 -0.00787 -0.03475
O35 -0.01239 0.00663 0.00455
O36 -0.00768 0.00500 0.01589
O37 0.00167 0.00195 -0.00525
O38 0.00427 -0.01940 -0.01741
O39 0.00194 -0.00265 0.00667
O40 -0.00246 0.00330 0.00200
O41 0.00800 0.00468 -0.00294
O42 0.00063 -0.00410 -0.00179
V1 0.00750 -0.01272 -0.00642
V2 0.00586 0.01406 -0.00673
V3 -0.00213 0.01056 0.00057
V4 -0.08738 -0.08103 -0.01466
V5 -0.01176 0.00305 0.00094
V6 0.00642 -0.00008 0.00692
V7 -0.01712 0.00934 -0.00270
V8 -0.00592 0.00128 0.00748
V9 -0.00418 -0.00939 -0.01319
V10 -0.00487 0.00444 0.00361
V11 0.00556 -0.00948 -0.00641
V12 -0.00477 0.00716 -0.01655
Nb1 -0.01222 0.00185 0.01220
Nb2 0.00780 -0.00349 0.00443
Nb3 -0.00833 0.00389 -0.00400
Nb4 -0.07317 -0.08811 0.00692
Sn1 -0.00162 -0.00623 -0.01241
Sn2 0.16247 0.38828 -0.01704

Sn2 moved by 0.00575 -0.00143 0.01378
O1 -0.00172 -0.00402 -0.00161
O2 -0.00478 0.00018 -0.00297
O3 0.00474 0.00168 -0.00539
O4 -0.01338 -0.01699 -0.00258
O5 0.00539 -0.00700 -0.00202
O6 0.02141 -0.00939 -0.03796
O7 -0.00292 0.00203 0.00120
O8 -0.00199 0.00121 0.00277
O9 0.00194 0.00190 -0.00607
O10 0.00187 -0.00002 -0.01562
O11 -0.01049 0.00277 -0.01575
O12 -0.03375 0.03525 0.07063
O13 0.00288 -0.00140 -0.00023
O14 -0.00477 0.01039 -0.00138
O15 -0.00058 0.01932 0.00916
O16 0.00336 -0.02048 0.01509
O17 0.00342 0.02042 0.00461
O18 0.01284 -0.02015 0.01832
O19 0.03420 -0.00423 0.01252
O20 -0.00229 0.00352 0.00360
O21 0.02861 -0.00190 0.02253
O22 -0.00604 0.00504 0.01244
O23 0.00359 0.00037 0.00367
O24 0.00295 -0.00821 0.00802
O25 0.00101 -0.00014 0.00359
O26 -0.00239 -0.00330 0.01794
O27 0.00183 -0.00109 -0.00190
O28 -0.00226 0.02533 -0.00071
O29 -0.00063 -0.00280 0.00025
O30 -0.02676 -0.02018 -0.00928
O31 0.00237 0.00136 -0.00225
O32 0.00681 0.00574 0.00245
O33 0.00842 -0.00241 -0.00334
O34 0.00772 -0.00524 -0.01763
O35 -0.00249 -0.00290 0.00282
O36 0.01042 -0.00173 -0.01744
O37 -0.00768 0.00704 -0.02347
O38 -0.02919 0.03546 0.06004
O39 0.00404 -0.00205 0.00428
O40 -0.00606 0.00327 -0.01117
O41 -0.03019 -0.02608 0.01511
O42 -0.00488 0.03603 -0.00104
V1 -0.00280 0.00537 -0.00128
V2 0.03687 -0.01301 0.09709
V3 -0.00646 0.00417 0.00161
V4 -0.01401 -0.00125 -0.02133
V5 0.06179 -0.01935 0.00502
V6 0.01153 -0.02085 0.00742
V7 0.06061 -0.01437 0.00188
V8 0.00000 0.00194 0.01989
V9 0.00273 0.00949 0.00212
V10 -0.00784 -0.00185 0.00495
V11 -0.00563 0.00798 -0.00350
V12 0.02857 -0.02324 0.08164
Nb1 -0.00322 -0.00091 0.02685
Nb2 -0.00609 -0.02496 -0.00823
Nb3 -0.00543 -0.01416 -0.00573
Nb4 -0.00570 -0.00560 0.00238
Sn1 0.00578 0.01435 0.00479
Sn2 -0.12523 0.03968 -0.32688

Sn2 moved by -0.00575 0.00143 -0.01378
O1 -0.00066 0.00425 0.00351
O2 -0.01017 -0.00503 -0.00239
O3 -0.00079 -0.00307 -0.00149
O4 0.02605 0.01604 0.00921
O5 -0.00255 0.00426 -0.00213
O6 -0.01971 0.00677 0.03290
O7 0.00103 0.00170 0.00420
O8 -0.00389 0.00334 0.01024
O9 -0.00259 0.00056 0.00161
O10 0.00956 -0.00341 0.01092
O11 0.01010 -0.00447 0.01897
O12 0.02996 -0.03470 -0.07650
O13 -0.00247 -0.00083 0.00177
O14 -0.00272 -0.00061 -0.00385
O15 -0.00191 -0.02091 -0.00392
O16 -0.00646 0.03137 -0.02408
O17 0.00053 -0.01785 -0.00734
O18 -0.00131 0.01625 -0.01219
O19 -0.03283 0.00343 -0.01935
O20 0.00478 -0.00615 -0.01072
O21 -0.03567 0.00343 -0.01600
O22 0.00175 -0.00437 -0.00035
O23 -0.00053 -0.00047 -0.00394
O24 0.00233 0.00326 -0.01230
O25 -0.00301 -0.00177 -0.00295
O26 -0.00558 0.00716 -0.00678
O27 -0.00292 0.00028 -0.00010
O28 0.00709 -0.03736 0.00509
O29 -0.00492 -0.00387 0.00372
O30 0.01349 0.01491 0.00190
O31 0.00245 0.00836 0.00197
O32 0.00084 0.00021 0.00359
O33 0.00741 -0.00169 -0.00128
O34 0.00439 -0.00320 -0.01079
O35 -0.00651 0.00676 0.00354
O36 -0.02127 0.01084 0.04108
O37 0.00530 0.00087 0.00653
O38 0.03095 -0.03538 -0.05813
O39 0.00112 -0.00298 0.01268
O40 0.00021 0.00192 0.01121
O41 0.03140 0.02733 -0.01443
O42 0.00687 -0.03245 0.00326
V1 0.00737 -0.01028 0.00020
V2 -0.01970 0.01655 -0.09019
V3 0.00236 0.00654 -0.00490
V4 0.00893 -0.00606 0.00702
V5 -0.05840 0.01093 -0.00042
V6 -0.00158 0.02642 -0.00167
V7 -0.06258 0.01728 -0.00174
V8 0.00061 -0.00418 -0.01984
V9 -0.00648 -0.01247 -0.00453
V10 0.00174 0.00067 -0.00280
V11 0.00421 -0.00611 -0.00320
V12 -0.03400 0.01700 -0.09568
Nb1 0.00235 -0.00583 -0.03266
Nb2 0.00454 0.02763 0.01338
Nb3 -0.01601 0.03090 -0.01452
Nb4 0.01519 -0.01019 0.02843
Sn1 -0.00635 -0.01165 -0.00311
Sn2 0.12870 -0.03991 0.32927
```

### The modes' shifts

Each relaxed mode's eigenvector was applied to the two cells' dynamical matrices, which gives its frequency in each to first order and keeps the modes paired. The bulk modulus from the two cells is 1.8432/0.02400 = 76.8 GPa. For the highest mode the slope is (1022.51 − 1012.13)/1.8432 = 5.63 cm⁻¹ per GPa, and its Grüneisen parameter, the modulus times the slope over the frequency, is 76.8 × 5.63/1018.0 = 0.42. An error bar is half the difference between the slopes from squeezing and from stretching, so it holds both the noise and the curvature.

| cm⁻¹ | Symmetry | Squeezed | Stretched | Slope (cm⁻¹ per GPa) | Grüneisen parameter | Kinetic energy and motion |
| --- | --- | --- | --- | --- | --- | --- |
| 53.79 | A | 52.43 | 55.86 | -1.86 ± 0.35 | -2.65 | O 42%, V 26%, Sn 20% |
| 60.46 | A | 60.30 | 61.37 | -0.58 ± 0.39 | -0.74 | O 44%, V 29%, Nb 15% |
| 63.19 | A | 61.05 | 65.94 | -2.65 ± 0.26 | -3.22 | O 45%, V 22%, Nb 19% |
| 66.93 | A | 63.87 | 70.40 | -3.55 ± 0.13 | -4.07 | O 44%, Nb 22%, Sn 17% |
| 68.71 | A | 69.53 | 70.85 | -0.72 ± 1.60 | -0.80 | O 48%, Nb 30%, V 20% |
| 73.93 | A | 73.64 | 74.92 | -0.69 ± 0.37 | -0.72 | O 41%, Sn 23%, V 21% |
| 77.84 | A | 78.57 | 78.63 | -0.03 ± 0.83 | -0.03 | O 53%, V 25%, Nb 20% |
| 80.43 | A | 80.07 | 80.99 | -0.50 ± 0.10 | -0.48 | O 43%, V 29%, Nb 19% |
| 81.46 | A | 78.88 | 85.85 | -3.78 ± 0.89 | -3.56 | O 69% |
| 83.47 | A | 81.43 | 85.88 | -2.42 ± 0.14 | -2.22 | O 44%, V 26%, Nb 23% |
| 86.16 | A | 86.91 | 86.37 | 0.29 ± 0.54 | 0.26 | O 49%, V 31%, Nb 18% |
| 91.24 | A | 90.57 | 92.27 | -0.92 ± 0.18 | -0.78 | O 47%, V 36% |
| 96.18 | A | 96.57 | 96.85 | -0.15 ± 0.58 | -0.12 | O 52%, V 22% |
| 96.27 | A | 96.08 | 97.33 | -0.68 ± 0.46 | -0.54 | O 54%, V 29% |
| 98.04 | A | 98.83 | 98.58 | 0.14 ± 0.74 | 0.11 | O 48%, V 26%, Nb 21% |
| 101.78 | A | 101.30 | 103.20 | -1.03 ± 0.49 | -0.78 | O 46%, V 27%, Nb 24% |
| 105.33 | A | 105.85 | 105.69 | 0.09 ± 0.49 | 0.06 | O 52%, V 32% |
| 111.61 | A | 113.49 | 110.61 | 1.56 ± 0.52 | 1.07 | O 57%, V 21% |
| 112.50 | A | 113.23 | 112.58 | 0.35 ± 0.45 | 0.24 | O 46%, V 23%, Sn 16% |
| 117.81 | A | 118.15 | 118.54 | -0.21 ± 0.58 | -0.14 | O 62%, V 26% |
| 122.04 | A | 122.26 | 122.55 | -0.16 ± 0.40 | -0.10 | O 62%, V 24% |
| 125.07 | A | 124.96 | 125.80 | -0.46 ± 0.33 | -0.28 | O 54%, V 29% |
| 127.68 | A | 127.89 | 128.38 | -0.26 ± 0.49 | -0.16 | O 64%, V 27% |
| 131.42 | A | 132.33 | 131.94 | 0.21 ± 0.79 | 0.13 | O 69%, V 19% |
| 132.63 | A | 132.72 | 133.36 | -0.35 ± 0.44 | -0.20 | O 69%, V 22% |
| 136.31 | A | 136.64 | 137.05 | -0.22 ± 0.58 | -0.12 | O 68%, V 25% |
| 139.16 | A | 139.72 | 139.20 | 0.28 ± 0.34 | 0.15 | O 60%, V 24% |
| 140.78 | A | 141.88 | 140.92 | 0.52 ± 0.69 | 0.28 | O 62%, V 17% |
| 142.82 | A | 143.06 | 143.29 | -0.13 ± 0.39 | -0.07 | O 59%, V 30% |
| 146.32 | A | 148.44 | 145.42 | 1.64 ± 0.71 | 0.86 | O 68%, V 21% |
| 153.87 | A | 154.04 | 154.06 | -0.01 ± 0.20 | -0.01 | O 68%, Nb 16% |
| 157.26 | A | 157.80 | 158.55 | -0.41 ± 0.98 | -0.20 | O 81% |
| 159.25 | A | 160.51 | 159.39 | 0.61 ± 0.78 | 0.29 | O 81% |
| 161.50 | A | 161.93 | 162.27 | -0.18 ± 0.66 | -0.09 | O 72% |
| 163.53 | A | 163.09 | 164.86 | -0.96 ± 0.46 | -0.45 | O 79% |
| 165.96 | A | 167.22 | 165.80 | 0.77 ± 0.62 | 0.35 | O 85% |
| 167.91 | A | 168.49 | 168.17 | 0.17 ± 0.47 | 0.08 | O 77% |
| 173.43 | A | 174.73 | 174.54 | 0.11 ± 1.32 | 0.05 | O 81% |
| 174.29 | A | 174.50 | 174.96 | -0.25 ± 0.47 | -0.11 | O 84% |
| 176.81 | A | 176.44 | 178.17 | -0.94 ± 0.52 | -0.41 | O 70% |
| 181.45 | A | 180.40 | 183.12 | -1.48 ± 0.31 | -0.62 | O 72% |
| 185.20 | A | 184.97 | 186.18 | -0.66 ± 0.39 | -0.27 | O 74% |
| 189.64 | A | 188.81 | 190.73 | -1.04 ± 0.12 | -0.42 | O 71%, V 15% |
| 192.65 | A | 193.92 | 192.41 | 0.82 ± 0.58 | 0.33 | O 64% |
| 194.19 | A | 194.87 | 195.01 | -0.08 ± 0.82 | -0.03 | O 78% |
| 197.75 | A | 196.58 | 198.80 | -1.21 ± 0.10 | -0.47 | O 72% |
| 199.10 | A | 199.00 | 200.96 | -1.06 ± 0.93 | -0.41 | O 68%, Nb 16% |
| 203.71 | A | 202.96 | 205.02 | -1.12 ± 0.28 | -0.42 | O 74% |
| 206.36 | A | 205.64 | 208.04 | -1.30 ± 0.49 | -0.49 | O 79% |
| 209.84 | A | 208.42 | 211.76 | -1.81 ± 0.23 | -0.66 | O 76% |
| 213.43 | A | 213.52 | 213.87 | -0.19 ± 0.29 | -0.07 | O 77% |
| 215.25 | A | 213.94 | 216.64 | -1.46 ± 0.01 | -0.52 | O 76% |
| 216.68 | A | 216.39 | 217.00 | -0.33 ± 0.01 | -0.12 | O 66% |
| 221.53 | A | 220.75 | 222.47 | -0.93 ± 0.07 | -0.32 | O 70% |
| 223.93 | A | 224.42 | 224.64 | -0.12 ± 0.65 | -0.04 | O 72% |
| 226.37 | A | 226.54 | 226.23 | 0.17 ± 0.03 | 0.06 | O 73% |
| 229.52 | A | 229.36 | 229.95 | -0.32 ± 0.14 | -0.11 | O 69%, V 17% |
| 234.42 | A | 233.07 | 235.97 | -1.57 ± 0.07 | -0.51 | O 72% |
| 235.95 | A | 236.39 | 235.97 | 0.23 ± 0.26 | 0.08 | O 79% |
| 237.77 | A | 239.04 | 236.41 | 1.42 ± 0.02 | 0.46 | O 76% |
| 239.15 | A | 240.37 | 238.75 | 0.88 ± 0.48 | 0.28 | O 66%, V 19% |
| 240.87 | A | 240.94 | 240.82 | 0.06 ± 0.03 | 0.02 | O 65% |
| 242.92 | A | 244.89 | 242.50 | 1.30 ± 0.88 | 0.41 | O 70% |
| 246.86 | A | 246.86 | 247.28 | -0.23 ± 0.22 | -0.07 | O 70%, V 23% |
| 249.60 | A | 250.03 | 249.72 | 0.17 ± 0.31 | 0.05 | O 65%, V 18% |
| 252.83 | A | 253.32 | 252.71 | 0.33 ± 0.21 | 0.10 | O 71%, V 17% |
| 255.22 | A | 258.04 | 253.13 | 2.67 ± 0.48 | 0.80 | O 77% |
| 257.67 | A | 258.13 | 257.41 | 0.39 ± 0.12 | 0.12 | O 78% |
| 263.40 | A | 264.17 | 262.84 | 0.72 ± 0.14 | 0.21 | O 69%, V 21% |
| 268.98 | A | 268.78 | 269.22 | -0.24 ± 0.02 | -0.07 | O 70%, V 23% |
| 270.41 | A | 271.22 | 270.02 | 0.65 ± 0.26 | 0.19 | O 73% |
| 273.82 | A | 276.91 | 272.04 | 2.64 ± 0.78 | 0.74 | O 77% |
| 276.18 | A | 276.62 | 275.54 | 0.59 ± 0.10 | 0.16 | O 69%, V 18% |
| 277.06 | A | 278.09 | 276.34 | 0.95 ± 0.20 | 0.26 | O 77%, V 19% |
| 282.17 | A | 282.61 | 282.10 | 0.28 ± 0.21 | 0.08 | O 77% |
| 284.37 | A | 284.02 | 284.84 | -0.45 ± 0.06 | -0.12 | O 79% |
| 288.59 | A | 290.39 | 286.89 | 1.90 ± 0.11 | 0.51 | O 78% |
| 289.22 | A | 290.12 | 288.72 | 0.76 ± 0.24 | 0.20 | O 79% |
| 293.62 | A | 294.23 | 294.06 | 0.09 ± 0.57 | 0.02 | O 78% |
| 296.47 | A | 296.08 | 297.26 | -0.64 ± 0.21 | -0.17 | O 80%, V 16% |
| 298.56 | A | 299.66 | 297.47 | 1.19 ± 0.04 | 0.31 | O 79%, V 15% |
| 304.66 | A | 305.39 | 303.69 | 0.92 ± 0.11 | 0.23 | O 78%, V 15% |
| 305.52 | A | 307.81 | 302.41 | 2.93 ± 0.38 | 0.74 | O 72%, V 23% |
| 308.69 | A | 310.38 | 306.71 | 1.99 ± 0.11 | 0.50 | O 81%, V 17% |
| 309.38 | A | 311.98 | 306.38 | 3.04 ± 0.15 | 0.75 | O 73%, V 17% |
| 311.15 | A | 313.19 | 309.00 | 2.27 ± 0.01 | 0.56 | O 73%, V 20% |
| 313.23 | A | 314.69 | 311.86 | 1.53 ± 0.10 | 0.38 | O 77%, V 20% |
| 317.16 | A | 319.79 | 312.95 | 3.71 ± 0.76 | 0.90 | O 74%, V 19% |
| 317.81 | A | 318.31 | 317.65 | 0.36 ± 0.20 | 0.09 | O 88% |
| 320.25 | A | 321.47 | 318.45 | 1.64 ± 0.28 | 0.39 | O 84% |
| 322.98 | A | 324.96 | 321.29 | 1.99 ± 0.21 | 0.47 | O 80% |
| 327.73 | A | 328.88 | 326.92 | 1.07 ± 0.22 | 0.25 | O 74%, V 23% |
| 329.45 | A | 331.48 | 327.76 | 2.02 ± 0.24 | 0.47 | O 76%, V 21% |
| 335.12 | A | 336.16 | 334.06 | 1.13 ± 0.03 | 0.26 | O 78%, V 15% |
| 338.74 | A | 339.39 | 338.44 | 0.52 ± 0.21 | 0.12 | O 76%, V 18% |
| 342.76 | A | 344.51 | 341.41 | 1.68 ± 0.27 | 0.38 | O 72%, V 23% |
| 346.60 | A | 347.41 | 345.77 | 0.89 ± 0.02 | 0.20 | O 79%, V 17% |
| 349.38 | A | 352.30 | 346.74 | 3.02 ± 0.23 | 0.66 | O 72%, V 19% |
| 351.91 | A | 355.16 | 348.76 | 3.47 ± 0.15 | 0.76 | O 65%, V 25% |
| 353.50 | A | 355.99 | 351.34 | 2.52 ± 0.25 | 0.55 | O 73%, V 23% |
| 361.25 | A | 364.01 | 358.94 | 2.75 ± 0.32 | 0.59 | O 76%, V 18% |
| 363.84 | A | 365.97 | 362.00 | 2.15 ± 0.22 | 0.45 | O 71%, V 23% |
| 369.18 | A | 374.14 | 364.34 | 5.32 ± 0.21 | 1.11 | O 60%, V 35% |
| 370.68 | A | 374.14 | 367.44 | 3.63 ± 0.22 | 0.75 | O 59%, V 39% |
| 373.77 | A | 377.15 | 370.56 | 3.57 ± 0.19 | 0.73 | O 60%, V 31% |
| 380.42 | A | 383.92 | 376.96 | 3.78 ± 0.13 | 0.76 | O 63%, V 32% |
| 385.54 | A | 388.63 | 381.89 | 3.66 ± 0.21 | 0.73 | O 77%, V 20% |
| 386.38 | A | 388.98 | 383.72 | 2.85 ± 0.05 | 0.57 | O 67%, V 25% |
| 388.24 | A | 392.04 | 383.94 | 4.40 ± 0.16 | 0.87 | O 69%, V 25% |
| 391.26 | A | 396.42 | 385.71 | 5.81 ± 0.07 | 1.14 | O 67%, V 28% |
| 393.19 | A | 396.97 | 389.17 | 4.23 ± 0.03 | 0.83 | O 75%, V 22% |
| 397.52 | A | 400.34 | 394.91 | 2.95 ± 0.20 | 0.57 | O 86% |
| 401.25 | A | 405.27 | 397.03 | 4.47 ± 0.01 | 0.86 | O 76%, V 19% |
| 404.20 | A | 408.43 | 399.86 | 4.65 ± 0.07 | 0.88 | O 73%, V 19% |
| 405.12 | A | 409.63 | 400.49 | 4.96 ± 0.07 | 0.94 | O 77%, V 18% |
| 411.70 | A | 417.63 | 405.70 | 6.47 ± 0.15 | 1.21 | O 74%, V 22% |
| 420.03 | A | 424.48 | 415.24 | 5.01 ± 0.06 | 0.92 | O 80% |
| 420.70 | A | 424.32 | 416.39 | 4.30 ± 0.27 | 0.79 | O 77%, V 16% |
| 427.96 | A | 432.62 | 423.16 | 5.13 ± 0.07 | 0.92 | O 74%, V 22% |
| 432.17 | A | 436.73 | 427.31 | 5.11 ± 0.03 | 0.91 | O 77%, V 20% |
| 434.10 | A | 439.30 | 428.56 | 5.83 ± 0.04 | 1.03 | O 74%, V 16% |
| 435.84 | A | 439.97 | 431.59 | 4.55 ± 0.06 | 0.80 | O 56%, V 36% |
| 442.84 | A | 448.25 | 437.15 | 6.03 ± 0.01 | 1.05 | O 72%, V 21% |
| 447.70 | A | 452.02 | 442.94 | 4.93 ± 0.11 | 0.84 | O 64%, V 27% |
| 451.85 | A | 457.27 | 445.47 | 6.41 ± 0.36 | 1.09 | O 63%, V 28% |
| 459.45 | A | 463.98 | 454.47 | 5.16 ± 0.11 | 0.86 | O 70%, V 18% |
| 464.04 | A | 468.60 | 459.07 | 5.17 ± 0.10 | 0.86 | O 70%, V 18% |
| 466.74 | A | 470.00 | 463.05 | 3.77 ± 0.15 | 0.62 | O 61%, V 29% |
| 480.47 | A | 484.44 | 476.03 | 4.56 ± 0.14 | 0.73 | O 72% |
| 489.78 | A | 492.62 | 486.15 | 3.51 ± 0.34 | 0.55 | O 60%, V 21% |
| 495.88 | A | 499.32 | 492.03 | 3.95 ± 0.12 | 0.61 | V 68%, O 30% |
| 502.12 | A | 505.86 | 498.17 | 4.17 ± 0.01 | 0.64 | V 59%, O 37% |
| 510.79 | A | 515.55 | 505.73 | 5.33 ± 0.03 | 0.80 | O 68%, V 25% |
| 511.93 | A | 515.46 | 508.21 | 3.93 ± 0.01 | 0.59 | V 58%, O 38% |
| 534.59 | A | 538.96 | 529.10 | 5.35 ± 0.47 | 0.77 | O 53%, V 40% |
| 645.81 | A | 652.13 | 638.61 | 7.33 ± 0.29 | 0.87 | O 73%, V 26%; stretches V–O |
| 659.20 | A | 666.82 | 650.29 | 8.97 ± 0.47 | 1.05 | O 73%, V 21%; stretches V–O |
| 670.48 | A | 676.72 | 662.85 | 7.52 ± 0.57 | 0.86 | O 68%, V 30%; stretches V–O |
| 672.27 | A | 680.90 | 662.82 | 9.81 ± 0.19 | 1.12 | O 67%, V 31%; stretches V–O |
| 687.82 | A | 694.77 | 679.88 | 8.08 ± 0.33 | 0.90 | O 74%, V 22%; stretches V–O |
| 701.14 | A | 706.99 | 694.47 | 6.79 ± 0.26 | 0.74 | O 74%, V 22%; stretches V–O |
| 727.58 | A | 734.37 | 718.51 | 8.60 ± 1.01 | 0.91 | O 75%, V 20%; stretches V–O |
| 733.53 | A | 740.39 | 725.04 | 8.32 ± 0.66 | 0.87 | O 73%, V 25%; stretches V–O |
| 741.68 | A | 743.50 | 738.94 | 2.48 ± 0.44 | 0.26 | O 75% |
| 756.58 | A | 763.98 | 747.67 | 8.85 ± 0.59 | 0.90 | O 70%, V 26%; stretches V–O |
| 765.60 | A | 768.72 | 761.37 | 3.99 ± 0.50 | 0.40 | O 79% |
| 768.18 | A | 773.79 | 761.59 | 6.62 ± 0.36 | 0.66 | O 72%, V 26%; stretches V–O |
| 771.92 | A | 780.96 | 758.68 | 12.09 ± 1.97 | 1.20 | O 73%, V 23%; stretches V–O |
| 785.81 | A | 790.44 | 778.57 | 6.44 ± 1.24 | 0.63 | O 76%; stretches V–O |
| 789.71 | A | 792.37 | 785.49 | 3.73 ± 0.75 | 0.36 | O 77%, V 17%; stretches V–O |
| 806.77 | A | 812.21 | 799.39 | 6.95 ± 0.88 | 0.66 | O 73%, V 24%; stretches V–O |
| 816.66 | A | 822.53 | 809.34 | 7.15 ± 0.60 | 0.67 | O 72%, V 27%; stretches V–O |
| 820.15 | A | 826.79 | 812.69 | 7.65 ± 0.24 | 0.72 | O 70%, V 29%; stretches V–O |
| 823.40 | A | 829.27 | 816.61 | 6.87 ± 0.33 | 0.64 | O 70%, V 30%; stretches V–O |
| 835.15 | A | 840.87 | 828.30 | 6.82 ± 0.43 | 0.63 | O 71%, V 29%; stretches V–O |
| 842.64 | A | 845.74 | 837.80 | 4.31 ± 0.84 | 0.39 | O 71%, V 28%; stretches V–O |
| 853.51 | A | 860.40 | 845.54 | 8.06 ± 0.38 | 0.73 | O 72%, V 27%; stretches V–O |
| 855.02 | A | 860.57 | 848.10 | 6.77 ± 0.57 | 0.61 | O 72%, V 27%; stretches V–O |
| 881.60 | A | 885.46 | 876.67 | 4.77 ± 0.46 | 0.42 | O 70%, V 29%; stretches V–O |
| 889.49 | A | 894.17 | 883.69 | 5.69 ± 0.47 | 0.49 | O 69%, V 30%; stretches V–O |
| 929.97 | A | 932.10 | 926.79 | 2.88 ± 0.50 | 0.24 | O 83%, V 16%; stretches V–O |
| 933.41 | A | 935.96 | 929.22 | 3.66 ± 0.80 | 0.30 | O 85%; stretches V–O |
| 935.77 | A | 938.76 | 931.68 | 3.84 ± 0.50 | 0.32 | O 88%; stretches V–O |
| 948.42 | A | 952.22 | 943.18 | 4.90 ± 0.66 | 0.40 | O 86%; stretches V–O |
| 955.39 | A | 959.27 | 950.04 | 5.01 ± 0.67 | 0.40 | O 86%; stretches V–O |
| 972.10 | A | 977.75 | 965.50 | 6.64 ± 0.34 | 0.52 | O 96%; stretches V–O |
| 973.61 | A | 979.48 | 966.92 | 6.82 ± 0.27 | 0.54 | O 96%; stretches V–O |
| 974.87 | A | 981.82 | 967.07 | 8.00 ± 0.25 | 0.63 | O 97%; stretches V–O |
| 979.20 | A | 985.70 | 971.86 | 7.51 ± 0.26 | 0.59 | O 96%; stretches V–O |
| 979.57 | A | 984.94 | 973.04 | 6.45 ± 0.46 | 0.51 | O 95%; stretches V–O |
| 983.85 | A | 988.44 | 978.20 | 5.56 ± 0.43 | 0.43 | O 93%; stretches V–O |
| 988.25 | A | 994.03 | 981.36 | 6.87 ± 0.42 | 0.53 | O 95%; stretches V–O |
| 999.01 | A | 1005.05 | 991.99 | 7.09 ± 0.35 | 0.54 | O 84%; stretches V–O |
| 1004.19 | A | 1008.87 | 998.51 | 5.62 ± 0.40 | 0.43 | O 84%; stretches V–O |
| 1008.61 | A | 1012.99 | 1003.23 | 5.29 ± 0.40 | 0.40 | O 83%, V 17%; stretches V–O |
| 1015.09 | A | 1020.13 | 1009.23 | 5.91 ± 0.29 | 0.45 | O 78%, V 21%; stretches V–O |
| 1018.02 | A | 1022.51 | 1012.13 | 5.63 ± 0.62 | 0.42 | O 80%, V 19%; stretches V–O |

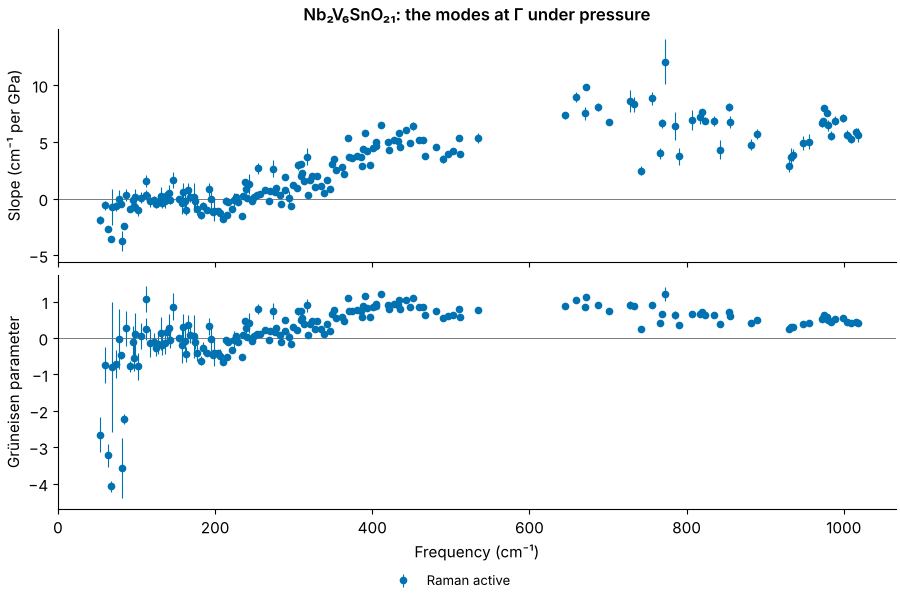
The slope with pressure (top) and the Grüneisen parameter (bottom) of each mode at Γ of polymorph S2389 of Nb2V6SnO21. An error bar is half the difference between the slopes from squeezing and from stretching.

The error bars are numerical, and rounded up. They leave out the functional's own error, which is usually the larger, and all effects of temperature.

```
Our DFT code, r²SCAN+rVV10+U with spin, the forces in the squeezed cell: 60 atoms (P1 at rest), 3×3×3 k-points, 500 eV, 44 s (median of 361 runs) on one NVIDIA GB200 GPU
Our DFT code, r²SCAN+rVV10+U with spin, the forces in the stretched cell: 60 atoms (P1 at rest), 3×3×3 k-points, 500 eV, 45 s (median of 361 runs) on one NVIDIA GB200 GPU
```

